# Simulated properties of KRb3Ca6Au2F18, polymorph F1 (part 2 of 3)

The nominal charges in KRb3Ca6Au2F18 are K +1, Rb +1, Ca +2, Au +1 and F -1. A structure search gave the polymorphs and their orderings their names. “The learned potential” is the interatomic potential of that search. PET-MAD and PET-OMat are open learned potentials, and are named wherever they're used. Our DFT code, like VASP, is a plane-wave DFT code. These logs supplement a report on the compound, whose other calculations supply the inputs that aren't derived here.

F1-1, one ordering of polymorph F1, as relaxed in r²SCAN+rVV10 with no U, in fractional coordinates:
P21; a 3.534, b 22.392, c 12.176, α 90.0, β 91.4, γ 90.0
K 2a 0.617 0.606 0.746
Rb 2a 0.495 0.945 0.761
Rb 2a 0.480 0.860 0.017
Rb 2a 0.482 0.615 0.245
Ca 2a 0.454 0.701 0.001
Ca 2a 0.987 0.773 0.755
Ca 2a 0.976 0.778 0.283
Ca 2a 0.483 0.857 0.518
Ca 2a 0.020 0.523 0.491
Ca 2a 0.496 0.690 0.507
Au 2a 0.091 0.528 0.978
Au 2a 0.944 0.949 0.244
F 2a 0.001 0.530 0.313
F 2a 0.104 0.529 0.679
F 2a 0.987 0.683 0.379
F 2a 0.990 0.870 0.634
F 2a 0.489 0.830 0.810
F 2a 0.008 0.674 0.619
F 2a 0.480 0.961 0.515
F 2a 0.995 0.866 0.182
F 2a 0.487 0.709 0.816
F 2a 0.955 0.660 0.094
F 2a 0.484 0.773 0.398
F 2a 0.969 0.764 0.962
F 2a 0.469 0.756 0.171
F 2a 0.990 0.950 0.944
F 2a 0.175 0.607 0.908
F 2a 0.492 0.771 0.617
F 2a 0.520 0.588 0.498
F 2a 0.976 0.861 0.403
K has 6 F at 2.51–2.76 Å; Rb has 7 or 8 F at 2.61–3.14 Å; Ca has 6 to 8 F at 2.18–2.63 Å; Au has 2 F at 2.00–2.02 Å.
By those neighbours, the K polyhedra share edges with one another and form chains; the Rb polyhedra share corners, edges and faces with one another and form chains; the Ca polyhedra share corners, edges and faces with one another and form a three-dimensional network; no two Au share an anion. All the bonds between cations and anions together form a three-dimensional network.

F1-10, an ordering of polymorph F1, as relaxed in r²SCAN+rVV10 with no U, in fractional coordinates:
P1; a 3.536, b 12.183, c 22.401, α 89.8, β 89.9, γ 88.5
K 0.735 0.016 0.941
K 0.865 0.024 0.607
Rb 0.718 0.755 0.863
Rb 0.726 0.527 0.614
Rb 0.750 0.531 0.445
Rb 0.766 0.789 0.363
Rb 0.762 0.015 0.112
Rb 0.591 0.528 0.101
Ca 0.696 0.769 0.703
Ca 0.230 0.014 0.775
Ca 0.218 0.487 0.777
Ca 0.726 0.251 0.856
Ca 0.265 0.279 0.523
Ca 0.742 0.263 0.689
Ca 0.796 0.778 0.205
Ca 0.269 0.054 0.279
Ca 0.263 0.528 0.274
Ca 0.762 0.290 0.356
Ca 0.222 0.253 0.021
Ca 0.744 0.276 0.189
Au 0.339 0.792 0.529
Au 0.170 0.520 0.945
Au 0.302 0.016 0.451
Au 0.126 0.772 0.027
F 0.246 0.458 0.530
F 0.352 0.092 0.530
F 0.231 0.392 0.683
F 0.232 0.134 0.870
F 0.732 0.961 0.833
F 0.254 0.152 0.673
F 0.721 0.249 0.959
F 0.234 0.588 0.864
F 0.730 0.953 0.711
F 0.198 0.676 0.662
F 0.727 0.371 0.772
F 0.211 0.808 0.766
F 0.710 0.598 0.756
F 0.228 0.844 0.949
F 0.426 0.862 0.609
F 0.737 0.152 0.770
F 0.764 0.273 0.587
F 0.218 0.366 0.859
F 0.107 0.439 0.023
F 0.241 0.074 0.023
F 0.232 0.385 0.171
F 0.270 0.175 0.360
F 0.250 0.955 0.368
F 0.256 0.147 0.183
F 0.765 0.287 0.460
F 0.760 0.582 0.331
F 0.778 0.942 0.261
F 0.294 0.874 0.167
F 0.751 0.389 0.269
F 0.282 0.734 0.266
F 0.774 0.591 0.210
F 0.256 0.714 0.452
F 0.018 0.705 0.106
F 0.760 0.170 0.273
F 0.722 0.257 0.086
F 0.256 0.406 0.369
K has 7 or 8 F at 2.52–3.02 Å (uncounted ones from 3.08); Rb has 6 to 8 F at 2.60–3.15 Å (uncounted ones from 3.23); Ca has 6 to 8 F at 2.18–2.59 Å; Au has 2 F at 1.99–2.02 Å.
By those neighbours, the K polyhedra share faces with one another and form chains; the Rb polyhedra share corners, edges and faces with one another and form chains; the Ca polyhedra share corners, edges and faces with one another and form a three-dimensional network; no two Au share an anion. All the bonds between cations and anions together form a three-dimensional network.

A calculation below may use another cell or other axes, or relax the structure again.

## Infrared spectrum and reflectivity: polymorph F1 of KRb3Ca6Au2F18

Polymorph F1 of KRb3Ca6Au2F18 has several orderings, and each that is calculated stands for those nearest to it. At 300 K, ordering F1-1 (P2_1) stands for 82% and ordering F1-10 (P1) stands for 13% of the polymorph. Orderings that stand for the other 4% weren't taken further.

### Ordering F1-1 (P2_1)

#### The lines

A vibration absorbs infrared light if it moves charge. Its dipole p is the sum over the atoms of the Born charge times the mass-weighted eigenvector over the root of the mass. The modes are from r²SCAN+rVV10 and the Born charges from r²SCAN, both in our DFT code. A line's strength, averaged over directions, is 974.88 |p|² in km/mol of cells, with p in e/√amu. For the strongest, at 322 cm⁻¹ (B), that is 974.88 × 1.26841 = 1236.5 km/mol, or 618.3 for each of the cell's 2 formula units.

| cm⁻¹ | µm | Symmetry | Strength (km/mol per formula unit) | Share of all (%) | Share along x, y, z (%) | Kinetic energy and motion |
| --- | --- | --- | --- | --- | --- | --- |
| 17.0 | 589.3 | A (∥ b) | 0.123 | 0.0 | 0 100 0 | Au 65%, F 17%; shifts AuF₂ groups |
| 24.4 | 410.6 | B (⊥ b) | 0.443 | 0.0 | 45 0 55 | Au 42%, F 28% |
| 26.6 | 376.1 | A (∥ b) | 1.30 | 0.0 | 0 100 0 | Au 27%, Rb 27%, F 26% |
| 29.1 | 344.0 | A (∥ b) | 0.574 | 0.0 | 0 100 0 | Au 43%, F 25% |
| 31.8 | 314.9 | A (∥ b) | 0.0493 | 0.0 | 0 100 0 | F 35%, Rb 28%, Ca 22% |
| 37.7 | 265.4 | B (⊥ b) | 0.303 | 0.0 | 53 0 47 | Au 50%, Rb 25%, F 18% |
| 37.8 | 264.4 | A (∥ b) | 0.105 | 0.0 | 0 100 0 | Au 41%, F 25%, Rb 20% |
| 40.9 | 244.3 | B (⊥ b) | 0.567 | 0.0 | 75 0 25 | Au 60%, Rb 19%, F 15%; shifts AuF₂ groups |
| 41.9 | 238.4 | A (∥ b) | 0.0022 | 0.0 | 0 100 0 | Au 42%, F 27%, Rb 18% |
| 44.8 | 223.2 | A (∥ b) | 0.0406 | 0.0 | 0 100 0 | Au 56%, Rb 23%; shifts AuF₂ groups |
| 46.0 | 217.2 | B (⊥ b) | 0.895 | 0.0 | 6 0 94 | Au 51%, F 21%, Rb 15% |
| 47.3 | 211.3 | B (⊥ b) | 0.947 | 0.0 | 20 0 80 | Au 73%; shifts AuF₂ groups |
| 49.9 | 200.3 | B (⊥ b) | 0.810 | 0.0 | 15 0 85 | Au 54%, F 20%; shifts AuF₂ groups |
| 50.0 | 200.0 | A (∥ b) | 0.0662 | 0.0 | 0 100 0 | Au 47%, Rb 28%, F 20% |
| 53.4 | 187.4 | B (⊥ b) | 0.803 | 0.0 | 2 0 98 | Rb 38%, Au 28%, F 21% |
| 55.3 | 181.0 | A (∥ b) | 3.45 | 0.1 | 0 100 0 | Rb 37%, Au 25%, F 23% |
| 56.0 | 178.7 | B (⊥ b) | 0.891 | 0.0 | 52 0 48 | Rb 38%, F 25%, Au 24% |
| 58.6 | 170.7 | A (∥ b) | 6.35 | 0.1 | 0 100 0 | Au 32%, Rb 30%, F 23% |
| 61.8 | 161.7 | B (⊥ b) | 4.78 | 0.1 | 94 0 6 | Rb 62%, F 18% |
| 65.3 | 153.1 | A (∥ b) | 12.2 | 0.2 | 0 100 0 | Rb 40%, Au 24%, F 17% |
| 65.6 | 152.5 | B (⊥ b) | 7.49 | 0.1 | 1 0 99 | Rb 44%, Au 23%, F 20% |
| 71.9 | 139.2 | B (⊥ b) | 2.02 | 0.0 | 2 0 98 | Rb 52%, F 28%, Ca 17% |
| 72.8 | 137.4 | A (∥ b) | 25.3 | 0.4 | 0 100 0 | F 33%, Au 27%, Rb 23% |
| 76.3 | 131.1 | B (⊥ b) | 1.24 | 0.0 | 38 0 62 | Rb 58%, F 22%, Ca 16% |
| 77.4 | 129.3 | B (⊥ b) | 1.10 | 0.0 | 100 0 0 | Rb 39%, F 34%, Ca 19% |
| 77.4 | 129.2 | A (∥ b) | 0.0256 | 0.0 | 0 100 0 | Rb 64% |
| 80.1 | 124.8 | A (∥ b) | 0.0559 | 0.0 | 0 100 0 | Rb 76% |
| 84.5 | 118.3 | A (∥ b) | 6.98 | 0.1 | 0 100 0 | F 34%, Ca 30%, Rb 20% |
| 84.7 | 118.1 | B (⊥ b) | 7.37 | 0.1 | 5 0 95 | Rb 37%, F 28%, Ca 17% |
| 86.7 | 115.4 | A (∥ b) | 0.418 | 0.0 | 0 100 0 | Rb 37%, F 34%, Ca 19% |
| 88.4 | 113.1 | B (⊥ b) | 7.61 | 0.1 | 94 0 6 | Rb 31%, F 21%, Ca 17% |
| 88.7 | 112.7 | B (⊥ b) | 3.11 | 0.0 | 12 0 88 | F 50%, Ca 29%, Rb 15% |
| 88.9 | 112.5 | A (∥ b) | 14.3 | 0.2 | 0 100 0 | F 33%, K 23%, Rb 20% |
| 92.6 | 108.0 | B (⊥ b) | 23.0 | 0.3 | 20 0 80 | F 34%, Rb 20%, K 20% |
| 93.8 | 106.7 | A (∥ b) | 1.56 | 0.0 | 0 100 0 | Ca 32%, F 30%, K 17% |
| 95.1 | 105.1 | A (∥ b) | 0.991 | 0.0 | 0 100 0 | F 35%, Rb 32%, Ca 23% |
| 99.3 | 100.7 | B (⊥ b) | 23.0 | 0.3 | 0 0 100 | F 47%, Rb 26% |
| 99.6 | 100.4 | A (∥ b) | 4.34 | 0.1 | 0 100 0 | F 36%, Ca 35%, Rb 24% |
| 104.2 | 96.0 | B (⊥ b) | 8.81 | 0.1 | 17 0 83 | Ca 34%, Rb 29%, F 28% |
| 105.4 | 94.9 | A (∥ b) | 8.74 | 0.1 | 0 100 0 | Rb 47%, Ca 24%, F 23% |
| 106.2 | 94.2 | B (⊥ b) | 0.901 | 0.0 | 100 0 0 | Ca 46%, F 39% |
| 106.2 | 94.1 | A (∥ b) | 0.646 | 0.0 | 0 100 0 | Rb 40%, F 38% |
| 111.0 | 90.1 | B (⊥ b) | 11.7 | 0.2 | 0 0 100 | F 38%, Ca 37%, Rb 22% |
| 111.4 | 89.8 | A (∥ b) | 0.974 | 0.0 | 0 100 0 | Ca 44%, F 41% |
| 113.0 | 88.5 | B (⊥ b) | 31.3 | 0.5 | 1 0 99 | Rb 45%, F 29%, Ca 21% |
| 116.4 | 85.9 | A (∥ b) | 0.929 | 0.0 | 0 100 0 | F 51%, Rb 17%, K 17% |
| 116.5 | 85.8 | B (⊥ b) | 0.0656 | 0.0 | 13 0 87 | Ca 55%, F 37% |
| 118.8 | 84.2 | B (⊥ b) | 3.48 | 0.1 | 0 0 100 | F 44%, Ca 28%, Rb 25% |
| 123.9 | 80.7 | A (∥ b) | 3.35 | 0.0 | 0 100 0 | F 47%, Ca 46% |
| 124.0 | 80.7 | B (⊥ b) | 1.23 | 0.0 | 44 0 56 | F 47%, Ca 36% |
| 125.1 | 79.9 | B (⊥ b) | 1.13 | 0.0 | 78 0 22 | F 53%, Ca 28% |
| 126.5 | 79.1 | A (∥ b) | 1.28 | 0.0 | 0 100 0 | F 69%, Ca 19% |
| 127.7 | 78.3 | A (∥ b) | 13.1 | 0.2 | 0 100 0 | F 53%, Ca 32% |
| 129.5 | 77.2 | A (∥ b) | 16.2 | 0.2 | 0 100 0 | F 55%, Rb 22%, Ca 17% |
| 133.8 | 74.7 | B (⊥ b) | 2.34 | 0.0 | 0 0 100 | F 61%, Ca 18% |
| 138.7 | 72.1 | B (⊥ b) | 2.71 | 0.0 | 9 0 91 | F 50%, K 21%, Ca 21% |
| 142.9 | 70.0 | A (∥ b) | 0.0076 | 0.0 | 0 100 0 | F 45%, Ca 38% |
| 144.9 | 69.0 | B (⊥ b) | 8.89 | 0.1 | 8 0 92 | F 49%, Ca 35% |
| 145.0 | 69.0 | A (∥ b) | 23.9 | 0.4 | 0 100 0 | F 49%, Ca 24% |
| 149.9 | 66.7 | A (∥ b) | 5.88 | 0.1 | 0 100 0 | Ca 55%, F 39% |
| 151.4 | 66.0 | B (⊥ b) | 3.36 | 0.0 | 1 0 99 | Ca 45%, F 45% |
| 154.5 | 64.7 | A (∥ b) | 23.8 | 0.4 | 0 100 0 | F 50%, Ca 30% |
| 155.3 | 64.4 | B (⊥ b) | 73.4 | 1.1 | 0 0 100 | F 59%, Ca 27% |
| 160.5 | 62.3 | A (∥ b) | 14.0 | 0.2 | 0 100 0 | Ca 47%, F 36% |
| 160.8 | 62.2 | B (⊥ b) | 21.3 | 0.3 | 3 0 97 | F 51%, Ca 25% |
| 162.0 | 61.7 | B (⊥ b) | 22.2 | 0.3 | 1 0 99 | F 72% |
| 163.8 | 61.1 | A (∥ b) | 19.9 | 0.3 | 0 100 0 | F 62%, Ca 24% |
| 164.7 | 60.7 | B (⊥ b) | 3.09 | 0.0 | 62 0 38 | F 66%, Ca 17% |
| 165.1 | 60.6 | A (∥ b) | 3.24 | 0.0 | 0 100 0 | F 71% |
| 171.1 | 58.4 | B (⊥ b) | 0.852 | 0.0 | 100 0 0 | F 54%, Ca 33% |
| 175.4 | 57.0 | A (∥ b) | 2.37 | 0.0 | 0 100 0 | F 66%, Ca 18% |
| 178.2 | 56.1 | B (⊥ b) | 3.86 | 0.1 | 75 0 25 | F 50%, Ca 28% |
| 179.1 | 55.8 | A (∥ b) | 1.51 | 0.0 | 0 100 0 | F 63%, Ca 22% |
| 180.2 | 55.5 | A (∥ b) | 0.213 | 0.0 | 0 100 0 | F 73% |
| 181.6 | 55.1 | B (⊥ b) | 10.5 | 0.2 | 95 0 5 | F 65% |
| 184.1 | 54.3 | A (∥ b) | 5.67 | 0.1 | 0 100 0 | F 71%, Ca 25% |
| 184.4 | 54.2 | B (⊥ b) | 5.03 | 0.1 | 100 0 0 | F 76% |
| 188.0 | 53.2 | B (⊥ b) | 124 | 1.8 | 45 0 55 | F 79% |
| 188.4 | 53.1 | A (∥ b) | 8.08 | 0.1 | 0 100 0 | F 67%, Ca 16%, K 15% |
| 190.0 | 52.6 | A (∥ b) | 105 | 1.6 | 0 100 0 | F 73%, Ca 17% |
| 197.1 | 50.7 | B (⊥ b) | 23.8 | 0.4 | 1 0 99 | F 67%, Ca 22% |
| 198.1 | 50.5 | A (∥ b) | 20.1 | 0.3 | 0 100 0 | F 82% |
| 198.9 | 50.3 | B (⊥ b) | 55.8 | 0.8 | 100 0 0 | F 88% |
| 198.9 | 50.3 | A (∥ b) | 11.4 | 0.2 | 0 100 0 | F 90% |
| 200.0 | 50.0 | B (⊥ b) | 83.1 | 1.2 | 53 0 47 | F 82% |
| 205.2 | 48.7 | A (∥ b) | 0.321 | 0.0 | 0 100 0 | F 76%, Ca 18% |
| 207.7 | 48.2 | B (⊥ b) | 35.9 | 0.5 | 17 0 83 | F 79% |
| 208.6 | 47.9 | B (⊥ b) | 12.2 | 0.2 | 85 0 15 | F 87%; turns AuF₂ groups |
| 210.4 | 47.5 | A (∥ b) | 18.9 | 0.3 | 0 100 0 | F 88%; turns AuF₂ groups |
| 212.7 | 47.0 | A (∥ b) | 20.3 | 0.3 | 0 100 0 | F 68%, Ca 22% |
| 215.8 | 46.3 | B (⊥ b) | 11.3 | 0.2 | 24 0 76 | F 63%, Ca 31% |
| 218.6 | 45.7 | B (⊥ b) | 56.2 | 0.8 | 64 0 36 | F 74% |
| 222.2 | 45.0 | A (∥ b) | 8.23 | 0.1 | 0 100 0 | F 80%; turns AuF₂ groups |
| 224.4 | 44.6 | A (∥ b) | 85.2 | 1.3 | 0 100 0 | F 81% |
| 225.0 | 44.4 | B (⊥ b) | 155 | 2.3 | 29 0 71 | F 74% |
| 232.6 | 43.0 | B (⊥ b) | 63.1 | 0.9 | 8 0 92 | F 79% |
| 234.8 | 42.6 | A (∥ b) | 53.4 | 0.8 | 0 100 0 | F 78% |
| 237.1 | 42.2 | A (∥ b) | 165 | 2.4 | 0 100 0 | F 61%, Ca 30% |
| 242.2 | 41.3 | B (⊥ b) | 83.7 | 1.2 | 29 0 71 | F 78%, Ca 16% |
| 242.4 | 41.3 | A (∥ b) | 74.7 | 1.1 | 0 100 0 | F 82% |
| 247.9 | 40.3 | A (∥ b) | 84.2 | 1.3 | 0 100 0 | F 70%, Ca 25% |
| 250.0 | 40.0 | B (⊥ b) | 12.0 | 0.2 | 7 0 93 | F 88% |
| 250.9 | 39.9 | B (⊥ b) | 45.9 | 0.7 | 100 0 0 | F 87% |
| 251.0 | 39.8 | A (∥ b) | 0.138 | 0.0 | 0 100 0 | F 87% |
| 253.9 | 39.4 | B (⊥ b) | 121 | 1.8 | 28 0 72 | F 71%, Ca 28% |
| 255.1 | 39.2 | A (∥ b) | 16.6 | 0.2 | 0 100 0 | F 81%, Ca 16% |
| 257.7 | 38.8 | B (⊥ b) | 14.4 | 0.2 | 89 0 11 | F 75%, Ca 21% |
| 262.4 | 38.1 | B (⊥ b) | 82.6 | 1.2 | 1 0 99 | F 74%, Ca 24% |
| 263.2 | 38.0 | A (∥ b) | 1.33 | 0.0 | 0 100 0 | F 77%, Ca 20% |
| 266.7 | 37.5 | B (⊥ b) | 430 | 6.4 | 97 0 3 | F 70%, Ca 26% |
| 267.0 | 37.5 | A (∥ b) | 0.193 | 0.0 | 0 100 0 | F 72%, Ca 25% |
| 270.8 | 36.9 | B (⊥ b) | 14.9 | 0.2 | 82 0 18 | F 76%, Ca 21% |
| 272.0 | 36.8 | A (∥ b) | 55.1 | 0.8 | 0 100 0 | F 67%, Ca 26% |
| 273.6 | 36.6 | A (∥ b) | 5.74 | 0.1 | 0 100 0 | F 96% |
| 273.7 | 36.5 | B (⊥ b) | 14.3 | 0.2 | 100 0 0 | F 94% |
| 274.4 | 36.4 | B (⊥ b) | 26.9 | 0.4 | 37 0 63 | F 76%, Ca 19% |
| 274.7 | 36.4 | A (∥ b) | 0.582 | 0.0 | 0 100 0 | F 69%, Ca 30% |
| 279.7 | 35.7 | B (⊥ b) | 50.0 | 0.7 | 98 0 2 | F 89% |
| 280.3 | 35.7 | A (∥ b) | 0.0480 | 0.0 | 0 100 0 | F 80%, Ca 18% |
| 281.1 | 35.6 | B (⊥ b) | 26.0 | 0.4 | 68 0 32 | F 85% |
| 282.0 | 35.5 | A (∥ b) | 24.9 | 0.4 | 0 100 0 | F 80%, Ca 19% |
| 284.5 | 35.2 | B (⊥ b) | 19.4 | 0.3 | 42 0 58 | F 88% |
| 286.5 | 34.9 | A (∥ b) | 23.1 | 0.3 | 0 100 0 | F 90% |
| 293.5 | 34.1 | A (∥ b) | 58.2 | 0.9 | 0 100 0 | F 66%, Ca 32% |
| 294.6 | 33.9 | B (⊥ b) | 211 | 3.1 | 62 0 38 | F 69%, Ca 30% |
| 298.3 | 33.5 | A (∥ b) | 7.18 | 0.1 | 0 100 0 | F 72%, Ca 26% |
| 299.7 | 33.4 | A (∥ b) | 16.2 | 0.2 | 0 100 0 | F 80%, Ca 19% |
| 300.7 | 33.3 | B (⊥ b) | 32.1 | 0.5 | 95 0 5 | F 84%, Ca 16% |
| 303.7 | 32.9 | B (⊥ b) | 12.4 | 0.2 | 7 0 93 | F 84% |
| 304.5 | 32.8 | A (∥ b) | 49.3 | 0.7 | 0 100 0 | F 70%, Ca 29% |
| 306.5 | 32.6 | A (∥ b) | 29.1 | 0.4 | 0 100 0 | F 71%, Ca 28% |
| 308.0 | 32.5 | B (⊥ b) | 411 | 6.1 | 1 0 99 | F 61%, Ca 36% |
| 312.6 | 32.0 | B (⊥ b) | 96.5 | 1.4 | 69 0 31 | F 72%, Ca 27% |
| 313.4 | 31.9 | A (∥ b) | 0.229 | 0.0 | 0 100 0 | F 77%, Ca 20% |
| 320.0 | 31.2 | B (⊥ b) | 37.1 | 0.6 | 60 0 40 | F 59%, Ca 39% |
| 322.2 | 31.0 | B (⊥ b) | 618 | 9.2 | 96 0 4 | F 67%, Ca 32% |
| 322.7 | 31.0 | A (∥ b) | 1.45 | 0.0 | 0 100 0 | F 68%, Ca 31% |
| 325.5 | 30.7 | A (∥ b) | 69.0 | 1.0 | 0 100 0 | F 90% |
| 326.4 | 30.6 | A (∥ b) | 0.732 | 0.0 | 0 100 0 | F 66%, Ca 33% |
| 327.0 | 30.6 | B (⊥ b) | 49.8 | 0.7 | 68 0 32 | F 67%, Ca 33% |
| 329.1 | 30.4 | B (⊥ b) | 24.3 | 0.4 | 69 0 31 | F 90% |
| 332.8 | 30.1 | A (∥ b) | 9.37 | 0.1 | 0 100 0 | F 63%, Ca 37% |
| 332.8 | 30.0 | B (⊥ b) | 199 | 3.0 | 100 0 0 | F 63%, Ca 37% |
| 334.4 | 29.9 | B (⊥ b) | 36.7 | 0.5 | 98 0 2 | F 87% |
| 336.2 | 29.7 | A (∥ b) | 10.4 | 0.2 | 0 100 0 | F 88% |
| 341.7 | 29.3 | A (∥ b) | 0.741 | 0.0 | 0 100 0 | F 90% |
| 342.3 | 29.2 | B (⊥ b) | 49.0 | 0.7 | 25 0 75 | F 88% |
| 351.5 | 28.5 | A (∥ b) | 82.6 | 1.2 | 0 100 0 | F 65%, Ca 35% |
| 354.0 | 28.3 | B (⊥ b) | 5.07 | 0.1 | 66 0 34 | F 72%, Ca 26% |
| 354.9 | 28.2 | A (∥ b) | 173 | 2.6 | 0 100 0 | F 82%, Ca 17% |
| 356.3 | 28.1 | A (∥ b) | 460 | 6.8 | 0 100 0 | F 66%, Ca 34% |
| 359.0 | 27.9 | B (⊥ b) | 72.1 | 1.1 | 28 0 72 | F 69%, Ca 30% |
| 361.4 | 27.7 | B (⊥ b) | 14.6 | 0.2 | 0 0 100 | F 78%, Ca 21% |
| 361.5 | 27.7 | A (∥ b) | 5.03 | 0.1 | 0 100 0 | F 80%, Ca 20% |
| 365.6 | 27.4 | A (∥ b) | 27.5 | 0.4 | 0 100 0 | F 74%, Ca 26% |
| 370.4 | 27.0 | B (⊥ b) | 91.8 | 1.4 | 4 0 96 | F 64%, Ca 35% |
| 372.6 | 26.8 | B (⊥ b) | 77.1 | 1.1 | 2 0 98 | F 63%, Ca 36% |
| 377.2 | 26.5 | A (∥ b) | 12.7 | 0.2 | 0 100 0 | F 77%, Ca 22% |
| 385.8 | 25.9 | B (⊥ b) | 15.9 | 0.2 | 2 0 98 | F 80%, Ca 20% |
| 396.2 | 25.2 | B (⊥ b) | 18.6 | 0.3 | 1 0 99 | F 88% |
| 397.7 | 25.1 | A (∥ b) | 5.22 | 0.1 | 0 100 0 | F 62%, Ca 37% |
| 401.2 | 24.9 | B (⊥ b) | 156 | 2.3 | 0 0 100 | F 83%, Ca 16% |
| 401.6 | 24.9 | A (∥ b) | 13.3 | 0.2 | 0 100 0 | F 81%, Ca 17% |
| 411.6 | 24.3 | A (∥ b) | 111 | 1.6 | 0 100 0 | F 72%, Ca 27% |
| 423.9 | 23.6 | A (∥ b) | 4.25 | 0.1 | 0 100 0 | F 71%, Ca 28% |
| 428.3 | 23.3 | B (⊥ b) | 47.0 | 0.7 | 1 0 99 | F 65%, Ca 34% |
| 434.2 | 23.0 | A (∥ b) | 0.945 | 0.0 | 0 100 0 | F 68%, Ca 31% |
| 436.3 | 22.9 | B (⊥ b) | 147 | 2.2 | 0 0 100 | F 65%, Ca 34% |
| 446.4 | 22.4 | B (⊥ b) | 20.0 | 0.3 | 4 0 96 | F 63%, Ca 36% |
| 458.8 | 21.8 | A (∥ b) | 15.4 | 0.2 | 0 100 0 | F 98%; stretches Au–F symmetrically |
| 459.6 | 21.8 | B (⊥ b) | 9.12 | 0.1 | 2 0 98 | F 96%; stretches Au–F symmetrically |
| 491.9 | 20.3 | B (⊥ b) | 3.51 | 0.1 | 2 0 98 | F 97%; stretches Au–F symmetrically |
| 492.2 | 20.3 | A (∥ b) | 0.723 | 0.0 | 0 100 0 | F 98%; stretches Au–F symmetrically |
| 508.3 | 19.7 | A (∥ b) | 19.2 | 0.3 | 0 100 0 | F 85%; stretches Au–F out of phase |
| 511.5 | 19.6 | B (⊥ b) | 2.12 | 0.0 | 14 0 86 | F 84%; stretches Au–F out of phase |
| 526.0 | 19.0 | A (∥ b) | 170 | 2.5 | 0 100 0 | F 84%; stretches Au–F out of phase |
| 539.9 | 18.5 | B (⊥ b) | 53.8 | 0.8 | 10 0 90 | F 85%; stretches Au–F out of phase |

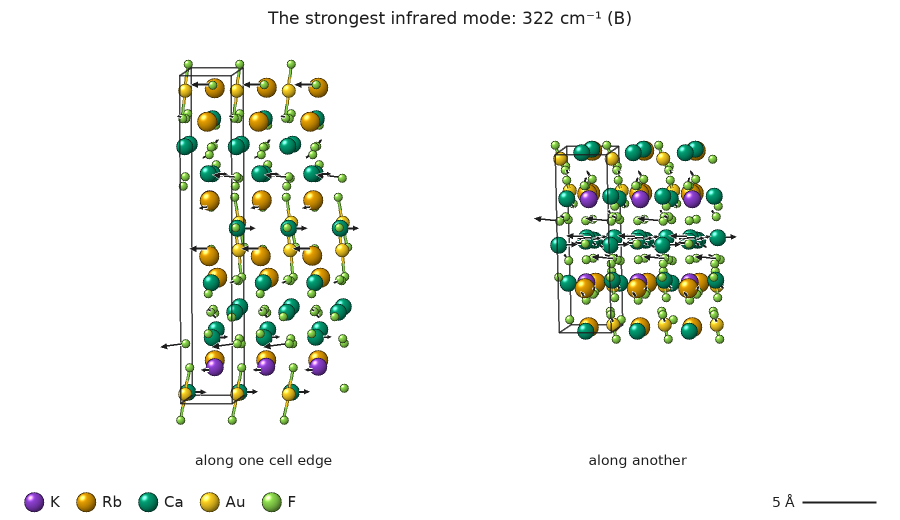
The strongest infrared mode of ordering F1-1 (P2_1), at 322 cm⁻¹ (B). Its kinetic energy and motion: F 67%, Ca 32%. The arrows give the atoms' displacements, much enlarged and seen along two edges of the cell. Those under 15% of the largest are left out.

#### The spectrum

A line's oscillator tensor is S(αβ) = 4π(e²/4πε₀) p(α) p(β)/V, with e²/4πε₀ = 14.400 eV Å and V = 963.30 Å³, times 521.47² to put it in cm⁻². With ε∞, from the permittivity's run, in the last row:

| cm⁻¹ | S xx | yy | zz | yz | xz | xy |
| --- | --- | --- | --- | --- | --- | --- |
| 17.0 | 0 | 13 | 0 | 0 | 0 | 0 |
| 24.4 | 21 | 0 | 26 | 0 | -23 | 0 |
| 26.6 | 0 | 136 | 0 | 0 | 0 | 0 |
| 29.1 | 0 | 60 | 0 | 0 | 0 | 0 |
| 31.8 | 0 | 5 | 0 | 0 | 0 | 0 |
| 37.7 | 17 | 0 | 15 | 0 | 16 | 0 |
| 37.8 | 0 | 11 | 0 | 0 | 0 | 0 |
| 40.9 | 45 | 0 | 15 | 0 | 26 | 0 |
| 41.9 | 0 | 0 | 0 | 0 | 0 | 0 |
| 44.8 | 0 | 4 | 0 | 0 | 0 | 0 |
| 46.0 | 6 | 0 | 88 | 0 | 22 | 0 |
| 47.3 | 20 | 0 | 79 | 0 | -40 | 0 |
| 49.9 | 13 | 0 | 72 | 0 | 31 | 0 |
| 50.0 | 0 | 7 | 0 | 0 | 0 | 0 |
| 53.4 | 2 | 0 | 82 | 0 | 12 | 0 |
| 55.3 | 0 | 362 | 0 | 0 | 0 | 0 |
| 56.0 | 49 | 0 | 44 | 0 | -47 | 0 |
| 58.6 | 0 | 666 | 0 | 0 | 0 | 0 |
| 61.8 | 471 | 0 | 29 | 0 | -117 | 0 |
| 65.3 | 0 | 1282 | 0 | 0 | 0 | 0 |
| 65.6 | 6 | 0 | 779 | 0 | 70 | 0 |
| 71.9 | 5 | 0 | 207 | 0 | -32 | 0 |
| 72.8 | 0 | 2647 | 0 | 0 | 0 | 0 |
| 76.3 | 50 | 0 | 80 | 0 | 63 | 0 |
| 77.4 | 115 | 0 | 0 | 0 | -7 | 0 |
| 77.4 | 0 | 3 | 0 | 0 | 0 | 0 |
| 80.1 | 0 | 6 | 0 | 0 | 0 | 0 |
| 84.5 | 0 | 731 | 0 | 0 | 0 | 0 |
| 84.7 | 42 | 0 | 731 | 0 | -175 | 0 |
| 86.7 | 0 | 44 | 0 | 0 | 0 | 0 |
| 88.4 | 748 | 0 | 49 | 0 | 192 | 0 |
| 88.7 | 37 | 0 | 288 | 0 | -104 | 0 |
| 88.9 | 0 | 1501 | 0 | 0 | 0 | 0 |
| 92.6 | 485 | 0 | 1924 | 0 | 966 | 0 |
| 93.8 | 0 | 164 | 0 | 0 | 0 | 0 |
| 95.1 | 0 | 104 | 0 | 0 | 0 | 0 |
| 99.3 | 3 | 0 | 2413 | 0 | 79 | 0 |
| 99.6 | 0 | 455 | 0 | 0 | 0 | 0 |
| 104.2 | 159 | 0 | 764 | 0 | 348 | 0 |
| 105.4 | 0 | 916 | 0 | 0 | 0 | 0 |
| 106.2 | 94 | 0 | 0 | 0 | 4 | 0 |
| 106.2 | 0 | 68 | 0 | 0 | 0 | 0 |
| 111.0 | 3 | 0 | 1218 | 0 | 60 | 0 |
| 111.4 | 0 | 102 | 0 | 0 | 0 | 0 |
| 113.0 | 48 | 0 | 3234 | 0 | -395 | 0 |
| 116.4 | 0 | 97 | 0 | 0 | 0 | 0 |
| 116.5 | 1 | 0 | 6 | 0 | -2 | 0 |
| 118.8 | 1 | 0 | 364 | 0 | 20 | 0 |
| 123.9 | 0 | 351 | 0 | 0 | 0 | 0 |
| 124.0 | 57 | 0 | 72 | 0 | 64 | 0 |
| 125.1 | 93 | 0 | 26 | 0 | -49 | 0 |
| 126.5 | 0 | 134 | 0 | 0 | 0 | 0 |
| 127.7 | 0 | 1372 | 0 | 0 | 0 | 0 |
| 129.5 | 0 | 1698 | 0 | 0 | 0 | 0 |
| 133.8 | 0 | 0 | 245 | 0 | -4 | 0 |
| 138.7 | 25 | 0 | 259 | 0 | -80 | 0 |
| 142.9 | 0 | 1 | 0 | 0 | 0 | 0 |
| 144.9 | 75 | 0 | 856 | 0 | -254 | 0 |
| 145.0 | 0 | 2506 | 0 | 0 | 0 | 0 |
| 149.9 | 0 | 616 | 0 | 0 | 0 | 0 |
| 151.4 | 2 | 0 | 351 | 0 | 26 | 0 |
| 154.5 | 0 | 2490 | 0 | 0 | 0 | 0 |
| 155.3 | 1 | 0 | 7690 | 0 | 80 | 0 |
| 160.5 | 0 | 1466 | 0 | 0 | 0 | 0 |
| 160.8 | 61 | 0 | 2174 | 0 | -363 | 0 |
| 162.0 | 13 | 0 | 2315 | 0 | 175 | 0 |
| 163.8 | 0 | 2087 | 0 | 0 | 0 | 0 |
| 164.7 | 201 | 0 | 123 | 0 | 157 | 0 |
| 165.1 | 0 | 339 | 0 | 0 | 0 | 0 |
| 171.1 | 89 | 0 | 0 | 0 | -4 | 0 |
| 175.4 | 0 | 248 | 0 | 0 | 0 | 0 |
| 178.2 | 304 | 0 | 101 | 0 | 175 | 0 |
| 179.1 | 0 | 158 | 0 | 0 | 0 | 0 |
| 180.2 | 0 | 22 | 0 | 0 | 0 | 0 |
| 181.6 | 1046 | 0 | 56 | 0 | 243 | 0 |
| 184.1 | 0 | 594 | 0 | 0 | 0 | 0 |
| 184.4 | 525 | 0 | 2 | 0 | -34 | 0 |
| 188.0 | 5782 | 0 | 7162 | 0 | -6435 | 0 |
| 188.4 | 0 | 846 | 0 | 0 | 0 | 0 |
| 190.0 | 0 | 10969 | 0 | 0 | 0 | 0 |
| 197.1 | 24 | 0 | 2466 | 0 | 242 | 0 |
| 198.1 | 0 | 2102 | 0 | 0 | 0 | 0 |
| 198.9 | 5846 | 0 | 3 | 0 | 130 | 0 |
| 198.9 | 0 | 1195 | 0 | 0 | 0 | 0 |
| 200.0 | 4642 | 0 | 4070 | 0 | 4346 | 0 |
| 205.2 | 0 | 34 | 0 | 0 | 0 | 0 |
| 207.7 | 630 | 0 | 3128 | 0 | 1404 | 0 |
| 208.6 | 1085 | 0 | 197 | 0 | -462 | 0 |
| 210.4 | 0 | 1981 | 0 | 0 | 0 | 0 |
| 212.7 | 0 | 2124 | 0 | 0 | 0 | 0 |
| 215.8 | 280 | 0 | 902 | 0 | 502 | 0 |
| 218.6 | 3761 | 0 | 2133 | 0 | 2832 | 0 |
| 222.2 | 0 | 862 | 0 | 0 | 0 | 0 |
| 224.4 | 0 | 8930 | 0 | 0 | 0 | 0 |
| 225.0 | 4745 | 0 | 11476 | 0 | -7380 | 0 |
| 232.6 | 512 | 0 | 6098 | 0 | 1766 | 0 |
| 234.8 | 0 | 5600 | 0 | 0 | 0 | 0 |
| 237.1 | 0 | 17249 | 0 | 0 | 0 | 0 |
| 242.2 | 2567 | 0 | 6208 | 0 | -3992 | 0 |
| 242.4 | 0 | 7831 | 0 | 0 | 0 | 0 |
| 247.9 | 0 | 8822 | 0 | 0 | 0 | 0 |
| 250.0 | 92 | 0 | 1169 | 0 | 327 | 0 |
| 250.9 | 4790 | 0 | 19 | 0 | -300 | 0 |
| 251.0 | 0 | 15 | 0 | 0 | 0 | 0 |
| 253.9 | 3565 | 0 | 9092 | 0 | 5693 | 0 |
| 255.1 | 0 | 1742 | 0 | 0 | 0 | 0 |
| 257.7 | 1343 | 0 | 171 | 0 | 479 | 0 |
| 262.4 | 124 | 0 | 8536 | 0 | -1030 | 0 |
| 263.2 | 0 | 139 | 0 | 0 | 0 | 0 |
| 266.7 | 43947 | 0 | 1157 | 0 | -7130 | 0 |
| 267.0 | 0 | 20 | 0 | 0 | 0 | 0 |
| 270.8 | 1279 | 0 | 287 | 0 | 605 | 0 |
| 272.0 | 0 | 5773 | 0 | 0 | 0 | 0 |
| 273.6 | 0 | 602 | 0 | 0 | 0 | 0 |
| 273.7 | 1490 | 0 | 6 | 0 | 93 | 0 |
| 274.4 | 1047 | 0 | 1767 | 0 | 1360 | 0 |
| 274.7 | 0 | 61 | 0 | 0 | 0 | 0 |
| 279.7 | 5134 | 0 | 111 | 0 | -753 | 0 |
| 280.3 | 0 | 5 | 0 | 0 | 0 | 0 |
| 281.1 | 1865 | 0 | 859 | 0 | -1266 | 0 |
| 282.0 | 0 | 2605 | 0 | 0 | 0 | 0 |
| 284.5 | 845 | 0 | 1192 | 0 | 1004 | 0 |
| 286.5 | 0 | 2423 | 0 | 0 | 0 | 0 |
| 293.5 | 0 | 6104 | 0 | 0 | 0 | 0 |
| 294.6 | 13743 | 0 | 8370 | 0 | 10725 | 0 |
| 298.3 | 0 | 753 | 0 | 0 | 0 | 0 |
| 299.7 | 0 | 1698 | 0 | 0 | 0 | 0 |
| 300.7 | 3197 | 0 | 166 | 0 | -729 | 0 |
| 303.7 | 89 | 0 | 1209 | 0 | -328 | 0 |
| 304.5 | 0 | 5162 | 0 | 0 | 0 | 0 |
| 306.5 | 0 | 3046 | 0 | 0 | 0 | 0 |
| 308.0 | 443 | 0 | 42644 | 0 | 4348 | 0 |
| 312.6 | 6985 | 0 | 3125 | 0 | -4672 | 0 |
| 313.4 | 0 | 24 | 0 | 0 | 0 | 0 |
| 320.0 | 2323 | 0 | 1566 | 0 | 1907 | 0 |
| 322.2 | 61995 | 0 | 2797 | 0 | -13169 | 0 |
| 322.7 | 0 | 152 | 0 | 0 | 0 | 0 |
| 325.5 | 0 | 7228 | 0 | 0 | 0 | 0 |
| 326.4 | 0 | 77 | 0 | 0 | 0 | 0 |
| 327.0 | 3528 | 0 | 1687 | 0 | 2440 | 0 |
| 329.1 | 1759 | 0 | 791 | 0 | 1179 | 0 |
| 332.8 | 0 | 982 | 0 | 0 | 0 | 0 |
| 332.8 | 20769 | 0 | 101 | 0 | 1446 | 0 |
| 334.4 | 3793 | 0 | 58 | 0 | -468 | 0 |
| 336.2 | 0 | 1093 | 0 | 0 | 0 | 0 |
| 341.7 | 0 | 78 | 0 | 0 | 0 | 0 |
| 342.3 | 1300 | 0 | 3836 | 0 | -2233 | 0 |
| 351.5 | 0 | 8656 | 0 | 0 | 0 | 0 |
| 354.0 | 351 | 0 | 180 | 0 | 252 | 0 |
| 354.9 | 0 | 18152 | 0 | 0 | 0 | 0 |
| 356.3 | 0 | 48194 | 0 | 0 | 0 | 0 |
| 359.0 | 2121 | 0 | 5435 | 0 | 3396 | 0 |
| 361.4 | 2 | 0 | 1532 | 0 | 55 | 0 |
| 361.5 | 0 | 528 | 0 | 0 | 0 | 0 |
| 365.6 | 0 | 2878 | 0 | 0 | 0 | 0 |
| 370.4 | 359 | 0 | 9263 | 0 | 1823 | 0 |
| 372.6 | 172 | 0 | 7912 | 0 | 1165 | 0 |
| 377.2 | 0 | 1335 | 0 | 0 | 0 | 0 |
| 385.8 | 38 | 0 | 1632 | 0 | -249 | 0 |
| 396.2 | 14 | 0 | 1931 | 0 | 165 | 0 |
| 397.7 | 0 | 547 | 0 | 0 | 0 | 0 |
| 401.2 | 0 | 0 | 16334 | 0 | -35 | 0 |
| 401.6 | 0 | 1390 | 0 | 0 | 0 | 0 |
| 411.6 | 0 | 11586 | 0 | 0 | 0 | 0 |
| 423.9 | 0 | 446 | 0 | 0 | 0 | 0 |
| 428.3 | 33 | 0 | 4887 | 0 | -403 | 0 |
| 434.2 | 0 | 99 | 0 | 0 | 0 | 0 |
| 436.3 | 7 | 0 | 15371 | 0 | -339 | 0 |
| 446.4 | 87 | 0 | 2012 | 0 | 419 | 0 |
| 458.8 | 0 | 1614 | 0 | 0 | 0 | 0 |
| 459.6 | 18 | 0 | 938 | 0 | 130 | 0 |
| 491.9 | 7 | 0 | 361 | 0 | 51 | 0 |
| 492.2 | 0 | 76 | 0 | 0 | 0 | 0 |
| 508.3 | 0 | 2015 | 0 | 0 | 0 | 0 |
| 511.5 | 30 | 0 | 192 | 0 | 76 | 0 |
| 526.0 | 0 | 17845 | 0 | 0 | 0 | 0 |
| 539.9 | 587 | 0 | 5050 | 0 | -1721 | 0 |
| ε∞ | 2.520 | 2.339 | 2.367 | 0.000 | 0.002 | 0.000 |

Each line is a damped oscillator, which adds S/(ω₀² − ω² − iγω) to ε∞. A harmonic calculation gives no γ, so for drawing and tabulating the curves it is set to 3 cm⁻¹ plus 2% of ω₀, which is a setting and not a result. The peaks' heights rest on that, and their areas don't. With the complex index N = √ε, the reflectivity at normal incidence is |(N − 1)/(N + 1)|² and the absorption coefficient is 4πω Im N, with ω in cm⁻¹. Where a line is strong enough for its longitudinal frequency to lie well above it compared with the damping, the real part of the permittivity along its polarisation is negative over much of the range between the two, so light of that polarisation is strongly reflected there (a reststrahlen band), with a peak reflectivity that depends on the assumed damping. The permittivity has off-diagonal entries, which mix the polarisations, so these curves from its diagonal are approximate.

| cm⁻¹ | ε xx (real, imaginary) | ε yy (real, imaginary) | ε zz (real, imaginary) | Reflectivity along x, y, z (%) | Mean absorption (cm⁻¹) |
| --- | --- | --- | --- | --- | --- |
| 8 | 5.89, 0.01 | 7.60, 0.03 | 6.95, 0.01 | 17.3 21.9 20.2 | 0.364 |
| 16 | 5.94, 0.02 | 7.84, 0.26 | 7.03, 0.04 | 17.5 22.4 20.5 | 3.91 |
| 24 | 5.99, 0.26 | 8.38, 0.61 | 7.14, 0.34 | 17.6 23.8 20.8 | 22.4 |
| 32 | 6.01, 0.07 | 7.10, 0.44 | 7.23, 0.10 | 17.7 20.7 21.0 | 15.3 |
| 40 | 6.12, 0.34 | 7.86, 0.24 | 7.56, 0.30 | 18.0 22.5 21.8 | 27.8 |
| 48 | 6.10, 0.25 | 8.86, 0.45 | 7.40, 1.00 | 18.0 24.8 21.7 | 62.1 |
| 56 | 6.46, 0.49 | 9.70, 2.95 | 7.52, 0.67 | 19.0 27.8 21.8 | 161 |
| 64 | 5.13, 0.97 | 9.79, 4.43 | 8.80, 2.12 | 15.5 29.4 25.4 | 337 |
| 72 | 5.98, 0.27 | 8.05, 8.10 | 7.21, 1.25 | 17.6 33.1 21.3 | 478 |
| 80 | 6.14, 0.44 | 5.30, 1.61 | 8.61, 0.96 | 18.1 16.8 24.4 | 201 |
| 88 | 6.44, 2.16 | 5.76, 4.22 | 9.09, 2.75 | 20.5 23.1 26.5 | 628 |
| 96 | 4.89, 0.64 | 4.83, 1.48 | 7.55, 3.79 | 14.5 15.3 25.1 | 461 |
| 104 | 5.58, 0.57 | 5.76, 2.00 | 5.55, 3.56 | 16.6 18.6 21.3 | 545 |
| 112 | 5.68, 0.25 | 5.53, 0.85 | 5.91, 7.24 | 16.7 16.6 30.4 | 724 |
| 120 | 6.00, 0.19 | 7.06, 0.97 | 3.26, 1.69 | 17.7 20.8 11.3 | 340 |
| 128 | 6.09, 0.21 | 6.79, 4.39 | 5.25, 0.73 | 17.9 25.0 15.7 | 539 |
| 136 | 6.44, 0.17 | 5.83, 1.20 | 6.59, 1.02 | 18.9 17.8 19.7 | 273 |
| 144 | 6.75, 0.25 | 7.56, 3.45 | 8.06, 1.98 | 19.7 24.6 23.8 | 607 |
| 152 | 7.11, 0.23 | 6.80, 3.09 | 10.43, 5.00 | 20.7 22.6 30.9 | 877 |
| 160 | 7.67, 0.41 | 6.03, 3.47 | 3.67, 6.43 | 22.1 21.9 28.2 | 1421 |
| 168 | 8.20, 0.59 | 4.71, 1.79 | 2.98, 1.75 | 23.3 15.5 10.8 | 700 |
| 176 | 9.47, 1.17 | 7.05, 1.43 | 5.69, 1.18 | 26.2 21.1 17.4 | 520 |
| 184 | 10.33, 3.54 | 9.71, 3.40 | 8.37, 3.11 | 29.3 28.2 25.6 | 1240 |
| 192 | 7.66, 3.77 | 2.94, 7.70 | 4.70, 3.88 | 25.2 32.3 20.9 | 2514 |
| 200 | 5.39, 8.04 | 3.58, 3.63 | 4.47, 5.27 | 32.1 18.8 24.8 | 2883 |
| 208 | 5.17, 3.01 | 6.49, 2.78 | 4.60, 3.88 | 19.3 21.5 20.7 | 1753 |
| 216 | 7.27, 3.08 | 6.80, 3.13 | 6.59, 3.54 | 23.5 22.7 23.0 | 1639 |
| 224 | 6.31, 4.17 | 7.76, 7.58 | 6.44, 8.08 | 23.8 32.0 32.4 | 3217 |
| 232 | 6.40, 2.02 | 9.33, 7.66 | 2.93, 5.95 | 20.2 33.3 27.1 | 2843 |
| 240 | 8.85, 2.56 | 0.17, 11.71 | 3.93, 4.48 | 25.9 44.6 22.0 | 3857 |
| 248 | 10.61, 4.12 | -2.17, 7.77 | 4.02, 3.94 | 30.2 45.1 20.3 | 3926 |
| 256 | 10.48, 6.14 | -1.25, 3.00 | 2.24, 5.77 | 32.3 36.0 27.3 | 4093 |
| 264 | 14.08, 15.79 | 1.46, 1.83 | 0.81, 5.20 | 45.0 9.6 28.5 | 4464 |
| 272 | -2.82, 10.36 | 2.19, 3.77 | 2.06, 2.48 | 49.3 19.4 13.0 | 5021 |
| 280 | 0.59, 6.30 | 2.49, 2.63 | 3.61, 2.19 | 32.7 13.8 13.8 | 3517 |
| 288 | 3.37, 4.23 | 2.83, 3.03 | 5.45, 2.69 | 20.9 15.9 19.1 | 2873 |
| 296 | 2.71, 7.13 | 2.28, 3.71 | 5.81, 5.49 | 31.0 19.0 26.2 | 4502 |
| 304 | 4.34, 4.45 | 2.11, 4.09 | 8.56, 10.34 | 22.2 20.9 37.0 | 4642 |
| 312 | 8.56, 7.59 | 1.68, 1.95 | -5.68, 10.50 | 32.6 10.1 57.0 | 6318 |
| 320 | 9.09, 20.04 | 3.81, 2.06 | -3.15, 4.12 | 48.9 13.8 50.8 | 6828 |
| 328 | -7.49, 14.17 | 3.21, 3.11 | -2.01, 2.55 | 60.9 16.5 46.0 | 8030 |
| 336 | -10.59, 8.65 | 4.75, 2.55 | -0.37, 1.59 | 71.1 17.3 24.8 | 7110 |
| 344 | -7.51, 2.96 | 7.97, 4.14 | 0.17, 1.91 | 79.0 26.3 17.6 | 6394 |
| 352 | -4.88, 1.58 | 9.31, 14.49 | 1.45, 1.59 | 79.3 42.9 8.0 | 7106 |
| 360 | -3.78, 1.37 | -8.65, 12.47 | 1.67, 3.04 | 75.7 63.5 16.5 | 9615 |
| 368 | -2.87, 0.76 | -6.33, 3.89 | 1.89, 4.06 | 80.0 70.1 21.1 | 8431 |
| 376 | -2.17, 0.49 | -3.70, 1.86 | -1.19, 3.19 | 81.4 69.1 35.4 | 7845 |
| 384 | -1.56, 0.33 | -2.25, 1.05 | 0.15, 1.70 | 81.5 67.2 16.8 | 5917 |
| 392 | -1.10, 0.25 | -1.01, 0.86 | 1.35, 1.94 | 79.9 48.8 10.5 | 4672 |
| 400 | -0.73, 0.20 | -0.16, 1.24 | 0.71, 4.28 | 76.8 20.8 25.4 | 5108 |
| 408 | -0.42, 0.16 | 0.25, 2.23 | -1.18, 1.94 | 71.2 18.4 37.8 | 5076 |
| 416 | -0.17, 0.14 | -1.63, 1.85 | 0.10, 1.06 | 59.2 45.7 14.9 | 4461 |
| 424 | 0.05, 0.12 | -1.04, 0.72 | 1.21, 1.57 | 30.6 54.2 8.3 | 3365 |
| 432 | 0.23, 0.11 | -0.49, 0.40 | 0.99, 2.97 | 12.0 51.2 18.0 | 3425 |
| 440 | 0.39, 0.10 | -0.08, 0.28 | -1.39, 2.67 | 5.3 33.1 38.1 | 3663 |
| 448 | 0.53, 0.09 | 0.27, 0.26 | -1.13, 1.19 | 2.6 9.4 44.7 | 2755 |
| 456 | 0.65, 0.07 | 0.51, 0.40 | -0.57, 0.62 | 1.2 4.0 42.8 | 2191 |
| 464 | 0.76, 0.06 | 0.48, 0.31 | -0.26, 0.39 | 0.5 4.0 38.6 | 1657 |
| 472 | 0.87, 0.06 | 0.71, 0.19 | 0.08, 0.23 | 0.2 1.0 21.6 | 846 |
| 480 | 0.96, 0.05 | 0.94, 0.17 | 0.35, 0.17 | 0.0 0.2 6.8 | 514 |
| 488 | 1.04, 0.05 | 1.17, 0.19 | 0.55, 0.17 | 0.0 0.3 2.4 | 460 |
| 496 | 1.12, 0.04 | 1.41, 0.26 | 0.67, 0.15 | 0.1 1.0 1.2 | 465 |
| 504 | 1.19, 0.04 | 1.69, 0.49 | 0.83, 0.13 | 0.2 2.5 0.3 | 580 |
| 512 | 1.26, 0.04 | 1.79, 0.76 | 0.96, 0.14 | 0.3 3.7 0.1 | 785 |
| 520 | 1.32, 0.04 | 2.12, 1.53 | 1.10, 0.14 | 0.5 8.1 0.2 | 1273 |
| 528 | 1.39, 0.05 | 0.28, 2.36 | 1.28, 0.23 | 0.7 18.8 0.6 | 2533 |
| 536 | 1.44, 0.09 | -0.09, 0.83 | 1.35, 0.56 | 0.8 20.1 1.9 | 2142 |
| 544 | 1.42, 0.08 | 0.32, 0.35 | 0.83, 0.54 | 0.8 7.8 2.1 | 1357 |
| 552 | 1.46, 0.04 | 0.60, 0.19 | 0.90, 0.20 | 0.9 2.0 0.3 | 574 |
| 560 | 1.51, 0.03 | 0.78, 0.13 | 1.04, 0.10 | 1.1 0.5 0.1 | 317 |
| 568 | 1.55, 0.03 | 0.92, 0.09 | 1.14, 0.07 | 1.2 0.1 0.1 | 214 |
| 576 | 1.59, 0.02 | 1.02, 0.07 | 1.22, 0.05 | 1.3 0.0 0.3 | 162 |
| 584 | 1.63, 0.02 | 1.11, 0.06 | 1.29, 0.04 | 1.5 0.1 0.4 | 131 |
| 592 | 1.66, 0.02 | 1.18, 0.05 | 1.34, 0.04 | 1.6 0.2 0.5 | 110 |
| 600 | 1.69, 0.02 | 1.24, 0.04 | 1.39, 0.03 | 1.7 0.3 0.7 | 95.4 |
| 608 | 1.72, 0.02 | 1.30, 0.04 | 1.43, 0.03 | 1.8 0.4 0.8 | 84.3 |
| 616 | 1.75, 0.01 | 1.35, 0.03 | 1.47, 0.02 | 1.9 0.6 0.9 | 75.7 |
| 624 | 1.78, 0.01 | 1.39, 0.03 | 1.51, 0.02 | 2.0 0.7 1.1 | 68.8 |
| 632 | 1.80, 0.01 | 1.43, 0.03 | 1.54, 0.02 | 2.1 0.8 1.2 | 63.0 |
| 640 | 1.82, 0.01 | 1.47, 0.02 | 1.57, 0.02 | 2.2 0.9 1.3 | 58.2 |

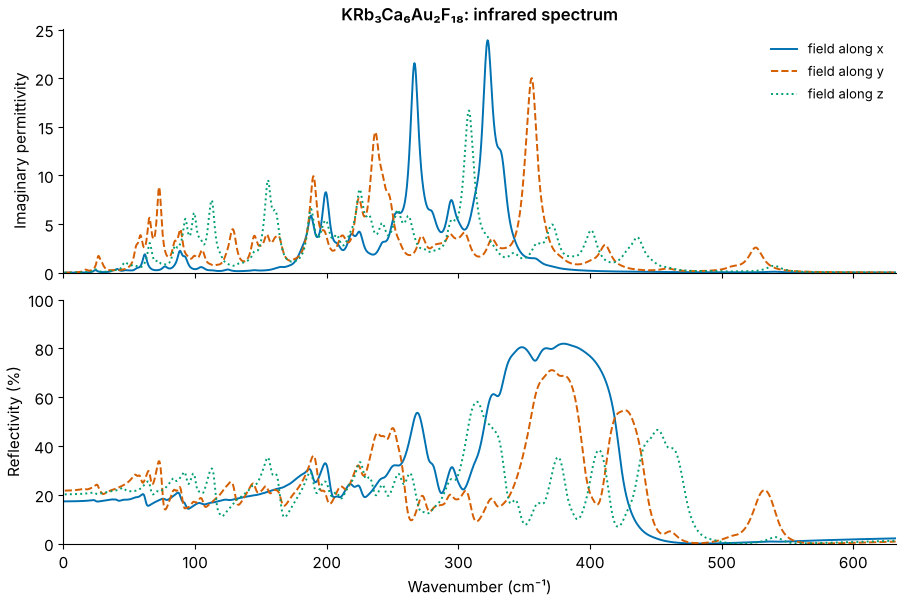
The imaginary permittivity (top) and the reflectivity at normal incidence (bottom) of ordering F1-1 (P2_1), for light polarised along each Cartesian axis. Each line has an assumed width of 3 cm⁻¹ plus 2% of its frequency.

Without damping, the widest bands of negative permittivity are 386–422 cm⁻¹ along x; 366–396 cm⁻¹ along y; 401–415 cm⁻¹ along z.

#### Error bars

The whole strength is 6733 ± 6 km/mol per formula unit. Worked out again, it changes by 5.7 with the Born charges raised by the program's estimate of their error.

The error bars are numerical, and rounded up. They leave out the functional's own error, which is usually the larger, and all effects of temperature.

### Ordering F1-10 (P1)

#### The lines

A vibration absorbs infrared light if it moves charge. Its dipole p is the sum over the atoms of the Born charge times the mass-weighted eigenvector over the root of the mass. The modes are from r²SCAN+rVV10 and the Born charges from r²SCAN, both in our DFT code. A line's strength, averaged over directions, is 974.88 |p|² in km/mol of cells, with p in e/√amu. For the strongest, at 322 cm⁻¹ (A), that is 974.88 × 0.65024 = 633.9 km/mol, or 317.0 for each of the cell's 2 formula units.

| cm⁻¹ | µm | Symmetry | Strength (km/mol per formula unit) | Share of all (%) | Share along x, y, z (%) | Kinetic energy and motion |
| --- | --- | --- | --- | --- | --- | --- |
| 10.7 | 933.5 | A | 0.805 | 0.0 | 36 64 0 | Au 42%, Rb 34%, F 18% |
| 22.1 | 452.5 | A | 0.404 | 0.0 | 0 94 6 | Au 44%, F 25% |
| 25.9 | 385.9 | A | 0.0622 | 0.0 | 0 76 23 | Au 30%, F 27%, Ca 20% |
| 28.7 | 348.9 | A | 2.26 | 0.0 | 1 0 99 | Au 52%, F 21%, Rb 15%; shifts AuF₂ groups |
| 31.7 | 315.7 | A | 0.0093 | 0.0 | 15 2 82 | F 34%, Rb 33%, Ca 22% |
| 37.4 | 267.4 | A | 0.454 | 0.0 | 42 1 57 | Au 40%, F 25%, Rb 23% |
| 38.4 | 260.1 | A | 0.135 | 0.0 | 24 67 9 | Au 45%, Rb 27%, F 20% |
| 39.9 | 250.3 | A | 0.454 | 0.0 | 54 33 13 | Au 39%, F 29%, Rb 19% |
| 41.3 | 242.0 | A | 0.147 | 0.0 | 7 60 33 | Au 62%, Rb 18%; shifts AuF₂ groups |
| 43.3 | 231.0 | A | 0.620 | 0.0 | 20 64 16 | Au 73%; shifts AuF₂ groups |
| 45.3 | 220.8 | A | 0.423 | 0.0 | 3 88 9 | Au 48%, Rb 21%, F 20% |
| 46.8 | 213.7 | A | 0.751 | 0.0 | 78 17 5 | Au 70%, F 16%; shifts AuF₂ groups |
| 47.9 | 208.7 | A | 0.906 | 0.0 | 2 83 15 | Au 49%, F 22%, Rb 19% |
| 51.0 | 196.0 | A | 1.03 | 0.0 | 23 53 24 | Au 48%, Rb 24%, F 20% |
| 52.7 | 189.7 | A | 0.384 | 0.0 | 7 15 78 | Rb 31%, Au 28%, F 28% |
| 55.8 | 179.3 | A | 2.58 | 0.0 | 2 18 80 | Rb 37%, Au 31%, F 20% |
| 56.5 | 176.9 | A | 1.05 | 0.0 | 21 14 65 | Rb 40%, F 23%, Au 20% |
| 58.4 | 171.1 | A | 1.80 | 0.0 | 8 2 90 | Au 31%, Rb 28%, F 23% |
| 63.9 | 156.5 | A | 19.6 | 0.3 | 4 23 73 | Rb 33%, F 25%, Au 22% |
| 65.4 | 152.9 | A | 7.24 | 0.1 | 54 13 33 | Rb 49%, F 22% |
| 67.6 | 147.9 | A | 9.35 | 0.1 | 16 42 43 | Rb 41%, F 21%, Au 17% |
| 70.0 | 142.9 | A | 7.68 | 0.1 | 0 27 72 | Rb 39%, F 30%, Ca 16% |
| 72.7 | 137.6 | A | 1.06 | 0.0 | 50 2 48 | Rb 53%, F 25% |
| 73.6 | 135.8 | A | 18.4 | 0.3 | 0 7 92 | F 34%, Rb 25%, Au 20% |
| 75.7 | 132.2 | A | 10.5 | 0.2 | 51 18 31 | Rb 62%, Au 24% |
| 77.0 | 129.9 | A | 2.03 | 0.0 | 27 0 73 | Rb 64%, F 17% |
| 80.7 | 124.0 | A | 0.527 | 0.0 | 43 36 21 | F 32%, Rb 31%, Ca 18% |
| 81.3 | 122.9 | A | 5.53 | 0.1 | 3 3 94 | Rb 46%, F 25%, Ca 18% |
| 85.2 | 117.4 | A | 5.05 | 0.1 | 0 32 68 | Rb 41%, F 35%, Ca 16% |
| 86.6 | 115.5 | A | 1.07 | 0.0 | 57 1 43 | F 38%, Ca 28%, Rb 26% |
| 87.4 | 114.4 | A | 9.49 | 0.1 | 3 43 54 | Rb 31%, F 31%, Ca 22% |
| 88.4 | 113.2 | A | 11.7 | 0.2 | 25 40 35 | Rb 36%, F 21%, K 17% |
| 89.3 | 112.0 | A | 9.49 | 0.1 | 16 83 1 | Rb 34%, F 26%, K 18% |
| 93.8 | 106.7 | A | 9.17 | 0.1 | 15 83 3 | F 40%, Ca 23% |
| 94.6 | 105.7 | A | 3.93 | 0.1 | 4 30 66 | F 35%, Ca 23%, K 21% |
| 97.0 | 103.1 | A | 7.59 | 0.1 | 0 79 21 | F 36%, Ca 26%, Rb 25% |
| 99.1 | 100.9 | A | 8.57 | 0.1 | 0 72 28 | F 36%, Rb 26%, Ca 20% |
| 101.1 | 99.0 | A | 11.9 | 0.2 | 3 79 17 | F 40%, Ca 31%, Rb 20% |
| 101.4 | 98.7 | A | 2.32 | 0.0 | 12 67 21 | F 31%, Rb 31%, Ca 27% |
| 104.7 | 95.5 | A | 0.847 | 0.0 | 59 41 0 | Rb 45%, F 28%, Ca 19% |
| 106.0 | 94.3 | A | 4.01 | 0.1 | 1 51 48 | F 33%, Ca 32%, Rb 28% |
| 107.4 | 93.1 | A | 1.54 | 0.0 | 47 44 8 | Ca 41%, F 40% |
| 110.6 | 90.4 | A | 6.32 | 0.1 | 0 99 1 | F 35%, Rb 32%, Ca 28% |
| 111.3 | 89.8 | A | 0.0459 | 0.0 | 66 25 9 | Ca 42%, F 41% |
| 113.1 | 88.4 | A | 1.25 | 0.0 | 80 14 5 | F 33%, Rb 27%, Ca 27% |
| 115.0 | 87.0 | A | 1.65 | 0.0 | 1 67 32 | Ca 50%, F 36% |
| 118.8 | 84.2 | A | 10.6 | 0.2 | 0 95 5 | F 57%, Ca 20% |
| 120.6 | 82.9 | A | 8.97 | 0.1 | 0 16 84 | F 49%, Ca 28% |
| 122.6 | 81.6 | A | 20.2 | 0.3 | 0 62 37 | F 47%, Ca 24%, Rb 21% |
| 123.9 | 80.7 | A | 1.53 | 0.0 | 0 82 18 | F 52%, Ca 36% |
| 125.4 | 79.7 | A | 2.27 | 0.0 | 5 15 80 | F 41%, Ca 40% |
| 126.8 | 78.8 | A | 6.08 | 0.1 | 3 6 91 | F 54%, Ca 24%, Rb 15% |
| 128.8 | 77.6 | A | 4.38 | 0.1 | 4 60 36 | F 57%, Ca 23%, Rb 17% |
| 131.9 | 75.8 | A | 1.58 | 0.0 | 0 12 87 | F 51%, Rb 22%, Ca 18% |
| 134.2 | 74.5 | A | 10.3 | 0.2 | 7 65 28 | F 50%, Ca 25%, K 18% |
| 140.2 | 71.4 | A | 23.4 | 0.3 | 1 97 1 | F 52%, Ca 25% |
| 142.5 | 70.2 | A | 0.104 | 0.0 | 13 62 25 | F 50%, Ca 32% |
| 144.8 | 69.0 | A | 16.7 | 0.2 | 6 53 41 | F 49%, Ca 32% |
| 146.0 | 68.5 | A | 12.1 | 0.2 | 0 19 81 | F 45%, Ca 28%, K 18% |
| 150.3 | 66.5 | A | 0.0996 | 0.0 | 24 2 74 | F 51%, Ca 38% |
| 152.3 | 65.7 | A | 1.12 | 0.0 | 71 11 18 | Ca 52%, F 41% |
| 154.3 | 64.8 | A | 12.2 | 0.2 | 2 95 3 | F 49%, Ca 31%, Rb 16% |
| 155.8 | 64.2 | A | 38.6 | 0.6 | 0 92 8 | F 59%, Ca 27% |
| 157.8 | 63.4 | A | 76.5 | 1.1 | 0 26 74 | F 53%, Ca 35% |
| 161.7 | 61.8 | A | 2.52 | 0.0 | 8 20 72 | F 60%, Ca 25% |
| 163.1 | 61.3 | A | 9.12 | 0.1 | 27 70 3 | F 61%, Ca 22% |
| 165.1 | 60.6 | A | 7.22 | 0.1 | 1 5 94 | F 54%, Ca 20%, K 18% |
| 165.6 | 60.4 | A | 13.6 | 0.2 | 43 28 28 | F 65%, Ca 17% |
| 166.5 | 60.1 | A | 6.63 | 0.1 | 18 1 81 | F 65%, Ca 20% |
| 169.2 | 59.1 | A | 2.03 | 0.0 | 46 0 54 | F 63%, Ca 18% |
| 171.4 | 58.3 | A | 17.3 | 0.3 | 8 47 45 | F 73%, Ca 16% |
| 173.7 | 57.6 | A | 9.57 | 0.1 | 21 18 61 | F 65%, Ca 23% |
| 177.6 | 56.3 | A | 11.6 | 0.2 | 26 74 0 | F 73%, Ca 17% |
| 179.0 | 55.9 | A | 1.58 | 0.0 | 81 19 0 | F 65%, Ca 24% |
| 180.6 | 55.4 | A | 3.92 | 0.1 | 15 47 38 | F 67%, Ca 19% |
| 182.2 | 54.9 | A | 18.5 | 0.3 | 93 1 6 | F 65% |
| 183.6 | 54.5 | A | 19.7 | 0.3 | 40 53 7 | F 61%, Ca 19%, K 15% |
| 185.8 | 53.8 | A | 47.9 | 0.7 | 59 40 1 | F 70%, Ca 16% |
| 187.0 | 53.5 | A | 83.5 | 1.2 | 40 51 9 | F 70%, Ca 20% |
| 190.3 | 52.6 | A | 113 | 1.7 | 1 2 97 | F 73%, Ca 18% |
| 191.7 | 52.2 | A | 34.4 | 0.5 | 40 20 40 | F 80% |
| 194.0 | 51.6 | A | 2.50 | 0.0 | 56 42 2 | F 75%, Ca 17% |
| 197.7 | 50.6 | A | 2.63 | 0.0 | 33 39 28 | F 74%, Ca 17% |
| 199.6 | 50.1 | A | 69.2 | 1.0 | 25 68 6 | F 73%, Ca 23% |
| 200.8 | 49.8 | A | 46.3 | 0.7 | 85 0 15 | F 90% |
| 205.6 | 48.6 | A | 0.500 | 0.0 | 6 42 53 | F 77%, Ca 19% |
| 208.8 | 47.9 | A | 26.5 | 0.4 | 0 98 2 | F 77%, Ca 17% |
| 210.2 | 47.6 | A | 13.2 | 0.2 | 72 3 24 | F 86% |
| 212.7 | 47.0 | A | 0.489 | 0.0 | 78 21 1 | F 84% |
| 213.4 | 46.9 | A | 22.2 | 0.3 | 20 0 80 | F 72%, Ca 19% |
| 218.1 | 45.8 | A | 56.3 | 0.8 | 74 22 4 | F 75% |
| 219.0 | 45.7 | A | 21.0 | 0.3 | 53 46 1 | F 67%, Ca 24% |
| 221.6 | 45.1 | A | 23.1 | 0.3 | 16 0 84 | F 82% |
| 224.2 | 44.6 | A | 67.0 | 1.0 | 44 18 38 | F 77% |
| 225.7 | 44.3 | A | 77.2 | 1.1 | 20 55 25 | F 80% |
| 231.9 | 43.1 | A | 116 | 1.7 | 0 79 21 | F 83% |
| 236.3 | 42.3 | A | 32.3 | 0.5 | 0 37 63 | F 80% |
| 239.9 | 41.7 | A | 190 | 2.8 | 11 2 88 | F 74% |
| 241.6 | 41.4 | A | 122 | 1.8 | 19 21 59 | F 66%, Ca 24% |
| 243.3 | 41.1 | A | 31.1 | 0.5 | 33 17 50 | F 81%, Ca 15% |
| 245.2 | 40.8 | A | 39.4 | 0.6 | 57 18 25 | F 86% |
| 248.8 | 40.2 | A | 56.1 | 0.8 | 41 2 56 | F 85% |
| 249.4 | 40.1 | A | 67.9 | 1.0 | 4 2 94 | F 70%, Ca 26% |
| 250.0 | 40.0 | A | 19.1 | 0.3 | 8 72 20 | F 86% |
| 255.1 | 39.2 | A | 64.9 | 1.0 | 5 94 1 | F 73%, Ca 25% |
| 255.8 | 39.1 | A | 14.9 | 0.2 | 0 38 62 | F 79%, Ca 17% |
| 259.0 | 38.6 | A | 48.3 | 0.7 | 52 45 2 | F 80%, Ca 17% |
| 259.4 | 38.6 | A | 118 | 1.8 | 10 90 0 | F 74%, Ca 23% |
| 261.9 | 38.2 | A | 14.6 | 0.2 | 60 13 27 | F 79%, Ca 18% |
| 265.2 | 37.7 | A | 46.7 | 0.7 | 44 23 33 | F 74%, Ca 25% |
| 266.7 | 37.5 | A | 296 | 4.4 | 99 0 0 | F 72%, Ca 25% |
| 269.3 | 37.1 | A | 25.3 | 0.4 | 29 20 51 | F 77%, Ca 21% |
| 270.9 | 36.9 | A | 80.7 | 1.2 | 41 5 54 | F 75%, Ca 22% |
| 271.7 | 36.8 | A | 1.16 | 0.0 | 55 28 16 | F 88% |
| 272.7 | 36.7 | A | 40.4 | 0.6 | 60 40 0 | F 77%, Ca 18% |
| 273.7 | 36.5 | A | 9.14 | 0.1 | 70 13 17 | F 94% |
| 274.9 | 36.4 | A | 30.3 | 0.5 | 81 18 1 | F 69%, Ca 30% |
| 279.8 | 35.7 | A | 22.5 | 0.3 | 93 7 0 | F 82%, Ca 16% |
| 281.5 | 35.5 | A | 4.66 | 0.1 | 0 53 46 | F 85% |
| 283.0 | 35.3 | A | 16.2 | 0.2 | 22 15 63 | F 85% |
| 284.7 | 35.1 | A | 18.8 | 0.3 | 88 9 2 | F 86% |
| 286.0 | 35.0 | A | 23.7 | 0.4 | 2 90 8 | F 85% |
| 288.7 | 34.6 | A | 11.4 | 0.2 | 3 76 21 | F 83%, Ca 17% |
| 293.6 | 34.1 | A | 108 | 1.6 | 7 11 82 | F 64%, Ca 35% |
| 297.1 | 33.7 | A | 232 | 3.5 | 60 29 11 | F 73%, Ca 26% |
| 298.5 | 33.5 | A | 13.9 | 0.2 | 15 0 85 | F 73%, Ca 25% |
| 301.3 | 33.2 | A | 11.3 | 0.2 | 0 57 43 | F 78%, Ca 21% |
| 302.8 | 33.0 | A | 15.7 | 0.2 | 61 19 20 | F 81%, Ca 18% |
| 304.0 | 32.9 | A | 48.9 | 0.7 | 3 57 40 | F 72%, Ca 27% |
| 304.5 | 32.8 | A | 7.19 | 0.1 | 29 2 69 | F 78%, Ca 22% |
| 306.6 | 32.6 | A | 205 | 3.1 | 0 90 10 | F 74%, Ca 25% |
| 309.0 | 32.4 | A | 209 | 3.1 | 0 95 5 | F 72%, Ca 27% |
| 312.0 | 32.0 | A | 68.1 | 1.0 | 93 3 4 | F 72%, Ca 26% |
| 315.4 | 31.7 | A | 95.7 | 1.4 | 87 11 2 | F 77%, Ca 23% |
| 319.4 | 31.3 | A | 22.7 | 0.3 | 24 74 2 | F 62%, Ca 37% |
| 321.6 | 31.1 | A | 317 | 4.7 | 96 3 1 | F 64%, Ca 35% |
| 323.4 | 30.9 | A | 107 | 1.6 | 62 1 37 | F 78%, Ca 22% |
| 324.9 | 30.8 | A | 159 | 2.4 | 85 0 15 | F 73%, Ca 26% |
| 326.7 | 30.6 | A | 12.8 | 0.2 | 6 75 19 | F 71%, Ca 28% |
| 328.0 | 30.5 | A | 18.2 | 0.3 | 0 95 5 | F 90% |
| 329.4 | 30.4 | A | 82.4 | 1.2 | 97 1 2 | F 71%, Ca 29% |
| 332.9 | 30.0 | A | 56.8 | 0.8 | 78 5 17 | F 66%, Ca 34% |
| 333.7 | 30.0 | A | 194 | 2.9 | 98 0 2 | F 69%, Ca 31% |
| 334.2 | 29.9 | A | 4.48 | 0.1 | 44 6 51 | F 79%, Ca 21% |
| 335.4 | 29.8 | A | 23.6 | 0.4 | 6 3 91 | F 88% |
| 341.2 | 29.3 | A | 21.7 | 0.3 | 46 53 1 | F 89% |
| 342.9 | 29.2 | A | 28.6 | 0.4 | 21 75 4 | F 91% |
| 351.2 | 28.5 | A | 130 | 1.9 | 0 0 99 | F 68%, Ca 32% |
| 352.7 | 28.4 | A | 129 | 1.9 | 1 1 98 | F 77%, Ca 21% |
| 354.1 | 28.2 | A | 171 | 2.5 | 3 1 96 | F 72%, Ca 27% |
| 357.2 | 28.0 | A | 218 | 3.2 | 1 1 98 | F 66%, Ca 33% |
| 358.7 | 27.9 | A | 67.9 | 1.0 | 33 44 22 | F 72%, Ca 28% |
| 361.5 | 27.7 | A | 25.8 | 0.4 | 12 75 13 | F 76%, Ca 24% |
| 362.4 | 27.6 | A | 29.8 | 0.4 | 2 89 9 | F 77%, Ca 23% |
| 363.7 | 27.5 | A | 45.9 | 0.7 | 0 1 98 | F 73%, Ca 26% |
| 369.7 | 27.0 | A | 128 | 1.9 | 6 92 2 | F 65%, Ca 35% |
| 372.3 | 26.9 | A | 47.6 | 0.7 | 0 87 13 | F 63%, Ca 35% |
| 378.2 | 26.4 | A | 16.5 | 0.2 | 0 26 74 | F 76%, Ca 23% |
| 384.6 | 26.0 | A | 40.3 | 0.6 | 0 99 1 | F 81%, Ca 18% |
| 396.2 | 25.2 | A | 9.61 | 0.1 | 3 85 11 | F 86% |
| 397.9 | 25.1 | A | 23.0 | 0.3 | 0 87 13 | F 69%, Ca 31% |
| 398.8 | 25.1 | A | 71.3 | 1.1 | 0 98 2 | F 80%, Ca 20% |
| 401.7 | 24.9 | A | 70.4 | 1.0 | 0 71 29 | F 82%, Ca 16% |
| 411.2 | 24.3 | A | 111 | 1.6 | 0 0 100 | F 74%, Ca 25% |
| 423.2 | 23.6 | A | 1.41 | 0.0 | 5 88 8 | F 67%, Ca 32% |
| 428.4 | 23.3 | A | 28.5 | 0.4 | 1 99 0 | F 65%, Ca 35% |
| 430.3 | 23.2 | A | 63.4 | 0.9 | 1 97 2 | F 66%, Ca 34% |
| 436.7 | 22.9 | A | 69.9 | 1.0 | 0 100 0 | F 65%, Ca 34% |
| 446.1 | 22.4 | A | 41.6 | 0.6 | 2 96 2 | F 62%, Ca 37% |
| 463.1 | 21.6 | A | 9.79 | 0.1 | 0 51 49 | F 98%; stretches Au–F symmetrically |
| 475.4 | 21.0 | A | 14.8 | 0.2 | 1 58 40 | F 98%; stretches Au–F symmetrically |
| 493.3 | 20.3 | A | 2.21 | 0.0 | 2 93 6 | F 98%; stretches Au–F symmetrically |
| 500.0 | 20.0 | A | 1.49 | 0.0 | 0 100 0 | F 99%; stretches Au–F symmetrically |
| 513.0 | 19.5 | A | 6.51 | 0.1 | 2 1 97 | F 85%; stretches Au–F out of phase |
| 518.8 | 19.3 | A | 9.55 | 0.1 | 4 21 75 | F 85%; stretches Au–F out of phase |
| 529.5 | 18.9 | A | 177 | 2.6 | 0 1 99 | F 84%; stretches Au–F out of phase |
| 544.6 | 18.4 | A | 60.9 | 0.9 | 16 75 9 | F 85%; stretches Au–F out of phase |

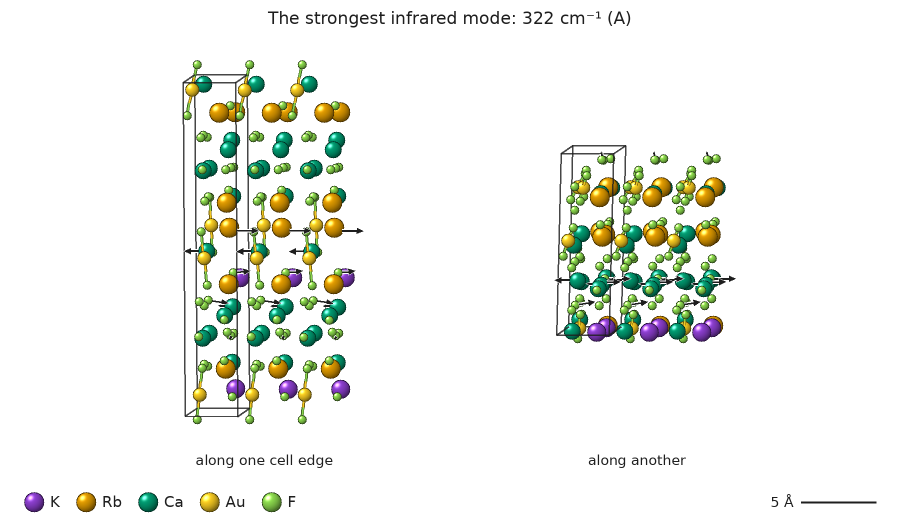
The strongest infrared mode of ordering F1-10 (P1), at 322 cm⁻¹ (A). Its kinetic energy and motion: F 64%, Ca 35%. The arrows give the atoms' displacements, much enlarged and seen along two edges of the cell. Those under 15% of the largest are left out.

#### The spectrum

A line's oscillator tensor is S(αβ) = 4π(e²/4πε₀) p(α) p(β)/V, with e²/4πε₀ = 14.400 eV Å and V = 964.40 Å³, times 521.47² to put it in cm⁻². With ε∞, from the permittivity's run, in the last row:

| cm⁻¹ | S xx | yy | zz | yz | xz | xy |
| --- | --- | --- | --- | --- | --- | --- |
| 10.7 | 30 | 54 | 0 | -3 | 2 | -40 |
| 22.1 | 0 | 40 | 3 | 10 | 0 | 2 |
| 25.9 | 0 | 5 | 2 | -3 | 0 | 0 |
| 28.7 | 2 | 1 | 234 | -13 | 19 | -1 |
| 31.7 | 0 | 0 | 1 | 0 | 0 | 0 |
| 37.4 | 20 | 0 | 27 | 3 | -23 | -3 |
| 38.4 | 3 | 10 | 1 | 3 | -2 | -6 |
| 39.9 | 26 | 16 | 6 | -10 | 13 | -20 |
| 41.3 | 1 | 9 | 5 | -7 | 2 | -3 |
| 43.3 | 13 | 41 | 11 | -21 | 12 | -23 |
| 45.3 | 2 | 39 | 4 | 12 | 2 | 8 |
| 46.8 | 61 | 13 | 4 | 7 | 16 | 28 |
| 47.9 | 2 | 79 | 14 | -34 | 5 | -11 |
| 51.0 | 25 | 57 | 26 | 39 | -26 | -38 |
| 52.7 | 3 | 6 | 31 | -14 | -9 | 4 |
| 55.8 | 4 | 50 | 217 | -104 | -30 | 14 |
| 56.5 | 23 | 16 | 71 | 34 | 41 | 19 |
| 58.4 | 15 | 5 | 169 | 28 | 50 | 8 |
| 63.9 | 82 | 472 | 1498 | 841 | 350 | 197 |
| 65.4 | 411 | 95 | 251 | -154 | -321 | 198 |
| 67.6 | 152 | 411 | 416 | -413 | 252 | -250 |
| 70.0 | 3 | 219 | 582 | 357 | 45 | 27 |
| 72.7 | 55 | 3 | 53 | -12 | -54 | 12 |
| 73.6 | 7 | 140 | 1775 | -499 | 112 | -31 |
| 75.7 | 562 | 198 | 334 | 257 | -433 | -334 |
| 77.0 | 57 | 0 | 156 | 3 | -94 | -2 |
| 80.7 | 24 | 20 | 12 | 15 | 17 | 22 |
| 81.3 | 17 | 20 | 542 | 104 | -95 | -18 |
| 85.2 | 1 | 170 | 358 | -246 | -20 | 13 |
| 86.6 | 63 | 1 | 48 | 6 | -55 | -6 |
| 87.4 | 27 | 431 | 535 | -480 | 121 | -108 |
| 88.4 | 303 | 487 | 430 | 458 | -361 | -384 |
| 89.3 | 155 | 826 | 12 | -101 | -44 | 358 |
| 93.8 | 139 | 796 | 25 | -140 | 58 | -333 |
| 94.6 | 16 | 125 | 271 | 184 | 67 | 45 |
| 97.0 | 2 | 626 | 167 | -324 | 18 | -35 |
| 99.1 | 0 | 644 | 253 | 403 | -9 | -14 |
| 101.1 | 43 | 986 | 212 | -458 | 96 | -206 |
| 101.4 | 29 | 163 | 52 | 92 | -39 | -69 |
| 104.7 | 52 | 36 | 0 | -2 | -3 | 43 |
| 106.0 | 3 | 215 | 202 | 208 | -25 | -26 |
| 107.4 | 76 | 72 | 14 | -31 | 32 | -74 |
| 110.6 | 2 | 655 | 4 | -53 | -3 | 39 |
| 111.3 | 3 | 1 | 0 | 1 | -1 | -2 |
| 113.1 | 105 | 19 | 7 | -12 | -27 | 44 |
| 115.0 | 1 | 116 | 56 | 81 | -8 | -11 |
| 118.8 | 0 | 1048 | 59 | -248 | 0 | 2 |
| 120.6 | 1 | 151 | 787 | 345 | 30 | 13 |
| 122.6 | 5 | 1321 | 793 | 1023 | 64 | 82 |
| 123.9 | 0 | 132 | 29 | 61 | -3 | -7 |
| 125.4 | 12 | 36 | 189 | 83 | 47 | 21 |
| 126.8 | 22 | 37 | 578 | 147 | 112 | 28 |
| 128.8 | 20 | 274 | 164 | 212 | 57 | 74 |
| 131.9 | 1 | 20 | 144 | 54 | 9 | 4 |
| 134.2 | 73 | 703 | 299 | 459 | 148 | 227 |
| 140.2 | 30 | 2385 | 34 | 284 | 32 | 269 |
| 142.5 | 1 | 7 | 3 | 4 | -2 | -3 |
| 144.8 | 112 | 930 | 710 | -813 | -282 | 323 |
| 146.0 | 2 | 238 | 1027 | -495 | -40 | 19 |
| 150.3 | 3 | 0 | 8 | 1 | 4 | 1 |
| 152.3 | 83 | 13 | 21 | -17 | 42 | -33 |
| 154.3 | 23 | 1210 | 42 | -225 | 31 | -167 |
| 155.8 | 6 | 3709 | 322 | 1092 | -43 | -147 |
| 157.8 | 2 | 2050 | 5950 | -3493 | -116 | 68 |
| 161.7 | 21 | 52 | 191 | 100 | 63 | 33 |
| 163.1 | 254 | 671 | 30 | -141 | 87 | -413 |
| 165.1 | 5 | 39 | 712 | -167 | -57 | 13 |
| 165.6 | 620 | 399 | 406 | 403 | 502 | 498 |
| 166.5 | 124 | 10 | 560 | 74 | -264 | -35 |
| 169.2 | 98 | 1 | 114 | -9 | -105 | 9 |
| 171.4 | 149 | 853 | 809 | 831 | -348 | -357 |
| 173.7 | 212 | 181 | 609 | -332 | -359 | 196 |
| 177.6 | 314 | 894 | 3 | 48 | 28 | 530 |
| 179.0 | 135 | 31 | 0 | 3 | -5 | -65 |
| 180.6 | 61 | 193 | 157 | 174 | -98 | -108 |
| 182.2 | 1793 | 20 | 123 | -50 | -469 | 190 |
| 183.6 | 820 | 1101 | 139 | 391 | 338 | 950 |
| 185.8 | 2959 | 1980 | 73 | -380 | -464 | 2421 |
| 187.0 | 3479 | 4479 | 782 | 1872 | 1650 | 3947 |
| 190.3 | 109 | 206 | 11489 | -1538 | 1118 | -150 |
| 191.7 | 1448 | 712 | 1444 | 1014 | -1446 | -1015 |
| 194.0 | 145 | 110 | 6 | 26 | 30 | 127 |
| 197.7 | 89 | 107 | 78 | 92 | 84 | 98 |
| 199.6 | 1834 | 4937 | 468 | -1521 | 927 | -3009 |
| 200.8 | 4108 | 9 | 726 | 79 | -1727 | -187 |
| 205.6 | 3 | 22 | 28 | -24 | 9 | -8 |
| 208.8 | 3 | 2727 | 42 | -337 | 10 | -84 |
| 210.2 | 997 | 47 | 337 | -126 | 579 | -217 |
| 212.7 | 40 | 11 | 0 | -2 | 4 | -21 |
| 213.4 | 473 | 2 | 1845 | 58 | -934 | -29 |
| 218.1 | 4337 | 1325 | 231 | -553 | 1001 | -2397 |
| 219.0 | 1158 | 1020 | 17 | 132 | -141 | -1086 |
| 221.6 | 392 | 3 | 2023 | 72 | 891 | 32 |
| 224.2 | 3108 | 1277 | 2632 | 1834 | 2860 | 1993 |
| 225.7 | 1611 | 4479 | 1990 | -2986 | -1791 | 2686 |
| 231.9 | 10 | 9543 | 2603 | -4984 | -158 | 303 |
| 236.3 | 3 | 1247 | 2134 | 1631 | -83 | -63 |
| 239.9 | 2124 | 362 | 17426 | -2512 | -6084 | 877 |
| 241.6 | 2486 | 2684 | 7590 | 4513 | 4343 | 2583 |
| 243.3 | 1080 | 543 | 1631 | 941 | 1327 | 765 |
| 245.2 | 2332 | 759 | 1032 | -885 | 1551 | -1331 |
| 248.8 | 2434 | 135 | 3298 | 668 | -2833 | -574 |
| 249.4 | 303 | 107 | 6695 | -846 | 1423 | -180 |
| 250.0 | 162 | 1435 | 406 | 763 | 256 | 482 |
| 255.1 | 346 | 6400 | 50 | 565 | -131 | -1487 |
| 255.8 | 0 | 596 | 965 | -759 | -19 | 15 |
| 259.0 | 2645 | 2289 | 124 | 533 | -573 | -2460 |
| 259.4 | 1187 | 11156 | 31 | -592 | -193 | 3639 |
| 261.9 | 923 | 201 | 406 | 286 | 612 | 431 |
| 265.2 | 2131 | 1123 | 1630 | 1353 | -1864 | -1547 |
| 266.7 | 30795 | 71 | 142 | -100 | -2089 | 1479 |
| 269.3 | 772 | 528 | 1352 | -845 | -1022 | 638 |
| 270.9 | 3482 | 442 | 4519 | 1414 | 3967 | 1241 |
| 271.7 | 67 | 35 | 20 | 26 | -36 | -48 |
| 272.7 | 2533 | 1681 | 19 | 180 | -221 | -2064 |
| 273.7 | 669 | 124 | 164 | 142 | -331 | -288 |
| 274.9 | 2576 | 573 | 24 | -116 | -247 | 1215 |
| 279.8 | 2179 | 166 | 9 | -39 | -142 | 602 |
| 281.5 | 2 | 260 | 226 | 242 | 22 | 24 |
| 283.0 | 372 | 253 | 1076 | -522 | 633 | -307 |
| 284.7 | 1736 | 185 | 49 | 95 | -291 | -567 |
| 286.0 | 47 | 2227 | 208 | -681 | -99 | 324 |
| 288.7 | 32 | 913 | 251 | 479 | -90 | -171 |
| 293.6 | 799 | 1267 | 9274 | 3428 | -2721 | -1006 |
| 297.1 | 14639 | 6996 | 2701 | -4347 | 6288 | -10120 |
| 298.5 | 223 | 2 | 1231 | 50 | 524 | 21 |
| 301.3 | 0 | 680 | 506 | 586 | 7 | 9 |
| 302.8 | 1006 | 309 | 329 | -319 | -575 | 557 |
| 304.0 | 137 | 2922 | 2064 | 2456 | -533 | -634 |
| 304.5 | 217 | 15 | 521 | -87 | 336 | -56 |
| 306.6 | 21 | 19246 | 2195 | -6499 | -217 | 642 |
| 309.0 | 22 | 20852 | 992 | 4549 | 147 | 673 |
| 312.0 | 6657 | 215 | 261 | 237 | -1318 | -1195 |
| 315.4 | 8729 | 1113 | 174 | -440 | -1233 | 3117 |
| 319.4 | 571 | 1772 | 37 | 255 | -145 | -1006 |
| 321.6 | 31863 | 1085 | 230 | 499 | 2707 | 5878 |
| 323.4 | 6957 | 67 | 4211 | -532 | 5413 | -684 |
| 324.9 | 14135 | 0 | 2558 | 0 | -6013 | 0 |
| 326.7 | 74 | 1003 | 258 | 509 | 138 | 272 |
| 328.0 | 7 | 1809 | 86 | -395 | -24 | 112 |
| 329.4 | 8333 | 119 | 171 | -143 | -1193 | 997 |
| 332.9 | 4633 | 302 | 1014 | 553 | -2167 | -1183 |
| 333.7 | 19968 | 1 | 350 | -21 | 2643 | -157 |
| 334.2 | 205 | 26 | 238 | -79 | -221 | 74 |
| 335.4 | 157 | 72 | 2239 | 403 | -592 | -107 |
| 341.2 | 1050 | 1195 | 27 | 180 | 169 | 1120 |
| 342.9 | 628 | 2233 | 134 | 548 | 290 | 1184 |
| 351.2 | 4 | 65 | 13582 | -940 | 219 | -15 |
| 352.7 | 122 | 82 | 13261 | 1043 | -1270 | -100 |
| 354.1 | 520 | 130 | 17249 | 1496 | 2996 | 260 |
| 357.2 | 242 | 127 | 22444 | -1689 | -2330 | 175 |
| 358.7 | 2370 | 3144 | 1597 | 2241 | -1945 | -2730 |
| 361.5 | 318 | 2024 | 353 | -846 | 335 | -802 |
| 362.4 | 55 | 2778 | 284 | -887 | 125 | -391 |
| 363.7 | 21 | 56 | 4723 | 514 | 315 | 34 |
| 369.7 | 816 | 12343 | 231 | -1689 | 434 | -3173 |
| 372.3 | 3 | 4348 | 632 | -1658 | 45 | -118 |
| 378.2 | 4 | 445 | 1274 | 753 | 68 | 40 |
| 384.6 | 4 | 4187 | 30 | -356 | -11 | 132 |
| 396.2 | 35 | 858 | 113 | -311 | 63 | -172 |
| 397.9 | 8 | 2087 | 311 | 805 | 51 | 131 |
| 398.8 | 0 | 7310 | 148 | -1039 | 7 | -51 |
| 401.7 | 3 | 5258 | 2103 | 3326 | -79 | -124 |
| 411.2 | 7 | 10 | 11568 | -334 | 282 | -8 |
| 423.2 | 7 | 129 | 11 | -38 | -9 | 30 |
| 428.4 | 38 | 2946 | 2 | -76 | -9 | 337 |
| 430.3 | 44 | 6460 | 132 | -924 | -76 | 531 |
| 436.7 | 4 | 7290 | 19 | -376 | -9 | 167 |
| 446.1 | 94 | 4183 | 72 | 551 | -83 | -627 |
| 463.1 | 4 | 523 | 498 | -510 | 46 | -48 |
| 475.4 | 22 | 900 | 626 | 751 | -118 | -142 |
| 493.3 | 4 | 215 | 13 | -53 | 7 | -28 |
| 500.0 | 0 | 155 | 0 | 3 | 0 | -8 |
| 513.0 | 16 | 4 | 662 | 52 | -101 | -8 |
| 518.8 | 38 | 210 | 751 | -397 | 169 | -89 |
| 529.5 | 6 | 171 | 18302 | 1772 | -322 | -31 |
| 544.6 | 1030 | 4792 | 548 | -1621 | -751 | 2221 |
| ε∞ | 2.513 | 2.360 | 2.338 | -0.005 | 0.000 | -0.003 |

Each line is a damped oscillator, which adds S/(ω₀² − ω² − iγω) to ε∞. A harmonic calculation gives no γ, so for drawing and tabulating the curves it is set to 3 cm⁻¹ plus 2% of ω₀, which is a setting and not a result. The peaks' heights rest on that, and their areas don't. With the complex index N = √ε, the reflectivity at normal incidence is |(N − 1)/(N + 1)|² and the absorption coefficient is 4πω Im N, with ω in cm⁻¹. Where a line is strong enough for its longitudinal frequency to lie well above it compared with the damping, the real part of the permittivity along its polarisation is negative over much of the range between the two, so light of that polarisation is strongly reflected there (a reststrahlen band), with a peak reflectivity that depends on the assumed damping. The permittivity has off-diagonal entries, which mix the polarisations, so these curves from its diagonal are approximate.

| cm⁻¹ | ε xx (real, imaginary) | ε yy (real, imaginary) | ε zz (real, imaginary) | Reflectivity along x, y, z (%) | Mean absorption (cm⁻¹) |
| --- | --- | --- | --- | --- | --- |
| 8 | 6.42, 0.25 | 7.76, 0.45 | 7.60, 0.03 | 18.9 22.3 21.9 | 4.51 |
| 16 | 5.79, 0.09 | 6.71, 0.19 | 7.79, 0.08 | 17.0 19.6 22.3 | 4.60 |
| 24 | 5.98, 0.04 | 6.67, 0.32 | 8.37, 0.38 | 17.6 19.5 23.7 | 13.7 |
| 32 | 6.14, 0.07 | 7.05, 0.11 | 6.94, 0.63 | 18.1 20.5 20.3 | 20.8 |
| 40 | 6.17, 0.33 | 7.44, 0.40 | 7.83, 0.38 | 18.2 21.5 22.4 | 34.9 |
| 48 | 6.10, 0.40 | 7.32, 0.83 | 8.76, 0.55 | 18.0 21.4 24.5 | 65.5 |
| 56 | 6.48, 0.35 | 7.72, 0.68 | 9.83, 2.28 | 19.1 22.3 27.5 | 129 |
| 64 | 7.08, 1.64 | 8.22, 2.64 | 9.17, 7.33 | 21.4 24.8 32.7 | 508 |
| 72 | 6.17, 1.01 | 6.76, 1.49 | 7.27, 6.04 | 18.5 20.5 28.8 | 462 |
| 80 | 5.18, 0.72 | 7.81, 0.98 | 4.47, 2.82 | 15.4 22.6 17.5 | 326 |
| 88 | 5.69, 1.37 | 8.52, 4.54 | 3.94, 3.36 | 17.6 27.7 18.2 | 672 |
| 96 | 5.23, 0.45 | 6.61, 3.88 | 4.72, 1.60 | 15.4 23.7 15.2 | 477 |
| 104 | 5.65, 0.36 | 4.60, 2.35 | 4.96, 0.98 | 16.7 16.5 15.0 | 360 |
| 112 | 5.82, 0.32 | 5.72, 1.91 | 6.03, 0.64 | 17.2 18.4 17.9 | 277 |
| 120 | 6.04, 0.16 | 6.31, 3.25 | 7.11, 2.36 | 17.8 22.0 22.2 | 552 |
| 128 | 6.33, 0.21 | 5.69, 1.70 | 5.36, 1.88 | 18.6 18.0 17.4 | 426 |
| 136 | 6.58, 0.25 | 7.05, 2.30 | 6.23, 1.04 | 19.3 22.0 18.7 | 390 |
| 144 | 6.95, 0.35 | 5.90, 3.07 | 7.78, 2.26 | 20.3 20.9 23.5 | 652 |
| 152 | 7.37, 0.41 | 8.21, 3.59 | 8.41, 2.28 | 21.4 25.9 24.8 | 686 |
| 160 | 8.12, 0.67 | 2.94, 4.00 | 4.07, 5.18 | 23.2 20.0 24.3 | 1503 |
| 168 | 8.18, 1.27 | 4.81, 1.91 | 5.00, 2.66 | 23.6 16.0 18.1 | 862 |
| 176 | 9.60, 1.81 | 6.34, 2.25 | 6.13, 1.84 | 26.7 20.4 19.3 | 809 |
| 184 | 9.53, 5.98 | 7.50, 5.12 | 9.22, 3.38 | 31.0 27.3 27.4 | 1822 |
| 192 | 5.69, 3.87 | 3.93, 3.44 | 1.83, 8.92 | 22.2 18.5 36.7 | 2801 |
| 200 | 6.36, 5.22 | 4.27, 4.72 | 3.32, 2.60 | 26.2 23.0 14.7 | 2229 |
| 208 | 6.32, 2.37 | 4.92, 3.17 | 5.67, 1.79 | 20.5 19.2 18.1 | 1323 |
| 216 | 7.97, 4.06 | 6.23, 2.72 | 6.85, 2.68 | 26.2 20.9 22.1 | 1570 |
| 224 | 5.60, 4.60 | 7.06, 5.14 | 7.56, 5.15 | 23.9 26.8 27.4 | 2546 |
| 232 | 6.48, 2.08 | 4.16, 7.49 | 9.07, 5.86 | 20.5 30.9 30.4 | 2738 |
| 240 | 8.61, 4.34 | 3.65, 4.21 | 5.62, 15.70 | 27.6 21.0 45.2 | 4072 |
| 248 | 7.45, 4.52 | 5.10, 3.85 | -1.24, 9.05 | 26.1 21.3 43.7 | 4026 |
| 256 | 10.47, 4.84 | 5.06, 8.24 | -1.47, 3.58 | 30.8 32.6 37.9 | 4162 |
| 264 | 11.95, 13.56 | -0.32, 4.85 | 1.36, 2.94 | 42.2 32.1 16.6 | 4787 |
| 272 | -1.47, 10.48 | 1.81, 2.99 | 0.72, 3.55 | 46.1 16.0 22.1 | 5214 |
| 280 | 0.69, 4.79 | 3.53, 2.24 | 2.26, 1.94 | 27.4 13.8 10.3 | 3061 |
| 288 | 3.77, 3.59 | 4.99, 3.28 | 3.98, 2.79 | 18.8 19.6 16.5 | 2666 |
| 296 | 5.51, 7.42 | 6.68, 5.84 | 1.95, 5.15 | 30.7 27.8 25.5 | 4648 |
| 304 | 4.66, 4.97 | 6.80, 11.37 | 1.52, 3.58 | 24.0 38.5 19.6 | 4994 |
| 312 | 8.57, 8.69 | -5.61, 9.46 | 1.85, 2.14 | 34.4 57.0 11.2 | 6442 |
| 320 | 6.83, 17.42 | -3.20, 3.71 | 3.75, 2.56 | 46.8 52.4 15.3 | 6807 |
| 328 | -5.34, 14.75 | -1.67, 2.47 | 3.20, 2.93 | 57.1 42.1 15.8 | 7584 |
| 336 | -10.34, 9.77 | -0.27, 1.58 | 4.53, 3.08 | 69.1 22.9 18.3 | 7266 |
| 344 | -7.60, 3.27 | 0.38, 1.82 | 7.70, 4.72 | 77.7 14.9 26.9 | 6475 |
| 352 | -4.82, 1.82 | 1.68, 1.62 | 5.80, 15.33 | 76.5 8.1 44.6 | 7529 |
| 360 | -3.87, 1.65 | 2.25, 3.32 | -7.00, 10.59 | 72.8 17.2 60.5 | 9175 |
| 368 | -3.01, 0.93 | 1.45, 4.81 | -5.72, 3.67 | 77.3 25.2 68.3 | 8620 |
| 376 | -2.30, 0.54 | -1.07, 3.03 | -3.40, 1.83 | 81.1 34.1 67.1 | 7708 |
| 384 | -1.63, 0.35 | 0.00, 2.31 | -2.07, 1.06 | 81.6 21.3 64.6 | 6181 |
| 392 | -1.14, 0.26 | 0.84, 2.15 | -0.85, 0.89 | 79.7 13.7 43.5 | 4844 |
| 400 | -0.76, 0.21 | -0.33, 3.71 | -0.04, 1.40 | 76.4 28.9 18.5 | 5284 |
| 408 | -0.45, 0.17 | -0.98, 1.53 | 0.13, 2.40 | 71.2 37.1 20.4 | 5010 |
| 416 | -0.19, 0.14 | 0.21, 0.97 | -1.71, 1.72 | 59.7 12.6 48.3 | 4399 |
| 424 | 0.04, 0.13 | 1.21, 1.62 | -1.03, 0.62 | 32.0 8.6 58.0 | 3401 |
| 432 | 0.21, 0.12 | 0.26, 2.83 | -0.48, 0.36 | 13.1 21.4 52.9 | 3609 |
| 440 | 0.38, 0.10 | -0.83, 2.08 | -0.09, 0.25 | 5.7 31.8 35.8 | 3207 |
| 448 | 0.51, 0.10 | -0.93, 1.32 | 0.22, 0.21 | 2.8 38.1 12.3 | 2626 |
| 456 | 0.64, 0.08 | -0.51, 0.57 | 0.48, 0.20 | 1.3 42.2 3.6 | 1880 |
| 464 | 0.76, 0.07 | -0.09, 0.41 | 0.65, 0.24 | 0.5 27.5 1.7 | 1343 |
| 472 | 0.86, 0.06 | 0.19, 0.34 | 0.81, 0.24 | 0.2 12.6 0.7 | 942 |
| 480 | 0.95, 0.05 | 0.31, 0.26 | 0.91, 0.21 | 0.0 8.1 0.3 | 709 |
| 488 | 1.04, 0.05 | 0.52, 0.18 | 1.11, 0.17 | 0.0 2.9 0.2 | 459 |
| 496 | 1.12, 0.05 | 0.67, 0.16 | 1.33, 0.19 | 0.1 1.2 0.7 | 423 |
| 504 | 1.19, 0.04 | 0.81, 0.13 | 1.60, 0.28 | 0.2 0.4 1.6 | 431 |
| 512 | 1.26, 0.05 | 0.95, 0.12 | 1.89, 0.54 | 0.4 0.1 3.3 | 592 |
| 520 | 1.33, 0.05 | 1.07, 0.15 | 2.18, 1.07 | 0.5 0.2 6.1 | 966 |
| 528 | 1.39, 0.05 | 1.21, 0.18 | 1.54, 2.54 | 0.7 0.4 13.9 | 2100 |
| 536 | 1.46, 0.08 | 1.35, 0.31 | -0.14, 1.40 | 0.9 1.0 20.5 | 2356 |
| 544 | 1.45, 0.16 | 1.17, 0.68 | 0.19, 0.57 | 1.0 2.3 11.9 | 1868 |
| 552 | 1.42, 0.09 | 0.87, 0.33 | 0.49, 0.28 | 0.8 0.9 3.8 | 940 |
| 560 | 1.48, 0.05 | 1.00, 0.14 | 0.71, 0.16 | 0.9 0.1 0.9 | 434 |
| 568 | 1.53, 0.03 | 1.12, 0.08 | 0.87, 0.11 | 1.1 0.1 0.2 | 263 |
| 576 | 1.57, 0.03 | 1.21, 0.06 | 0.99, 0.08 | 1.3 0.2 0.0 | 187 |
| 584 | 1.61, 0.02 | 1.28, 0.04 | 1.09, 0.06 | 1.4 0.4 0.1 | 145 |
| 592 | 1.65, 0.02 | 1.33, 0.04 | 1.17, 0.05 | 1.5 0.5 0.2 | 119 |
| 600 | 1.68, 0.02 | 1.38, 0.03 | 1.23, 0.04 | 1.7 0.7 0.3 | 102 |
| 608 | 1.71, 0.02 | 1.43, 0.03 | 1.29, 0.04 | 1.8 0.8 0.4 | 88.8 |
| 616 | 1.74, 0.02 | 1.47, 0.02 | 1.34, 0.03 | 1.9 0.9 0.5 | 79.0 |
| 624 | 1.76, 0.01 | 1.51, 0.02 | 1.39, 0.03 | 2.0 1.0 0.7 | 71.3 |
| 632 | 1.79, 0.01 | 1.54, 0.02 | 1.43, 0.03 | 2.1 1.2 0.8 | 65.0 |
| 640 | 1.81, 0.01 | 1.57, 0.02 | 1.47, 0.02 | 2.2 1.3 0.9 | 59.7 |

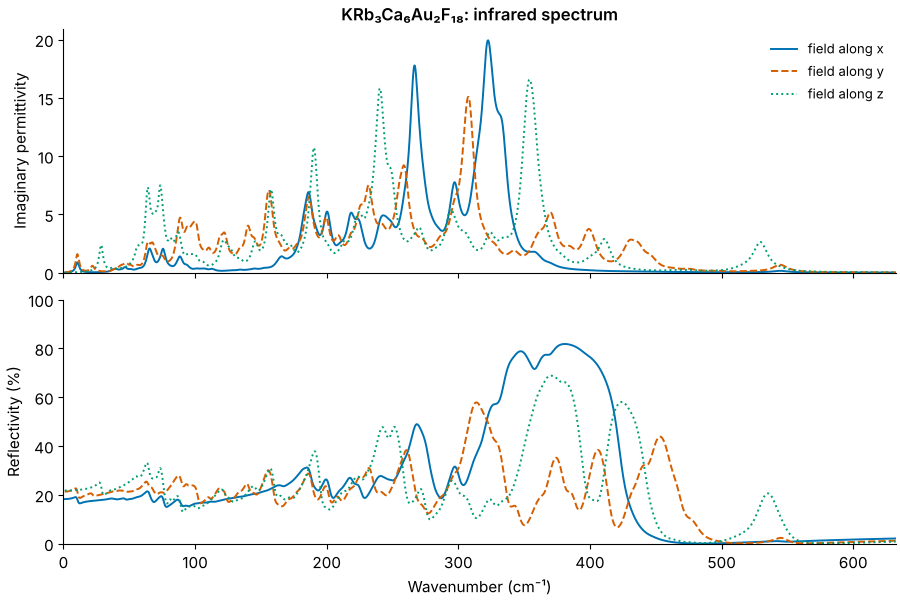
The imaginary permittivity (top) and the reflectivity at normal incidence (bottom) of ordering F1-10 (P1), for light polarised along each Cartesian axis. Each line has an assumed width of 3 cm⁻¹ plus 2% of its frequency.

Without damping, the widest bands of negative permittivity are 359–422 cm⁻¹ along x; 446–461 cm⁻¹ along y; 411–430 cm⁻¹ along z.

#### Error bars

The whole strength is 6717 ± 657 km/mol per formula unit. Worked out again, it changes by 656.6 with the Born charges raised by the program's estimate of their error.

The error bars are numerical, and rounded up. They leave out the functional's own error, which is usually the larger, and all effects of temperature.

### The polymorph's average

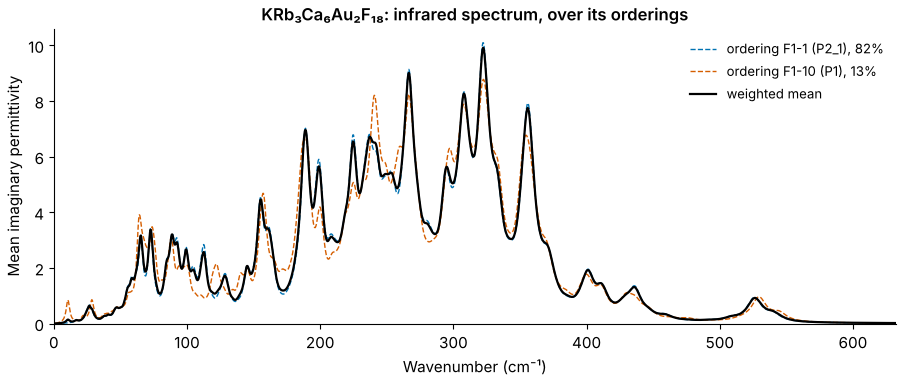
The infrared spectrum of each ordering that was calculated, with the share of the polymorph that it stands for at 300 K, and their mean, weighted by those shares alone. Real disorder would also widen the lines.

### Limits

Widths are assumed. Overtones, combinations, free carriers and the shifts that a powder's grains cause are left out.

## Raman spectrum: polymorph F1 of KRb3Ca6Au2F18

Polymorph F1 of KRb3Ca6Au2F18 has several orderings, and each that is calculated stands for those nearest to it. At 300 K, ordering F1-1 (P2_1) stands for 82% and ordering F1-10 (P1) stands for 13% of the polymorph. Orderings that stand for the other 4% weren't taken further.

### Ordering F1-1 (P2_1)

#### The Raman tensors

A vibration scatters light if it changes the polarisability. The modes are from r²SCAN+rVV10. Third-order perturbation theory in r²SCAN, in our DFT code, gives how a shift of each atom changes the cell's polarisability. It also gives an estimate of its own error.

It returned these slopes of the polarisability in Å², for a shift of each atom along each axis, and 0.0166 Å² as its estimate of any one's error. They were then made to sum to zero over the atoms, and averaged over the symmetry.

| Atom | Shift | xx | yy | zz | yz | xz | xy |
| --- | --- | --- | --- | --- | --- | --- | --- |
| F1 | x | -0.0073 | -0.0037 | 0.0097 | -0.0135 | -0.5601 | 0.0352 |
| F1 | y | -0.0678 | 0.1146 | -0.2306 | -0.6749 | 0.0031 | -0.0124 |
| F1 | z | -0.7039 | -0.3404 | 0.6160 | -0.0251 | -0.0220 | 0.0097 |
| F2 | x | -0.3216 | 0.2553 | 0.1716 | -0.0816 | 0.0439 | 0.1624 |
| F2 | y | 1.4436 | 2.5572 | 1.1469 | -0.6765 | -0.1177 | 0.2079 |
| F2 | z | -0.3032 | -1.4031 | -2.0478 | -0.1264 | 0.0136 | -0.1284 |
| F3 | x | -0.0086 | 0.0017 | 0.0112 | -0.0024 | 0.2618 | -0.2391 |
| F3 | y | -0.3410 | 0.1196 | 0.0346 | -0.5106 | 0.0091 | 0.0031 |
| F3 | z | 0.1757 | -0.5643 | -0.0160 | -0.0638 | -0.0102 | 0.0298 |
| F4 | x | 0.0337 | 0.0093 | -0.0095 | 0.0092 | -0.4406 | 0.0761 |
| F4 | y | 0.2790 | -0.1309 | -0.0771 | 0.5597 | 0.0034 | 0.0070 |
| F4 | z | -0.1111 | 0.7062 | 0.5707 | 0.1722 | -0.0345 | 0.0145 |
| F5 | x | 0.0392 | 0.0110 | -0.0038 | -0.0104 | -0.3981 | -0.7021 |
| F5 | y | -0.4706 | 0.4902 | 0.3223 | -0.0383 | 0.0013 | -0.0113 |
| F5 | z | -0.1786 | -0.1306 | 0.7306 | 0.2743 | -0.0052 | -0.0383 |
| F6 | x | 0.1526 | 0.0086 | 0.0129 | 0.0131 | -0.5086 | 0.0884 |
| F6 | y | -0.2059 | -0.1751 | 0.0515 | 0.4989 | 0.0307 | -0.0279 |
| F6 | z | -0.2210 | 0.8869 | 0.8312 | 0.0028 | -0.0447 | 0.0452 |
| F7 | x | 0.0133 | 0.0111 | 0.0138 | 0.0161 | -0.0755 | 0.7005 |
| F7 | y | 0.5956 | -0.8994 | -0.4774 | 0.1241 | -0.0222 | 0.0014 |
| F7 | z | 0.1191 | 0.1383 | 0.2680 | -0.0937 | -0.0212 | 0.0075 |
| F8 | x | -0.3634 | 0.2597 | 0.1294 | 0.0341 | -0.1914 | -0.1558 |
| F8 | y | -0.8806 | -3.4015 | -1.4753 | 0.2942 | 0.1113 | 0.2058 |
| F8 | z | -0.9383 | -0.1517 | -0.2672 | -0.8128 | 0.0528 | 0.0749 |
| F9 | x | -0.0410 | -0.1106 | -0.0784 | 0.0935 | -0.4275 | 0.3848 |
| F9 | y | 0.1412 | -0.5258 | -0.3129 | -0.2245 | 0.0730 | -0.0498 |
| F9 | z | -0.4377 | -0.5835 | 0.5049 | -0.0594 | -0.0662 | 0.0369 |
| F10 | x | 0.1985 | 0.0992 | -0.0305 | 0.0190 | -0.3199 | 0.1959 |
| F10 | y | 0.3101 | -0.2139 | 0.0761 | -0.0367 | 0.0045 | 0.0694 |
| F10 | z | -0.1241 | -0.0147 | 0.4384 | -0.0633 | -0.0327 | -0.0254 |
| F11 | x | 0.0134 | 0.0085 | 0.0020 | -0.0139 | -0.5263 | 0.2187 |
| F11 | y | 0.0643 | -0.0153 | 0.1400 | 0.6170 | 0.0125 | 0.0065 |
| F11 | z | -0.6129 | 0.7727 | 0.2278 | -0.0021 | -0.0141 | 0.0274 |
| F12 | x | -0.1812 | -0.0077 | -0.0450 | -0.0334 | 0.2925 | -0.4065 |
| F12 | y | -0.0123 | 0.7330 | 0.4896 | 0.3441 | -0.0029 | 0.0378 |
| F12 | z | 0.4855 | 0.1500 | -0.7077 | 0.2688 | 0.0136 | -0.0992 |
| F13 | x | -0.0290 | -0.0462 | 0.0038 | -0.0099 | 0.7133 | 0.4604 |
| F13 | y | 0.2796 | -0.0833 | -0.0519 | -0.3484 | 0.0021 | 0.0041 |
| F13 | z | 0.4010 | -0.6745 | -0.6970 | -0.3289 | 0.0223 | 0.0288 |
| F14 | x | -0.7776 | 0.4158 | 0.1383 | 0.1091 | -0.3881 | -0.3507 |
| F14 | y | -1.5439 | -2.9522 | -0.8278 | -0.9577 | 0.2083 | 0.3785 |
| F14 | z | -0.6496 | -1.4863 | -1.8440 | -0.3328 | 0.1147 | 0.1617 |
| F15 | x | -1.1770 | 0.5987 | 0.1728 | -0.0850 | -0.1391 | 0.4104 |
| F15 | y | 1.3956 | 4.4046 | 1.0463 | -0.4483 | -0.1711 | 0.5689 |
| F15 | z | -1.0267 | -1.0666 | -0.3170 | 0.8164 | 0.2050 | -0.1557 |
| F16 | x | -0.0818 | -0.0392 | 0.0099 | 0.0168 | 0.5130 | 0.0164 |
| F16 | y | 0.0008 | 0.0813 | -0.0087 | -0.7688 | 0.0195 | -0.0079 |
| F16 | z | 0.5702 | -0.4586 | 0.5039 | 0.0528 | 0.0161 | 0.0189 |
| F17 | x | 0.0212 | -0.0328 | -0.0003 | 0.0100 | 0.0007 | -0.7364 |
| F17 | y | -0.5029 | 0.9271 | 0.3096 | -0.1172 | 0.0065 | -0.0136 |
| F17 | z | 0.1314 | 0.0934 | 0.0906 | 0.0980 | 0.0004 | 0.0330 |
| F18 | x | -0.0418 | -0.0071 | -0.0233 | 0.0308 | 0.7106 | -0.0866 |
| F18 | y | 0.3944 | 0.2226 | 0.6006 | -1.2076 | 0.0504 | 0.0282 |
| F18 | z | 0.3852 | -1.0991 | -0.7611 | 0.5502 | -0.0516 | 0.0258 |
| F19 | x | 0.3216 | -0.2553 | -0.1716 | -0.0816 | -0.0439 | 0.1624 |
| F19 | y | 1.4436 | 2.5572 | 1.1469 | 0.6765 | -0.1177 | -0.2079 |
| F19 | z | 0.3032 | 1.4031 | 2.0478 | -0.1264 | -0.0136 | -0.1284 |
| F20 | x | 0.0073 | 0.0037 | -0.0097 | -0.0135 | 0.5601 | 0.0352 |
| F20 | y | -0.0678 | 0.1146 | -0.2306 | 0.6749 | 0.0031 | 0.0124 |
| F20 | z | 0.7039 | 0.3404 | -0.6160 | -0.0251 | 0.0220 | 0.0097 |
| F21 | x | -0.1526 | -0.0086 | -0.0129 | 0.0131 | 0.5086 | 0.0884 |
| F21 | y | -0.2059 | -0.1751 | 0.0515 | -0.4989 | 0.0307 | 0.0279 |
| F21 | z | 0.2210 | -0.8869 | -0.8312 | 0.0028 | 0.0447 | 0.0452 |
| F22 | x | 0.0418 | 0.0071 | 0.0233 | 0.0308 | -0.7106 | -0.0866 |
| F22 | y | 0.3944 | 0.2226 | 0.6006 | 1.2076 | 0.0504 | -0.0282 |
| F22 | z | -0.3852 | 1.0991 | 0.7611 | 0.5502 | 0.0516 | 0.0258 |
| F23 | x | 0.3634 | -0.2597 | -0.1294 | 0.0341 | 0.1914 | -0.1558 |
| F23 | y | -0.8806 | -3.4015 | -1.4753 | -0.2942 | 0.1113 | -0.2058 |
| F23 | z | 0.9383 | 0.1517 | 0.2672 | -0.8128 | -0.0528 | 0.0749 |
| F24 | x | 0.0086 | -0.0017 | -0.0112 | -0.0024 | -0.2618 | -0.2391 |
| F24 | y | -0.3410 | 0.1196 | 0.0346 | 0.5106 | 0.0091 | -0.0031 |
| F24 | z | -0.1757 | 0.5643 | 0.0160 | -0.0638 | 0.0102 | 0.0298 |
| F25 | x | -0.0133 | -0.0111 | -0.0138 | 0.0161 | 0.0755 | 0.7005 |
| F25 | y | 0.5956 | -0.8994 | -0.4774 | -0.1241 | -0.0222 | -0.0014 |
| F25 | z | -0.1191 | -0.1383 | -0.2680 | -0.0937 | 0.0212 | 0.0075 |
| F26 | x | -0.0392 | -0.0110 | 0.0038 | -0.0104 | 0.3981 | -0.7021 |
| F26 | y | -0.4706 | 0.4902 | 0.3223 | 0.0383 | 0.0013 | 0.0113 |
| F26 | z | 0.1786 | 0.1306 | -0.7306 | 0.2743 | 0.0052 | -0.0383 |
| F27 | x | 0.0290 | 0.0462 | -0.0038 | -0.0099 | -0.7133 | 0.4604 |
| F27 | y | 0.2796 | -0.0833 | -0.0519 | 0.3484 | 0.0021 | -0.0041 |
| F27 | z | -0.4010 | 0.6745 | 0.6970 | -0.3289 | -0.0223 | 0.0288 |
| F28 | x | -0.1985 | -0.0992 | 0.0305 | 0.0190 | 0.3199 | 0.1959 |
| F28 | y | 0.3101 | -0.2139 | 0.0761 | 0.0367 | 0.0045 | -0.0694 |
| F28 | z | 0.1241 | 0.0147 | -0.4384 | -0.0633 | 0.0327 | -0.0254 |
| F29 | x | 0.0818 | 0.0392 | -0.0099 | 0.0168 | -0.5130 | 0.0164 |
| F29 | y | 0.0008 | 0.0813 | -0.0087 | 0.7688 | 0.0195 | 0.0079 |
| F29 | z | -0.5702 | 0.4586 | -0.5039 | 0.0528 | -0.0161 | 0.0189 |
| F30 | x | 0.1812 | 0.0077 | 0.0450 | -0.0334 | -0.2925 | -0.4065 |
| F30 | y | -0.0123 | 0.7330 | 0.4896 | -0.3441 | -0.0029 | -0.0378 |
| F30 | z | -0.4855 | -0.1500 | 0.7077 | 0.2688 | -0.0136 | -0.0992 |
| F31 | x | 0.0410 | 0.1106 | 0.0784 | 0.0935 | 0.4275 | 0.3848 |
| F31 | y | 0.1412 | -0.5258 | -0.3129 | 0.2245 | 0.0730 | 0.0498 |
| F31 | z | 0.4377 | 0.5835 | -0.5049 | -0.0594 | 0.0662 | 0.0369 |
| F32 | x | 0.7776 | -0.4158 | -0.1383 | 0.1091 | 0.3881 | -0.3507 |
| F32 | y | -1.5439 | -2.9522 | -0.8278 | 0.9577 | 0.2083 | -0.3785 |
| F32 | z | 0.6496 | 1.4863 | 1.8440 | -0.3328 | -0.1147 | 0.1617 |
| F33 | x | 1.1770 | -0.5987 | -0.1728 | -0.0850 | 0.1391 | 0.4104 |
| F33 | y | 1.3956 | 4.4046 | 1.0463 | 0.4483 | -0.1711 | -0.5689 |
| F33 | z | 1.0267 | 1.0666 | 0.3170 | 0.8164 | -0.2050 | -0.1557 |
| F34 | x | -0.0134 | -0.0085 | -0.0020 | -0.0139 | 0.5263 | 0.2187 |
| F34 | y | 0.0643 | -0.0153 | 0.1400 | -0.6170 | 0.0125 | -0.0065 |
| F34 | z | 0.6129 | -0.7727 | -0.2278 | -0.0021 | 0.0141 | 0.0274 |
| F35 | x | -0.0212 | 0.0328 | 0.0003 | 0.0100 | -0.0007 | -0.7364 |
| F35 | y | -0.5029 | 0.9271 | 0.3096 | 0.1172 | 0.0065 | 0.0136 |
| F35 | z | -0.1314 | -0.0934 | -0.0906 | 0.0980 | -0.0004 | 0.0330 |
| F36 | x | -0.0337 | -0.0093 | 0.0095 | 0.0092 | 0.4406 | 0.0761 |
| F36 | y | 0.2790 | -0.1309 | -0.0771 | -0.5597 | 0.0034 | -0.0070 |
| F36 | z | 0.1111 | -0.7062 | -0.5707 | 0.1722 | 0.0345 | 0.0145 |
| K1 | x | -0.0495 | 0.0422 | -0.0088 | -0.0619 | 0.0903 | -0.2651 |
| K1 | y | -0.6419 | -0.3014 | -0.0850 | -0.0007 | -0.0393 | -0.0387 |
| K1 | z | 0.1254 | -0.1484 | -0.1989 | -0.0257 | -0.0409 | -0.0941 |
| K2 | x | 0.0495 | -0.0422 | 0.0088 | -0.0619 | -0.0903 | -0.2651 |
| K2 | y | -0.6419 | -0.3014 | -0.0850 | 0.0007 | -0.0393 | 0.0387 |
| K2 | z | -0.1254 | 0.1484 | 0.1989 | -0.0257 | 0.0409 | -0.0941 |
| Ca1 | x | 0.2982 | -0.1767 | 0.1448 | -0.0575 | 0.3593 | 0.0939 |
| Ca1 | y | -0.4708 | -1.1655 | -0.1340 | -0.1102 | -0.0607 | -0.1666 |
| Ca1 | z | 0.4736 | 0.4609 | 0.0828 | 0.0885 | 0.0486 | 0.1239 |
| Ca2 | x | 0.0263 | 0.0793 | -0.0542 | 0.0014 | 0.2076 | 0.2028 |
| Ca2 | y | 0.0364 | -0.0733 | -0.0821 | -0.5531 | -0.0451 | 0.0773 |
| Ca2 | z | -0.2905 | -0.4710 | -0.0904 | -0.1756 | -0.0100 | 0.0167 |
| Ca3 | x | -0.0118 | -0.0116 | -0.0012 | -0.0234 | -0.0495 | -0.6555 |
| Ca3 | y | -0.4937 | -0.0144 | -0.4375 | 0.2138 | -0.0541 | -0.0045 |
| Ca3 | z | 0.2485 | -0.0104 | -0.6369 | 0.3903 | 0.0069 | -0.0823 |
| Ca4 | x | -0.0194 | 0.0058 | 0.0062 | 0.0004 | -0.1483 | 0.4149 |
| Ca4 | y | 0.4378 | 0.3424 | 0.2280 | 0.0057 | 0.0027 | -0.0173 |
| Ca4 | z | -0.4503 | -0.0303 | 0.1263 | -0.8451 | 0.0631 | -0.0141 |
| Ca5 | x | -0.0836 | -0.0165 | -0.0086 | 0.0125 | 0.1021 | 0.0095 |
| Ca5 | y | -0.1118 | -0.0526 | -0.2702 | 0.4101 | 0.0236 | -0.0346 |
| Ca5 | z | -0.0788 | 0.2703 | 0.3744 | -0.0999 | 0.0550 | -0.0360 |
| Ca6 | x | -0.0041 | 0.0215 | -0.0092 | -0.0080 | 0.1749 | -0.4868 |
| Ca6 | y | -0.3614 | -0.2687 | 0.0049 | -0.0464 | -0.0422 | 0.0231 |
| Ca6 | z | 0.0052 | -0.4585 | -0.5879 | 0.3948 | 0.0160 | -0.0654 |
| Ca7 | x | -0.2982 | 0.1767 | -0.1448 | -0.0575 | -0.3593 | 0.0939 |
| Ca7 | y | -0.4708 | -1.1655 | -0.1340 | 0.1102 | -0.0607 | 0.1666 |
| Ca7 | z | -0.4736 | -0.4609 | -0.0828 | 0.0885 | -0.0486 | 0.1239 |
| Ca8 | x | 0.0118 | 0.0116 | 0.0012 | -0.0234 | 0.0495 | -0.6555 |
| Ca8 | y | -0.4937 | -0.0144 | -0.4375 | -0.2138 | -0.0541 | 0.0045 |
| Ca8 | z | -0.2485 | 0.0104 | 0.6369 | 0.3903 | -0.0069 | -0.0823 |
| Ca9 | x | -0.0263 | -0.0793 | 0.0542 | 0.0014 | -0.2076 | 0.2028 |
| Ca9 | y | 0.0364 | -0.0733 | -0.0821 | 0.5531 | -0.0451 | -0.0773 |
| Ca9 | z | 0.2905 | 0.4710 | 0.0904 | -0.1756 | 0.0100 | 0.0167 |
| Ca10 | x | 0.0194 | -0.0058 | -0.0062 | 0.0004 | 0.1483 | 0.4149 |
| Ca10 | y | 0.4378 | 0.3424 | 0.2280 | -0.0057 | 0.0027 | 0.0173 |
| Ca10 | z | 0.4503 | 0.0303 | -0.1263 | -0.8451 | -0.0631 | -0.0141 |
| Ca11 | x | 0.0836 | 0.0165 | 0.0086 | 0.0125 | -0.1021 | 0.0095 |
| Ca11 | y | -0.1118 | -0.0526 | -0.2702 | -0.4101 | 0.0236 | 0.0346 |
| Ca11 | z | 0.0788 | -0.2703 | -0.3744 | -0.0999 | -0.0550 | -0.0360 |
| Ca12 | x | 0.0041 | -0.0215 | 0.0092 | -0.0080 | -0.1749 | -0.4868 |
| Ca12 | y | -0.3614 | -0.2687 | 0.0049 | 0.0464 | -0.0422 | -0.0231 |
| Ca12 | z | -0.0052 | 0.4585 | 0.5879 | 0.3948 | -0.0160 | -0.0654 |
| Rb1 | x | -0.1015 | -0.0098 | 0.0412 | 0.0246 | 0.0143 | 0.2028 |
| Rb1 | y | 0.5795 | 0.0521 | 0.5107 | -0.2544 | 0.0422 | -0.0185 |
| Rb1 | z | 0.0234 | 0.0396 | 0.5165 | 0.1474 | 0.0226 | 0.0518 |
| Rb2 | x | -0.1529 | -0.0114 | 0.0387 | 0.0290 | 0.2885 | 0.2389 |
| Rb2 | y | 0.4110 | 0.2364 | -0.0060 | -0.1425 | 0.0342 | -0.0127 |
| Rb2 | z | 0.4569 | -0.1346 | -0.3622 | 0.0848 | -0.0147 | 0.0677 |
| Rb3 | x | 0.1043 | -0.0218 | -0.0105 | -0.0203 | -0.0304 | -0.0466 |
| Rb3 | y | -0.2216 | -0.3755 | -0.1753 | 0.0517 | -0.0283 | -0.0033 |
| Rb3 | z | -0.0851 | -0.1037 | -0.5137 | -0.0009 | 0.0077 | -0.0545 |
| Rb4 | x | 0.1015 | 0.0098 | -0.0412 | 0.0246 | -0.0143 | 0.2028 |
| Rb4 | y | 0.5795 | 0.0521 | 0.5107 | 0.2544 | 0.0422 | 0.0185 |
| Rb4 | z | -0.0234 | -0.0396 | -0.5165 | 0.1474 | -0.0226 | 0.0518 |
| Rb5 | x | 0.1529 | 0.0114 | -0.0387 | 0.0290 | -0.2885 | 0.2389 |
| Rb5 | y | 0.4110 | 0.2364 | -0.0060 | 0.1425 | 0.0342 | 0.0127 |
| Rb5 | z | -0.4569 | 0.1346 | 0.3622 | 0.0848 | 0.0147 | 0.0677 |
| Rb6 | x | -0.1043 | 0.0218 | 0.0105 | -0.0203 | 0.0304 | -0.0466 |
| Rb6 | y | -0.2216 | -0.3755 | -0.1753 | -0.0517 | -0.0283 | 0.0033 |
| Rb6 | z | 0.0851 | 0.1037 | 0.5137 | -0.0009 | -0.0077 | -0.0545 |
| Au1 | x | -0.1230 | -0.1266 | 0.0069 | -0.0578 | 0.7268 | 0.4096 |
| Au1 | y | 0.6884 | 0.0750 | -2.3027 | -0.5854 | -0.1159 | -0.1311 |
| Au1 | z | 1.0471 | -0.8288 | -1.0956 | -1.5167 | 0.0078 | -0.0882 |
| Au2 | x | 0.1737 | -0.0719 | -0.0254 | 0.0592 | 0.4064 | -0.1903 |
| Au2 | y | -0.7312 | 0.2926 | 1.9934 | -0.5957 | 0.0608 | -0.1180 |
| Au2 | z | 0.3516 | -1.3366 | -1.2147 | 1.2309 | 0.0012 | 0.1073 |
| Au3 | x | -0.1737 | 0.0719 | 0.0254 | 0.0592 | -0.4064 | -0.1903 |
| Au3 | y | -0.7312 | 0.2926 | 1.9934 | 0.5957 | 0.0608 | 0.1180 |
| Au3 | z | -0.3516 | 1.3366 | 1.2147 | 1.2309 | -0.0012 | 0.1073 |
| Au4 | x | 0.1230 | 0.1266 | -0.0069 | -0.0578 | -0.7268 | 0.4096 |
| Au4 | y | 0.6884 | 0.0750 | -2.3027 | 0.5854 | -0.1159 | 0.1311 |
| Au4 | z | -1.0471 | 0.8288 | 1.0956 | -1.5167 | -0.0078 | -0.0882 |

Summing over the atoms with a mode's eigenvector, over the roots of the masses, gives its Raman tensor, in Å²/√amu. A degenerate mode has one for each partner.

| cm⁻¹ | Symmetry | xx | yy | zz | yz | xz | xy |
| --- | --- | --- | --- | --- | --- | --- | --- |
| 17.0 | A | 0.130 | -0.003 | -0.038 | 0.000 | -0.023 | 0.000 |
| 24.4 | B | 0.000 | 0.000 | 0.000 | -0.020 | 0.000 | 0.040 |
| 26.6 | A | 0.022 | 0.070 | 0.040 | 0.000 | -0.007 | 0.000 |
| 29.1 | A | 0.018 | -0.050 | -0.108 | 0.000 | 0.003 | 0.000 |
| 31.8 | A | -0.168 | -0.001 | 0.041 | 0.000 | 0.031 | 0.000 |
| 37.7 | B | 0.000 | 0.000 | 0.000 | 0.010 | 0.000 | -0.025 |
| 37.8 | A | 0.171 | 0.036 | -0.120 | 0.000 | -0.026 | 0.000 |
| 40.9 | B | 0.000 | 0.000 | 0.000 | 0.047 | 0.000 | -0.014 |
| 41.9 | A | -0.036 | -0.075 | -0.033 | 0.000 | 0.017 | 0.000 |
| 44.8 | A | 0.133 | 0.030 | -0.048 | 0.000 | 0.048 | 0.000 |
| 46.0 | B | 0.000 | 0.000 | 0.000 | -0.027 | 0.000 | 0.040 |
| 47.3 | B | 0.000 | 0.000 | 0.000 | -0.128 | 0.000 | -0.023 |
| 49.9 | B | 0.000 | 0.000 | 0.000 | -0.098 | 0.000 | -0.011 |
| 50.0 | A | 0.113 | -0.113 | 0.178 | 0.000 | -0.023 | 0.000 |
| 53.4 | B | 0.000 | 0.000 | 0.000 | 0.007 | 0.000 | 0.002 |
| 55.3 | A | -0.004 | 0.041 | 0.063 | 0.000 | 0.046 | 0.000 |
| 56.0 | B | 0.000 | 0.000 | 0.000 | -0.019 | 0.000 | -0.008 |
| 58.6 | A | 0.118 | -0.130 | -0.002 | 0.000 | 0.015 | 0.000 |
| 61.8 | B | 0.000 | 0.000 | 0.000 | 0.028 | 0.000 | 0.018 |
| 65.3 | A | 0.060 | 0.063 | -0.147 | 0.000 | -0.011 | 0.000 |
| 65.6 | B | 0.000 | 0.000 | 0.000 | -0.068 | 0.000 | -0.002 |
| 71.9 | B | 0.000 | 0.000 | 0.000 | -0.062 | 0.000 | 0.007 |
| 72.8 | A | 0.006 | -0.001 | -0.068 | 0.000 | 0.010 | 0.000 |
| 76.3 | B | 0.000 | 0.000 | 0.000 | -0.018 | 0.000 | -0.012 |
| 77.4 | B | 0.000 | 0.000 | 0.000 | 0.034 | 0.000 | -0.001 |
| 77.4 | A | -0.022 | 0.030 | -0.031 | 0.000 | -0.019 | 0.000 |
| 80.1 | A | -0.009 | -0.007 | 0.003 | 0.000 | -0.014 | 0.000 |
| 84.5 | A | 0.080 | -0.008 | 0.040 | 0.000 | 0.013 | 0.000 |
| 84.7 | B | 0.000 | 0.000 | 0.000 | 0.007 | 0.000 | 0.008 |
| 86.7 | A | 0.034 | 0.018 | 0.016 | 0.000 | -0.008 | 0.000 |
| 88.4 | B | 0.000 | 0.000 | 0.000 | -0.039 | 0.000 | 0.000 |
| 88.7 | B | 0.000 | 0.000 | 0.000 | 0.099 | 0.000 | 0.005 |
| 88.9 | A | 0.014 | 0.010 | -0.006 | 0.000 | 0.000 | 0.000 |
| 92.6 | B | 0.000 | 0.000 | 0.000 | -0.033 | 0.000 | 0.006 |
| 93.8 | A | -0.068 | 0.028 | -0.028 | 0.000 | -0.022 | 0.000 |
| 95.1 | A | 0.000 | 0.003 | 0.001 | 0.000 | -0.019 | 0.000 |
| 99.3 | B | 0.000 | 0.000 | 0.000 | -0.114 | 0.000 | 0.013 |
| 99.6 | A | 0.041 | 0.028 | -0.044 | 0.000 | 0.048 | 0.000 |
| 104.2 | B | 0.000 | 0.000 | 0.000 | 0.072 | 0.000 | -0.003 |
| 105.4 | A | -0.035 | 0.018 | -0.010 | 0.000 | -0.016 | 0.000 |
| 106.2 | B | 0.000 | 0.000 | 0.000 | 0.038 | 0.000 | 0.023 |
| 106.2 | A | -0.118 | -0.074 | 0.097 | 0.000 | -0.028 | 0.000 |
| 111.0 | B | 0.000 | 0.000 | 0.000 | 0.008 | 0.000 | 0.047 |
| 111.4 | A | -0.054 | 0.073 | -0.060 | 0.000 | -0.081 | 0.000 |
| 113.0 | B | 0.000 | 0.000 | 0.000 | -0.045 | 0.000 | 0.055 |
| 116.4 | A | -0.274 | -0.051 | 0.002 | 0.000 | -0.037 | 0.000 |
| 116.5 | B | 0.000 | 0.000 | 0.000 | -0.021 | 0.000 | 0.057 |
| 118.8 | B | 0.000 | 0.000 | 0.000 | -0.102 | 0.000 | -0.007 |
| 123.9 | A | -0.136 | -0.007 | 0.016 | 0.000 | -0.031 | 0.000 |
| 124.0 | B | 0.000 | 0.000 | 0.000 | 0.134 | 0.000 | 0.100 |
| 125.1 | B | 0.000 | 0.000 | 0.000 | -0.020 | 0.000 | -0.122 |
| 126.5 | A | 0.314 | -0.076 | 0.017 | 0.000 | 0.064 | 0.000 |
| 127.7 | A | -0.026 | -0.095 | -0.006 | 0.000 | 0.006 | 0.000 |
| 129.5 | A | -0.051 | -0.036 | -0.216 | 0.000 | -0.009 | 0.000 |
| 133.8 | B | 0.000 | 0.000 | 0.000 | -0.028 | 0.000 | -0.016 |
| 138.7 | B | 0.000 | 0.000 | 0.000 | -0.014 | 0.000 | 0.001 |
| 142.9 | A | 0.069 | -0.024 | 0.029 | 0.000 | 0.035 | 0.000 |
| 144.9 | B | 0.000 | 0.000 | 0.000 | 0.010 | 0.000 | -0.050 |
| 145.0 | A | 0.010 | 0.132 | -0.040 | 0.000 | 0.017 | 0.000 |
| 149.9 | A | -0.006 | 0.043 | 0.003 | 0.000 | -0.051 | 0.000 |
| 151.4 | B | 0.000 | 0.000 | 0.000 | 0.040 | 0.000 | -0.080 |
| 154.5 | A | -0.109 | -0.067 | -0.029 | 0.000 | -0.013 | 0.000 |
| 155.3 | B | 0.000 | 0.000 | 0.000 | 0.089 | 0.000 | 0.026 |
| 160.5 | A | -0.080 | 0.024 | 0.103 | 0.000 | 0.009 | 0.000 |
| 160.8 | B | 0.000 | 0.000 | 0.000 | 0.003 | 0.000 | -0.020 |
| 162.0 | B | 0.000 | 0.000 | 0.000 | 0.139 | 0.000 | -0.045 |
| 163.8 | A | -0.142 | -0.107 | 0.187 | 0.000 | -0.054 | 0.000 |
| 164.7 | B | 0.000 | 0.000 | 0.000 | 0.084 | 0.000 | 0.037 |
| 165.1 | A | 0.000 | -0.119 | 0.047 | 0.000 | 0.013 | 0.000 |
| 171.1 | B | 0.000 | 0.000 | 0.000 | -0.065 | 0.000 | -0.003 |
| 175.4 | A | -0.114 | 0.087 | 0.103 | 0.000 | -0.028 | 0.000 |
| 178.2 | B | 0.000 | 0.000 | 0.000 | -0.054 | 0.000 | -0.041 |
| 179.1 | A | 0.166 | -0.050 | -0.017 | 0.000 | 0.056 | 0.000 |
| 180.2 | A | -0.174 | -0.027 | -0.079 | 0.000 | 0.049 | 0.000 |
| 181.6 | B | 0.000 | 0.000 | 0.000 | 0.031 | 0.000 | 0.041 |
| 184.1 | A | 0.057 | -0.010 | -0.137 | 0.000 | -0.131 | 0.000 |
| 184.4 | B | 0.000 | 0.000 | 0.000 | -0.006 | 0.000 | 0.048 |
| 188.0 | B | 0.000 | 0.000 | 0.000 | 0.068 | 0.000 | 0.056 |
| 188.4 | A | 0.131 | 0.022 | 0.018 | 0.000 | 0.058 | 0.000 |
| 190.0 | A | -0.055 | 0.036 | 0.326 | 0.000 | -0.055 | 0.000 |
| 197.1 | B | 0.000 | 0.000 | 0.000 | 0.009 | 0.000 | -0.006 |
| 198.1 | A | 0.085 | 0.084 | 0.133 | 0.000 | 0.015 | 0.000 |
| 198.9 | B | 0.000 | 0.000 | 0.000 | 0.050 | 0.000 | -0.004 |
| 198.9 | A | 0.033 | -0.044 | -0.007 | 0.000 | -0.178 | 0.000 |
| 200.0 | B | 0.000 | 0.000 | 0.000 | 0.013 | 0.000 | -0.150 |
| 205.2 | A | -0.140 | 0.010 | -0.082 | 0.000 | -0.013 | 0.000 |
| 207.7 | B | 0.000 | 0.000 | 0.000 | -0.050 | 0.000 | -0.041 |
| 208.6 | B | 0.000 | 0.000 | 0.000 | 0.021 | 0.000 | -0.039 |
| 210.4 | A | 0.033 | -0.058 | -0.231 | 0.000 | 0.016 | 0.000 |
| 212.7 | A | -0.035 | 0.041 | -0.117 | 0.000 | 0.035 | 0.000 |
| 215.8 | B | 0.000 | 0.000 | 0.000 | -0.109 | 0.000 | 0.036 |
| 218.6 | B | 0.000 | 0.000 | 0.000 | 0.140 | 0.000 | 0.007 |
| 222.2 | A | -0.094 | 0.069 | 0.128 | 0.000 | 0.076 | 0.000 |
| 224.4 | A | 0.087 | -0.055 | 0.088 | 0.000 | 0.039 | 0.000 |
| 225.0 | B | 0.000 | 0.000 | 0.000 | -0.126 | 0.000 | -0.002 |
| 232.6 | B | 0.000 | 0.000 | 0.000 | -0.029 | 0.000 | 0.010 |
| 234.8 | A | -0.029 | 0.248 | 0.141 | 0.000 | 0.003 | 0.000 |
| 237.1 | A | 0.057 | -0.006 | -0.130 | 0.000 | 0.002 | 0.000 |
| 242.2 | B | 0.000 | 0.000 | 0.000 | -0.238 | 0.000 | -0.036 |
| 242.4 | A | 0.033 | 0.139 | 0.049 | 0.000 | -0.024 | 0.000 |
| 247.9 | A | -0.140 | -0.318 | -0.045 | 0.000 | -0.021 | 0.000 |
| 250.0 | B | 0.000 | 0.000 | 0.000 | -0.027 | 0.000 | -0.014 |
| 250.9 | B | 0.000 | 0.000 | 0.000 | 0.055 | 0.000 | -0.068 |
| 251.0 | A | -0.014 | -0.010 | 0.020 | 0.000 | -0.064 | 0.000 |
| 253.9 | B | 0.000 | 0.000 | 0.000 | -0.020 | 0.000 | 0.098 |
| 255.1 | A | 0.042 | -0.120 | 0.003 | 0.000 | -0.034 | 0.000 |
| 257.7 | B | 0.000 | 0.000 | 0.000 | -0.068 | 0.000 | 0.163 |
| 262.4 | B | 0.000 | 0.000 | 0.000 | 0.041 | 0.000 | -0.001 |
| 263.2 | A | -0.112 | -0.019 | 0.176 | 0.000 | -0.069 | 0.000 |
| 266.7 | B | 0.000 | 0.000 | 0.000 | 0.029 | 0.000 | 0.104 |
| 267.0 | A | 0.084 | -0.223 | -0.304 | 0.000 | -0.150 | 0.000 |
| 270.8 | B | 0.000 | 0.000 | 0.000 | 0.020 | 0.000 | -0.134 |
| 272.0 | A | -0.031 | -0.185 | -0.123 | 0.000 | 0.048 | 0.000 |
| 273.6 | A | 0.011 | -0.003 | -0.028 | 0.000 | 0.007 | 0.000 |
| 273.7 | B | 0.000 | 0.000 | 0.000 | 0.005 | 0.000 | -0.262 |
| 274.4 | B | 0.000 | 0.000 | 0.000 | 0.026 | 0.000 | 0.014 |
| 274.7 | A | 0.093 | 0.110 | -0.089 | 0.000 | -0.067 | 0.000 |
| 279.7 | B | 0.000 | 0.000 | 0.000 | -0.059 | 0.000 | -0.067 |
| 280.3 | A | 0.080 | -0.276 | -0.144 | 0.000 | 0.023 | 0.000 |
| 281.1 | B | 0.000 | 0.000 | 0.000 | 0.109 | 0.000 | 0.140 |
| 282.0 | A | -0.014 | 0.061 | -0.245 | 0.000 | -0.013 | 0.000 |
| 284.5 | B | 0.000 | 0.000 | 0.000 | 0.010 | 0.000 | 0.044 |
| 286.5 | A | -0.069 | 0.006 | -0.055 | 0.000 | 0.100 | 0.000 |
| 293.5 | A | 0.142 | -0.216 | -0.170 | 0.000 | 0.112 | 0.000 |
| 294.6 | B | 0.000 | 0.000 | 0.000 | 0.065 | 0.000 | -0.031 |
| 298.3 | A | -0.179 | -0.084 | 0.420 | 0.000 | -0.050 | 0.000 |
| 299.7 | A | -0.022 | 0.090 | 0.093 | 0.000 | 0.278 | 0.000 |
| 300.7 | B | 0.000 | 0.000 | 0.000 | 0.038 | 0.000 | -0.042 |
| 303.7 | B | 0.000 | 0.000 | 0.000 | -0.128 | 0.000 | -0.052 |
| 304.5 | A | 0.057 | -0.037 | -0.091 | 0.000 | -0.060 | 0.000 |
| 306.5 | A | -0.044 | -0.153 | -0.008 | 0.000 | 0.125 | 0.000 |
| 308.0 | B | 0.000 | 0.000 | 0.000 | 0.012 | 0.000 | -0.019 |
| 312.6 | B | 0.000 | 0.000 | 0.000 | 0.009 | 0.000 | -0.095 |
| 313.4 | A | 0.041 | 0.013 | 0.086 | 0.000 | -0.113 | 0.000 |
| 320.0 | B | 0.000 | 0.000 | 0.000 | -0.141 | 0.000 | 0.036 |
| 322.2 | B | 0.000 | 0.000 | 0.000 | -0.035 | 0.000 | 0.097 |
| 322.7 | A | -0.052 | -0.094 | 0.010 | 0.000 | 0.129 | 0.000 |
| 325.5 | A | -0.330 | 0.629 | 0.391 | 0.000 | -0.004 | 0.000 |
| 326.4 | A | -0.013 | -0.026 | -0.004 | 0.000 | 0.049 | 0.000 |
| 327.0 | B | 0.000 | 0.000 | 0.000 | -0.034 | 0.000 | 0.010 |
| 329.1 | B | 0.000 | 0.000 | 0.000 | 0.150 | 0.000 | 0.027 |
| 332.8 | A | -0.008 | 0.042 | 0.031 | 0.000 | -0.097 | 0.000 |
| 332.8 | B | 0.000 | 0.000 | 0.000 | -0.069 | 0.000 | 0.056 |
| 334.4 | B | 0.000 | 0.000 | 0.000 | -0.107 | 0.000 | 0.014 |
| 336.2 | A | 0.083 | -0.228 | -0.152 | 0.000 | -0.012 | 0.000 |
| 341.7 | A | -0.008 | -0.022 | 0.081 | 0.000 | 0.002 | 0.000 |
| 342.3 | B | 0.000 | 0.000 | 0.000 | 0.483 | 0.000 | -0.022 |
| 351.5 | A | 0.005 | 0.149 | 0.078 | 0.000 | 0.078 | 0.000 |
| 354.0 | B | 0.000 | 0.000 | 0.000 | -0.121 | 0.000 | -0.023 |
| 354.9 | A | -0.055 | 0.312 | 0.119 | 0.000 | 0.022 | 0.000 |
| 356.3 | A | 0.007 | 0.197 | 0.029 | 0.000 | 0.011 | 0.000 |
| 359.0 | B | 0.000 | 0.000 | 0.000 | -0.065 | 0.000 | -0.093 |
| 361.4 | B | 0.000 | 0.000 | 0.000 | -0.060 | 0.000 | -0.138 |
| 361.5 | A | -0.003 | -0.058 | -0.029 | 0.000 | 0.189 | 0.000 |
| 365.6 | A | -0.066 | -0.295 | -0.172 | 0.000 | -0.014 | 0.000 |
| 370.4 | B | 0.000 | 0.000 | 0.000 | -0.012 | 0.000 | -0.043 |
| 372.6 | B | 0.000 | 0.000 | 0.000 | -0.204 | 0.000 | -0.004 |
| 377.2 | A | -0.145 | 0.177 | 0.077 | 0.000 | 0.007 | 0.000 |
| 385.8 | B | 0.000 | 0.000 | 0.000 | 0.065 | 0.000 | 0.028 |
| 396.2 | B | 0.000 | 0.000 | 0.000 | 0.096 | 0.000 | -0.002 |
| 397.7 | A | 0.041 | -0.024 | -0.003 | 0.000 | -0.007 | 0.000 |
| 401.2 | B | 0.000 | 0.000 | 0.000 | -0.062 | 0.000 | -0.005 |
| 401.6 | A | -0.174 | -0.076 | 0.019 | 0.000 | -0.017 | 0.000 |
| 411.6 | A | 0.069 | 0.219 | 0.115 | 0.000 | 0.009 | 0.000 |
| 423.9 | A | -0.230 | 0.202 | -0.078 | 0.000 | -0.020 | 0.000 |
| 428.3 | B | 0.000 | 0.000 | 0.000 | 0.119 | 0.000 | 0.012 |
| 434.2 | A | 0.040 | 0.057 | -0.030 | 0.000 | 0.022 | 0.000 |
| 436.3 | B | 0.000 | 0.000 | 0.000 | 0.031 | 0.000 | -0.023 |
| 446.4 | B | 0.000 | 0.000 | 0.000 | -0.034 | 0.000 | -0.016 |
| 458.8 | A | -0.135 | -0.206 | -0.293 | 0.000 | -0.011 | 0.000 |
| 459.6 | B | 0.000 | 0.000 | 0.000 | 0.066 | 0.000 | -0.041 |
| 491.9 | B | 0.000 | 0.000 | 0.000 | 0.489 | 0.000 | -0.262 |
| 492.2 | A | 0.920 | 2.164 | 0.925 | 0.000 | -0.137 | 0.000 |
| 508.3 | A | -0.035 | -0.456 | -0.021 | 0.000 | 0.015 | 0.000 |
| 511.5 | B | 0.000 | 0.000 | 0.000 | 0.031 | 0.000 | 0.076 |
| 526.0 | A | -0.045 | -0.211 | -0.016 | 0.000 | 0.002 | 0.000 |
| 539.9 | B | 0.000 | 0.000 | 0.000 | 0.035 | 0.000 | -0.039 |

#### The lines of a powder

A powder sees only a tensor's mean a and its anisotropy γ, summed in squares over any partners. The activity, here for each primitive cell, is 45a² + 7γ², and the depolarisation ratio is 3γ²/(45a² + 4γ²), which is 0.75 unless the mode keeps the whole symmetry. For the strongest line, at 492 cm⁻¹ (A), a² = 1.7858 and γ² = 1.5968 Å⁴/amu, so 45a² + 7γ² = 91.54. A line's area is the activity times (ν₀ − ν)⁴ (n + 1)/ν, where ν₀ is the laser's 18,797 cm⁻¹ and n is the mode's occupation, here 0.104 at 300 K. These modes include polar ones. Light that is sent straight back makes a wave along its own path, whose field mixes those modes and moves some of their scattering to other frequencies. So the waves were found for 300 directions, and each one's scattering was shared among the modes that it is made of, with a weight of 1/(1 + (Δ/15 cm⁻¹)⁴) for its distance Δ from each. That usually lowers a polar line's activity, and mixing can raise it. The depolarisation ratios are those of the plain tensors. For this line the activity that is seen becomes 81.16. As the share of the light that is sent straight back, this line's is 12.4 × 10⁻⁹ per cm and steradian.

| cm⁻¹ | Symmetry | a² | γ² | Activity (Å⁴/amu) | Activity seen | Depolarisation | Area (strongest = 100) | Kinetic energy and motion |
| --- | --- | --- | --- | --- | --- | --- | --- | --- |
| 17.0 | A | 0.0009 | 0.0250 | 0.214 | 0.216 | 0.54 | 98.9 | Au 65%, F 17%; shifts AuF₂ groups |
| 24.4 | B | 0 | 0.0061 | 0.0424 | 0.0445 | 0.75 | 10.1 | Au 42%, F 28% |
| 26.6 | A | 0.0019 | 0.0019 | 0.101 | 0.104 | 0.06 | 19.8 | Au 27%, Rb 27%, F 26% |
| 29.1 | A | 0.0022 | 0.0120 | 0.182 | 0.175 | 0.25 | 28.0 | Au 43%, F 25% |
| 31.8 | A | 0.0018 | 0.0393 | 0.358 | 0.357 | 0.49 | 48.3 | F 35%, Rb 28%, Ca 22% |
| 37.7 | B | 0 | 0.0022 | 0.0154 | 0.0250 | 0.75 | 2.4 | Au 50%, Rb 25%, F 18% |
| 37.8 | A | 0.0008 | 0.0658 | 0.499 | 0.490 | 0.66 | 47.3 | Au 41%, F 25%, Rb 20% |
| 40.9 | B | 0 | 0.0074 | 0.0515 | 0.0520 | 0.75 | 4.3 | Au 60%, Rb 19%, F 15%; shifts AuF₂ groups |
| 41.9 | A | 0.0023 | 0.0025 | 0.120 | 0.120 | 0.07 | 9.5 | Au 42%, F 27%, Rb 18% |
| 44.8 | A | 0.0015 | 0.0319 | 0.290 | 0.289 | 0.49 | 20.2 | Au 56%, Rb 23%; shifts AuF₂ groups |
| 46.0 | B | 0 | 0.0069 | 0.0480 | 0.0498 | 0.75 | 3.3 | Au 51%, F 21%, Rb 15% |
| 47.3 | B | 0 | 0.0504 | 0.353 | 0.356 | 0.75 | 22.4 | Au 73%; shifts AuF₂ groups |
| 49.9 | B | 0 | 0.0294 | 0.206 | 0.246 | 0.75 | 14.0 | Au 54%, F 20%; shifts AuF₂ groups |
| 50.0 | A | 0.0035 | 0.0715 | 0.658 | 0.616 | 0.48 | 34.9 | Au 47%, Rb 28%, F 20% |
| 53.4 | B | 0 | 0.0002 | 0.0012 | 0.0011 | 0.75 | 0.1 | Rb 38%, Au 28%, F 21% |
| 55.3 | A | 0.0011 | 0.0100 | 0.119 | 0.119 | 0.34 | 5.6 | Rb 37%, Au 25%, F 23% |
| 56.0 | B | 0 | 0.0013 | 0.0089 | 0.0130 | 0.75 | 0.6 | Rb 38%, F 25%, Au 24% |
| 58.6 | A | 0 | 0.0470 | 0.330 | 0.347 | 0.75 | 14.6 | Au 32%, Rb 30%, F 23% |
| 61.8 | B | 0 | 0.0033 | 0.0231 | 0.0219 | 0.75 | 0.8 | Rb 62%, F 18% |
| 65.3 | A | 0.0001 | 0.0438 | 0.310 | 0.243 | 0.74 | 8.3 | Rb 40%, Au 24%, F 17% |
| 65.6 | B | 0 | 0.0140 | 0.0978 | 0.118 | 0.75 | 4.0 | Rb 44%, Au 23%, F 20% |
| 71.9 | B | 0 | 0.0119 | 0.0832 | 0.0792 | 0.75 | 2.3 | Rb 52%, F 28%, Ca 17% |
| 72.8 | A | 0.0004 | 0.0053 | 0.0573 | 0.105 | 0.39 | 2.9 | F 33%, Au 27%, Rb 23% |
| 76.3 | B | 0 | 0.0014 | 0.0097 | 0.0109 | 0.75 | 0.3 | Rb 58%, F 22%, Ca 16% |
| 77.4 | B | 0 | 0.0035 | 0.0243 | 0.0250 | 0.75 | 0.6 | Rb 39%, F 34%, Ca 19% |
| 77.4 | A | 0.0001 | 0.0043 | 0.0330 | 0.0312 | 0.65 | 0.8 | Rb 64% |
| 80.1 | A | 0 | 0.0007 | 0.0056 | 0.0057 | 0.58 | 0.1 | Rb 76% |
| 84.5 | A | 0.0014 | 0.0064 | 0.106 | 0.0739 | 0.22 | 1.6 | F 34%, Ca 30%, Rb 20% |
| 84.7 | B | 0 | 0.0003 | 0.0023 | 0.0242 | 0.75 | 0.5 | Rb 37%, F 28%, Ca 17% |
| 86.7 | A | 0.0005 | 0.0005 | 0.0262 | 0.0282 | 0.05 | 0.6 | Rb 37%, F 34%, Ca 19% |
| 88.4 | B | 0 | 0.0046 | 0.0320 | 0.0502 | 0.75 | 1.0 | Rb 31%, F 21%, Ca 17% |
| 88.7 | B | 0 | 0.0295 | 0.207 | 0.149 | 0.75 | 2.9 | F 50%, Ca 29%, Rb 15% |
| 88.9 | A | 0 | 0.0003 | 0.0038 | 0.0538 | 0.32 | 1.0 | F 33%, K 23%, Rb 20% |
| 92.6 | B | 0 | 0.0034 | 0.0236 | 0.0443 | 0.75 | 0.8 | F 34%, Rb 20%, K 20% |
| 93.8 | A | 0.0005 | 0.0084 | 0.0818 | 0.0794 | 0.45 | 1.4 | Ca 32%, F 30%, K 17% |
| 95.1 | A | 0 | 0.0011 | 0.0079 | 0.0091 | 0.74 | 0.2 | F 35%, Rb 32%, Ca 23% |
| 99.3 | B | 0 | 0.0394 | 0.276 | 0.218 | 0.75 | 3.5 | F 47%, Rb 26% |
| 99.6 | A | 0.0001 | 0.0133 | 0.0957 | 0.132 | 0.71 | 2.1 | F 36%, Ca 35%, Rb 24% |
| 104.2 | B | 0 | 0.0155 | 0.109 | 0.1000 | 0.75 | 1.5 | Ca 34%, Rb 29%, F 28% |
| 105.4 | A | 0.0001 | 0.0028 | 0.0234 | 0.0601 | 0.57 | 0.9 | Rb 47%, Ca 24%, F 23% |
| 106.2 | B | 0 | 0.0060 | 0.0418 | 0.0928 | 0.75 | 1.3 | Ca 46%, F 39% |
| 106.2 | A | 0.0010 | 0.0413 | 0.334 | 0.273 | 0.59 | 3.8 | Rb 40%, F 38% |
| 111.0 | B | 0 | 0.0067 | 0.0469 | 0.0909 | 0.75 | 1.2 | F 38%, Ca 37%, Rb 22% |
| 111.4 | A | 0.0002 | 0.0365 | 0.264 | 0.238 | 0.71 | 3.1 | Ca 44%, F 41% |
| 113.0 | B | 0 | 0.0150 | 0.105 | 0.0839 | 0.75 | 1.1 | Rb 45%, F 29%, Ca 21% |
| 116.4 | A | 0.0116 | 0.0683 | 0.999 | 0.912 | 0.26 | 10.9 | F 51%, Rb 17%, K 17% |
| 116.5 | B | 0 | 0.0111 | 0.0774 | 0.134 | 0.75 | 1.6 | Ca 55%, F 37% |
| 118.8 | B | 0 | 0.0315 | 0.221 | 0.223 | 0.75 | 2.6 | F 44%, Ca 28%, Rb 25% |
| 123.9 | A | 0.0018 | 0.0232 | 0.244 | 0.306 | 0.40 | 3.3 | F 47%, Ca 46% |
| 124.0 | B | 0 | 0.0838 | 0.586 | 0.502 | 0.75 | 5.4 | F 47%, Ca 36% |
| 125.1 | B | 0 | 0.0461 | 0.323 | 0.318 | 0.75 | 3.3 | F 53%, Ca 28% |
| 126.5 | A | 0.0072 | 0.136 | 1.28 | 1.29 | 0.47 | 13.4 | F 69%, Ca 19% |
| 127.7 | A | 0.0018 | 0.0067 | 0.127 | 0.254 | 0.19 | 2.6 | F 53%, Ca 32% |
| 129.5 | A | 0.0102 | 0.0302 | 0.671 | 0.522 | 0.16 | 5.2 | F 55%, Rb 22%, Ca 17% |
| 133.8 | B | 0 | 0.0031 | 0.0216 | 0.0246 | 0.75 | 0.2 | F 61%, Ca 18% |
| 138.7 | B | 0 | 0.0006 | 0.0040 | 0.0035 | 0.75 | 0.0 | F 50%, K 21%, Ca 21% |
| 142.9 | A | 0.0006 | 0.0101 | 0.0985 | 0.0982 | 0.45 | 0.8 | F 45%, Ca 38% |
| 144.9 | B | 0 | 0.0080 | 0.0557 | 0.0973 | 0.75 | 0.8 | F 49%, Ca 35% |
| 145.0 | A | 0.0011 | 0.0243 | 0.221 | 0.193 | 0.49 | 1.6 | F 49%, Ca 24% |
| 149.9 | A | 0.0002 | 0.0099 | 0.0772 | 0.0829 | 0.62 | 0.6 | Ca 55%, F 39% |
| 151.4 | B | 0 | 0.0243 | 0.170 | 0.171 | 0.75 | 1.3 | Ca 45%, F 45% |
| 154.5 | A | 0.0047 | 0.0053 | 0.248 | 0.229 | 0.07 | 1.7 | F 50%, Ca 30% |
| 155.3 | B | 0 | 0.0260 | 0.182 | 0.225 | 0.75 | 1.6 | F 59%, Ca 27% |
| 160.5 | A | 0.0002 | 0.0255 | 0.189 | 0.163 | 0.68 | 1.1 | Ca 47%, F 36% |
| 160.8 | B | 0 | 0.0012 | 0.0085 | 0.115 | 0.75 | 0.8 | F 51%, Ca 25% |
| 162.0 | B | 0 | 0.0636 | 0.445 | 0.424 | 0.75 | 2.9 | F 72% |
| 163.8 | A | 0.0004 | 0.107 | 0.767 | 0.561 | 0.72 | 3.7 | F 62%, Ca 24% |
| 164.7 | B | 0 | 0.0253 | 0.177 | 0.246 | 0.75 | 1.6 | F 66%, Ca 17% |
| 165.1 | A | 0.0006 | 0.0223 | 0.182 | 0.222 | 0.58 | 1.4 | F 71% |
| 171.1 | B | 0 | 0.0127 | 0.0889 | 0.0907 | 0.75 | 0.6 | F 54%, Ca 33% |
| 175.4 | A | 0.0006 | 0.0463 | 0.353 | 0.388 | 0.65 | 2.3 | F 66%, Ca 18% |
| 178.2 | B | 0 | 0.0137 | 0.0961 | 0.0989 | 0.75 | 0.6 | F 50%, Ca 28% |
| 179.1 | A | 0.0011 | 0.0503 | 0.401 | 0.391 | 0.60 | 2.2 | F 63%, Ca 22% |
| 180.2 | A | 0.0087 | 0.0238 | 0.557 | 0.550 | 0.15 | 3.1 | F 73% |
| 181.6 | B | 0 | 0.0080 | 0.0559 | 0.0655 | 0.75 | 0.4 | F 65% |
| 184.1 | A | 0.0009 | 0.0808 | 0.606 | 0.543 | 0.67 | 3.0 | F 71%, Ca 25% |
| 184.4 | B | 0 | 0.0070 | 0.0488 | 0.0645 | 0.75 | 0.3 | F 76% |
| 188.0 | B | 0 | 0.0232 | 0.163 | 0.306 | 0.75 | 1.6 | F 79% |
| 188.4 | A | 0.0032 | 0.0224 | 0.302 | 0.299 | 0.29 | 1.6 | F 67%, Ca 16%, K 15% |
| 190.0 | A | 0.0105 | 0.128 | 1.37 | 0.934 | 0.39 | 4.8 | F 73%, Ca 17% |
| 197.1 | B | 0 | 0.0003 | 0.0024 | 0.0667 | 0.75 | 0.3 | F 67%, Ca 22% |
| 198.1 | A | 0.0101 | 0.0030 | 0.476 | 0.485 | 0.02 | 2.3 | F 82% |
| 198.9 | B | 0 | 0.0075 | 0.0525 | 0.350 | 0.75 | 1.7 | F 88% |
| 198.9 | A | 0 | 0.0999 | 0.701 | 0.561 | 0.75 | 2.7 | F 90% |
| 200.0 | B | 0 | 0.0682 | 0.477 | 0.430 | 0.75 | 2.0 | F 82% |
| 205.2 | A | 0.0050 | 0.0178 | 0.349 | 0.347 | 0.18 | 1.6 | F 76%, Ca 18% |
| 207.7 | B | 0 | 0.0125 | 0.0873 | 0.106 | 0.75 | 0.5 | F 79% |
| 208.6 | B | 0 | 0.0058 | 0.0404 | 0.0499 | 0.75 | 0.2 | F 87%; turns AuF₂ groups |
| 210.4 | A | 0.0073 | 0.0548 | 0.710 | 0.851 | 0.30 | 3.7 | F 88%; turns AuF₂ groups |
| 212.7 | A | 0.0014 | 0.0223 | 0.219 | 0.161 | 0.44 | 0.7 | F 68%, Ca 22% |
| 215.8 | B | 0 | 0.0393 | 0.275 | 0.356 | 0.75 | 1.5 | F 63%, Ca 31% |
| 218.6 | B | 0 | 0.0590 | 0.413 | 0.389 | 0.75 | 1.6 | F 74% |
| 222.2 | A | 0.0012 | 0.0569 | 0.451 | 0.478 | 0.61 | 1.9 | F 80%; turns AuF₂ groups |
| 224.4 | A | 0.0016 | 0.0248 | 0.246 | 0.287 | 0.43 | 1.1 | F 81% |
| 225.0 | B | 0 | 0.0479 | 0.335 | 0.230 | 0.75 | 0.9 | F 74% |
| 232.6 | B | 0 | 0.0028 | 0.0196 | 0.127 | 0.75 | 0.5 | F 79% |
| 234.8 | A | 0.0144 | 0.0585 | 1.06 | 0.961 | 0.20 | 3.5 | F 78% |
| 237.1 | A | 0.0007 | 0.0270 | 0.220 | 0.210 | 0.58 | 0.8 | F 61%, Ca 30% |
| 242.2 | B | 0 | 0.173 | 1.21 | 0.928 | 0.75 | 3.2 | F 78%, Ca 16% |
| 242.4 | A | 0.0054 | 0.0115 | 0.326 | 0.576 | 0.12 | 2.0 | F 82% |
| 247.9 | A | 0.0282 | 0.0592 | 1.68 | 1.23 | 0.12 | 4.1 | F 70%, Ca 25% |
| 250.0 | B | 0 | 0.0027 | 0.0190 | 0.0986 | 0.75 | 0.3 | F 88% |
| 250.9 | B | 0 | 0.0229 | 0.160 | 0.188 | 0.75 | 0.6 | F 87% |
| 251.0 | A | 0 | 0.0132 | 0.0927 | 0.0937 | 0.75 | 0.3 | F 87% |
| 253.9 | B | 0 | 0.0299 | 0.210 | 0.213 | 0.75 | 0.7 | F 71%, Ca 28% |
| 255.1 | A | 0.0006 | 0.0250 | 0.204 | 0.221 | 0.58 | 0.7 | F 81%, Ca 16% |
| 257.7 | B | 0 | 0.0941 | 0.659 | 0.563 | 0.75 | 1.8 | F 75%, Ca 21% |
| 262.4 | B | 0 | 0.0050 | 0.0349 | 0.160 | 0.75 | 0.5 | F 74%, Ca 24% |
| 263.2 | A | 0.0002 | 0.0789 | 0.563 | 0.526 | 0.73 | 1.6 | F 77%, Ca 20% |
| 266.7 | B | 0 | 0.0352 | 0.246 | 0.406 | 0.75 | 1.2 | F 70%, Ca 26% |
| 267.0 | A | 0.0218 | 0.192 | 2.33 | 2.26 | 0.33 | 6.8 | F 72%, Ca 25% |
| 270.8 | B | 0 | 0.0554 | 0.388 | 0.378 | 0.75 | 1.1 | F 76%, Ca 21% |
| 272.0 | A | 0.0127 | 0.0249 | 0.748 | 0.661 | 0.11 | 1.9 | F 67%, Ca 26% |
| 273.6 | A | 0 | 0.0013 | 0.0115 | 0.261 | 0.54 | 0.8 | F 96% |
| 273.7 | B | 0 | 0.206 | 1.44 | 0.922 | 0.75 | 2.7 | F 94% |
| 274.4 | B | 0 | 0.0026 | 0.0185 | 0.411 | 0.75 | 1.2 | F 76%, Ca 19% |
| 274.7 | A | 0.0014 | 0.0500 | 0.415 | 0.454 | 0.57 | 1.3 | F 69%, Ca 30% |
| 279.7 | B | 0 | 0.0238 | 0.167 | 0.328 | 0.75 | 0.9 | F 89% |
| 280.3 | A | 0.0128 | 0.0985 | 1.27 | 1.26 | 0.30 | 3.5 | F 80%, Ca 18% |
| 281.1 | B | 0 | 0.0946 | 0.662 | 0.533 | 0.75 | 1.5 | F 85% |
| 282.0 | A | 0.0044 | 0.0766 | 0.732 | 0.580 | 0.46 | 1.6 | F 80%, Ca 19% |
| 284.5 | B | 0 | 0.0061 | 0.0429 | 0.100 | 0.75 | 0.3 | F 88% |
| 286.5 | A | 0.0016 | 0.0349 | 0.314 | 0.252 | 0.50 | 0.7 | F 90% |
| 293.5 | A | 0.0066 | 0.152 | 1.36 | 1.12 | 0.50 | 2.9 | F 66%, Ca 32% |
| 294.6 | B | 0 | 0.0156 | 0.109 | 0.584 | 0.75 | 1.5 | F 69%, Ca 30% |
| 298.3 | A | 0.0028 | 0.318 | 2.35 | 1.84 | 0.68 | 4.6 | F 72%, Ca 26% |
| 299.7 | A | 0.0029 | 0.245 | 1.85 | 1.67 | 0.66 | 4.2 | F 80%, Ca 19% |
| 300.7 | B | 0 | 0.0098 | 0.0683 | 0.439 | 0.75 | 1.1 | F 84%, Ca 16% |
| 303.7 | B | 0 | 0.0574 | 0.402 | 0.370 | 0.75 | 0.9 | F 84% |
| 304.5 | A | 0.0006 | 0.0277 | 0.219 | 0.236 | 0.61 | 0.6 | F 70%, Ca 29% |
| 306.5 | A | 0.0047 | 0.0643 | 0.662 | 0.553 | 0.41 | 1.3 | F 71%, Ca 28% |
| 308.0 | B | 0 | 0.0015 | 0.0105 | 0.193 | 0.75 | 0.5 | F 61%, Ca 36% |
| 312.6 | B | 0 | 0.0271 | 0.189 | 0.252 | 0.75 | 0.6 | F 72%, Ca 27% |
| 313.4 | A | 0.0022 | 0.0425 | 0.396 | 0.382 | 0.47 | 0.9 | F 77%, Ca 20% |
| 320.0 | B | 0 | 0.0639 | 0.447 | 0.468 | 0.75 | 1.1 | F 59%, Ca 39% |
| 322.2 | B | 0 | 0.0321 | 0.225 | 0.813 | 0.75 | 1.8 | F 67%, Ca 32% |
| 322.7 | A | 0.0020 | 0.0582 | 0.500 | 0.532 | 0.54 | 1.2 | F 68%, Ca 31% |
| 325.5 | A | 0.0529 | 0.749 | 7.62 | 5.19 | 0.42 | 11.5 | F 90% |
| 326.4 | A | 0.0002 | 0.0075 | 0.0624 | 0.196 | 0.57 | 0.4 | F 66%, Ca 33% |
| 327.0 | B | 0 | 0.0037 | 0.0257 | 0.756 | 0.75 | 1.7 | F 67%, Ca 33% |
| 329.1 | B | 0 | 0.0699 | 0.489 | 0.733 | 0.75 | 1.6 | F 90% |
| 332.8 | A | 0.0005 | 0.0304 | 0.233 | 0.343 | 0.64 | 0.7 | F 63%, Ca 37% |
| 332.8 | B | 0 | 0.0237 | 0.166 | 0.559 | 0.75 | 1.2 | F 63%, Ca 37% |
| 334.4 | B | 0 | 0.0349 | 0.245 | 0.330 | 0.75 | 0.7 | F 87% |
| 336.2 | A | 0.0098 | 0.0791 | 0.995 | 1.00 | 0.31 | 2.1 | F 88% |
| 341.7 | A | 0.0003 | 0.0094 | 0.0793 | 0.300 | 0.55 | 0.6 | F 90% |
| 342.3 | B | 0 | 0.700 | 4.90 | 3.90 | 0.75 | 8.0 | F 88% |
| 351.5 | A | 0.0060 | 0.0335 | 0.503 | 0.429 | 0.25 | 0.8 | F 65%, Ca 35% |
| 354.0 | B | 0 | 0.0458 | 0.321 | 0.346 | 0.75 | 0.7 | F 72%, Ca 26% |
| 354.9 | A | 0.0158 | 0.103 | 1.43 | 1.34 | 0.27 | 2.6 | F 82%, Ca 17% |
| 356.3 | A | 0.0060 | 0.0329 | 0.501 | 0.720 | 0.25 | 1.4 | F 66%, Ca 34% |
| 359.0 | B | 0 | 0.0389 | 0.272 | 0.288 | 0.75 | 0.6 | F 69%, Ca 30% |
| 361.4 | B | 0 | 0.0683 | 0.478 | 0.494 | 0.75 | 0.9 | F 78%, Ca 21% |
| 361.5 | A | 0.0009 | 0.110 | 0.810 | 0.819 | 0.69 | 1.6 | F 80%, Ca 20% |
| 365.6 | A | 0.0317 | 0.0402 | 1.71 | 1.49 | 0.08 | 2.8 | F 74%, Ca 26% |
| 370.4 | B | 0 | 0.0060 | 0.0421 | 0.162 | 0.75 | 0.3 | F 64%, Ca 35% |
| 372.6 | B | 0 | 0.124 | 0.871 | 0.587 | 0.75 | 1.1 | F 63%, Ca 36% |
| 377.2 | A | 0.0013 | 0.0815 | 0.629 | 0.728 | 0.64 | 1.3 | F 77%, Ca 22% |
| 385.8 | B | 0 | 0.0148 | 0.104 | 0.225 | 0.75 | 0.4 | F 80%, Ca 20% |
| 396.2 | B | 0 | 0.0274 | 0.192 | 0.155 | 0.75 | 0.3 | F 88% |
| 397.7 | A | 0 | 0.0034 | 0.0251 | 0.0436 | 0.70 | 0.1 | F 62%, Ca 37% |
| 401.2 | B | 0 | 0.0115 | 0.0806 | 0.192 | 0.75 | 0.3 | F 83%, Ca 16% |
| 401.6 | A | 0.0059 | 0.0288 | 0.467 | 0.370 | 0.23 | 0.6 | F 81%, Ca 17% |
| 411.6 | A | 0.0180 | 0.0181 | 0.939 | 0.543 | 0.06 | 0.9 | F 72%, Ca 27% |
| 423.9 | A | 0.0012 | 0.145 | 1.07 | 0.952 | 0.68 | 1.4 | F 71%, Ca 28% |
| 428.3 | B | 0 | 0.0430 | 0.301 | 0.350 | 0.75 | 0.5 | F 65%, Ca 34% |
| 434.2 | A | 0.0005 | 0.0078 | 0.0772 | 0.116 | 0.43 | 0.2 | F 68%, Ca 31% |
| 436.3 | B | 0 | 0.0045 | 0.0314 | 0.234 | 0.75 | 0.3 | F 65%, Ca 34% |
| 446.4 | B | 0 | 0.0043 | 0.0299 | 0.210 | 0.75 | 0.3 | F 63%, Ca 36% |
| 458.8 | A | 0.0448 | 0.0191 | 2.15 | 1.29 | 0.03 | 1.7 | F 98%; stretches Au–F symmetrically |
| 459.6 | B | 0 | 0.0179 | 0.126 | 0.516 | 0.75 | 0.7 | F 96%; stretches Au–F symmetrically |
| 491.9 | B | 0 | 0.922 | 6.46 | 16.5 | 0.75 | 20.4 | F 97%; stretches Au–F symmetrically |
| 492.2 | A | 1.79 | 1.60 | 91.5 | 81.2 | 0.06 | 100.0 | F 98%; stretches Au–F symmetrically |
| 508.3 | A | 0.0291 | 0.184 | 2.60 | 2.74 | 0.27 | 3.2 | F 85%; stretches Au–F out of phase |
| 511.5 | B | 0 | 0.0200 | 0.140 | 0.174 | 0.75 | 0.2 | F 84%; stretches Au–F out of phase |
| 526.0 | A | 0.0082 | 0.0334 | 0.602 | 0.487 | 0.20 | 0.5 | F 84%; stretches Au–F out of phase |
| 539.9 | B | 0 | 0.0082 | 0.0571 | 0.0609 | 0.75 | 0.1 | F 85%; stretches Au–F out of phase |

The Raman tensors are static ones, which hold for a laser well below the crystal's electronic transitions. On its k-mesh, r²SCAN+rVV10 gives a gap of 2.90 eV and a smallest direct gap of 3.45 eV. The r²SCAN run for the field gives a gap of 2.99 eV on its own mesh. The laser's 2.33 eV is 0.57 eV below the smallest calculated gap, where the approach to resonance can already strengthen some lines more than others.

These gaps are only a guide to where absorption starts, since semilocal functionals tend to make gaps too small, a k-mesh can miss the band edges, and excitons are left out. The modes' frequencies and symmetries don't depend on the laser, but the strengths are those of scattering far from resonance, and a spectrum measured with this laser may have different ones.

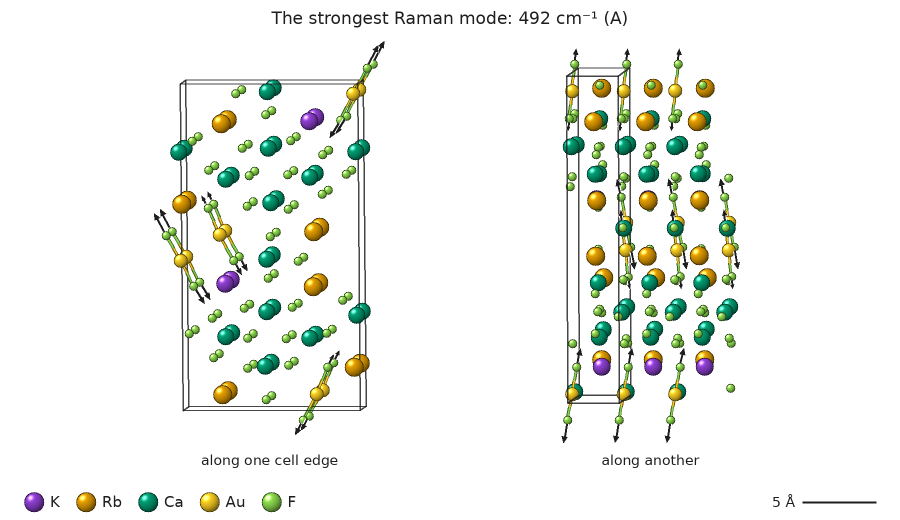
The strongest Raman mode of ordering F1-1 (P2_1), at 492 cm⁻¹ (A). Its kinetic energy and motion: F 98%; stretches Au–F symmetrically. The arrows give the atoms' displacements, much enlarged and seen along two edges of the cell. Those under 15% of the largest are left out.

With each line a Lorentzian of 6 cm⁻¹, an assumed width, the spectrum's peaks are as follows, in % of the tallest.

| cm⁻¹ | Height |
| --- | --- |
| 17 | 89.8 |
| 31 | 75.0 |
| 38 | 67.0 |
| 49 | 67.9 |
| 65 | 18.3 |
| 88 | 8.2 |
| 100 | 8.6 |
| 106 | 10.3 |
| 117 | 17.0 |
| 126 | 24.1 |
| 145 | 4.7 |
| 155 | 5.7 |
| 163 | 9.5 |
| 180 | 8.1 |
| 184 | 7.5 |
| 189 | 8.8 |
| 199 | 9.1 |
| 210 | 5.9 |
| 216 | 4.5 |
| 218 | 4.5 |
| 222 | 4.6 |
| 235 | 5.3 |
| 242 | 6.7 |
| 248 | 6.3 |
| 258 | 4.5 |
| 267 | 9.9 |
| 273 | 9.4 |
| 280 | 8.4 |
| 299 | 10.0 |
| 313 | 3.6 |
| 326 | 14.2 |
| 342 | 8.9 |
| 355 | 5.5 |
| 361 | 4.6 |
| 365 | 4.3 |
| 372 | 2.4 |
| 376 | 2.1 |
| 385 | 1.0 |
| 401 | 1.3 |
| 412 | 1.2 |
| 424 | 1.8 |
| 436 | 1.0 |
| 447 | 1.0 |
| 459 | 2.9 |
| 492 | 100.0 |
| 507 | 6.3 |
| 525 | 1.4 |

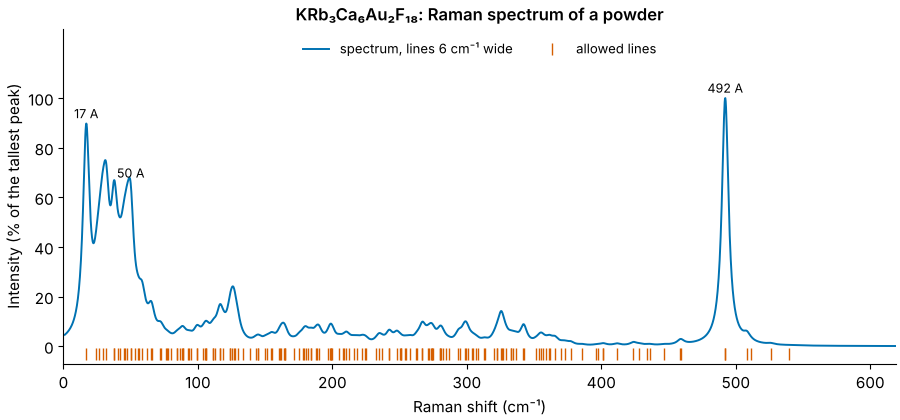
The Stokes Raman spectrum of a powder of ordering F1-1 (P2_1), for a laser at 532 nm and 300 K, with resonance left out, with an assumed width of 6 cm⁻¹. The ticks mark every real line that symmetry allows.

#### Error bars

The program's estimate of 0.0166 Å² is 0% of the largest slope, 4.4 Å². An area goes as a slope's square, so the strongest lines' areas are within about 1%, and weak lines' less well.

The error bars are numerical, and rounded up. They leave out the functional's own error, which is usually the larger, and all effects of temperature.

### Ordering F1-10 (P1)

#### The Raman tensors

A vibration scatters light if it changes the polarisability. The modes are from r²SCAN+rVV10. Each allowed mode was frozen in, by 0.03 Å for the atom that moves most and in both senses, and ε∞ was calculated for both in r²SCAN, in our DFT code, on a mesh of 5×2×1 k-points. The slope of the polarisability is V/4π times that of ε∞, and was averaged over the symmetry. This took the place of third-order perturbation theory, whose estimate of its own error was 29% of the largest entry, and so over the 25% that is accepted.

Our DFT code returned these values of ε∞, as xx, yy, zz, yz, xz and xy, with the normal coordinate Q in Å √amu:

| cm⁻¹ | Symmetry | Q | At +Q | At −Q |
| --- | --- | --- | --- | --- |
| 10.7 | A | 0.5047 | 2.507688 2.359763 2.334342 -0.004857 0.000200 -0.002902 | 2.505885 2.360129 2.334295 -0.005018 0.000178 -0.003115 |
| 22.1 | A | 0.4995 | 2.506566 2.360250 2.334428 -0.004791 0.000340 -0.003098 | 2.506988 2.359652 2.334219 -0.005073 0.000034 -0.002918 |
| 25.9 | A | 0.7859 | 2.507032 2.361067 2.335151 -0.004878 0.000105 -0.002947 | 2.506528 2.358866 2.333515 -0.004978 0.000268 -0.003067 |
| 28.7 | A | 0.9611 | 2.507111 2.359591 2.334548 -0.004877 0.000178 -0.002962 | 2.506456 2.360320 2.334090 -0.004985 0.000200 -0.003059 |
| 31.7 | A | 0.7873 | 2.508644 2.359616 2.334283 -0.004962 0.000114 -0.002770 | 2.504859 2.360304 2.334403 -0.004904 0.000263 -0.003242 |
| 37.4 | A | 0.8756 | 2.504972 2.361109 2.333940 -0.004960 0.000375 -0.003150 | 2.508558 2.358808 2.334713 -0.004903 -0.000002 -0.002875 |
| 38.4 | A | 0.6811 | 2.506506 2.359834 2.334352 -0.005099 0.000107 -0.002902 | 2.507044 2.360045 2.334309 -0.004768 0.000271 -0.003110 |
| 39.9 | A | 0.7721 | 2.507184 2.360009 2.334836 -0.004743 0.000025 -0.002999 | 2.506344 2.359878 2.333822 -0.005115 0.000341 -0.003023 |
| 41.3 | A | 0.7183 | 2.506751 2.359942 2.334432 -0.005565 0.000191 -0.002851 | 2.506782 2.359954 2.334222 -0.004301 0.000176 -0.003172 |
| 43.3 | A | 0.6997 | 2.506686 2.359863 2.334314 -0.004149 0.000252 -0.002828 | 2.506879 2.360006 2.334315 -0.005718 0.000150 -0.003170 |
| 45.3 | A | 0.5493 | 2.506121 2.360266 2.334300 -0.005182 0.000020 -0.002772 | 2.507421 2.359617 2.334360 -0.004664 0.000357 -0.003229 |
| 46.8 | A | 0.8749 | 2.506440 2.359734 2.334865 -0.005530 0.000499 -0.003141 | 2.507130 2.360143 2.333776 -0.004344 -0.000113 -0.002888 |
| 47.9 | A | 0.9647 | 2.507458 2.360369 2.334569 -0.005856 0.000317 -0.002984 | 2.506118 2.359499 2.334151 -0.004011 0.000069 -0.003033 |
| 51.0 | A | 0.8332 | 2.505455 2.358300 2.335151 -0.004985 0.000219 -0.003164 | 2.508067 2.361592 2.333483 -0.004843 0.000159 -0.002832 |
| 52.7 | A | 0.8127 | 2.507062 2.359903 2.334361 -0.004873 0.000224 -0.003046 | 2.506509 2.359957 2.334311 -0.005004 0.000152 -0.002968 |
| 55.8 | A | 0.6494 | 2.506652 2.360322 2.334617 -0.004649 0.000178 -0.003124 | 2.506911 2.359556 2.334047 -0.005227 0.000195 -0.002893 |
| 56.5 | A | 0.6132 | 2.507054 2.359615 2.334130 -0.004808 0.000213 -0.002689 | 2.506481 2.360292 2.334510 -0.005050 0.000169 -0.003332 |
| 58.4 | A | 0.9140 | 2.505845 2.360283 2.335413 -0.005212 0.000315 -0.002936 | 2.507694 2.359592 2.333303 -0.004629 0.000074 -0.003077 |
| 63.9 | A | 0.6716 | 2.507151 2.359428 2.334820 -0.004373 0.000116 -0.003003 | 2.506421 2.360487 2.333846 -0.005490 0.000262 -0.003016 |
| 65.4 | A | 0.7157 | 2.506347 2.359619 2.334802 -0.005164 0.000275 -0.003014 | 2.507213 2.360300 2.333858 -0.004707 0.000105 -0.003000 |
| 67.6 | A | 0.7100 | 2.506601 2.360536 2.334125 -0.004410 0.000246 -0.003106 | 2.506934 2.359376 2.334524 -0.005453 0.000132 -0.002909 |
| 70.0 | A | 0.4930 | 2.506855 2.359420 2.334396 -0.005091 0.000316 -0.003037 | 2.506711 2.360486 2.334258 -0.004783 0.000064 -0.002983 |
| 72.7 | A | 0.5366 | 2.506481 2.359629 2.334287 -0.005395 0.000126 -0.002990 | 2.507077 2.360277 2.334370 -0.004473 0.000252 -0.003027 |
| 73.6 | A | 0.4659 | 2.506665 2.360055 2.334325 -0.005077 0.000209 -0.002949 | 2.506918 2.359865 2.334322 -0.004790 0.000171 -0.003070 |
| 75.7 | A | 0.5090 | 2.506211 2.359983 2.334344 -0.004812 0.000056 -0.003084 | 2.507345 2.359909 2.334313 -0.005059 0.000316 -0.002939 |
| 77.0 | A | 0.4523 | 2.506630 2.359920 2.334347 -0.004968 0.000111 -0.002980 | 2.506967 2.359971 2.334294 -0.004900 0.000267 -0.003038 |
| 80.7 | A | 0.6482 | 2.507260 2.360633 2.334077 -0.005327 0.000180 -0.003145 | 2.506258 2.359269 2.334601 -0.004555 0.000196 -0.002871 |
| 81.3 | A | 0.6800 | 2.506811 2.360185 2.334630 -0.004709 0.000102 -0.002932 | 2.506767 2.359713 2.334055 -0.005153 0.000270 -0.003085 |
| 85.2 | A | 0.6859 | 2.507169 2.359631 2.334667 -0.004918 0.000262 -0.003131 | 2.506404 2.360317 2.334068 -0.004949 0.000118 -0.002878 |
| 86.6 | A | 0.5779 | 2.507179 2.360089 2.334296 -0.005296 0.000265 -0.003061 | 2.506382 2.359839 2.334378 -0.004571 0.000113 -0.002958 |
| 87.4 | A | 0.6604 | 2.507181 2.360298 2.334359 -0.004734 0.000181 -0.003020 | 2.506367 2.359625 2.334307 -0.005139 0.000192 -0.002995 |
| 88.4 | A | 0.4871 | 2.506876 2.360176 2.334408 -0.005044 0.000155 -0.002987 | 2.506659 2.359718 2.334252 -0.004818 0.000226 -0.003033 |
| 89.3 | A | 0.5325 | 2.507023 2.359963 2.334379 -0.004324 0.000137 -0.003100 | 2.506515 2.359954 2.334276 -0.005539 0.000239 -0.002921 |
| 93.8 | A | 0.4635 | 2.506467 2.359672 2.334453 -0.004553 0.000229 -0.003021 | 2.507091 2.360251 2.334191 -0.005312 0.000150 -0.002997 |
| 94.6 | A | 0.4366 | 2.506309 2.359933 2.334246 -0.004944 0.000172 -0.003032 | 2.507247 2.359966 2.334417 -0.004933 0.000201 -0.002985 |
| 97.0 | A | 0.6528 | 2.506455 2.359847 2.334275 -0.005015 0.000152 -0.002711 | 2.507136 2.360115 2.334392 -0.004869 0.000224 -0.003310 |
| 99.1 | A | 0.5104 | 2.507036 2.359713 2.334396 -0.005381 0.000104 -0.003137 | 2.506545 2.360194 2.334275 -0.004499 0.000273 -0.002875 |
| 101.1 | A | 0.6752 | 2.506469 2.359845 2.334268 -0.004746 0.000173 -0.002684 | 2.507088 2.360090 2.334409 -0.005122 0.000195 -0.003324 |
| 101.4 | A | 0.5958 | 2.506747 2.359828 2.334549 -0.004737 0.000064 -0.003149 | 2.506850 2.360095 2.334115 -0.005121 0.000323 -0.002866 |
| 104.7 | A | 0.8049 | 2.508029 2.359049 2.334704 -0.005221 0.000245 -0.003060 | 2.505544 2.360925 2.334008 -0.004638 0.000140 -0.002943 |
| 106.0 | A | 0.6524 | 2.505793 2.359995 2.334062 -0.004622 0.000229 -0.002831 | 2.507801 2.359968 2.334622 -0.005243 0.000150 -0.003189 |
| 107.4 | A | 0.6836 | 2.506223 2.360389 2.333955 -0.004696 -0.000175 -0.002901 | 2.507431 2.359560 2.334702 -0.005169 0.000548 -0.003129 |
| 110.6 | A | 0.5502 | 2.506534 2.360033 2.334146 -0.004491 0.000008 -0.003325 | 2.507056 2.359889 2.334515 -0.005373 0.000372 -0.002700 |
| 111.3 | A | 0.6359 | 2.506808 2.360365 2.333972 -0.004802 0.000765 -0.003129 | 2.506825 2.359546 2.334685 -0.005075 -0.000384 -0.002889 |
| 113.1 | A | 0.6939 | 2.506083 2.359941 2.334669 -0.004686 0.000362 -0.002513 | 2.507502 2.359995 2.333993 -0.005194 0.000010 -0.003511 |
| 115.0 | A | 0.5968 | 2.507160 2.360047 2.334453 -0.004818 0.000523 -0.002922 | 2.506456 2.359872 2.334187 -0.005052 -0.000145 -0.003091 |
| 118.8 | A | 0.3877 | 2.507349 2.359934 2.334358 -0.004710 0.000457 -0.003103 | 2.506200 2.359993 2.334304 -0.005157 -0.000082 -0.002915 |
| 120.6 | A | 0.5175 | 2.506396 2.360128 2.334209 -0.005626 0.000359 -0.002917 | 2.507164 2.359810 2.334450 -0.004247 0.000017 -0.003098 |
| 122.6 | A | 0.4853 | 2.507281 2.360406 2.334347 -0.004550 -0.000328 -0.003063 | 2.506268 2.359522 2.334339 -0.005314 0.000710 -0.002953 |
| 123.9 | A | 0.4543 | 2.507826 2.360007 2.334275 -0.004921 0.000061 -0.003286 | 2.505726 2.359925 2.334400 -0.004946 0.000314 -0.002732 |
| 125.4 | A | 0.5660 | 2.506373 2.359432 2.334385 -0.005011 -0.000277 -0.002940 | 2.507197 2.360512 2.334319 -0.004856 0.000655 -0.003079 |
| 126.8 | A | 0.3867 | 2.505286 2.359725 2.334335 -0.005015 0.000365 -0.002773 | 2.508251 2.360202 2.334326 -0.004852 0.000014 -0.003254 |
| 128.8 | A | 0.4153 | 2.506467 2.360458 2.334794 -0.005215 0.000321 -0.002870 | 2.507075 2.359503 2.333866 -0.004648 0.000059 -0.003149 |
| 131.9 | A | 0.3333 | 2.506865 2.359422 2.334251 -0.004730 0.000152 -0.002994 | 2.506709 2.360518 2.334382 -0.005138 0.000226 -0.003026 |
| 134.2 | A | 0.4218 | 2.507745 2.360121 2.334113 -0.005180 0.000416 -0.003193 | 2.505805 2.359820 2.334554 -0.004681 -0.000035 -0.002829 |
| 140.2 | A | 0.3695 | 2.507350 2.359659 2.334225 -0.005249 0.000398 -0.003007 | 2.506228 2.360273 2.334418 -0.004615 -0.000016 -0.003012 |
| 142.5 | A | 0.6116 | 2.505867 2.359696 2.334706 -0.004840 0.000118 -0.002621 | 2.507691 2.360266 2.333966 -0.005017 0.000274 -0.003391 |
| 144.8 | A | 0.5518 | 2.507035 2.359783 2.334812 -0.004991 0.000600 -0.003182 | 2.506573 2.360160 2.333880 -0.004881 -0.000226 -0.002841 |
| 146.0 | A | 0.4638 | 2.506498 2.360218 2.334049 -0.004800 0.000240 -0.002867 | 2.507089 2.359700 2.334614 -0.005071 0.000144 -0.003148 |
| 150.3 | A | 0.5201 | 2.507032 2.359947 2.334839 -0.005306 -0.000174 -0.002930 | 2.506549 2.359986 2.333823 -0.004566 0.000558 -0.003081 |
| 152.3 | A | 0.5595 | 2.507319 2.359953 2.334294 -0.005248 -0.000182 -0.003343 | 2.506295 2.359964 2.334355 -0.004639 0.000554 -0.002664 |
| 154.3 | A | 0.4491 | 2.506491 2.360106 2.333909 -0.005057 -0.000035 -0.002905 | 2.507099 2.359833 2.334730 -0.004824 0.000411 -0.003107 |
| 155.8 | A | 0.6110 | 2.506865 2.360352 2.334441 -0.004326 -0.000012 -0.002909 | 2.506705 2.359686 2.334244 -0.005544 0.000385 -0.003104 |
| 157.8 | A | 0.5868 | 2.506497 2.359668 2.334434 -0.005033 0.000069 -0.002838 | 2.507090 2.360295 2.334314 -0.004830 0.000299 -0.003169 |
| 161.7 | A | 0.4065 | 2.507506 2.359554 2.334147 -0.004868 0.000254 -0.003013 | 2.506031 2.360381 2.334538 -0.005008 0.000117 -0.002991 |
| 163.1 | A | 0.6019 | 2.505947 2.360733 2.333525 -0.005053 -0.000016 -0.002839 | 2.507596 2.359266 2.335179 -0.004804 0.000410 -0.003167 |
| 165.1 | A | 0.5059 | 2.506280 2.360494 2.333834 -0.004736 0.000310 -0.002797 | 2.507293 2.359408 2.334842 -0.005133 0.000068 -0.003217 |
| 165.6 | A | 0.4365 | 2.507346 2.360089 2.334025 -0.005677 0.000262 -0.003099 | 2.506216 2.359832 2.334658 -0.004186 0.000116 -0.002909 |
| 166.5 | A | 0.4011 | 2.506717 2.360266 2.334623 -0.005554 0.000396 -0.002947 | 2.506825 2.359662 2.334066 -0.004335 -0.000021 -0.003064 |
| 169.2 | A | 0.3940 | 2.505645 2.360251 2.334416 -0.005007 0.000197 -0.002954 | 2.507898 2.359723 2.334269 -0.004860 0.000170 -0.003057 |
| 171.4 | A | 0.3014 | 2.506683 2.360518 2.334124 -0.004936 0.000254 -0.002937 | 2.506908 2.359382 2.334541 -0.004935 0.000122 -0.003074 |
| 173.7 | A | 0.4629 | 2.507545 2.359795 2.334629 -0.004487 0.000451 -0.003222 | 2.506063 2.360134 2.334082 -0.005386 -0.000074 -0.002782 |
| 177.6 | A | 0.2324 | 2.506746 2.359975 2.334149 -0.005022 0.000311 -0.003303 | 2.506840 2.359909 2.334489 -0.004853 0.000061 -0.002718 |
| 179.0 | A | 0.3782 | 2.506976 2.360088 2.334273 -0.004776 0.000004 -0.003087 | 2.506635 2.359813 2.334380 -0.005080 0.000372 -0.002929 |
| 180.6 | A | 0.2533 | 2.506550 2.359747 2.334195 -0.004871 0.000264 -0.003268 | 2.507037 2.360160 2.334436 -0.004998 0.000115 -0.002748 |
| 182.2 | A | 0.3709 | 2.506338 2.359756 2.334423 -0.005030 0.000213 -0.002627 | 2.507213 2.360184 2.334254 -0.004833 0.000178 -0.003382 |
| 183.6 | A | 0.4488 | 2.506501 2.360299 2.334717 -0.005184 0.000478 -0.002838 | 2.507083 2.359630 2.333947 -0.004682 -0.000089 -0.003174 |
| 185.8 | A | 0.3162 | 2.506765 2.360261 2.334496 -0.004813 0.000111 -0.003333 | 2.506841 2.359669 2.334161 -0.005058 0.000268 -0.002675 |
| 187.0 | A | 0.3320 | 2.506424 2.360043 2.334408 -0.005167 0.000288 -0.003241 | 2.507170 2.359870 2.334258 -0.004701 0.000097 -0.002769 |
| 190.3 | A | 0.3274 | 2.506479 2.361172 2.334511 -0.004825 0.000215 -0.003059 | 2.507099 2.358753 2.334182 -0.005047 0.000166 -0.002946 |
| 191.7 | A | 0.2730 | 2.506850 2.360532 2.334478 -0.005000 0.000017 -0.002798 | 2.506739 2.359375 2.334190 -0.004863 0.000366 -0.003220 |
| 194.0 | A | 0.2769 | 2.506673 2.359949 2.334067 -0.004736 0.000403 -0.002767 | 2.506917 2.359934 2.334582 -0.005128 -0.000026 -0.003250 |
| 197.7 | A | 0.3595 | 2.506665 2.359956 2.334242 -0.005047 -0.000081 -0.002995 | 2.506915 2.359964 2.334444 -0.004821 0.000460 -0.003027 |
| 199.6 | A | 0.2651 | 2.506582 2.359662 2.334155 -0.005018 -0.000114 -0.002943 | 2.507002 2.360233 2.334499 -0.004850 0.000496 -0.003075 |
| 200.8 | A | 0.1481 | 2.506755 2.359952 2.334384 -0.004883 0.000132 -0.003254 | 2.506827 2.359931 2.334258 -0.004986 0.000241 -0.002766 |
| 205.6 | A | 0.5290 | 2.507703 2.360354 2.334212 -0.004761 0.000074 -0.002897 | 2.505900 2.359574 2.334480 -0.005113 0.000304 -0.003124 |
| 208.8 | A | 0.4634 | 2.506659 2.360025 2.334358 -0.004804 0.000101 -0.003013 | 2.506970 2.359898 2.334321 -0.005058 0.000275 -0.003016 |
| 210.2 | A | 0.2356 | 2.506885 2.359789 2.334278 -0.004989 0.000316 -0.003018 | 2.506691 2.360140 2.334404 -0.004874 0.000068 -0.003017 |
| 212.7 | A | 0.3238 | 2.506724 2.359024 2.334344 -0.004706 0.000198 -0.003199 | 2.506878 2.360959 2.334389 -0.005165 0.000186 -0.002840 |
| 213.4 | A | 0.3076 | 2.506882 2.359606 2.334065 -0.004993 0.000055 -0.003011 | 2.506708 2.360350 2.334638 -0.004864 0.000322 -0.003022 |
| 218.1 | A | 0.2840 | 2.506897 2.360204 2.334312 -0.005090 0.000176 -0.002998 | 2.506690 2.359723 2.334376 -0.004779 0.000196 -0.003038 |
| 219.0 | A | 0.4028 | 2.506828 2.360365 2.334399 -0.004231 0.000275 -0.002822 | 2.506780 2.359615 2.334398 -0.005637 0.000086 -0.003204 |
| 221.6 | A | 0.3328 | 2.506673 2.359118 2.334331 -0.004801 0.000139 -0.002734 | 2.506917 2.360838 2.334386 -0.005077 0.000242 -0.003284 |
| 224.2 | A | 0.2945 | 2.507195 2.359788 2.334156 -0.005155 0.000220 -0.002925 | 2.506405 2.360158 2.334546 -0.004711 0.000163 -0.003093 |
| 225.7 | A | 0.3815 | 2.507139 2.360261 2.334351 -0.004668 0.000156 -0.003069 | 2.506482 2.359719 2.334349 -0.005202 0.000222 -0.002945 |
| 231.9 | A | 0.2525 | 2.506754 2.360094 2.334584 -0.005112 0.000210 -0.003039 | 2.506829 2.359830 2.334073 -0.004754 0.000166 -0.002982 |
| 236.3 | A | 0.2760 | 2.506653 2.360454 2.335109 -0.004877 0.000141 -0.003038 | 2.506929 2.359464 2.333555 -0.004999 0.000243 -0.002984 |
| 239.9 | A | 0.2761 | 2.506815 2.360096 2.333915 -0.004492 0.000092 -0.003029 | 2.506791 2.359830 2.334740 -0.005383 0.000284 -0.002989 |
| 241.6 | A | 0.3921 | 2.506745 2.360305 2.334466 -0.005660 0.000441 -0.002992 | 2.506881 2.359703 2.334259 -0.004198 -0.000050 -0.003014 |
| 243.3 | A | 0.3736 | 2.506949 2.360323 2.334959 -0.004353 0.000053 -0.002957 | 2.506692 2.359699 2.333768 -0.005502 0.000322 -0.003056 |
| 245.2 | A | 0.1824 | 2.506822 2.360014 2.334477 -0.005193 0.000098 -0.002907 | 2.506754 2.359895 2.334141 -0.004672 0.000277 -0.003117 |
| 248.8 | A | 0.1870 | 2.506593 2.359862 2.333968 -0.005096 0.000085 -0.003067 | 2.506983 2.360046 2.334649 -0.004776 0.000298 -0.002956 |
| 249.4 | A | 0.3938 | 2.507475 2.360140 2.335427 -0.004905 0.000058 -0.003262 | 2.506133 2.359836 2.333252 -0.004959 0.000313 -0.002767 |
| 250.0 | A | 0.2512 | 2.506690 2.360040 2.334116 -0.004859 0.000295 -0.002935 | 2.506926 2.359861 2.334552 -0.005011 0.000084 -0.003086 |
| 255.1 | A | 0.3854 | 2.506740 2.359979 2.333624 -0.004926 0.000166 -0.002906 | 2.506864 2.359944 2.335049 -0.004931 0.000217 -0.003101 |
| 255.8 | A | 0.3732 | 2.506877 2.359860 2.333605 -0.004885 0.000517 -0.002722 | 2.506706 2.360049 2.335072 -0.004980 -0.000146 -0.003269 |
| 259.0 | A | 0.3292 | 2.506736 2.359937 2.334699 -0.004625 0.000847 -0.003099 | 2.506831 2.359961 2.333984 -0.005241 -0.000472 -0.002907 |
| 259.4 | A | 0.3256 | 2.506864 2.359935 2.334239 -0.004841 0.000132 -0.002864 | 2.506731 2.359976 2.334468 -0.005021 0.000240 -0.003150 |
| 261.9 | A | 0.3611 | 2.506242 2.360875 2.334458 -0.004949 0.000168 -0.002859 | 2.507334 2.359025 2.334244 -0.004929 0.000206 -0.003157 |
| 265.2 | A | 0.2769 | 2.506464 2.360606 2.334651 -0.004808 0.000009 -0.003517 | 2.507074 2.359268 2.334001 -0.005043 0.000371 -0.002494 |
| 266.7 | A | 0.2913 | 2.506885 2.359459 2.333982 -0.004789 -0.000069 -0.002738 | 2.506637 2.360413 2.334684 -0.005096 0.000448 -0.003270 |
| 269.3 | A | 0.4606 | 2.506559 2.359668 2.333666 -0.004940 -0.000664 -0.003086 | 2.507078 2.360272 2.335117 -0.004942 0.001040 -0.002899 |
| 270.9 | A | 0.4059 | 2.506774 2.359218 2.333458 -0.004947 0.001036 -0.002822 | 2.506823 2.360682 2.335265 -0.004903 -0.000627 -0.003164 |
| 271.7 | A | 0.2068 | 2.506835 2.359650 2.334243 -0.004923 -0.000057 -0.002982 | 2.506750 2.360227 2.334402 -0.004943 0.000437 -0.003034 |
| 272.7 | A | 0.3923 | 2.506868 2.359817 2.334223 -0.005092 0.000380 -0.003188 | 2.506750 2.360121 2.334519 -0.004780 0.000012 -0.002812 |
| 273.7 | A | 0.1838 | 2.506768 2.359933 2.334255 -0.004908 0.000676 -0.003063 | 2.506816 2.359939 2.334379 -0.004961 -0.000297 -0.002956 |
| 274.9 | A | 0.4939 | 2.507446 2.359695 2.335026 -0.005109 0.000486 -0.003019 | 2.506190 2.360258 2.333825 -0.004775 -0.000093 -0.002965 |
| 279.8 | A | 0.2514 | 2.506979 2.359589 2.333604 -0.004694 -0.000077 -0.003168 | 2.506598 2.360307 2.335033 -0.005165 0.000446 -0.002853 |
| 281.5 | A | 0.3448 | 2.506985 2.360290 2.334016 -0.004750 -0.000087 -0.002981 | 2.506643 2.359657 2.334674 -0.005111 0.000468 -0.003045 |
| 283.0 | A | 0.2850 | 2.506737 2.360817 2.334134 -0.004898 0.000195 -0.002927 | 2.506852 2.359096 2.334490 -0.004954 0.000181 -0.003090 |
| 284.7 | A | 0.3831 | 2.506827 2.360324 2.333933 -0.005195 0.000611 -0.003112 | 2.506748 2.359626 2.334686 -0.004687 -0.000243 -0.002890 |
| 286.0 | A | 0.3930 | 2.506564 2.359788 2.335290 -0.004729 -0.000131 -0.003004 | 2.507016 2.360118 2.333335 -0.005161 0.000482 -0.002983 |
| 288.7 | A | 0.3308 | 2.506422 2.359935 2.334192 -0.005062 0.000382 -0.003250 | 2.507172 2.359974 2.334478 -0.004819 0.000020 -0.002771 |
| 293.6 | A | 0.4473 | 2.507355 2.359292 2.333305 -0.004790 0.000212 -0.003586 | 2.506258 2.360701 2.335454 -0.005085 0.000176 -0.002470 |
| 297.1 | A | 0.4488 | 2.507057 2.359690 2.334119 -0.005298 0.000046 -0.003502 | 2.506470 2.360230 2.334576 -0.004551 0.000337 -0.002567 |
| 298.5 | A | 0.3309 | 2.507591 2.358275 2.334326 -0.004919 0.000256 -0.003061 | 2.506030 2.361692 2.334356 -0.004947 0.000119 -0.002980 |
| 301.3 | A | 0.3515 | 2.506656 2.360003 2.333763 -0.005260 0.000149 -0.002083 | 2.506895 2.359914 2.334843 -0.004607 0.000219 -0.003949 |
| 302.8 | A | 0.3943 | 2.507028 2.359289 2.333939 -0.004568 0.000144 -0.002253 | 2.506535 2.360692 2.334713 -0.005319 0.000222 -0.003793 |
| 304.0 | A | 0.5028 | 2.506669 2.360519 2.334604 -0.005171 0.000586 -0.002923 | 2.506987 2.359611 2.334188 -0.004682 -0.000179 -0.003108 |
| 304.5 | A | 0.3792 | 2.506859 2.359640 2.334104 -0.005121 0.000309 -0.002727 | 2.506776 2.360398 2.334621 -0.004754 0.000059 -0.003302 |
| 306.6 | A | 0.3600 | 2.506542 2.360114 2.333947 -0.004985 0.000131 -0.003484 | 2.507009 2.359812 2.334680 -0.004880 0.000237 -0.002552 |
| 309.0 | A | 0.4222 | 2.506627 2.359988 2.333848 -0.004924 0.000462 -0.003686 | 2.506906 2.359993 2.334809 -0.004928 -0.000085 -0.002354 |
| 312.0 | A | 0.4266 | 2.506807 2.360276 2.334069 -0.004932 -0.000050 -0.002507 | 2.506769 2.359674 2.334646 -0.004940 0.000389 -0.003535 |
| 315.4 | A | 0.3357 | 2.506831 2.360375 2.334702 -0.004836 0.000426 -0.002523 | 2.506707 2.359552 2.333976 -0.005069 -0.000025 -0.003511 |
| 319.4 | A | 0.4668 | 2.506957 2.359920 2.334607 -0.004486 0.000241 -0.002860 | 2.506714 2.360121 2.334225 -0.005389 0.000155 -0.003113 |
| 321.6 | A | 0.2465 | 2.506943 2.359780 2.334366 -0.004855 0.000373 -0.002761 | 2.506578 2.360031 2.334278 -0.005009 0.000006 -0.003251 |
| 323.4 | A | 0.3006 | 2.506053 2.360878 2.336223 -0.005000 -0.000010 -0.002775 | 2.507514 2.358950 2.332466 -0.004875 0.000404 -0.003248 |
| 324.9 | A | 0.2868 | 2.505842 2.360928 2.335871 -0.004956 0.000364 -0.003141 | 2.507710 2.358901 2.332805 -0.004911 0.000011 -0.002864 |
| 326.7 | A | 0.2232 | 2.506593 2.360111 2.334446 -0.004971 0.000093 -0.003151 | 2.506946 2.359770 2.334165 -0.004888 0.000279 -0.002864 |
| 328.0 | A | 0.3062 | 2.506865 2.359959 2.334273 -0.005776 0.000224 -0.002935 | 2.506741 2.359961 2.334414 -0.004098 0.000153 -0.003094 |
| 329.4 | A | 0.2060 | 2.506634 2.359956 2.334151 -0.004753 0.000388 -0.003172 | 2.506921 2.359959 2.334449 -0.005128 -0.000002 -0.002849 |
| 332.9 | A | 0.3097 | 2.506880 2.359672 2.333810 -0.004892 0.000289 -0.003420 | 2.506622 2.360286 2.334710 -0.004987 0.000087 -0.002601 |
| 333.7 | A | 0.3668 | 2.506767 2.359836 2.334001 -0.005317 -0.000067 -0.003369 | 2.506734 2.360159 2.334490 -0.004541 0.000439 -0.002662 |
| 334.2 | A | 0.4015 | 2.507039 2.359799 2.334135 -0.005385 0.000221 -0.002463 | 2.506491 2.360185 2.334463 -0.004482 0.000169 -0.003556 |
| 335.4 | A | 0.3473 | 2.506591 2.360460 2.335253 -0.005475 0.000160 -0.003058 | 2.507043 2.359533 2.333483 -0.004409 0.000218 -0.002968 |
| 341.2 | A | 0.2350 | 2.506868 2.359847 2.334584 -0.004212 0.000240 -0.002909 | 2.506708 2.360074 2.334100 -0.005662 0.000137 -0.003113 |
| 342.9 | A | 0.1956 | 2.506792 2.360074 2.334277 -0.004011 0.000224 -0.003004 | 2.506786 2.359836 2.334391 -0.005852 0.000156 -0.003017 |
| 351.2 | A | 0.4199 | 2.506864 2.359581 2.333719 -0.005277 0.000083 -0.002512 | 2.506749 2.360358 2.334997 -0.004577 0.000296 -0.003492 |
| 352.7 | A | 0.4106 | 2.507128 2.359632 2.333344 -0.005431 0.000213 -0.003002 | 2.506544 2.360347 2.335508 -0.004446 0.000183 -0.003009 |
| 354.1 | A | 0.3835 | 2.507078 2.359763 2.334140 -0.004242 0.000043 -0.002919 | 2.506597 2.360251 2.334665 -0.005617 0.000307 -0.003080 |
| 357.2 | A | 0.3099 | 2.506720 2.360360 2.335427 -0.005142 0.000122 -0.003109 | 2.506924 2.359603 2.333302 -0.004743 0.000247 -0.002886 |
| 358.7 | A | 0.2830 | 2.506778 2.359931 2.334283 -0.005298 0.000679 -0.003109 | 2.506840 2.360040 2.334354 -0.004574 -0.000301 -0.002909 |
| 361.5 | A | 0.2840 | 2.506760 2.360085 2.334465 -0.004888 0.000156 -0.002466 | 2.506816 2.359878 2.334134 -0.004976 0.000221 -0.003568 |
| 362.4 | A | 0.2568 | 2.506786 2.359984 2.334342 -0.004784 -0.000149 -0.003271 | 2.506804 2.359963 2.334283 -0.005087 0.000533 -0.002756 |
| 363.7 | A | 0.3774 | 2.507066 2.360988 2.335964 -0.005070 0.000259 -0.003001 | 2.506601 2.359040 2.332796 -0.004805 0.000123 -0.003028 |
| 369.7 | A | 0.5051 | 2.506828 2.360299 2.334348 -0.004569 -0.000072 -0.003041 | 2.506855 2.359782 2.334481 -0.005309 0.000453 -0.002986 |
| 372.3 | A | 0.4948 | 2.506915 2.360026 2.334802 -0.006244 0.000127 -0.002971 | 2.506886 2.360170 2.334306 -0.003622 0.000254 -0.003052 |
| 378.2 | A | 0.4900 | 2.507987 2.359933 2.333237 -0.004990 0.000215 -0.003007 | 2.505796 2.360362 2.335680 -0.004881 0.000163 -0.003013 |
| 384.6 | A | 0.4298 | 2.506950 2.360312 2.334443 -0.005301 0.000348 -0.003046 | 2.506720 2.359937 2.334385 -0.004577 0.000030 -0.002971 |
| 396.2 | A | 0.4390 | 2.506782 2.359893 2.334411 -0.004453 0.000202 -0.003004 | 2.506943 2.360255 2.334518 -0.005397 0.000177 -0.003020 |
| 397.9 | A | 0.2752 | 2.506781 2.359842 2.334059 -0.004846 0.000153 -0.002954 | 2.506855 2.360274 2.334673 -0.005006 0.000226 -0.003064 |
| 398.8 | A | 0.3613 | 2.506302 2.360123 2.334377 -0.004648 0.000181 -0.002985 | 2.507385 2.360024 2.334501 -0.005275 0.000197 -0.003036 |
| 401.7 | A | 0.3305 | 2.507534 2.359981 2.334711 -0.004741 0.000167 -0.003093 | 2.506125 2.360103 2.334080 -0.005111 0.000211 -0.002928 |
| 411.2 | A | 0.3337 | 2.506443 2.359556 2.333829 -0.005022 0.000204 -0.002917 | 2.507260 2.360524 2.335032 -0.004837 0.000175 -0.003105 |
| 423.2 | A | 0.3922 | 2.506086 2.360033 2.335578 -0.004931 0.000183 -0.002931 | 2.507717 2.360269 2.333393 -0.004944 0.000193 -0.003086 |
| 428.4 | A | 0.4137 | 2.506671 2.360117 2.334580 -0.004266 0.000131 -0.003005 | 2.507199 2.360324 2.334432 -0.005628 0.000245 -0.003013 |
| 430.3 | A | 0.4612 | 2.506801 2.359868 2.335207 -0.004937 0.000111 -0.003077 | 2.507081 2.360660 2.333986 -0.004966 0.000272 -0.002936 |
| 436.7 | A | 0.4092 | 2.507011 2.360192 2.334556 -0.004787 0.000283 -0.003079 | 2.506815 2.360270 2.334491 -0.005060 0.000094 -0.002937 |
| 446.1 | A | 0.4482 | 2.506837 2.360147 2.334620 -0.005025 0.000349 -0.003041 | 2.506995 2.360117 2.334863 -0.004852 0.000029 -0.002978 |
| 463.1 | A | 0.2194 | 2.507151 2.360613 2.334724 -0.005135 0.000105 -0.003043 | 2.506768 2.359669 2.334266 -0.004884 0.000299 -0.002971 |
| 475.4 | A | 0.2109 | 2.507352 2.360842 2.335042 -0.005090 0.000190 -0.002983 | 2.506535 2.359511 2.333950 -0.004629 0.000159 -0.003030 |
| 493.3 | A | 0.2049 | 2.505289 2.358382 2.330583 -0.005863 -0.000307 -0.003250 | 2.508582 2.361773 2.338429 -0.003972 0.000732 -0.002756 |
| 500.0 | A | 0.2023 | 2.508750 2.361849 2.338594 -0.005860 -0.000473 -0.002662 | 2.505109 2.358295 2.330433 -0.004054 0.000802 -0.003338 |
| 513.0 | A | 0.2239 | 2.506984 2.360109 2.335596 -0.004962 0.000344 -0.002970 | 2.506680 2.359826 2.333088 -0.004935 0.000034 -0.003055 |
| 518.8 | A | 0.2301 | 2.506831 2.360031 2.333851 -0.005015 0.000349 -0.003046 | 2.506837 2.359915 2.334829 -0.004827 0.000044 -0.002983 |
| 529.5 | A | 0.3127 | 2.506813 2.359833 2.334681 -0.004850 0.000241 -0.003028 | 2.506887 2.360181 2.334051 -0.005012 0.000145 -0.003003 |
| 544.6 | A | 0.3025 | 2.506966 2.360141 2.334552 -0.004876 0.000250 -0.003012 | 2.506738 2.359907 2.334359 -0.004998 0.000142 -0.003012 |

So the Raman tensors, in Å²/√amu, are as follows, with one for each partner of a degenerate mode.

| cm⁻¹ | Symmetry | xx | yy | zz | yz | xz | xy |
| --- | --- | --- | --- | --- | --- | --- | --- |
| 10.7 | A | 0.137 | -0.028 | 0.004 | 0.012 | 0.002 | 0.016 |
| 22.1 | A | -0.032 | 0.046 | 0.016 | 0.022 | 0.024 | -0.014 |
| 25.9 | A | 0.025 | 0.107 | 0.080 | 0.005 | -0.008 | 0.006 |
| 28.7 | A | 0.026 | -0.029 | 0.018 | 0.004 | -0.001 | 0.004 |
| 31.7 | A | 0.184 | -0.034 | -0.006 | -0.003 | -0.007 | 0.023 |
| 37.4 | A | -0.157 | 0.101 | -0.034 | -0.002 | 0.017 | -0.012 |
| 38.4 | A | -0.030 | -0.012 | 0.002 | -0.019 | -0.009 | 0.012 |
| 39.9 | A | 0.042 | 0.007 | 0.050 | 0.018 | -0.016 | 0.001 |
| 41.3 | A | -0.002 | -0.001 | 0.011 | -0.068 | 0.001 | 0.017 |
| 43.3 | A | -0.011 | -0.008 | 0.000 | 0.086 | 0.006 | 0.019 |
| 45.3 | A | -0.091 | 0.045 | -0.004 | -0.036 | -0.024 | 0.032 |
| 46.8 | A | -0.030 | -0.018 | 0.048 | -0.052 | 0.027 | -0.011 |
| 47.9 | A | 0.053 | 0.035 | 0.017 | -0.073 | 0.010 | 0.002 |
| 51.0 | A | -0.120 | -0.152 | 0.077 | -0.007 | 0.003 | -0.015 |
| 52.7 | A | 0.026 | -0.003 | 0.002 | 0.006 | 0.003 | -0.004 |
| 55.8 | A | -0.015 | 0.045 | 0.034 | 0.034 | -0.001 | -0.014 |
| 56.5 | A | 0.036 | -0.042 | -0.024 | 0.015 | 0.003 | 0.040 |
| 58.4 | A | -0.078 | 0.029 | 0.089 | -0.024 | 0.010 | 0.006 |
| 63.9 | A | 0.042 | -0.061 | 0.056 | 0.064 | -0.008 | 0.001 |
| 65.4 | A | -0.046 | -0.037 | 0.051 | -0.025 | 0.009 | -0.001 |
| 67.6 | A | -0.018 | 0.063 | -0.022 | 0.056 | 0.006 | -0.011 |
| 70.0 | A | 0.011 | -0.083 | 0.011 | -0.024 | 0.020 | -0.004 |
| 72.7 | A | -0.043 | -0.046 | -0.006 | -0.066 | -0.009 | 0.003 |
| 73.6 | A | -0.021 | 0.016 | 0.000 | -0.024 | 0.003 | 0.010 |
| 75.7 | A | -0.085 | 0.006 | 0.002 | 0.019 | -0.020 | -0.011 |
| 77.0 | A | -0.029 | -0.004 | 0.004 | -0.006 | -0.013 | 0.005 |
| 80.7 | A | 0.059 | 0.081 | -0.031 | -0.046 | -0.001 | -0.016 |
| 81.3 | A | 0.002 | 0.027 | 0.032 | 0.025 | -0.009 | 0.009 |
| 85.2 | A | 0.043 | -0.038 | 0.034 | 0.002 | 0.008 | -0.014 |
| 86.6 | A | 0.053 | 0.017 | -0.005 | -0.048 | 0.010 | -0.007 |
| 87.4 | A | 0.047 | 0.039 | 0.003 | 0.024 | -0.001 | -0.001 |
| 88.4 | A | 0.017 | 0.036 | 0.012 | -0.018 | -0.006 | 0.004 |
| 89.3 | A | 0.037 | 0.001 | 0.007 | 0.088 | -0.007 | -0.013 |
| 93.8 | A | -0.052 | -0.048 | 0.022 | 0.063 | 0.007 | -0.002 |
| 94.6 | A | -0.082 | -0.003 | -0.015 | -0.001 | -0.003 | -0.004 |
| 97.0 | A | -0.040 | -0.016 | -0.007 | -0.009 | -0.004 | 0.035 |
| 99.1 | A | 0.037 | -0.036 | 0.009 | -0.066 | -0.013 | -0.020 |
| 101.1 | A | -0.035 | -0.014 | -0.008 | 0.021 | -0.001 | 0.036 |
| 101.4 | A | -0.007 | -0.017 | 0.028 | 0.025 | -0.017 | -0.018 |
| 104.7 | A | 0.118 | -0.089 | 0.033 | -0.028 | 0.005 | -0.006 |
| 106.0 | A | -0.118 | 0.002 | -0.033 | 0.037 | 0.005 | 0.021 |
| 107.4 | A | -0.068 | 0.047 | -0.042 | 0.027 | -0.041 | 0.013 |
| 110.6 | A | -0.036 | 0.010 | -0.026 | 0.061 | -0.025 | -0.044 |
| 111.3 | A | -0.001 | 0.049 | -0.043 | 0.016 | 0.069 | -0.014 |
| 113.1 | A | -0.078 | -0.003 | 0.037 | 0.028 | 0.019 | 0.055 |
| 115.0 | A | 0.045 | 0.011 | 0.017 | 0.015 | 0.043 | 0.011 |
| 118.8 | A | 0.114 | -0.006 | 0.005 | 0.044 | 0.053 | -0.019 |
| 120.6 | A | -0.057 | 0.024 | -0.018 | -0.102 | 0.025 | 0.013 |
| 122.6 | A | 0.080 | 0.070 | 0.001 | 0.060 | -0.082 | -0.009 |
| 123.9 | A | 0.177 | 0.007 | -0.011 | 0.002 | -0.021 | -0.047 |
| 125.4 | A | -0.056 | -0.073 | 0.004 | -0.011 | -0.063 | 0.009 |
| 126.8 | A | -0.294 | -0.047 | 0.001 | -0.016 | 0.035 | 0.048 |
| 128.8 | A | -0.056 | 0.088 | 0.086 | -0.052 | 0.024 | 0.026 |
| 131.9 | A | 0.018 | -0.126 | -0.015 | 0.047 | -0.008 | 0.004 |
| 134.2 | A | 0.176 | 0.027 | -0.040 | -0.045 | 0.041 | -0.033 |
| 140.2 | A | 0.117 | -0.064 | -0.020 | -0.066 | 0.043 | 0.001 |
| 142.5 | A | -0.114 | -0.036 | 0.046 | 0.011 | -0.010 | 0.048 |
| 144.8 | A | 0.032 | -0.026 | 0.065 | -0.008 | 0.057 | -0.024 |
| 146.0 | A | -0.049 | 0.043 | -0.047 | 0.022 | 0.008 | 0.023 |
| 150.3 | A | 0.036 | -0.003 | 0.075 | -0.055 | -0.054 | 0.011 |
| 152.3 | A | 0.070 | -0.001 | -0.004 | -0.042 | -0.050 | -0.047 |
| 154.3 | A | -0.052 | 0.023 | -0.070 | -0.020 | -0.038 | 0.017 |
| 155.8 | A | 0.010 | 0.042 | 0.012 | 0.076 | -0.025 | 0.012 |
| 157.8 | A | -0.039 | -0.041 | 0.008 | -0.013 | -0.015 | 0.022 |
| 161.7 | A | 0.139 | -0.078 | -0.037 | 0.013 | 0.013 | -0.002 |
| 163.1 | A | -0.105 | 0.094 | -0.105 | -0.016 | -0.027 | 0.021 |
| 165.1 | A | -0.077 | 0.082 | -0.076 | 0.030 | 0.018 | 0.032 |
| 165.6 | A | 0.099 | 0.023 | -0.056 | -0.131 | 0.013 | -0.017 |
| 166.5 | A | -0.010 | 0.058 | 0.053 | -0.117 | 0.040 | 0.011 |
| 169.2 | A | -0.219 | 0.051 | 0.014 | -0.014 | 0.003 | 0.010 |
| 171.4 | A | -0.029 | 0.145 | -0.053 | 0.000 | 0.017 | 0.017 |
| 173.7 | A | 0.123 | -0.028 | 0.045 | 0.075 | 0.044 | -0.036 |
| 177.6 | A | -0.016 | 0.011 | -0.056 | -0.028 | 0.041 | -0.097 |
| 179.0 | A | 0.035 | 0.028 | -0.011 | 0.031 | -0.037 | -0.016 |
| 180.6 | A | -0.074 | -0.063 | -0.037 | 0.019 | 0.023 | -0.079 |
| 182.2 | A | -0.091 | -0.044 | 0.017 | -0.020 | 0.004 | 0.078 |
| 183.6 | A | -0.050 | 0.057 | 0.066 | -0.043 | 0.048 | 0.029 |
| 185.8 | A | -0.009 | 0.072 | 0.041 | 0.030 | -0.019 | -0.080 |
| 187.0 | A | -0.086 | 0.020 | 0.017 | -0.054 | 0.022 | -0.055 |
| 190.3 | A | -0.073 | 0.284 | 0.039 | 0.026 | 0.006 | -0.013 |
| 191.7 | A | 0.016 | 0.163 | 0.040 | -0.019 | -0.049 | 0.059 |
| 194.0 | A | -0.034 | 0.002 | -0.071 | 0.054 | 0.059 | 0.067 |
| 197.7 | A | -0.027 | -0.001 | -0.022 | -0.024 | -0.058 | 0.003 |
| 199.6 | A | -0.061 | -0.083 | -0.050 | -0.024 | -0.088 | 0.019 |
| 200.8 | A | -0.019 | 0.005 | 0.033 | 0.027 | -0.028 | -0.126 |
| 205.6 | A | 0.131 | 0.057 | -0.019 | 0.026 | -0.017 | 0.016 |
| 208.8 | A | -0.026 | 0.011 | 0.003 | 0.021 | -0.014 | 0.000 |
| 210.2 | A | 0.032 | -0.057 | -0.021 | -0.019 | 0.040 | 0.000 |
| 212.7 | A | -0.018 | -0.229 | -0.005 | 0.054 | 0.001 | -0.043 |
| 213.4 | A | 0.022 | -0.093 | -0.071 | -0.016 | -0.033 | 0.001 |
| 218.1 | A | 0.028 | 0.065 | -0.009 | -0.042 | -0.003 | 0.005 |
| 219.0 | A | 0.005 | 0.071 | 0.000 | 0.134 | 0.018 | 0.036 |
| 221.6 | A | -0.028 | -0.198 | -0.006 | 0.032 | -0.012 | 0.063 |
| 224.2 | A | 0.103 | -0.048 | -0.051 | -0.058 | 0.007 | 0.022 |
| 225.7 | A | 0.066 | 0.055 | 0.000 | 0.054 | -0.007 | -0.012 |
| 231.9 | A | -0.011 | 0.040 | 0.078 | -0.054 | 0.007 | -0.009 |
| 236.3 | A | -0.038 | 0.138 | 0.216 | 0.017 | -0.014 | -0.008 |
| 239.9 | A | 0.003 | 0.037 | -0.115 | 0.124 | -0.027 | -0.006 |
| 241.6 | A | -0.013 | 0.059 | 0.020 | -0.143 | 0.048 | 0.002 |
| 243.3 | A | 0.026 | 0.064 | 0.122 | 0.118 | -0.028 | 0.010 |
| 245.2 | A | 0.014 | 0.025 | 0.071 | -0.110 | -0.038 | 0.044 |
| 248.8 | A | -0.080 | -0.038 | -0.140 | -0.066 | -0.044 | -0.023 |
| 249.4 | A | 0.131 | 0.030 | 0.212 | 0.005 | -0.025 | -0.048 |
| 250.0 | A | -0.036 | 0.027 | -0.067 | 0.023 | 0.032 | 0.023 |
| 255.1 | A | -0.012 | 0.003 | -0.142 | 0.000 | -0.005 | 0.019 |
| 255.8 | A | 0.018 | -0.019 | -0.151 | 0.010 | 0.068 | 0.056 |
| 259.0 | A | -0.011 | -0.003 | 0.083 | 0.072 | 0.154 | -0.022 |
| 259.4 | A | 0.016 | -0.005 | -0.027 | 0.021 | -0.013 | 0.034 |
| 261.9 | A | -0.116 | 0.197 | 0.023 | -0.002 | -0.004 | 0.032 |
| 265.2 | A | -0.085 | 0.185 | 0.090 | 0.033 | -0.050 | -0.142 |
| 266.7 | A | 0.033 | -0.126 | -0.092 | 0.040 | -0.068 | 0.070 |
| 269.3 | A | -0.043 | -0.050 | -0.121 | 0.000 | -0.142 | -0.016 |
| 270.9 | A | -0.005 | -0.138 | -0.171 | -0.004 | 0.157 | 0.032 |
| 271.7 | A | 0.016 | -0.107 | -0.030 | 0.004 | -0.092 | 0.010 |
| 272.7 | A | 0.012 | -0.030 | -0.029 | -0.031 | 0.036 | -0.037 |
| 273.7 | A | -0.010 | -0.001 | -0.026 | 0.011 | 0.203 | -0.022 |
| 274.9 | A | 0.098 | -0.044 | 0.093 | -0.026 | 0.045 | -0.004 |
| 279.8 | A | 0.058 | -0.110 | -0.218 | 0.072 | -0.080 | -0.048 |
| 281.5 | A | 0.038 | 0.070 | -0.073 | 0.040 | -0.062 | 0.007 |
| 283.0 | A | -0.015 | 0.232 | -0.048 | 0.008 | 0.002 | 0.022 |
| 284.7 | A | 0.008 | 0.070 | -0.075 | -0.051 | 0.086 | -0.022 |
| 286.0 | A | -0.044 | -0.032 | 0.191 | 0.042 | -0.060 | -0.002 |
| 288.7 | A | -0.087 | -0.005 | -0.033 | -0.028 | 0.042 | -0.056 |
| 293.6 | A | 0.094 | -0.121 | -0.184 | 0.025 | 0.003 | -0.096 |
| 297.1 | A | 0.050 | -0.046 | -0.039 | -0.064 | -0.025 | -0.080 |
| 298.5 | A | 0.181 | -0.396 | -0.003 | 0.003 | 0.016 | -0.009 |
| 301.3 | A | -0.026 | 0.010 | -0.118 | -0.071 | -0.008 | 0.204 |
| 302.8 | A | 0.048 | -0.137 | -0.075 | 0.073 | -0.008 | 0.150 |
| 304.0 | A | -0.024 | 0.069 | 0.032 | -0.037 | 0.058 | 0.014 |
| 304.5 | A | 0.008 | -0.077 | -0.052 | -0.037 | 0.025 | 0.058 |
| 306.6 | A | -0.050 | 0.032 | -0.078 | -0.011 | -0.011 | -0.099 |
| 309.0 | A | -0.025 | 0.000 | -0.087 | 0.000 | 0.050 | -0.121 |
| 312.0 | A | 0.003 | 0.054 | -0.052 | 0.001 | -0.040 | 0.092 |
| 315.4 | A | 0.014 | 0.094 | 0.083 | 0.027 | 0.052 | 0.113 |
| 319.4 | A | 0.020 | -0.017 | 0.031 | 0.074 | 0.007 | 0.021 |
| 321.6 | A | 0.057 | -0.039 | 0.014 | 0.024 | 0.057 | 0.076 |
| 323.4 | A | -0.187 | 0.246 | 0.480 | -0.016 | -0.053 | 0.060 |
| 324.9 | A | -0.250 | 0.271 | 0.410 | -0.006 | 0.047 | -0.037 |
| 326.7 | A | -0.061 | 0.059 | 0.048 | -0.014 | -0.032 | -0.049 |
| 328.0 | A | 0.016 | 0.000 | -0.018 | -0.210 | 0.009 | 0.020 |
| 329.4 | A | -0.053 | -0.001 | -0.055 | 0.070 | 0.073 | -0.060 |
| 332.9 | A | 0.032 | -0.076 | -0.112 | 0.012 | 0.025 | -0.101 |
| 333.7 | A | 0.003 | -0.034 | -0.051 | -0.081 | -0.053 | -0.074 |
| 334.2 | A | 0.052 | -0.037 | -0.031 | -0.086 | 0.005 | 0.104 |
| 335.4 | A | -0.050 | 0.102 | 0.196 | -0.118 | -0.006 | -0.010 |
| 341.2 | A | 0.026 | -0.037 | 0.079 | 0.237 | 0.017 | 0.033 |
| 342.9 | A | 0.001 | 0.047 | -0.022 | 0.361 | 0.013 | 0.003 |
| 351.2 | A | 0.011 | -0.071 | -0.117 | -0.064 | -0.019 | 0.090 |
| 352.7 | A | 0.055 | -0.067 | -0.202 | -0.092 | 0.003 | 0.001 |
| 354.1 | A | 0.048 | -0.049 | -0.053 | 0.138 | -0.026 | 0.016 |
| 357.2 | A | -0.025 | 0.094 | 0.263 | -0.049 | -0.015 | -0.028 |
| 358.7 | A | -0.008 | -0.015 | -0.010 | -0.098 | 0.133 | -0.027 |
| 361.5 | A | -0.008 | 0.028 | 0.045 | 0.012 | -0.009 | 0.149 |
| 362.4 | A | -0.003 | 0.003 | 0.009 | 0.045 | -0.102 | -0.077 |
| 363.7 | A | 0.047 | 0.198 | 0.322 | -0.027 | 0.014 | 0.003 |
| 369.7 | A | -0.002 | 0.039 | -0.010 | 0.056 | -0.040 | -0.004 |
| 372.3 | A | 0.002 | -0.011 | 0.038 | -0.203 | -0.010 | 0.006 |
| 378.2 | A | 0.172 | -0.034 | -0.191 | -0.009 | 0.004 | 0.000 |
| 384.6 | A | 0.021 | 0.033 | 0.005 | -0.065 | 0.028 | -0.007 |
| 396.2 | A | -0.014 | -0.032 | -0.009 | 0.083 | 0.002 | 0.001 |
| 397.9 | A | -0.010 | -0.060 | -0.086 | 0.022 | -0.010 | 0.015 |
| 398.8 | A | -0.115 | 0.011 | -0.013 | 0.067 | -0.002 | 0.005 |
| 401.7 | A | 0.164 | -0.014 | 0.073 | 0.043 | -0.005 | -0.019 |
| 411.2 | A | -0.094 | -0.111 | -0.138 | -0.021 | 0.003 | 0.022 |
| 423.2 | A | -0.160 | -0.023 | 0.214 | 0.001 | -0.001 | 0.015 |
| 428.4 | A | -0.049 | -0.019 | 0.014 | 0.126 | -0.011 | 0.001 |
| 430.3 | A | -0.023 | -0.066 | 0.102 | 0.002 | -0.013 | -0.012 |
| 436.7 | A | 0.018 | -0.007 | 0.006 | 0.026 | 0.018 | -0.013 |
| 446.1 | A | -0.014 | 0.003 | -0.021 | -0.015 | 0.027 | -0.005 |
| 463.1 | A | 0.067 | 0.165 | 0.080 | -0.044 | -0.034 | -0.013 |
| 475.4 | A | 0.149 | 0.242 | 0.199 | -0.084 | 0.006 | 0.009 |
| 493.3 | A | -0.617 | -0.635 | -1.469 | -0.354 | -0.195 | -0.093 |
| 500.0 | A | 0.691 | 0.674 | 1.548 | -0.343 | -0.242 | 0.128 |
| 513.0 | A | 0.052 | 0.049 | 0.430 | -0.005 | 0.053 | 0.015 |
| 518.8 | A | -0.001 | 0.019 | -0.163 | -0.031 | 0.051 | -0.011 |
| 529.5 | A | -0.009 | -0.043 | 0.077 | 0.020 | 0.012 | -0.003 |
| 544.6 | A | 0.029 | 0.030 | 0.024 | 0.015 | 0.014 | 0.000 |

#### The lines of a powder

A powder sees only a tensor's mean a and its anisotropy γ, summed in squares over any partners. The activity, here for each primitive cell, is 45a² + 7γ², and the depolarisation ratio is 3γ²/(45a² + 4γ²), which is 0.75 unless the mode keeps the whole symmetry. For the strongest line, at 11 cm⁻¹ (A), a² = 0.0014 and γ² = 0.0242 Å⁴/amu, so 45a² + 7γ² = 0.23. A line's area is the activity times (ν₀ − ν)⁴ (n + 1)/ν, where ν₀ is the laser's 18,797 cm⁻¹ and n is the mode's occupation, here 18.969 at 300 K. These modes include polar ones. Light that is sent straight back makes a wave along its own path, whose field mixes those modes and moves some of their scattering to other frequencies. So the waves were found for 300 directions, and each one's scattering was shared among the modes that it is made of, with a weight of 1/(1 + (Δ/15 cm⁻¹)⁴) for its distance Δ from each. That usually lowers a polar line's activity, and mixing can raise it. The depolarisation ratios are those of the plain tensors. For this line the activity that is seen becomes 0.23. As the share of the light that is sent straight back, this line's is 32.9 × 10⁻⁹ per cm and steradian.

| cm⁻¹ | Symmetry | a² | γ² | Activity (Å⁴/amu) | Activity seen | Depolarisation | Area (strongest = 100) | Kinetic energy and motion |
| --- | --- | --- | --- | --- | --- | --- | --- | --- |
| 10.7 | A | 0.0014 | 0.0242 | 0.233 | 0.234 | 0.45 | 100.0 | Au 42%, Rb 34%, F 18% |
| 22.1 | A | 0.0001 | 0.0083 | 0.0627 | 0.0629 | 0.66 | 6.5 | Au 44%, F 25% |
| 25.9 | A | 0.0050 | 0.0057 | 0.265 | 0.264 | 0.07 | 19.9 | Au 30%, F 27%, Ca 20% |
| 28.7 | A | 0 | 0.0028 | 0.0207 | 0.0185 | 0.68 | 1.1 | Au 52%, F 21%, Rb 15%; shifts AuF₂ groups |
| 31.7 | A | 0.0023 | 0.0440 | 0.414 | 0.413 | 0.47 | 21.1 | F 34%, Rb 33%, Ca 22% |
| 37.4 | A | 0.0009 | 0.0512 | 0.399 | 0.402 | 0.63 | 14.9 | Au 40%, F 25%, Rb 23% |
| 38.4 | A | 0.0002 | 0.0025 | 0.0255 | 0.0248 | 0.42 | 0.9 | Au 45%, Rb 27%, F 20% |
| 39.9 | A | 0.0011 | 0.0034 | 0.0724 | 0.0741 | 0.16 | 2.4 | Au 39%, F 29%, Rb 19% |
| 41.3 | A | 0 | 0.0147 | 0.103 | 0.102 | 0.74 | 3.1 | Au 62%, Rb 18%; shifts AuF₂ groups |
| 43.3 | A | 0 | 0.0234 | 0.166 | 0.169 | 0.74 | 4.7 | Au 73%; shifts AuF₂ groups |
| 45.3 | A | 0.0003 | 0.0229 | 0.173 | 0.171 | 0.66 | 4.4 | Au 48%, Rb 21%, F 20% |
| 46.8 | A | 0 | 0.0159 | 0.111 | 0.114 | 0.75 | 2.8 | Au 70%, F 16%; shifts AuF₂ groups |
| 47.9 | A | 0.0012 | 0.0175 | 0.177 | 0.176 | 0.42 | 4.1 | Au 49%, F 22%, Rb 19% |
| 51.0 | A | 0.0042 | 0.0469 | 0.518 | 0.517 | 0.37 | 10.6 | Au 48%, Rb 24%, F 20% |
| 52.7 | A | 0.0001 | 0.0009 | 0.0096 | 0.0101 | 0.39 | 0.2 | Rb 31%, Au 28%, F 28% |
| 55.8 | A | 0.0005 | 0.0072 | 0.0704 | 0.0676 | 0.44 | 1.2 | Rb 37%, Au 31%, F 20% |
| 56.5 | A | 0.0001 | 0.0106 | 0.0786 | 0.0815 | 0.68 | 1.4 | Rb 40%, F 23%, Au 20% |
| 58.4 | A | 0.0002 | 0.0235 | 0.172 | 0.184 | 0.69 | 2.9 | Au 31%, Rb 28%, F 23% |
| 63.9 | A | 0.0002 | 0.0245 | 0.178 | 0.154 | 0.70 | 2.1 | Rb 33%, F 25%, Au 22% |
| 65.4 | A | 0.0001 | 0.0106 | 0.0795 | 0.0851 | 0.67 | 1.1 | Rb 49%, F 22% |
| 67.6 | A | 0.0001 | 0.0168 | 0.120 | 0.103 | 0.72 | 1.2 | Rb 41%, F 21%, Au 17% |
| 70.0 | A | 0.0004 | 0.0118 | 0.101 | 0.117 | 0.54 | 1.3 | Rb 39%, F 30%, Ca 16% |
| 72.7 | A | 0.0010 | 0.0148 | 0.149 | 0.151 | 0.43 | 1.6 | Rb 53%, F 25% |
| 73.6 | A | 0 | 0.0030 | 0.0212 | 0.0475 | 0.74 | 0.5 | F 34%, Rb 25%, Au 20% |
| 75.7 | A | 0.0007 | 0.0106 | 0.104 | 0.0874 | 0.44 | 0.9 | Rb 62%, Au 24% |
| 77.0 | A | 0.0001 | 0.0016 | 0.0151 | 0.0241 | 0.46 | 0.2 | Rb 64%, F 17% |
| 80.7 | A | 0.0013 | 0.0176 | 0.183 | 0.177 | 0.41 | 1.5 | F 32%, Rb 31%, Ca 18% |
| 81.3 | A | 0.0004 | 0.0031 | 0.0409 | 0.0392 | 0.30 | 0.3 | Rb 46%, F 25%, Ca 18% |
| 85.2 | A | 0.0002 | 0.0067 | 0.0543 | 0.0580 | 0.59 | 0.5 | Rb 41%, F 35%, Ca 16% |
| 86.6 | A | 0.0005 | 0.0100 | 0.0905 | 0.0968 | 0.50 | 0.7 | F 38%, Ca 28%, Rb 26% |
| 87.4 | A | 0.0009 | 0.0033 | 0.0633 | 0.0669 | 0.19 | 0.5 | Rb 31%, F 31%, Ca 22% |
| 88.4 | A | 0.0005 | 0.0016 | 0.0323 | 0.0597 | 0.17 | 0.4 | Rb 36%, F 21%, K 17% |
| 89.3 | A | 0.0002 | 0.0247 | 0.183 | 0.148 | 0.68 | 1.1 | Rb 34%, F 26%, K 18% |
| 93.8 | A | 0.0007 | 0.0171 | 0.150 | 0.141 | 0.52 | 0.9 | F 40%, Ca 23% |
| 94.6 | A | 0.0011 | 0.0056 | 0.0894 | 0.0920 | 0.23 | 0.6 | F 35%, Ca 23%, K 21% |
| 97.0 | A | 0.0004 | 0.0049 | 0.0538 | 0.0549 | 0.37 | 0.3 | F 36%, Ca 26%, Rb 25% |
| 99.1 | A | 0 | 0.0189 | 0.133 | 0.130 | 0.75 | 0.8 | F 36%, Rb 26%, Ca 20% |
| 101.1 | A | 0.0004 | 0.0060 | 0.0580 | 0.0623 | 0.45 | 0.4 | F 40%, Ca 31%, Rb 20% |
| 101.4 | A | 0 | 0.0053 | 0.0375 | 0.0450 | 0.75 | 0.3 | F 31%, Rb 31%, Ca 27% |
| 104.7 | A | 0.0004 | 0.0353 | 0.266 | 0.268 | 0.66 | 1.5 | Rb 45%, F 28%, Ca 19% |
| 106.0 | A | 0.0025 | 0.0168 | 0.229 | 0.230 | 0.28 | 1.2 | F 33%, Ca 32%, Rb 28% |
| 107.4 | A | 0.0004 | 0.0183 | 0.148 | 0.142 | 0.59 | 0.7 | Ca 41%, F 40% |
| 110.6 | A | 0.0003 | 0.0208 | 0.159 | 0.169 | 0.64 | 0.8 | F 35%, Rb 32%, Ca 28% |
| 111.3 | A | 0 | 0.0223 | 0.156 | 0.157 | 0.75 | 0.8 | Ca 42%, F 41% |
| 113.1 | A | 0.0002 | 0.0230 | 0.171 | 0.173 | 0.68 | 0.8 | F 33%, Rb 27%, Ca 27% |
| 115.0 | A | 0.0006 | 0.0076 | 0.0800 | 0.0821 | 0.40 | 0.4 | Ca 50%, F 36% |
| 118.8 | A | 0.0014 | 0.0285 | 0.264 | 0.280 | 0.48 | 1.2 | F 57%, Ca 20% |
| 120.6 | A | 0.0003 | 0.0387 | 0.284 | 0.318 | 0.69 | 1.3 | F 49%, Ca 28% |
| 122.6 | A | 0.0025 | 0.0370 | 0.373 | 0.346 | 0.42 | 1.4 | F 47%, Ca 24%, Rb 21% |
| 123.9 | A | 0.0034 | 0.0403 | 0.433 | 0.451 | 0.39 | 1.8 | F 52%, Ca 36% |
| 125.4 | A | 0.0017 | 0.0176 | 0.201 | 0.256 | 0.36 | 1.0 | F 41%, Ca 40% |
| 126.8 | A | 0.0129 | 0.0864 | 1.19 | 1.06 | 0.28 | 4.1 | F 54%, Ca 24%, Rb 15% |
| 128.8 | A | 0.0015 | 0.0325 | 0.297 | 0.317 | 0.49 | 1.2 | F 57%, Ca 23%, Rb 17% |
| 131.9 | A | 0.0017 | 0.0240 | 0.244 | 0.247 | 0.42 | 0.9 | F 51%, Rb 22%, Ca 18% |
| 134.2 | A | 0.0030 | 0.0514 | 0.494 | 0.426 | 0.45 | 1.5 | F 50%, Ca 25%, K 18% |
| 140.2 | A | 0.0001 | 0.0451 | 0.321 | 0.306 | 0.73 | 1.0 | F 52%, Ca 25% |
| 142.5 | A | 0.0012 | 0.0271 | 0.243 | 0.250 | 0.50 | 0.8 | F 50%, Ca 32% |
| 144.8 | A | 0.0006 | 0.0181 | 0.152 | 0.137 | 0.56 | 0.4 | F 49%, Ca 32% |
| 146.0 | A | 0.0003 | 0.0115 | 0.0947 | 0.123 | 0.58 | 0.4 | F 45%, Ca 28%, K 18% |
| 150.3 | A | 0.0013 | 0.0226 | 0.216 | 0.217 | 0.46 | 0.6 | F 51%, Ca 38% |
| 152.3 | A | 0.0005 | 0.0247 | 0.194 | 0.200 | 0.62 | 0.6 | Ca 52%, F 41% |
| 154.3 | A | 0.0011 | 0.0138 | 0.145 | 0.150 | 0.40 | 0.4 | F 49%, Ca 31%, Rb 16% |
| 155.8 | A | 0.0005 | 0.0208 | 0.166 | 0.182 | 0.60 | 0.5 | F 59%, Ca 27% |
| 157.8 | A | 0.0006 | 0.0049 | 0.0601 | 0.0880 | 0.32 | 0.2 | F 53%, Ca 35% |
| 161.7 | A | 0.0001 | 0.0410 | 0.290 | 0.289 | 0.74 | 0.7 | F 60%, Ca 25% |
| 163.1 | A | 0.0015 | 0.0438 | 0.375 | 0.348 | 0.54 | 0.9 | F 61%, Ca 22% |
| 165.1 | A | 0.0006 | 0.0321 | 0.250 | 0.267 | 0.63 | 0.7 | F 54%, Ca 20%, K 18% |
| 165.6 | A | 0.0005 | 0.0709 | 0.518 | 0.470 | 0.70 | 1.1 | F 65%, Ca 17% |
| 166.5 | A | 0.0011 | 0.0503 | 0.403 | 0.393 | 0.60 | 1.0 | F 65%, Ca 20% |
| 169.2 | A | 0.0026 | 0.0656 | 0.578 | 0.592 | 0.52 | 1.4 | F 63%, Ca 18% |
| 171.4 | A | 0.0004 | 0.0366 | 0.276 | 0.348 | 0.66 | 0.8 | F 73%, Ca 16% |
| 173.7 | A | 0.0022 | 0.0434 | 0.402 | 0.379 | 0.48 | 0.9 | F 65%, Ca 23% |
| 177.6 | A | 0.0004 | 0.0389 | 0.290 | 0.285 | 0.67 | 0.6 | F 73%, Ca 17% |
| 179.0 | A | 0.0003 | 0.0096 | 0.0807 | 0.0804 | 0.56 | 0.2 | F 65%, Ca 24% |
| 180.6 | A | 0.0033 | 0.0224 | 0.306 | 0.292 | 0.28 | 0.6 | F 67%, Ca 19% |
| 182.2 | A | 0.0015 | 0.0284 | 0.268 | 0.316 | 0.47 | 0.7 | F 65% |
| 183.6 | A | 0.0006 | 0.0275 | 0.219 | 0.184 | 0.60 | 0.4 | F 61%, Ca 19%, K 15% |
| 185.8 | A | 0.0012 | 0.0279 | 0.248 | 0.234 | 0.51 | 0.5 | F 70%, Ca 16% |
| 187.0 | A | 0.0003 | 0.0301 | 0.223 | 0.280 | 0.68 | 0.6 | F 70%, Ca 20% |
| 190.3 | A | 0.0069 | 0.102 | 1.03 | 0.648 | 0.43 | 1.3 | F 73%, Ca 18% |
| 191.7 | A | 0.0053 | 0.0375 | 0.501 | 0.510 | 0.29 | 1.0 | F 80% |
| 194.0 | A | 0.0012 | 0.0369 | 0.312 | 0.412 | 0.55 | 0.8 | F 75%, Ca 17% |
| 197.7 | A | 0.0003 | 0.0123 | 0.0985 | 0.137 | 0.60 | 0.2 | F 74%, Ca 17% |
| 199.6 | A | 0.0041 | 0.0271 | 0.376 | 0.418 | 0.28 | 0.7 | F 73%, Ca 23% |
| 200.8 | A | 0 | 0.0545 | 0.383 | 0.448 | 0.74 | 0.8 | F 90% |
| 205.6 | A | 0.0031 | 0.0205 | 0.285 | 0.293 | 0.28 | 0.5 | F 77%, Ca 19% |
| 208.8 | A | 0 | 0.0031 | 0.0221 | 0.0511 | 0.71 | 0.1 | F 77%, Ca 17% |
| 210.2 | A | 0.0002 | 0.0119 | 0.0939 | 0.100 | 0.61 | 0.2 | F 86% |
| 212.7 | A | 0.0071 | 0.0618 | 0.752 | 0.773 | 0.33 | 1.2 | F 84% |
| 213.4 | A | 0.0023 | 0.0152 | 0.208 | 0.253 | 0.28 | 0.4 | F 72%, Ca 19% |
| 218.1 | A | 0.0008 | 0.0095 | 0.102 | 0.206 | 0.39 | 0.3 | F 75% |
| 219.0 | A | 0.0006 | 0.0635 | 0.474 | 0.339 | 0.67 | 0.5 | F 67%, Ca 24% |
| 221.6 | A | 0.0060 | 0.0487 | 0.612 | 0.570 | 0.31 | 0.9 | F 82% |
| 224.2 | A | 0 | 0.0349 | 0.244 | 0.242 | 0.75 | 0.4 | F 77% |
| 225.7 | A | 0.0016 | 0.0130 | 0.164 | 0.169 | 0.31 | 0.2 | F 80% |
| 231.9 | A | 0.0013 | 0.0152 | 0.163 | 0.229 | 0.39 | 0.3 | F 83% |
| 236.3 | A | 0.0110 | 0.0526 | 0.865 | 0.760 | 0.22 | 1.0 | F 80% |
| 239.9 | A | 0.0006 | 0.0673 | 0.499 | 0.552 | 0.68 | 0.7 | F 74% |
| 241.6 | A | 0.0005 | 0.0723 | 0.528 | 0.461 | 0.70 | 0.6 | F 66%, Ca 24% |
| 243.3 | A | 0.0050 | 0.0514 | 0.586 | 0.618 | 0.36 | 0.8 | F 81%, Ca 15% |
| 245.2 | A | 0.0013 | 0.0488 | 0.402 | 0.376 | 0.57 | 0.5 | F 86% |
| 248.8 | A | 0.0074 | 0.0281 | 0.528 | 0.439 | 0.19 | 0.6 | F 85% |
| 249.4 | A | 0.0154 | 0.0339 | 0.931 | 0.563 | 0.12 | 0.7 | F 70%, Ca 26% |
| 250.0 | A | 0.0006 | 0.0132 | 0.121 | 0.268 | 0.49 | 0.3 | F 86% |
| 255.1 | A | 0.0025 | 0.0203 | 0.256 | 0.379 | 0.31 | 0.5 | F 73%, Ca 25% |
| 255.8 | A | 0.0026 | 0.0472 | 0.447 | 0.403 | 0.46 | 0.5 | F 79%, Ca 17% |
| 259.0 | A | 0.0005 | 0.0961 | 0.697 | 0.453 | 0.71 | 0.5 | F 80%, Ca 17% |
| 259.4 | A | 0 | 0.0066 | 0.0476 | 0.270 | 0.71 | 0.3 | F 74%, Ca 23% |
| 261.9 | A | 0.0012 | 0.0767 | 0.590 | 0.589 | 0.64 | 0.7 | F 79%, Ca 18% |
| 265.2 | A | 0.0041 | 0.127 | 1.07 | 1.07 | 0.55 | 1.2 | F 74%, Ca 25% |
| 266.7 | A | 0.0038 | 0.0545 | 0.553 | 0.582 | 0.42 | 0.7 | F 72%, Ca 25% |
| 269.3 | A | 0.0051 | 0.0667 | 0.697 | 0.537 | 0.40 | 0.6 | F 77%, Ca 21% |
| 270.9 | A | 0.0109 | 0.101 | 1.20 | 0.853 | 0.34 | 0.9 | F 75%, Ca 22% |
| 271.7 | A | 0.0016 | 0.0371 | 0.332 | 0.349 | 0.50 | 0.4 | F 88% |
| 272.7 | A | 0.0002 | 0.0124 | 0.0980 | 0.473 | 0.61 | 0.5 | F 77%, Ca 18% |
| 273.7 | A | 0.0002 | 0.126 | 0.890 | 0.824 | 0.74 | 0.9 | F 94% |
| 274.9 | A | 0.0024 | 0.0275 | 0.301 | 0.576 | 0.38 | 0.6 | F 69%, Ca 30% |
| 279.8 | A | 0.0081 | 0.0996 | 1.06 | 0.880 | 0.39 | 0.9 | F 82%, Ca 16% |
| 281.5 | A | 0.0001 | 0.0335 | 0.241 | 0.333 | 0.72 | 0.3 | F 85% |
| 283.0 | A | 0.0031 | 0.0718 | 0.644 | 0.613 | 0.50 | 0.6 | F 85% |
| 284.7 | A | 0 | 0.0472 | 0.330 | 0.323 | 0.75 | 0.3 | F 86% |
| 286.0 | A | 0.0015 | 0.0687 | 0.546 | 0.423 | 0.61 | 0.4 | F 85% |
| 288.7 | A | 0.0017 | 0.0222 | 0.233 | 0.247 | 0.40 | 0.2 | F 83%, Ca 17% |
| 293.6 | A | 0.0050 | 0.0933 | 0.876 | 0.783 | 0.47 | 0.8 | F 64%, Ca 35% |
| 297.1 | A | 0.0001 | 0.0419 | 0.300 | 0.687 | 0.72 | 0.7 | F 73%, Ca 26% |
| 298.5 | A | 0.0053 | 0.262 | 2.07 | 1.69 | 0.61 | 1.6 | F 73%, Ca 25% |
| 301.3 | A | 0.0020 | 0.153 | 1.16 | 1.08 | 0.65 | 1.0 | F 78%, Ca 21% |
| 302.8 | A | 0.0030 | 0.110 | 0.905 | 0.913 | 0.57 | 0.8 | F 81%, Ca 18% |
| 304.0 | A | 0.0007 | 0.0217 | 0.181 | 0.276 | 0.56 | 0.3 | F 72%, Ca 27% |
| 304.5 | A | 0.0016 | 0.0220 | 0.226 | 0.223 | 0.41 | 0.2 | F 78%, Ca 22% |
| 306.6 | A | 0.0010 | 0.0402 | 0.327 | 0.416 | 0.58 | 0.4 | F 74%, Ca 25% |
| 309.0 | A | 0.0014 | 0.0574 | 0.466 | 0.404 | 0.59 | 0.4 | F 72%, Ca 27% |
| 312.0 | A | 0 | 0.0388 | 0.272 | 0.336 | 0.75 | 0.3 | F 72%, Ca 26% |
| 315.4 | A | 0.0041 | 0.0540 | 0.561 | 0.550 | 0.41 | 0.5 | F 77%, Ca 23% |
| 319.4 | A | 0.0001 | 0.0199 | 0.145 | 0.264 | 0.70 | 0.2 | F 62%, Ca 37% |
| 321.6 | A | 0.0001 | 0.0359 | 0.256 | 1.06 | 0.73 | 0.9 | F 64%, Ca 35% |
| 323.4 | A | 0.0323 | 0.363 | 3.99 | 2.46 | 0.37 | 2.1 | F 78%, Ca 22% |
| 324.9 | A | 0.0207 | 0.374 | 3.55 | 3.04 | 0.46 | 2.5 | F 73%, Ca 26% |
| 326.7 | A | 0.0002 | 0.0241 | 0.179 | 0.504 | 0.68 | 0.4 | F 71%, Ca 28% |
| 328.0 | A | 0 | 0.135 | 0.945 | 0.942 | 0.75 | 0.8 | F 90% |
| 329.4 | A | 0.0013 | 0.0442 | 0.370 | 0.756 | 0.56 | 0.6 | F 71%, Ca 29% |
| 332.9 | A | 0.0027 | 0.0500 | 0.471 | 0.564 | 0.47 | 0.5 | F 66%, Ca 34% |
| 333.7 | A | 0.0007 | 0.0469 | 0.362 | 0.534 | 0.64 | 0.4 | F 69%, Ca 31% |
| 334.2 | A | 0 | 0.0627 | 0.440 | 0.469 | 0.75 | 0.4 | F 79%, Ca 21% |
| 335.4 | A | 0.0068 | 0.0881 | 0.925 | 0.898 | 0.40 | 0.7 | F 88% |
| 341.2 | A | 0.0005 | 0.182 | 1.30 | 1.42 | 0.73 | 1.1 | F 89% |
| 342.9 | A | 0.0001 | 0.396 | 2.77 | 2.19 | 0.75 | 1.7 | F 91% |
| 351.2 | A | 0.0035 | 0.0499 | 0.507 | 0.373 | 0.42 | 0.3 | F 68%, Ca 32% |
| 352.7 | A | 0.0051 | 0.0750 | 0.755 | 0.682 | 0.42 | 0.5 | F 77%, Ca 21% |
| 354.1 | A | 0.0003 | 0.0694 | 0.500 | 0.699 | 0.71 | 0.5 | F 72%, Ca 27% |
| 357.2 | A | 0.0122 | 0.0734 | 1.06 | 0.957 | 0.26 | 0.7 | F 66%, Ca 33% |
| 358.7 | A | 0.0001 | 0.0842 | 0.594 | 0.574 | 0.74 | 0.4 | F 72%, Ca 28% |
| 361.5 | A | 0.0005 | 0.0693 | 0.506 | 0.604 | 0.70 | 0.4 | F 76%, Ca 24% |
| 362.4 | A | 0 | 0.0552 | 0.387 | 0.565 | 0.75 | 0.4 | F 77%, Ca 23% |
| 363.7 | A | 0.0358 | 0.0596 | 2.03 | 1.73 | 0.10 | 1.2 | F 73%, Ca 26% |
| 369.7 | A | 0.0001 | 0.0164 | 0.119 | 0.172 | 0.71 | 0.1 | F 65%, Ca 35% |
| 372.3 | A | 0.0001 | 0.126 | 0.889 | 0.637 | 0.74 | 0.4 | F 63%, Ca 35% |
| 378.2 | A | 0.0003 | 0.0996 | 0.712 | 0.774 | 0.72 | 0.5 | F 76%, Ca 23% |
| 384.6 | A | 0.0004 | 0.0157 | 0.127 | 0.266 | 0.59 | 0.2 | F 81%, Ca 18% |
| 396.2 | A | 0.0003 | 0.0209 | 0.161 | 0.155 | 0.63 | 0.1 | F 86% |
| 397.9 | A | 0.0027 | 0.0069 | 0.170 | 0.164 | 0.14 | 0.1 | F 69%, Ca 31% |
| 398.8 | A | 0.0015 | 0.0268 | 0.257 | 0.271 | 0.46 | 0.2 | F 80%, Ca 20% |
| 401.7 | A | 0.0055 | 0.0304 | 0.461 | 0.376 | 0.25 | 0.2 | F 82%, Ca 16% |
| 411.2 | A | 0.0131 | 0.0043 | 0.620 | 0.324 | 0.02 | 0.2 | F 74%, Ca 25% |
| 423.2 | A | 0.0001 | 0.108 | 0.759 | 0.801 | 0.74 | 0.5 | F 67%, Ca 32% |
| 428.4 | A | 0.0003 | 0.0512 | 0.373 | 0.305 | 0.70 | 0.2 | F 65%, Ca 35% |
| 430.3 | A | 0 | 0.0237 | 0.167 | 0.208 | 0.74 | 0.1 | F 66%, Ca 34% |
| 436.7 | A | 0 | 0.0039 | 0.0290 | 0.138 | 0.69 | 0.1 | F 65%, Ca 34% |
| 446.1 | A | 0.0001 | 0.0034 | 0.0291 | 0.162 | 0.55 | 0.1 | F 62%, Ca 37% |
| 463.1 | A | 0.0108 | 0.0182 | 0.615 | 0.538 | 0.10 | 0.3 | F 98%; stretches Au–F symmetrically |
| 475.4 | A | 0.0386 | 0.0280 | 1.93 | 1.74 | 0.05 | 0.8 | F 98%; stretches Au–F symmetrically |
| 493.3 | A | 0.823 | 1.23 | 45.6 | 46.2 | 0.09 | 21.3 | F 98%; stretches Au–F symmetrically |
| 500.0 | A | 0.942 | 1.33 | 51.7 | 50.7 | 0.08 | 23.0 | F 99%; stretches Au–F symmetrically |
| 513.0 | A | 0.0313 | 0.153 | 2.48 | 2.49 | 0.23 | 1.1 | F 85%; stretches Au–F out of phase |
| 518.8 | A | 0.0023 | 0.0411 | 0.392 | 0.408 | 0.46 | 0.2 | F 85%; stretches Au–F out of phase |
| 529.5 | A | 0.0001 | 0.0131 | 0.0951 | 0.0851 | 0.71 | 0.0 | F 84%; stretches Au–F out of phase |
| 544.6 | A | 0.0008 | 0.0013 | 0.0437 | 0.0408 | 0.10 | 0.0 | F 85%; stretches Au–F out of phase |

The Raman tensors are static ones, which hold for a laser well below the crystal's electronic transitions. On its k-mesh, r²SCAN+rVV10 gives a gap of 2.91 eV and a smallest direct gap of 3.48 eV. The r²SCAN run for the field gives a gap of 3.00 eV on its own mesh. The laser's 2.33 eV is 0.58 eV below the smallest calculated gap, where the approach to resonance can already strengthen some lines more than others.

These gaps are only a guide to where absorption starts, since semilocal functionals tend to make gaps too small, a k-mesh can miss the band edges, and excitons are left out. The modes' frequencies and symmetries don't depend on the laser, but the strengths are those of scattering far from resonance, and a spectrum measured with this laser may have different ones.

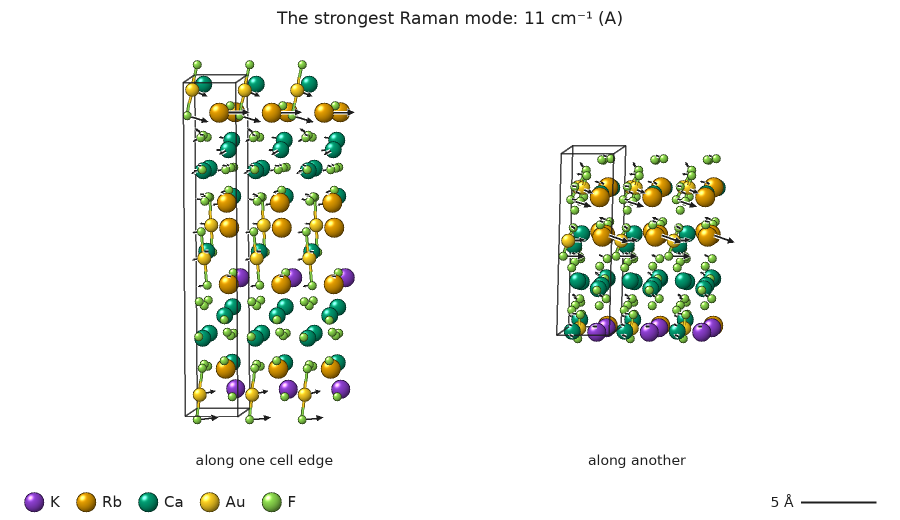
The strongest Raman mode of ordering F1-10 (P1), at 11 cm⁻¹ (A). Its kinetic energy and motion: Au 42%, Rb 34%, F 18%. The arrows give the atoms' displacements, much enlarged and seen along two edges of the cell. Those under 15% of the largest are left out.

With each line a Lorentzian of 6 cm⁻¹, an assumed width, the spectrum's peaks are as follows, in % of the tallest.

| cm⁻¹ | Height |
| --- | --- |
| 11 | 100.0 |
| 26 | 32.5 |
| 32 | 32.9 |
| 38 | 27.9 |
| 50 | 19.4 |
| 64 | 7.0 |
| 80 | 4.2 |
| 88 | 4.4 |
| 94 | 3.7 |
| 106 | 4.9 |
| 111 | 4.4 |
| 126 | 8.6 |
| 141 | 3.0 |
| 153 | 2.6 |
| 166 | 4.8 |
| 182 | 3.0 |
| 191 | 3.5 |
| 200 | 2.6 |
| 213 | 2.5 |
| 220 | 2.2 |
| 242 | 2.8 |
| 249 | 2.7 |
| 266 | 3.4 |
| 272 | 3.9 |
| 280 | 2.7 |
| 299 | 3.7 |
| 324 | 6.0 |
| 334 | 3.2 |
| 342 | 3.3 |
| 354 | 2.1 |
| 358 | 2.3 |
| 363 | 2.5 |
| 372 | 1.0 |
| 378 | 0.9 |
| 399 | 0.6 |
| 411 | 0.4 |
| 424 | 0.7 |
| 428 | 0.5 |
| 436 | 0.3 |
| 446 | 0.3 |
| 464 | 0.7 |
| 476 | 1.8 |
| 494 | 24.9 |
| 500 | 26.2 |

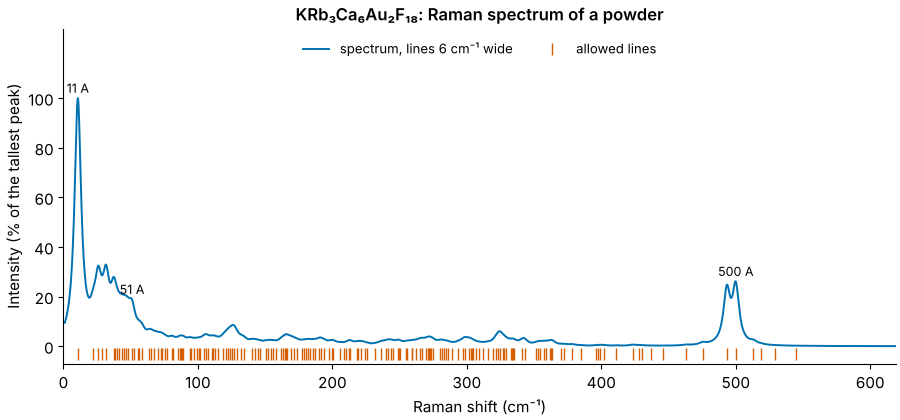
The Stokes Raman spectrum of a powder of ordering F1-10 (P1), for a laser at 532 nm and 300 K, with resonance left out, with an assumed width of 6 cm⁻¹. The ticks mark every real line that symmetry allows.

#### Error bars

Strong modes were repeated from a mesh of 8×3×2, which returned:

| cm⁻¹ | Symmetry | Q | At +Q | At −Q |
| --- | --- | --- | --- | --- |
| 500.0 | A | 0.2023 | 2.514128 2.361831 2.338614 -0.005836 -0.000447 -0.002565 | 2.510366 2.358279 2.330447 -0.004028 0.000829 -0.003241 |
| 342.9 | A | 0.1956 | 2.512102 2.360056 2.334293 -0.003987 0.000251 -0.002907 | 2.512095 2.359819 2.334407 -0.005827 0.000183 -0.002920 |

For the mode at 500 cm⁻¹ (A), the tensor above, which is averaged over the symmetry, has a summed square of 3.711 Å⁴/amu. Times (8πQ/V)², with V = 964.40 Å³, that is 0.0001032 for the change in ε∞. The repeat gives 0.0001042, which differs by 1%, rounded up. For the mode at 343 cm⁻¹ (A), the tensor above, which is averaged over the symmetry, has a summed square of 0.264 Å⁴/amu. Times (8πQ/V)², with V = 964.40 Å³, that is 6.858e-06 for the change in ε∞. The repeat gives 6.85e-06, which differs by 1%, rounded up. The areas are uncertain by about as much.

The error bars are numerical, and rounded up. They leave out the functional's own error, which is usually the larger, and all effects of temperature.

### The polymorph's average

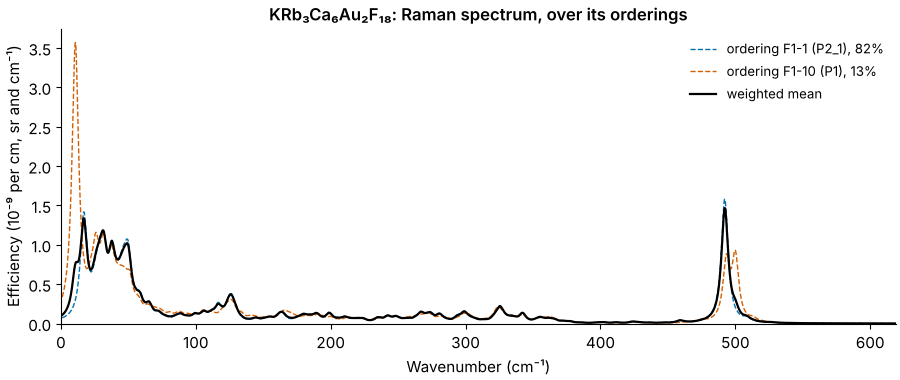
The Raman spectrum of each ordering that was calculated, with the share of the polymorph that it stands for at 300 K, and their mean, weighted by those shares alone. Real disorder would also widen the lines.


```
Our DFT code, r²SCAN, the Raman tensors by third-order perturbation theory: 60 atoms (P2_1 at rest), 5×2×1 k-points, 500 eV, 38 s on one NVIDIA H100 GPU
Our DFT code, r²SCAN, the Raman tensors by third-order perturbation theory: 60 atoms (P1 at rest), 5×2×1 k-points, 500 eV, 14.4 min on one NVIDIA GB200 GPU
Our DFT code, r²SCAN, ε∞ of a frozen mode: 60 atoms (P1 at rest), 5×2×1 k-points, 500 eV, 70 s (median of 354 runs) on one NVIDIA GB200 GPU
Our DFT code, r²SCAN, ε∞ of a frozen mode, from a finer mesh: 60 atoms (P1 at rest), 8×3×2 k-points, 500 eV, 4.8 min (median of 4 runs) on one NVIDIA GB200 GPU
```

### Limits

The polarisability is the static one. Widths are assumed, and overtones and longitudinal lines are left out.

## The vibrations under pressure: polymorph F1 of KRb3Ca6Au2F18

### Ordering F1-1 (P2_1)

It stands for 82% of the polymorph at 300 K. Its modes are its own, so what follows isn't averaged with other orderings.

The modes are from r²SCAN+rVV10, in our DFT code.

Pressure shortens bonds and usually raises their frequencies, and a mode that falls instead may point to a coming distortion. The elastic constants and the atoms' shifts under strain, from strained cells, gave the cell and the atoms for a small pressure of each sign. Each of those cells then had its force constants calculated as the relaxed one had, by displacements of 0.015 Å in r²SCAN+rVV10, in our DFT code.

### The squeezed cell

Its vectors, as rows in Å, are:

```
 -3.5202    0.0000   -0.0042
  0.2814    0.0000  -12.1186
  0.0000  -22.3103    0.0000
```

It returned this stress in GPa, positive in tension:

```
-0.6577   0.0000  -0.0007
 0.0000  -0.6585   0.0000
-0.0007   0.0000  -0.6570
```

So its pressure is +0.6583 GPa from the relaxed cell's -0.0006, at a volume -1.20% from it. The largest force left on an atom is 1.8 meV/Å. Its displaced cells returned these forces in eV/Å, with the shifts in Å:

```
at rest
F1 -0.00008 0.00003 0.00096
F2 -0.00059 -0.00108 0.00064
F3 -0.00018 0.00012 0.00041
F4 -0.00006 -0.00002 -0.00034
F5 -0.00013 -0.00072 -0.00051
F6 -0.00011 -0.00045 -0.00054
F7 -0.00026 0.00042 -0.00024
F8 0.00005 0.00059 0.00077
F9 -0.00016 0.00072 0.00079
F10 -0.00035 0.00170 -0.00056
F11 0.00009 0.00019 -0.00010
F12 0.00023 -0.00005 0.00052
F13 -0.00009 0.00080 0.00041
F14 -0.00027 0.00138 0.00114
F15 -0.00042 -0.00060 -0.00065
F16 0.00025 0.00002 -0.00061
F17 -0.00025 -0.00025 0.00025
F18 -0.00015 -0.00031 0.00068
F19 0.00059 -0.00108 -0.00064
F20 0.00008 0.00003 -0.00096
F21 0.00011 -0.00045 0.00054
F22 0.00015 -0.00031 -0.00068
F23 -0.00005 0.00059 -0.00077
F24 0.00018 0.00012 -0.00041
F25 0.00026 0.00042 0.00024
F26 0.00013 -0.00072 0.00051
F27 0.00009 0.00080 -0.00041
F28 0.00035 0.00170 0.00056
F29 -0.00025 0.00002 0.00061
F30 -0.00023 -0.00005 -0.00052
F31 0.00016 0.00072 -0.00079
F32 0.00027 0.00138 -0.00114
F33 0.00042 -0.00060 0.00065
F34 -0.00009 0.00019 0.00010
F35 0.00025 -0.00025 -0.00025
F36 0.00006 -0.00002 0.00034
K1 0.00053 0.00083 -0.00009
K2 -0.00053 0.00083 0.00009
Ca1 0.00078 -0.00061 -0.00138
Ca2 -0.00021 0.00035 0.00056
Ca3 0.00003 -0.00103 0.00083
Ca4 0.00027 -0.00070 0.00004
Ca5 0.00010 -0.00033 -0.00090
Ca6 0.00004 0.00077 -0.00033
Ca7 -0.00078 -0.00061 0.00138
Ca8 -0.00003 -0.00103 -0.00083
Ca9 0.00021 0.00035 -0.00056
Ca10 -0.00027 -0.00070 -0.00004
Ca11 -0.00010 -0.00033 0.00090
Ca12 -0.00004 0.00077 0.00033
Rb1 -0.00006 -0.00036 -0.00034
Rb2 0.00031 0.00030 -0.00008
Rb3 0.00029 -0.00018 0.00052
Rb4 0.00006 -0.00036 0.00034
Rb5 -0.00031 0.00030 0.00008
Rb6 -0.00029 -0.00018 -0.00052
Au1 0.00001 -0.00103 0.00081
Au2 0.00014 -0.00050 0.00023
Au3 -0.00014 -0.00050 -0.00023
Au4 -0.00001 -0.00103 -0.00081

F1 moved by -0.01500 0.00000 -0.00002
F1 0.04132 0.00367 0.00151
F2 -0.00093 -0.00107 0.00074
F3 -0.00034 0.00014 0.00038
F4 -0.00007 -0.00003 -0.00034
F5 -0.00013 -0.00073 -0.00050
F6 -0.00015 -0.00045 -0.00056
F7 -0.00026 0.00041 -0.00024
F8 0.00005 0.00057 0.00076
F9 -0.00016 0.00072 0.00080
F10 -0.00126 0.00168 -0.00044
F11 0.00010 0.00018 -0.00011
F12 0.00022 -0.00007 0.00053
F13 -0.00004 0.00077 0.00042
F14 -0.00027 0.00137 0.00114
F15 -0.00041 -0.00058 -0.00064
F16 0.00025 0.00001 -0.00061
F17 -0.00326 -0.00019 0.00041
F18 -0.00015 -0.00032 0.00068
F19 0.00059 -0.00110 -0.00064
F20 0.00008 0.00002 -0.00096
F21 0.00011 -0.00047 0.00054
F22 0.00014 -0.00029 -0.00067
F23 -0.00004 0.00062 -0.00079
F24 0.00018 0.00012 -0.00041
F25 -0.00255 0.00041 0.00038
F26 0.00056 -0.00086 0.00049
F27 0.00010 0.00080 -0.00042
F28 0.00035 0.00169 0.00056
F29 -0.00025 0.00001 0.00064
F30 -0.00023 -0.00007 -0.00054
F31 0.00016 0.00069 -0.00080
F32 0.00015 0.00148 -0.00126
F33 0.00042 -0.00062 0.00064
F34 -0.00009 0.00019 0.00010
F35 0.00025 -0.00027 -0.00025
F36 -0.00004 -0.00001 0.00040
K1 0.00051 0.00082 -0.00008
K2 -0.00053 0.00084 0.00009
Ca1 0.00076 -0.00060 -0.00143
Ca2 -0.00022 0.00036 0.00056
Ca3 0.00007 -0.00098 0.00086
Ca4 0.00027 -0.00067 0.00004
Ca5 -0.00152 -0.00032 -0.00160
Ca6 0.00010 0.00078 -0.00031
Ca7 -0.00079 -0.00058 0.00140
Ca8 -0.00002 -0.00104 -0.00082
Ca9 0.00022 0.00042 -0.00059
Ca10 -0.00022 -0.00073 -0.00011
Ca11 -0.00010 -0.00031 0.00090
Ca12 -0.00005 0.00079 0.00031
Rb1 -0.00006 -0.00035 -0.00034
Rb2 0.00031 0.00032 -0.00008
Rb3 -0.01569 -0.00187 0.00114
Rb4 -0.01674 -0.00233 -0.00059
Rb5 -0.00033 0.00030 0.00014
Rb6 -0.00029 -0.00016 -0.00051
Au1 -0.00005 -0.00111 0.00084
Au2 0.00014 -0.00048 0.00023
Au3 -0.00016 -0.00053 -0.00021
Au4 -0.00001 -0.00101 -0.00080

F1 moved by 0.01500 0.00000 0.00002
F1 -0.04148 -0.00371 0.00164
F2 -0.00026 -0.00109 0.00044
F3 -0.00002 0.00009 0.00048
F4 -0.00007 -0.00002 -0.00034
F5 -0.00013 -0.00071 -0.00051
F6 -0.00009 -0.00046 -0.00054
F7 -0.00026 0.00044 -0.00024
F8 0.00005 0.00062 0.00077
F9 -0.00016 0.00072 0.00077
F10 0.00057 0.00172 -0.00072
F11 0.00009 0.00020 -0.00008
F12 0.00023 -0.00003 0.00051
F13 -0.00013 0.00086 0.00041
F14 -0.00027 0.00140 0.00115
F15 -0.00044 -0.00064 -0.00067
F16 0.00025 0.00002 -0.00061
F17 0.00277 -0.00030 0.00020
F18 -0.00015 -0.00029 0.00069
F19 0.00059 -0.00107 -0.00063
F20 0.00008 0.00004 -0.00096
F21 0.00011 -0.00044 0.00053
F22 0.00017 -0.00031 -0.00070
F23 -0.00005 0.00058 -0.00075
F24 0.00018 0.00013 -0.00042
F25 0.00308 0.00040 0.00021
F26 -0.00030 -0.00064 0.00052
F27 0.00010 0.00081 -0.00040
F28 0.00035 0.00172 0.00057
F29 -0.00025 0.00004 0.00060
F30 -0.00023 -0.00003 -0.00051
F31 0.00016 0.00075 -0.00079
F32 0.00038 0.00130 -0.00104
F33 0.00042 -0.00058 0.00065
F34 -0.00009 0.00019 0.00009
F35 0.00025 -0.00024 -0.00025
F36 0.00017 -0.00002 0.00030
K1 0.00055 0.00085 -0.00008
K2 -0.00053 0.00081 0.00009
Ca1 0.00080 -0.00063 -0.00129
Ca2 -0.00022 0.00034 0.00058
Ca3 0.00000 -0.00109 0.00080
Ca4 0.00027 -0.00072 0.00003
Ca5 0.00172 -0.00031 -0.00070
Ca6 -0.00004 0.00080 -0.00038
Ca7 -0.00078 -0.00064 0.00137
Ca8 -0.00002 -0.00104 -0.00082
Ca9 0.00020 0.00029 -0.00055
Ca10 -0.00031 -0.00070 0.00001
Ca11 -0.00010 -0.00035 0.00090
Ca12 -0.00005 0.00074 0.00033
Rb1 -0.00006 -0.00038 -0.00034
Rb2 0.00031 0.00028 -0.00007
Rb3 0.01629 0.00253 -0.00053
Rb4 0.01686 0.00070 0.00080
Rb5 -0.00028 0.00030 0.00004
Rb6 -0.00029 -0.00019 -0.00052
Au1 0.00008 -0.00095 0.00078
Au2 0.00014 -0.00053 0.00022
Au3 -0.00013 -0.00051 -0.00023
Au4 -0.00001 -0.00105 -0.00082

F1 moved by 0.00035 0.00000 -0.01500
F1 -0.00127 -0.00511 0.10823
F2 -0.00105 0.00225 -0.01310
F3 -0.00014 -0.00075 0.00564
F4 -0.00007 -0.00034 -0.00039
F5 -0.00014 -0.00092 -0.00104
F6 -0.00007 -0.00312 -0.00175
F7 -0.00026 0.00030 -0.00017
F8 0.00003 0.00095 0.00091
F9 -0.00002 0.00041 -0.00114
F10 -0.00029 0.00395 -0.00340
F11 0.00010 -0.00052 0.00127
F12 0.00019 0.00083 -0.00047
F13 -0.00008 0.00233 0.00093
F14 -0.00027 0.00144 0.00105
F15 -0.00017 0.00073 -0.00321
F16 0.00025 -0.00138 -0.00112
F17 -0.00001 -0.01158 -0.00357
F18 -0.00015 -0.00036 0.00108
F19 0.00059 -0.00103 -0.00052
F20 0.00008 0.00004 -0.00099
F21 0.00010 -0.00040 0.00087
F22 0.00015 0.00132 -0.00179
F23 -0.00002 0.00119 -0.00222
F24 0.00018 0.00047 -0.00040
F25 0.00039 0.01252 -0.00128
F26 0.00018 -0.00392 0.00067
F27 0.00010 0.00093 -0.00121
F28 0.00034 0.00161 0.00027
F29 -0.00024 0.00064 0.00186
F30 -0.00025 -0.00070 -0.00087
F31 0.00015 0.00023 -0.00068
F32 0.00058 0.00133 -0.00487
F33 0.00044 -0.00071 0.00063
F34 -0.00009 0.00118 -0.00012
F35 0.00025 -0.00015 -0.00018
F36 0.00007 0.00051 0.00511
K1 0.00035 0.00234 0.00437
K2 -0.00052 0.00090 -0.00006
Ca1 0.00078 -0.00305 0.00205
Ca2 -0.00022 0.00135 0.00249
Ca3 0.00003 -0.00221 -0.00142
Ca4 0.00026 0.00003 -0.00044
Ca5 0.00095 0.00425 -0.07500
Ca6 -0.00002 0.00872 -0.00292
Ca7 -0.00078 -0.00005 0.00203
Ca8 -0.00002 -0.00226 0.00052
Ca9 0.00020 0.00176 -0.00227
Ca10 -0.00029 -0.00762 -0.00304
Ca11 -0.00010 -0.00033 0.00075
Ca12 -0.00005 0.00018 -0.00019
Rb1 -0.00006 -0.00029 -0.00018
Rb2 0.00031 -0.00007 0.00015
Rb3 0.00152 0.00738 -0.00823
Rb4 -0.00034 -0.00635 -0.00949
Rb5 -0.00030 0.00147 0.00229
Rb6 -0.00029 -0.00025 -0.00036
Au1 -0.00054 -0.00354 0.00244
Au2 0.00016 -0.00068 0.00009
Au3 -0.00060 -0.00484 0.00322
Au4 -0.00002 -0.00098 -0.00080

F1 moved by -0.00035 0.00000 0.01500
F1 0.00104 0.00577 -0.11360
F2 -0.00011 -0.00444 0.01462
F3 -0.00021 0.00096 -0.00487
F4 -0.00006 0.00029 -0.00029
F5 -0.00013 -0.00051 0.00003
F6 -0.00017 0.00227 0.00064
F7 -0.00026 0.00055 -0.00030
F8 0.00006 0.00023 0.00062
F9 -0.00030 0.00105 0.00274
F10 -0.00040 -0.00055 0.00234
F11 0.00009 0.00089 -0.00148
F12 0.00026 -0.00094 0.00154
F13 -0.00008 -0.00074 -0.00009
F14 -0.00027 0.00132 0.00124
F15 -0.00068 -0.00190 0.00193
F16 0.00025 0.00143 -0.00011
F17 -0.00049 0.01125 0.00400
F18 -0.00015 -0.00026 0.00029
F19 0.00060 -0.00114 -0.00075
F20 0.00008 0.00002 -0.00093
F21 0.00011 -0.00050 0.00020
F22 0.00016 -0.00197 0.00040
F23 -0.00007 -0.00004 0.00070
F24 0.00018 -0.00024 -0.00043
F25 0.00013 -0.01183 0.00165
F26 0.00008 0.00253 0.00036
F27 0.00009 0.00066 0.00040
F28 0.00035 0.00180 0.00086
F29 -0.00027 -0.00059 -0.00065
F30 -0.00021 0.00060 -0.00017
F31 0.00017 0.00122 -0.00090
F32 -0.00004 0.00137 0.00263
F33 0.00041 -0.00049 0.00067
F34 -0.00010 -0.00081 0.00031
F35 0.00025 -0.00036 -0.00031
F36 0.00006 -0.00053 -0.00448
K1 0.00071 -0.00074 -0.00457
K2 -0.00054 0.00075 0.00023
Ca1 0.00078 0.00182 -0.00488
Ca2 -0.00021 -0.00067 -0.00137
Ca3 0.00005 0.00018 0.00311
Ca4 0.00027 -0.00142 0.00052
Ca5 -0.00074 -0.00550 0.08032
Ca6 0.00009 -0.00723 0.00234
Ca7 -0.00079 -0.00117 0.00071
Ca8 -0.00002 0.00022 -0.00216
Ca9 0.00023 -0.00109 0.00114
Ca10 -0.00024 0.00627 0.00305
Ca11 -0.00009 -0.00033 0.00106
Ca12 -0.00005 0.00137 0.00085
Rb1 -0.00007 -0.00043 -0.00050
Rb2 0.00031 0.00068 -0.00031
Rb3 -0.00091 -0.00754 0.00929
Rb4 0.00048 0.00540 0.01019
Rb5 -0.00031 -0.00086 -0.00217
Rb6 -0.00029 -0.00010 -0.00067
Au1 0.00056 0.00149 -0.00081
Au2 0.00012 -0.00032 0.00037
Au3 0.00033 0.00393 -0.00371
Au4 0.00000 -0.00107 -0.00082

F1 moved by 0.00000 -0.01500 0.00000
F1 0.00360 0.06207 -0.00361
F2 -0.00045 0.00130 0.00087
F3 -0.00015 -0.00474 -0.00313
F4 -0.00007 -0.00116 -0.00067
F5 -0.00013 -0.00175 -0.00055
F6 -0.00005 0.00019 -0.00287
F7 -0.00026 -0.00136 -0.00024
F8 0.00012 -0.00206 0.00079
F9 -0.00017 0.00133 0.00130
F10 -0.00050 0.00007 0.00607
F11 0.00010 -0.00216 -0.00082
F12 0.00026 -0.00128 0.00148
F13 -0.00009 -0.00160 0.00134
F14 -0.00015 -0.00006 0.00083
F15 -0.00004 0.00326 -0.00083
F16 0.00026 -0.00121 -0.00151
F17 -0.00025 0.00502 -0.00687
F18 -0.00014 -0.00230 0.00049
F19 0.00064 -0.00263 -0.00106
F20 0.00009 -0.00134 -0.00096
F21 0.00012 -0.00216 0.00063
F22 0.00018 -0.00035 0.00199
F23 0.00001 0.00189 -0.00124
F24 0.00018 -0.00111 -0.00007
F25 0.00026 0.00347 0.00771
F26 0.00020 -0.00521 -0.00084
F27 0.00010 0.00008 -0.00036
F28 0.00032 0.00030 0.00025
F29 -0.00026 -0.00253 0.00134
F30 -0.00026 -0.00152 -0.00154
F31 0.00015 -0.00155 -0.00147
F32 0.00074 0.00619 -0.00704
F33 0.00067 -0.00264 0.00018
F34 -0.00010 -0.00108 0.00091
F35 0.00024 -0.00222 -0.00018
F36 0.00006 -0.00486 0.00339
K1 0.00050 -0.00160 0.00078
K2 -0.00053 0.00273 0.00020
Ca1 0.00058 0.00009 -0.00678
Ca2 -0.00020 0.00136 0.00094
Ca3 0.00006 0.00491 0.00033
Ca4 0.00026 0.00243 0.00086
Ca5 0.00004 -0.01927 0.00307
Ca6 0.00003 0.00286 0.00587
Ca7 -0.00084 0.00244 0.00233
Ca8 -0.00002 0.00023 -0.00188
Ca9 0.00020 0.00581 0.00025
Ca10 -0.00028 0.00288 -0.00573
Ca11 -0.00009 0.00248 0.00104
Ca12 -0.00002 0.00427 -0.00054
Rb1 -0.00006 0.00109 -0.00033
Rb2 0.00030 0.00188 -0.00034
Rb3 -0.00170 -0.02358 0.00630
Rb4 -0.00148 -0.02153 -0.00680
Rb5 -0.00032 0.00058 0.00267
Rb6 -0.00031 0.00129 -0.00053
Au1 -0.00076 -0.00749 0.00385
Au2 -0.00004 0.00189 0.00073
Au3 -0.00030 -0.00300 -0.00005
Au4 -0.00026 0.00094 0.00001

F1 moved by 0.00000 0.01500 0.00000
F1 -0.00379 -0.06224 0.00708
F2 -0.00074 -0.00346 0.00031
F3 -0.00021 0.00502 0.00400
F4 -0.00006 0.00111 -0.00001
F5 -0.00013 0.00031 -0.00046
F6 -0.00019 -0.00110 0.00177
F7 -0.00027 0.00220 -0.00023
F8 -0.00003 0.00325 0.00074
F9 -0.00015 0.00011 0.00027
F10 -0.00019 0.00335 -0.00725
F11 0.00009 0.00254 0.00064
F12 0.00019 0.00118 -0.00044
F13 -0.00008 0.00321 -0.00051
F14 -0.00038 0.00282 0.00146
F15 -0.00081 -0.00448 -0.00048
F16 0.00024 0.00124 0.00028
F17 -0.00024 -0.00564 0.00738
F18 -0.00017 0.00169 0.00088
F19 0.00054 0.00046 -0.00021
F20 0.00007 0.00140 -0.00095
F21 0.00009 0.00126 0.00045
F22 0.00012 -0.00025 -0.00335
F23 -0.00011 -0.00069 -0.00030
F24 0.00018 0.00135 -0.00075
F25 0.00027 -0.00252 -0.00719
F26 0.00007 0.00376 0.00185
F27 0.00009 0.00152 -0.00046
F28 0.00038 0.00311 0.00088
F29 -0.00025 0.00257 -0.00011
F30 -0.00020 0.00142 0.00049
F31 0.00017 0.00300 -0.00011
F32 -0.00020 -0.00340 0.00473
F33 0.00018 0.00143 0.00111
F34 -0.00008 0.00146 -0.00071
F35 0.00025 0.00172 -0.00031
F36 0.00007 0.00478 -0.00268
K1 0.00056 0.00328 -0.00093
K2 -0.00053 -0.00108 -0.00003
Ca1 0.00098 -0.00132 0.00406
Ca2 -0.00023 -0.00065 0.00020
Ca3 0.00002 -0.00699 0.00134
Ca4 0.00027 -0.00383 -0.00080
Ca5 0.00017 0.01871 -0.00530
Ca6 0.00004 -0.00126 -0.00659
Ca7 -0.00073 -0.00366 0.00043
Ca8 -0.00003 -0.00232 0.00023
Ca9 0.00022 -0.00510 -0.00138
Ca10 -0.00025 -0.00432 0.00560
Ca11 -0.00010 -0.00314 0.00076
Ca12 -0.00008 -0.00274 0.00117
Rb1 -0.00007 -0.00182 -0.00034
Rb2 0.00031 -0.00128 0.00019
Rb3 0.00239 0.02418 -0.00581
Rb4 0.00153 0.01995 0.00692
Rb5 -0.00029 0.00002 -0.00249
Rb6 -0.00028 -0.00165 -0.00050
Au1 0.00078 0.00543 -0.00222
Au2 0.00032 -0.00290 -0.00027
Au3 0.00001 0.00196 -0.00040
Au4 0.00023 -0.00299 -0.00163

F2 moved by -0.01500 0.00000 -0.00002
F1 -0.00042 0.00017 0.00048
F2 0.03574 0.01143 -0.00464
F3 -0.00020 0.00008 0.00056
F4 -0.00007 -0.00008 -0.00035
F5 -0.00014 -0.00076 -0.00053
F6 -0.00016 -0.00070 -0.00038
F7 -0.00026 0.00037 -0.00023
F8 0.00005 0.00054 0.00077
F9 0.00004 0.00095 0.00081
F10 -0.00035 0.00178 -0.00058
F11 0.00009 0.00011 -0.00004
F12 0.00023 -0.00006 0.00050
F13 -0.00008 0.00081 0.00045
F14 -0.00026 0.00135 0.00113
F15 -0.00047 -0.00037 -0.00097
F16 0.00025 -0.00009 -0.00064
F17 -0.00257 -0.00101 0.00173
F18 -0.00015 -0.00035 0.00070
F19 0.00059 -0.00112 -0.00065
F20 0.00008 -0.00001 -0.00096
F21 0.00011 -0.00048 0.00053
F22 0.00036 -0.00053 -0.00097
F23 0.01026 0.00067 -0.00038
F24 0.00018 0.00007 -0.00043
F25 -0.00071 0.00106 0.00115
F26 0.00013 -0.00073 0.00055
F27 0.00019 0.00075 -0.00040
F28 0.00035 0.00165 0.00057
F29 -0.00025 0.00002 0.00061
F30 -0.00023 -0.00010 -0.00049
F31 0.00016 0.00069 -0.00078
F32 0.00030 0.00133 -0.00104
F33 0.00043 -0.00065 0.00064
F34 -0.00009 0.00015 0.00005
F35 0.00025 -0.00030 -0.00025
F36 0.00005 0.00004 0.00035
K1 -0.02096 0.00368 0.00104
K2 -0.00053 0.00087 0.00009
Ca1 0.00078 -0.00065 -0.00131
Ca2 -0.00021 0.00049 0.00068
Ca3 0.00004 -0.00096 0.00075
Ca4 0.00027 -0.00058 0.00002
Ca5 -0.00020 -0.00087 -0.00605
Ca6 0.00007 0.00110 -0.00050
Ca7 -0.00079 -0.00051 0.00135
Ca8 0.00004 -0.00087 -0.00074
Ca9 0.00021 0.00037 -0.00060
Ca10 -0.00025 -0.00095 0.00010
Ca11 -0.00010 -0.00025 0.00091
Ca12 -0.00005 0.00084 0.00036
Rb1 -0.00006 -0.00031 -0.00033
Rb2 0.00031 0.00033 -0.00007
Rb3 0.00028 -0.00028 0.00040
Rb4 0.00006 -0.00036 0.00023
Rb5 -0.00023 0.00032 0.00002
Rb6 -0.00029 -0.00012 -0.00051
Au1 0.00017 -0.00120 0.00128
Au2 0.00014 -0.00045 0.00024
Au3 -0.02211 -0.01533 0.00660
Au4 -0.00002 -0.00098 -0.00079

F2 moved by 0.01500 0.00000 0.00002
F1 0.00025 -0.00012 0.00147
F2 -0.03728 -0.01574 0.00562
F3 -0.00016 0.00016 0.00025
F4 -0.00006 0.00004 -0.00033
F5 -0.00013 -0.00067 -0.00047
F6 -0.00008 -0.00018 -0.00075
F7 -0.00026 0.00049 -0.00024
F8 0.00005 0.00065 0.00076
F9 -0.00037 0.00055 0.00081
F10 -0.00034 0.00161 -0.00055
F11 0.00009 0.00027 -0.00015
F12 0.00022 -0.00004 0.00056
F13 -0.00008 0.00080 0.00039
F14 -0.00027 0.00143 0.00116
F15 -0.00039 -0.00090 -0.00028
F16 0.00025 0.00014 -0.00059
F17 0.00208 0.00055 -0.00135
F18 -0.00015 -0.00025 0.00066
F19 0.00059 -0.00104 -0.00063
F20 0.00008 0.00008 -0.00096
F21 0.00011 -0.00042 0.00055
F22 -0.00005 -0.00005 -0.00036
F23 -0.01033 0.00022 -0.00107
F24 0.00018 0.00018 -0.00039
F25 0.00123 -0.00027 -0.00075
F26 0.00014 -0.00071 0.00046
F27 0.00000 0.00085 -0.00042
F28 0.00035 0.00176 0.00056
F29 -0.00025 0.00002 0.00061
F30 -0.00022 0.00001 -0.00056
F31 0.00016 0.00076 -0.00081
F32 0.00024 0.00145 -0.00126
F33 0.00041 -0.00054 0.00066
F34 -0.00009 0.00024 0.00014
F35 0.00025 -0.00019 -0.00024
F36 0.00007 -0.00009 0.00032
K1 0.02200 -0.00087 -0.00073
K2 -0.00053 0.00078 0.00009
Ca1 0.00079 -0.00056 -0.00148
Ca2 -0.00022 0.00018 0.00045
Ca3 0.00004 -0.00110 0.00094
Ca4 0.00027 -0.00083 0.00006
Ca5 0.00047 0.00026 0.00462
Ca6 -0.00001 0.00043 -0.00013
Ca7 -0.00078 -0.00073 0.00141
Ca8 -0.00008 -0.00123 -0.00090
Ca9 0.00021 0.00032 -0.00052
Ca10 -0.00028 -0.00043 -0.00020
Ca11 -0.00010 -0.00042 0.00090
Ca12 -0.00005 0.00068 0.00028
Rb1 -0.00006 -0.00042 -0.00034
Rb2 0.00031 0.00027 -0.00009
Rb3 0.00031 -0.00006 0.00065
Rb4 0.00007 -0.00036 0.00045
Rb5 -0.00039 0.00027 0.00014
Rb6 -0.00029 -0.00024 -0.00052
Au1 -0.00014 -0.00083 0.00028
Au2 0.00014 -0.00056 0.00022
Au3 0.02213 0.01552 -0.00757
Au4 0.00000 -0.00109 -0.00083

F2 moved by 0.00035 0.00000 -0.01500
F1 0.00010 0.00033 -0.01305
F2 -0.00638 -0.06274 0.11520
F3 -0.00018 0.00220 -0.00119
F4 -0.00006 0.00045 -0.00004
F5 -0.00013 -0.00063 -0.00012
F6 -0.00045 0.00206 0.00257
F7 -0.00026 0.00100 -0.00022
F8 0.00004 0.00117 0.00055
F9 -0.00018 -0.00078 0.00184
F10 -0.00024 0.00060 -0.00296
F11 0.00009 0.00163 -0.00072
F12 0.00024 -0.00065 0.00055
F13 -0.00008 0.00074 -0.00075
F14 -0.00029 0.00164 0.00123
F15 -0.00101 -0.00464 -0.00087
F16 0.00025 0.00143 0.00051
F17 0.00076 0.00876 -0.00498
F18 -0.00016 0.00042 0.00056
F19 0.00058 -0.00079 -0.00058
F20 0.00008 0.00046 -0.00084
F21 0.00010 -0.00040 0.00064
F22 0.00024 0.00077 0.00383
F23 -0.00054 0.00013 0.00843
F24 0.00018 0.00067 0.00003
F25 0.00074 -0.00978 -0.00159
F26 0.00016 -0.00115 -0.00105
F27 0.00012 0.00206 -0.00040
F28 0.00036 0.00235 0.00054
F29 -0.00026 -0.00078 0.00049
F30 -0.00020 0.00079 -0.00127
F31 0.00016 0.00085 -0.00129
F32 0.00060 0.00414 -0.00476
F33 0.00036 -0.00010 0.00062
F34 -0.00010 0.00023 0.00136
F35 0.00025 0.00015 -0.00016
F36 0.00007 -0.00230 -0.00019
K1 0.00231 -0.00896 -0.01010
K2 -0.00054 0.00052 0.00017
Ca1 0.00099 0.00219 0.00029
Ca2 -0.00022 0.00027 -0.00160
Ca3 0.00004 -0.00263 0.00269
Ca4 0.00027 -0.00218 -0.00019
Ca5 -0.00416 0.00038 -0.04256
Ca6 0.00007 -0.00644 -0.00128
Ca7 -0.00078 -0.00196 0.00215
Ca8 0.00003 -0.00360 -0.00335
Ca9 0.00021 0.00098 0.00087
Ca10 -0.00026 0.00530 -0.00310
Ca11 -0.00010 -0.00106 0.00077
Ca12 -0.00005 0.00050 -0.00041
Rb1 -0.00007 -0.00075 -0.00047
Rb2 0.00031 0.00024 0.00006
Rb3 0.00028 -0.00140 0.00510
Rb4 0.00014 0.00173 0.00486
Rb5 -0.00034 -0.00124 0.00247
Rb6 -0.00029 -0.00076 -0.00066
Au1 -0.00024 -0.00259 -0.00259
Au2 0.00018 -0.00103 0.00022
Au3 0.00722 0.07366 -0.05428
Au4 0.00004 -0.00147 -0.00097

F2 moved by -0.00035 0.00000 0.01500
F1 -0.00025 -0.00023 0.01464
F2 0.00583 0.06364 -0.10997
F3 -0.00018 -0.00192 0.00201
F4 -0.00007 -0.00050 -0.00063
F5 -0.00014 -0.00082 -0.00089
F6 0.00020 -0.00296 -0.00360
F7 -0.00026 -0.00015 -0.00025
F8 0.00006 0.00001 0.00098
F9 -0.00014 0.00218 -0.00026
F10 -0.00045 0.00279 0.00179
F11 0.00010 -0.00124 0.00053
F12 0.00021 0.00053 0.00049
F13 -0.00009 0.00086 0.00156
F14 -0.00025 0.00112 0.00105
F15 0.00016 0.00341 -0.00041
F16 0.00025 -0.00139 -0.00171
F17 -0.00122 -0.00906 0.00544
F18 -0.00015 -0.00103 0.00081
F19 0.00060 -0.00138 -0.00069
F20 0.00008 -0.00040 -0.00107
F21 0.00011 -0.00051 0.00043
F22 0.00006 -0.00136 -0.00511
F23 0.00042 0.00071 -0.01013
F24 0.00018 -0.00043 -0.00086
F25 -0.00020 0.01046 0.00204
F26 0.00011 -0.00030 0.00204
F27 0.00008 -0.00046 -0.00041
F28 0.00034 0.00106 0.00059
F29 -0.00025 0.00080 0.00073
F30 -0.00025 -0.00089 0.00022
F31 0.00016 0.00060 -0.00030
F32 -0.00006 -0.00131 0.00242
F33 0.00048 -0.00111 0.00067
F34 -0.00009 0.00015 -0.00115
F35 0.00025 -0.00066 -0.00033
F36 0.00005 0.00222 0.00085
K1 -0.00128 0.01077 0.00973
K2 -0.00053 0.00113 0.00001
Ca1 0.00058 -0.00338 -0.00300
Ca2 -0.00022 0.00045 0.00270
Ca3 0.00004 0.00055 -0.00099
Ca4 0.00026 0.00078 0.00026
Ca5 0.00394 -0.00136 0.03661
Ca6 0.00000 0.00790 0.00054
Ca7 -0.00079 0.00073 0.00061
Ca8 -0.00007 0.00151 0.00170
Ca9 0.00022 -0.00027 -0.00197
Ca10 -0.00027 -0.00660 0.00297
Ca11 -0.00009 0.00041 0.00103
Ca12 -0.00005 0.00105 0.00105
Rb1 -0.00006 0.00003 -0.00021
Rb2 0.00031 0.00036 -0.00021
Rb3 0.00030 0.00101 -0.00399
Rb4 -0.00001 -0.00242 -0.00411
Rb5 -0.00027 0.00181 -0.00229
Rb6 -0.00030 0.00041 -0.00037
Au1 0.00026 0.00051 0.00424
Au2 0.00010 0.00003 0.00024
Au3 -0.00773 -0.07726 0.05458
Au4 -0.00006 -0.00058 -0.00064

F2 moved by 0.00000 -0.01500 0.00000
F1 -0.00008 0.00240 0.00437
F2 0.01375 0.19886 -0.06630
F3 -0.00018 -0.00040 0.00351
F4 -0.00007 -0.00174 -0.00028
F5 -0.00014 -0.00281 -0.00128
F6 0.00004 -0.00669 0.00249
F7 -0.00026 -0.00140 -0.00010
F8 0.00010 -0.00103 0.00068
F9 0.00040 -0.00263 -0.00253
F10 -0.00037 0.00368 -0.00078
F11 0.00010 -0.00151 0.00117
F12 0.00021 -0.00060 -0.00078
F13 -0.00009 0.00066 0.00076
F14 -0.00015 -0.00002 0.00068
F15 0.00071 0.00767 -0.00876
F16 0.00025 -0.00294 -0.00047
F17 -0.00120 0.00070 0.00893
F18 -0.00014 -0.00171 0.00126
F19 0.00063 -0.00230 -0.00094
F20 0.00009 -0.00151 -0.00101
F21 0.00013 -0.00154 0.00021
F22 0.00002 -0.00450 -0.00609
F23 -0.00008 0.00759 0.00497
F24 0.00018 -0.00163 -0.00078
F25 0.00054 0.00662 -0.00205
F26 0.00011 -0.00081 0.00152
F27 0.00007 -0.00138 0.00022
F28 0.00032 0.00007 0.00061
F29 -0.00026 -0.00076 0.00022
F30 -0.00027 -0.00156 0.00017
F31 0.00015 -0.00041 -0.00060
F32 0.00021 0.00172 0.00080
F33 0.00063 -0.00237 0.00041
F34 -0.00009 -0.00158 -0.00092
F35 0.00024 -0.00207 -0.00032
F36 0.00006 0.00099 -0.00067
K1 0.00216 -0.01804 -0.00282
K2 -0.00053 0.00225 0.00015
Ca1 0.00057 -0.00213 0.00209
Ca2 -0.00023 0.00528 0.00244
Ca3 0.00005 0.00083 -0.00099
Ca4 0.00026 0.00285 -0.00084
Ca5 -0.00054 -0.01437 -0.01460
Ca6 0.00006 0.00625 -0.00646
Ca7 -0.00083 0.00258 0.00043
Ca8 -0.00007 0.00470 0.00057
Ca9 0.00022 0.00152 -0.00092
Ca10 -0.00025 -0.00204 0.00429
Ca11 -0.00009 0.00239 0.00099
Ca12 -0.00004 0.00372 0.00123
Rb1 -0.00006 0.00141 -0.00024
Rb2 0.00030 0.00155 0.00044
Rb3 0.00026 -0.00194 -0.00204
Rb4 0.00004 -0.00246 -0.00127
Rb5 -0.00028 0.00113 -0.00294
Rb6 -0.00031 0.00161 -0.00042
Au1 -0.00089 -0.00736 0.00691
Au2 0.00001 0.00129 0.00051
Au3 -0.01515 -0.17687 0.07522
Au4 -0.00023 0.00080 -0.00005

F2 moved by 0.00000 0.01500 0.00000
F1 -0.00009 -0.00236 -0.00232
F2 -0.01361 -0.19077 0.05965
F3 -0.00018 0.00063 -0.00269
F4 -0.00006 0.00169 -0.00040
F5 -0.00012 0.00138 0.00027
F6 -0.00029 0.00588 -0.00365
F7 -0.00027 0.00225 -0.00037
F8 0.00000 0.00221 0.00085
F9 -0.00072 0.00409 0.00413
F10 -0.00033 -0.00029 -0.00033
F11 0.00008 0.00188 -0.00137
F12 0.00024 0.00050 0.00184
F13 -0.00008 0.00094 0.00008
F14 -0.00038 0.00278 0.00161
F15 -0.00155 -0.00888 0.00751
F16 0.00025 0.00298 -0.00077
F17 0.00073 -0.00133 -0.00850
F18 -0.00017 0.00109 0.00011
F19 0.00055 0.00014 -0.00034
F20 0.00007 0.00157 -0.00091
F21 0.00008 0.00065 0.00087
F22 0.00028 0.00392 0.00465
F23 -0.00008 -0.00673 -0.00614
F24 0.00018 0.00188 -0.00006
F25 0.00000 -0.00571 0.00258
F26 0.00016 -0.00062 -0.00049
F27 0.00012 0.00296 -0.00104
F28 0.00037 0.00333 0.00052
F29 -0.00025 0.00082 0.00102
F30 -0.00019 0.00145 -0.00120
F31 0.00016 0.00186 -0.00098
F32 0.00032 0.00104 -0.00305
F33 0.00021 0.00117 0.00089
F34 -0.00010 0.00197 0.00109
F35 0.00025 0.00157 -0.00017
F36 0.00007 -0.00101 0.00136
K1 -0.00118 0.02054 0.00319
K2 -0.00053 -0.00060 0.00001
Ca1 0.00099 0.00092 -0.00489
Ca2 -0.00021 -0.00462 -0.00132
Ca3 0.00003 -0.00287 0.00267
Ca4 0.00027 -0.00424 0.00093
Ca5 0.00077 0.01397 0.01295
Ca6 0.00001 -0.00467 0.00586
Ca7 -0.00074 -0.00379 0.00231
Ca8 0.00003 -0.00674 -0.00212
Ca9 0.00020 -0.00085 -0.00023
Ca10 -0.00028 0.00054 -0.00437
Ca11 -0.00010 -0.00306 0.00082
Ca12 -0.00007 -0.00219 -0.00058
Rb1 -0.00007 -0.00213 -0.00043
Rb2 0.00032 -0.00094 -0.00060
Rb3 0.00032 0.00162 0.00305
Rb4 0.00009 0.00172 0.00190
Rb5 -0.00034 -0.00054 0.00305
Rb6 -0.00027 -0.00196 -0.00061
Au1 0.00091 0.00531 -0.00539
Au2 0.00027 -0.00229 -0.00005
Au3 0.01365 0.16480 -0.06884
Au4 0.00021 -0.00286 -0.00157

F3 moved by -0.01500 0.00000 -0.00002
F1 -0.00024 0.00007 0.00100
F2 -0.00061 -0.00108 0.00064
F3 0.06553 0.00132 -0.00005
F4 -0.00005 -0.00002 -0.00034
F5 -0.00014 -0.00072 -0.00051
F6 -0.00393 -0.00045 -0.00056
F7 -0.00027 0.00042 -0.00024
F8 -0.00005 0.00062 0.00076
F9 -0.00017 0.00073 0.00079
F10 -0.00040 0.00170 -0.00054
F11 -0.01786 -0.00011 -0.00016
F12 0.00022 -0.00005 0.00053
F13 -0.00099 0.00081 0.00042
F14 -0.00027 0.00138 0.00114
F15 -0.00042 -0.00059 -0.00065
F16 0.00049 0.00007 -0.00060
F17 -0.00361 -0.00060 0.00048
F18 -0.00058 -0.00035 0.00068
F19 0.00059 -0.00109 -0.00064
F20 0.00008 0.00003 -0.00096
F21 0.00011 -0.00046 0.00054
F22 0.00015 -0.00031 -0.00069
F23 -0.00005 0.00058 -0.00076
F24 0.00018 0.00012 -0.00041
F25 0.00025 0.00042 0.00023
F26 0.00013 -0.00072 0.00051
F27 0.00010 0.00080 -0.00041
F28 0.00035 0.00170 0.00056
F29 -0.00025 0.00002 0.00061
F30 -0.00023 -0.00005 -0.00052
F31 0.00016 0.00072 -0.00079
F32 0.00027 0.00137 -0.00114
F33 0.00042 -0.00061 0.00065
F34 -0.00009 0.00018 0.00010
F35 0.00025 -0.00026 -0.00025
F36 0.00006 -0.00002 0.00034
K1 0.00053 0.00080 -0.00008
K2 -0.00053 0.00083 0.00009
Ca1 0.00082 -0.00063 -0.00139
Ca2 -0.00022 0.00035 0.00056
Ca3 -0.00430 -0.00101 0.00083
Ca4 0.00017 -0.00068 0.00006
Ca5 -0.00014 -0.00044 -0.00083
Ca6 -0.02709 0.00078 0.00050
Ca7 -0.00078 -0.00060 0.00138
Ca8 -0.00002 -0.00103 -0.00082
Ca9 0.00021 0.00035 -0.00056
Ca10 -0.00027 -0.00069 -0.00004
Ca11 -0.00010 -0.00032 0.00090
Ca12 -0.00005 0.00078 0.00032
Rb1 -0.00006 -0.00036 -0.00034
Rb2 0.00030 0.00030 -0.00008
Rb3 -0.00706 -0.00069 -0.00013
Rb4 0.00006 -0.00036 0.00033
Rb5 -0.00031 0.00031 0.00008
Rb6 -0.00029 -0.00017 -0.00052
Au1 0.00000 -0.00103 0.00080
Au2 0.00013 -0.00050 0.00022
Au3 -0.00014 -0.00050 -0.00023
Au4 -0.00001 -0.00102 -0.00081

F3 moved by 0.01500 0.00000 0.00002
F1 0.00008 0.00002 0.00093
F2 -0.00058 -0.00109 0.00064
F3 -0.06590 -0.00149 -0.00129
F4 -0.00008 -0.00001 -0.00034
F5 -0.00013 -0.00071 -0.00049
F6 0.00368 -0.00047 -0.00057
F7 -0.00026 0.00043 -0.00024
F8 0.00014 0.00051 0.00079
F9 -0.00015 0.00072 0.00082
F10 -0.00029 0.00174 -0.00056
F11 0.01805 0.00113 0.00003
F12 0.00023 -0.00005 0.00054
F13 0.00082 0.00082 0.00044
F14 -0.00027 0.00138 0.00115
F15 -0.00042 -0.00061 -0.00064
F16 0.00001 0.00007 -0.00059
F17 0.00313 -0.00001 0.00004
F18 0.00028 -0.00028 0.00065
F19 0.00059 -0.00109 -0.00064
F20 0.00008 0.00003 -0.00096
F21 0.00011 -0.00045 0.00054
F22 0.00015 -0.00031 -0.00068
F23 -0.00005 0.00059 -0.00077
F24 0.00018 0.00012 -0.00041
F25 0.00028 0.00042 0.00024
F26 0.00013 -0.00072 0.00051
F27 0.00010 0.00080 -0.00041
F28 0.00035 0.00170 0.00057
F29 -0.00025 0.00002 0.00061
F30 -0.00023 -0.00005 -0.00052
F31 0.00016 0.00072 -0.00079
F32 0.00027 0.00139 -0.00115
F33 0.00042 -0.00060 0.00065
F34 -0.00009 0.00019 0.00010
F35 0.00025 -0.00025 -0.00025
F36 0.00006 -0.00003 0.00034
K1 0.00053 0.00086 -0.00012
K2 -0.00053 0.00083 0.00009
Ca1 0.00074 -0.00062 -0.00142
Ca2 -0.00021 0.00032 0.00052
Ca3 0.00438 -0.00095 0.00082
Ca4 0.00036 -0.00074 0.00005
Ca5 0.00034 -0.00024 -0.00095
Ca6 0.02717 0.00097 0.00135
Ca7 -0.00078 -0.00061 0.00138
Ca8 -0.00002 -0.00104 -0.00082
Ca9 0.00021 0.00035 -0.00056
Ca10 -0.00027 -0.00070 -0.00004
Ca11 -0.00010 -0.00033 0.00091
Ca12 -0.00005 0.00077 0.00032
Rb1 -0.00006 -0.00037 -0.00034
Rb2 0.00031 0.00030 -0.00010
Rb3 0.00765 -0.00013 0.00072
Rb4 0.00007 -0.00036 0.00034
Rb5 -0.00031 0.00030 0.00008
Rb6 -0.00029 -0.00018 -0.00052
Au1 0.00002 -0.00102 0.00082
Au2 0.00015 -0.00049 0.00024
Au3 -0.00014 -0.00050 -0.00023
Au4 -0.00001 -0.00103 -0.00081

F3 moved by 0.00035 0.00000 -0.01500
F1 -0.00013 -0.00352 0.00623
F2 -0.00043 0.00201 -0.00097
F3 -0.00112 0.00381 0.07044
F4 -0.00008 -0.00204 -0.00022
F5 -0.00013 -0.00230 -0.00291
F6 0.00022 0.00261 -0.01962
F7 -0.00026 -0.00042 0.00022
F8 0.00004 0.00468 -0.00002
F9 -0.00008 0.00046 -0.00474
F10 -0.00046 0.00160 -0.00800
F11 0.00042 -0.00464 0.01417
F12 0.00019 0.00101 -0.00315
F13 -0.00003 0.00484 -0.00293
F14 -0.00026 0.00146 0.00061
F15 -0.00024 -0.00043 -0.00344
F16 0.00025 -0.00726 -0.00357
F17 0.00004 0.00992 0.00199
F18 -0.00017 0.00020 0.00415
F19 0.00057 -0.00072 -0.00019
F20 0.00008 -0.00031 -0.00095
F21 0.00010 -0.00041 0.00067
F22 0.00015 -0.00006 -0.00066
F23 -0.00005 0.00080 -0.00106
F24 0.00018 0.00015 -0.00038
F25 0.00027 0.00226 0.00116
F26 0.00014 -0.00104 0.00051
F27 0.00010 0.00087 -0.00055
F28 0.00035 0.00176 0.00043
F29 -0.00025 0.00009 0.00080
F30 -0.00023 -0.00007 -0.00059
F31 0.00016 0.00074 -0.00078
F32 0.00027 0.00113 -0.00143
F33 0.00040 -0.00045 0.00066
F34 -0.00009 0.00032 0.00011
F35 0.00024 -0.00039 -0.00010
F36 0.00007 -0.00010 0.00088
K1 0.00029 -0.00203 0.00444
K2 -0.00053 0.00067 0.00000
Ca1 0.00085 -0.00206 0.00914
Ca2 -0.00023 0.00486 0.00854
Ca3 0.00002 -0.00535 -0.01440
Ca4 0.00026 0.00413 -0.00361
Ca5 0.00009 -0.00732 -0.00582
Ca6 0.00029 0.00086 -0.03624
Ca7 -0.00078 -0.00070 0.00157
Ca8 -0.00002 -0.00131 -0.00070
Ca9 0.00021 0.00046 -0.00076
Ca10 -0.00027 -0.00138 -0.00062
Ca11 -0.00010 0.00019 0.00017
Ca12 -0.00005 0.00073 0.00013
Rb1 -0.00006 0.00045 0.00028
Rb2 0.00030 -0.00063 0.00187
Rb3 0.00022 -0.00303 -0.01129
Rb4 0.00007 0.00100 0.00000
Rb5 -0.00031 0.00046 0.00046
Rb6 -0.00029 -0.00008 -0.00037
Au1 -0.00018 -0.00128 0.00105
Au2 0.00028 -0.00195 -0.00065
Au3 -0.00029 -0.00217 0.00084
Au4 -0.00002 -0.00105 -0.00082

F3 moved by -0.00035 0.00000 0.01500
F1 -0.00003 0.00361 -0.00428
F2 -0.00075 -0.00419 0.00223
F3 0.00086 -0.00361 -0.07104
F4 -0.00005 0.00200 -0.00048
F5 -0.00013 0.00088 0.00190
F6 -0.00048 -0.00356 0.01893
F7 -0.00027 0.00126 -0.00070
F8 0.00006 -0.00349 0.00155
F9 -0.00024 0.00099 0.00634
F10 -0.00024 0.00178 0.00681
F11 -0.00024 0.00472 -0.01442
F12 0.00026 -0.00110 0.00420
F13 -0.00013 -0.00318 0.00377
F14 -0.00027 0.00131 0.00168
F15 -0.00060 -0.00079 0.00215
F16 0.00026 0.00734 0.00231
F17 -0.00054 -0.01043 -0.00156
F18 -0.00014 -0.00085 -0.00278
F19 0.00061 -0.00144 -0.00108
F20 0.00008 0.00038 -0.00098
F21 0.00011 -0.00050 0.00041
F22 0.00015 -0.00055 -0.00071
F23 -0.00005 0.00038 -0.00047
F24 0.00018 0.00009 -0.00044
F25 0.00026 -0.00141 -0.00069
F26 0.00013 -0.00041 0.00051
F27 0.00010 0.00072 -0.00026
F28 0.00034 0.00165 0.00070
F29 -0.00026 -0.00005 0.00043
F30 -0.00023 -0.00003 -0.00045
F31 0.00016 0.00070 -0.00080
F32 0.00026 0.00162 -0.00085
F33 0.00044 -0.00076 0.00064
F34 -0.00009 0.00005 0.00008
F35 0.00025 -0.00012 -0.00039
F36 0.00006 0.00006 -0.00020
K1 0.00078 0.00371 -0.00462
K2 -0.00053 0.00098 0.00017
Ca1 0.00071 0.00082 -0.01189
Ca2 -0.00020 -0.00421 -0.00742
Ca3 0.00005 0.00378 0.01571
Ca4 0.00027 -0.00549 0.00375
Ca5 0.00010 0.00661 0.00405
Ca6 -0.00032 0.00090 0.03737
Ca7 -0.00079 -0.00052 0.00119
Ca8 -0.00002 -0.00076 -0.00094
Ca9 0.00021 0.00024 -0.00037
Ca10 -0.00026 -0.00002 0.00054
Ca11 -0.00009 -0.00085 0.00163
Ca12 -0.00005 0.00081 0.00052
Rb1 -0.00007 -0.00118 -0.00095
Rb2 0.00032 0.00122 -0.00203
Rb3 0.00037 0.00234 0.01199
Rb4 0.00006 -0.00172 0.00067
Rb5 -0.00031 0.00015 -0.00031
Rb6 -0.00029 -0.00027 -0.00066
Au1 0.00021 -0.00075 0.00056
Au2 0.00000 0.00095 0.00110
Au3 0.00001 0.00117 -0.00130
Au4 0.00000 -0.00101 -0.00080

F3 moved by 0.00000 -0.01500 0.00000
F1 -0.00005 -0.00487 0.00010
F2 -0.00063 -0.00159 0.00270
F3 0.00122 0.06652 0.00483
F4 -0.00007 -0.00025 -0.00253
F5 -0.00015 0.00040 -0.00065
F6 -0.00014 0.00581 0.00053
F7 -0.00026 -0.00178 -0.00070
F8 0.00003 -0.00454 0.00322
F9 -0.00019 0.00354 0.00044
F10 -0.00033 0.00768 -0.00378
F11 -0.00047 -0.01893 -0.00499
F12 0.00015 0.00266 0.00109
F13 -0.00005 0.00530 0.00758
F14 -0.00023 0.00080 0.00120
F15 -0.00014 0.00153 -0.00103
F16 0.00018 0.00375 -0.00349
F17 -0.00069 -0.00317 0.00788
F18 -0.00015 -0.00548 -0.00079
F19 0.00065 -0.00284 -0.00119
F20 0.00009 -0.00120 -0.00131
F21 0.00013 -0.00200 0.00038
F22 0.00014 -0.00181 -0.00026
F23 -0.00010 -0.00111 -0.00058
F24 0.00018 -0.00143 -0.00044
F25 0.00025 -0.00261 0.00081
F26 0.00014 -0.00277 0.00043
F27 0.00010 -0.00062 -0.00011
F28 0.00032 0.00013 0.00044
F29 -0.00026 -0.00196 0.00063
F30 -0.00027 -0.00172 -0.00067
F31 0.00015 -0.00109 -0.00103
F32 0.00027 0.00102 -0.00178
F33 0.00066 -0.00260 0.00037
F34 -0.00010 -0.00150 0.00015
F35 0.00024 -0.00233 -0.00036
F36 0.00007 -0.00192 0.00042
K1 0.00058 -0.00164 -0.00130
K2 -0.00053 0.00274 0.00013
Ca1 0.00074 -0.00845 -0.00186
Ca2 -0.00018 -0.00396 0.00253
Ca3 0.00020 -0.01401 -0.00548
Ca4 0.00026 0.00397 0.00679
Ca5 0.00004 0.00727 -0.00621
Ca6 0.00003 -0.02957 -0.00122
Ca7 -0.00084 0.00271 0.00139
Ca8 -0.00003 0.00215 -0.00097
Ca9 0.00021 0.00378 -0.00026
Ca10 -0.00026 0.00320 -0.00048
Ca11 -0.00008 0.00280 0.00167
Ca12 -0.00003 0.00428 0.00038
Rb1 -0.00006 0.00030 0.00005
Rb2 0.00032 0.00003 -0.00183
Rb3 -0.00010 -0.01239 -0.00251
Rb4 0.00008 0.00245 0.00139
Rb5 -0.00030 0.00173 0.00014
Rb6 -0.00031 0.00140 -0.00049
Au1 -0.00018 -0.00216 0.00114
Au2 -0.00011 0.00270 0.00063
Au3 -0.00001 0.00113 -0.00079
Au4 -0.00018 0.00050 -0.00029

F3 moved by 0.00000 0.01500 0.00000
F1 -0.00011 0.00489 0.00180
F2 -0.00055 -0.00056 -0.00142
F3 -0.00158 -0.06795 -0.00263
F4 -0.00006 0.00019 0.00187
F5 -0.00012 -0.00186 -0.00037
F6 -0.00010 -0.00665 -0.00179
F7 -0.00026 0.00262 0.00023
F8 0.00007 0.00580 -0.00172
F9 -0.00013 -0.00211 0.00111
F10 -0.00036 -0.00426 0.00267
F11 0.00069 0.01972 0.00491
F12 0.00030 -0.00278 -0.00006
F13 -0.00012 -0.00376 -0.00678
F14 -0.00031 0.00196 0.00108
F15 -0.00070 -0.00272 -0.00028
F16 0.00032 -0.00380 0.00225
F17 0.00018 0.00266 -0.00726
F18 -0.00016 0.00489 0.00219
F19 0.00053 0.00068 -0.00008
F20 0.00007 0.00126 -0.00060
F21 0.00008 0.00110 0.00069
F22 0.00016 0.00121 -0.00110
F23 0.00000 0.00230 -0.00095
F24 0.00018 0.00167 -0.00038
F25 0.00027 0.00346 -0.00033
F26 0.00012 0.00132 0.00058
F27 0.00010 0.00222 -0.00071
F28 0.00038 0.00329 0.00069
F29 -0.00024 0.00200 0.00060
F30 -0.00019 0.00162 -0.00037
F31 0.00017 0.00254 -0.00055
F32 0.00026 0.00175 -0.00051
F33 0.00018 0.00140 0.00093
F34 -0.00009 0.00187 0.00004
F35 0.00025 0.00183 -0.00013
F36 0.00006 0.00187 0.00026
K1 0.00048 0.00326 0.00115
K2 -0.00053 -0.00109 0.00005
Ca1 0.00082 0.00724 -0.00087
Ca2 -0.00026 0.00472 -0.00135
Ca3 -0.00013 0.01352 0.00628
Ca4 0.00027 -0.00534 -0.00679
Ca5 0.00016 -0.00791 0.00434
Ca6 0.00003 0.03104 0.00042
Ca7 -0.00073 -0.00394 0.00136
Ca8 -0.00001 -0.00423 -0.00067
Ca9 0.00021 -0.00309 -0.00087
Ca10 -0.00027 -0.00460 0.00040
Ca11 -0.00011 -0.00347 0.00013
Ca12 -0.00007 -0.00274 0.00027
Rb1 -0.00007 -0.00101 -0.00072
Rb2 0.00029 0.00058 0.00170
Rb3 0.00068 0.01180 0.00322
Rb4 0.00005 -0.00318 -0.00071
Rb5 -0.00032 -0.00113 0.00002
Rb6 -0.00027 -0.00176 -0.00055
Au1 0.00020 0.00009 0.00049
Au2 0.00039 -0.00373 -0.00018
Au3 -0.00027 -0.00215 0.00034
Au4 0.00015 -0.00255 -0.00133

F4 moved by -0.01500 0.00000 -0.00002
F1 -0.00008 0.00002 0.00096
F2 -0.00059 -0.00109 0.00064
F3 -0.00017 0.00010 0.00041
F4 0.08356 0.00153 0.00487
F5 -0.00788 -0.00045 -0.00118
F6 -0.00027 -0.00047 -0.00054
F7 -0.00497 0.00047 -0.00020
F8 0.00007 0.00061 0.00074
F9 0.00000 0.00074 0.00081
F10 -0.00035 0.00171 -0.00058
F11 0.00025 0.00011 -0.00015
F12 0.00013 -0.00001 0.00049
F13 -0.00008 0.00080 0.00038
F14 -0.00056 0.00137 0.00107
F15 -0.00042 -0.00060 -0.00065
F16 -0.00952 -0.00053 -0.00070
F17 -0.00025 -0.00027 0.00025
F18 -0.00542 -0.00021 0.00065
F19 0.00058 -0.00108 -0.00063
F20 -0.00002 0.00002 -0.00095
F21 0.00011 -0.00046 0.00054
F22 0.00015 -0.00031 -0.00068
F23 -0.00005 0.00058 -0.00076
F24 0.00018 0.00011 -0.00041
F25 0.00026 0.00041 0.00024
F26 0.00013 -0.00073 0.00051
F27 0.00010 0.00079 -0.00041
F28 0.00035 0.00170 0.00056
F29 -0.00025 0.00001 0.00061
F30 -0.00023 -0.00006 -0.00053
F31 0.00016 0.00072 -0.00079
F32 0.00027 0.00138 -0.00114
F33 0.00042 -0.00061 0.00064
F34 -0.00009 0.00018 0.00010
F35 0.00022 -0.00026 -0.00024
F36 0.00006 -0.00003 0.00034
K1 0.00053 0.00083 -0.00010
K2 -0.00053 0.00083 0.00009
Ca1 0.00078 -0.00064 -0.00136
Ca2 -0.00415 0.00035 0.00044
Ca3 0.00003 -0.00102 0.00092
Ca4 -0.04584 -0.00177 -0.00400
Ca5 0.00010 -0.00031 -0.00090
Ca6 -0.00002 0.00083 -0.00034
Ca7 -0.00078 -0.00060 0.00138
Ca8 -0.00002 -0.00102 -0.00082
Ca9 0.00021 0.00036 -0.00056
Ca10 -0.00027 -0.00069 -0.00004
Ca11 -0.00041 -0.00032 0.00086
Ca12 -0.00005 0.00078 0.00032
Rb1 -0.00546 -0.00072 -0.00060
Rb2 0.00031 0.00030 -0.00003
Rb3 0.00029 -0.00017 0.00052
Rb4 0.00006 -0.00036 0.00034
Rb5 -0.00031 0.00031 0.00008
Rb6 -0.00030 -0.00016 -0.00052
Au1 0.00001 -0.00102 0.00081
Au2 0.00014 -0.00053 0.00024
Au3 -0.00014 -0.00049 -0.00023
Au4 -0.00002 -0.00100 -0.00079

F4 moved by 0.01500 0.00000 0.00002
F1 -0.00008 0.00004 0.00096
F2 -0.00059 -0.00107 0.00064
F3 -0.00019 0.00012 0.00043
F4 -0.08360 -0.00083 -0.00257
F5 0.00760 -0.00108 0.00035
F6 0.00002 -0.00041 -0.00054
F7 0.00445 0.00053 -0.00031
F8 0.00003 0.00058 0.00077
F9 -0.00033 0.00073 0.00076
F10 -0.00035 0.00170 -0.00057
F11 -0.00006 0.00016 -0.00008
F12 0.00032 -0.00009 0.00052
F13 -0.00008 0.00079 0.00042
F14 0.00002 0.00137 0.00121
F15 -0.00042 -0.00059 -0.00066
F16 0.01003 0.00027 -0.00048
F17 -0.00024 -0.00024 0.00025
F18 0.00511 -0.00037 0.00072
F19 0.00060 -0.00108 -0.00064
F20 0.00018 0.00001 -0.00097
F21 0.00011 -0.00045 0.00054
F22 0.00015 -0.00030 -0.00068
F23 -0.00005 0.00060 -0.00077
F24 0.00018 0.00013 -0.00041
F25 0.00026 0.00043 0.00024
F26 0.00013 -0.00071 0.00051
F27 0.00010 0.00081 -0.00041
F28 0.00035 0.00171 0.00057
F29 -0.00025 0.00003 0.00061
F30 -0.00023 -0.00004 -0.00052
F31 0.00016 0.00073 -0.00079
F32 0.00027 0.00139 -0.00115
F33 0.00042 -0.00059 0.00065
F34 -0.00009 0.00020 0.00010
F35 0.00027 -0.00024 -0.00025
F36 0.00006 -0.00002 0.00034
K1 0.00053 0.00081 -0.00008
K2 -0.00053 0.00082 0.00008
Ca1 0.00078 -0.00060 -0.00136
Ca2 0.00371 0.00013 0.00080
Ca3 0.00005 -0.00101 0.00082
Ca4 0.04630 -0.00033 0.00051
Ca5 0.00010 -0.00035 -0.00091
Ca6 0.00008 0.00074 -0.00038
Ca7 -0.00078 -0.00063 0.00138
Ca8 -0.00002 -0.00105 -0.00082
Ca9 0.00021 0.00033 -0.00057
Ca10 -0.00027 -0.00071 -0.00004
Ca11 0.00022 -0.00031 0.00089
Ca12 -0.00005 0.00076 0.00032
Rb1 0.00533 0.00040 0.00027
Rb2 0.00031 0.00032 -0.00009
Rb3 0.00029 -0.00018 0.00051
Rb4 0.00006 -0.00037 0.00034
Rb5 -0.00031 0.00029 0.00008
Rb6 -0.00029 -0.00019 -0.00051
Au1 0.00001 -0.00104 0.00081
Au2 0.00014 -0.00049 0.00023
Au3 -0.00014 -0.00051 -0.00023
Au4 -0.00001 -0.00104 -0.00082

F4 moved by 0.00035 0.00000 -0.01500
F1 -0.00008 -0.00030 0.00091
F2 -0.00060 -0.00102 0.00093
F3 -0.00018 -0.00208 0.00055
F4 0.00157 0.01071 0.08811
F5 -0.00068 0.00744 -0.01222
F6 -0.00017 -0.00049 0.00181
F7 -0.00011 0.01075 0.00085
F8 0.00012 0.00087 -0.00326
F9 -0.00022 0.00410 0.00033
F10 -0.00038 0.00210 -0.00212
F11 0.00011 -0.00571 -0.00206
F12 0.00019 0.00194 -0.00288
F13 -0.00009 -0.00006 -0.00342
F14 0.00009 -0.00184 -0.00320
F15 -0.00031 0.00030 -0.00096
F16 0.00058 -0.00348 0.01026
F17 -0.00023 -0.00100 0.00061
F18 -0.00014 -0.00134 -0.02381
F19 0.00061 -0.00007 -0.00115
F20 0.00013 -0.00301 0.00382
F21 0.00011 -0.00005 0.00057
F22 0.00015 -0.00029 -0.00055
F23 -0.00005 0.00062 -0.00075
F24 0.00018 0.00004 0.00013
F25 0.00026 0.00024 0.00032
F26 0.00013 -0.00070 0.00040
F27 0.00010 0.00066 -0.00036
F28 0.00036 0.00147 0.00029
F29 -0.00025 0.00017 0.00058
F30 -0.00023 -0.00012 -0.00067
F31 0.00020 0.00083 -0.00108
F32 0.00029 0.00157 -0.00131
F33 0.00047 -0.00094 -0.00002
F34 -0.00009 0.00024 0.00028
F35 0.00026 0.00148 0.00050
F36 0.00006 -0.00004 0.00034
K1 0.00056 0.00003 -0.00082
K2 -0.00056 0.00006 0.00081
Ca1 0.00079 -0.00287 0.00298
Ca2 -0.00025 -0.01401 -0.00668
Ca3 0.00001 0.00431 0.00924
Ca4 -0.00093 -0.00674 -0.05156
Ca5 0.00009 0.00022 -0.00136
Ca6 0.00004 0.00492 -0.00392
Ca7 -0.00079 -0.00032 0.00180
Ca8 -0.00002 -0.00091 -0.00107
Ca9 0.00021 0.00019 -0.00032
Ca10 -0.00027 -0.00068 -0.00019
Ca11 -0.00012 -0.00696 -0.00336
Ca12 -0.00006 0.00004 -0.00024
Rb1 -0.00040 0.00060 -0.00855
Rb2 0.00027 0.00071 0.00608
Rb3 0.00030 0.00047 0.00124
Rb4 0.00007 -0.00025 0.00050
Rb5 -0.00031 0.00028 0.00015
Rb6 -0.00029 0.00103 -0.00077
Au1 -0.00008 -0.00157 0.00105
Au2 0.00018 -0.00259 0.00258
Au3 -0.00014 -0.00054 -0.00028
Au4 -0.00046 0.00159 0.00090

F4 moved by -0.00035 0.00000 0.01500
F1 -0.00008 0.00036 0.00101
F2 -0.00059 -0.00114 0.00034
F3 -0.00018 0.00232 0.00029
F4 -0.00177 -0.01027 -0.08726
F5 0.00043 -0.00905 0.01139
F6 -0.00007 -0.00038 -0.00292
F7 -0.00041 -0.00991 -0.00125
F8 -0.00002 0.00032 0.00478
F9 -0.00010 -0.00267 0.00123
F10 -0.00031 0.00130 0.00099
F11 0.00007 0.00607 0.00190
F12 0.00026 -0.00206 0.00393
F13 -0.00008 0.00166 0.00426
F14 -0.00062 0.00461 0.00548
F15 -0.00054 -0.00151 -0.00035
F16 -0.00007 0.00372 -0.01146
F17 -0.00026 0.00050 -0.00011
F18 -0.00016 0.00068 0.02463
F19 0.00057 -0.00209 -0.00011
F20 0.00003 0.00305 -0.00577
F21 0.00010 -0.00085 0.00051
F22 0.00015 -0.00032 -0.00081
F23 -0.00005 0.00056 -0.00078
F24 0.00018 0.00020 -0.00095
F25 0.00026 0.00061 0.00016
F26 0.00013 -0.00074 0.00061
F27 0.00010 0.00094 -0.00045
F28 0.00034 0.00194 0.00083
F29 -0.00025 -0.00013 0.00064
F30 -0.00022 0.00002 -0.00038
F31 0.00012 0.00061 -0.00050
F32 0.00024 0.00119 -0.00098
F33 0.00037 -0.00025 0.00132
F34 -0.00010 0.00014 -0.00009
F35 0.00024 -0.00200 -0.00099
F36 0.00006 -0.00001 0.00033
K1 0.00050 0.00162 0.00066
K2 -0.00050 0.00159 -0.00064
Ca1 0.00077 0.00166 -0.00574
Ca2 -0.00018 0.01449 0.00814
Ca3 0.00007 -0.00632 -0.00756
Ca4 0.00150 0.00484 0.04987
Ca5 0.00010 -0.00089 -0.00045
Ca6 0.00002 -0.00341 0.00320
Ca7 -0.00078 -0.00091 0.00096
Ca8 -0.00002 -0.00116 -0.00057
Ca9 0.00021 0.00050 -0.00081
Ca10 -0.00027 -0.00072 0.00011
Ca11 -0.00007 0.00636 0.00511
Ca12 -0.00005 0.00151 0.00088
Rb1 0.00028 -0.00106 0.00813
Rb2 0.00035 -0.00011 -0.00626
Rb3 0.00029 -0.00081 -0.00021
Rb4 0.00006 -0.00048 0.00018
Rb5 -0.00031 0.00032 0.00001
Rb6 -0.00029 -0.00138 -0.00025
Au1 0.00010 -0.00048 0.00057
Au2 0.00010 0.00155 -0.00212
Au3 -0.00014 -0.00047 -0.00018
Au4 0.00044 -0.00366 -0.00252

F4 moved by 0.00000 -0.01500 0.00000
F1 -0.00009 -0.00111 0.00064
F2 -0.00065 -0.00280 0.00112
F3 -0.00018 -0.00009 -0.00162
F4 0.00109 0.04274 0.00974
F5 0.00021 0.00735 0.00729
F6 -0.00015 -0.00397 -0.00097
F7 -0.00033 -0.00274 0.00851
F8 -0.00007 0.00439 0.00091
F9 -0.00016 -0.00144 0.00400
F10 -0.00033 0.00137 -0.00025
F11 0.00008 0.00229 -0.00313
F12 0.00014 0.00132 0.00337
F13 -0.00008 0.00205 0.00020
F14 -0.00028 0.00223 -0.00208
F15 -0.00063 -0.00231 0.00022
F16 -0.00007 -0.01435 -0.00416
F17 -0.00024 -0.00265 -0.00021
F18 -0.00025 0.00655 -0.00238
F19 0.00052 -0.00009 0.00161
F20 0.00008 -0.00476 -0.00147
F21 0.00010 -0.00168 0.00100
F22 0.00014 -0.00185 -0.00080
F23 -0.00011 -0.00149 -0.00061
F24 0.00018 -0.00178 -0.00033
F25 0.00026 -0.00135 0.00010
F26 0.00013 -0.00220 0.00071
F27 0.00010 -0.00063 -0.00039
F28 0.00035 0.00041 -0.00036
F29 -0.00026 -0.00165 0.00082
F30 -0.00026 -0.00148 -0.00062
F31 0.00015 -0.00045 -0.00085
F32 0.00015 0.00002 -0.00077
F33 0.00051 -0.00132 0.00049
F34 -0.00010 -0.00149 0.00000
F35 0.00022 -0.00326 0.00070
F36 0.00007 -0.00129 0.00035
K1 0.00056 0.00317 -0.00072
K2 -0.00052 0.00158 -0.00042
Ca1 0.00085 -0.00046 -0.00421
Ca2 -0.00023 -0.00088 -0.01207
Ca3 0.00002 -0.00494 0.00392
Ca4 -0.00014 -0.03014 -0.00480
Ca5 0.00009 0.00265 -0.00054
Ca6 -0.00002 0.00640 0.00527
Ca7 -0.00079 0.00185 0.00196
Ca8 -0.00003 0.00240 -0.00046
Ca9 0.00021 0.00291 -0.00072
Ca10 -0.00026 0.00226 0.00003
Ca11 -0.00014 0.00749 -0.00576
Ca12 -0.00002 0.00451 -0.00032
Rb1 -0.00050 -0.01157 -0.00132
Rb2 0.00035 -0.00370 -0.00065
Rb3 0.00030 0.00058 0.00096
Rb4 0.00006 0.00108 0.00038
Rb5 -0.00030 0.00180 -0.00011
Rb6 -0.00032 0.00249 0.00055
Au1 0.00025 0.00076 0.00002
Au2 0.00044 -0.00431 -0.00067
Au3 0.00003 0.00170 -0.00076
Au4 -0.00017 -0.00009 -0.00035

F4 moved by 0.00000 0.01500 0.00000
F1 -0.00007 0.00117 0.00128
F2 -0.00054 0.00063 0.00016
F3 -0.00018 0.00035 0.00243
F4 -0.00124 -0.04257 -0.01128
F5 -0.00048 -0.00868 -0.00835
F6 -0.00010 0.00306 -0.00014
F7 -0.00020 0.00360 -0.00913
F8 0.00016 -0.00321 0.00064
F9 -0.00016 0.00287 -0.00239
F10 -0.00036 0.00204 -0.00087
F11 0.00011 -0.00184 0.00294
F12 0.00031 -0.00141 -0.00230
F13 -0.00009 -0.00043 0.00065
F14 -0.00026 0.00054 0.00439
F15 -0.00022 0.00110 -0.00151
F16 0.00056 0.01407 0.00285
F17 -0.00026 0.00214 0.00070
F18 -0.00005 -0.00715 0.00395
F19 0.00066 -0.00209 -0.00291
F20 0.00008 0.00487 -0.00044
F21 0.00011 0.00077 0.00007
F22 0.00017 0.00123 -0.00056
F23 0.00002 0.00268 -0.00092
F24 0.00018 0.00202 -0.00049
F25 0.00027 0.00220 0.00037
F26 0.00013 0.00076 0.00030
F27 0.00010 0.00223 -0.00042
F28 0.00035 0.00300 0.00149
F29 -0.00025 0.00169 0.00041
F30 -0.00019 0.00138 -0.00043
F31 0.00017 0.00190 -0.00073
F32 0.00038 0.00274 -0.00151
F33 0.00034 0.00011 0.00080
F34 -0.00009 0.00187 0.00019
F35 0.00028 0.00276 -0.00120
F36 0.00006 0.00124 0.00032
K1 0.00050 -0.00151 0.00054
K2 -0.00055 0.00008 0.00060
Ca1 0.00071 -0.00078 0.00142
Ca2 -0.00021 0.00096 0.01348
Ca3 0.00006 0.00282 -0.00230
Ca4 0.00069 0.02896 0.00511
Ca5 0.00010 -0.00332 -0.00126
Ca6 0.00009 -0.00485 -0.00587
Ca7 -0.00078 -0.00307 0.00079
Ca8 -0.00001 -0.00448 -0.00118
Ca9 0.00021 -0.00221 -0.00040
Ca10 -0.00027 -0.00366 -0.00011
Ca11 -0.00005 -0.00819 0.00763
Ca12 -0.00008 -0.00297 0.00097
Rb1 0.00040 0.01116 0.00096
Rb2 0.00027 0.00431 0.00049
Rb3 0.00029 -0.00094 0.00007
Rb4 0.00007 -0.00181 0.00030
Rb5 -0.00032 -0.00120 0.00026
Rb6 -0.00027 -0.00285 -0.00159
Au1 -0.00023 -0.00281 0.00160
Au2 -0.00016 0.00334 0.00112
Au3 -0.00031 -0.00270 0.00030
Au4 0.00014 -0.00196 -0.00127

F5 moved by -0.01500 0.00000 -0.00002
F1 -0.00008 0.00003 0.00095
F2 -0.00059 -0.00110 0.00064
F3 -0.00018 0.00012 0.00040
F4 -0.00780 0.00041 -0.00122
F5 0.05305 0.00088 0.00193
F6 0.00003 -0.00046 -0.00060
F7 -0.00032 0.00046 -0.00020
F8 0.00051 0.00063 0.00084
F9 -0.00067 0.00073 0.00081
F10 -0.00036 0.00174 -0.00060
F11 0.00010 0.00019 -0.00009
F12 -0.00619 0.00111 -0.00067
F13 -0.00013 0.00076 0.00040
F14 -0.00040 0.00131 0.00103
F15 -0.00043 -0.00062 -0.00063
F16 0.00053 0.00048 -0.00044
F17 -0.00024 -0.00027 0.00024
F18 -0.00019 -0.00030 0.00068
F19 0.00059 -0.00106 -0.00062
F20 0.00051 -0.00005 -0.00089
F21 0.00011 -0.00046 0.00054
F22 0.00015 -0.00032 -0.00068
F23 -0.00005 0.00058 -0.00076
F24 0.00018 0.00011 -0.00041
F25 0.00026 0.00041 0.00024
F26 0.00013 -0.00073 0.00051
F27 0.00010 0.00079 -0.00041
F28 0.00035 0.00169 0.00055
F29 -0.00025 0.00001 0.00061
F30 -0.00023 -0.00006 -0.00053
F31 0.00016 0.00072 -0.00079
F32 0.00027 0.00137 -0.00114
F33 0.00044 -0.00060 0.00064
F34 -0.00009 0.00018 0.00010
F35 0.00025 -0.00026 -0.00023
F36 0.00006 -0.00003 0.00034
K1 0.00054 0.00087 -0.00010
K2 -0.00053 0.00082 0.00009
Ca1 0.00056 -0.00048 -0.00155
Ca2 -0.04101 -0.00338 -0.00085
Ca3 0.00003 -0.00099 0.00083
Ca4 -0.00007 -0.00073 -0.00017
Ca5 0.00010 -0.00031 -0.00089
Ca6 0.00006 0.00077 -0.00028
Ca7 -0.00078 -0.00059 0.00139
Ca8 -0.00002 -0.00101 -0.00082
Ca9 0.00021 0.00036 -0.00056
Ca10 -0.00027 -0.00068 -0.00004
Ca11 -0.00010 -0.00035 0.00081
Ca12 -0.00005 0.00079 0.00031
Rb1 0.00065 -0.00062 -0.00033
Rb2 0.00141 0.00060 0.00120
Rb3 0.00029 -0.00018 0.00053
Rb4 0.00006 -0.00035 0.00034
Rb5 -0.00031 0.00031 0.00008
Rb6 -0.00029 -0.00014 -0.00051
Au1 0.00001 -0.00101 0.00080
Au2 0.00015 -0.00057 0.00020
Au3 -0.00014 -0.00048 -0.00024
Au4 -0.00010 -0.00101 -0.00079

F5 moved by 0.01500 0.00000 0.00002
F1 -0.00008 0.00003 0.00096
F2 -0.00059 -0.00108 0.00064
F3 -0.00018 0.00014 0.00041
F4 0.00768 -0.00030 0.00028
F5 -0.05324 0.00079 -0.00123
F6 -0.00027 -0.00048 -0.00057
F7 -0.00021 0.00041 -0.00027
F8 -0.00041 0.00057 0.00066
F9 0.00034 0.00084 0.00088
F10 -0.00033 0.00166 -0.00052
F11 0.00009 0.00021 -0.00012
F12 0.00662 -0.00132 0.00194
F13 -0.00004 0.00088 0.00044
F14 -0.00013 0.00146 0.00126
F15 -0.00042 -0.00061 -0.00066
F16 -0.00005 -0.00028 -0.00072
F17 -0.00025 -0.00026 0.00025
F18 -0.00012 -0.00029 0.00066
F19 0.00059 -0.00111 -0.00066
F20 -0.00035 0.00008 -0.00101
F21 0.00011 -0.00046 0.00053
F22 0.00015 -0.00031 -0.00068
F23 -0.00005 0.00059 -0.00077
F24 0.00018 0.00012 -0.00042
F25 0.00026 0.00042 0.00024
F26 0.00013 -0.00073 0.00051
F27 0.00010 0.00080 -0.00040
F28 0.00035 0.00170 0.00057
F29 -0.00025 0.00002 0.00061
F30 -0.00023 -0.00005 -0.00052
F31 0.00016 0.00072 -0.00079
F32 0.00027 0.00138 -0.00114
F33 0.00040 -0.00061 0.00065
F34 -0.00009 0.00019 0.00010
F35 0.00024 -0.00026 -0.00026
F36 0.00006 -0.00003 0.00034
K1 0.00052 0.00082 -0.00008
K2 -0.00053 0.00084 0.00009
Ca1 0.00100 -0.00079 -0.00124
Ca2 0.04052 0.00099 0.00038
Ca3 0.00004 -0.00112 0.00088
Ca4 0.00060 -0.00073 0.00022
Ca5 0.00010 -0.00033 -0.00091
Ca6 0.00000 0.00077 -0.00032
Ca7 -0.00079 -0.00060 0.00137
Ca8 -0.00002 -0.00103 -0.00082
Ca9 0.00021 0.00036 -0.00056
Ca10 -0.00027 -0.00069 -0.00004
Ca11 -0.00009 -0.00032 0.00097
Ca12 -0.00005 0.00077 0.00033
Rb1 -0.00078 -0.00028 -0.00033
Rb2 -0.00078 -0.00008 -0.00154
Rb3 0.00029 -0.00018 0.00051
Rb4 0.00006 -0.00036 0.00034
Rb5 -0.00031 0.00030 0.00008
Rb6 -0.00030 -0.00019 -0.00052
Au1 0.00001 -0.00102 0.00081
Au2 0.00013 -0.00043 0.00027
Au3 -0.00014 -0.00050 -0.00023
Au4 0.00007 -0.00103 -0.00082

F5 moved by 0.00035 0.00000 -0.01500
F1 -0.00008 -0.00001 0.00043
F2 -0.00062 -0.00185 0.00102
F3 -0.00018 -0.00003 -0.00198
F4 -0.00064 0.00785 -0.01222
F5 0.00011 0.01701 0.08158
F6 -0.00013 -0.00327 -0.00070
F7 -0.00028 0.00345 -0.00193
F8 0.00030 -0.00079 -0.00488
F9 -0.00025 -0.00054 0.00993
F10 -0.00041 0.00380 -0.00192
F11 0.00010 0.00001 -0.00463
F12 -0.00095 0.01139 -0.00272
F13 -0.00006 0.00262 -0.00325
F14 0.00004 -0.00302 0.00238
F15 -0.00037 -0.00018 0.00020
F16 0.00083 -0.01274 -0.01817
F17 -0.00023 -0.00181 -0.00021
F18 -0.00018 0.00061 -0.00487
F19 0.00064 -0.00208 -0.00217
F20 0.00005 0.00137 -0.00079
F21 0.00012 -0.00060 0.00015
F22 0.00015 -0.00049 -0.00067
F23 -0.00005 0.00034 -0.00066
F24 0.00018 0.00020 -0.00041
F25 0.00026 -0.00009 0.00015
F26 0.00013 -0.00098 0.00048
F27 0.00010 0.00059 -0.00018
F28 0.00033 0.00133 0.00105
F29 -0.00026 -0.00016 0.00045
F30 -0.00024 -0.00038 -0.00051
F31 0.00017 0.00028 -0.00096
F32 0.00026 0.00134 -0.00117
F33 0.00056 -0.00172 0.00022
F34 -0.00009 0.00009 0.00012
F35 0.00026 0.00048 -0.00071
F36 0.00006 -0.00023 0.00023
K1 0.00058 0.00202 -0.00119
K2 -0.00055 0.00131 0.00068
Ca1 0.00090 -0.00898 -0.00201
Ca2 -0.00045 -0.01136 -0.02900
Ca3 0.00003 -0.00273 0.00893
Ca4 0.00028 -0.00460 0.01333
Ca5 0.00010 0.00094 -0.00045
Ca6 -0.00003 0.00565 0.00444
Ca7 -0.00082 0.00033 0.00101
Ca8 -0.00002 -0.00074 -0.00103
Ca9 0.00021 0.00088 -0.00029
Ca10 -0.00026 -0.00023 0.00007
Ca11 -0.00007 -0.00285 0.00332
Ca12 -0.00005 0.00066 0.00070
Rb1 -0.00009 0.00403 -0.00570
Rb2 0.00134 -0.00712 -0.02989
Rb3 0.00028 -0.00065 0.00175
Rb4 0.00006 -0.00019 0.00049
Rb5 -0.00031 0.00050 -0.00002
Rb6 -0.00029 -0.00062 -0.00122
Au1 0.00002 -0.00115 0.00080
Au2 -0.00010 0.00183 0.00258
Au3 -0.00009 0.00004 -0.00051
Au4 -0.00032 0.00126 0.00050

F5 moved by -0.00035 0.00000 0.01500
F1 -0.00008 0.00008 0.00149
F2 -0.00056 -0.00031 0.00026
F3 -0.00017 0.00025 0.00282
F4 0.00050 -0.00777 0.01139
F5 -0.00038 -0.01866 -0.08453
F6 -0.00012 0.00239 -0.00036
F7 -0.00024 -0.00260 0.00147
F8 -0.00021 0.00198 0.00648
F9 -0.00007 0.00218 -0.00840
F10 -0.00029 -0.00040 0.00077
F11 0.00009 0.00035 0.00445
F12 0.00143 -0.01165 0.00376
F13 -0.00011 -0.00105 0.00409
F14 -0.00058 0.00579 -0.00014
F15 -0.00047 -0.00100 -0.00151
F16 -0.00031 0.01238 0.01655
F17 -0.00026 0.00130 0.00072
F18 -0.00013 -0.00123 0.00626
F19 0.00055 -0.00007 0.00091
F20 0.00011 -0.00133 -0.00111
F21 0.00009 -0.00030 0.00093
F22 0.00015 -0.00012 -0.00070
F23 -0.00004 0.00085 -0.00087
F24 0.00018 0.00005 -0.00041
F25 0.00026 0.00095 0.00033
F26 0.00013 -0.00046 0.00053
F27 0.00010 0.00101 -0.00063
F28 0.00036 0.00209 0.00007
F29 -0.00025 0.00020 0.00077
F30 -0.00022 0.00029 -0.00054
F31 0.00015 0.00118 -0.00062
F32 0.00027 0.00143 -0.00113
F33 0.00029 0.00053 0.00108
F34 -0.00009 0.00029 0.00007
F35 0.00023 -0.00098 0.00022
F36 0.00006 0.00018 0.00044
K1 0.00048 -0.00039 0.00100
K2 -0.00051 0.00033 -0.00052
Ca1 0.00066 0.00779 -0.00065
Ca2 0.00007 0.01175 0.03027
Ca3 0.00004 0.00073 -0.00730
Ca4 0.00025 0.00321 -0.01326
Ca5 0.00010 -0.00161 -0.00137
Ca6 0.00010 -0.00408 -0.00516
Ca7 -0.00074 -0.00157 0.00176
Ca8 -0.00002 -0.00134 -0.00061
Ca9 0.00021 -0.00019 -0.00084
Ca10 -0.00027 -0.00118 -0.00016
Ca11 -0.00012 0.00219 -0.00157
Ca12 -0.00005 0.00087 -0.00007
Rb1 -0.00004 -0.00476 0.00511
Rb2 -0.00080 0.00844 0.03195
Rb3 0.00031 0.00031 -0.00072
Rb4 0.00006 -0.00054 0.00018
Rb5 -0.00031 0.00009 0.00018
Rb6 -0.00030 0.00028 0.00020
Au1 0.00000 -0.00091 0.00082
Au2 0.00039 -0.00288 -0.00215
Au3 -0.00019 -0.00105 0.00005
Au4 0.00030 -0.00332 -0.00212

F5 moved by 0.00000 -0.01500 0.00000
F1 -0.00009 -0.00099 0.00075
F2 -0.00064 -0.00318 0.00073
F3 -0.00018 0.00125 -0.00118
F4 0.00024 0.00792 0.00795
F5 -0.00010 0.10440 0.01805
F6 -0.00009 -0.00232 -0.00394
F7 -0.00027 0.00219 0.00209
F8 -0.00001 0.00405 -0.00055
F9 -0.00004 -0.02330 0.00508
F10 -0.00030 0.00099 0.00151
F11 0.00009 0.00351 -0.00185
F12 0.00100 0.00160 0.01121
F13 -0.00003 0.00418 0.00215
F14 0.00003 -0.00136 -0.00326
F15 -0.00089 -0.00418 0.00092
F16 0.00028 0.00214 -0.01707
F17 -0.00026 -0.00180 -0.00056
F18 -0.00017 0.00312 0.00103
F19 0.00061 -0.00118 -0.00022
F20 0.00018 -0.00442 0.00224
F21 0.00012 -0.00180 0.00065
F22 0.00013 -0.00218 -0.00093
F23 -0.00013 -0.00210 -0.00054
F24 0.00018 -0.00192 -0.00010
F25 0.00026 -0.00140 -0.00001
F26 0.00013 -0.00260 0.00077
F27 0.00010 -0.00108 -0.00018
F28 0.00033 -0.00022 -0.00011
F29 -0.00026 -0.00188 0.00069
F30 -0.00028 -0.00204 -0.00064
F31 0.00017 -0.00099 -0.00110
F32 0.00009 -0.00065 -0.00046
F33 0.00068 -0.00263 -0.00008
F34 -0.00010 -0.00172 0.00004
F35 0.00023 -0.00202 0.00059
F36 0.00007 -0.00150 0.00032
K1 0.00044 0.00466 0.00071
K2 -0.00054 0.00199 0.00037
Ca1 0.00103 0.00111 -0.01193
Ca2 -0.00159 -0.04885 -0.01160
Ca3 0.00002 -0.00760 0.00147
Ca4 0.00028 -0.01276 -0.00213
Ca5 0.00009 0.00234 -0.00003
Ca6 -0.00001 0.00096 0.00560
Ca7 -0.00083 0.00319 0.00181
Ca8 -0.00004 0.00315 -0.00061
Ca9 0.00021 0.00361 -0.00048
Ca10 -0.00026 0.00269 0.00018
Ca11 -0.00013 0.00073 -0.00325
Ca12 -0.00003 0.00442 -0.00019
Rb1 -0.00043 -0.02872 0.00445
Rb2 0.00068 -0.00808 -0.00828
Rb3 0.00030 0.00019 0.00016
Rb4 0.00006 0.00128 0.00018
Rb5 -0.00029 0.00232 -0.00022
Rb6 -0.00032 0.00310 -0.00017
Au1 0.00043 0.00204 -0.00055
Au2 0.00028 -0.00238 0.00032
Au3 0.00007 0.00225 -0.00081
Au4 -0.00055 0.00248 0.00100

F5 moved by 0.00000 0.01500 0.00000
F1 -0.00007 0.00107 0.00117
F2 -0.00055 0.00102 0.00054
F3 -0.00018 -0.00100 0.00200
F4 -0.00037 -0.00811 -0.00855
F5 -0.00015 -0.10598 -0.01760
F6 -0.00015 0.00146 0.00283
F7 -0.00026 -0.00139 -0.00259
F8 0.00010 -0.00291 0.00205
F9 -0.00028 0.02401 -0.00346
F10 -0.00040 0.00244 -0.00264
F11 0.00010 -0.00313 0.00166
F12 -0.00054 -0.00162 -0.01014
F13 -0.00013 -0.00256 -0.00132
F14 -0.00057 0.00409 0.00559
F15 0.00005 0.00298 -0.00222
F16 0.00023 -0.00202 0.01577
F17 -0.00024 0.00131 0.00105
F18 -0.00013 -0.00375 0.00035
F19 0.00058 -0.00100 -0.00107
F20 -0.00003 0.00455 -0.00422
F21 0.00009 0.00090 0.00042
F22 0.00017 0.00157 -0.00043
F23 0.00004 0.00329 -0.00099
F24 0.00018 0.00217 -0.00073
F25 0.00027 0.00226 0.00049
F26 0.00013 0.00116 0.00024
F27 0.00010 0.00269 -0.00063
F28 0.00036 0.00363 0.00125
F29 -0.00024 0.00193 0.00053
F30 -0.00018 0.00195 -0.00041
F31 0.00015 0.00244 -0.00048
F32 0.00044 0.00342 -0.00183
F33 0.00017 0.00142 0.00138
F34 -0.00009 0.00210 0.00015
F35 0.00026 0.00152 -0.00110
F36 0.00006 0.00146 0.00036
K1 0.00062 -0.00301 -0.00088
K2 -0.00052 -0.00033 -0.00019
Ca1 0.00054 -0.00241 0.00914
Ca2 0.00109 0.04833 0.01177
Ca3 0.00005 0.00555 0.00022
Ca4 0.00025 0.01143 0.00213
Ca5 0.00010 -0.00302 -0.00177
Ca6 0.00007 0.00055 -0.00628
Ca7 -0.00074 -0.00443 0.00093
Ca8 -0.00001 -0.00524 -0.00103
Ca9 0.00021 -0.00293 -0.00065
Ca10 -0.00027 -0.00411 -0.00026
Ca11 -0.00006 -0.00137 0.00513
Ca12 -0.00008 -0.00289 0.00084
Rb1 0.00032 0.03014 -0.00566
Rb2 -0.00007 0.00863 0.00820
Rb3 0.00029 -0.00055 0.00088
Rb4 0.00007 -0.00201 0.00049
Rb5 -0.00032 -0.00173 0.00038
Rb6 -0.00027 -0.00349 -0.00087
Au1 -0.00041 -0.00410 0.00217
Au2 0.00000 0.00142 0.00015
Au3 -0.00035 -0.00326 0.00035
Au4 0.00053 -0.00454 -0.00262

F6 moved by -0.01500 0.00000 -0.00002
F1 -0.00011 0.00009 0.00101
F2 -0.00063 -0.00090 0.00031
F3 -0.00398 0.00008 0.00065
F4 -0.00021 -0.00005 -0.00038
F5 0.00002 -0.00071 -0.00051
F6 0.08814 0.00853 -0.00499
F7 -0.00027 0.00038 -0.00024
F8 0.00005 0.00056 0.00078
F9 -0.00417 0.00043 -0.00038
F10 -0.00034 0.00178 -0.00049
F11 0.00048 0.00011 -0.00005
F12 0.00014 -0.00006 0.00050
F13 -0.00009 0.00082 0.00047
F14 -0.00027 0.00137 0.00114
F15 -0.00071 -0.00048 -0.00034
F16 -0.01133 -0.00114 -0.00073
F17 -0.00586 -0.00052 -0.00008
F18 -0.00013 -0.00034 0.00070
F19 0.00059 -0.00110 -0.00064
F20 0.00008 0.00001 -0.00097
F21 0.00011 -0.00047 0.00054
F22 0.00015 -0.00033 -0.00071
F23 -0.00005 0.00054 -0.00077
F24 0.00018 0.00010 -0.00042
F25 0.00024 0.00048 0.00022
F26 0.00013 -0.00074 0.00052
F27 0.00010 0.00077 -0.00041
F28 0.00035 0.00168 0.00056
F29 -0.00025 0.00000 0.00061
F30 -0.00023 -0.00008 -0.00052
F31 0.00016 0.00070 -0.00079
F32 0.00026 0.00132 -0.00110
F33 0.00042 -0.00063 0.00065
F34 -0.00009 0.00017 0.00009
F35 0.00025 -0.00028 -0.00025
F36 0.00006 -0.00002 0.00034
K1 -0.00528 -0.00605 0.00663
K2 -0.00053 0.00085 0.00009
Ca1 0.00074 -0.00083 -0.00138
Ca2 -0.00338 -0.00014 0.00024
Ca3 0.00005 -0.00096 0.00072
Ca4 0.00020 -0.00059 0.00004
Ca5 -0.00021 -0.00075 -0.00093
Ca6 -0.05379 0.00107 -0.00075
Ca7 -0.00079 -0.00056 0.00137
Ca8 -0.00002 -0.00098 -0.00080
Ca9 0.00021 0.00038 -0.00058
Ca10 -0.00027 -0.00070 -0.00002
Ca11 -0.00010 -0.00028 0.00091
Ca12 -0.00005 0.00081 0.00033
Rb1 -0.00006 -0.00035 -0.00033
Rb2 0.00031 0.00031 -0.00009
Rb3 0.00029 -0.00024 0.00041
Rb4 0.00006 -0.00038 0.00029
Rb5 -0.00031 0.00034 0.00006
Rb6 -0.00029 -0.00015 -0.00051
Au1 0.00004 -0.00089 0.00073
Au2 0.00014 -0.00047 0.00023
Au3 -0.00012 -0.00048 -0.00017
Au4 -0.00001 -0.00101 -0.00080

F6 moved by 0.01500 0.00000 0.00002
F1 -0.00005 -0.00004 0.00091
F2 -0.00055 -0.00123 0.00096
F3 0.00362 0.00012 0.00017
F4 0.00008 -0.00001 -0.00028
F5 -0.00029 -0.00076 -0.00051
F6 -0.08833 -0.01040 0.00715
F7 -0.00026 0.00047 -0.00023
F8 0.00005 0.00063 0.00074
F9 0.00383 0.00104 0.00202
F10 -0.00035 0.00163 -0.00067
F11 -0.00029 0.00040 -0.00020
F12 0.00031 -0.00005 0.00051
F13 -0.00008 0.00079 0.00033
F14 -0.00027 0.00139 0.00114
F15 -0.00013 -0.00070 -0.00098
F16 0.01183 0.00154 -0.00043
F17 0.00538 -0.00016 0.00053
F18 -0.00017 -0.00024 0.00068
F19 0.00059 -0.00106 -0.00063
F20 0.00008 0.00005 -0.00095
F21 0.00011 -0.00043 0.00054
F22 0.00015 -0.00028 -0.00065
F23 -0.00004 0.00065 -0.00076
F24 0.00018 0.00014 -0.00041
F25 0.00029 0.00036 0.00026
F26 0.00013 -0.00071 0.00049
F27 0.00010 0.00083 -0.00041
F28 0.00035 0.00173 0.00057
F29 -0.00025 0.00004 0.00061
F30 -0.00023 -0.00002 -0.00053
F31 0.00016 0.00075 -0.00079
F32 0.00027 0.00145 -0.00119
F33 0.00042 -0.00057 0.00065
F34 -0.00009 0.00021 0.00011
F35 0.00025 -0.00022 -0.00025
F36 0.00006 -0.00003 0.00034
K1 0.00626 0.00726 -0.00638
K2 -0.00053 0.00080 0.00009
Ca1 0.00082 -0.00040 -0.00131
Ca2 0.00293 0.00105 0.00100
Ca3 0.00003 -0.00114 0.00102
Ca4 0.00033 -0.00083 -0.00002
Ca5 0.00041 0.00006 -0.00093
Ca6 0.05391 0.00144 -0.00370
Ca7 -0.00078 -0.00066 0.00138
Ca8 -0.00002 -0.00110 -0.00084
Ca9 0.00021 0.00031 -0.00055
Ca10 -0.00027 -0.00070 -0.00007
Ca11 -0.00010 -0.00038 0.00089
Ca12 -0.00005 0.00073 0.00031
Rb1 -0.00006 -0.00037 -0.00035
Rb2 0.00031 0.00030 -0.00005
Rb3 0.00030 -0.00009 0.00065
Rb4 0.00007 -0.00034 0.00039
Rb5 -0.00031 0.00026 0.00010
Rb6 -0.00029 -0.00020 -0.00052
Au1 -0.00001 -0.00117 0.00090
Au2 0.00014 -0.00054 0.00023
Au3 -0.00016 -0.00054 -0.00028
Au4 -0.00001 -0.00105 -0.00082

F6 moved by 0.00035 0.00000 -0.01500
F1 -0.00009 -0.00229 -0.00023
F2 -0.00042 0.00200 0.00372
F3 -0.00006 0.00130 -0.01905
F4 -0.00006 -0.00045 0.00202
F5 -0.00015 -0.00410 -0.00069
F6 -0.00834 -0.01768 0.08260
F7 -0.00026 0.00107 0.00016
F8 0.00005 0.00195 -0.00050
F9 -0.00118 -0.00477 -0.01000
F10 -0.00034 0.00221 -0.00522
F11 0.00002 0.00685 -0.00245
F12 0.00018 -0.00161 -0.00314
F13 -0.00009 0.00068 -0.00415
F14 -0.00021 0.00078 0.00078
F15 0.00006 0.00251 -0.00489
F16 0.00060 0.00142 0.01137
F17 -0.00050 -0.01150 0.00108
F18 -0.00015 0.00226 0.00126
F19 0.00058 -0.00075 -0.00053
F20 0.00008 -0.00006 -0.00063
F21 0.00010 -0.00035 0.00058
F22 0.00017 -0.00005 0.00016
F23 -0.00002 0.00151 -0.00087
F24 0.00018 0.00028 -0.00028
F25 0.00025 -0.00181 0.00100
F26 0.00014 -0.00084 0.00012
F27 0.00010 0.00109 -0.00040
F28 0.00035 0.00188 0.00054
F29 -0.00025 -0.00006 0.00061
F30 -0.00022 0.00021 -0.00070
F31 0.00016 0.00082 -0.00092
F32 0.00043 0.00276 -0.00230
F33 0.00040 -0.00045 0.00057
F34 -0.00010 0.00028 0.00036
F35 0.00025 -0.00001 -0.00015
F36 0.00006 -0.00049 0.00037
K1 0.00677 0.00215 -0.00982
K2 -0.00054 0.00059 0.00016
Ca1 0.00069 -0.00021 0.00952
Ca2 -0.00042 0.01617 -0.00278
Ca3 0.00003 -0.00725 0.00836
Ca4 0.00027 -0.00429 -0.00419
Ca5 0.00005 0.00723 -0.00514
Ca6 0.00314 0.00850 -0.05613
Ca7 -0.00078 -0.00101 0.00158
Ca8 -0.00002 -0.00169 -0.00129
Ca9 0.00021 0.00037 -0.00025
Ca10 -0.00026 0.00017 -0.00083
Ca11 -0.00010 -0.00085 0.00038
Ca12 -0.00005 0.00054 0.00011
Rb1 -0.00007 0.00044 -0.00078
Rb2 0.00028 0.00124 0.00190
Rb3 0.00030 0.00187 0.00527
Rb4 0.00008 0.00063 0.00158
Rb5 -0.00031 -0.00020 0.00053
Rb6 -0.00029 -0.00026 -0.00055
Au1 -0.00060 -0.00449 0.00235
Au2 0.00019 -0.00135 0.00036
Au3 -0.00026 -0.00209 0.00007
Au4 -0.00006 -0.00081 -0.00062

F6 moved by -0.00035 0.00000 0.01500
F1 -0.00008 0.00235 0.00217
F2 -0.00077 -0.00413 -0.00248
F3 -0.00029 -0.00102 0.01951
F4 -0.00007 0.00038 -0.00271
F5 -0.00012 0.00267 -0.00034
F6 0.00809 0.01650 -0.08237
F7 -0.00026 -0.00023 -0.00063
F8 0.00005 -0.00076 0.00203
F9 0.00090 0.00631 0.01173
F10 -0.00035 0.00119 0.00410
F11 0.00017 -0.00646 0.00230
F12 0.00027 0.00152 0.00420
F13 -0.00007 0.00094 0.00499
F14 -0.00032 0.00199 0.00151
F15 -0.00091 -0.00374 0.00360
F16 -0.00011 -0.00160 -0.01259
F17 0.00001 0.01099 -0.00049
F18 -0.00015 -0.00287 0.00012
F19 0.00060 -0.00141 -0.00074
F20 0.00008 0.00012 -0.00129
F21 0.00011 -0.00056 0.00049
F22 0.00014 -0.00056 -0.00153
F23 -0.00008 -0.00033 -0.00067
F24 0.00018 -0.00004 -0.00054
F25 0.00028 0.00267 -0.00052
F26 0.00013 -0.00061 0.00089
F27 0.00010 0.00051 -0.00042
F28 0.00034 0.00153 0.00059
F29 -0.00025 0.00010 0.00062
F30 -0.00024 -0.00031 -0.00034
F31 0.00016 0.00062 -0.00066
F32 0.00011 0.00000 0.00001
F33 0.00044 -0.00076 0.00072
F34 -0.00009 0.00009 -0.00017
F35 0.00025 -0.00049 -0.00035
F36 0.00006 0.00044 0.00031
K1 -0.00596 -0.00086 0.00999
K2 -0.00053 0.00106 0.00001
Ca1 0.00087 -0.00102 -0.01231
Ca2 -0.00002 -0.01541 0.00417
Ca3 0.00005 0.00514 -0.00670
Ca4 0.00026 0.00294 0.00421
Ca5 0.00014 -0.00796 0.00330
Ca6 -0.00284 -0.00628 0.05375
Ca7 -0.00079 -0.00021 0.00118
Ca8 -0.00003 -0.00039 -0.00035
Ca9 0.00021 0.00032 -0.00088
Ca10 -0.00027 -0.00157 0.00075
Ca11 -0.00009 0.00020 0.00142
Ca12 -0.00005 0.00100 0.00054
Rb1 -0.00006 -0.00117 0.00011
Rb2 0.00033 -0.00065 -0.00206
Rb3 0.00029 -0.00219 -0.00425
Rb4 0.00004 -0.00136 -0.00091
Rb5 -0.00030 0.00081 -0.00037
Rb6 -0.00030 -0.00009 -0.00048
Au1 0.00063 0.00246 -0.00074
Au2 0.00009 0.00034 0.00010
Au3 -0.00002 0.00107 -0.00052
Au4 0.00004 -0.00125 -0.00100

F6 moved by 0.00000 -0.01500 0.00000
F1 -0.00007 0.00069 -0.00174
F2 -0.00085 -0.00741 0.00316
F3 -0.00017 0.00635 0.00358
F4 -0.00010 -0.00353 -0.00040
F5 -0.00012 -0.00261 -0.00333
F6 0.00947 0.04576 -0.01776
F7 -0.00026 -0.00201 0.00018
F8 0.00006 0.00024 0.00087
F9 -0.00058 0.00787 -0.00444
F10 -0.00043 0.00466 -0.00076
F11 0.00008 0.00159 0.00304
F12 0.00021 0.00211 -0.00174
F13 -0.00009 0.00247 0.00141
F14 -0.00016 0.00020 0.00039
F15 -0.00046 0.00172 0.00203
F16 -0.00128 -0.01588 0.00100
F17 -0.00099 -0.00289 -0.00960
F18 -0.00013 -0.00115 0.00295
F19 0.00062 -0.00218 -0.00069
F20 0.00010 -0.00168 -0.00101
F21 0.00012 -0.00178 0.00043
F22 0.00013 -0.00198 -0.00089
F23 -0.00012 -0.00164 -0.00025
F24 0.00018 -0.00143 -0.00045
F25 0.00026 -0.00218 -0.00055
F26 0.00013 -0.00208 0.00066
F27 0.00009 -0.00067 -0.00008
F28 0.00032 0.00023 0.00038
F29 -0.00026 -0.00165 0.00052
F30 -0.00027 -0.00156 -0.00051
F31 0.00015 -0.00077 -0.00095
F32 0.00021 0.00071 -0.00087
F33 0.00063 -0.00232 0.00034
F34 -0.00010 -0.00145 -0.00002
F35 0.00024 -0.00225 -0.00017
F36 0.00007 -0.00125 -0.00006
K1 -0.00552 -0.01185 0.00255
K2 -0.00053 0.00233 0.00012
Ca1 0.00064 -0.00730 -0.00009
Ca2 -0.00032 0.00186 0.01515
Ca3 0.00004 -0.00338 -0.00269
Ca4 0.00025 0.00565 -0.00467
Ca5 0.00009 0.00698 0.00497
Ca6 -0.00045 -0.03042 0.00715
Ca7 -0.00083 0.00240 0.00130
Ca8 -0.00004 0.00241 -0.00073
Ca9 0.00021 0.00303 -0.00036
Ca10 -0.00026 0.00263 0.00056
Ca11 -0.00009 0.00283 0.00051
Ca12 -0.00003 0.00400 0.00041
Rb1 -0.00006 0.00182 0.00030
Rb2 0.00030 0.00044 0.00097
Rb3 0.00025 -0.00349 0.00145
Rb4 0.00006 0.00043 0.00075
Rb5 -0.00030 0.00163 -0.00050
Rb6 -0.00031 0.00154 -0.00037
Au1 0.00012 -0.00086 0.00056
Au2 0.00007 0.00068 0.00014
Au3 0.00026 0.00365 -0.00210
Au4 -0.00023 0.00073 -0.00008

F6 moved by 0.00000 0.01500 0.00000
F1 -0.00009 -0.00060 0.00365
F2 -0.00033 0.00516 -0.00185
F3 -0.00019 -0.00611 -0.00259
F4 -0.00003 0.00350 -0.00029
F5 -0.00015 0.00117 0.00233
F6 -0.00950 -0.04658 0.01597
F7 -0.00027 0.00286 -0.00066
F8 0.00003 0.00093 0.00066
F9 0.00026 -0.00648 0.00597
F10 -0.00027 -0.00124 -0.00036
F11 0.00011 -0.00129 -0.00322
F12 0.00024 -0.00223 0.00280
F13 -0.00008 -0.00087 -0.00056
F14 -0.00037 0.00256 0.00191
F15 -0.00039 -0.00290 -0.00332
F16 0.00185 0.01628 -0.00227
F17 0.00048 0.00237 0.00993
F18 -0.00018 0.00052 -0.00160
F19 0.00056 0.00001 -0.00059
F20 0.00007 0.00174 -0.00091
F21 0.00009 0.00087 0.00064
F22 0.00017 0.00136 -0.00048
F23 0.00003 0.00282 -0.00128
F24 0.00018 0.00167 -0.00037
F25 0.00027 0.00303 0.00102
F26 0.00013 0.00063 0.00035
F27 0.00010 0.00226 -0.00073
F28 0.00037 0.00317 0.00075
F29 -0.00024 0.00169 0.00071
F30 -0.00019 0.00146 -0.00053
F31 0.00017 0.00221 -0.00064
F32 0.00032 0.00206 -0.00142
F33 0.00021 0.00112 0.00096
F34 -0.00009 0.00182 0.00021
F35 0.00026 0.00175 -0.00033
F36 0.00006 0.00120 0.00073
K1 0.00635 0.01319 -0.00235
K2 -0.00053 -0.00067 0.00006
Ca1 0.00092 0.00606 -0.00268
Ca2 -0.00012 -0.00086 -0.01393
Ca3 0.00004 0.00138 0.00434
Ca4 0.00028 -0.00705 0.00480
Ca5 0.00011 -0.00762 -0.00671
Ca6 0.00050 0.03171 -0.00762
Ca7 -0.00074 -0.00362 0.00145
Ca8 -0.00001 -0.00447 -0.00091
Ca9 0.00021 -0.00233 -0.00077
Ca10 -0.00027 -0.00402 -0.00064
Ca11 -0.00010 -0.00348 0.00130
Ca12 -0.00007 -0.00246 0.00023
Rb1 -0.00007 -0.00256 -0.00098
Rb2 0.00032 0.00016 -0.00114
Rb3 0.00034 0.00311 -0.00044
Rb4 0.00006 -0.00117 -0.00008
Rb5 -0.00032 -0.00103 0.00065
Rb6 -0.00027 -0.00189 -0.00066
Au1 -0.00010 -0.00120 0.00106
Au2 0.00021 -0.00167 0.00033
Au3 -0.00054 -0.00464 0.00162
Au4 0.00021 -0.00279 -0.00153

F7 moved by -0.01500 0.00000 -0.00002
F1 -0.00008 0.00004 0.00096
F2 -0.00059 -0.00107 0.00064
F3 -0.00018 0.00013 0.00042
F4 -0.00477 -0.00015 -0.00027
F5 -0.00019 -0.00072 -0.00054
F6 -0.00013 -0.00043 -0.00055
F7 0.07990 -0.00157 -0.00066
F8 0.00001 0.00056 0.00076
F9 -0.00016 0.00073 0.00078
F10 -0.00035 0.00171 -0.00057
F11 -0.00008 0.00021 -0.00005
F12 0.00023 -0.00006 0.00051
F13 -0.00008 0.00080 0.00043
F14 -0.00020 0.00136 0.00114
F15 -0.00042 -0.00059 -0.00065
F16 0.00000 0.00010 -0.00067
F17 -0.00025 -0.00024 0.00025
F18 -0.00287 -0.00056 0.00062
F19 -0.00038 -0.00138 -0.00026
F20 -0.00273 0.00002 -0.00079
F21 0.00008 -0.00044 0.00051
F22 0.00015 -0.00029 -0.00068
F23 -0.00005 0.00061 -0.00077
F24 0.00016 0.00014 -0.00040
F25 0.00026 0.00044 0.00024
F26 0.00013 -0.00071 0.00050
F27 0.00010 0.00081 -0.00040
F28 0.00034 0.00171 0.00057
F29 -0.00026 0.00003 0.00061
F30 -0.00023 -0.00004 -0.00052
F31 0.00016 0.00072 -0.00079
F32 0.00027 0.00139 -0.00115
F33 0.00042 -0.00060 0.00065
F34 -0.00010 0.00020 0.00010
F35 -0.00553 -0.00019 -0.00027
F36 0.00006 -0.00001 0.00034
K1 0.00053 0.00081 -0.00008
K2 -0.00056 0.00082 0.00012
Ca1 0.00078 -0.00062 -0.00137
Ca2 -0.00027 0.00034 0.00061
Ca3 0.00000 -0.00101 0.00080
Ca4 -0.00252 -0.00041 -0.00003
Ca5 0.00010 -0.00035 -0.00090
Ca6 0.00003 0.00073 -0.00035
Ca7 -0.00079 -0.00062 0.00137
Ca8 -0.00002 -0.00106 -0.00083
Ca9 0.00021 0.00033 -0.00055
Ca10 -0.00027 -0.00072 -0.00004
Ca11 -0.05872 0.00203 0.00102
Ca12 -0.00009 0.00070 0.00033
Rb1 -0.00118 -0.00031 -0.00032
Rb2 0.00032 0.00032 -0.00005
Rb3 0.00029 -0.00018 0.00051
Rb4 0.00006 -0.00037 0.00034
Rb5 -0.00031 0.00029 0.00008
Rb6 -0.00035 -0.00017 -0.00054
Au1 0.00001 -0.00104 0.00081
Au2 0.00021 -0.00064 0.00006
Au3 -0.00014 -0.00052 -0.00023
Au4 -0.00001 -0.00102 -0.00080

F7 moved by 0.01500 0.00000 0.00002
F1 -0.00008 0.00004 0.00096
F2 -0.00059 -0.00108 0.00064
F3 -0.00018 0.00013 0.00041
F4 0.00464 -0.00005 -0.00035
F5 -0.00008 -0.00072 -0.00049
F6 -0.00012 -0.00044 -0.00055
F7 -0.08042 -0.00183 0.00031
F8 0.00009 0.00060 0.00077
F9 -0.00016 0.00072 0.00080
F10 -0.00035 0.00171 -0.00056
F11 0.00026 0.00020 -0.00011
F12 0.00023 -0.00004 0.00053
F13 -0.00008 0.00081 0.00042
F14 -0.00034 0.00137 0.00113
F15 -0.00042 -0.00060 -0.00065
F16 0.00050 0.00000 -0.00060
F17 -0.00025 -0.00025 0.00025
F18 0.00257 -0.00016 0.00074
F19 0.00155 -0.00084 -0.00115
F20 0.00290 0.00003 -0.00092
F21 0.00013 -0.00044 0.00054
F22 0.00015 -0.00030 -0.00068
F23 -0.00005 0.00060 -0.00077
F24 0.00020 0.00013 -0.00041
F25 0.00026 0.00043 0.00024
F26 0.00013 -0.00072 0.00050
F27 0.00010 0.00080 -0.00040
F28 0.00035 0.00170 0.00057
F29 -0.00025 0.00003 0.00061
F30 -0.00023 -0.00005 -0.00053
F31 0.00016 0.00073 -0.00080
F32 0.00027 0.00139 -0.00114
F33 0.00042 -0.00062 0.00063
F34 -0.00009 0.00019 0.00010
F35 0.00603 -0.00028 -0.00023
F36 0.00006 -0.00002 0.00034
K1 0.00053 0.00082 -0.00009
K2 -0.00050 0.00083 0.00009
Ca1 0.00078 -0.00063 -0.00139
Ca2 -0.00016 0.00034 0.00055
Ca3 0.00008 -0.00106 0.00084
Ca4 0.00305 -0.00087 0.00010
Ca5 0.00010 -0.00034 -0.00090
Ca6 0.00003 0.00077 -0.00032
Ca7 -0.00079 -0.00061 0.00138
Ca8 -0.00002 -0.00104 -0.00083
Ca9 0.00021 0.00034 -0.00056
Ca10 -0.00027 -0.00071 -0.00004
Ca11 0.05854 0.00157 0.00053
Ca12 -0.00002 0.00075 0.00031
Rb1 0.00105 -0.00037 -0.00033
Rb2 0.00030 0.00029 -0.00009
Rb3 0.00029 -0.00018 0.00052
Rb4 0.00006 -0.00037 0.00034
Rb5 -0.00031 0.00030 0.00008
Rb6 -0.00023 -0.00018 -0.00053
Au1 0.00001 -0.00103 0.00081
Au2 0.00006 -0.00030 0.00041
Au3 -0.00014 -0.00051 -0.00023
Au4 -0.00002 -0.00100 -0.00080

F7 moved by 0.00035 0.00000 -0.01500
F1 -0.00008 0.00003 0.00103
F2 -0.00059 -0.00095 0.00066
F3 -0.00018 -0.00034 0.00088
F4 0.00010 0.00877 0.00068
F5 -0.00009 0.00160 -0.00221
F6 -0.00013 -0.00002 -0.00016
F7 -0.00265 -0.00281 0.02710
F8 0.00014 -0.00207 -0.00100
F9 -0.00017 0.00154 0.00025
F10 -0.00035 0.00162 -0.00089
F11 0.00007 -0.00052 0.00137
F12 0.00023 0.00008 -0.00057
F13 -0.00007 0.00004 -0.00027
F14 -0.00004 -0.00082 -0.00305
F15 -0.00039 -0.00039 -0.00081
F16 0.00027 0.00088 0.00083
F17 -0.00025 -0.00015 0.00039
F18 -0.00015 -0.00588 0.00255
F19 0.00158 0.00129 -0.00243
F20 0.00023 -0.00736 -0.00244
F21 0.00008 0.00033 0.00131
F22 0.00015 -0.00031 -0.00056
F23 -0.00005 0.00059 -0.00081
F24 0.00018 -0.00045 0.00050
F25 0.00026 0.00051 0.00029
F26 0.00013 -0.00047 0.00042
F27 0.00010 0.00060 -0.00061
F28 0.00038 0.00153 -0.00065
F29 -0.00025 0.00029 0.00080
F30 -0.00023 0.00005 -0.00081
F31 0.00022 0.00142 -0.00114
F32 0.00028 0.00150 -0.00121
F33 0.00039 -0.00014 -0.00020
F34 -0.00009 0.00013 0.00035
F35 0.00039 0.00109 0.00384
F36 0.00006 0.00011 0.00042
K1 0.00053 0.00051 -0.00010
K2 -0.00054 -0.00153 0.00095
Ca1 0.00078 -0.00072 -0.00005
Ca2 -0.00024 -0.00307 0.00162
Ca3 0.00005 0.00208 0.00091
Ca4 0.00027 -0.00073 -0.01479
Ca5 0.00010 -0.00046 -0.00109
Ca6 0.00004 0.00055 -0.00176
Ca7 -0.00075 -0.00090 0.00271
Ca8 -0.00002 -0.00062 -0.00090
Ca9 0.00021 -0.00035 -0.00052
Ca10 -0.00027 -0.00087 -0.00032
Ca11 0.00099 0.00285 -0.01891
Ca12 -0.00005 0.00032 -0.00134
Rb1 0.00011 -0.00163 0.00141
Rb2 0.00029 0.00064 0.00323
Rb3 0.00029 -0.00001 0.00053
Rb4 0.00006 -0.00046 0.00036
Rb5 -0.00031 0.00022 0.00022
Rb6 -0.00031 0.00237 0.00067
Au1 -0.00002 -0.00121 0.00090
Au2 -0.00018 0.00160 0.00209
Au3 -0.00015 -0.00059 -0.00021
Au4 -0.00038 0.00072 0.00054

F7 moved by -0.00035 0.00000 0.01500
F1 -0.00008 0.00004 0.00090
F2 -0.00060 -0.00122 0.00062
F3 -0.00018 0.00058 -0.00004
F4 -0.00023 -0.00887 -0.00143
F5 -0.00017 -0.00307 0.00118
F6 -0.00012 -0.00087 -0.00095
F7 0.00210 0.00398 -0.02811
F8 -0.00005 0.00322 0.00253
F9 -0.00015 -0.00010 0.00133
F10 -0.00034 0.00178 -0.00024
F11 0.00012 0.00091 -0.00154
F12 0.00022 -0.00020 0.00161
F13 -0.00009 0.00156 0.00112
F14 -0.00049 0.00360 0.00535
F15 -0.00045 -0.00082 -0.00049
F16 0.00024 -0.00081 -0.00209
F17 -0.00025 -0.00036 0.00011
F18 -0.00015 0.00524 -0.00112
F19 -0.00037 -0.00336 0.00117
F20 -0.00007 0.00754 0.00050
F21 0.00013 -0.00124 -0.00021
F22 0.00015 -0.00030 -0.00080
F23 -0.00005 0.00059 -0.00072
F24 0.00019 0.00069 -0.00134
F25 0.00026 0.00033 0.00018
F26 0.00013 -0.00097 0.00060
F27 0.00009 0.00101 -0.00021
F28 0.00031 0.00189 0.00178
F29 -0.00025 -0.00026 0.00043
F30 -0.00023 -0.00014 -0.00023
F31 0.00010 0.00003 -0.00043
F32 0.00026 0.00127 -0.00107
F33 0.00045 -0.00104 0.00150
F34 -0.00010 0.00024 -0.00016
F35 0.00010 -0.00176 -0.00432
F36 0.00006 -0.00016 0.00026
K1 0.00053 0.00115 -0.00007
K2 -0.00052 0.00316 -0.00080
Ca1 0.00079 -0.00049 -0.00271
Ca2 -0.00019 0.00378 -0.00046
Ca3 0.00003 -0.00413 0.00073
Ca4 0.00026 -0.00043 0.01487
Ca5 0.00010 -0.00020 -0.00072
Ca6 0.00002 0.00098 0.00109
Ca7 -0.00082 -0.00034 0.00004
Ca8 -0.00002 -0.00145 -0.00073
Ca9 0.00022 0.00105 -0.00062
Ca10 -0.00026 -0.00052 0.00024
Ca11 -0.00117 -0.00399 0.02081
Ca12 -0.00005 0.00127 0.00198
Rb1 -0.00024 0.00087 -0.00163
Rb2 0.00033 -0.00002 -0.00339
Rb3 0.00029 -0.00034 0.00050
Rb4 0.00006 -0.00027 0.00032
Rb5 -0.00031 0.00038 -0.00007
Rb6 -0.00028 -0.00274 -0.00167
Au1 0.00004 -0.00084 0.00072
Au2 0.00046 -0.00259 -0.00165
Au3 -0.00013 -0.00041 -0.00025
Au4 0.00036 -0.00281 -0.00217

F7 moved by 0.00000 -0.01500 0.00000
F1 -0.00010 -0.00175 0.00084
F2 -0.00065 -0.00291 0.00122
F3 -0.00019 -0.00209 -0.00044
F4 -0.00011 -0.00316 0.01007
F5 -0.00012 0.00110 0.00254
F6 -0.00017 -0.00289 0.00010
F7 -0.00015 0.13770 -0.00360
F8 -0.00006 0.00500 -0.00027
F9 -0.00016 -0.00089 0.00235
F10 -0.00033 0.00055 -0.00078
F11 0.00015 -0.00468 -0.00407
F12 0.00021 0.00006 0.00145
F13 -0.00009 0.00058 -0.00156
F14 -0.00048 0.00433 0.00209
F15 -0.00066 -0.00259 -0.00007
F16 0.00034 -0.00688 0.00364
F17 -0.00023 -0.00308 0.00018
F18 -0.00037 -0.00257 -0.00983
F19 -0.00009 0.00507 0.00948
F20 0.00009 0.00298 -0.01315
F21 0.00005 -0.00306 0.00277
F22 0.00013 -0.00240 -0.00094
F23 -0.00012 -0.00195 -0.00073
F24 0.00019 -0.00292 -0.00224
F25 0.00026 -0.00192 0.00015
F26 0.00014 -0.00256 0.00103
F27 0.00010 -0.00047 -0.00104
F28 0.00037 0.00129 -0.00100
F29 -0.00027 -0.00290 0.00152
F30 -0.00025 -0.00122 -0.00038
F31 0.00007 -0.00018 0.00017
F32 0.00014 -0.00026 -0.00071
F33 0.00017 0.00138 0.00193
F34 -0.00011 -0.00258 -0.00065
F35 0.00007 -0.02271 0.00130
F36 0.00007 -0.00180 0.00052
K1 0.00055 0.00294 -0.00063
K2 -0.00042 0.00105 -0.00385
Ca1 0.00086 0.00109 -0.00166
Ca2 -0.00026 0.00321 -0.00537
Ca3 0.00000 0.00055 0.00784
Ca4 0.00053 -0.04304 0.00054
Ca5 0.00009 0.00341 -0.00098
Ca6 -0.00001 0.00724 0.00013
Ca7 -0.00070 0.00028 0.00197
Ca8 -0.00004 0.00332 0.00091
Ca9 0.00021 0.00360 -0.00210
Ca10 -0.00026 0.00357 0.00000
Ca11 -0.00012 -0.05936 0.00279
Ca12 0.00005 0.01033 -0.00033
Rb1 -0.00008 -0.01020 -0.00093
Rb2 0.00032 -0.00192 -0.00071
Rb3 0.00031 0.00167 0.00097
Rb4 0.00006 0.00161 0.00032
Rb5 -0.00030 0.00197 -0.00010
Rb6 -0.00032 0.00118 0.00357
Au1 0.00028 0.00108 -0.00009
Au2 0.00092 -0.01100 -0.00135
Au3 0.00006 0.00210 -0.00075
Au4 0.00039 -0.00429 -0.00210

F7 moved by 0.00000 0.01500 0.00000
F1 -0.00007 0.00181 0.00108
F2 -0.00053 0.00073 0.00007
F3 -0.00017 0.00231 0.00125
F4 -0.00002 0.00318 -0.01059
F5 -0.00015 -0.00249 -0.00352
F6 -0.00008 0.00198 -0.00119
F7 -0.00042 -0.13476 0.00319
F8 0.00015 -0.00375 0.00179
F9 -0.00016 0.00234 -0.00075
F10 -0.00036 0.00285 -0.00035
F11 0.00004 0.00499 0.00380
F12 0.00024 -0.00014 -0.00040
F13 -0.00007 0.00103 0.00237
F14 -0.00006 -0.00156 0.00018
F15 -0.00019 0.00138 -0.00123
F16 0.00017 0.00681 -0.00476
F17 -0.00026 0.00256 0.00031
F18 0.00006 0.00199 0.01105
F19 0.00127 -0.00726 -0.01073
F20 0.00007 -0.00301 0.01121
F21 0.00017 0.00215 -0.00171
F22 0.00017 0.00178 -0.00043
F23 0.00003 0.00312 -0.00080
F24 0.00017 0.00315 0.00143
F25 0.00027 0.00275 0.00033
F26 0.00013 0.00110 -0.00001
F27 0.00009 0.00205 0.00023
F28 0.00033 0.00210 0.00213
F29 -0.00024 0.00293 -0.00030
F30 -0.00020 0.00110 -0.00067
F31 0.00024 0.00161 -0.00176
F32 0.00040 0.00301 -0.00157
F33 0.00068 -0.00260 -0.00064
F34 -0.00008 0.00295 0.00085
F35 0.00042 0.02268 -0.00182
F36 0.00005 0.00175 0.00015
K1 0.00051 -0.00128 0.00045
K2 -0.00065 0.00063 0.00403
Ca1 0.00070 -0.00233 -0.00110
Ca2 -0.00017 -0.00253 0.00641
Ca3 0.00007 -0.00263 -0.00607
Ca4 0.00003 0.03733 -0.00044
Ca5 0.00011 -0.00405 -0.00083
Ca6 0.00008 -0.00563 -0.00080
Ca7 -0.00087 -0.00147 0.00079
Ca8 -0.00001 -0.00537 -0.00256
Ca9 0.00021 -0.00289 0.00098
Ca10 -0.00028 -0.00494 -0.00008
Ca11 -0.00007 0.06066 -0.00117
Ca12 -0.00015 -0.00879 0.00097
Rb1 -0.00005 0.00940 0.00029
Rb2 0.00029 0.00248 0.00055
Rb3 0.00028 -0.00201 0.00007
Rb4 0.00007 -0.00232 0.00035
Rb5 -0.00032 -0.00136 0.00025
Rb6 -0.00026 -0.00150 -0.00461
Au1 -0.00025 -0.00313 0.00170
Au2 -0.00063 0.00993 0.00181
Au3 -0.00034 -0.00308 0.00028
Au4 -0.00041 0.00225 0.00049

F8 moved by -0.01500 0.00000 -0.00002
F1 -0.00008 0.00010 0.00095
F2 -0.00059 -0.00104 0.00063
F3 -0.00027 0.00011 0.00040
F4 -0.00005 -0.00014 -0.00028
F5 0.00033 -0.00078 -0.00029
F6 -0.00012 -0.00043 -0.00056
F7 -0.00030 0.00032 -0.00015
F8 0.03722 -0.01291 -0.00617
F9 -0.00016 0.00074 0.00088
F10 -0.00039 0.00184 -0.00055
F11 0.00018 0.00022 -0.00034
F12 0.00007 0.00005 0.00070
F13 -0.00312 0.00174 0.00050
F14 -0.00030 0.00088 0.00104
F15 -0.00041 -0.00051 -0.00064
F16 0.00025 -0.00005 -0.00060
F17 -0.00025 -0.00020 0.00024
F18 0.00225 -0.00089 0.00142
F19 0.01090 -0.00096 -0.00078
F20 0.00009 -0.00002 -0.00094
F21 0.00010 -0.00038 0.00056
F22 0.00015 -0.00024 -0.00068
F23 -0.00004 0.00069 -0.00078
F24 0.00018 0.00017 -0.00041
F25 0.00026 0.00050 0.00024
F26 0.00013 -0.00064 0.00050
F27 0.00010 0.00087 -0.00043
F28 0.00035 0.00180 0.00054
F29 -0.00025 0.00009 0.00062
F30 -0.00023 0.00004 -0.00052
F31 0.00016 0.00081 -0.00077
F32 0.00027 0.00146 -0.00116
F33 0.00042 -0.00044 0.00067
F34 -0.00009 0.00025 0.00010
F35 0.00031 -0.00025 -0.00024
F36 0.00006 0.00004 0.00034
K1 0.00053 0.00077 -0.00010
K2 -0.00045 0.00079 0.00006
Ca1 0.00079 -0.00085 -0.00158
Ca2 -0.00020 0.00044 0.00040
Ca3 -0.00120 -0.00287 0.00233
Ca4 0.00033 -0.00038 0.00012
Ca5 0.00010 -0.00043 -0.00089
Ca6 0.00003 0.00072 -0.00026
Ca7 -0.00078 -0.00079 0.00139
Ca8 -0.00002 -0.00118 -0.00082
Ca9 0.00021 0.00020 -0.00058
Ca10 -0.00027 -0.00083 -0.00005
Ca11 -0.00010 -0.00027 0.00075
Ca12 -0.00005 0.00066 0.00029
Rb1 -0.00009 -0.00019 -0.00036
Rb2 -0.02383 0.00044 -0.00139
Rb3 0.00029 -0.00028 0.00056
Rb4 0.00006 -0.00044 0.00034
Rb5 -0.00031 0.00022 0.00009
Rb6 -0.00029 -0.00020 -0.00047
Au1 0.00000 -0.00112 0.00085
Au2 -0.02181 0.01399 0.00643
Au3 -0.00015 -0.00059 -0.00022
Au4 0.00007 -0.00066 -0.00091

F8 moved by 0.01500 0.00000 0.00002
F1 -0.00008 -0.00005 0.00098
F2 -0.00059 -0.00114 0.00065
F3 -0.00009 0.00015 0.00042
F4 -0.00008 0.00010 -0.00042
F5 -0.00059 -0.00067 -0.00080
F6 -0.00012 -0.00046 -0.00055
F7 -0.00023 0.00053 -0.00034
F8 -0.03747 0.01496 0.00969
F9 -0.00016 0.00069 0.00070
F10 -0.00030 0.00155 -0.00057
F11 0.00001 0.00016 0.00016
F12 0.00038 -0.00018 0.00035
F13 0.00296 -0.00028 0.00033
F14 -0.00024 0.00196 0.00128
F15 -0.00044 -0.00071 -0.00065
F16 0.00025 0.00009 -0.00065
F17 -0.00025 -0.00031 0.00026
F18 -0.00255 0.00034 -0.00017
F19 -0.00969 -0.00095 -0.00032
F20 0.00008 0.00009 -0.00099
F21 0.00011 -0.00053 0.00051
F22 0.00015 -0.00038 -0.00069
F23 -0.00005 0.00049 -0.00076
F24 0.00018 0.00007 -0.00041
F25 0.00026 0.00035 0.00024
F26 0.00013 -0.00081 0.00051
F27 0.00010 0.00072 -0.00038
F28 0.00035 0.00160 0.00059
F29 -0.00025 -0.00006 0.00060
F30 -0.00023 -0.00014 -0.00053
F31 0.00016 0.00063 -0.00081
F32 0.00026 0.00130 -0.00112
F33 0.00042 -0.00079 0.00063
F34 -0.00009 0.00012 0.00009
F35 0.00018 -0.00026 -0.00025
F36 0.00006 -0.00009 0.00034
K1 0.00053 0.00089 -0.00007
K2 -0.00062 0.00087 0.00012
Ca1 0.00077 -0.00034 -0.00117
Ca2 -0.00023 0.00027 0.00076
Ca3 0.00132 0.00107 -0.00084
Ca4 0.00020 -0.00104 -0.00003
Ca5 0.00010 -0.00022 -0.00092
Ca6 0.00004 0.00082 -0.00040
Ca7 -0.00079 -0.00041 0.00136
Ca8 -0.00002 -0.00089 -0.00083
Ca9 0.00021 0.00050 -0.00055
Ca10 -0.00027 -0.00056 -0.00003
Ca11 -0.00010 -0.00038 0.00107
Ca12 -0.00005 0.00089 0.00035
Rb1 -0.00004 -0.00057 -0.00030
Rb2 0.02444 0.00007 -0.00005
Rb3 0.00030 -0.00006 0.00047
Rb4 0.00006 -0.00028 0.00034
Rb5 -0.00031 0.00039 0.00007
Rb6 -0.00029 -0.00015 -0.00057
Au1 0.00002 -0.00092 0.00077
Au2 0.02237 -0.01618 -0.00652
Au3 -0.00013 -0.00041 -0.00025
Au4 -0.00008 -0.00145 -0.00070

F8 moved by 0.00035 0.00000 -0.01500
F1 -0.00008 0.00005 0.00111
F2 -0.00059 -0.00117 0.00043
F3 -0.00020 0.00259 -0.00037
F4 -0.00007 0.00012 -0.00436
F5 -0.00005 -0.00202 -0.00622
F6 -0.00010 -0.00034 -0.00182
F7 -0.00026 -0.00059 -0.00202
F8 -0.00880 0.05094 0.10739
F9 -0.00017 -0.00045 -0.00062
F10 -0.00030 0.00050 0.00090
F11 0.00009 0.00260 -0.00116
F12 0.00036 -0.00516 -0.00090
F13 0.00016 -0.00083 0.00703
F14 -0.00080 0.00844 0.00152
F15 -0.00055 -0.00158 -0.00064
F16 0.00022 0.00068 -0.00344
F17 -0.00025 0.00019 0.00005
F18 0.00070 0.00163 -0.01883
F19 0.00067 -0.00645 0.00866
F20 0.00007 0.00051 -0.00243
F21 0.00010 -0.00097 0.00043
F22 0.00015 -0.00052 -0.00080
F23 -0.00006 0.00029 -0.00077
F24 0.00018 -0.00007 -0.00071
F25 0.00026 0.00038 0.00019
F26 0.00013 -0.00095 0.00062
F27 0.00010 0.00070 -0.00045
F28 0.00034 0.00172 0.00052
F29 -0.00025 -0.00030 0.00065
F30 -0.00023 -0.00018 -0.00043
F31 0.00011 0.00045 -0.00053
F32 0.00023 0.00102 -0.00096
F33 0.00037 -0.00019 0.00150
F34 -0.00010 -0.00006 -0.00004
F35 0.00024 -0.00098 -0.00074
F36 0.00006 -0.00019 0.00035
K1 0.00050 0.00130 0.00053
K2 -0.00051 0.00167 -0.00071
Ca1 0.00073 0.00431 -0.00291
Ca2 -0.00020 0.00178 0.00642
Ca3 0.00100 0.01330 -0.01962
Ca4 0.00030 -0.00138 0.00735
Ca5 0.00010 -0.00055 -0.00069
Ca6 0.00003 -0.00107 0.00201
Ca7 -0.00077 -0.00059 0.00119
Ca8 -0.00002 -0.00066 -0.00059
Ca9 0.00021 0.00083 -0.00078
Ca10 -0.00026 -0.00034 0.00007
Ca11 -0.00006 0.00131 0.00378
Ca12 -0.00005 0.00160 0.00070
Rb1 -0.00006 -0.00210 0.00262
Rb2 0.00075 -0.00185 -0.03067
Rb3 0.00030 -0.00028 -0.00037
Rb4 0.00006 -0.00022 0.00020
Rb5 -0.00031 0.00053 0.00002
Rb6 -0.00030 -0.00033 -0.00019
Au1 0.00011 -0.00033 0.00053
Au2 0.00633 -0.06160 -0.04871
Au3 -0.00013 -0.00027 -0.00020
Au4 0.00056 -0.00489 -0.00308

F8 moved by -0.00035 0.00000 0.01500
F1 -0.00008 0.00001 0.00081
F2 -0.00060 -0.00100 0.00085
F3 -0.00016 -0.00234 0.00120
F4 -0.00006 -0.00015 0.00368
F5 -0.00022 0.00057 0.00515
F6 -0.00014 -0.00056 0.00071
F7 -0.00026 0.00146 0.00152
F8 0.00904 -0.05045 -0.10523
F9 -0.00015 0.00187 0.00220
F10 -0.00039 0.00290 -0.00201
F11 0.00010 -0.00222 0.00096
F12 0.00009 0.00499 0.00194
F13 -0.00032 0.00249 -0.00614
F14 0.00026 -0.00552 0.00078
F15 -0.00030 0.00036 -0.00065
F16 0.00029 -0.00065 0.00219
F17 -0.00024 -0.00071 0.00044
F18 -0.00105 -0.00222 0.02097
F19 0.00048 0.00466 -0.00993
F20 0.00009 -0.00043 0.00050
F21 0.00011 0.00006 0.00064
F22 0.00015 -0.00011 -0.00057
F23 -0.00004 0.00088 -0.00076
F24 0.00018 0.00030 -0.00012
F25 0.00026 0.00046 0.00029
F26 0.00013 -0.00050 0.00040
F27 0.00010 0.00089 -0.00035
F28 0.00036 0.00167 0.00061
F29 -0.00025 0.00033 0.00058
F30 -0.00023 0.00007 -0.00062
F31 0.00021 0.00099 -0.00106
F32 0.00030 0.00173 -0.00132
F33 0.00048 -0.00104 -0.00020
F34 -0.00009 0.00043 0.00023
F35 0.00025 0.00047 0.00024
F36 0.00006 0.00013 0.00032
K1 0.00056 0.00036 -0.00071
K2 -0.00056 0.00001 0.00089
Ca1 0.00084 -0.00548 0.00011
Ca2 -0.00024 -0.00106 -0.00525
Ca3 -0.00095 -0.01620 0.02150
Ca4 0.00023 -0.00005 -0.00724
Ca5 0.00010 -0.00010 -0.00112
Ca6 0.00004 0.00263 -0.00266
Ca7 -0.00080 -0.00061 0.00156
Ca8 -0.00002 -0.00140 -0.00105
Ca9 0.00021 -0.00012 -0.00034
Ca10 -0.00027 -0.00104 -0.00014
Ca11 -0.00013 -0.00198 -0.00194
Ca12 -0.00005 -0.00004 -0.00005
Rb1 -0.00007 0.00133 -0.00328
Rb2 -0.00008 0.00233 0.02914
Rb3 0.00029 -0.00007 0.00140
Rb4 0.00007 -0.00050 0.00047
Rb5 -0.00031 0.00008 0.00014
Rb6 -0.00029 -0.00002 -0.00086
Au1 -0.00008 -0.00171 0.00109
Au2 -0.00614 0.06179 0.04891
Au3 -0.00015 -0.00073 -0.00026
Au4 -0.00057 0.00274 0.00145

F8 moved by 0.00000 -0.01500 0.00000
F1 -0.00011 -0.00263 0.00132
F2 -0.00064 -0.00271 0.00122
F3 -0.00013 -0.00509 0.00454
F4 -0.00005 0.00377 -0.00006
F5 -0.00011 0.00278 -0.00185
F6 -0.00016 -0.00078 0.00082
F7 -0.00028 0.00478 -0.00287
F8 -0.01322 0.20746 0.04717
F9 -0.00014 0.00100 -0.00113
F10 -0.00033 -0.00175 -0.00218
F11 0.00012 0.00269 0.00833
F12 0.00027 0.00052 -0.00393
F13 0.00071 -0.01095 -0.00302
F14 -0.00110 0.01078 0.00524
F15 -0.00070 -0.00303 -0.00082
F16 0.00023 0.00271 0.00047
F17 -0.00024 -0.00263 0.00094
F18 -0.00057 0.01605 0.00200
F19 0.00033 0.00620 -0.00018
F20 0.00006 0.00131 -0.00156
F21 0.00016 -0.00268 -0.00038
F22 0.00013 -0.00248 -0.00088
F23 -0.00015 -0.00250 -0.00047
F24 0.00019 -0.00159 -0.00062
F25 0.00026 -0.00211 0.00024
F26 0.00014 -0.00342 0.00076
F27 0.00009 -0.00136 0.00023
F28 0.00025 -0.00093 0.00119
F29 -0.00027 -0.00247 0.00041
F30 -0.00029 -0.00272 -0.00050
F31 0.00013 -0.00219 -0.00111
F32 0.00009 -0.00086 -0.00064
F33 0.00092 -0.00458 0.00050
F34 -0.00010 -0.00194 -0.00005
F35 0.00028 -0.00140 -0.00158
F36 0.00007 -0.00211 0.00031
K1 0.00053 0.00221 -0.00009
K2 -0.00055 0.00457 0.00061
Ca1 0.00087 0.00373 0.00619
Ca2 -0.00025 -0.00379 0.00266
Ca3 -0.00119 -0.03029 0.00356
Ca4 0.00028 -0.01216 -0.00183
Ca5 0.00008 0.00358 -0.00181
Ca6 0.00004 0.00238 -0.00554
Ca7 -0.00091 0.00489 0.00068
Ca8 -0.00004 0.00349 -0.00087
Ca9 0.00022 0.00516 -0.00016
Ca10 -0.00025 0.00369 0.00022
Ca11 0.00001 -0.00183 0.00721
Ca12 -0.00003 0.00480 0.00134
Rb1 -0.00011 -0.00510 -0.00089
Rb2 0.00032 -0.00733 0.00360
Rb3 0.00034 0.00369 0.00012
Rb4 0.00006 0.00232 0.00043
Rb5 -0.00029 0.00284 -0.00028
Rb6 -0.00033 0.00079 -0.00162
Au1 0.00030 0.00166 -0.00027
Au2 0.01422 -0.18080 -0.06474
Au3 0.00008 0.00240 -0.00077
Au4 0.00072 -0.00604 0.00036

F8 moved by 0.00000 0.01500 0.00000
F1 -0.00006 0.00268 0.00060
F2 -0.00054 0.00054 0.00006
F3 -0.00023 0.00525 -0.00364
F4 -0.00008 -0.00382 -0.00062
F5 -0.00016 -0.00418 0.00092
F6 -0.00009 -0.00009 -0.00189
F7 -0.00025 -0.00398 0.00242
F8 0.01482 -0.21751 -0.05375
F9 -0.00018 0.00048 0.00271
F10 -0.00037 0.00515 0.00101
F11 0.00007 -0.00224 -0.00843
F12 0.00018 -0.00054 0.00494
F13 -0.00084 0.01236 0.00377
F14 0.00057 -0.00814 -0.00297
F15 -0.00015 0.00184 -0.00049
F16 0.00028 -0.00263 -0.00166
F17 -0.00025 0.00212 -0.00044
F18 0.00028 -0.01656 -0.00088
F19 0.00079 -0.00813 -0.00075
F20 0.00010 -0.00127 -0.00032
F21 0.00005 0.00178 0.00146
F22 0.00017 0.00187 -0.00049
F23 0.00005 0.00368 -0.00106
F24 0.00017 0.00183 -0.00019
F25 0.00027 0.00295 0.00024
F26 0.00013 0.00197 0.00025
F27 0.00010 0.00295 -0.00104
F28 0.00044 0.00432 -0.00006
F29 -0.00024 0.00252 0.00082
F30 -0.00016 0.00261 -0.00055
F31 0.00019 0.00364 -0.00049
F32 0.00044 0.00363 -0.00165
F33 -0.00007 0.00336 0.00077
F34 -0.00009 0.00231 0.00024
F35 0.00021 0.00090 0.00111
F36 0.00005 0.00206 0.00037
K1 0.00053 -0.00057 -0.00009
K2 -0.00052 -0.00295 -0.00040
Ca1 0.00069 -0.00501 -0.00885
Ca2 -0.00018 0.00440 -0.00158
Ca3 0.00116 0.02585 -0.00038
Ca4 0.00025 0.01073 0.00193
Ca5 0.00011 -0.00423 -0.00001
Ca6 0.00003 -0.00085 0.00480
Ca7 -0.00066 -0.00609 0.00209
Ca8 0.00000 -0.00556 -0.00078
Ca9 0.00021 -0.00446 -0.00096
Ca10 -0.00028 -0.00508 -0.00031
Ca11 -0.00021 0.00122 -0.00552
Ca12 -0.00007 -0.00327 -0.00071
Rb1 -0.00002 0.00440 0.00017
Rb2 0.00030 0.00785 -0.00357
Rb3 0.00025 -0.00402 0.00092
Rb4 0.00006 -0.00304 0.00025
Rb5 -0.00033 -0.00224 0.00044
Rb6 -0.00026 -0.00113 0.00057
Au1 -0.00028 -0.00371 0.00189
Au2 -0.01532 0.19340 0.07138
Au3 -0.00036 -0.00340 0.00031
Au4 -0.00075 0.00406 -0.00191

F9 moved by -0.01500 0.00000 -0.00002
F1 -0.00008 0.00002 0.00110
F2 -0.00039 -0.00052 0.00063
F3 -0.00019 0.00008 0.00047
F4 0.00010 0.00001 -0.00042
F5 -0.00064 -0.00066 -0.00055
F6 -0.00411 -0.00091 -0.00177
F7 -0.00026 0.00043 -0.00025
F8 0.00005 0.00060 0.00075
F9 0.04183 -0.00036 -0.00152
F10 0.00021 0.00161 -0.00059
F11 0.00009 0.00015 -0.00003
F12 -0.01290 -0.00216 -0.00205
F13 -0.00027 0.00104 0.00063
F14 -0.00028 0.00139 0.00116
F15 -0.00264 -0.00500 0.00118
F16 0.00075 -0.00047 -0.00047
F17 -0.00027 -0.00031 0.00048
F18 -0.00015 -0.00031 0.00068
F19 0.00059 -0.00108 -0.00064
F20 0.00008 0.00005 -0.00097
F21 0.00011 -0.00044 0.00054
F22 0.00015 -0.00028 -0.00068
F23 -0.00005 0.00063 -0.00081
F24 0.00018 0.00014 -0.00041
F25 0.00026 0.00051 0.00030
F26 0.00013 -0.00073 0.00052
F27 0.00010 0.00081 -0.00042
F28 0.00035 0.00172 0.00056
F29 -0.00025 0.00004 0.00063
F30 -0.00023 -0.00005 -0.00053
F31 0.00016 0.00073 -0.00079
F32 0.00028 0.00113 -0.00104
F33 0.00042 -0.00059 0.00065
F34 -0.00009 0.00021 0.00010
F35 0.00025 -0.00024 -0.00025
F36 0.00006 -0.00001 0.00037
K1 0.00044 0.00542 0.00183
K2 -0.00053 0.00082 0.00008
Ca1 -0.00316 -0.00044 0.00178
Ca2 -0.01909 0.00328 0.00000
Ca3 0.00003 -0.00105 0.00075
Ca4 0.00029 -0.00064 0.00007
Ca5 0.00010 -0.00045 -0.00124
Ca6 -0.00022 0.00098 -0.00075
Ca7 -0.00078 -0.00063 0.00139
Ca8 -0.00002 -0.00109 -0.00081
Ca9 0.00021 0.00034 -0.00059
Ca10 -0.00027 -0.00077 -0.00008
Ca11 -0.00010 -0.00036 0.00091
Ca12 -0.00005 0.00074 0.00032
Rb1 -0.00006 -0.00041 -0.00034
Rb2 0.00021 0.00027 -0.00013
Rb3 0.00030 -0.00011 0.00038
Rb4 0.00006 -0.00036 0.00026
Rb5 -0.00031 0.00033 0.00012
Rb6 -0.00029 -0.00019 -0.00052
Au1 -0.00010 -0.00052 0.00061
Au2 0.00014 -0.00051 0.00023
Au3 -0.00016 -0.00081 -0.00006
Au4 -0.00001 -0.00104 -0.00081

F9 moved by 0.01500 0.00000 0.00002
F1 -0.00008 0.00005 0.00082
F2 -0.00080 -0.00163 0.00066
F3 -0.00017 0.00015 0.00033
F4 -0.00023 0.00000 -0.00030
F5 0.00037 -0.00091 -0.00037
F6 0.00388 -0.00006 0.00052
F7 -0.00027 0.00043 -0.00023
F8 0.00005 0.00057 0.00078
F9 -0.04213 -0.00022 0.00393
F10 -0.00090 0.00181 -0.00057
F11 0.00010 0.00021 -0.00018
F12 0.01333 0.00229 0.00354
F13 0.00011 0.00051 0.00016
F14 -0.00026 0.00138 0.00114
F15 0.00184 0.00372 -0.00244
F16 -0.00026 0.00041 -0.00072
F17 -0.00022 -0.00022 0.00002
F18 -0.00015 -0.00031 0.00066
F19 0.00059 -0.00109 -0.00064
F20 0.00008 0.00002 -0.00096
F21 0.00011 -0.00046 0.00053
F22 0.00015 -0.00033 -0.00068
F23 -0.00004 0.00057 -0.00072
F24 0.00018 0.00011 -0.00041
F25 0.00026 0.00034 0.00018
F26 0.00013 -0.00071 0.00049
F27 0.00010 0.00079 -0.00039
F28 0.00035 0.00170 0.00057
F29 -0.00025 0.00001 0.00060
F30 -0.00023 -0.00004 -0.00052
F31 0.00016 0.00072 -0.00079
F32 0.00025 0.00164 -0.00125
F33 0.00042 -0.00060 0.00065
F34 -0.00009 0.00017 0.00010
F35 0.00025 -0.00026 -0.00025
F36 0.00006 -0.00003 0.00030
K1 0.00058 -0.00364 -0.00199
K2 -0.00053 0.00083 0.00009
Ca1 0.00473 -0.00069 -0.00474
Ca2 0.01862 -0.00070 0.00009
Ca3 0.00005 -0.00097 0.00096
Ca4 0.00024 -0.00075 0.00005
Ca5 0.00010 -0.00020 -0.00058
Ca6 0.00029 0.00061 0.00009
Ca7 -0.00079 -0.00061 0.00137
Ca8 -0.00002 -0.00100 -0.00083
Ca9 0.00021 0.00034 -0.00054
Ca10 -0.00027 -0.00064 0.00000
Ca11 -0.00010 -0.00032 0.00090
Ca12 -0.00005 0.00079 0.00033
Rb1 -0.00007 -0.00034 -0.00034
Rb2 0.00040 0.00035 -0.00004
Rb3 0.00029 -0.00024 0.00067
Rb4 0.00006 -0.00037 0.00041
Rb5 -0.00031 0.00026 0.00004
Rb6 -0.00029 -0.00017 -0.00052
Au1 0.00014 -0.00155 0.00101
Au2 0.00014 -0.00049 0.00023
Au3 -0.00012 -0.00021 -0.00040
Au4 -0.00001 -0.00103 -0.00081

F9 moved by 0.00035 0.00000 -0.01500
F1 -0.00007 0.00053 -0.00098
F2 -0.00059 -0.00441 0.00169
F3 -0.00019 -0.00021 -0.00511
F4 -0.00004 0.00316 -0.00076
F5 -0.00017 0.00342 0.00865
F6 -0.00124 -0.00567 -0.01146
F7 -0.00027 0.00197 -0.00077
F8 0.00014 -0.00131 -0.00065
F9 -0.00383 -0.00027 0.10407
F10 -0.00043 0.00697 -0.00689
F11 0.00009 0.00097 -0.00547
F12 -0.00191 -0.01559 -0.00594
F13 -0.00019 -0.00364 -0.00784
F14 -0.00023 0.00068 0.00192
F15 0.00188 0.00880 0.00101
F16 0.00056 0.01093 -0.01553
F17 -0.00027 -0.00335 -0.00195
F18 -0.00016 -0.00001 -0.00214
F19 0.00061 -0.00127 -0.00113
F20 0.00007 0.00070 -0.00085
F21 0.00011 -0.00030 0.00041
F22 0.00015 -0.00023 -0.00052
F23 -0.00003 0.00090 -0.00050
F24 0.00018 0.00036 -0.00040
F25 0.00027 -0.00054 -0.00012
F26 0.00013 -0.00042 0.00033
F27 0.00010 0.00098 -0.00029
F28 0.00035 0.00186 0.00076
F29 -0.00025 0.00016 0.00047
F30 -0.00022 0.00022 -0.00052
F31 0.00016 0.00088 -0.00084
F32 0.00035 0.00273 -0.00177
F33 0.00042 -0.00059 0.00061
F34 -0.00009 0.00032 0.00016
F35 0.00025 0.00028 -0.00041
F36 0.00006 0.00003 0.00004
K1 0.00267 -0.00623 -0.00881
K2 -0.00054 0.00074 0.00025
Ca1 0.00404 0.00196 -0.04818
Ca2 -0.00099 0.00185 -0.02671
Ca3 0.00005 0.00083 0.01012
Ca4 0.00028 -0.00578 0.00497
Ca5 0.00009 0.00274 0.00131
Ca6 -0.00009 0.00342 0.01359
Ca7 -0.00079 -0.00095 0.00124
Ca8 -0.00002 -0.00137 -0.00107
Ca9 0.00021 -0.00002 -0.00031
Ca10 -0.00026 -0.00047 0.00013
Ca11 -0.00009 -0.00161 0.00171
Ca12 -0.00006 0.00029 0.00046
Rb1 -0.00007 -0.00169 -0.00154
Rb2 0.00029 0.00451 -0.00083
Rb3 0.00025 -0.00187 0.00486
Rb4 0.00007 -0.00071 0.00104
Rb5 -0.00031 -0.00024 -0.00011
Rb6 -0.00029 -0.00056 -0.00075
Au1 -0.00015 -0.00436 0.00224
Au2 0.00003 0.00048 0.00112
Au3 -0.00001 0.00085 -0.00135
Au4 -0.00002 -0.00090 -0.00068

F9 moved by -0.00035 0.00000 0.01500
F1 -0.00010 -0.00049 0.00291
F2 -0.00059 0.00227 -0.00041
F3 -0.00017 0.00046 0.00597
F4 -0.00009 -0.00323 0.00014
F5 -0.00010 -0.00511 -0.00968
F6 0.00096 0.00471 0.01027
F7 -0.00025 -0.00113 0.00031
F8 -0.00005 0.00253 0.00217
F9 0.00382 0.00182 -0.10708
F10 -0.00027 -0.00366 0.00582
F11 0.00010 -0.00059 0.00531
F12 0.00241 0.01576 0.00694
F13 0.00003 0.00535 0.00879
F14 -0.00031 0.00207 0.00035
F15 -0.00274 -0.01001 -0.00241
F16 -0.00004 -0.01060 0.01403
F17 -0.00022 0.00284 0.00248
F18 -0.00014 -0.00059 0.00353
F19 0.00058 -0.00089 -0.00015
F20 0.00009 -0.00065 -0.00106
F21 0.00010 -0.00061 0.00067
F22 0.00015 -0.00039 -0.00084
F23 -0.00007 0.00028 -0.00103
F24 0.00018 -0.00012 -0.00042
F25 0.00026 0.00139 0.00060
F26 0.00013 -0.00103 0.00068
F27 0.00010 0.00061 -0.00053
F28 0.00035 0.00154 0.00037
F29 -0.00025 -0.00012 0.00076
F30 -0.00024 -0.00033 -0.00053
F31 0.00016 0.00057 -0.00074
F32 0.00018 0.00003 -0.00052
F33 0.00043 -0.00062 0.00069
F34 -0.00009 0.00006 0.00004
F35 0.00024 -0.00079 -0.00009
F36 0.00007 -0.00009 0.00063
K1 -0.00158 0.00764 0.00867
K2 -0.00053 0.00091 -0.00007
Ca1 -0.00284 -0.00371 0.05046
Ca2 0.00058 -0.00075 0.02773
Ca3 0.00003 -0.00295 -0.00851
Ca4 0.00025 0.00437 -0.00497
Ca5 0.00011 -0.00340 -0.00316
Ca6 0.00015 -0.00187 -0.01429
Ca7 -0.00078 -0.00027 0.00152
Ca8 -0.00002 -0.00070 -0.00058
Ca9 0.00021 0.00072 -0.00082
Ca10 -0.00027 -0.00092 -0.00022
Ca11 -0.00010 0.00095 0.00008
Ca12 -0.00005 0.00126 0.00018
Rb1 -0.00006 0.00099 0.00086
Rb2 0.00033 -0.00394 0.00073
Rb3 0.00034 0.00157 -0.00388
Rb4 0.00006 0.00000 -0.00036
Rb5 -0.00031 0.00084 0.00026
Rb6 -0.00030 0.00022 -0.00028
Au1 0.00017 0.00229 -0.00062
Au2 0.00025 -0.00150 -0.00066
Au3 -0.00027 -0.00187 0.00090
Au4 0.00000 -0.00115 -0.00094

F9 moved by 0.00000 -0.01500 0.00000
F1 -0.00008 0.00065 0.00063
F2 -0.00038 -0.00447 -0.00084
F3 -0.00018 0.00296 0.00015
F4 -0.00007 -0.00219 0.00304
F5 -0.00018 -0.02399 -0.00187
F6 -0.00042 0.00677 -0.00607
F7 -0.00026 -0.00120 0.00058
F8 0.00007 0.00084 -0.00040
F9 -0.00034 0.10123 0.00063
F10 -0.00040 0.00571 0.00052
F11 0.00007 0.00289 0.00119
F12 -0.00167 0.00396 -0.01358
F13 -0.00007 0.00423 0.00077
F14 -0.00006 -0.00108 -0.00026
F15 -0.00374 -0.01146 0.00706
F16 0.00022 0.00248 0.01205
F17 -0.00033 0.00191 -0.00165
F18 -0.00014 0.00043 0.00241
F19 0.00063 -0.00222 -0.00076
F20 0.00011 -0.00224 -0.00047
F21 0.00013 -0.00195 0.00044
F22 0.00013 -0.00217 -0.00134
F23 -0.00014 -0.00233 -0.00050
F24 0.00018 -0.00170 -0.00043
F25 0.00027 -0.00047 -0.00046
F26 0.00013 -0.00243 0.00096
F27 0.00009 -0.00104 -0.00014
F28 0.00032 -0.00014 0.00030
F29 -0.00026 -0.00178 0.00062
F30 -0.00028 -0.00205 -0.00047
F31 0.00016 -0.00108 -0.00095
F32 0.00008 -0.00132 0.00016
F33 0.00069 -0.00279 0.00016
F34 -0.00010 -0.00162 -0.00014
F35 0.00024 -0.00239 -0.00008
F36 0.00007 -0.00120 0.00023
K1 0.00491 -0.02841 -0.00775
K2 -0.00053 0.00252 0.00023
Ca1 0.00084 -0.02015 0.00087
Ca2 0.00066 -0.03236 0.00501
Ca3 0.00003 -0.00562 0.00069
Ca4 0.00025 -0.00023 -0.00537
Ca5 0.00010 -0.00043 0.00230
Ca6 0.00011 -0.01006 0.00077
Ca7 -0.00084 0.00322 0.00133
Ca8 -0.00004 0.00306 -0.00040
Ca9 0.00021 0.00353 -0.00063
Ca10 -0.00026 0.00215 0.00066
Ca11 -0.00010 0.00267 0.00000
Ca12 -0.00003 0.00440 0.00038
Rb1 -0.00007 0.00338 -0.00075
Rb2 0.00025 0.00169 0.00420
Rb3 0.00027 -0.00232 -0.00016
Rb4 0.00005 0.00053 -0.00038
Rb5 -0.00029 0.00243 -0.00047
Rb6 -0.00032 0.00200 -0.00038
Au1 0.00047 0.00421 -0.00163
Au2 0.00007 0.00043 0.00049
Au3 0.00011 0.00292 -0.00094
Au4 -0.00038 0.00168 0.00044

F9 moved by 0.00000 0.01500 0.00000
F1 -0.00008 -0.00057 0.00128
F2 -0.00079 0.00226 0.00210
F3 -0.00018 -0.00270 0.00068
F4 -0.00006 0.00213 -0.00373
F5 -0.00008 0.02332 0.00085
F6 0.00018 -0.00758 0.00503
F7 -0.00027 0.00203 -0.00106
F8 0.00002 0.00032 0.00192
F9 -0.00020 -0.09938 0.00270
F10 -0.00030 -0.00224 -0.00169
F11 0.00012 -0.00252 -0.00139
F12 0.00214 -0.00421 0.01467
F13 -0.00009 -0.00265 0.00002
F14 -0.00048 0.00384 0.00256
F15 0.00278 0.01007 -0.00820
F16 0.00029 -0.00250 -0.01335
F17 -0.00016 -0.00238 0.00213
F18 -0.00017 -0.00106 -0.00105
F19 0.00056 0.00004 -0.00052
F20 0.00005 0.00231 -0.00146
F21 0.00008 0.00103 0.00064
F22 0.00018 0.00155 -0.00003
F23 0.00004 0.00350 -0.00103
F24 0.00018 0.00194 -0.00039
F25 0.00026 0.00132 0.00093
F26 0.00013 0.00099 0.00006
F27 0.00010 0.00263 -0.00068
F28 0.00038 0.00354 0.00083
F29 -0.00024 0.00181 0.00060
F30 -0.00018 0.00194 -0.00058
F31 0.00016 0.00252 -0.00064
F32 0.00045 0.00407 -0.00243
F33 0.00016 0.00158 0.00114
F34 -0.00009 0.00199 0.00034
F35 0.00026 0.00187 -0.00042
F36 0.00006 0.00115 0.00045
K1 -0.00351 0.02808 0.00673
K2 -0.00053 -0.00086 -0.00005
Ca1 0.00074 0.01889 -0.00380
Ca2 -0.00115 0.03417 -0.00467
Ca3 0.00005 0.00358 0.00103
Ca4 0.00028 -0.00114 0.00546
Ca5 0.00009 -0.00025 -0.00405
Ca6 -0.00005 0.01156 -0.00148
Ca7 -0.00073 -0.00443 0.00143
Ca8 0.00000 -0.00512 -0.00124
Ca9 0.00021 -0.00282 -0.00050
Ca10 -0.00027 -0.00354 -0.00073
Ca11 -0.00009 -0.00332 0.00181
Ca12 -0.00007 -0.00285 0.00027
Rb1 -0.00006 -0.00411 0.00008
Rb2 0.00037 -0.00105 -0.00437
Rb3 0.00032 0.00194 0.00121
Rb4 0.00008 -0.00126 0.00105
Rb5 -0.00033 -0.00182 0.00063
Rb6 -0.00027 -0.00235 -0.00065
Au1 -0.00046 -0.00624 0.00324
Au2 0.00021 -0.00142 -0.00003
Au3 -0.00039 -0.00389 0.00047
Au4 0.00035 -0.00373 -0.00206

F10 moved by -0.01500 0.00000 -0.00002
F1 -0.00100 -0.00012 0.00099
F2 -0.00060 -0.00112 0.00074
F3 -0.00023 0.00014 0.00027
F4 -0.00007 -0.00001 -0.00038
F5 -0.00015 -0.00066 -0.00057
F6 -0.00012 -0.00053 -0.00056
F7 -0.00026 0.00044 -0.00024
F8 0.00000 0.00061 0.00082
F9 0.00040 0.00067 0.00063
F10 0.06947 -0.00387 -0.00288
F11 0.00004 0.00015 -0.00011
F12 -0.00323 0.00054 0.00083
F13 -0.00843 0.00119 0.00086
F14 -0.00027 0.00144 0.00115
F15 0.00018 0.00191 0.00436
F16 0.00025 -0.00001 -0.00069
F17 -0.00018 -0.00029 0.00033
F18 -0.00015 -0.00034 0.00067
F19 0.00059 -0.00106 -0.00063
F20 0.00008 0.00006 -0.00097
F21 0.00011 -0.00043 0.00054
F22 0.00015 -0.00027 -0.00065
F23 -0.00004 0.00070 -0.00078
F24 0.00018 0.00016 -0.00041
F25 0.00026 0.00041 0.00027
F26 0.00013 -0.00071 0.00049
F27 0.00010 0.00084 -0.00041
F28 0.00035 0.00174 0.00056
F29 -0.00025 0.00005 0.00062
F30 -0.00023 -0.00001 -0.00053
F31 0.00016 0.00076 -0.00079
F32 0.00033 0.00156 -0.00123
F33 0.00042 -0.00056 0.00066
F34 -0.00009 0.00022 0.00011
F35 0.00025 -0.00022 -0.00025
F36 0.00006 -0.00002 0.00035
K1 0.00055 0.00102 -0.00003
K2 -0.00053 0.00079 0.00008
Ca1 -0.04226 0.00313 -0.00753
Ca2 -0.00020 0.00033 0.00083
Ca3 -0.00063 -0.00067 0.00097
Ca4 0.00027 -0.00069 0.00009
Ca5 0.00013 -0.00026 -0.00105
Ca6 0.00003 0.00084 -0.00030
Ca7 -0.00078 -0.00069 0.00139
Ca8 -0.00002 -0.00112 -0.00084
Ca9 0.00021 0.00030 -0.00056
Ca10 -0.00027 -0.00073 -0.00008
Ca11 -0.00010 -0.00037 0.00090
Ca12 -0.00005 0.00071 0.00031
Rb1 -0.00006 -0.00041 -0.00032
Rb2 0.00031 0.00019 -0.00014
Rb3 -0.01412 -0.00164 0.00303
Rb4 0.00006 -0.00032 0.00037
Rb5 -0.00031 0.00026 0.00011
Rb6 -0.00029 -0.00022 -0.00052
Au1 -0.00013 -0.00164 0.00101
Au2 0.00014 -0.00053 0.00021
Au3 -0.00015 -0.00056 -0.00026
Au4 0.00000 -0.00109 -0.00083

F10 moved by 0.01500 0.00000 0.00002
F1 0.00084 0.00017 0.00092
F2 -0.00059 -0.00107 0.00054
F3 -0.00013 0.00011 0.00050
F4 -0.00006 -0.00003 -0.00031
F5 -0.00012 -0.00076 -0.00045
F6 -0.00013 -0.00037 -0.00056
F7 -0.00026 0.00041 -0.00023
F8 0.00009 0.00057 0.00072
F9 -0.00071 0.00076 0.00078
F10 -0.06989 0.00551 0.00336
F11 0.00014 0.00022 -0.00009
F12 0.00365 -0.00066 0.00033
F13 0.00828 0.00060 0.00012
F14 -0.00026 0.00133 0.00114
F15 -0.00114 -0.00313 -0.00558
F16 0.00025 0.00005 -0.00056
F17 -0.00032 -0.00022 0.00018
F18 -0.00015 -0.00029 0.00069
F19 0.00059 -0.00111 -0.00065
F20 0.00008 0.00001 -0.00095
F21 0.00011 -0.00047 0.00053
F22 0.00015 -0.00034 -0.00072
F23 -0.00005 0.00050 -0.00076
F24 0.00018 0.00009 -0.00042
F25 0.00027 0.00044 0.00020
F26 0.00013 -0.00074 0.00052
F27 0.00010 0.00077 -0.00040
F28 0.00035 0.00167 0.00056
F29 -0.00025 0.00000 0.00061
F30 -0.00023 -0.00008 -0.00052
F31 0.00016 0.00070 -0.00079
F32 0.00021 0.00123 -0.00106
F33 0.00043 -0.00064 0.00064
F34 -0.00009 0.00016 0.00009
F35 0.00025 -0.00028 -0.00025
F36 0.00006 -0.00003 0.00033
K1 0.00051 0.00067 -0.00015
K2 -0.00053 0.00085 0.00009
Ca1 0.04368 -0.00230 0.00208
Ca2 -0.00023 0.00034 0.00035
Ca3 0.00071 -0.00127 0.00078
Ca4 0.00027 -0.00071 0.00000
Ca5 0.00007 -0.00039 -0.00076
Ca6 0.00004 0.00072 -0.00033
Ca7 -0.00079 -0.00055 0.00137
Ca8 -0.00002 -0.00096 -0.00081
Ca9 0.00021 0.00038 -0.00057
Ca10 -0.00027 -0.00068 0.00000
Ca11 -0.00010 -0.00029 0.00090
Ca12 -0.00005 0.00082 0.00033
Rb1 -0.00006 -0.00033 -0.00035
Rb2 0.00030 0.00039 -0.00003
Rb3 0.01469 0.00076 -0.00108
Rb4 0.00007 -0.00040 0.00032
Rb5 -0.00030 0.00033 0.00005
Rb6 -0.00029 -0.00015 -0.00052
Au1 0.00016 -0.00043 0.00060
Au2 0.00014 -0.00047 0.00025
Au3 -0.00013 -0.00044 -0.00021
Au4 -0.00002 -0.00098 -0.00079

F10 moved by 0.00035 0.00000 -0.01500
F1 0.00008 0.00667 -0.00190
F2 -0.00061 -0.00132 -0.00173
F3 -0.00016 -0.00309 -0.00695
F4 -0.00007 0.00029 -0.00189
F5 -0.00018 0.00135 -0.00185
F6 -0.00002 -0.00064 -0.00520
F7 -0.00026 0.00021 -0.00056
F8 0.00005 -0.00101 0.00222
F9 -0.00018 0.00183 -0.00554
F10 -0.00522 -0.02489 0.07696
F11 0.00010 -0.00219 -0.00196
F12 -0.00011 0.01540 -0.00341
F13 0.00023 -0.00789 0.00677
F14 -0.00036 0.00243 0.00147
F15 0.00412 -0.01751 -0.01442
F16 0.00023 -0.00069 -0.00406
F17 -0.00028 0.00035 -0.00353
F18 -0.00015 -0.00209 -0.00028
F19 0.00059 -0.00113 -0.00067
F20 0.00008 0.00035 -0.00125
F21 0.00010 -0.00027 0.00051
F22 0.00014 -0.00033 -0.00157
F23 -0.00007 -0.00004 -0.00081
F24 0.00018 0.00025 -0.00055
F25 0.00027 0.00198 -0.00097
F26 0.00012 -0.00004 0.00100
F27 0.00010 0.00076 -0.00048
F28 0.00035 0.00182 0.00061
F29 -0.00025 0.00047 0.00058
F30 -0.00023 -0.00002 -0.00028
F31 0.00016 0.00099 -0.00060
F32 -0.00001 -0.00089 0.00093
F33 0.00039 -0.00036 0.00081
F34 -0.00009 0.00039 -0.00018
F35 0.00025 -0.00012 -0.00034
F36 0.00006 0.00090 0.00007
K1 0.00041 0.00263 0.00433
K2 -0.00053 0.00072 -0.00002
Ca1 -0.00202 0.01447 -0.04083
Ca2 -0.00022 -0.00232 0.00811
Ca3 0.00008 0.01038 0.00267
Ca4 0.00026 0.00069 0.00299
Ca5 0.00015 -0.00300 0.00561
Ca6 -0.00001 0.00331 0.00904
Ca7 -0.00078 -0.00083 0.00116
Ca8 -0.00003 -0.00098 -0.00032
Ca9 0.00021 -0.00041 -0.00095
Ca10 -0.00027 -0.00205 0.00102
Ca11 -0.00009 -0.00036 0.00132
Ca12 -0.00005 0.00036 0.00055
Rb1 -0.00006 -0.00124 0.00016
Rb2 0.00035 -0.00191 -0.00268
Rb3 0.00249 0.00657 -0.01750
Rb4 0.00003 -0.00301 -0.00134
Rb5 -0.00030 0.00071 -0.00040
Rb6 -0.00029 -0.00039 -0.00047
Au1 0.00121 0.00648 -0.00256
Au2 0.00011 0.00004 0.00014
Au3 -0.00013 -0.00010 0.00022
Au4 0.00009 -0.00168 -0.00119

F10 moved by -0.00035 0.00000 0.01500
F1 -0.00025 -0.00666 0.00383
F2 -0.00058 -0.00087 0.00303
F3 -0.00020 0.00336 0.00785
F4 -0.00006 -0.00033 0.00122
F5 -0.00009 -0.00279 0.00084
F6 -0.00022 -0.00025 0.00412
F7 -0.00026 0.00064 0.00009
F8 0.00004 0.00218 -0.00069
F9 -0.00015 -0.00038 0.00717
F10 0.00445 0.02821 -0.07774
F11 0.00009 0.00259 0.00176
F12 0.00056 -0.01537 0.00447
F13 -0.00040 0.00947 -0.00606
F14 -0.00018 0.00033 0.00082
F15 -0.00476 0.01592 0.01269
F16 0.00028 0.00074 0.00284
F17 -0.00021 -0.00086 0.00404
F18 -0.00016 0.00149 0.00164
F19 0.00059 -0.00104 -0.00061
F20 0.00009 -0.00028 -0.00067
F21 0.00011 -0.00064 0.00056
F22 0.00016 -0.00028 0.00021
F23 -0.00002 0.00123 -0.00072
F24 0.00018 -0.00001 -0.00027
F25 0.00026 -0.00115 0.00146
F26 0.00014 -0.00141 0.00001
F27 0.00010 0.00083 -0.00033
F28 0.00035 0.00158 0.00052
F29 -0.00026 -0.00043 0.00065
F30 -0.00023 -0.00008 -0.00077
F31 0.00016 0.00046 -0.00099
F32 0.00054 0.00367 -0.00322
F33 0.00045 -0.00085 0.00049
F34 -0.00010 -0.00001 0.00038
F35 0.00025 -0.00039 -0.00016
F36 0.00007 -0.00095 0.00061
K1 0.00065 -0.00097 -0.00452
K2 -0.00054 0.00094 0.00019
Ca1 0.00357 -0.01474 0.03742
Ca2 -0.00021 0.00301 -0.00700
Ca3 0.00000 -0.01251 -0.00092
Ca4 0.00027 -0.00210 -0.00292
Ca5 0.00004 0.00236 -0.00745
Ca6 0.00007 -0.00179 -0.00976
Ca7 -0.00079 -0.00039 0.00160
Ca8 -0.00002 -0.00109 -0.00133
Ca9 0.00021 0.00111 -0.00017
Ca10 -0.00026 0.00066 -0.00110
Ca11 -0.00010 -0.00030 0.00049
Ca12 -0.00005 0.00118 0.00009
Rb1 -0.00007 0.00051 -0.00083
Rb2 0.00026 0.00252 0.00251
Rb3 -0.00203 -0.00747 0.01926
Rb4 0.00009 0.00230 0.00202
Rb5 -0.00031 -0.00012 0.00056
Rb6 -0.00029 0.00004 -0.00056
Au1 -0.00117 -0.00853 0.00415
Au2 0.00017 -0.00104 0.00032
Au3 -0.00015 -0.00090 -0.00069
Au4 -0.00011 -0.00037 -0.00043

F10 moved by 0.00000 -0.01500 0.00000
F1 -0.00010 -0.00159 0.00321
F2 -0.00051 0.00091 -0.00046
F3 -0.00020 0.00609 0.00031
F4 -0.00006 -0.00036 0.00006
F5 -0.00010 -0.00145 0.00159
F6 -0.00005 0.00251 -0.00004
F7 -0.00026 -0.00073 -0.00032
F8 0.00019 -0.00286 -0.00043
F9 -0.00027 0.00469 0.00613
F10 -0.00499 0.05859 -0.02693
F11 0.00008 0.00230 -0.00330
F12 -0.00030 -0.01167 0.01218
F13 0.00040 -0.00944 -0.00872
F14 -0.00010 -0.00076 0.00097
F15 0.00297 0.00392 -0.01081
F16 0.00027 0.00183 0.00058
F17 -0.00024 0.00253 0.00155
F18 -0.00013 -0.00113 -0.00039
F19 0.00065 -0.00272 -0.00128
F20 0.00009 -0.00138 -0.00087
F21 0.00013 -0.00192 0.00036
F22 0.00014 -0.00189 -0.00111
F23 -0.00015 -0.00205 -0.00079
F24 0.00018 -0.00146 -0.00047
F25 0.00026 0.00002 0.00042
F26 0.00014 -0.00265 0.00089
F27 0.00010 -0.00085 -0.00019
F28 0.00031 -0.00004 0.00044
F29 -0.00026 -0.00170 0.00069
F30 -0.00028 -0.00200 -0.00052
F31 0.00015 -0.00112 -0.00095
F32 0.00012 -0.00139 -0.00043
F33 0.00069 -0.00283 0.00022
F34 -0.00010 -0.00141 -0.00008
F35 0.00024 -0.00211 -0.00032
F36 0.00007 -0.00132 0.00057
K1 0.00052 -0.00339 0.00085
K2 -0.00053 0.00267 0.00026
Ca1 0.00358 -0.03346 0.01015
Ca2 -0.00017 -0.00173 -0.00554
Ca3 0.00006 0.00080 0.01306
Ca4 0.00027 -0.00049 0.00064
Ca5 0.00010 -0.00175 -0.00259
Ca6 0.00008 -0.00634 -0.00127
Ca7 -0.00084 0.00312 0.00129
Ca8 -0.00004 0.00249 -0.00046
Ca9 0.00021 0.00362 -0.00066
Ca10 -0.00026 0.00181 0.00010
Ca11 -0.00008 0.00211 0.00132
Ca12 -0.00003 0.00410 0.00046
Rb1 -0.00007 0.00113 -0.00097
Rb2 0.00028 0.00410 -0.00049
Rb3 -0.00092 -0.01092 0.00980
Rb4 0.00006 0.00154 -0.00042
Rb5 -0.00030 0.00249 -0.00010
Rb6 -0.00031 0.00155 -0.00055
Au1 -0.00019 -0.00204 0.00125
Au2 -0.00009 0.00235 0.00125
Au3 -0.00012 0.00036 0.00061
Au4 -0.00030 0.00133 0.00024

F10 moved by 0.00000 0.01500 0.00000
F1 -0.00006 0.00169 -0.00129
F2 -0.00067 -0.00306 0.00172
F3 -0.00016 -0.00585 0.00049
F4 -0.00007 0.00031 -0.00073
F5 -0.00017 0.00000 -0.00261
F6 -0.00019 -0.00339 -0.00106
F7 -0.00026 0.00157 -0.00016
F8 -0.00010 0.00404 0.00196
F9 -0.00005 -0.00326 -0.00450
F10 0.00433 -0.05558 0.02639
F11 0.00011 -0.00193 0.00311
F12 0.00078 0.01173 -0.01138
F13 -0.00058 0.01120 0.00966
F14 -0.00044 0.00352 0.00132
F15 -0.00377 -0.00495 0.00940
F16 0.00023 -0.00180 -0.00180
F17 -0.00026 -0.00302 -0.00106
F18 -0.00017 0.00051 0.00176
F19 0.00054 0.00055 0.00001
F20 0.00007 0.00144 -0.00105
F21 0.00008 0.00102 0.00071
F22 0.00017 0.00127 -0.00026
F23 0.00006 0.00321 -0.00074
F24 0.00018 0.00170 -0.00036
F25 0.00027 0.00083 0.00006
F26 0.00013 0.00120 0.00013
F27 0.00010 0.00244 -0.00062
F28 0.00038 0.00345 0.00069
F29 -0.00025 0.00174 0.00053
F30 -0.00018 0.00190 -0.00053
F31 0.00017 0.00256 -0.00063
F32 0.00041 0.00412 -0.00185
F33 0.00016 0.00162 0.00108
F34 -0.00009 0.00178 0.00028
F35 0.00025 0.00160 -0.00017
F36 0.00006 0.00127 0.00010
K1 0.00054 0.00502 -0.00103
K2 -0.00053 -0.00102 -0.00008
Ca1 -0.00207 0.03224 -0.01353
Ca2 -0.00026 0.00245 0.00665
Ca3 0.00002 -0.00282 -0.01141
Ca4 0.00027 -0.00089 -0.00057
Ca5 0.00009 0.00106 0.00080
Ca6 -0.00002 0.00789 0.00061
Ca7 -0.00073 -0.00434 0.00146
Ca8 -0.00001 -0.00455 -0.00118
Ca9 0.00021 -0.00292 -0.00048
Ca10 -0.00027 -0.00321 -0.00017
Ca11 -0.00011 -0.00276 0.00048
Ca12 -0.00007 -0.00255 0.00018
Rb1 -0.00006 -0.00185 0.00029
Rb2 0.00033 -0.00349 0.00034
Rb3 0.00148 0.01056 -0.00851
Rb4 0.00007 -0.00227 0.00109
Rb5 -0.00031 -0.00188 0.00025
Rb6 -0.00027 -0.00190 -0.00048
Au1 0.00021 -0.00011 0.00039
Au2 0.00037 -0.00335 -0.00079
Au3 -0.00016 -0.00137 -0.00105
Au4 0.00028 -0.00338 -0.00185

F11 moved by -0.01500 0.00000 -0.00002
F1 -0.00008 0.00003 0.00098
F2 -0.00059 -0.00107 0.00063
F3 -0.01813 -0.00079 0.00033
F4 0.00009 -0.00005 -0.00033
F5 -0.00013 -0.00074 -0.00052
F6 0.00026 -0.00045 -0.00063
F7 -0.00043 0.00045 -0.00026
F8 0.00014 0.00068 0.00075
F9 -0.00016 0.00071 0.00076
F10 -0.00040 0.00167 -0.00057
F11 0.10164 0.00157 0.00341
F12 0.00021 -0.00006 0.00049
F13 -0.00442 0.00066 0.00040
F14 -0.00027 0.00139 0.00114
F15 -0.00042 -0.00061 -0.00066
F16 0.00433 -0.00007 -0.00040
F17 -0.00045 -0.00019 0.00027
F18 -0.02180 -0.00160 0.00069
F19 0.00059 -0.00108 -0.00064
F20 0.00008 0.00004 -0.00096
F21 0.00011 -0.00045 0.00054
F22 0.00015 -0.00030 -0.00068
F23 -0.00005 0.00060 -0.00077
F24 0.00018 0.00013 -0.00041
F25 0.00026 0.00044 0.00024
F26 0.00013 -0.00072 0.00051
F27 0.00010 0.00081 -0.00041
F28 0.00035 0.00171 0.00056
F29 -0.00025 0.00003 0.00061
F30 -0.00023 -0.00004 -0.00052
F31 0.00016 0.00073 -0.00079
F32 0.00027 0.00138 -0.00114
F33 0.00042 -0.00059 0.00065
F34 -0.00009 0.00020 0.00010
F35 0.00025 -0.00024 -0.00025
F36 0.00006 -0.00002 0.00034
K1 0.00053 0.00082 -0.00006
K2 -0.00053 0.00082 0.00009
Ca1 0.00074 -0.00057 -0.00132
Ca2 -0.00024 0.00040 0.00064
Ca3 -0.05492 -0.00044 -0.00275
Ca4 -0.00346 -0.00049 0.00009
Ca5 0.00009 -0.00037 -0.00091
Ca6 -0.00296 0.00093 -0.00037
Ca7 -0.00078 -0.00063 0.00138
Ca8 -0.00002 -0.00105 -0.00082
Ca9 0.00021 0.00033 -0.00057
Ca10 -0.00027 -0.00072 -0.00004
Ca11 -0.00011 -0.00033 0.00090
Ca12 -0.00005 0.00076 0.00032
Rb1 -0.00006 -0.00037 -0.00034
Rb2 0.00031 0.00029 -0.00005
Rb3 0.00018 -0.00018 0.00048
Rb4 0.00006 -0.00037 0.00033
Rb5 -0.00031 0.00030 0.00008
Rb6 -0.00029 -0.00018 -0.00052
Au1 0.00001 -0.00103 0.00081
Au2 0.00015 -0.00053 0.00020
Au3 -0.00014 -0.00052 -0.00022
Au4 -0.00001 -0.00104 -0.00081

F11 moved by 0.01500 0.00000 0.00002
F1 -0.00008 0.00003 0.00096
F2 -0.00059 -0.00109 0.00064
F3 0.01778 0.00038 0.00046
F4 -0.00022 -0.00002 -0.00037
F5 -0.00014 -0.00072 -0.00053
F6 -0.00051 -0.00043 -0.00050
F7 -0.00009 0.00035 -0.00020
F8 -0.00004 0.00061 0.00076
F9 -0.00016 0.00075 0.00078
F10 -0.00030 0.00171 -0.00058
F11 -0.10141 -0.00183 0.00074
F12 0.00024 -0.00004 0.00052
F13 0.00425 0.00087 0.00045
F14 -0.00027 0.00137 0.00113
F15 -0.00042 -0.00060 -0.00065
F16 -0.00382 0.00011 -0.00102
F17 -0.00004 -0.00026 0.00025
F18 0.02150 0.00178 0.00073
F19 0.00059 -0.00107 -0.00063
F20 0.00008 0.00002 -0.00096
F21 0.00011 -0.00046 0.00054
F22 0.00015 -0.00031 -0.00068
F23 -0.00005 0.00059 -0.00077
F24 0.00018 0.00012 -0.00041
F25 0.00027 0.00042 0.00024
F26 0.00013 -0.00073 0.00051
F27 0.00010 0.00080 -0.00041
F28 0.00035 0.00170 0.00056
F29 -0.00025 0.00001 0.00061
F30 -0.00023 -0.00005 -0.00052
F31 0.00016 0.00072 -0.00079
F32 0.00027 0.00138 -0.00114
F33 0.00042 -0.00060 0.00065
F34 -0.00009 0.00018 0.00010
F35 0.00025 -0.00026 -0.00024
F36 0.00006 -0.00003 0.00034
K1 0.00053 0.00082 -0.00010
K2 -0.00053 0.00083 0.00008
Ca1 0.00082 -0.00063 -0.00137
Ca2 -0.00019 0.00030 0.00057
Ca3 0.05495 -0.00128 0.00047
Ca4 0.00399 -0.00084 -0.00008
Ca5 0.00011 -0.00031 -0.00091
Ca6 0.00303 0.00070 -0.00046
Ca7 -0.00078 -0.00061 0.00138
Ca8 -0.00002 -0.00103 -0.00082
Ca9 0.00021 0.00035 -0.00056
Ca10 -0.00027 -0.00069 -0.00004
Ca11 -0.00008 -0.00031 0.00088
Ca12 -0.00005 0.00078 0.00032
Rb1 -0.00006 -0.00034 -0.00032
Rb2 0.00031 0.00030 -0.00007
Rb3 0.00041 -0.00016 0.00054
Rb4 0.00006 -0.00036 0.00034
Rb5 -0.00031 0.00030 0.00008
Rb6 -0.00029 -0.00017 -0.00051
Au1 0.00001 -0.00103 0.00081
Au2 0.00013 -0.00051 0.00025
Au3 -0.00014 -0.00050 -0.00023
Au4 -0.00001 -0.00102 -0.00080

F11 moved by 0.00035 0.00000 -0.01500
F1 -0.00010 -0.00069 0.00233
F2 -0.00054 0.00018 0.00001
F3 0.00013 -0.00465 0.01474
F4 -0.00010 -0.00305 -0.00234
F5 -0.00012 -0.00246 -0.00504
F6 -0.00005 0.00267 -0.00294
F7 -0.00023 -0.00350 0.00121
F8 -0.00021 0.00899 -0.00029
F9 -0.00008 0.00200 -0.00459
F10 -0.00035 -0.00152 -0.00241
F11 -0.00111 -0.00796 0.11657
F12 0.00024 0.00013 -0.00457
F13 0.00000 -0.00559 -0.02496
F14 -0.00027 0.00169 -0.00006
F15 -0.00045 -0.00101 -0.00209
F16 0.00037 0.00037 -0.02669
F17 -0.00035 0.00430 0.00216
F18 0.00035 -0.00038 0.01613
F19 0.00054 -0.00008 0.00062
F20 0.00009 -0.00078 -0.00118
F21 0.00010 -0.00034 0.00080
F22 0.00015 -0.00017 -0.00070
F23 -0.00004 0.00073 -0.00090
F24 0.00018 0.00007 -0.00040
F25 0.00026 0.00117 0.00049
F26 0.00013 -0.00066 0.00053
F27 0.00010 0.00090 -0.00056
F28 0.00036 0.00188 0.00029
F29 -0.00025 0.00013 0.00074
F30 -0.00022 0.00009 -0.00055
F31 0.00016 0.00096 -0.00073
F32 0.00026 0.00125 -0.00115
F33 0.00036 -0.00009 0.00071
F34 -0.00009 0.00026 0.00009
F35 0.00024 -0.00081 0.00011
F36 0.00006 0.00007 0.00052
K1 0.00045 -0.00078 0.00197
K2 -0.00053 0.00037 -0.00017
Ca1 0.00083 0.00298 0.00911
Ca2 -0.00010 0.00057 0.01188
Ca3 -0.00021 0.00116 -0.05366
Ca4 0.00051 -0.00118 -0.01898
Ca5 0.00009 -0.00230 -0.00238
Ca6 0.00015 0.01075 -0.02598
Ca7 -0.00076 -0.00105 0.00163
Ca8 -0.00002 -0.00122 -0.00068
Ca9 0.00021 0.00010 -0.00075
Ca10 -0.00027 -0.00112 -0.00023
Ca11 -0.00012 0.00141 -0.00090
Ca12 -0.00005 0.00084 0.00004
Rb1 -0.00005 0.00115 0.00160
Rb2 0.00027 -0.00160 0.00432
Rb3 0.00033 0.00353 -0.00119
Rb4 0.00006 -0.00017 0.00013
Rb5 -0.00031 0.00027 0.00022
Rb6 -0.00029 0.00008 -0.00012
Au1 -0.00003 -0.00081 0.00085
Au2 0.00051 -0.00469 -0.00192
Au3 -0.00021 -0.00121 0.00022
Au4 -0.00001 -0.00123 -0.00091

F11 moved by -0.00035 0.00000 0.01500
F1 -0.00006 0.00077 -0.00041
F2 -0.00065 -0.00235 0.00126
F3 -0.00048 0.00522 -0.01385
F4 -0.00003 0.00302 0.00163
F5 -0.00015 0.00105 0.00404
F6 -0.00019 -0.00358 0.00180
F7 -0.00030 0.00436 -0.00171
F8 0.00030 -0.00777 0.00184
F9 -0.00024 -0.00058 0.00618
F10 -0.00034 0.00489 0.00131
F11 0.00122 0.00860 -0.11654
F12 0.00022 -0.00023 0.00561
F13 -0.00016 0.00707 0.02518
F14 -0.00027 0.00109 0.00236
F15 -0.00040 -0.00021 0.00079
F16 0.00013 -0.00037 0.02639
F17 -0.00014 -0.00482 -0.00169
F18 -0.00067 -0.00061 -0.01480
F19 0.00064 -0.00209 -0.00189
F20 0.00007 0.00084 -0.00075
F21 0.00012 -0.00057 0.00028
F22 0.00015 -0.00045 -0.00067
F23 -0.00005 0.00045 -0.00063
F24 0.00018 0.00017 -0.00043
F25 0.00026 -0.00032 -0.00002
F26 0.00013 -0.00078 0.00048
F27 0.00010 0.00070 -0.00026
F28 0.00034 0.00153 0.00084
F29 -0.00025 -0.00009 0.00048
F30 -0.00023 -0.00019 -0.00049
F31 0.00016 0.00048 -0.00085
F32 0.00027 0.00151 -0.00114
F33 0.00048 -0.00112 0.00058
F34 -0.00009 0.00011 0.00011
F35 0.00026 0.00030 -0.00060
F36 0.00006 -0.00012 0.00015
K1 0.00061 0.00245 -0.00213
K2 -0.00054 0.00129 0.00034
Ca1 0.00073 -0.00416 -0.01184
Ca2 -0.00033 0.00012 -0.01077
Ca3 0.00038 -0.00300 0.05335
Ca4 0.00001 0.00072 0.01981
Ca5 0.00010 0.00162 0.00059
Ca6 -0.00008 -0.01044 0.02609
Ca7 -0.00081 -0.00018 0.00113
Ca8 -0.00002 -0.00085 -0.00096
Ca9 0.00021 0.00059 -0.00038
Ca10 -0.00026 -0.00028 0.00015
Ca11 -0.00007 -0.00206 0.00272
Ca12 -0.00005 0.00070 0.00061
Rb1 -0.00008 -0.00190 -0.00227
Rb2 0.00035 0.00217 -0.00447
Rb3 0.00025 -0.00388 0.00217
Rb4 0.00006 -0.00056 0.00054
Rb5 -0.00031 0.00033 -0.00006
Rb6 -0.00029 -0.00044 -0.00091
Au1 0.00006 -0.00122 0.00077
Au2 -0.00022 0.00368 0.00235
Au3 -0.00007 0.00021 -0.00068
Au4 -0.00001 -0.00083 -0.00072

F11 moved by 0.00000 -0.01500 0.00000
F1 -0.00009 -0.00232 0.00025
F2 -0.00067 -0.00279 0.00208
F3 -0.00080 -0.01941 -0.00434
F4 -0.00009 0.00203 -0.00621
F5 -0.00014 0.00259 -0.00067
F6 -0.00028 0.00101 0.00613
F7 -0.00026 -0.00439 -0.00096
F8 0.00008 0.00300 0.00318
F9 -0.00019 0.00344 0.00158
F10 -0.00038 0.00384 -0.00296
F11 0.00179 0.11200 -0.01008
F12 0.00015 0.00299 0.00046
F13 0.00001 0.00773 -0.00114
F14 -0.00032 0.00194 0.00124
F15 -0.00037 -0.00029 -0.00026
F16 0.00016 0.01259 0.00033
F17 -0.00015 -0.00621 0.00080
F18 -0.00181 -0.02360 0.00013
F19 0.00064 -0.00286 -0.00068
F20 0.00008 -0.00124 -0.00195
F21 0.00013 -0.00209 0.00044
F22 0.00014 -0.00198 -0.00060
F23 -0.00011 -0.00153 -0.00052
F24 0.00018 -0.00157 -0.00055
F25 0.00026 -0.00235 0.00029
F26 0.00014 -0.00263 0.00061
F27 0.00010 -0.00073 -0.00014
F28 0.00032 0.00011 0.00036
F29 -0.00026 -0.00198 0.00063
F30 -0.00027 -0.00179 -0.00058
F31 0.00014 -0.00108 -0.00092
F32 0.00020 0.00036 -0.00116
F33 0.00064 -0.00246 0.00052
F34 -0.00010 -0.00160 0.00002
F35 0.00023 -0.00287 -0.00035
F36 0.00007 -0.00171 0.00029
K1 0.00062 0.00114 -0.00240
K2 -0.00052 0.00282 -0.00009
Ca1 0.00082 -0.00526 -0.00035
Ca2 -0.00021 -0.00840 0.00011
Ca3 -0.00002 -0.02776 0.00255
Ca4 0.00067 -0.02257 0.00105
Ca5 0.00008 0.00507 -0.00196
Ca6 0.00026 -0.03767 0.01148
Ca7 -0.00083 0.00274 0.00134
Ca8 -0.00003 0.00249 -0.00074
Ca9 0.00021 0.00372 -0.00043
Ca10 -0.00026 0.00304 -0.00005
Ca11 -0.00008 0.00436 0.00182
Ca12 -0.00003 0.00460 0.00044
Rb1 -0.00005 -0.00042 0.00127
Rb2 0.00034 -0.00208 -0.00142
Rb3 0.00029 0.00200 0.00449
Rb4 0.00007 0.00175 0.00086
Rb5 -0.00030 0.00192 -0.00010
Rb6 -0.00032 0.00148 -0.00028
Au1 0.00007 -0.00050 0.00051
Au2 0.00009 0.00157 -0.00170
Au3 0.00005 0.00184 -0.00095
Au4 -0.00009 -0.00004 -0.00074

F11 moved by 0.00000 0.01500 0.00000
F1 -0.00007 0.00238 0.00166
F2 -0.00051 0.00061 -0.00079
F3 0.00042 0.01925 0.00505
F4 -0.00004 -0.00210 0.00557
F5 -0.00013 -0.00405 -0.00033
F6 0.00003 -0.00187 -0.00717
F7 -0.00027 0.00528 0.00047
F8 0.00002 -0.00193 -0.00165
F9 -0.00013 -0.00197 0.00003
F10 -0.00032 -0.00039 0.00183
F11 -0.00164 -0.11084 0.00640
F12 0.00030 -0.00309 0.00062
F13 -0.00018 -0.00603 0.00220
F14 -0.00022 0.00081 0.00105
F15 -0.00047 -0.00089 -0.00103
F16 0.00035 -0.01252 -0.00177
F17 -0.00034 0.00564 -0.00031
F18 0.00158 0.02348 0.00125
F19 0.00055 0.00069 -0.00061
F20 0.00008 0.00130 0.00004
F21 0.00009 0.00118 0.00063
F22 0.00017 0.00137 -0.00077
F23 0.00002 0.00272 -0.00101
F24 0.00018 0.00181 -0.00028
F25 0.00027 0.00318 0.00018
F26 0.00013 0.00119 0.00040
F27 0.00010 0.00233 -0.00067
F28 0.00038 0.00330 0.00077
F29 -0.00024 0.00201 0.00059
F30 -0.00019 0.00168 -0.00047
F31 0.00018 0.00253 -0.00066
F32 0.00034 0.00240 -0.00113
F33 0.00020 0.00125 0.00078
F34 -0.00009 0.00197 0.00017
F35 0.00026 0.00237 -0.00015
F36 0.00006 0.00166 0.00038
K1 0.00044 0.00052 0.00219
K2 -0.00054 -0.00116 0.00027
Ca1 0.00074 0.00397 -0.00249
Ca2 -0.00022 0.00909 0.00100
Ca3 0.00011 0.02562 -0.00055
Ca4 -0.00018 0.02267 0.00031
Ca5 0.00012 -0.00569 0.00016
Ca6 -0.00018 0.03690 -0.01024
Ca7 -0.00074 -0.00395 0.00142
Ca8 -0.00001 -0.00456 -0.00091
Ca9 0.00021 -0.00302 -0.00070
Ca10 -0.00027 -0.00443 -0.00003
Ca11 -0.00011 -0.00504 0.00000
Ca12 -0.00008 -0.00306 0.00020
Rb1 -0.00007 -0.00031 -0.00197
Rb2 0.00028 0.00272 0.00123
Rb3 0.00030 -0.00238 -0.00341
Rb4 0.00006 -0.00247 -0.00018
Rb5 -0.00032 -0.00132 0.00026
Rb6 -0.00027 -0.00184 -0.00075
Au1 -0.00004 -0.00157 0.00111
Au2 0.00018 -0.00254 0.00219
Au3 -0.00033 -0.00284 0.00048
Au4 0.00006 -0.00201 -0.00088

F12 moved by -0.01500 0.00000 -0.00002
F1 -0.00008 0.00007 0.00093
F2 -0.00059 -0.00110 0.00065
F3 -0.00019 0.00006 0.00038
F4 -0.00016 -0.00011 -0.00037
F5 -0.00653 0.00011 -0.00192
F6 -0.00021 -0.00045 -0.00060
F7 -0.00026 0.00041 -0.00023
F8 -0.00011 0.00063 0.00089
F9 -0.01326 -0.00128 -0.00188
F10 -0.00377 0.00122 -0.00097
F11 0.00008 0.00012 -0.00008
F12 0.07661 -0.01068 0.00820
F13 -0.00402 0.00055 -0.00004
F14 -0.00063 0.00152 0.00111
F15 -0.00044 -0.00068 -0.00071
F16 0.00047 -0.00003 -0.00055
F17 -0.00025 -0.00027 0.00023
F18 -0.00015 -0.00036 0.00072
F19 0.00059 -0.00105 -0.00061
F20 0.00008 0.00006 -0.00098
F21 0.00011 -0.00042 0.00054
F22 0.00015 -0.00027 -0.00068
F23 -0.00005 0.00065 -0.00077
F24 0.00018 0.00016 -0.00041
F25 0.00026 0.00045 0.00024
F26 0.00013 -0.00068 0.00050
F27 0.00010 0.00084 -0.00041
F28 0.00035 0.00175 0.00056
F29 -0.00025 0.00006 0.00061
F30 -0.00023 0.00000 -0.00052
F31 0.00016 0.00077 -0.00079
F32 0.00027 0.00144 -0.00116
F33 0.00042 -0.00054 0.00067
F34 -0.00009 0.00023 0.00010
F35 0.00025 -0.00022 -0.00024
F36 0.00006 0.00001 0.00033
K1 0.00053 0.00090 -0.00013
K2 -0.00053 0.00078 0.00007
Ca1 -0.03732 0.01087 -0.00382
Ca2 -0.00480 0.00067 0.00013
Ca3 -0.00016 -0.00081 0.00060
Ca4 0.00026 -0.00058 0.00002
Ca5 0.00010 -0.00034 -0.00088
Ca6 0.00003 0.00083 -0.00031
Ca7 -0.00078 -0.00071 0.00138
Ca8 -0.00002 -0.00112 -0.00083
Ca9 0.00021 0.00027 -0.00057
Ca10 -0.00027 -0.00077 -0.00004
Ca11 -0.00010 -0.00035 0.00089
Ca12 -0.00005 0.00070 0.00032
Rb1 -0.00006 -0.00038 -0.00028
Rb2 -0.00579 0.00100 0.00021
Rb3 0.00028 -0.00022 0.00065
Rb4 0.00006 -0.00041 0.00035
Rb5 -0.00031 0.00025 0.00008
Rb6 -0.00029 -0.00022 -0.00051
Au1 0.00000 -0.00112 0.00083
Au2 0.00016 -0.00056 0.00018
Au3 -0.00014 -0.00054 -0.00024
Au4 0.00000 -0.00111 -0.00086

F12 moved by 0.01500 0.00000 0.00002
F1 -0.00008 -0.00001 0.00100
F2 -0.00060 -0.00107 0.00062
F3 -0.00017 0.00020 0.00046
F4 0.00003 0.00004 -0.00029
F5 0.00628 -0.00146 0.00078
F6 -0.00003 -0.00041 -0.00049
F7 -0.00026 0.00043 -0.00024
F8 0.00020 0.00054 0.00063
F9 0.01297 0.00256 0.00307
F10 0.00310 0.00227 -0.00013
F11 0.00011 0.00027 -0.00009
F12 -0.07663 0.01323 -0.00779
F13 0.00384 0.00111 0.00100
F14 0.00010 0.00123 0.00117
F15 -0.00043 -0.00056 -0.00062
F16 0.00004 0.00009 -0.00064
F17 -0.00025 -0.00022 0.00027
F18 -0.00016 -0.00025 0.00066
F19 0.00060 -0.00113 -0.00066
F20 0.00008 -0.00001 -0.00094
F21 0.00011 -0.00049 0.00053
F22 0.00015 -0.00035 -0.00069
F23 -0.00005 0.00052 -0.00076
F24 0.00018 0.00008 -0.00041
F25 0.00026 0.00040 0.00024
F26 0.00013 -0.00078 0.00052
F27 0.00010 0.00075 -0.00040
F28 0.00035 0.00165 0.00056
F29 -0.00025 -0.00003 0.00061
F30 -0.00023 -0.00011 -0.00052
F31 0.00016 0.00067 -0.00080
F32 0.00026 0.00131 -0.00112
F33 0.00043 -0.00067 0.00063
F34 -0.00009 0.00014 0.00009
F35 0.00025 -0.00030 -0.00025
F36 0.00006 -0.00006 0.00034
K1 0.00053 0.00073 -0.00003
K2 -0.00053 0.00088 0.00010
Ca1 0.03932 -0.01529 0.00210
Ca2 0.00438 -0.00001 0.00079
Ca3 0.00024 -0.00129 0.00109
Ca4 0.00027 -0.00081 0.00002
Ca5 0.00010 -0.00033 -0.00093
Ca6 0.00004 0.00068 -0.00039
Ca7 -0.00079 -0.00050 0.00138
Ca8 -0.00002 -0.00094 -0.00081
Ca9 0.00021 0.00044 -0.00056
Ca10 -0.00027 -0.00062 -0.00004
Ca11 -0.00009 -0.00029 0.00091
Ca12 -0.00005 0.00086 0.00033
Rb1 -0.00006 -0.00032 -0.00040
Rb2 0.00641 0.00014 -0.00017
Rb3 0.00031 -0.00013 0.00035
Rb4 0.00006 -0.00031 0.00032
Rb5 -0.00031 0.00036 0.00007
Rb6 -0.00029 -0.00013 -0.00052
Au1 0.00002 -0.00090 0.00078
Au2 0.00012 -0.00043 0.00028
Au3 -0.00014 -0.00046 -0.00022
Au4 -0.00002 -0.00093 -0.00075

F12 moved by 0.00035 0.00000 -0.01500
F1 -0.00007 0.00099 -0.00005
F2 -0.00062 -0.00240 0.00067
F3 -0.00018 0.00069 -0.00327
F4 -0.00008 0.00283 -0.00375
F5 -0.00130 0.01001 -0.00374
F6 -0.00012 -0.00274 -0.00423
F7 -0.00027 0.00136 -0.00133
F8 0.00023 -0.00383 -0.00066
F9 -0.00268 -0.01349 -0.00568
F10 -0.00002 0.01344 -0.00454
F11 0.00009 0.00011 -0.00520
F12 0.00644 -0.01139 0.05723
F13 -0.00067 0.00129 -0.01095
F14 -0.00025 0.00102 0.00288
F15 -0.00031 -0.00159 0.00228
F16 0.00008 -0.00016 -0.00688
F17 -0.00026 -0.00113 -0.00111
F18 -0.00015 -0.00116 -0.00271
F19 0.00062 -0.00177 -0.00139
F20 0.00007 0.00105 -0.00131
F21 0.00011 -0.00046 0.00036
F22 0.00015 -0.00032 -0.00076
F23 -0.00005 0.00056 -0.00067
F24 0.00018 0.00027 -0.00048
F25 0.00027 0.00028 -0.00005
F26 0.00013 -0.00061 0.00052
F27 0.00010 0.00082 -0.00032
F28 0.00034 0.00170 0.00081
F29 -0.00025 0.00008 0.00052
F30 -0.00023 -0.00004 -0.00047
F31 0.00016 0.00067 -0.00079
F32 0.00024 0.00141 -0.00100
F33 0.00044 -0.00082 0.00066
F34 -0.00009 0.00024 0.00007
F35 0.00025 0.00008 -0.00057
F36 0.00006 0.00007 0.00019
K1 0.00052 0.00449 0.00001
K2 -0.00053 0.00107 0.00021
Ca1 -0.00252 0.00792 -0.03057
Ca2 0.00031 -0.00173 0.00266
Ca3 0.00004 0.00163 0.01306
Ca4 0.00028 -0.00227 0.00692
Ca5 0.00010 0.00032 0.00078
Ca6 -0.00001 0.00247 0.00728
Ca7 -0.00080 -0.00053 0.00114
Ca8 -0.00002 -0.00111 -0.00087
Ca9 0.00021 0.00029 -0.00049
Ca10 -0.00027 -0.00073 0.00019
Ca11 -0.00008 -0.00121 0.00258
Ca12 -0.00005 0.00055 0.00059
Rb1 -0.00007 -0.00344 -0.00093
Rb2 0.00070 -0.00148 -0.00939
Rb3 0.00025 -0.00249 0.00267
Rb4 0.00006 -0.00079 0.00034
Rb5 -0.00031 0.00024 -0.00007
Rb6 -0.00029 -0.00061 -0.00079
Au1 0.00024 -0.00066 0.00038
Au2 -0.00010 0.00197 0.00143
Au3 -0.00009 0.00009 -0.00060
Au4 0.00003 -0.00107 -0.00083

F12 moved by -0.00035 0.00000 0.01500
F1 -0.00010 -0.00093 0.00196
F2 -0.00056 0.00022 0.00061
F3 -0.00018 -0.00046 0.00408
F4 -0.00005 -0.00284 0.00306
F5 0.00100 -0.01130 0.00274
F6 -0.00012 0.00181 0.00311
F7 -0.00026 -0.00049 0.00085
F8 -0.00013 0.00504 0.00217
F9 0.00230 0.01467 0.00723
F10 -0.00069 -0.01013 0.00332
F11 0.00010 0.00026 0.00499
F12 -0.00586 0.01135 -0.05441
F13 0.00052 0.00026 0.01193
F14 -0.00028 0.00172 -0.00058
F15 -0.00053 0.00043 -0.00356
F16 0.00042 0.00019 0.00560
F17 -0.00023 0.00061 0.00160
F18 -0.00015 0.00056 0.00406
F19 0.00056 -0.00040 0.00011
F20 0.00009 -0.00098 -0.00061
F21 0.00010 -0.00044 0.00072
F22 0.00015 -0.00029 -0.00060
F23 -0.00005 0.00062 -0.00086
F24 0.00018 -0.00003 -0.00034
F25 0.00026 0.00057 0.00053
F26 0.00013 -0.00083 0.00049
F27 0.00010 0.00078 -0.00049
F28 0.00035 0.00171 0.00032
F29 -0.00025 -0.00003 0.00071
F30 -0.00023 -0.00006 -0.00058
F31 0.00016 0.00078 -0.00079
F32 0.00030 0.00136 -0.00129
F33 0.00040 -0.00038 0.00064
F34 -0.00009 0.00013 0.00013
F35 0.00024 -0.00058 0.00007
F36 0.00006 -0.00012 0.00048
K1 0.00054 -0.00282 -0.00021
K2 -0.00053 0.00058 -0.00003
Ca1 0.00398 -0.00913 0.02762
Ca2 -0.00068 0.00254 -0.00307
Ca3 0.00004 -0.00369 -0.01140
Ca4 0.00025 0.00084 -0.00680
Ca5 0.00009 -0.00097 -0.00258
Ca6 0.00008 -0.00087 -0.00790
Ca7 -0.00077 -0.00069 0.00161
Ca8 -0.00002 -0.00097 -0.00078
Ca9 0.00021 0.00040 -0.00064
Ca10 -0.00027 -0.00067 -0.00027
Ca11 -0.00011 0.00054 -0.00076
Ca12 -0.00005 0.00098 0.00005
Rb1 -0.00006 0.00269 0.00024
Rb2 -0.00009 0.00214 0.00920
Rb3 0.00033 0.00213 -0.00161
Rb4 0.00007 0.00006 0.00033
Rb5 -0.00031 0.00036 0.00022
Rb6 -0.00030 0.00025 -0.00025
Au1 -0.00022 -0.00141 0.00125
Au2 0.00038 -0.00298 -0.00096
Au3 -0.00019 -0.00109 0.00014
Au4 -0.00006 -0.00098 -0.00078

F12 moved by 0.00000 -0.01500 0.00000
F1 -0.00010 -0.00120 0.00184
F2 -0.00060 -0.00163 0.00005
F3 -0.00018 0.00284 0.00147
F4 -0.00003 0.00133 0.00166
F5 0.00106 0.00085 0.01099
F6 -0.00013 0.00174 -0.00211
F7 -0.00027 0.00052 -0.00010
F8 0.00017 0.00111 -0.00429
F9 -0.00238 0.00488 -0.01496
F10 0.00024 -0.01010 0.01498
F11 0.00008 0.00322 0.00008
F12 -0.01196 0.08476 -0.01163
F13 -0.00006 0.01018 0.00257
F14 0.00013 -0.00376 0.00109
F15 -0.00086 -0.00593 -0.00150
F16 0.00027 0.00434 0.00020
F17 -0.00026 0.00048 0.00038
F18 -0.00015 0.00204 0.00022
F19 0.00065 -0.00259 -0.00147
F20 0.00010 -0.00144 -0.00031
F21 0.00014 -0.00196 0.00028
F22 0.00013 -0.00205 -0.00105
F23 -0.00014 -0.00207 -0.00064
F24 0.00018 -0.00155 -0.00039
F25 0.00026 -0.00073 0.00014
F26 0.00014 -0.00271 0.00084
F27 0.00009 -0.00099 -0.00008
F28 0.00031 -0.00024 0.00053
F29 -0.00026 -0.00183 0.00061
F30 -0.00028 -0.00214 -0.00054
F31 0.00016 -0.00127 -0.00107
F32 0.00004 -0.00110 -0.00024
F33 0.00074 -0.00326 -0.00009
F34 -0.00010 -0.00154 -0.00004
F35 0.00024 -0.00190 -0.00029
F36 0.00007 -0.00145 0.00041
K1 0.00045 0.00181 0.00266
K2 -0.00055 0.00266 0.00054
Ca1 0.01281 -0.05195 0.00549
Ca2 -0.00008 -0.02153 -0.00286
Ca3 0.00000 -0.01075 0.00176
Ca4 0.00028 -0.00453 -0.00130
Ca5 0.00010 0.00037 -0.00101
Ca6 0.00006 -0.00433 -0.00023
Ca7 -0.00086 0.00354 0.00125
Ca8 -0.00004 0.00280 -0.00060
Ca9 0.00021 0.00382 -0.00048
Ca10 -0.00026 0.00232 0.00022
Ca11 -0.00008 0.00126 0.00110
Ca12 -0.00003 0.00417 0.00047
Rb1 -0.00008 0.00161 -0.00278
Rb2 0.00082 -0.01089 0.00039
Rb3 0.00033 0.00049 -0.00285
Rb4 0.00006 0.00138 -0.00015
Rb5 -0.00029 0.00248 -0.00020
Rb6 -0.00031 0.00169 -0.00076
Au1 0.00057 0.00311 -0.00086
Au2 -0.00005 0.00125 0.00169
Au3 0.00000 0.00152 -0.00027
Au4 -0.00053 0.00287 0.00117

F12 moved by 0.00000 0.01500 0.00000
F1 -0.00006 0.00127 0.00008
F2 -0.00059 -0.00053 0.00123
F3 -0.00018 -0.00259 -0.00064
F4 -0.00011 -0.00140 -0.00233
F5 -0.00135 -0.00237 -0.01211
F6 -0.00012 -0.00261 0.00102
F7 -0.00026 0.00032 -0.00038
F8 -0.00008 0.00005 0.00586
F9 0.00203 -0.00329 0.01650
F10 -0.00093 0.01329 -0.01583
F11 0.00011 -0.00286 -0.00028
F12 0.01193 -0.08401 0.01168
F13 -0.00011 -0.00857 -0.00185
F14 -0.00067 0.00655 0.00118
F15 0.00002 0.00472 0.00019
F16 0.00024 -0.00431 -0.00140
F17 -0.00023 -0.00098 0.00013
F18 -0.00015 -0.00268 0.00116
F19 0.00054 0.00042 0.00020
F20 0.00006 0.00150 -0.00161
F21 0.00008 0.00106 0.00080
F22 0.00017 0.00144 -0.00031
F23 0.00004 0.00326 -0.00089
F24 0.00018 0.00179 -0.00044
F25 0.00027 0.00159 0.00033
F26 0.00013 0.00127 0.00017
F27 0.00010 0.00260 -0.00073
F28 0.00038 0.00366 0.00060
F29 -0.00024 0.00188 0.00062
F30 -0.00018 0.00205 -0.00051
F31 0.00015 0.00272 -0.00052
F32 0.00050 0.00386 -0.00205
F33 0.00010 0.00207 0.00139
F34 -0.00009 0.00192 0.00024
F35 0.00025 0.00139 -0.00020
F36 0.00006 0.00140 0.00027
K1 0.00061 -0.00018 -0.00283
K2 -0.00052 -0.00101 -0.00038
Ca1 -0.01070 0.04917 -0.00748
Ca2 -0.00035 0.02232 0.00386
Ca3 0.00008 0.00873 -0.00004
Ca4 0.00025 0.00318 0.00135
Ca5 0.00010 -0.00105 -0.00081
Ca6 0.00001 0.00586 -0.00046
Ca7 -0.00071 -0.00477 0.00151
Ca8 -0.00001 -0.00488 -0.00104
Ca9 0.00021 -0.00314 -0.00065
Ca10 -0.00027 -0.00372 -0.00030
Ca11 -0.00011 -0.00191 0.00069
Ca12 -0.00007 -0.00263 0.00017
Rb1 -0.00005 -0.00233 0.00213
Rb2 -0.00024 0.01225 -0.00029
Rb3 0.00026 -0.00085 0.00387
Rb4 0.00007 -0.00211 0.00082
Rb5 -0.00032 -0.00189 0.00036
Rb6 -0.00027 -0.00205 -0.00027
Au1 -0.00055 -0.00516 0.00247
Au2 0.00033 -0.00225 -0.00124
Au3 -0.00028 -0.00253 -0.00019
Au4 0.00051 -0.00494 -0.00280

F13 moved by -0.01500 0.00000 -0.00002
F1 -0.00004 0.00003 0.00096
F2 -0.00059 -0.00109 0.00065
F3 -0.00109 0.00012 0.00045
F4 -0.00006 -0.00002 -0.00033
F5 -0.00018 -0.00067 -0.00047
F6 -0.00013 -0.00045 -0.00055
F7 -0.00026 0.00042 -0.00023
F8 -0.00299 0.00144 0.00092
F9 -0.00035 0.00072 0.00071
F10 -0.00871 0.00207 -0.00050
F11 -0.00424 0.00024 -0.00014
F12 -0.00370 -0.00004 -0.00023
F13 0.07734 -0.00036 0.00059
F14 -0.00018 0.00130 0.00113
F15 -0.00037 -0.00048 -0.00054
F16 0.00028 0.00002 -0.00062
F17 -0.00025 -0.00026 0.00025
F18 0.00020 -0.00028 0.00072
F19 0.00069 -0.00105 -0.00062
F20 0.00008 0.00003 -0.00095
F21 0.00011 -0.00045 0.00054
F22 0.00015 -0.00030 -0.00068
F23 -0.00005 0.00060 -0.00077
F24 0.00018 0.00012 -0.00041
F25 0.00026 0.00042 0.00024
F26 0.00013 -0.00072 0.00050
F27 0.00010 0.00080 -0.00041
F28 0.00035 0.00171 0.00056
F29 -0.00025 0.00002 0.00061
F30 -0.00023 -0.00004 -0.00053
F31 0.00016 0.00073 -0.00079
F32 0.00027 0.00139 -0.00115
F33 0.00042 -0.00060 0.00064
F34 -0.00009 0.00019 0.00010
F35 0.00025 -0.00025 -0.00024
F36 0.00006 -0.00002 0.00034
K1 0.00053 0.00084 -0.00009
K2 -0.00053 0.00082 0.00009
Ca1 -0.00304 -0.00063 -0.00128
Ca2 -0.00027 0.00031 0.00060
Ca3 -0.05088 -0.00111 0.00108
Ca4 0.00027 -0.00069 0.00003
Ca5 0.00010 -0.00032 -0.00091
Ca6 -0.00005 0.00078 -0.00034
Ca7 -0.00078 -0.00062 0.00138
Ca8 -0.00002 -0.00105 -0.00082
Ca9 0.00021 0.00034 -0.00056
Ca10 -0.00027 -0.00070 -0.00004
Ca11 -0.00010 -0.00033 0.00088
Ca12 -0.00005 0.00076 0.00032
Rb1 -0.00006 -0.00035 -0.00036
Rb2 -0.00077 0.00024 -0.00007
Rb3 -0.00052 -0.00018 0.00054
Rb4 0.00006 -0.00036 0.00034
Rb5 -0.00031 0.00029 0.00008
Rb6 -0.00029 -0.00018 -0.00052
Au1 0.00000 -0.00105 0.00082
Au2 -0.00030 -0.00060 0.00015
Au3 -0.00014 -0.00051 -0.00023
Au4 -0.00002 -0.00099 -0.00079

F13 moved by 0.01500 0.00000 0.00002
F1 -0.00012 0.00004 0.00095
F2 -0.00059 -0.00108 0.00064
F3 0.00073 0.00003 0.00040
F4 -0.00007 -0.00003 -0.00031
F5 -0.00009 -0.00078 -0.00051
F6 -0.00012 -0.00045 -0.00052
F7 -0.00027 0.00044 -0.00024
F8 0.00309 -0.00010 0.00057
F9 0.00003 0.00070 0.00095
F10 0.00801 0.00112 -0.00076
F11 0.00443 0.00005 -0.00004
F12 0.00416 -0.00010 0.00118
F13 -0.07759 0.00080 -0.00309
F14 -0.00035 0.00144 0.00115
F15 -0.00046 -0.00069 -0.00075
F16 0.00023 0.00000 -0.00057
F17 -0.00024 -0.00026 0.00025
F18 -0.00051 -0.00020 0.00073
F19 0.00049 -0.00110 -0.00066
F20 0.00008 0.00004 -0.00096
F21 0.00011 -0.00045 0.00054
F22 0.00015 -0.00031 -0.00068
F23 -0.00005 0.00059 -0.00077
F24 0.00018 0.00012 -0.00041
F25 0.00026 0.00043 0.00024
F26 0.00013 -0.00072 0.00051
F27 0.00010 0.00080 -0.00041
F28 0.00035 0.00171 0.00057
F29 -0.00025 0.00002 0.00061
F30 -0.00023 -0.00005 -0.00052
F31 0.00016 0.00072 -0.00079
F32 0.00027 0.00138 -0.00114
F33 0.00042 -0.00060 0.00065
F34 -0.00009 0.00019 0.00010
F35 0.00025 -0.00025 -0.00025
F36 0.00006 -0.00002 0.00034
K1 0.00053 0.00081 -0.00010
K2 -0.00053 0.00083 0.00009
Ca1 0.00460 -0.00061 -0.00156
Ca2 -0.00016 0.00041 0.00045
Ca3 0.05099 0.00034 0.00409
Ca4 0.00026 -0.00073 -0.00005
Ca5 0.00010 -0.00033 -0.00089
Ca6 0.00012 0.00084 -0.00038
Ca7 -0.00078 -0.00062 0.00138
Ca8 -0.00002 -0.00104 -0.00082
Ca9 0.00021 0.00034 -0.00056
Ca10 -0.00027 -0.00070 -0.00004
Ca11 -0.00010 -0.00035 0.00091
Ca12 -0.00005 0.00077 0.00032
Rb1 -0.00007 -0.00037 -0.00033
Rb2 0.00139 0.00040 -0.00007
Rb3 0.00110 -0.00021 0.00054
Rb4 0.00006 -0.00037 0.00034
Rb5 -0.00031 0.00030 0.00008
Rb6 -0.00029 -0.00018 -0.00052
Au1 0.00002 -0.00102 0.00080
Au2 0.00058 -0.00043 0.00031
Au3 -0.00014 -0.00050 -0.00023
Au4 -0.00001 -0.00105 -0.00082

F13 moved by 0.00035 0.00000 -0.01500
F1 -0.00008 0.00097 0.00146
F2 -0.00056 -0.00075 -0.00052
F3 -0.00016 0.00730 -0.00296
F4 -0.00008 -0.00024 -0.00418
F5 -0.00015 0.00103 -0.00417
F6 -0.00004 0.00054 -0.00513
F7 -0.00026 -0.00154 -0.00094
F8 0.00020 -0.00290 0.00734
F9 0.00009 0.00111 -0.00755
F10 0.00021 -0.00747 0.00596
F11 0.00020 -0.00144 -0.02490
F12 -0.00020 0.00218 -0.01099
F13 -0.00011 0.02943 0.09666
F14 -0.00050 0.00424 0.00141
F15 -0.00131 -0.00466 -0.00154
F16 0.00020 0.00030 -0.00711
F17 -0.00027 0.00234 -0.00064
F18 -0.00012 -0.00734 -0.00231
F19 0.00060 -0.00172 -0.00064
F20 0.00007 -0.00002 -0.00177
F21 0.00011 -0.00078 0.00055
F22 0.00015 -0.00060 -0.00103
F23 -0.00007 -0.00005 -0.00082
F24 0.00018 -0.00018 -0.00056
F25 0.00027 0.00106 0.00004
F26 0.00013 -0.00095 0.00073
F27 0.00010 0.00051 -0.00044
F28 0.00034 0.00149 0.00049
F29 -0.00025 -0.00023 0.00067
F30 -0.00024 -0.00038 -0.00044
F31 0.00014 0.00045 -0.00067
F32 0.00016 0.00024 -0.00044
F33 0.00043 -0.00069 0.00091
F34 -0.00010 -0.00008 -0.00005
F35 0.00024 -0.00099 -0.00037
F36 0.00006 -0.00004 0.00038
K1 0.00038 0.00163 0.00271
K2 -0.00052 0.00135 -0.00020
Ca1 0.00128 -0.00259 -0.01446
Ca2 -0.00021 -0.00185 0.01205
Ca3 -0.00025 -0.01116 -0.04774
Ca4 0.00025 0.00498 0.00884
Ca5 0.00011 -0.00251 0.00022
Ca6 0.00003 -0.00621 0.01000
Ca7 -0.00079 -0.00014 0.00130
Ca8 -0.00003 -0.00037 -0.00052
Ca9 0.00021 0.00080 -0.00080
Ca10 -0.00027 -0.00065 0.00022
Ca11 -0.00009 0.00139 0.00168
Ca12 -0.00005 0.00152 0.00045
Rb1 -0.00006 -0.00125 0.00148
Rb2 0.00045 -0.00337 -0.00428
Rb3 0.00032 -0.00257 -0.00442
Rb4 0.00005 -0.00055 -0.00032
Rb5 -0.00030 0.00083 -0.00005
Rb6 -0.00030 0.00002 -0.00031
Au1 0.00031 0.00161 -0.00018
Au2 0.00008 0.00149 -0.00050
Au3 -0.00014 -0.00031 0.00009
Au4 0.00017 -0.00220 -0.00166

F13 moved by -0.00035 0.00000 0.01500
F1 -0.00008 -0.00089 0.00044
F2 -0.00062 -0.00143 0.00179
F3 -0.00020 -0.00706 0.00374
F4 -0.00005 0.00021 0.00350
F5 -0.00012 -0.00244 0.00316
F6 -0.00020 -0.00144 0.00401
F7 -0.00027 0.00240 0.00045
F8 -0.00009 0.00392 -0.00583
F9 -0.00041 0.00035 0.00906
F10 -0.00090 0.01093 -0.00689
F11 -0.00001 0.00191 0.02525
F12 0.00063 -0.00224 0.01188
F13 0.00003 -0.02774 -0.09600
F14 -0.00004 -0.00146 0.00089
F15 0.00045 0.00340 0.00025
F16 0.00030 -0.00026 0.00588
F17 -0.00022 -0.00285 0.00112
F18 -0.00018 0.00673 0.00363
F19 0.00059 -0.00046 -0.00065
F20 0.00009 0.00008 -0.00016
F21 0.00010 -0.00013 0.00053
F22 0.00016 -0.00002 -0.00034
F23 -0.00002 0.00123 -0.00071
F24 0.00018 0.00042 -0.00027
F25 0.00026 -0.00021 0.00044
F26 0.00013 -0.00050 0.00028
F27 0.00010 0.00108 -0.00037
F28 0.00035 0.00192 0.00064
F29 -0.00025 0.00026 0.00056
F30 -0.00022 0.00027 -0.00061
F31 0.00018 0.00099 -0.00091
F32 0.00037 0.00251 -0.00184
F33 0.00041 -0.00052 0.00039
F34 -0.00009 0.00045 0.00025
F35 0.00025 0.00048 -0.00013
F36 0.00006 -0.00001 0.00029
K1 0.00068 0.00005 -0.00287
K2 -0.00055 0.00031 0.00037
Ca1 0.00029 0.00031 0.00998
Ca2 -0.00022 0.00251 -0.01088
Ca3 0.00023 0.00991 0.05095
Ca4 0.00029 -0.00642 -0.00874
Ca5 0.00008 0.00185 -0.00200
Ca6 0.00004 0.00780 -0.01064
Ca7 -0.00078 -0.00108 0.00145
Ca8 -0.00002 -0.00170 -0.00112
Ca9 0.00021 -0.00010 -0.00033
Ca10 -0.00027 -0.00074 -0.00030
Ca11 -0.00010 -0.00205 0.00014
Ca12 -0.00006 0.00003 0.00019
Rb1 -0.00007 0.00051 -0.00215
Rb2 0.00017 0.00411 0.00393
Rb3 0.00027 0.00216 0.00548
Rb4 0.00007 -0.00018 0.00099
Rb5 -0.00031 -0.00022 0.00020
Rb6 -0.00029 -0.00037 -0.00072
Au1 -0.00028 -0.00364 0.00179
Au2 0.00020 -0.00243 0.00099
Au3 -0.00014 -0.00069 -0.00055
Au4 -0.00020 0.00014 0.00004

F13 moved by 0.00000 -0.01500 0.00000
F1 -0.00013 -0.00238 0.00250
F2 -0.00059 -0.00122 0.00058
F3 -0.00019 0.00468 0.00443
F4 -0.00006 0.00121 -0.00121
F5 -0.00019 0.00264 0.00132
F6 -0.00011 0.00123 -0.00069
F7 -0.00027 0.00019 -0.00099
F8 0.00104 -0.01097 -0.00085
F9 0.00011 0.00417 -0.00371
F10 -0.00003 -0.00870 -0.00933
F11 0.00000 0.00706 -0.00651
F12 -0.00005 0.00933 0.00108
F13 -0.00069 0.04886 0.02950
F14 -0.00019 0.00006 0.00185
F15 -0.00056 -0.00210 -0.00227
F16 0.00023 0.00309 -0.00159
F17 -0.00025 0.00050 0.00133
F18 -0.00016 0.00035 -0.00208
F19 0.00064 -0.00325 -0.00189
F20 0.00008 -0.00069 -0.00109
F21 0.00013 -0.00192 0.00025
F22 0.00014 -0.00179 -0.00083
F23 -0.00012 -0.00156 -0.00067
F24 0.00018 -0.00130 -0.00049
F25 0.00026 -0.00084 0.00044
F26 0.00014 -0.00261 0.00072
F27 0.00010 -0.00070 -0.00012
F28 0.00031 0.00006 0.00060
F29 -0.00026 -0.00171 0.00062
F30 -0.00027 -0.00185 -0.00055
F31 0.00015 -0.00111 -0.00098
F32 0.00014 -0.00035 -0.00080
F33 0.00068 -0.00283 0.00031
F34 -0.00010 -0.00134 -0.00001
F35 0.00025 -0.00183 -0.00055
F36 0.00007 -0.00146 0.00048
K1 0.00048 0.00030 0.00101
K2 -0.00053 0.00284 0.00029
Ca1 0.00110 -0.02080 0.00063
Ca2 -0.00021 -0.00586 0.00172
Ca3 -0.00043 -0.02762 -0.00826
Ca4 0.00028 -0.00301 0.00372
Ca5 0.00009 0.00064 -0.00255
Ca6 0.00007 -0.00576 -0.00192
Ca7 -0.00085 0.00293 0.00119
Ca8 -0.00003 0.00220 -0.00069
Ca9 0.00021 0.00358 -0.00047
Ca10 -0.00026 0.00217 -0.00003
Ca11 -0.00007 0.00134 0.00249
Ca12 -0.00003 0.00389 0.00059
Rb1 -0.00007 -0.00059 -0.00119
Rb2 0.00030 -0.00412 -0.00391
Rb3 0.00039 0.00404 -0.00349
Rb4 0.00006 0.00175 0.00023
Rb5 -0.00030 0.00211 -0.00005
Rb6 -0.00031 0.00119 -0.00071
Au1 0.00013 0.00098 0.00022
Au2 -0.00019 0.00503 0.00271
Au3 -0.00003 0.00104 -0.00025
Au4 -0.00020 0.00080 -0.00006

F13 moved by 0.00000 0.01500 0.00000
F1 -0.00004 0.00243 -0.00057
F2 -0.00060 -0.00094 0.00070
F3 -0.00017 -0.00437 -0.00359
F4 -0.00007 -0.00127 0.00052
F5 -0.00007 -0.00410 -0.00234
F6 -0.00014 -0.00210 -0.00043
F7 -0.00026 0.00064 0.00052
F8 -0.00098 0.01234 0.00242
F9 -0.00043 -0.00270 0.00527
F10 -0.00064 0.01194 0.00802
F11 0.00019 -0.00671 0.00616
F12 0.00051 -0.00942 0.00007
F13 0.00053 -0.04678 -0.02761
F14 -0.00035 0.00271 0.00043
F15 -0.00028 0.00090 0.00096
F16 0.00028 -0.00305 0.00034
F17 -0.00024 -0.00098 -0.00082
F18 -0.00014 -0.00104 0.00344
F19 0.00054 0.00109 0.00062
F20 0.00008 0.00075 -0.00083
F21 0.00008 0.00101 0.00083
F22 0.00017 0.00118 -0.00053
F23 0.00003 0.00274 -0.00086
F24 0.00018 0.00154 -0.00034
F25 0.00027 0.00169 0.00003
F26 0.00013 0.00116 0.00030
F27 0.00010 0.00230 -0.00069
F28 0.00038 0.00335 0.00053
F29 -0.00025 0.00175 0.00061
F30 -0.00018 0.00174 -0.00050
F31 0.00017 0.00255 -0.00061
F32 0.00039 0.00311 -0.00149
F33 0.00016 0.00163 0.00099
F34 -0.00009 0.00172 0.00020
F35 0.00025 0.00132 0.00006
F36 0.00006 0.00141 0.00020
K1 0.00058 0.00134 -0.00118
K2 -0.00053 -0.00119 -0.00012
Ca1 0.00046 0.01920 -0.00398
Ca2 -0.00023 0.00655 -0.00059
Ca3 0.00050 0.02529 0.00990
Ca4 0.00026 0.00167 -0.00361
Ca5 0.00011 -0.00132 0.00073
Ca6 0.00000 0.00724 0.00128
Ca7 -0.00072 -0.00415 0.00157
Ca8 -0.00001 -0.00427 -0.00095
Ca9 0.00021 -0.00288 -0.00066
Ca10 -0.00027 -0.00356 -0.00005
Ca11 -0.00012 -0.00199 -0.00069
Ca12 -0.00007 -0.00235 0.00005
Rb1 -0.00006 -0.00013 0.00053
Rb2 0.00033 0.00500 0.00356
Rb3 0.00020 -0.00449 0.00451
Rb4 0.00006 -0.00247 0.00044
Rb5 -0.00032 -0.00151 0.00021
Rb6 -0.00028 -0.00154 -0.00032
Au1 -0.00010 -0.00303 0.00140
Au2 0.00047 -0.00606 -0.00227
Au3 -0.00025 -0.00204 -0.00021
Au4 0.00018 -0.00285 -0.00156

F14 moved by -0.01500 0.00000 -0.00002
F1 -0.00008 0.00014 0.00096
F2 -0.00059 -0.00097 0.00062
F3 -0.00018 0.00016 0.00042
F4 -0.00036 -0.00004 -0.00001
F5 -0.00027 -0.00043 -0.00020
F6 -0.00012 -0.00035 -0.00050
F7 -0.00019 0.00023 -0.00003
F8 0.00001 -0.00020 0.00025
F9 -0.00017 0.00093 0.00083
F10 -0.00035 0.00187 -0.00065
F11 0.00009 0.00014 -0.00010
F12 -0.00014 0.00034 0.00053
F13 0.00000 0.00088 0.00020
F14 0.03593 -0.02512 -0.00883
F15 -0.00040 -0.00041 -0.00068
F16 0.00025 0.00007 -0.00043
F17 -0.00025 -0.00013 0.00026
F18 -0.00017 -0.00060 0.00089
F19 0.00062 -0.00104 -0.00033
F20 -0.00004 -0.00041 -0.00066
F21 0.00010 -0.00040 0.00069
F22 0.00015 -0.00021 -0.00067
F23 -0.00004 0.00076 -0.00080
F24 0.00018 0.00011 -0.00040
F25 0.00026 0.00055 0.00025
F26 0.00013 -0.00055 0.00050
F27 0.00010 0.00092 -0.00051
F28 0.00041 0.00184 0.00030
F29 -0.00025 0.00012 0.00068
F30 -0.00022 0.00017 -0.00055
F31 0.00018 0.00090 -0.00071
F32 0.00028 0.00153 -0.00118
F33 0.01222 0.00057 0.00188
F34 -0.00009 0.00025 0.00009
F35 0.00025 -0.00040 -0.00013
F36 0.00006 0.00008 0.00036
K1 0.00053 0.00067 -0.00011
K2 -0.00048 0.00087 -0.00023
Ca1 0.00076 -0.00108 -0.00125
Ca2 -0.00023 -0.00006 0.00020
Ca3 0.00006 -0.00089 0.00106
Ca4 0.00025 -0.00049 -0.00039
Ca5 0.00010 -0.00053 -0.00091
Ca6 0.00003 0.00063 -0.00043
Ca7 -0.00072 -0.00112 0.00161
Ca8 -0.00002 -0.00122 -0.00075
Ca9 0.00021 0.00002 -0.00071
Ca10 -0.00027 -0.00090 -0.00009
Ca11 -0.00008 -0.00004 0.00040
Ca12 -0.00005 0.00076 0.00017
Rb1 -0.00889 -0.00022 -0.00373
Rb2 -0.01000 0.00140 -0.00015
Rb3 0.00029 -0.00029 0.00055
Rb4 0.00006 -0.00050 0.00033
Rb5 -0.00031 0.00014 0.00012
Rb6 -0.00025 0.00008 -0.00030
Au1 -0.00001 -0.00121 0.00089
Au2 0.00028 0.00004 0.00072
Au3 -0.00015 -0.00067 -0.00019
Au4 -0.02846 0.02333 0.01084

F14 moved by 0.01500 0.00000 0.00002
F1 -0.00008 -0.00009 0.00096
F2 -0.00060 -0.00120 0.00066
F3 -0.00018 0.00008 0.00041
F4 0.00023 -0.00002 -0.00070
F5 0.00000 -0.00102 -0.00082
F6 -0.00012 -0.00055 -0.00061
F7 -0.00033 0.00064 -0.00048
F8 0.00008 0.00146 0.00131
F9 -0.00015 0.00051 0.00075
F10 -0.00034 0.00153 -0.00047
F11 0.00010 0.00024 -0.00009
F12 0.00059 -0.00047 0.00051
F13 -0.00017 0.00072 0.00066
F14 -0.03694 0.02924 0.01181
F15 -0.00045 -0.00081 -0.00062
F16 0.00026 -0.00004 -0.00080
F17 -0.00025 -0.00038 0.00024
F18 -0.00014 0.00002 0.00046
F19 0.00056 -0.00115 -0.00098
F20 0.00020 0.00052 -0.00126
F21 0.00011 -0.00051 0.00037
F22 0.00015 -0.00042 -0.00070
F23 -0.00005 0.00041 -0.00073
F24 0.00018 0.00013 -0.00042
F25 0.00026 0.00029 0.00023
F26 0.00013 -0.00090 0.00051
F27 0.00010 0.00067 -0.00030
F28 0.00029 0.00155 0.00084
F29 -0.00025 -0.00009 0.00054
F30 -0.00023 -0.00028 -0.00050
F31 0.00014 0.00053 -0.00088
F32 0.00025 0.00123 -0.00110
F33 -0.01133 -0.00152 -0.00049
F34 -0.00009 0.00012 0.00010
F35 0.00025 -0.00010 -0.00038
F36 0.00006 -0.00014 0.00031
K1 0.00053 0.00099 -0.00007
K2 -0.00059 0.00079 0.00042
Ca1 0.00080 -0.00011 -0.00151
Ca2 -0.00020 0.00078 0.00095
Ca3 0.00002 -0.00119 0.00060
Ca4 0.00028 -0.00091 0.00052
Ca5 0.00010 -0.00012 -0.00090
Ca6 0.00003 0.00092 -0.00023
Ca7 -0.00085 -0.00007 0.00114
Ca8 -0.00002 -0.00084 -0.00090
Ca9 0.00021 0.00070 -0.00042
Ca10 -0.00026 -0.00048 0.00001
Ca11 -0.00011 -0.00065 0.00145
Ca12 -0.00005 0.00079 0.00048
Rb1 0.00875 -0.00057 0.00248
Rb2 0.01062 -0.00141 0.00021
Rb3 0.00029 -0.00005 0.00048
Rb4 0.00006 -0.00021 0.00034
Rb5 -0.00031 0.00047 0.00004
Rb6 -0.00033 -0.00045 -0.00075
Au1 0.00004 -0.00083 0.00072
Au2 0.00001 -0.00107 -0.00028
Au3 -0.00013 -0.00032 -0.00027
Au4 0.02887 -0.02633 -0.01285

F14 moved by 0.00035 0.00000 -0.01500
F1 -0.00008 -0.00028 0.00086
F2 -0.00061 -0.00155 0.00073
F3 -0.00018 0.00018 -0.00012
F4 -0.00012 -0.00329 -0.00471
F5 -0.00025 -0.00518 0.00076
F6 -0.00012 -0.00121 -0.00092
F7 -0.00026 0.00138 -0.00447
F8 -0.00007 0.00473 0.00114
F9 -0.00015 -0.00070 0.00158
F10 -0.00034 0.00153 -0.00024
F11 0.00010 0.00028 -0.00132
F12 0.00020 -0.00010 0.00227
F13 -0.00009 0.00152 0.00068
F14 -0.01122 0.08137 0.08270
F15 -0.00050 -0.00124 -0.00037
F16 0.00025 -0.00138 -0.00185
F17 -0.00025 -0.00081 0.00010
F18 -0.00022 0.00145 -0.00306
F19 0.00070 -0.00303 -0.00426
F20 -0.00002 0.00596 -0.00475
F21 0.00016 -0.00073 -0.00063
F22 0.00015 -0.00055 -0.00077
F23 -0.00007 0.00008 -0.00059
F24 0.00019 0.00076 -0.00070
F25 0.00026 -0.00001 0.00017
F26 0.00013 -0.00141 0.00049
F27 0.00009 0.00045 0.00030
F28 0.00026 0.00099 0.00265
F29 -0.00026 -0.00024 0.00012
F30 -0.00025 -0.00096 -0.00038
F31 0.00027 -0.00058 -0.00142
F32 0.00023 0.00088 -0.00099
F33 0.00046 -0.00275 0.01004
F34 -0.00009 0.00021 0.00009
F35 0.00027 0.00110 -0.00190
F36 0.00006 -0.00039 0.00017
K1 0.00053 0.00155 -0.00013
K2 -0.00063 0.00166 0.00213
Ca1 0.00080 -0.00015 -0.00294
Ca2 -0.00020 0.00513 0.00049
Ca3 0.00001 -0.00310 0.00245
Ca4 0.00028 0.00057 0.00700
Ca5 0.00010 0.00040 -0.00074
Ca6 0.00002 0.00185 0.00103
Ca7 -0.00103 0.00207 -0.00047
Ca8 -0.00002 -0.00084 -0.00138
Ca9 0.00022 0.00170 0.00023
Ca10 -0.00026 -0.00011 0.00028
Ca11 0.00000 -0.00264 0.00885
Ca12 -0.00006 0.00012 0.00177
Rb1 -0.00215 -0.00191 -0.01376
Rb2 -0.00013 0.00703 -0.00856
Rb3 0.00029 0.00000 0.00056
Rb4 0.00006 0.00011 0.00038
Rb5 -0.00030 0.00091 -0.00015
Rb6 -0.00028 -0.00308 -0.00243
Au1 0.00010 -0.00039 0.00052
Au2 0.00028 -0.00154 -0.00138
Au3 -0.00009 0.00008 -0.00039
Au4 0.01381 -0.08590 -0.06477

F14 moved by -0.00035 0.00000 0.01500
F1 -0.00008 0.00035 0.00106
F2 -0.00058 -0.00062 0.00055
F3 -0.00018 0.00007 0.00094
F4 -0.00001 0.00318 0.00399
F5 -0.00002 0.00368 -0.00173
F6 -0.00012 0.00031 -0.00019
F7 -0.00027 -0.00054 0.00394
F8 0.00016 -0.00352 0.00038
F9 -0.00017 0.00213 0.00002
F10 -0.00036 0.00189 -0.00089
F11 0.00009 0.00009 0.00111
F12 0.00025 0.00001 -0.00119
F13 -0.00007 0.00010 0.00015
F14 0.01131 -0.08184 -0.08012
F15 -0.00034 0.00004 -0.00093
F16 0.00026 0.00140 0.00061
F17 -0.00025 0.00030 0.00040
F18 -0.00009 -0.00204 0.00437
F19 0.00048 0.00082 0.00293
F20 0.00018 -0.00582 0.00276
F21 0.00006 -0.00018 0.00169
F22 0.00016 -0.00006 -0.00060
F23 -0.00003 0.00110 -0.00094
F24 0.00017 -0.00051 -0.00013
F25 0.00026 0.00086 0.00031
F26 0.00013 -0.00003 0.00053
F27 0.00010 0.00115 -0.00111
F28 0.00043 0.00241 -0.00151
F29 -0.00025 0.00028 0.00110
F30 -0.00021 0.00086 -0.00067
F31 0.00005 0.00202 -0.00016
F32 0.00031 0.00188 -0.00130
F33 0.00032 0.00193 -0.00889
F34 -0.00010 0.00017 0.00010
F35 0.00022 -0.00159 0.00138
F36 0.00006 0.00035 0.00050
K1 0.00053 0.00010 -0.00005
K2 -0.00043 0.00001 -0.00195
Ca1 0.00076 -0.00110 0.00017
Ca2 -0.00024 -0.00438 0.00061
Ca3 0.00007 0.00102 -0.00073
Ca4 0.00026 -0.00193 -0.00684
Ca5 0.00010 -0.00107 -0.00106
Ca6 0.00005 -0.00029 -0.00168
Ca7 -0.00054 -0.00328 0.00323
Ca8 -0.00002 -0.00124 -0.00027
Ca9 0.00021 -0.00100 -0.00135
Ca10 -0.00027 -0.00129 -0.00036
Ca11 -0.00019 0.00196 -0.00694
Ca12 -0.00004 0.00141 -0.00111
Rb1 0.00192 0.00114 0.01221
Rb2 0.00073 -0.00653 0.00828
Rb3 0.00029 -0.00036 0.00048
Rb4 0.00006 -0.00083 0.00030
Rb5 -0.00031 -0.00031 0.00031
Rb6 -0.00031 0.00269 0.00137
Au1 -0.00008 -0.00166 0.00110
Au2 -0.00001 0.00054 0.00191
Au3 -0.00019 -0.00109 -0.00007
Au4 -0.01428 0.08684 0.06400

F14 moved by 0.00000 -0.01500 0.00000
F1 -0.00010 -0.00141 0.00102
F2 -0.00063 -0.00248 0.00090
F3 -0.00018 -0.00045 0.00049
F4 -0.00006 0.00085 -0.00355
F5 -0.00021 -0.00343 -0.00495
F6 -0.00013 -0.00162 -0.00116
F7 -0.00026 0.00337 -0.00243
F8 -0.00050 0.01007 0.00776
F9 -0.00016 -0.00174 0.00009
F10 -0.00029 -0.00044 0.00049
F11 0.00010 0.00076 0.00022
F12 0.00038 -0.00522 0.00017
F13 -0.00016 -0.00052 0.00328
F14 -0.02649 0.19241 0.07808
F15 -0.00073 -0.00309 -0.00028
F16 0.00023 -0.00040 -0.00278
F17 -0.00024 -0.00181 0.00017
F18 -0.00025 0.00298 -0.00103
F19 0.00065 -0.00075 -0.00334
F20 -0.00001 0.00480 -0.00091
F21 0.00018 -0.00113 -0.00083
F22 0.00014 -0.00171 -0.00084
F23 -0.00013 -0.00166 -0.00041
F24 0.00019 -0.00026 -0.00016
F25 0.00026 -0.00121 0.00012
F26 0.00013 -0.00275 0.00055
F27 0.00009 -0.00093 0.00072
F28 0.00018 -0.00106 0.00282
F29 -0.00026 -0.00128 -0.00002
F30 -0.00029 -0.00252 -0.00055
F31 0.00042 -0.00196 -0.00213
F32 0.00012 -0.00042 -0.00065
F33 0.00144 0.00317 -0.00664
F34 -0.00010 -0.00084 0.00023
F35 0.00025 0.00127 -0.00108
F36 0.00007 -0.00138 0.00015
K1 0.00051 0.00273 0.00019
K2 -0.00072 0.00077 0.00382
Ca1 0.00081 0.00552 -0.00271
Ca2 -0.00020 0.00475 0.00552
Ca3 0.00001 -0.00244 -0.00237
Ca4 0.00028 -0.00372 0.00430
Ca5 0.00009 0.00216 -0.00090
Ca6 0.00001 0.00247 0.00061
Ca7 -0.00108 0.00570 -0.00026
Ca8 -0.00004 0.00178 -0.00171
Ca9 0.00022 0.00394 0.00079
Ca10 -0.00026 0.00200 0.00036
Ca11 -0.00005 -0.00441 0.00443
Ca12 -0.00005 0.00141 0.00136
Rb1 -0.00012 -0.00744 0.00344
Rb2 0.00219 -0.01368 0.00090
Rb3 0.00031 0.00139 0.00003
Rb4 0.00006 0.00139 0.00037
Rb5 -0.00029 0.00233 -0.00032
Rb6 -0.00028 -0.00127 -0.00344
Au1 0.00031 0.00135 -0.00020
Au2 0.00082 -0.00818 -0.00292
Au3 0.00003 0.00168 -0.00069
Au4 0.02376 -0.17745 -0.07411

F14 moved by 0.00000 0.01500 0.00000
F1 -0.00007 0.00147 0.00090
F2 -0.00055 0.00032 0.00038
F3 -0.00018 0.00070 0.00035
F4 -0.00007 -0.00084 0.00290
F5 -0.00007 0.00202 0.00387
F6 -0.00012 0.00074 0.00005
F7 -0.00026 -0.00252 0.00199
F8 0.00059 -0.00886 -0.00618
F9 -0.00016 0.00318 0.00148
F10 -0.00040 0.00384 -0.00161
F11 0.00009 -0.00037 -0.00039
F12 0.00008 0.00509 0.00086
F13 -0.00001 0.00212 -0.00242
F14 0.02814 -0.20104 -0.08407
F15 -0.00012 0.00188 -0.00102
F16 0.00028 0.00046 0.00154
F17 -0.00025 0.00131 0.00033
F18 -0.00006 -0.00356 0.00241
F19 0.00053 -0.00143 0.00211
F20 0.00017 -0.00479 -0.00095
F21 0.00004 0.00022 0.00193
F22 0.00017 0.00109 -0.00052
F23 0.00003 0.00283 -0.00112
F24 0.00017 0.00048 -0.00065
F25 0.00027 0.00206 0.00035
F26 0.00013 0.00131 0.00047
F27 0.00010 0.00252 -0.00155
F28 0.00052 0.00445 -0.00174
F29 -0.00024 0.00132 0.00126
F30 -0.00017 0.00243 -0.00050
F31 -0.00010 0.00343 0.00056
F32 0.00042 0.00318 -0.00164
F33 -0.00074 -0.00404 0.00837
F34 -0.00009 0.00120 -0.00003
F35 0.00024 -0.00180 0.00061
F36 0.00006 0.00134 0.00053
K1 0.00055 -0.00108 -0.00036
K2 -0.00034 0.00090 -0.00370
Ca1 0.00076 -0.00672 -0.00005
Ca2 -0.00023 -0.00407 -0.00434
Ca3 0.00007 0.00036 0.00400
Ca4 0.00025 0.00227 -0.00425
Ca5 0.00010 -0.00283 -0.00091
Ca6 0.00005 -0.00094 -0.00129
Ca7 -0.00048 -0.00696 0.00308
Ca8 -0.00001 -0.00384 0.00007
Ca9 0.00021 -0.00326 -0.00193
Ca10 -0.00027 -0.00339 -0.00044
Ca11 -0.00014 0.00378 -0.00270
Ca12 -0.00005 0.00015 -0.00075
Rb1 0.00001 0.00661 -0.00406
Rb2 -0.00148 0.01353 -0.00068
Rb3 0.00027 -0.00174 0.00100
Rb4 0.00007 -0.00212 0.00031
Rb5 -0.00032 -0.00173 0.00048
Rb6 -0.00031 0.00098 0.00241
Au1 -0.00029 -0.00340 0.00182
Au2 -0.00053 0.00716 0.00328
Au3 -0.00031 -0.00269 0.00023
Au4 -0.02594 0.18725 0.07994

F15 moved by -0.01500 0.00000 -0.00002
F1 -0.00007 0.00041 0.00120
F2 -0.00064 0.00000 0.00007
F3 -0.00018 0.00040 0.00059
F4 -0.00007 -0.00023 -0.00023
F5 -0.00014 -0.00118 -0.00045
F6 -0.00041 -0.00047 -0.00009
F7 -0.00026 0.00019 -0.00021
F8 0.00006 0.00032 0.00064
F9 -0.00241 -0.00248 0.00303
F10 0.00036 0.00504 0.00388
F11 0.00009 0.00024 -0.00012
F12 0.00021 -0.00048 0.00064
F13 -0.00004 0.00067 -0.00046
F14 -0.00024 0.00108 0.00107
F15 0.03155 0.02576 -0.02640
F16 0.00025 -0.00006 -0.00026
F17 -0.00019 0.00031 0.00045
F18 -0.00015 -0.00041 0.00073
F19 0.00060 -0.00129 -0.00070
F20 0.00008 -0.00021 -0.00094
F21 0.00011 -0.00066 0.00052
F22 0.00013 -0.00057 -0.00088
F23 -0.00005 0.00011 -0.00082
F24 0.00018 -0.00011 -0.00043
F25 0.00027 0.00067 0.00021
F26 0.00015 -0.00097 0.00064
F27 0.00010 0.00054 -0.00040
F28 0.00034 0.00144 0.00053
F29 -0.00025 -0.00019 0.00064
F30 -0.00023 -0.00036 -0.00051
F31 0.00016 0.00046 -0.00080
F32 0.01208 0.00018 -0.00071
F33 0.00046 -0.00092 0.00059
F34 -0.00010 -0.00003 0.00004
F35 0.00025 -0.00053 -0.00025
F36 0.00007 -0.00011 0.00039
K1 -0.01327 -0.00001 0.00780
K2 -0.00053 0.00108 0.00010
Ca1 0.00125 -0.00156 -0.00105
Ca2 -0.00023 0.00081 -0.00001
Ca3 0.00004 -0.00113 0.00111
Ca4 0.00026 -0.00041 -0.00015
Ca5 0.00012 -0.00113 -0.00092
Ca6 0.00002 0.00032 -0.00089
Ca7 -0.00079 -0.00005 0.00136
Ca8 -0.00002 -0.00050 -0.00070
Ca9 0.00021 0.00079 -0.00065
Ca10 -0.00027 -0.00054 0.00007
Ca11 -0.00009 0.00007 0.00090
Ca12 -0.00005 0.00124 0.00035
Rb1 -0.00006 -0.00006 -0.00038
Rb2 0.00031 0.00074 0.00008
Rb3 0.00031 -0.00079 0.00073
Rb4 0.00011 -0.00040 -0.00001
Rb5 -0.00025 0.00067 0.00009
Rb6 -0.00030 0.00009 -0.00050
Au1 -0.02888 -0.02385 0.01196
Au2 0.00012 -0.00020 0.00031
Au3 -0.00005 -0.00105 -0.00013
Au4 -0.00006 -0.00069 -0.00066

F15 moved by 0.01500 0.00000 0.00002
F1 -0.00010 -0.00036 0.00070
F2 -0.00055 -0.00224 0.00124
F3 -0.00018 -0.00016 0.00023
F4 -0.00006 0.00019 -0.00045
F5 -0.00013 -0.00024 -0.00056
F6 0.00017 -0.00041 -0.00104
F7 -0.00026 0.00067 -0.00027
F8 0.00003 0.00087 0.00089
F9 0.00207 0.00402 -0.00150
F10 -0.00096 -0.00168 -0.00500
F11 0.00010 0.00014 -0.00007
F12 0.00023 0.00039 0.00042
F13 -0.00013 0.00094 0.00131
F14 -0.00029 0.00169 0.00122
F15 -0.03309 -0.02776 0.02640
F16 0.00025 0.00010 -0.00098
F17 -0.00030 -0.00085 0.00003
F18 -0.00015 -0.00019 0.00064
F19 0.00058 -0.00087 -0.00058
F20 0.00008 0.00028 -0.00098
F21 0.00010 -0.00024 0.00056
F22 0.00017 -0.00003 -0.00047
F23 -0.00005 0.00110 -0.00071
F24 0.00018 0.00036 -0.00039
F25 0.00026 0.00016 0.00027
F26 0.00012 -0.00046 0.00037
F27 0.00010 0.00107 -0.00042
F28 0.00035 0.00198 0.00060
F29 -0.00025 0.00024 0.00058
F30 -0.00022 0.00027 -0.00054
F31 0.00016 0.00099 -0.00079
F32 -0.01148 0.00234 -0.00142
F33 0.00038 -0.00027 0.00071
F34 -0.00009 0.00041 0.00016
F35 0.00025 0.00004 -0.00025
F36 0.00006 0.00006 0.00029
K1 0.01440 0.00168 -0.00891
K2 -0.00053 0.00056 0.00007
Ca1 0.00042 0.00040 -0.00172
Ca2 -0.00020 -0.00014 0.00115
Ca3 0.00004 -0.00093 0.00057
Ca4 0.00027 -0.00100 0.00023
Ca5 0.00007 0.00051 -0.00088
Ca6 0.00004 0.00122 0.00026
Ca7 -0.00078 -0.00120 0.00139
Ca8 -0.00002 -0.00160 -0.00094
Ca9 0.00021 -0.00011 -0.00047
Ca10 -0.00027 -0.00086 -0.00015
Ca11 -0.00010 -0.00074 0.00090
Ca12 -0.00005 0.00028 0.00029
Rb1 -0.00006 -0.00068 -0.00029
Rb2 0.00031 -0.00015 -0.00024
Rb3 0.00027 0.00047 0.00031
Rb4 0.00002 -0.00033 0.00070
Rb5 -0.00036 -0.00008 0.00007
Rb6 -0.00029 -0.00045 -0.00053
Au1 0.02928 0.02267 -0.01083
Au2 0.00017 -0.00081 0.00015
Au3 -0.00023 0.00009 -0.00034
Au4 0.00003 -0.00138 -0.00096

F15 moved by 0.00035 0.00000 -0.01500
F1 -0.00007 -0.00015 -0.00163
F2 -0.00094 -0.00932 0.00040
F3 -0.00018 -0.00026 -0.00240
F4 -0.00006 0.00085 -0.00065
F5 -0.00012 0.00086 0.00035
F6 0.00021 0.00226 -0.00482
F7 -0.00027 0.00101 -0.00040
F8 0.00005 0.00043 0.00077
F9 0.00171 0.00846 0.00253
F10 0.00452 -0.00832 -0.01389
F11 0.00009 0.00058 -0.00154
F12 0.00018 -0.00090 0.00345
F13 0.00002 -0.00081 -0.00047
F14 -0.00030 0.00176 0.00142
F15 -0.02770 -0.07498 0.09707
F16 0.00026 0.00156 -0.00161
F17 -0.00033 -0.00161 -0.00260
F18 -0.00016 -0.00016 0.00001
F19 0.00059 -0.00084 -0.00066
F20 0.00008 0.00050 -0.00098
F21 0.00010 -0.00014 0.00046
F22 0.00015 -0.00035 -0.00061
F23 -0.00003 0.00075 0.00009
F24 0.00018 0.00041 -0.00040
F25 0.00028 -0.00088 -0.00061
F26 0.00013 0.00001 0.00007
F27 0.00009 0.00115 -0.00015
F28 0.00036 0.00214 0.00072
F29 -0.00026 0.00028 0.00032
F30 -0.00021 0.00070 -0.00051
F31 0.00016 0.00122 -0.00083
F32 0.00114 0.00872 0.00833
F33 0.00036 -0.00010 0.00074
F34 -0.00009 0.00032 0.00016
F35 0.00025 0.00022 -0.00029
F36 0.00006 0.00013 -0.00033
K1 0.00982 0.00202 -0.02035
K2 -0.00053 0.00043 0.00012
Ca1 -0.00039 0.00176 -0.01438
Ca2 -0.00020 -0.00465 -0.00010
Ca3 0.00005 0.00016 0.00324
Ca4 0.00027 -0.00203 0.00129
Ca5 0.00010 0.00263 0.00334
Ca6 0.00004 -0.00064 0.00557
Ca7 -0.00078 -0.00168 0.00121
Ca8 -0.00002 -0.00138 -0.00123
Ca9 0.00021 -0.00059 -0.00004
Ca10 -0.00026 -0.00029 0.00058
Ca11 -0.00009 -0.00110 0.00110
Ca12 -0.00006 0.00013 0.00045
Rb1 -0.00007 -0.00108 -0.00047
Rb2 0.00032 0.00034 -0.00079
Rb3 0.00031 -0.00002 0.00363
Rb4 0.00009 -0.00078 0.00221
Rb5 -0.00031 -0.00090 -0.00067
Rb6 -0.00029 -0.00062 -0.00061
Au1 0.01105 0.07132 -0.06205
Au2 0.00015 -0.00068 0.00029
Au3 0.00026 0.00369 -0.00283
Au4 0.00006 -0.00156 -0.00103

F15 moved by -0.00035 0.00000 0.01500
F1 -0.00010 0.00021 0.00351
F2 -0.00025 0.00700 0.00085
F3 -0.00018 0.00051 0.00320
F4 -0.00007 -0.00089 -0.00003
F5 -0.00015 -0.00230 -0.00135
F6 -0.00045 -0.00310 0.00367
F7 -0.00026 -0.00016 -0.00008
F8 0.00004 0.00075 0.00076
F9 -0.00200 -0.00695 -0.00087
F10 -0.00542 0.01204 0.01320
F11 0.00010 -0.00019 0.00134
F12 0.00028 0.00077 -0.00239
F13 -0.00019 0.00241 0.00128
F14 -0.00023 0.00100 0.00087
F15 0.02683 0.07596 -0.09787
F16 0.00025 -0.00150 0.00039
F17 -0.00017 0.00109 0.00306
F18 -0.00015 -0.00045 0.00135
F19 0.00060 -0.00133 -0.00061
F20 0.00009 -0.00044 -0.00094
F21 0.00011 -0.00076 0.00061
F22 0.00016 -0.00026 -0.00074
F23 -0.00007 0.00045 -0.00162
F24 0.00018 -0.00016 -0.00042
F25 0.00025 0.00170 0.00108
F26 0.00014 -0.00145 0.00094
F27 0.00010 0.00045 -0.00066
F28 0.00034 0.00127 0.00041
F29 -0.00025 -0.00024 0.00090
F30 -0.00025 -0.00079 -0.00053
F31 0.00016 0.00023 -0.00075
F32 -0.00066 -0.00634 -0.01064
F33 0.00048 -0.00110 0.00056
F34 -0.00010 0.00006 0.00003
F35 0.00024 -0.00072 -0.00020
F36 0.00007 -0.00018 0.00100
K1 -0.00823 -0.00043 0.01903
K2 -0.00053 0.00122 0.00005
Ca1 0.00203 -0.00273 0.01171
Ca2 -0.00023 0.00531 0.00119
Ca3 0.00003 -0.00223 -0.00154
Ca4 0.00026 0.00062 -0.00122
Ca5 0.00009 -0.00325 -0.00510
Ca6 0.00003 0.00215 -0.00618
Ca7 -0.00079 0.00045 0.00155
Ca8 -0.00002 -0.00070 -0.00041
Ca9 0.00021 0.00128 -0.00108
Ca10 -0.00027 -0.00110 -0.00066
Ca11 -0.00010 0.00044 0.00071
Ca12 -0.00005 0.00141 0.00019
Rb1 -0.00006 0.00035 -0.00021
Rb2 0.00030 0.00027 0.00063
Rb3 0.00027 -0.00032 -0.00257
Rb4 0.00003 0.00005 -0.00152
Rb5 -0.00031 0.00149 0.00083
Rb6 -0.00030 0.00026 -0.00042
Au1 -0.01137 -0.07568 0.06379
Au2 0.00013 -0.00032 0.00017
Au3 -0.00053 -0.00462 0.00236
Au4 -0.00008 -0.00050 -0.00058

F15 moved by 0.00000 -0.01500 0.00000
F1 -0.00005 0.00391 0.00230
F2 -0.00032 0.00724 -0.00338
F3 -0.00017 0.00224 0.00060
F4 -0.00007 -0.00173 0.00057
F5 -0.00014 -0.00430 -0.00010
F6 -0.00002 0.00183 0.00260
F7 -0.00026 -0.00156 -0.00002
F8 0.00015 -0.00184 -0.00020
F9 -0.00445 -0.00995 0.00999
F10 0.00219 0.00607 -0.01717
F11 0.00009 0.00048 -0.00049
F12 0.00017 -0.00535 -0.00049
F13 0.00003 -0.00070 -0.00359
F14 -0.00007 -0.00110 0.00051
F15 0.02752 0.20279 -0.07949
F16 0.00028 -0.00039 0.00217
F17 -0.00021 0.00453 0.00078
F18 -0.00013 -0.00137 0.00095
F19 0.00065 -0.00285 -0.00114
F20 0.00010 -0.00200 -0.00085
F21 0.00013 -0.00217 0.00039
F22 0.00012 -0.00251 -0.00236
F23 -0.00022 -0.00336 -0.00121
F24 0.00018 -0.00188 -0.00057
F25 0.00025 0.00243 -0.00020
F26 0.00013 -0.00276 0.00164
F27 0.00010 -0.00142 -0.00033
F28 0.00031 -0.00052 0.00031
F29 -0.00026 -0.00176 0.00082
F30 -0.00030 -0.00272 -0.00031
F31 0.00015 -0.00146 -0.00080
F32 -0.00084 0.00484 0.00138
F33 0.00074 -0.00328 0.00016
F34 -0.00010 -0.00166 -0.00042
F35 0.00024 -0.00265 -0.00026
F36 0.00007 -0.00074 0.00070
K1 0.00129 -0.00941 -0.00631
K2 -0.00053 0.00300 0.00020
Ca1 0.00024 0.00250 0.01037
Ca2 -0.00024 0.00685 -0.00555
Ca3 0.00005 -0.00022 0.00370
Ca4 0.00026 0.00173 -0.00134
Ca5 0.00017 -0.00676 0.00026
Ca6 0.00008 -0.00365 -0.00340
Ca7 -0.00085 0.00419 0.00121
Ca8 -0.00005 0.00356 0.00024
Ca9 0.00021 0.00401 -0.00129
Ca10 -0.00026 0.00068 0.00095
Ca11 -0.00009 0.00308 0.00094
Ca12 -0.00003 0.00476 0.00057
Rb1 -0.00006 0.00216 -0.00068
Rb2 0.00028 0.00355 0.00112
Rb3 0.00023 -0.00643 0.00154
Rb4 0.00001 -0.00076 -0.00298
Rb5 -0.00026 0.00383 -0.00012
Rb6 -0.00032 0.00210 -0.00041
Au1 -0.02520 -0.19305 0.08649
Au2 -0.00007 0.00212 0.00093
Au3 -0.00051 -0.00401 0.00060
Au4 -0.00037 0.00185 0.00045

F15 moved by 0.00000 0.01500 0.00000
F1 -0.00011 -0.00383 -0.00034
F2 -0.00086 -0.00931 0.00466
F3 -0.00019 -0.00201 0.00025
F4 -0.00006 0.00168 -0.00125
F5 -0.00013 0.00286 -0.00092
F6 -0.00023 -0.00279 -0.00366
F7 -0.00027 0.00241 -0.00045
F8 -0.00006 0.00303 0.00174
F9 0.00429 0.01159 -0.00863
F10 -0.00290 -0.00279 0.01615
F11 0.00010 -0.00012 0.00031
F12 0.00029 0.00530 0.00153
F13 -0.00019 0.00230 0.00447
F14 -0.00047 0.00387 0.00178
F15 -0.02626 -0.19178 0.07043
F16 0.00022 0.00041 -0.00342
F17 -0.00028 -0.00504 -0.00024
F18 -0.00017 0.00075 0.00042
F19 0.00054 0.00069 -0.00014
F20 0.00006 0.00207 -0.00107
F21 0.00008 0.00127 0.00069
F22 0.00019 0.00193 0.00102
F23 0.00013 0.00457 -0.00035
F24 0.00018 0.00213 -0.00025
F25 0.00027 -0.00156 0.00070
F26 0.00014 0.00130 -0.00061
F27 0.00010 0.00303 -0.00049
F28 0.00039 0.00393 0.00081
F29 -0.00025 0.00180 0.00042
F30 -0.00016 0.00261 -0.00074
F31 0.00017 0.00290 -0.00078
F32 0.00125 -0.00237 -0.00326
F33 0.00010 0.00208 0.00114
F34 -0.00009 0.00205 0.00061
F35 0.00026 0.00215 -0.00024
F36 0.00005 0.00069 0.00001
K1 -0.00030 0.01118 0.00622
K2 -0.00053 -0.00134 -0.00003
Ca1 0.00159 -0.00309 -0.01288
Ca2 -0.00019 -0.00614 0.00674
Ca3 0.00002 -0.00182 -0.00205
Ca4 0.00027 -0.00311 0.00141
Ca5 0.00003 0.00607 -0.00216
Ca6 -0.00002 0.00525 0.00269
Ca7 -0.00072 -0.00541 0.00156
Ca8 0.00000 -0.00566 -0.00187
Ca9 0.00021 -0.00331 0.00014
Ca10 -0.00027 -0.00210 -0.00107
Ca11 -0.00011 -0.00374 0.00086
Ca12 -0.00008 -0.00322 0.00007
Rb1 -0.00006 -0.00289 0.00001
Rb2 0.00034 -0.00297 -0.00128
Rb3 0.00035 0.00607 -0.00051
Rb4 0.00011 0.00003 0.00361
Rb5 -0.00035 -0.00320 0.00032
Rb6 -0.00027 -0.00246 -0.00062
Au1 0.02292 0.17818 -0.07785
Au2 0.00035 -0.00312 -0.00048
Au3 0.00022 0.00294 -0.00103
Au4 0.00035 -0.00390 -0.00207

F16 moved by -0.01500 0.00000 -0.00002
F1 -0.00008 0.00004 0.00096
F2 -0.00059 -0.00109 0.00064
F3 0.00006 0.00005 0.00042
F4 -0.00984 -0.00014 -0.00023
F5 0.00016 -0.00072 -0.00002
F6 -0.01170 -0.00225 -0.00046
F7 -0.00052 0.00049 -0.00023
F8 0.00005 0.00056 0.00073
F9 0.00035 0.00070 0.00104
F10 -0.00035 0.00172 -0.00059
F11 0.00417 0.00009 0.00018
F12 0.00044 -0.00004 0.00040
F13 -0.00006 0.00078 0.00038
F14 -0.00027 0.00136 0.00114
F15 -0.00042 -0.00057 -0.00064
F16 0.03544 0.00108 0.00176
F17 -0.00056 -0.00018 0.00020
F18 -0.00002 -0.00028 0.00057
F19 0.00059 -0.00108 -0.00065
F20 0.00008 0.00004 -0.00095
F21 0.00011 -0.00044 0.00054
F22 0.00015 -0.00030 -0.00068
F23 -0.00005 0.00060 -0.00077
F24 0.00018 0.00013 -0.00041
F25 0.00026 0.00044 0.00024
F26 0.00013 -0.00071 0.00051
F27 0.00010 0.00081 -0.00041
F28 0.00035 0.00171 0.00057
F29 -0.00025 0.00003 0.00061
F30 -0.00023 -0.00004 -0.00052
F31 0.00016 0.00073 -0.00079
F32 0.00027 0.00139 -0.00115
F33 0.00042 -0.00060 0.00065
F34 -0.00009 0.00020 0.00010
F35 0.00024 -0.00023 -0.00025
F36 0.00006 -0.00002 0.00034
K1 0.00045 0.00071 -0.00006
K2 -0.00053 0.00082 0.00009
Ca1 0.00081 -0.00067 -0.00130
Ca2 -0.01269 0.00048 -0.00390
Ca3 0.00018 -0.00094 0.00097
Ca4 -0.00306 -0.00104 0.00022
Ca5 0.00009 -0.00034 -0.00089
Ca6 -0.00290 0.00195 0.00045
Ca7 -0.00078 -0.00063 0.00138
Ca8 -0.00002 -0.00106 -0.00082
Ca9 0.00021 0.00033 -0.00056
Ca10 -0.00027 -0.00072 -0.00004
Ca11 -0.00011 -0.00038 0.00090
Ca12 -0.00005 0.00075 0.00032
Rb1 -0.00014 -0.00037 -0.00038
Rb2 0.00031 0.00035 -0.00004
Rb3 0.00030 -0.00018 0.00051
Rb4 0.00006 -0.00037 0.00034
Rb5 -0.00031 0.00029 0.00008
Rb6 -0.00029 -0.00019 -0.00052
Au1 0.00001 -0.00104 0.00082
Au2 0.00014 -0.00050 0.00025
Au3 -0.00014 -0.00051 -0.00023
Au4 -0.00001 -0.00102 -0.00080

F16 moved by 0.01500 0.00000 0.00002
F1 -0.00008 0.00003 0.00096
F2 -0.00059 -0.00109 0.00063
F3 -0.00042 0.00020 0.00042
F4 0.00970 0.00049 -0.00045
F5 -0.00042 -0.00073 -0.00113
F6 0.01146 0.00088 -0.00067
F7 -0.00001 0.00031 -0.00026
F8 0.00005 0.00061 0.00081
F9 -0.00066 0.00074 0.00045
F10 -0.00034 0.00168 -0.00052
F11 -0.00398 0.00028 -0.00018
F12 0.00001 -0.00007 0.00074
F13 -0.00011 0.00083 0.00049
F14 -0.00027 0.00141 0.00115
F15 -0.00042 -0.00064 -0.00065
F16 -0.03509 -0.00102 -0.00507
F17 0.00007 -0.00027 0.00028
F18 -0.00029 -0.00033 0.00080
F19 0.00059 -0.00109 -0.00063
F20 0.00008 0.00003 -0.00098
F21 0.00011 -0.00046 0.00054
F22 0.00015 -0.00032 -0.00068
F23 -0.00005 0.00058 -0.00077
F24 0.00018 0.00011 -0.00042
F25 0.00027 0.00042 0.00024
F26 0.00013 -0.00073 0.00051
F27 0.00010 0.00079 -0.00041
F28 0.00035 0.00170 0.00056
F29 -0.00025 0.00001 0.00061
F30 -0.00023 -0.00006 -0.00052
F31 0.00016 0.00071 -0.00079
F32 0.00027 0.00137 -0.00114
F33 0.00042 -0.00061 0.00065
F34 -0.00009 0.00018 0.00010
F35 0.00025 -0.00028 -0.00025
F36 0.00006 -0.00003 0.00034
K1 0.00061 0.00095 -0.00010
K2 -0.00053 0.00084 0.00008
Ca1 0.00075 -0.00052 -0.00150
Ca2 0.01242 0.00025 0.00670
Ca3 -0.00010 -0.00111 0.00066
Ca4 0.00359 -0.00052 0.00006
Ca5 0.00011 -0.00033 -0.00091
Ca6 0.00295 -0.00021 -0.00087
Ca7 -0.00078 -0.00060 0.00138
Ca8 -0.00002 -0.00102 -0.00082
Ca9 0.00021 0.00037 -0.00057
Ca10 -0.00027 -0.00068 -0.00004
Ca11 -0.00009 -0.00028 0.00091
Ca12 -0.00005 0.00080 0.00032
Rb1 0.00001 -0.00037 -0.00029
Rb2 0.00031 0.00023 -0.00015
Rb3 0.00029 -0.00017 0.00050
Rb4 0.00006 -0.00035 0.00033
Rb5 -0.00031 0.00031 0.00008
Rb6 -0.00029 -0.00017 -0.00051
Au1 0.00002 -0.00100 0.00080
Au2 0.00014 -0.00050 0.00020
Au3 -0.00014 -0.00049 -0.00023
Au4 -0.00001 -0.00104 -0.00082

F16 moved by 0.00035 0.00000 -0.01500
F1 -0.00008 -0.00087 0.00046
F2 -0.00062 -0.00093 0.00175
F3 -0.00019 -0.00275 -0.00251
F4 0.00004 -0.00364 0.01049
F5 0.00001 -0.01693 -0.01766
F6 -0.00002 0.00135 0.01143
F7 -0.00029 0.00462 0.00123
F8 0.00008 0.00167 -0.00204
F9 -0.00003 0.01328 -0.01383
F10 -0.00041 0.00289 -0.00401
F11 0.00035 0.00125 -0.02709
F12 0.00027 0.00075 -0.00571
F13 -0.00010 -0.00017 -0.00608
F14 -0.00008 -0.00077 -0.00009
F15 -0.00006 0.00218 -0.00164
F16 0.00260 0.00858 0.11263
F17 -0.00010 -0.00546 0.00163
F18 -0.00019 0.00365 -0.00142
F19 0.00059 -0.00068 -0.00076
F20 0.00010 -0.00070 0.00030
F21 0.00011 -0.00036 0.00053
F22 0.00016 -0.00030 -0.00039
F23 -0.00004 0.00079 -0.00073
F24 0.00018 0.00010 -0.00023
F25 0.00026 -0.00048 0.00043
F26 0.00013 -0.00080 0.00035
F27 0.00010 0.00079 -0.00035
F28 0.00035 0.00162 0.00053
F29 -0.00025 -0.00003 0.00058
F30 -0.00023 -0.00005 -0.00062
F31 0.00017 0.00071 -0.00094
F32 0.00034 0.00202 -0.00163
F33 0.00045 -0.00080 0.00036
F34 -0.00009 0.00017 0.00023
F35 0.00025 0.00026 -0.00004
F36 0.00006 -0.00023 0.00031
K1 0.00070 -0.00248 -0.00245
K2 -0.00054 0.00059 0.00037
Ca1 0.00066 -0.00389 0.00881
Ca2 -0.00432 0.00029 -0.02145
Ca3 0.00005 -0.00226 0.01262
Ca4 0.00037 0.01266 -0.02678
Ca5 0.00009 0.00194 -0.00211
Ca6 0.00069 -0.01697 -0.03253
Ca7 -0.00079 -0.00050 0.00151
Ca8 -0.00002 -0.00106 -0.00106
Ca9 0.00021 0.00042 -0.00035
Ca10 -0.00026 -0.00026 -0.00028
Ca11 -0.00010 -0.00176 -0.00041
Ca12 -0.00005 0.00060 0.00013
Rb1 -0.00008 0.00325 -0.00198
Rb2 0.00025 0.00210 0.00478
Rb3 0.00029 0.00095 0.00299
Rb4 0.00007 0.00003 0.00086
Rb5 -0.00031 0.00015 0.00018
Rb6 -0.00029 0.00013 -0.00065
Au1 -0.00025 -0.00276 0.00156
Au2 0.00017 -0.00155 0.00116
Au3 -0.00014 -0.00060 -0.00040
Au4 -0.00022 0.00022 0.00001

F16 moved by -0.00035 0.00000 0.01500
F1 -0.00008 0.00093 0.00147
F2 -0.00056 -0.00123 -0.00047
F3 -0.00017 0.00298 0.00337
F4 -0.00018 0.00336 -0.01122
F5 -0.00029 0.01591 0.01708
F6 -0.00022 -0.00199 -0.01252
F7 -0.00023 -0.00377 -0.00169
F8 0.00002 -0.00047 0.00358
F9 -0.00029 -0.01212 0.01574
F10 -0.00028 0.00050 0.00289
F11 -0.00015 -0.00086 0.02598
F12 0.00018 -0.00085 0.00676
F13 -0.00007 0.00177 0.00691
F14 -0.00046 0.00355 0.00237
F15 -0.00079 -0.00340 0.00034
F16 -0.00233 -0.00832 -0.11401
F17 -0.00039 0.00493 -0.00111
F18 -0.00012 -0.00424 0.00285
F19 0.00059 -0.00148 -0.00051
F20 0.00006 0.00075 -0.00222
F21 0.00010 -0.00055 0.00054
F22 0.00015 -0.00031 -0.00098
F23 -0.00006 0.00039 -0.00080
F24 0.00018 0.00014 -0.00060
F25 0.00027 0.00133 0.00005
F26 0.00013 -0.00064 0.00067
F27 0.00010 0.00081 -0.00046
F28 0.00034 0.00179 0.00060
F29 -0.00025 0.00007 0.00065
F30 -0.00023 -0.00005 -0.00043
F31 0.00015 0.00073 -0.00065
F32 0.00020 0.00074 -0.00065
F33 0.00039 -0.00040 0.00094
F34 -0.00009 0.00021 -0.00003
F35 0.00024 -0.00077 -0.00045
F36 0.00006 0.00018 0.00037
K1 0.00036 0.00413 0.00232
K2 -0.00052 0.00107 -0.00020
Ca1 0.00090 0.00269 -0.01160
Ca2 0.00409 0.00042 0.02420
Ca3 0.00003 0.00019 -0.01094
Ca4 0.00015 -0.01289 0.02632
Ca5 0.00011 -0.00262 0.00029
Ca6 -0.00060 0.01697 0.03098
Ca7 -0.00078 -0.00073 0.00124
Ca8 -0.00002 -0.00101 -0.00058
Ca9 0.00021 0.00027 -0.00078
Ca10 -0.00027 -0.00114 0.00020
Ca11 -0.00009 0.00112 0.00220
Ca12 -0.00005 0.00095 0.00051
Rb1 -0.00005 -0.00398 0.00135
Rb2 0.00037 -0.00152 -0.00495
Rb3 0.00030 -0.00129 -0.00197
Rb4 0.00006 -0.00076 -0.00019
Rb5 -0.00031 0.00045 -0.00002
Rb6 -0.00029 -0.00047 -0.00038
Au1 0.00027 0.00071 0.00006
Au2 0.00011 0.00053 -0.00071
Au3 -0.00014 -0.00041 -0.00006
Au4 0.00020 -0.00228 -0.00163

F16 moved by 0.00000 -0.01500 0.00000
F1 -0.00008 -0.00119 -0.00045
F2 -0.00071 -0.00405 0.00206
F3 -0.00017 0.00392 -0.00692
F4 -0.00045 -0.01411 -0.00389
F5 0.00026 0.00128 -0.01302
F6 -0.00149 -0.01667 0.00096
F7 -0.00022 -0.00639 0.00062
F8 -0.00002 0.00325 0.00142
F9 -0.00062 0.00327 0.01156
F10 -0.00038 0.00353 -0.00130
F11 0.00000 0.01274 0.00038
F12 0.00017 0.00428 0.00031
F13 -0.00007 0.00388 0.00069
F14 -0.00021 0.00094 -0.00024
F15 -0.00050 -0.00098 0.00088
F16 0.00131 0.12836 0.00977
F17 -0.00016 -0.00719 -0.00077
F18 -0.00007 0.00309 0.00883
F19 0.00059 -0.00188 0.00015
F20 0.00010 -0.00252 -0.00157
F21 0.00012 -0.00212 0.00061
F22 0.00013 -0.00221 -0.00074
F23 -0.00012 -0.00190 -0.00045
F24 0.00018 -0.00186 -0.00048
F25 0.00026 -0.00249 -0.00004
F26 0.00014 -0.00263 0.00068
F27 0.00010 -0.00093 -0.00016
F28 0.00032 -0.00002 0.00011
F29 -0.00026 -0.00209 0.00066
F30 -0.00027 -0.00190 -0.00058
F31 0.00015 -0.00107 -0.00093
F32 0.00017 0.00008 -0.00088
F33 0.00064 -0.00238 0.00039
F34 -0.00010 -0.00181 -0.00001
F35 0.00023 -0.00333 0.00004
F36 0.00007 -0.00170 0.00019
K1 0.00066 0.00391 -0.00381
K2 -0.00052 0.00254 -0.00014
Ca1 0.00089 -0.00585 -0.00329
Ca2 -0.00050 -0.02794 0.00100
Ca3 0.00003 -0.01211 0.00050
Ca4 0.00016 -0.03888 0.01057
Ca5 0.00009 0.00539 0.00024
Ca6 0.00090 -0.04363 -0.01791
Ca7 -0.00083 0.00291 0.00152
Ca8 -0.00004 0.00300 -0.00063
Ca9 0.00021 0.00379 -0.00048
Ca10 -0.00026 0.00326 0.00017
Ca11 -0.00010 0.00530 -0.00055
Ca12 -0.00002 0.00501 0.00020
Rb1 -0.00004 0.00244 0.00279
Rb2 0.00031 -0.00201 0.00094
Rb3 0.00028 -0.00050 0.00282
Rb4 0.00007 0.00141 0.00072
Rb5 -0.00030 0.00208 -0.00025
Rb6 -0.00032 0.00209 -0.00002
Au1 0.00021 0.00023 0.00017
Au2 0.00022 -0.00085 -0.00095
Au3 0.00011 0.00261 -0.00125
Au4 -0.00022 0.00062 -0.00021

F16 moved by 0.00000 0.01500 0.00000
F1 -0.00008 0.00125 0.00236
F2 -0.00047 0.00187 -0.00076
F3 -0.00018 -0.00363 0.00769
F4 0.00034 0.01431 0.00333
F5 -0.00053 -0.00288 0.01208
F6 0.00119 0.01549 -0.00200
F7 -0.00031 0.00731 -0.00108
F8 0.00012 -0.00209 0.00009
F9 0.00029 -0.00171 -0.00995
F10 -0.00032 -0.00010 0.00014
F11 0.00018 -0.01237 -0.00036
F12 0.00029 -0.00437 0.00066
F13 -0.00009 -0.00227 0.00013
F14 -0.00032 0.00180 0.00253
F15 -0.00034 -0.00019 -0.00218
F16 -0.00078 -0.12846 -0.00717
F17 -0.00033 0.00662 0.00128
F18 -0.00023 -0.00375 -0.00752
F19 0.00059 -0.00029 -0.00143
F20 0.00006 0.00258 -0.00034
F21 0.00009 0.00122 0.00046
F22 0.00017 0.00159 -0.00062
F23 0.00003 0.00309 -0.00108
F24 0.00018 0.00210 -0.00035
F25 0.00027 0.00333 0.00052
F26 0.00013 0.00118 0.00033
F27 0.00010 0.00253 -0.00065
F28 0.00037 0.00343 0.00102
F29 -0.00024 0.00213 0.00056
F30 -0.00018 0.00181 -0.00047
F31 0.00017 0.00252 -0.00065
F32 0.00037 0.00269 -0.00141
F33 0.00021 0.00117 0.00090
F34 -0.00009 0.00218 0.00021
F35 0.00027 0.00284 -0.00054
F36 0.00006 0.00165 0.00049
K1 0.00040 -0.00228 0.00360
K2 -0.00054 -0.00089 0.00032
Ca1 0.00067 0.00457 0.00062
Ca2 0.00002 0.02866 0.00022
Ca3 0.00005 0.01005 0.00120
Ca4 0.00037 0.04020 -0.01251
Ca5 0.00011 -0.00602 -0.00205
Ca6 -0.00077 0.04267 0.01498
Ca7 -0.00074 -0.00413 0.00124
Ca8 -0.00001 -0.00508 -0.00102
Ca9 0.00021 -0.00309 -0.00064
Ca10 -0.00028 -0.00466 -0.00025
Ca11 -0.00009 -0.00599 0.00236
Ca12 -0.00008 -0.00348 0.00044
Rb1 -0.00009 -0.00313 -0.00350
Rb2 0.00031 0.00264 -0.00106
Rb3 0.00031 0.00014 -0.00176
Rb4 0.00006 -0.00214 -0.00004
Rb5 -0.00032 -0.00148 0.00041
Rb6 -0.00027 -0.00244 -0.00102
Au1 -0.00019 -0.00231 0.00145
Au2 0.00006 -0.00014 0.00143
Au3 -0.00039 -0.00361 0.00079
Au4 0.00019 -0.00266 -0.00140

F17 moved by -0.01500 0.00000 -0.00002
F1 -0.00310 0.00003 0.00103
F2 -0.00291 -0.00205 0.00163
F3 -0.00355 -0.00025 0.00062
F4 -0.00007 -0.00002 -0.00033
F5 -0.00013 -0.00074 -0.00050
F6 -0.00575 -0.00110 -0.00090
F7 -0.00026 0.00043 -0.00024
F8 0.00005 0.00059 0.00076
F9 -0.00018 0.00064 0.00076
F10 -0.00028 0.00172 -0.00060
F11 -0.00011 0.00026 -0.00018
F12 0.00023 -0.00006 0.00051
F13 -0.00009 0.00080 0.00040
F14 -0.00027 0.00138 0.00114
F15 -0.00037 -0.00054 -0.00074
F16 -0.00006 0.00007 -0.00050
F17 0.07352 0.00216 -0.00081
F18 -0.00016 -0.00029 0.00068
F19 0.00059 -0.00108 -0.00064
F20 0.00008 0.00003 -0.00096
F21 0.00011 -0.00045 0.00054
F22 0.00014 -0.00031 -0.00071
F23 0.00002 0.00056 -0.00077
F24 0.00018 0.00012 -0.00041
F25 -0.00552 0.00058 0.00025
F26 0.00013 -0.00072 0.00051
F27 0.00010 0.00079 -0.00041
F28 0.00035 0.00170 0.00057
F29 -0.00026 0.00003 0.00061
F30 -0.00023 -0.00005 -0.00052
F31 0.00016 0.00073 -0.00079
F32 0.00027 0.00138 -0.00113
F33 0.00042 -0.00060 0.00065
F34 -0.00010 0.00019 0.00009
F35 0.00025 -0.00025 -0.00025
F36 0.00004 -0.00001 0.00034
K1 -0.00060 0.00091 0.00023
K2 -0.00053 0.00082 0.00009
Ca1 0.00078 -0.00060 -0.00131
Ca2 -0.00026 0.00043 0.00053
Ca3 -0.00001 -0.00101 0.00087
Ca4 0.00027 -0.00073 0.00002
Ca5 -0.04805 -0.00211 -0.00092
Ca6 -0.00232 0.00164 -0.00045
Ca7 -0.00078 -0.00061 0.00137
Ca8 -0.00002 -0.00103 -0.00081
Ca9 0.00021 0.00034 -0.00057
Ca10 -0.00030 -0.00074 -0.00002
Ca11 -0.00010 -0.00033 0.00090
Ca12 -0.00005 0.00076 0.00033
Rb1 -0.00006 -0.00036 -0.00034
Rb2 0.00031 0.00031 -0.00007
Rb3 -0.00084 -0.00018 0.00054
Rb4 0.00000 -0.00038 0.00031
Rb5 -0.00031 0.00030 0.00006
Rb6 -0.00029 -0.00018 -0.00052
Au1 0.00001 -0.00108 0.00084
Au2 0.00014 -0.00050 0.00023
Au3 -0.00041 -0.00033 -0.00023
Au4 -0.00001 -0.00103 -0.00081

F17 moved by 0.01500 0.00000 0.00002
F1 0.00294 0.00005 0.00070
F2 0.00174 -0.00013 -0.00023
F3 0.00319 0.00060 0.00018
F4 -0.00006 -0.00004 -0.00036
F5 -0.00014 -0.00071 -0.00052
F6 0.00550 0.00039 -0.00012
F7 -0.00026 0.00040 -0.00024
F8 0.00005 0.00058 0.00077
F9 -0.00014 0.00081 0.00081
F10 -0.00042 0.00170 -0.00052
F11 0.00030 0.00007 0.00003
F12 0.00023 -0.00004 0.00054
F13 -0.00008 0.00081 0.00045
F14 -0.00027 0.00137 0.00114
F15 -0.00047 -0.00062 -0.00057
F16 0.00057 -0.00009 -0.00078
F17 -0.07402 0.00110 0.00147
F18 -0.00015 -0.00034 0.00069
F19 0.00059 -0.00110 -0.00064
F20 0.00008 0.00002 -0.00096
F21 0.00011 -0.00047 0.00054
F22 0.00016 -0.00032 -0.00063
F23 -0.00011 0.00062 -0.00076
F24 0.00018 0.00011 -0.00041
F25 0.00605 0.00024 0.00023
F26 0.00013 -0.00074 0.00049
F27 0.00010 0.00079 -0.00040
F28 0.00035 0.00169 0.00056
F29 -0.00025 -0.00001 0.00061
F30 -0.00023 -0.00006 -0.00053
F31 0.00016 0.00071 -0.00080
F32 0.00027 0.00140 -0.00117
F33 0.00042 -0.00062 0.00064
F34 -0.00009 0.00017 0.00011
F35 0.00025 -0.00027 -0.00025
F36 0.00009 -0.00007 0.00032
K1 0.00167 0.00070 -0.00035
K2 -0.00053 0.00084 0.00009
Ca1 0.00078 -0.00064 -0.00145
Ca2 -0.00017 0.00027 0.00062
Ca3 0.00009 -0.00103 0.00077
Ca4 0.00026 -0.00062 0.00005
Ca5 0.04824 -0.00233 -0.00107
Ca6 0.00240 -0.00023 -0.00022
Ca7 -0.00079 -0.00059 0.00138
Ca8 -0.00002 -0.00102 -0.00085
Ca9 0.00021 0.00039 -0.00054
Ca10 -0.00023 -0.00057 -0.00006
Ca11 -0.00010 -0.00030 0.00090
Ca12 -0.00005 0.00081 0.00032
Rb1 -0.00006 -0.00035 -0.00033
Rb2 0.00031 0.00030 -0.00008
Rb3 0.00142 -0.00022 0.00047
Rb4 0.00013 -0.00035 0.00039
Rb5 -0.00031 0.00030 0.00009
Rb6 -0.00029 -0.00016 -0.00052
Au1 0.00001 -0.00101 0.00079
Au2 0.00014 -0.00048 0.00023
Au3 0.00013 -0.00067 -0.00024
Au4 -0.00001 -0.00101 -0.00080

F17 moved by 0.00035 0.00000 -0.01500
F1 0.00010 -0.00715 -0.00284
F2 0.00099 0.00759 -0.00453
F3 0.00012 0.00772 0.00222
F4 -0.00007 -0.00048 0.00002
F5 -0.00014 -0.00152 -0.00098
F6 -0.00030 -0.01015 0.00020
F7 -0.00026 0.00036 -0.00010
F8 0.00004 0.00128 0.00057
F9 0.00007 -0.00115 -0.00142
F10 -0.00027 0.00302 -0.00436
F11 0.00011 0.00073 0.00185
F12 0.00021 0.00008 -0.00084
F13 -0.00008 0.00189 -0.00046
F14 -0.00026 0.00131 0.00100
F15 -0.00021 -0.00010 -0.00347
F16 0.00022 -0.00103 0.00074
F17 -0.00313 0.00728 0.03010
F18 -0.00015 0.00018 0.00127
F19 0.00059 -0.00101 -0.00055
F20 0.00008 -0.00003 -0.00090
F21 0.00010 -0.00053 0.00064
F22 0.00017 0.00015 0.00048
F23 -0.00004 0.00193 -0.00126
F24 0.00018 0.00023 -0.00027
F25 0.00038 -0.00106 0.00433
F26 0.00015 -0.00157 0.00004
F27 0.00010 0.00110 -0.00053
F28 0.00035 0.00178 0.00047
F29 -0.00025 -0.00027 0.00082
F30 -0.00023 -0.00001 -0.00084
F31 0.00016 0.00055 -0.00095
F32 0.00039 0.00222 -0.00278
F33 0.00042 -0.00059 0.00060
F34 -0.00010 0.00029 0.00045
F35 0.00025 -0.00027 -0.00018
F36 0.00007 -0.00097 0.00109
K1 0.00026 0.00243 0.00498
K2 -0.00053 0.00084 0.00009
Ca1 0.00081 -0.00109 0.00377
Ca2 -0.00025 0.00343 0.00190
Ca3 0.00003 -0.00445 0.00104
Ca4 0.00026 -0.00041 -0.00139
Ca5 0.00109 -0.00132 -0.02241
Ca6 0.00016 -0.00033 -0.01665
Ca7 -0.00078 -0.00071 0.00176
Ca8 -0.00001 -0.00189 -0.00130
Ca9 0.00021 0.00106 -0.00038
Ca10 -0.00027 0.00002 -0.00185
Ca11 -0.00010 -0.00029 0.00067
Ca12 -0.00005 0.00083 -0.00003
Rb1 -0.00006 -0.00011 -0.00028
Rb2 0.00030 0.00023 0.00053
Rb3 0.00025 -0.00269 0.00446
Rb4 0.00009 0.00260 0.00195
Rb5 -0.00032 0.00013 0.00121
Rb6 -0.00029 -0.00021 -0.00051
Au1 -0.00036 -0.00274 0.00168
Au2 0.00017 -0.00082 0.00013
Au3 -0.00036 -0.00533 0.00177
Au4 -0.00002 -0.00098 -0.00077

F17 moved by -0.00035 0.00000 0.01500
F1 -0.00026 0.00709 0.00474
F2 -0.00222 -0.00988 0.00586
F3 -0.00048 -0.00743 -0.00133
F4 -0.00006 0.00043 -0.00070
F5 -0.00013 0.00008 -0.00004
F6 0.00005 0.00934 -0.00137
F7 -0.00026 0.00049 -0.00038
F8 0.00006 -0.00010 0.00096
F9 -0.00040 0.00262 0.00300
F10 -0.00042 0.00041 0.00321
F11 0.00008 -0.00037 -0.00201
F12 0.00024 -0.00017 0.00188
F13 -0.00009 -0.00027 0.00131
F14 -0.00028 0.00146 0.00129
F15 -0.00063 -0.00112 0.00218
F16 0.00028 0.00104 -0.00200
F17 0.00264 -0.00801 -0.02963
F18 -0.00015 -0.00080 0.00010
F19 0.00059 -0.00116 -0.00072
F20 0.00008 0.00010 -0.00103
F21 0.00011 -0.00037 0.00044
F22 0.00013 -0.00076 -0.00187
F23 -0.00005 -0.00076 -0.00027
F24 0.00018 0.00001 -0.00056
F25 0.00015 0.00207 -0.00383
F26 0.00012 0.00012 0.00098
F27 0.00009 0.00050 -0.00029
F28 0.00035 0.00163 0.00065
F29 -0.00025 0.00031 0.00041
F30 -0.00023 -0.00009 -0.00020
F31 0.00016 0.00089 -0.00063
F32 0.00014 0.00053 0.00050
F33 0.00042 -0.00061 0.00070
F34 -0.00009 0.00009 -0.00026
F35 0.00025 -0.00023 -0.00032
F36 0.00006 0.00093 -0.00040
K1 0.00082 -0.00077 -0.00493
K2 -0.00053 0.00081 0.00008
Ca1 0.00075 -0.00017 -0.00651
Ca2 -0.00018 -0.00275 -0.00074
Ca3 0.00005 0.00238 0.00060
Ca4 0.00027 -0.00097 0.00146
Ca5 -0.00089 0.00108 0.02065
Ca6 -0.00009 0.00164 0.01596
Ca7 -0.00078 -0.00051 0.00100
Ca8 -0.00003 -0.00018 -0.00032
Ca9 0.00022 -0.00036 -0.00076
Ca10 -0.00026 -0.00147 0.00178
Ca11 -0.00009 -0.00037 0.00113
Ca12 -0.00005 0.00071 0.00068
Rb1 -0.00006 -0.00062 -0.00039
Rb2 0.00031 0.00036 -0.00068
Rb3 0.00033 0.00236 -0.00367
Rb4 0.00004 -0.00331 -0.00130
Rb5 -0.00030 0.00048 -0.00106
Rb6 -0.00029 -0.00014 -0.00052
Au1 0.00039 0.00071 -0.00007
Au2 0.00011 -0.00019 0.00033
Au3 0.00008 0.00436 -0.00223
Au4 0.00000 -0.00108 -0.00085

F17 moved by 0.00000 -0.01500 0.00000
F1 -0.00001 0.00541 -0.01043
F2 -0.00138 -0.00002 0.00951
F3 -0.00048 -0.00282 0.01052
F4 -0.00008 -0.00241 -0.00108
F5 -0.00014 -0.00227 -0.00205
F6 -0.00028 -0.00312 -0.01172
F7 -0.00026 -0.00239 -0.00013
F8 0.00010 -0.00178 0.00121
F9 -0.00020 0.00285 -0.00229
F10 -0.00038 0.00446 0.00005
F11 0.00012 -0.00569 0.00441
F12 0.00020 0.00067 -0.00034
F13 -0.00008 0.00153 0.00300
F14 -0.00014 -0.00017 0.00059
F15 0.00016 0.00417 -0.00199
F16 0.00030 -0.00684 -0.00575
F17 0.00033 0.13420 0.00787
F18 -0.00014 -0.00310 0.00151
F19 0.00065 -0.00290 -0.00104
F20 0.00010 -0.00194 -0.00106
F21 0.00014 -0.00245 0.00030
F22 0.00017 -0.00266 0.00157
F23 -0.00005 -0.00055 -0.00004
F24 0.00018 -0.00195 -0.00027
F25 0.00022 -0.02252 -0.00121
F26 0.00014 -0.00248 -0.00023
F27 0.00010 -0.00077 0.00033
F28 0.00032 -0.00015 0.00043
F29 -0.00028 -0.00306 0.00009
F30 -0.00027 -0.00169 -0.00085
F31 0.00015 -0.00140 -0.00133
F32 0.00042 0.00292 -0.00248
F33 0.00071 -0.00299 0.00019
F34 -0.00010 -0.00243 0.00065
F35 0.00023 -0.00294 -0.00023
F36 0.00007 -0.00303 -0.00141
K1 0.00036 -0.00839 0.00201
K2 -0.00053 0.00303 0.00025
Ca1 0.00059 -0.00504 -0.00107
Ca2 -0.00019 0.00250 0.00664
Ca3 0.00004 0.00263 -0.00548
Ca4 0.00025 0.00582 -0.00005
Ca5 -0.00005 -0.05624 -0.00204
Ca6 0.00091 -0.03967 -0.00134
Ca7 -0.00086 0.00309 0.00145
Ca8 -0.00003 0.00292 -0.00225
Ca9 0.00022 0.00447 0.00090
Ca10 -0.00023 0.00877 -0.00026
Ca11 -0.00009 0.00365 0.00098
Ca12 -0.00002 0.00555 0.00027
Rb1 -0.00006 0.00176 0.00006
Rb2 0.00030 0.00127 0.00003
Rb3 0.00022 -0.00885 -0.00088
Rb4 0.00010 0.00051 0.00428
Rb5 -0.00031 0.00104 -0.00006
Rb6 -0.00032 0.00196 -0.00052
Au1 -0.00049 -0.00522 0.00244
Au2 -0.00005 0.00210 0.00049
Au3 -0.00003 0.00137 -0.00227
Au4 -0.00029 0.00129 0.00013

F17 moved by 0.00000 0.01500 0.00000
F1 -0.00015 -0.00525 0.01240
F2 0.00019 -0.00205 -0.00828
F3 0.00013 0.00301 -0.00983
F4 -0.00005 0.00238 0.00042
F5 -0.00013 0.00083 0.00106
F6 0.00005 0.00213 0.01078
F7 -0.00027 0.00325 -0.00034
F8 -0.00001 0.00297 0.00031
F9 -0.00012 -0.00145 0.00390
F10 -0.00031 -0.00110 -0.00116
F11 0.00007 0.00615 -0.00471
F12 0.00025 -0.00079 0.00140
F13 -0.00008 0.00005 -0.00219
F14 -0.00040 0.00294 0.00170
F15 -0.00100 -0.00540 0.00068
F16 0.00020 0.00698 0.00464
F17 -0.00071 -0.13703 -0.00746
F18 -0.00017 0.00251 -0.00016
F19 0.00054 0.00074 -0.00023
F20 0.00006 0.00201 -0.00086
F21 0.00008 0.00155 0.00078
F22 0.00014 0.00205 -0.00292
F23 -0.00004 0.00176 -0.00150
F24 0.00018 0.00220 -0.00055
F25 0.00031 0.02288 0.00165
F26 0.00013 0.00106 0.00124
F27 0.00010 0.00238 -0.00114
F28 0.00038 0.00357 0.00070
F29 -0.00023 0.00311 0.00113
F30 -0.00019 0.00160 -0.00020
F31 0.00017 0.00286 -0.00025
F32 0.00011 -0.00015 0.00020
F33 0.00013 0.00180 0.00111
F34 -0.00008 0.00281 -0.00045
F35 0.00026 0.00245 -0.00027
F36 0.00006 0.00299 0.00207
K1 0.00069 0.01012 -0.00211
K2 -0.00053 -0.00139 -0.00008
Ca1 0.00097 0.00388 -0.00170
Ca2 -0.00024 -0.00178 -0.00559
Ca3 0.00004 -0.00467 0.00723
Ca4 0.00028 -0.00728 0.00012
Ca5 0.00024 0.05360 0.00010
Ca6 -0.00096 0.04573 0.00086
Ca7 -0.00071 -0.00434 0.00130
Ca8 -0.00002 -0.00502 0.00060
Ca9 0.00021 -0.00380 -0.00202
Ca10 -0.00030 -0.01016 0.00018
Ca11 -0.00011 -0.00434 0.00083
Ca12 -0.00008 -0.00403 0.00037
Rb1 -0.00007 -0.00249 -0.00074
Rb2 0.00031 -0.00067 -0.00019
Rb3 0.00037 0.00858 0.00185
Rb4 0.00003 -0.00127 -0.00360
Rb5 -0.00031 -0.00045 0.00022
Rb6 -0.00027 -0.00232 -0.00052
Au1 0.00051 0.00317 -0.00082
Au2 0.00033 -0.00312 -0.00002
Au3 -0.00025 -0.00243 0.00182
Au4 0.00027 -0.00336 -0.00175

F18 moved by -0.01500 0.00000 -0.00002
F1 -0.00008 0.00005 0.00096
F2 -0.00059 -0.00107 0.00064
F3 -0.00061 0.00014 0.00037
F4 -0.00532 -0.00011 -0.00047
F5 -0.00017 -0.00074 -0.00051
F6 -0.00010 -0.00043 -0.00055
F7 -0.00299 0.00027 -0.00029
F8 0.00244 0.00016 0.00174
F9 -0.00016 0.00073 0.00080
F10 -0.00035 0.00173 -0.00056
F11 -0.02156 -0.00192 -0.00009
F12 0.00023 -0.00005 0.00054
F13 0.00027 0.00080 0.00047
F14 -0.00028 0.00129 0.00109
F15 -0.00042 -0.00058 -0.00065
F16 0.00039 0.00004 -0.00063
F17 -0.00025 -0.00024 0.00025
F18 0.09059 0.00154 -0.00026
F19 0.00080 -0.00097 -0.00056
F20 0.00006 0.00001 -0.00096
F21 0.00011 -0.00043 0.00055
F22 0.00015 -0.00029 -0.00068
F23 -0.00005 0.00061 -0.00077
F24 0.00018 0.00013 -0.00041
F25 0.00026 0.00044 0.00024
F26 0.00013 -0.00070 0.00050
F27 0.00010 0.00081 -0.00041
F28 0.00035 0.00172 0.00056
F29 -0.00025 0.00004 0.00062
F30 -0.00023 -0.00003 -0.00053
F31 0.00016 0.00075 -0.00079
F32 0.00027 0.00140 -0.00115
F33 0.00040 -0.00057 0.00064
F34 -0.00009 0.00020 0.00010
F35 0.00024 -0.00026 -0.00023
F36 0.00006 -0.00001 0.00034
K1 0.00053 0.00081 -0.00009
K2 -0.00055 0.00078 0.00008
Ca1 0.00078 -0.00064 -0.00141
Ca2 -0.00022 0.00034 0.00058
Ca3 -0.00467 -0.00091 0.00083
Ca4 -0.05876 -0.00053 0.00028
Ca5 0.00010 -0.00036 -0.00090
Ca6 -0.00003 0.00076 -0.00036
Ca7 -0.00078 -0.00065 0.00139
Ca8 -0.00002 -0.00107 -0.00082
Ca9 0.00021 0.00031 -0.00057
Ca10 -0.00027 -0.00073 -0.00004
Ca11 -0.00031 -0.00031 0.00082
Ca12 -0.00005 0.00075 0.00031
Rb1 -0.00006 -0.00032 -0.00031
Rb2 0.00034 0.00035 -0.00009
Rb3 0.00029 -0.00020 0.00052
Rb4 0.00006 -0.00038 0.00034
Rb5 -0.00031 0.00028 0.00008
Rb6 -0.00029 -0.00018 -0.00050
Au1 0.00001 -0.00105 0.00082
Au2 0.00044 0.00001 0.00014
Au3 -0.00014 -0.00052 -0.00023
Au4 0.00000 -0.00100 -0.00077

F18 moved by 0.01500 0.00000 0.00002
F1 -0.00008 0.00002 0.00096
F2 -0.00059 -0.00110 0.00064
F3 0.00025 0.00013 0.00042
F4 0.00520 0.00010 -0.00019
F5 -0.00010 -0.00070 -0.00045
F6 -0.00014 -0.00048 -0.00056
F7 0.00246 0.00073 -0.00017
F8 -0.00236 0.00101 -0.00007
F9 -0.00016 0.00070 0.00082
F10 -0.00035 0.00169 -0.00057
F11 0.02175 0.00147 -0.00014
F12 0.00022 -0.00005 0.00054
F13 -0.00044 0.00083 0.00040
F14 -0.00026 0.00149 0.00123
F15 -0.00042 -0.00062 -0.00064
F16 0.00012 -0.00014 -0.00056
F17 -0.00024 -0.00027 0.00025
F18 -0.09094 -0.00117 -0.00268
F19 0.00039 -0.00124 -0.00076
F20 0.00010 0.00008 -0.00095
F21 0.00011 -0.00047 0.00052
F22 0.00015 -0.00032 -0.00069
F23 -0.00005 0.00057 -0.00076
F24 0.00018 0.00012 -0.00041
F25 0.00026 0.00040 0.00024
F26 0.00013 -0.00074 0.00051
F27 0.00010 0.00078 -0.00040
F28 0.00034 0.00169 0.00058
F29 -0.00025 0.00000 0.00061
F30 -0.00023 -0.00007 -0.00052
F31 0.00016 0.00069 -0.00079
F32 0.00027 0.00136 -0.00114
F33 0.00044 -0.00065 0.00065
F34 -0.00009 0.00017 0.00010
F35 0.00026 -0.00023 -0.00027
F36 0.00006 -0.00004 0.00034
K1 0.00053 0.00085 -0.00009
K2 -0.00051 0.00088 0.00010
Ca1 0.00078 -0.00060 -0.00139
Ca2 -0.00021 0.00039 0.00047
Ca3 0.00475 -0.00116 0.00086
Ca4 0.05934 -0.00106 0.00390
Ca5 0.00010 -0.00030 -0.00090
Ca6 0.00009 0.00082 -0.00026
Ca7 -0.00079 -0.00056 0.00136
Ca8 -0.00002 -0.00101 -0.00082
Ca9 0.00021 0.00039 -0.00056
Ca10 -0.00027 -0.00067 -0.00003
Ca11 0.00012 -0.00039 0.00103
Ca12 -0.00005 0.00079 0.00034
Rb1 -0.00006 -0.00045 -0.00041
Rb2 0.00027 0.00024 -0.00011
Rb3 0.00030 -0.00016 0.00052
Rb4 0.00006 -0.00034 0.00034
Rb5 -0.00031 0.00032 0.00007
Rb6 -0.00029 -0.00018 -0.00054
Au1 0.00002 -0.00100 0.00080
Au2 -0.00016 -0.00100 0.00036
Au3 -0.00014 -0.00048 -0.00024
Au4 -0.00002 -0.00105 -0.00086

F18 moved by 0.00035 0.00000 -0.01500
F1 -0.00008 -0.00016 0.00136
F2 -0.00057 -0.00051 0.00051
F3 -0.00016 -0.00136 0.00390
F4 0.00005 -0.00316 -0.02429
F5 -0.00012 -0.00039 -0.00606
F6 -0.00012 0.00183 0.00001
F7 -0.00027 -0.01002 0.00156
F8 0.00083 0.00207 -0.01956
F9 -0.00015 0.00244 -0.00205
F10 -0.00036 0.00062 -0.00152
F11 0.00057 -0.00015 0.01540
F12 0.00026 -0.00052 -0.00286
F13 -0.00009 -0.00196 -0.00254
F14 -0.00005 -0.00033 -0.00256
F15 -0.00038 -0.00034 -0.00132
F16 0.00014 0.00818 -0.00277
F17 -0.00025 0.00059 0.00083
F18 -0.00116 0.00593 0.10452
F19 0.00028 0.00430 0.00383
F20 0.00010 -0.00263 -0.00206
F21 0.00007 -0.00025 0.00138
F22 0.00015 -0.00023 -0.00063
F23 -0.00004 0.00079 -0.00088
F24 0.00018 -0.00030 -0.00039
F25 0.00026 0.00068 0.00036
F26 0.00013 -0.00047 0.00052
F27 0.00010 0.00095 -0.00075
F28 0.00038 0.00213 -0.00032
F29 -0.00025 0.00008 0.00091
F30 -0.00022 0.00032 -0.00061
F31 0.00016 0.00137 -0.00063
F32 0.00028 0.00154 -0.00123
F33 0.00021 0.00109 0.00071
F34 -0.00010 0.00010 0.00008
F35 0.00020 -0.00251 0.00092
F36 0.00006 0.00009 0.00047
K1 0.00051 -0.00024 0.00039
K2 -0.00052 -0.00060 -0.00077
Ca1 0.00077 0.00059 0.00343
Ca2 -0.00020 -0.00572 0.00921
Ca3 0.00037 -0.00548 -0.01807
Ca4 -0.00032 -0.00049 -0.05392
Ca5 0.00010 -0.00095 -0.00152
Ca6 0.00007 -0.00403 -0.00577
Ca7 -0.00072 -0.00174 0.00212
Ca8 -0.00002 -0.00104 -0.00050
Ca9 0.00021 -0.00024 -0.00095
Ca10 -0.00027 -0.00091 -0.00026
Ca11 -0.00018 0.00777 -0.00447
Ca12 -0.00004 0.00155 -0.00057
Rb1 0.00000 0.00327 0.00502
Rb2 0.00027 0.00107 0.00586
Rb3 0.00031 0.00082 0.00000
Rb4 0.00006 -0.00042 0.00030
Rb5 -0.00031 0.00008 0.00022
Rb6 -0.00030 0.00086 0.00080
Au1 -0.00005 -0.00128 0.00097
Au2 0.00055 -0.00094 -0.00591
Au3 -0.00018 -0.00090 -0.00005
Au4 -0.00019 -0.00087 0.00022

F18 moved by -0.00035 0.00000 0.01500
F1 -0.00008 0.00023 0.00056
F2 -0.00061 -0.00166 0.00076
F3 -0.00020 0.00163 -0.00304
F4 -0.00019 0.00317 0.02415
F5 -0.00015 -0.00106 0.00506
F6 -0.00013 -0.00272 -0.00113
F7 -0.00026 0.01084 -0.00211
F8 -0.00069 -0.00083 0.02024
F9 -0.00017 -0.00101 0.00362
F10 -0.00033 0.00277 0.00040
F11 -0.00036 0.00089 -0.01552
F12 0.00019 0.00041 0.00391
F13 -0.00007 0.00356 0.00340
F14 -0.00049 0.00311 0.00485
F15 -0.00047 -0.00087 0.00002
F16 0.00036 -0.00817 0.00150
F17 -0.00024 -0.00108 -0.00033
F18 0.00088 -0.00609 -0.10391
F19 0.00090 -0.00643 -0.00509
F20 0.00006 0.00271 0.00012
F21 0.00014 -0.00066 -0.00031
F22 0.00015 -0.00039 -0.00073
F23 -0.00005 0.00040 -0.00065
F24 0.00018 0.00054 -0.00044
F25 0.00026 0.00017 0.00012
F26 0.00013 -0.00097 0.00049
F27 0.00009 0.00065 -0.00006
F28 0.00031 0.00128 0.00145
F29 -0.00025 -0.00004 0.00032
F30 -0.00024 -0.00042 -0.00044
F31 0.00016 0.00007 -0.00095
F32 0.00025 0.00122 -0.00106
F33 0.00063 -0.00228 0.00059
F34 -0.00009 0.00027 0.00011
F35 0.00029 0.00199 -0.00142
F36 0.00006 -0.00014 0.00021
K1 0.00055 0.00189 -0.00056
K2 -0.00054 0.00225 0.00093
Ca1 0.00079 -0.00180 -0.00619
Ca2 -0.00023 0.00647 -0.00808
Ca3 -0.00028 0.00246 0.01895
Ca4 0.00077 -0.00107 0.05596
Ca5 0.00010 0.00028 -0.00028
Ca6 0.00000 0.00552 0.00517
Ca7 -0.00085 0.00051 0.00063
Ca8 -0.00002 -0.00103 -0.00114
Ca9 0.00021 0.00093 -0.00018
Ca10 -0.00026 -0.00049 0.00018
Ca11 -0.00001 -0.00838 0.00630
Ca12 -0.00006 -0.00001 0.00122
Rb1 -0.00013 -0.00403 -0.00569
Rb2 0.00035 -0.00048 -0.00601
Rb3 0.00028 -0.00118 0.00102
Rb4 0.00006 -0.00031 0.00038
Rb5 -0.00031 0.00052 -0.00007
Rb6 -0.00029 -0.00121 -0.00183
Au1 0.00008 -0.00077 0.00065
Au2 -0.00027 0.00012 0.00619
Au3 -0.00011 -0.00010 -0.00041
Au4 0.00016 -0.00120 -0.00183

F18 moved by 0.00000 -0.01500 0.00000
F1 -0.00010 -0.00196 0.00091
F2 -0.00064 -0.00248 0.00136
F3 -0.00021 -0.00508 0.00095
F4 0.00002 0.00679 -0.00146
F5 -0.00014 0.00272 0.00039
F6 -0.00018 -0.00127 0.00202
F7 -0.00045 -0.00186 -0.00574
F8 -0.00057 0.01684 0.00274
F9 -0.00016 0.00148 0.00107
F10 -0.00037 0.00088 -0.00236
F11 -0.00163 -0.02360 -0.00003
F12 0.00017 0.00232 -0.00035
F13 -0.00012 0.00150 -0.00664
F14 -0.00058 0.00463 0.00286
F15 -0.00053 -0.00166 -0.00051
F16 0.00027 0.00349 0.00333
F17 -0.00023 -0.00306 0.00075
F18 0.00123 0.06309 0.00775
F19 0.00083 -0.00526 -0.00168
F20 0.00007 -0.00003 -0.00260
F21 0.00013 -0.00212 0.00028
F22 0.00014 -0.00191 -0.00076
F23 -0.00012 -0.00158 -0.00056
F24 0.00018 -0.00139 -0.00066
F25 0.00026 -0.00167 0.00024
F26 0.00014 -0.00260 0.00069
F27 0.00010 -0.00069 -0.00012
F28 0.00031 0.00012 0.00059
F29 -0.00026 -0.00188 0.00061
F30 -0.00027 -0.00180 -0.00051
F31 0.00013 -0.00114 -0.00087
F32 0.00016 -0.00001 -0.00090
F33 0.00069 -0.00281 0.00070
F34 -0.00010 -0.00149 -0.00004
F35 0.00024 -0.00261 -0.00070
F36 0.00007 -0.00156 0.00033
K1 0.00057 0.00179 -0.00088
K2 -0.00051 0.00312 -0.00006
Ca1 0.00087 -0.00124 0.00224
Ca2 -0.00026 -0.00426 -0.00223
Ca3 0.00031 -0.02564 0.00304
Ca4 0.00027 -0.02575 -0.00131
Ca5 0.00008 0.00325 -0.00158
Ca6 0.00004 0.00757 -0.00755
Ca7 -0.00085 0.00278 0.00112
Ca8 -0.00003 0.00233 -0.00066
Ca9 0.00021 0.00368 -0.00049
Ca10 -0.00026 0.00264 0.00007
Ca11 -0.00007 0.00510 0.00432
Ca12 -0.00003 0.00439 0.00072
Rb1 -0.00007 -0.00321 0.00021
Rb2 0.00033 -0.00431 -0.00044
Rb3 0.00031 0.00238 0.00153
Rb4 0.00007 0.00158 0.00053
Rb5 -0.00030 0.00201 -0.00014
Rb6 -0.00031 0.00098 -0.00049
Au1 0.00017 0.00044 0.00019
Au2 0.00077 -0.01250 0.00360
Au3 0.00003 0.00167 -0.00073
Au4 0.00015 -0.00113 -0.00208

F18 moved by 0.00000 0.01500 0.00000
F1 -0.00007 0.00202 0.00102
F2 -0.00054 0.00032 -0.00008
F3 -0.00015 0.00529 -0.00010
F4 -0.00015 -0.00691 0.00055
F5 -0.00013 -0.00415 -0.00144
F6 -0.00007 0.00040 -0.00311
F7 -0.00007 0.00270 0.00539
F8 0.00067 -0.01578 -0.00109
F9 -0.00016 -0.00001 0.00049
F10 -0.00032 0.00252 0.00122
F11 0.00175 0.02348 -0.00018
F12 0.00028 -0.00241 0.00137
F13 -0.00005 0.00012 0.00743
F14 0.00004 -0.00190 -0.00062
F15 -0.00031 0.00046 -0.00080
F16 0.00023 -0.00335 -0.00457
F17 -0.00027 0.00256 -0.00024
F18 -0.00147 -0.06208 -0.00435
F19 0.00035 0.00317 0.00044
F20 0.00009 0.00007 0.00069
F21 0.00008 0.00122 0.00079
F22 0.00017 0.00130 -0.00060
F23 0.00002 0.00277 -0.00097
F24 0.00018 0.00163 -0.00016
F25 0.00027 0.00252 0.00023
F26 0.00013 0.00115 0.00032
F27 0.00010 0.00229 -0.00070
F28 0.00039 0.00329 0.00054
F29 -0.00024 0.00192 0.00062
F30 -0.00019 0.00170 -0.00053
F31 0.00019 0.00259 -0.00071
F32 0.00037 0.00278 -0.00139
F33 0.00015 0.00163 0.00059
F34 -0.00009 0.00186 0.00024
F35 0.00025 0.00210 0.00021
F36 0.00006 0.00152 0.00035
K1 0.00049 -0.00015 0.00071
K2 -0.00055 -0.00147 0.00023
Ca1 0.00069 0.00000 -0.00494
Ca2 -0.00018 0.00488 0.00342
Ca3 -0.00020 0.02205 -0.00268
Ca4 0.00024 0.02450 0.00101
Ca5 0.00011 -0.00392 -0.00024
Ca6 0.00003 -0.00604 0.00680
Ca7 -0.00072 -0.00401 0.00164
Ca8 -0.00001 -0.00441 -0.00098
Ca9 0.00021 -0.00299 -0.00064
Ca10 -0.00027 -0.00404 -0.00015
Ca11 -0.00012 -0.00576 -0.00256
Ca12 -0.00007 -0.00285 -0.00008
Rb1 -0.00006 0.00253 -0.00085
Rb2 0.00029 0.00492 0.00030
Rb3 0.00027 -0.00272 -0.00050
Rb4 0.00006 -0.00230 0.00014
Rb5 -0.00032 -0.00141 0.00030
Rb6 -0.00027 -0.00132 -0.00054
Au1 -0.00015 -0.00249 0.00143
Au2 -0.00050 0.01181 -0.00345
Au3 -0.00031 -0.00268 0.00027
Au4 -0.00018 -0.00093 0.00050

K1 moved by -0.01500 0.00000 -0.00002
F1 -0.00010 0.00000 0.00078
F2 -0.02206 -0.00002 0.00165
F3 -0.00018 0.00017 0.00017
F4 -0.00007 0.00001 -0.00031
F5 -0.00013 -0.00080 -0.00046
F6 -0.00585 -0.00619 0.00548
F7 -0.00026 0.00044 -0.00024
F8 0.00005 0.00059 0.00074
F9 -0.00022 0.00488 0.00289
F10 -0.00033 0.00169 -0.00068
F11 0.00009 0.00027 -0.00017
F12 0.00022 -0.00013 0.00052
F13 -0.00008 0.00075 0.00028
F14 -0.00027 0.00137 0.00114
F15 -0.01430 0.00019 0.00851
F16 0.00017 0.00015 -0.00045
F17 -0.00139 -0.00042 -0.00006
F18 -0.00015 -0.00027 0.00066
F19 0.00059 -0.00108 -0.00064
F20 0.00008 0.00003 -0.00095
F21 0.00011 -0.00045 0.00053
F22 0.00013 -0.00032 -0.00067
F23 0.00004 0.00061 -0.00074
F24 0.00018 0.00012 -0.00041
F25 0.00023 0.00031 0.00023
F26 0.00013 -0.00071 0.00049
F27 0.00010 0.00080 -0.00039
F28 0.00035 0.00171 0.00057
F29 -0.00025 0.00001 0.00060
F30 -0.00023 -0.00003 -0.00053
F31 0.00016 0.00073 -0.00080
F32 0.00032 0.00157 -0.00124
F33 0.00042 -0.00060 0.00065
F34 -0.00009 0.00018 0.00010
F35 0.00025 -0.00025 -0.00025
F36 0.00006 -0.00004 0.00031
K1 0.04432 0.00010 -0.01867
K2 -0.00053 0.00082 0.00009
Ca1 0.00113 -0.00005 -0.00058
Ca2 -0.00076 -0.00035 0.00012
Ca3 0.00004 -0.00109 0.00103
Ca4 0.00027 -0.00080 0.00003
Ca5 -0.00082 0.00032 -0.00023
Ca6 0.00125 0.00074 -0.00043
Ca7 -0.00079 -0.00063 0.00137
Ca8 -0.00002 -0.00103 -0.00085
Ca9 0.00021 0.00034 -0.00054
Ca10 -0.00027 -0.00064 -0.00003
Ca11 -0.00010 -0.00034 0.00090
Ca12 -0.00005 0.00077 0.00032
Rb1 -0.00006 -0.00036 -0.00036
Rb2 0.00031 0.00035 -0.00005
Rb3 0.00029 -0.00017 0.00070
Rb4 0.00006 -0.00035 0.00043
Rb5 -0.00031 0.00025 0.00006
Rb6 -0.00029 -0.00018 -0.00052
Au1 -0.00098 -0.00129 0.00079
Au2 0.00014 -0.00050 0.00024
Au3 -0.00078 -0.00016 -0.00034
Au4 -0.00001 -0.00102 -0.00080

K1 moved by 0.01500 0.00000 0.00002
F1 -0.00007 0.00005 0.00114
F2 0.02089 -0.00335 -0.00091
F3 -0.00018 0.00007 0.00065
F4 -0.00006 -0.00005 -0.00037
F5 -0.00014 -0.00063 -0.00055
F6 0.00569 0.00567 -0.00697
F7 -0.00026 0.00041 -0.00024
F8 0.00005 0.00059 0.00079
F9 -0.00008 -0.00351 -0.00133
F10 -0.00037 0.00170 -0.00045
F11 0.00009 0.00010 -0.00002
F12 0.00023 0.00003 0.00054
F13 -0.00008 0.00086 0.00056
F14 -0.00027 0.00140 0.00115
F15 0.01337 -0.00138 -0.00885
F16 0.00033 -0.00010 -0.00078
F17 0.00089 -0.00010 0.00054
F18 -0.00015 -0.00034 0.00070
F19 0.00059 -0.00108 -0.00063
F20 0.00008 0.00003 -0.00097
F21 0.00011 -0.00045 0.00054
F22 0.00017 -0.00029 -0.00069
F23 -0.00013 0.00058 -0.00079
F24 0.00018 0.00013 -0.00041
F25 0.00030 0.00053 0.00025
F26 0.00013 -0.00073 0.00053
F27 0.00010 0.00080 -0.00042
F28 0.00035 0.00170 0.00056
F29 -0.00025 0.00003 0.00062
F30 -0.00023 -0.00006 -0.00052
F31 0.00016 0.00072 -0.00079
F32 0.00021 0.00120 -0.00105
F33 0.00042 -0.00060 0.00065
F34 -0.00009 0.00020 0.00009
F35 0.00025 -0.00025 -0.00025
F36 0.00006 -0.00001 0.00037
K1 -0.04328 0.00255 0.01848
K2 -0.00053 0.00083 0.00008
Ca1 0.00045 -0.00118 -0.00222
Ca2 0.00031 0.00105 0.00102
Ca3 0.00004 -0.00097 0.00065
Ca4 0.00027 -0.00060 0.00005
Ca5 0.00101 -0.00099 -0.00162
Ca6 -0.00117 0.00079 -0.00019
Ca7 -0.00078 -0.00060 0.00138
Ca8 -0.00002 -0.00106 -0.00080
Ca9 0.00021 0.00035 -0.00059
Ca10 -0.00027 -0.00076 -0.00006
Ca11 -0.00010 -0.00032 0.00090
Ca12 -0.00005 0.00076 0.00032
Rb1 -0.00006 -0.00037 -0.00032
Rb2 0.00031 0.00025 -0.00011
Rb3 0.00030 -0.00017 0.00033
Rb4 0.00007 -0.00037 0.00025
Rb5 -0.00031 0.00034 0.00010
Rb6 -0.00029 -0.00018 -0.00051
Au1 0.00100 -0.00078 0.00087
Au2 0.00014 -0.00050 0.00022
Au3 0.00049 -0.00089 -0.00013
Au4 -0.00001 -0.00104 -0.00082

K1 moved by 0.00035 0.00000 -0.01500
F1 -0.00009 0.00089 0.00544
F2 0.00081 -0.00419 -0.00924
F3 -0.00017 -0.00111 0.00495
F4 -0.00007 -0.00065 -0.00108
F5 -0.00014 0.00008 -0.00160
F6 0.00666 0.00235 -0.01063
F7 -0.00026 -0.00012 -0.00025
F8 0.00003 0.00059 0.00139
F9 0.00174 -0.00652 -0.00796
F10 -0.00030 0.00264 0.00386
F11 0.00011 -0.00212 0.00196
F12 0.00017 0.00269 0.00065
F13 -0.00008 0.00189 0.00321
F14 -0.00029 0.00166 0.00110
F15 0.00800 -0.00685 -0.01975
F16 0.00028 -0.00369 -0.00301
F17 0.00006 0.00180 0.00510
F18 -0.00015 -0.00111 0.00116
F19 0.00059 -0.00115 -0.00056
F20 0.00008 -0.00008 -0.00110
F21 0.00010 -0.00048 0.00061
F22 0.00014 -0.00016 -0.00154
F23 -0.00007 0.00008 -0.00156
F24 0.00018 0.00008 -0.00050
F25 0.00028 0.00438 0.00111
F26 0.00013 -0.00100 0.00111
F27 0.00010 0.00059 -0.00069
F28 0.00034 0.00153 0.00046
F29 -0.00025 0.00025 0.00090
F30 -0.00024 -0.00051 -0.00040
F31 0.00016 0.00058 -0.00063
F32 -0.00006 -0.00238 0.00089
F33 0.00044 -0.00072 0.00068
F34 -0.00009 0.00037 -0.00016
F35 0.00025 -0.00041 -0.00025
F36 0.00007 0.00049 0.00106
K1 -0.01897 0.01486 0.06059
K2 -0.00053 0.00094 -0.00001
Ca1 0.00147 -0.00992 -0.01005
Ca2 -0.00021 -0.00057 0.00864
Ca3 0.00004 0.00001 -0.00337
Ca4 0.00026 0.00162 0.00009
Ca5 0.00063 -0.01108 -0.00903
Ca6 -0.00070 0.01419 -0.01300
Ca7 -0.00078 -0.00011 0.00141
Ca8 -0.00003 -0.00094 -0.00011
Ca9 0.00021 0.00051 -0.00129
Ca10 -0.00027 -0.00273 -0.00007
Ca11 -0.00010 0.00010 0.00090
Ca12 -0.00005 0.00077 0.00033
Rb1 -0.00006 -0.00035 0.00006
Rb2 0.00032 -0.00064 -0.00047
Rb3 0.00031 0.00001 -0.00429
Rb4 0.00002 -0.00063 -0.00230
Rb5 -0.00030 0.00158 0.00041
Rb6 -0.00030 -0.00006 -0.00041
Au1 0.00094 0.00892 -0.00548
Au2 0.00014 -0.00043 0.00001
Au3 -0.00054 -0.00470 0.00362
Au4 0.00000 -0.00106 -0.00087

K1 moved by -0.00035 0.00000 0.01500
F1 -0.00008 -0.00082 -0.00351
F2 -0.00198 0.00189 0.01061
F3 -0.00019 0.00134 -0.00412
F4 -0.00006 0.00061 0.00040
F5 -0.00013 -0.00151 0.00060
F6 -0.00663 -0.00283 0.00916
F7 -0.00027 0.00097 -0.00023
F8 0.00006 0.00059 0.00015
F9 -0.00210 0.00813 0.00953
F10 -0.00040 0.00076 -0.00500
F11 0.00008 0.00248 -0.00215
F12 0.00028 -0.00281 0.00042
F13 -0.00008 -0.00030 -0.00237
F14 -0.00025 0.00110 0.00119
F15 -0.00940 0.00571 0.01965
F16 0.00023 0.00373 0.00176
F17 -0.00056 -0.00233 -0.00484
F18 -0.00015 0.00049 0.00020
F19 0.00059 -0.00101 -0.00072
F20 0.00008 0.00015 -0.00082
F21 0.00011 -0.00042 0.00046
F22 0.00016 -0.00046 0.00016
F23 -0.00002 0.00109 0.00004
F24 0.00018 0.00016 -0.00033
F25 0.00025 -0.00351 -0.00065
F26 0.00013 -0.00044 -0.00009
F27 0.00009 0.00100 -0.00012
F28 0.00035 0.00187 0.00067
F29 -0.00026 -0.00021 0.00033
F30 -0.00022 0.00041 -0.00064
F31 0.00016 0.00086 -0.00095
F32 0.00060 0.00515 -0.00318
F33 0.00041 -0.00048 0.00062
F34 -0.00009 0.00001 0.00035
F35 0.00025 -0.00009 -0.00025
F36 0.00006 -0.00053 -0.00039
K1 0.02035 -0.01380 -0.06141
K2 -0.00054 0.00071 0.00018
Ca1 0.00007 0.00881 0.00732
Ca2 -0.00022 0.00120 -0.00752
Ca3 0.00004 -0.00205 0.00505
Ca4 0.00027 -0.00301 0.00000
Ca5 -0.00042 0.01030 0.00720
Ca6 0.00075 -0.01246 0.01228
Ca7 -0.00079 -0.00111 0.00134
Ca8 -0.00002 -0.00113 -0.00153
Ca9 0.00021 0.00018 0.00016
Ca10 -0.00026 0.00132 0.00001
Ca11 -0.00010 -0.00076 0.00091
Ca12 -0.00005 0.00076 0.00032
Rb1 -0.00007 -0.00038 -0.00074
Rb2 0.00030 0.00124 0.00031
Rb3 0.00027 -0.00036 0.00532
Rb4 0.00010 -0.00011 0.00297
Rb5 -0.00032 -0.00098 -0.00026
Rb6 -0.00029 -0.00030 -0.00062
Au1 -0.00091 -0.01103 0.00718
Au2 0.00014 -0.00057 0.00045
Au3 0.00026 0.00376 -0.00410
Au4 -0.00002 -0.00099 -0.00075

K1 moved by 0.00000 -0.01500 0.00000
F1 -0.00009 -0.00241 0.00250
F2 0.00175 -0.02082 -0.00945
F3 -0.00021 -0.00232 -0.00246
F4 -0.00005 0.00231 -0.00113
F5 -0.00011 0.00311 0.00069
F6 -0.00664 -0.01278 0.00061
F7 -0.00027 0.00253 -0.00056
F8 -0.00001 0.00198 0.00123
F9 0.00418 -0.02650 -0.00561
F10 -0.00017 -0.00249 0.00124
F11 0.00009 0.00050 -0.00171
F12 0.00030 0.00094 0.00417
F13 -0.00007 0.00029 0.00120
F14 -0.00043 0.00328 0.00187
F15 -0.00124 -0.01091 0.00051
F16 0.00014 0.00311 -0.00390
F17 -0.00014 -0.00952 0.00183
F18 -0.00017 0.00066 -0.00038
F19 0.00055 0.00034 -0.00033
F20 0.00006 0.00194 -0.00103
F21 0.00008 0.00105 0.00077
F22 0.00020 0.00199 0.00074
F23 -0.00001 0.00435 -0.00159
F24 0.00018 0.00204 -0.00026
F25 0.00027 0.00062 0.00259
F26 0.00014 0.00043 0.00001
F27 0.00010 0.00281 -0.00093
F28 0.00038 0.00355 0.00067
F29 -0.00024 0.00173 0.00085
F30 -0.00018 0.00178 -0.00077
F31 0.00017 0.00241 -0.00071
F32 0.00023 0.00130 -0.00196
F33 0.00016 0.00157 0.00104
F34 -0.00009 0.00217 0.00056
F35 0.00026 0.00196 -0.00026
F36 0.00006 0.00072 0.00110
K1 -0.00076 0.08018 0.01432
K2 -0.00053 -0.00097 -0.00003
Ca1 0.00178 0.00416 -0.01320
Ca2 -0.00080 -0.01255 0.00065
Ca3 0.00004 -0.00063 0.00178
Ca4 0.00028 -0.00430 0.00255
Ca5 0.00031 0.00425 -0.01167
Ca6 0.00036 0.00461 0.01441
Ca7 -0.00073 -0.00434 0.00179
Ca8 0.00000 -0.00589 -0.00137
Ca9 0.00021 -0.00236 -0.00065
Ca10 -0.00027 -0.00347 -0.00211
Ca11 -0.00010 -0.00357 0.00106
Ca12 -0.00007 -0.00294 -0.00009
Rb1 -0.00007 -0.00281 -0.00037
Rb2 0.00033 -0.00140 -0.00147
Rb3 0.00035 0.00365 0.00063
Rb4 0.00008 -0.00009 0.00061
Rb5 -0.00033 -0.00127 0.00176
Rb6 -0.00027 -0.00223 -0.00060
Au1 0.00073 0.00338 0.00114
Au2 0.00028 -0.00239 -0.00010
Au3 -0.00028 -0.00936 0.00162
Au4 0.00028 -0.00336 -0.00182

K1 moved by 0.00000 0.01500 0.00000
F1 -0.00007 0.00247 -0.00058
F2 -0.00284 0.01775 0.01019
F3 -0.00015 0.00258 0.00328
F4 -0.00008 -0.00237 0.00046
F5 -0.00015 -0.00456 -0.00172
F6 0.00668 0.01226 -0.00209
F7 -0.00026 -0.00169 0.00008
F8 0.00010 -0.00080 0.00029
F9 -0.00490 0.02999 0.00807
F10 -0.00052 0.00592 -0.00236
F11 0.00010 -0.00011 0.00153
F12 0.00015 -0.00104 -0.00315
F13 -0.00010 0.00133 -0.00037
F14 -0.00011 -0.00052 0.00042
F15 0.00046 0.00969 -0.00190
F16 0.00037 -0.00308 0.00272
F17 -0.00035 0.00900 -0.00137
F18 -0.00013 -0.00127 0.00175
F19 0.00063 -0.00251 -0.00094
F20 0.00010 -0.00188 -0.00089
F21 0.00013 -0.00196 0.00030
F22 0.00010 -0.00260 -0.00210
F23 -0.00009 -0.00317 0.00006
F24 0.00018 -0.00180 -0.00057
F25 0.00026 0.00021 -0.00210
F26 0.00012 -0.00188 0.00100
F27 0.00009 -0.00121 0.00011
F28 0.00032 -0.00014 0.00045
F29 -0.00026 -0.00170 0.00037
F30 -0.00027 -0.00189 -0.00028
F31 0.00015 -0.00097 -0.00088
F32 0.00031 0.00143 -0.00032
F33 0.00068 -0.00277 0.00026
F34 -0.00010 -0.00180 -0.00036
F35 0.00024 -0.00247 -0.00023
F36 0.00007 -0.00078 -0.00042
K1 0.00174 -0.08005 -0.01432
K2 -0.00053 0.00262 0.00020
Ca1 -0.00022 -0.00547 0.01052
Ca2 0.00039 0.01340 0.00047
Ca3 0.00004 -0.00145 -0.00010
Ca4 0.00026 0.00292 -0.00250
Ca5 -0.00011 -0.00484 0.00985
Ca6 -0.00030 -0.00318 -0.01513
Ca7 -0.00084 0.00313 0.00097
Ca8 -0.00004 0.00382 -0.00027
Ca9 0.00022 0.00306 -0.00048
Ca10 -0.00026 0.00209 0.00201
Ca11 -0.00009 0.00292 0.00074
Ca12 -0.00003 0.00449 0.00073
Rb1 -0.00006 0.00210 -0.00031
Rb2 0.00028 0.00201 0.00133
Rb3 0.00024 -0.00401 0.00041
Rb4 0.00005 -0.00063 0.00006
Rb5 -0.00029 0.00188 -0.00159
Rb6 -0.00032 0.00188 -0.00043
Au1 -0.00069 -0.00535 0.00046
Au2 0.00000 0.00138 0.00057
Au3 0.00002 0.00831 -0.00211
Au4 -0.00031 0.00131 0.00020

Ca1 moved by -0.01500 0.00000 -0.00002
F1 -0.00010 -0.00017 0.00096
F2 -0.00060 -0.00130 0.00085
F3 -0.00014 0.00008 0.00048
F4 -0.00007 0.00005 -0.00032
F5 -0.00035 -0.00047 -0.00038
F6 -0.00017 -0.00058 -0.00064
F7 -0.00026 0.00051 -0.00024
F8 0.00006 0.00069 0.00070
F9 -0.00411 0.00079 0.00410
F10 -0.04326 0.00362 -0.00317
F11 0.00006 0.00023 -0.00003
F12 -0.03834 0.01312 -0.00409
F13 -0.00390 0.00109 0.00077
F14 -0.00029 0.00140 0.00116
F15 -0.00010 -0.00134 -0.00187
F16 0.00028 0.00014 -0.00073
F17 -0.00025 -0.00044 0.00028
F18 -0.00015 -0.00021 0.00067
F19 0.00059 -0.00104 -0.00063
F20 0.00008 0.00009 -0.00095
F21 0.00011 -0.00041 0.00054
F22 0.00015 -0.00025 -0.00062
F23 -0.00004 0.00072 -0.00075
F24 0.00018 0.00018 -0.00040
F25 0.00026 0.00033 0.00027
F26 0.00013 -0.00068 0.00047
F27 0.00010 0.00086 -0.00041
F28 0.00035 0.00176 0.00057
F29 -0.00025 0.00006 0.00061
F30 -0.00023 0.00002 -0.00053
F31 0.00016 0.00078 -0.00080
F32 0.00033 0.00168 -0.00139
F33 0.00041 -0.00054 0.00066
F34 -0.00009 0.00024 0.00012
F35 0.00025 -0.00018 -0.00025
F36 0.00006 -0.00002 0.00033
K1 0.00086 0.00184 0.00063
K2 -0.00053 0.00077 0.00009
Ca1 0.08989 -0.01553 0.00366
Ca2 -0.00195 0.00040 -0.00077
Ca3 -0.00068 -0.00128 0.00074
Ca4 0.00027 -0.00087 0.00004
Ca5 0.00009 -0.00007 -0.00105
Ca6 0.00003 0.00091 -0.00028
Ca7 -0.00078 -0.00074 0.00139
Ca8 -0.00002 -0.00117 -0.00086
Ca9 0.00021 0.00026 -0.00054
Ca10 -0.00027 -0.00071 -0.00009
Ca11 -0.00010 -0.00044 0.00090
Ca12 -0.00005 0.00066 0.00031
Rb1 -0.00006 -0.00043 -0.00036
Rb2 0.00154 0.00010 -0.00002
Rb3 0.00163 0.00020 0.00023
Rb4 0.00007 -0.00031 0.00045
Rb5 -0.00031 0.00020 0.00010
Rb6 -0.00029 -0.00024 -0.00052
Au1 -0.00044 -0.00223 0.00156
Au2 0.00015 -0.00058 0.00023
Au3 -0.00014 -0.00047 -0.00031
Au4 -0.00001 -0.00108 -0.00083

Ca1 moved by 0.01500 0.00000 0.00002
F1 -0.00006 0.00025 0.00095
F2 -0.00059 -0.00089 0.00043
F3 -0.00022 0.00016 0.00032
F4 -0.00006 -0.00009 -0.00035
F5 0.00009 -0.00094 -0.00061
F6 -0.00008 -0.00031 -0.00049
F7 -0.00026 0.00035 -0.00023
F8 0.00004 0.00049 0.00082
F9 0.00378 0.00068 -0.00247
F10 0.04269 -0.00206 0.00451
F11 0.00013 0.00015 -0.00015
F12 0.03831 -0.01041 0.00426
F13 0.00374 0.00044 -0.00001
F14 -0.00025 0.00135 0.00113
F15 -0.00093 -0.00002 0.00055
F16 0.00023 -0.00008 -0.00051
F17 -0.00025 -0.00007 0.00020
F18 -0.00015 -0.00040 0.00069
F19 0.00059 -0.00113 -0.00065
F20 0.00008 -0.00003 -0.00097
F21 0.00011 -0.00050 0.00054
F22 0.00015 -0.00037 -0.00075
F23 -0.00005 0.00046 -0.00078
F24 0.00018 0.00007 -0.00042
F25 0.00026 0.00051 0.00020
F26 0.00013 -0.00077 0.00055
F27 0.00010 0.00073 -0.00041
F28 0.00035 0.00165 0.00056
F29 -0.00025 -0.00002 0.00062
F30 -0.00023 -0.00013 -0.00051
F31 0.00016 0.00067 -0.00079
F32 0.00020 0.00108 -0.00089
F33 0.00043 -0.00067 0.00064
F34 -0.00009 0.00014 0.00008
F35 0.00025 -0.00032 -0.00025
F36 0.00006 -0.00003 0.00034
K1 0.00018 -0.00013 -0.00077
K2 -0.00053 0.00088 0.00008
Ca1 -0.08780 0.01351 -0.00785
Ca2 0.00154 0.00023 0.00176
Ca3 0.00075 -0.00074 0.00100
Ca4 0.00027 -0.00054 0.00004
Ca5 0.00010 -0.00059 -0.00074
Ca6 0.00003 0.00064 -0.00034
Ca7 -0.00079 -0.00048 0.00137
Ca8 -0.00002 -0.00090 -0.00078
Ca9 0.00021 0.00044 -0.00059
Ca10 -0.00027 -0.00068 0.00001
Ca11 -0.00010 -0.00022 0.00091
Ca12 -0.00005 0.00088 0.00033
Rb1 -0.00006 -0.00030 -0.00032
Rb2 -0.00093 0.00049 -0.00013
Rb3 -0.00104 -0.00055 0.00080
Rb4 0.00006 -0.00042 0.00022
Rb5 -0.00031 0.00041 0.00006
Rb6 -0.00029 -0.00012 -0.00051
Au1 0.00046 0.00017 0.00004
Au2 0.00013 -0.00042 0.00023
Au3 -0.00014 -0.00052 -0.00016
Au4 -0.00002 -0.00097 -0.00079

Ca1 moved by 0.00035 0.00000 -0.01500
F1 -0.00015 -0.00536 0.00443
F2 -0.00051 0.00243 0.00226
F3 -0.00018 -0.00037 0.01093
F4 -0.00007 -0.00285 0.00402
F5 -0.00029 -0.01131 -0.00123
F6 -0.00017 0.00086 0.01039
F7 -0.00026 0.00013 0.00110
F8 -0.00016 0.00809 -0.00073
F9 0.00345 0.00330 -0.05114
F10 -0.00410 0.01300 -0.03936
F11 0.00011 0.00125 0.01038
F12 -0.00175 0.00613 -0.02855
F13 0.00016 0.00364 -0.01090
F14 -0.00014 0.00006 -0.00041
F15 -0.00012 0.01095 -0.01378
F16 0.00034 -0.00195 0.00961
F17 -0.00018 0.00008 0.00539
F18 -0.00017 0.00326 0.00550
F19 0.00056 -0.00014 0.00013
F20 0.00010 -0.00092 -0.00030
F21 0.00010 -0.00038 0.00073
F22 0.00017 -0.00005 0.00006
F23 -0.00003 0.00129 -0.00095
F24 0.00018 0.00010 -0.00022
F25 0.00026 -0.00016 0.00157
F26 0.00014 -0.00117 0.00014
F27 0.00010 0.00098 -0.00048
F28 0.00036 0.00179 0.00034
F29 -0.00025 -0.00012 0.00075
F30 -0.00022 0.00008 -0.00076
F31 0.00017 0.00077 -0.00093
F32 0.00050 0.00303 -0.00297
F33 0.00041 -0.00043 0.00048
F34 -0.00010 0.00022 0.00034
F35 0.00024 -0.00033 0.00013
F36 0.00007 -0.00061 0.00076
K1 0.00136 -0.01114 -0.00878
K2 -0.00054 0.00042 0.00012
Ca1 0.00406 -0.03410 0.16899
Ca2 -0.00130 0.02225 -0.01992
Ca3 -0.00003 -0.01557 -0.02043
Ca4 0.00026 -0.00038 -0.01015
Ca5 0.00006 0.00031 -0.00828
Ca6 0.00012 0.00032 -0.01962
Ca7 -0.00078 -0.00085 0.00178
Ca8 -0.00002 -0.00148 -0.00115
Ca9 0.00021 0.00061 -0.00039
Ca10 -0.00027 -0.00020 -0.00114
Ca11 -0.00012 -0.00006 -0.00106
Ca12 -0.00005 0.00080 -0.00013
Rb1 -0.00007 0.00265 -0.00046
Rb2 0.00016 0.00006 0.01064
Rb3 0.00045 0.01398 -0.01351
Rb4 0.00009 0.00189 0.00137
Rb5 -0.00032 -0.00001 0.00066
Rb6 -0.00029 0.00016 -0.00036
Au1 -0.00152 -0.00831 0.00581
Au2 0.00042 -0.00403 -0.00088
Au3 -0.00029 -0.00236 0.00048
Au4 -0.00016 -0.00028 -0.00032

Ca1 moved by -0.00035 0.00000 0.01500
F1 -0.00001 0.00546 -0.00250
F2 -0.00067 -0.00455 -0.00101
F3 -0.00018 0.00062 -0.01011
F4 -0.00006 0.00277 -0.00470
F5 0.00001 0.00977 0.00015
F6 -0.00008 -0.00173 -0.01144
F7 -0.00027 0.00070 -0.00157
F8 0.00025 -0.00694 0.00230
F9 -0.00338 -0.00138 0.04750
F10 0.00342 -0.01055 0.03894
F11 0.00008 -0.00090 -0.01056
F12 0.00231 -0.00628 0.02960
F13 -0.00033 -0.00093 0.01357
F14 -0.00040 0.00273 0.00269
F15 -0.00081 -0.01232 0.01224
F16 0.00016 0.00196 -0.01081
F17 -0.00031 -0.00055 -0.00489
F18 -0.00013 -0.00391 -0.00412
F19 0.00063 -0.00202 -0.00140
F20 0.00006 0.00098 -0.00162
F21 0.00011 -0.00053 0.00034
F22 0.00014 -0.00057 -0.00143
F23 -0.00006 -0.00012 -0.00058
F24 0.00018 0.00013 -0.00060
F25 0.00027 0.00103 -0.00110
F26 0.00012 -0.00028 0.00088
F27 0.00009 0.00061 -0.00033
F28 0.00034 0.00162 0.00079
F29 -0.00025 0.00016 0.00048
F30 -0.00023 -0.00018 -0.00029
F31 0.00015 0.00067 -0.00065
F32 0.00003 -0.00030 0.00071
F33 0.00044 -0.00077 0.00082
F34 -0.00009 0.00015 -0.00015
F35 0.00025 -0.00018 -0.00063
F36 0.00006 0.00056 -0.00008
K1 -0.00028 0.01263 0.00858
K2 -0.00053 0.00124 0.00005
Ca1 -0.00290 0.03247 -0.16879
Ca2 0.00084 -0.02126 0.02097
Ca3 0.00010 0.01364 0.02216
Ca4 0.00027 -0.00096 0.01021
Ca5 0.00014 -0.00103 0.00647
Ca6 -0.00006 0.00121 0.01892
Ca7 -0.00079 -0.00037 0.00098
Ca8 -0.00003 -0.00059 -0.00049
Ca9 0.00022 0.00009 -0.00074
Ca10 -0.00026 -0.00121 0.00106
Ca11 -0.00007 -0.00058 0.00286
Ca12 -0.00005 0.00075 0.00077
Rb1 -0.00006 -0.00336 -0.00020
Rb2 0.00046 0.00041 -0.01082
Rb3 0.00014 -0.01446 0.01456
Rb4 0.00004 -0.00262 -0.00072
Rb5 -0.00030 0.00063 -0.00050
Rb6 -0.00029 -0.00051 -0.00067
Au1 0.00155 0.00635 -0.00419
Au2 -0.00013 0.00303 0.00133
Au3 0.00001 0.00134 -0.00092
Au4 0.00014 -0.00178 -0.00130

Ca1 moved by 0.00000 -0.01500 0.00000
F1 -0.00006 0.00072 -0.00147
F2 -0.00064 -0.00263 0.00344
F3 -0.00018 -0.00773 -0.00102
F4 -0.00008 0.00015 -0.00260
F5 0.00003 0.00106 -0.00884
F6 -0.00034 -0.00714 -0.00016
F7 -0.00026 0.00214 -0.00035
F8 -0.00021 0.00498 0.00563
F9 -0.00005 -0.01884 0.00373
F10 0.00239 -0.03114 0.01438
F11 0.00013 -0.00442 0.00349
F12 0.01300 -0.04984 0.00898
F13 -0.00009 -0.01901 -0.00065
F14 -0.00075 0.00749 0.00161
F15 -0.00158 0.00186 0.00142
F16 0.00018 -0.00517 -0.00392
F17 -0.00022 -0.00473 -0.00021
F18 -0.00018 -0.00091 0.00187
F19 0.00048 0.00211 0.00071
F20 0.00005 0.00309 -0.00152
F21 0.00005 0.00256 0.00094
F22 0.00020 0.00309 0.00045
F23 0.00014 0.00609 -0.00077
F24 0.00018 0.00345 -0.00032
F25 0.00027 0.00129 0.00052
F26 0.00013 0.00309 -0.00045
F27 0.00010 0.00434 -0.00088
F28 0.00041 0.00543 0.00079
F29 -0.00024 0.00354 0.00050
F30 -0.00012 0.00411 -0.00060
F31 0.00017 0.00455 -0.00045
F32 0.00079 0.00773 -0.00381
F33 -0.00015 0.00420 0.00170
F34 -0.00008 0.00353 0.00053
F35 0.00026 0.00346 -0.00014
F36 0.00005 0.00243 0.00004
K1 0.00111 0.00569 -0.00946
K2 -0.00052 -0.00291 -0.00041
Ca1 -0.01325 0.12839 -0.03524
Ca2 0.00021 0.01059 0.02142
Ca3 0.00003 0.00835 -0.01218
Ca4 0.00026 0.00106 0.00107
Ca5 0.00007 0.00190 -0.00114
Ca6 -0.00006 0.01369 0.00074
Ca7 -0.00066 -0.00857 0.00162
Ca8 0.00001 -0.00860 -0.00165
Ca9 0.00021 -0.00632 -0.00034
Ca10 -0.00028 -0.00580 -0.00076
Ca11 -0.00012 -0.00491 0.00036
Ca12 -0.00009 -0.00607 0.00000
Rb1 -0.00005 -0.00399 0.00189
Rb2 0.00020 -0.01776 -0.00295
Rb3 0.00024 0.00135 0.01308
Rb4 0.00009 -0.00310 0.00240
Rb5 -0.00034 -0.00441 0.00062
Rb6 -0.00025 -0.00386 -0.00036
Au1 -0.00156 -0.01407 0.00544
Au2 0.00058 -0.00541 -0.00198
Au3 -0.00031 -0.00340 -0.00120
Au4 0.00072 -0.00675 -0.00350

Ca1 moved by 0.00000 0.01500 0.00000
F1 -0.00010 -0.00069 0.00339
F2 -0.00055 0.00042 -0.00214
F3 -0.00018 0.00796 0.00186
F4 -0.00005 -0.00018 0.00193
F5 -0.00030 -0.00246 0.00792
F6 0.00009 0.00622 -0.00097
F7 -0.00027 -0.00128 -0.00012
F8 0.00030 -0.00377 -0.00414
F9 -0.00029 0.02020 -0.00193
F10 -0.00300 0.03456 -0.01496
F11 0.00006 0.00481 -0.00365
F12 -0.01314 0.05127 -0.00870
F13 -0.00007 0.02099 0.00223
F14 0.00022 -0.00476 0.00068
F15 0.00039 -0.00373 -0.00301
F16 0.00032 0.00524 0.00267
F17 -0.00027 0.00419 0.00071
F18 -0.00013 0.00033 -0.00051
F19 0.00070 -0.00427 -0.00198
F20 0.00011 -0.00302 -0.00040
F21 0.00016 -0.00346 0.00014
F22 0.00011 -0.00370 -0.00181
F23 -0.00024 -0.00490 -0.00076
F24 0.00018 -0.00320 -0.00050
F25 0.00026 -0.00046 -0.00005
F26 0.00014 -0.00453 0.00146
F27 0.00009 -0.00274 0.00007
F28 0.00028 -0.00202 0.00034
F29 -0.00027 -0.00350 0.00073
F30 -0.00033 -0.00420 -0.00045
F31 0.00015 -0.00310 -0.00113
F32 -0.00026 -0.00494 0.00152
F33 0.00100 -0.00540 -0.00040
F34 -0.00010 -0.00315 -0.00034
F35 0.00024 -0.00396 -0.00035
F36 0.00008 -0.00249 0.00063
K1 -0.00004 -0.00394 0.00925
K2 -0.00054 0.00456 0.00058
Ca1 0.01570 -0.13084 0.03201
Ca2 -0.00065 -0.01012 -0.02028
Ca3 0.00004 -0.01054 0.01383
Ca4 0.00027 -0.00251 -0.00100
Ca5 0.00013 -0.00252 -0.00068
Ca6 0.00013 -0.01212 -0.00140
Ca7 -0.00091 0.00734 0.00114
Ca8 -0.00006 0.00652 0.00000
Ca9 0.00021 0.00702 -0.00079
Ca10 -0.00025 0.00441 0.00067
Ca11 -0.00007 0.00424 0.00145
Ca12 -0.00001 0.00761 0.00065
Rb1 -0.00007 0.00326 -0.00259
Rb2 0.00043 0.01855 0.00281
Rb3 0.00035 -0.00160 -0.01202
Rb4 0.00003 0.00240 -0.00171
Rb5 -0.00028 0.00501 -0.00046
Rb6 -0.00033 0.00351 -0.00067
Au1 0.00158 0.01196 -0.00384
Au2 -0.00030 0.00441 0.00245
Au3 0.00003 0.00241 0.00074
Au4 -0.00074 0.00470 0.00189

Ca2 moved by -0.01500 0.00000 -0.00002
F1 -0.00008 0.00004 0.00095
F2 -0.00059 -0.00109 0.00064
F3 -0.00018 0.00017 0.00040
F4 -0.00399 0.00002 -0.00051
F5 -0.04087 -0.00072 -0.00105
F6 -0.00327 -0.00058 -0.00088
F7 -0.00032 0.00038 -0.00026
F8 0.00006 0.00056 0.00079
F9 -0.01900 0.00083 -0.00003
F10 -0.00033 0.00174 -0.00056
F11 0.00007 0.00019 0.00004
F12 -0.00438 0.00007 0.00097
F13 -0.00014 0.00082 0.00044
F14 -0.00028 0.00139 0.00116
F15 -0.00043 -0.00063 -0.00064
F16 -0.01239 -0.00024 -0.00584
F17 -0.00029 -0.00023 0.00021
F18 -0.00016 -0.00035 0.00070
F19 0.00059 -0.00109 -0.00064
F20 0.00009 0.00004 -0.00097
F21 0.00011 -0.00046 0.00054
F22 0.00015 -0.00031 -0.00069
F23 -0.00005 0.00059 -0.00077
F24 0.00018 0.00012 -0.00041
F25 0.00026 0.00042 0.00023
F26 0.00013 -0.00072 0.00051
F27 0.00010 0.00080 -0.00041
F28 0.00035 0.00170 0.00057
F29 -0.00025 0.00002 0.00061
F30 -0.00023 -0.00005 -0.00052
F31 0.00016 0.00072 -0.00079
F32 0.00027 0.00138 -0.00114
F33 0.00042 -0.00060 0.00065
F34 -0.00009 0.00018 0.00010
F35 0.00025 -0.00026 -0.00025
F36 0.00006 -0.00003 0.00034
K1 0.00000 0.00023 -0.00010
K2 -0.00053 0.00083 0.00008
Ca1 -0.00098 -0.00016 -0.00245
Ca2 0.09043 0.00084 0.00907
Ca3 0.00004 -0.00102 0.00078
Ca4 -0.00139 -0.00025 -0.00018
Ca5 0.00010 -0.00032 -0.00088
Ca6 -0.00121 0.00019 -0.00070
Ca7 -0.00078 -0.00061 0.00138
Ca8 -0.00002 -0.00103 -0.00082
Ca9 0.00021 0.00035 -0.00057
Ca10 -0.00027 -0.00069 -0.00004
Ca11 -0.00010 -0.00032 0.00092
Ca12 -0.00005 0.00078 0.00032
Rb1 -0.00065 -0.00035 -0.00033
Rb2 -0.00049 0.00018 -0.00036
Rb3 0.00029 -0.00020 0.00051
Rb4 0.00006 -0.00037 0.00033
Rb5 -0.00031 0.00030 0.00008
Rb6 -0.00029 -0.00018 -0.00052
Au1 0.00002 -0.00099 0.00079
Au2 0.00014 -0.00048 0.00023
Au3 -0.00014 -0.00050 -0.00023
Au4 -0.00002 -0.00103 -0.00081

Ca2 moved by 0.01500 0.00000 0.00002
F1 -0.00008 0.00002 0.00096
F2 -0.00060 -0.00108 0.00064
F3 -0.00018 0.00008 0.00041
F4 0.00387 0.00006 -0.00024
F5 0.04067 0.00199 0.00143
F6 0.00304 -0.00042 -0.00033
F7 -0.00021 0.00048 -0.00022
F8 0.00003 0.00063 0.00073
F9 0.01872 -0.00100 0.00248
F10 -0.00036 0.00166 -0.00057
F11 0.00012 0.00019 -0.00021
F12 0.00481 -0.00019 0.00019
F13 -0.00003 0.00079 0.00041
F14 -0.00025 0.00136 0.00112
F15 -0.00041 -0.00056 -0.00066
F16 0.01272 0.00028 0.00321
F17 -0.00020 -0.00029 0.00028
F18 -0.00015 -0.00026 0.00065
F19 0.00059 -0.00108 -0.00064
F20 0.00007 0.00002 -0.00094
F21 0.00011 -0.00045 0.00054
F22 0.00015 -0.00031 -0.00068
F23 -0.00005 0.00059 -0.00077
F24 0.00018 0.00012 -0.00041
F25 0.00026 0.00042 0.00024
F26 0.00013 -0.00072 0.00050
F27 0.00010 0.00080 -0.00041
F28 0.00035 0.00170 0.00056
F29 -0.00025 0.00002 0.00061
F30 -0.00023 -0.00005 -0.00053
F31 0.00016 0.00072 -0.00079
F32 0.00027 0.00139 -0.00115
F33 0.00042 -0.00060 0.00064
F34 -0.00009 0.00019 0.00010
F35 0.00025 -0.00025 -0.00024
F36 0.00006 -0.00003 0.00034
K1 0.00108 0.00141 -0.00010
K2 -0.00053 0.00082 0.00009
Ca1 0.00251 -0.00107 -0.00019
Ca2 -0.09079 -0.00124 -0.00878
Ca3 0.00004 -0.00105 0.00090
Ca4 0.00192 -0.00108 0.00022
Ca5 0.00010 -0.00032 -0.00092
Ca6 0.00128 0.00128 0.00002
Ca7 -0.00078 -0.00061 0.00138
Ca8 -0.00002 -0.00104 -0.00082
Ca9 0.00021 0.00035 -0.00056
Ca10 -0.00027 -0.00069 -0.00004
Ca11 -0.00009 -0.00035 0.00088
Ca12 -0.00005 0.00077 0.00032
Rb1 0.00052 -0.00033 -0.00038
Rb2 0.00110 0.00042 0.00026
Rb3 0.00029 -0.00015 0.00053
Rb4 0.00006 -0.00036 0.00034
Rb5 -0.00031 0.00030 0.00008
Rb6 -0.00029 -0.00017 -0.00052
Au1 0.00001 -0.00106 0.00082
Au2 0.00014 -0.00053 0.00024
Au3 -0.00014 -0.00050 -0.00023
Au4 -0.00001 -0.00101 -0.00080

Ca2 moved by 0.00035 0.00000 -0.01500
F1 -0.00009 0.00041 0.00288
F2 -0.00048 0.00079 -0.00151
F3 -0.00017 0.00207 0.00840
F4 -0.00014 -0.01271 -0.00792
F5 0.00021 -0.01222 -0.03020
F6 -0.00043 0.01408 -0.00415
F7 -0.00024 -0.00547 0.00080
F8 -0.00014 0.00269 0.00659
F9 0.00025 0.00539 -0.02635
F10 -0.00011 -0.00437 0.00699
F11 0.00012 -0.00026 0.01123
F12 -0.00004 -0.00346 0.00419
F13 -0.00002 0.00196 0.01187
F14 -0.00064 0.00631 0.00109
F15 -0.00100 -0.00675 -0.00129
F16 -0.00485 0.00039 -0.02427
F17 -0.00029 0.00587 0.00156
F18 -0.00011 -0.00315 0.00933
F19 0.00055 -0.00074 0.00078
F20 0.00007 -0.00077 -0.00267
F21 0.00009 -0.00066 0.00085
F22 0.00015 -0.00039 -0.00107
F23 -0.00006 0.00020 -0.00098
F24 0.00018 -0.00019 -0.00061
F25 0.00027 0.00197 0.00029
F26 0.00013 -0.00080 0.00078
F27 0.00010 0.00070 -0.00064
F28 0.00035 0.00179 0.00018
F29 -0.00025 -0.00006 0.00082
F30 -0.00023 -0.00014 -0.00045
F31 0.00014 0.00078 -0.00054
F32 0.00012 0.00002 -0.00036
F33 0.00033 0.00011 0.00117
F34 -0.00009 0.00005 -0.00009
F35 0.00023 -0.00172 -0.00006
F36 0.00006 0.00014 0.00058
K1 0.00009 0.00097 0.00799
K2 -0.00050 0.00092 -0.00064
Ca1 -0.00040 0.02010 -0.02181
Ca2 0.00664 0.00327 0.11777
Ca3 0.00005 -0.00139 -0.01801
Ca4 0.00009 0.01980 -0.01839
Ca5 0.00011 -0.00521 -0.00151
Ca6 -0.00009 -0.01846 -0.01978
Ca7 -0.00076 -0.00084 0.00155
Ca8 -0.00002 -0.00071 -0.00031
Ca9 0.00021 0.00041 -0.00106
Ca10 -0.00027 -0.00125 0.00004
Ca11 -0.00011 0.00416 -0.00019
Ca12 -0.00004 0.00158 0.00019
Rb1 0.00002 -0.00180 0.00693
Rb2 0.00027 -0.01025 -0.01057
Rb3 0.00033 0.00042 -0.00448
Rb4 0.00005 -0.00048 -0.00060
Rb5 -0.00030 0.00074 0.00011
Rb6 -0.00030 0.00013 0.00021
Au1 0.00049 0.00237 -0.00055
Au2 0.00035 -0.00180 -0.00244
Au3 -0.00023 -0.00119 0.00062
Au4 0.00035 -0.00336 -0.00231

Ca2 moved by -0.00035 0.00000 0.01500
F1 -0.00007 -0.00033 -0.00097
F2 -0.00071 -0.00297 0.00278
F3 -0.00019 -0.00181 -0.00757
F4 0.00002 0.01284 0.00691
F5 -0.00053 0.01107 0.02904
F6 0.00018 -0.01500 0.00281
F7 -0.00029 0.00631 -0.00129
F8 0.00023 -0.00154 -0.00507
F9 -0.00060 -0.00423 0.02804
F10 -0.00058 0.00782 -0.00814
F11 0.00007 0.00063 -0.01141
F12 0.00041 0.00325 -0.00150
F13 -0.00014 -0.00035 -0.01106
F14 0.00011 -0.00355 0.00123
F15 0.00015 0.00554 0.00002
F16 0.00511 -0.00040 0.02141
F17 -0.00020 -0.00635 -0.00108
F18 -0.00020 0.00250 -0.00796
F19 0.00063 -0.00143 -0.00206
F20 0.00009 0.00086 0.00074
F21 0.00012 -0.00025 0.00022
F22 0.00016 -0.00023 -0.00030
F23 -0.00003 0.00099 -0.00055
F24 0.00018 0.00043 -0.00022
F25 0.00026 -0.00111 0.00018
F26 0.00013 -0.00064 0.00023
F27 0.00010 0.00090 -0.00017
F28 0.00034 0.00161 0.00096
F29 -0.00026 0.00010 0.00040
F30 -0.00023 0.00004 -0.00060
F31 0.00018 0.00066 -0.00105
F32 0.00041 0.00274 -0.00193
F33 0.00051 -0.00132 0.00013
F34 -0.00009 0.00032 0.00028
F35 0.00026 0.00121 -0.00044
F36 0.00006 -0.00018 0.00009
K1 0.00098 0.00076 -0.00814
K2 -0.00056 0.00074 0.00081
Ca1 0.00200 -0.02157 0.01909
Ca2 -0.00671 -0.00245 -0.11605
Ca3 0.00003 -0.00065 0.01969
Ca4 0.00044 -0.02100 0.01845
Ca5 0.00008 0.00453 -0.00028
Ca6 0.00015 0.01984 0.01907
Ca7 -0.00081 -0.00039 0.00120
Ca8 -0.00002 -0.00137 -0.00133
Ca9 0.00021 0.00028 -0.00007
Ca10 -0.00026 -0.00015 -0.00012
Ca11 -0.00008 -0.00482 0.00203
Ca12 -0.00006 -0.00004 0.00046
Rb1 -0.00014 0.00098 -0.00760
Rb2 0.00035 0.01096 0.01042
Rb3 0.00025 -0.00079 0.00551
Rb4 0.00008 -0.00025 0.00127
Rb5 -0.00031 -0.00014 0.00005
Rb6 -0.00029 -0.00049 -0.00125
Au1 -0.00046 -0.00442 0.00216
Au2 -0.00007 0.00082 0.00291
Au3 -0.00005 0.00019 -0.00109
Au4 -0.00037 0.00130 0.00069

Ca2 moved by 0.00000 -0.01500 0.00000
F1 -0.00007 0.00103 0.00197
F2 -0.00044 0.00388 0.00056
F3 -0.00017 -0.00423 0.00495
F4 0.00007 -0.00061 -0.01471
F5 -0.00227 -0.04872 -0.01168
F6 -0.00073 0.00074 0.01522
F7 -0.00026 0.00330 -0.00366
F8 0.00013 -0.00349 0.00220
F9 0.00187 -0.03311 0.00250
F10 -0.00035 -0.00041 -0.00323
F11 0.00015 -0.00856 0.00012
F12 0.00056 -0.02200 -0.00158
F13 -0.00013 -0.00540 -0.00176
F14 -0.00069 0.00579 0.00587
F15 0.00006 0.00591 -0.00564
F16 0.00039 -0.02828 -0.00064
F17 -0.00017 0.00188 0.00335
F18 -0.00017 -0.00486 -0.00541
F19 0.00057 0.00011 -0.00126
F20 0.00002 0.00548 -0.00238
F21 0.00007 0.00223 0.00051
F22 0.00019 0.00303 -0.00010
F23 0.00010 0.00540 -0.00124
F24 0.00018 0.00356 -0.00052
F25 0.00027 0.00367 0.00094
F26 0.00013 0.00255 -0.00003
F27 0.00010 0.00403 -0.00086
F28 0.00039 0.00497 0.00132
F29 -0.00024 0.00346 0.00054
F30 -0.00014 0.00343 -0.00046
F31 0.00016 0.00390 -0.00042
F32 0.00061 0.00498 -0.00249
F33 -0.00003 0.00306 0.00158
F34 -0.00008 0.00356 0.00034
F35 0.00027 0.00388 -0.00096
F36 0.00005 0.00254 0.00049
K1 -0.00017 -0.01221 -0.00099
K2 -0.00053 -0.00189 -0.00008
Ca1 0.00084 0.00983 0.02038
Ca2 0.00074 0.12566 0.00279
Ca3 0.00006 0.01179 0.00146
Ca4 0.00040 0.01090 0.02050
Ca5 0.00010 -0.00535 -0.00407
Ca6 -0.00015 0.01305 -0.01812
Ca7 -0.00070 -0.00728 0.00112
Ca8 0.00001 -0.00832 -0.00131
Ca9 0.00021 -0.00554 -0.00063
Ca10 -0.00028 -0.00671 -0.00071
Ca11 -0.00007 -0.00665 0.00480
Ca12 -0.00010 -0.00604 0.00061
Rb1 -0.00005 -0.01382 -0.00089
Rb2 0.00025 0.00397 -0.01122
Rb3 0.00031 0.00095 0.00056
Rb4 0.00008 -0.00294 0.00067
Rb5 -0.00033 -0.00323 0.00078
Rb6 -0.00025 -0.00457 -0.00103
Au1 -0.00095 -0.00676 0.00342
Au2 0.00005 0.00043 0.00060
Au3 -0.00056 -0.00591 0.00110
Au4 0.00072 -0.00605 -0.00318

Ca2 moved by 0.00000 0.01500 0.00000
F1 -0.00009 -0.00098 -0.00005
F2 -0.00075 -0.00602 0.00073
F3 -0.00019 0.00445 -0.00412
F4 -0.00019 0.00123 0.01379
F5 0.00208 0.04846 0.01155
F6 0.00050 -0.00197 -0.01634
F7 -0.00026 -0.00244 0.00320
F8 -0.00003 0.00470 -0.00066
F9 -0.00211 0.03342 -0.00020
F10 -0.00034 0.00377 0.00211
F11 0.00004 0.00894 -0.00034
F12 -0.00011 0.02186 0.00267
F13 -0.00004 0.00701 0.00261
F14 0.00016 -0.00303 -0.00362
F15 -0.00091 -0.00709 0.00429
F16 0.00016 0.02832 -0.00052
F17 -0.00032 -0.00240 -0.00283
F18 -0.00013 0.00428 0.00678
F19 0.00062 -0.00226 -0.00001
F20 0.00014 -0.00543 0.00048
F21 0.00014 -0.00313 0.00056
F22 0.00011 -0.00364 -0.00127
F23 -0.00020 -0.00422 -0.00029
F24 0.00018 -0.00332 -0.00030
F25 0.00026 -0.00282 -0.00046
F26 0.00013 -0.00400 0.00104
F27 0.00009 -0.00243 0.00004
F28 0.00031 -0.00156 -0.00020
F29 -0.00027 -0.00342 0.00069
F30 -0.00032 -0.00353 -0.00058
F31 0.00016 -0.00245 -0.00116
F32 -0.00008 -0.00222 0.00020
F33 0.00087 -0.00426 -0.00028
F34 -0.00010 -0.00318 -0.00015
F35 0.00022 -0.00438 0.00047
F36 0.00008 -0.00259 0.00019
K1 0.00121 0.01374 0.00081
K2 -0.00054 0.00353 0.00025
Ca1 0.00072 -0.01088 -0.02314
Ca2 -0.00134 -0.12537 -0.00299
Ca3 0.00002 -0.01386 0.00021
Ca4 0.00013 -0.01249 -0.02049
Ca5 0.00010 0.00469 0.00224
Ca6 0.00021 -0.01131 0.01741
Ca7 -0.00087 0.00606 0.00164
Ca8 -0.00005 0.00624 -0.00033
Ca9 0.00021 0.00623 -0.00050
Ca10 -0.00025 0.00531 0.00063
Ca11 -0.00012 0.00598 -0.00302
Ca12 -0.00001 0.00758 0.00003
Rb1 -0.00008 0.01321 0.00022
Rb2 0.00037 -0.00345 0.01108
Rb3 0.00028 -0.00128 0.00047
Rb4 0.00005 0.00222 0.00001
Rb5 -0.00028 0.00383 -0.00062
Rb6 -0.00034 0.00423 0.00000
Au1 0.00097 0.00470 -0.00179
Au2 0.00023 -0.00146 -0.00015
Au3 0.00028 0.00489 -0.00156
Au4 -0.00074 0.00401 0.00157

Ca3 moved by -0.01500 0.00000 -0.00002
F1 -0.00005 0.00006 0.00095
F2 -0.00059 -0.00108 0.00064
F3 -0.00452 0.00033 0.00027
F4 -0.00008 -0.00005 -0.00035
F5 -0.00014 -0.00075 -0.00050
F6 -0.00012 -0.00045 -0.00055
F7 -0.00031 0.00039 -0.00022
F8 -0.00122 -0.00063 0.00172
F9 -0.00017 0.00071 0.00082
F10 -0.00102 0.00174 -0.00055
F11 -0.05482 -0.00004 0.00008
F12 0.00003 -0.00010 0.00054
F13 -0.05107 -0.00027 -0.00271
F14 -0.00025 0.00134 0.00111
F15 -0.00042 -0.00058 -0.00063
F16 0.00039 -0.00001 -0.00061
F17 -0.00029 -0.00025 0.00024
F18 -0.00486 -0.00005 0.00092
F19 0.00065 -0.00102 -0.00058
F20 0.00008 0.00003 -0.00096
F21 0.00011 -0.00043 0.00054
F22 0.00015 -0.00029 -0.00068
F23 -0.00005 0.00062 -0.00077
F24 0.00018 0.00014 -0.00041
F25 0.00026 0.00044 0.00024
F26 0.00013 -0.00070 0.00050
F27 0.00010 0.00082 -0.00041
F28 0.00035 0.00173 0.00056
F29 -0.00025 0.00004 0.00061
F30 -0.00023 -0.00003 -0.00052
F31 0.00016 0.00075 -0.00079
F32 0.00027 0.00140 -0.00115
F33 0.00042 -0.00057 0.00065
F34 -0.00009 0.00021 0.00010
F35 0.00025 -0.00024 -0.00024
F36 0.00006 -0.00001 0.00034
K1 0.00053 0.00082 -0.00009
K2 -0.00053 0.00080 0.00008
Ca1 0.00007 -0.00065 -0.00155
Ca2 -0.00021 0.00039 0.00055
Ca3 0.12323 0.00127 0.00340
Ca4 -0.00157 -0.00075 -0.00019
Ca5 0.00010 -0.00036 -0.00089
Ca6 -0.00178 0.00075 -0.00024
Ca7 -0.00078 -0.00066 0.00138
Ca8 -0.00002 -0.00108 -0.00082
Ca9 0.00021 0.00031 -0.00057
Ca10 -0.00027 -0.00074 -0.00004
Ca11 -0.00010 -0.00032 0.00085
Ca12 -0.00005 0.00073 0.00031
Rb1 -0.00006 -0.00033 -0.00033
Rb2 -0.00057 0.00051 -0.00026
Rb3 -0.00070 -0.00028 0.00053
Rb4 0.00006 -0.00039 0.00034
Rb5 -0.00031 0.00028 0.00008
Rb6 -0.00029 -0.00019 -0.00051
Au1 0.00001 -0.00105 0.00082
Au2 0.00020 -0.00070 0.00002
Au3 -0.00014 -0.00052 -0.00023
Au4 -0.00001 -0.00102 -0.00081

Ca3 moved by 0.01500 0.00000 0.00002
F1 -0.00012 0.00002 0.00097
F2 -0.00059 -0.00109 0.00064
F3 0.00416 0.00001 0.00054
F4 -0.00005 -0.00002 -0.00030
F5 -0.00013 -0.00072 -0.00051
F6 -0.00013 -0.00044 -0.00055
F7 -0.00022 0.00045 -0.00024
F8 0.00130 0.00172 -0.00012
F9 -0.00015 0.00073 0.00078
F10 0.00033 0.00167 -0.00060
F11 0.05506 0.00009 0.00335
F12 0.00042 -0.00003 0.00052
F13 0.05083 0.00070 0.00028
F14 -0.00028 0.00141 0.00116
F15 -0.00042 -0.00061 -0.00066
F16 0.00012 0.00001 -0.00066
F17 -0.00020 -0.00024 0.00026
F18 0.00455 -0.00056 0.00053
F19 0.00053 -0.00112 -0.00068
F20 0.00008 0.00004 -0.00096
F21 0.00011 -0.00046 0.00053
F22 0.00015 -0.00031 -0.00068
F23 -0.00005 0.00058 -0.00076
F24 0.00018 0.00012 -0.00041
F25 0.00026 0.00042 0.00024
F26 0.00013 -0.00073 0.00051
F27 0.00010 0.00079 -0.00040
F28 0.00035 0.00169 0.00057
F29 -0.00025 0.00001 0.00061
F30 -0.00023 -0.00006 -0.00052
F31 0.00016 0.00071 -0.00079
F32 0.00027 0.00137 -0.00114
F33 0.00042 -0.00062 0.00065
F34 -0.00009 0.00018 0.00010
F35 0.00025 -0.00025 -0.00025
F36 0.00006 -0.00003 0.00034
K1 0.00053 0.00082 -0.00008
K2 -0.00053 0.00084 0.00009
Ca1 0.00149 -0.00062 -0.00133
Ca2 -0.00022 0.00035 0.00058
Ca3 -0.12316 -0.00173 -0.00227
Ca4 0.00210 -0.00044 0.00030
Ca5 0.00010 -0.00032 -0.00091
Ca6 0.00184 0.00066 -0.00032
Ca7 -0.00079 -0.00059 0.00138
Ca8 -0.00002 -0.00102 -0.00082
Ca9 0.00021 0.00036 -0.00056
Ca10 -0.00027 -0.00068 -0.00004
Ca11 -0.00009 -0.00036 0.00093
Ca12 -0.00005 0.00078 0.00033
Rb1 -0.00006 -0.00038 -0.00035
Rb2 0.00120 0.00016 0.00010
Rb3 0.00128 -0.00012 0.00051
Rb4 0.00006 -0.00035 0.00034
Rb5 -0.00031 0.00031 0.00008
Rb6 -0.00029 -0.00017 -0.00052
Au1 0.00001 -0.00102 0.00081
Au2 0.00009 -0.00041 0.00042
Au3 -0.00014 -0.00049 -0.00023
Au4 -0.00001 -0.00103 -0.00080

Ca3 moved by 0.00035 0.00000 -0.01500
F1 -0.00005 -0.00048 -0.00130
F2 -0.00069 -0.00291 0.00248
F3 -0.00006 -0.00599 -0.01445
F4 -0.00002 0.00307 0.00806
F5 -0.00016 -0.00010 0.00761
F6 -0.00028 -0.00394 0.00698
F7 -0.00028 0.00737 -0.00014
F8 0.00170 0.00300 -0.01993
F9 -0.00028 0.00056 0.01011
F10 -0.00024 0.01398 0.00120
F11 -0.00022 0.00166 -0.05263
F12 -0.00003 0.00087 0.01279
F13 -0.00031 -0.00866 -0.04969
F14 -0.00004 -0.00182 0.00273
F15 -0.00016 0.00229 0.00174
F16 0.00039 -0.00032 0.01117
F17 -0.00020 -0.00660 0.00048
F18 -0.00005 0.00304 -0.01745
F19 0.00067 -0.00241 -0.00315
F20 0.00008 0.00108 0.00038
F21 0.00013 -0.00055 0.00006
F22 0.00015 -0.00046 -0.00036
F23 -0.00004 0.00064 -0.00054
F24 0.00018 0.00027 -0.00029
F25 0.00026 -0.00131 0.00015
F26 0.00013 -0.00094 0.00029
F27 0.00010 0.00067 -0.00010
F28 0.00033 0.00135 0.00107
F29 -0.00026 -0.00018 0.00037
F30 -0.00023 -0.00027 -0.00057
F31 0.00017 0.00030 -0.00104
F32 0.00035 0.00227 -0.00170
F33 0.00054 -0.00165 0.00024
F34 -0.00009 0.00010 0.00024
F35 0.00027 0.00117 -0.00073
F36 0.00006 -0.00039 0.00009
K1 0.00072 0.00176 -0.00430
K2 -0.00056 0.00137 0.00080
Ca1 0.00069 -0.01368 -0.02268
Ca2 -0.00026 0.00097 -0.01830
Ca3 -0.00020 -0.00661 0.17538
Ca4 0.00007 -0.02120 -0.02195
Ca5 0.00008 0.00483 -0.00079
Ca6 0.00011 0.02311 -0.01914
Ca7 -0.00083 0.00022 0.00105
Ca8 -0.00002 -0.00089 -0.00130
Ca9 0.00021 0.00084 -0.00006
Ca10 -0.00026 0.00028 -0.00005
Ca11 -0.00006 -0.00544 0.00280
Ca12 -0.00006 0.00040 0.00067
Rb1 -0.00010 -0.00123 -0.00484
Rb2 0.00019 0.00916 -0.01137
Rb3 0.00022 -0.00353 0.00990
Rb4 0.00007 -0.00008 0.00119
Rb5 -0.00031 0.00019 0.00000
Rb6 -0.00029 -0.00050 -0.00138
Au1 -0.00013 -0.00311 0.00132
Au2 -0.00082 0.00749 0.00950
Au3 -0.00005 0.00043 -0.00107
Au4 -0.00022 0.00054 0.00046

Ca3 moved by -0.00035 0.00000 0.01500
F1 -0.00011 0.00053 0.00323
F2 -0.00050 0.00075 -0.00119
F3 -0.00030 0.00579 0.01565
F4 -0.00011 -0.00315 -0.00874
F5 -0.00010 -0.00135 -0.00861
F6 0.00003 0.00309 -0.00807
F7 -0.00025 -0.00654 -0.00032
F8 -0.00158 -0.00097 0.02116
F9 -0.00004 0.00090 -0.00851
F10 -0.00045 -0.01048 -0.00239
F11 0.00031 -0.00145 0.05438
F12 0.00047 -0.00094 -0.01165
F13 0.00022 0.00949 0.04901
F14 -0.00049 0.00454 -0.00046
F15 -0.00069 -0.00346 -0.00305
F16 0.00012 0.00038 -0.01240
F17 -0.00030 0.00610 0.00004
F18 -0.00028 -0.00268 0.01958
F19 0.00051 0.00028 0.00189
F20 0.00008 -0.00103 -0.00229
F21 0.00009 -0.00036 0.00101
F22 0.00015 -0.00015 -0.00100
F23 -0.00005 0.00055 -0.00100
F24 0.00018 -0.00003 -0.00054
F25 0.00027 0.00216 0.00033
F26 0.00013 -0.00051 0.00072
F27 0.00010 0.00093 -0.00071
F28 0.00036 0.00206 0.00006
F29 -0.00025 0.00022 0.00086
F30 -0.00022 0.00017 -0.00048
F31 0.00015 0.00115 -0.00055
F32 0.00019 0.00050 -0.00060
F33 0.00030 0.00045 0.00105
F34 -0.00009 0.00028 -0.00005
F35 0.00022 -0.00168 0.00024
F36 0.00006 0.00034 0.00059
K1 0.00034 -0.00013 0.00411
K2 -0.00051 0.00027 -0.00062
Ca1 0.00087 0.01232 0.01992
Ca2 -0.00018 -0.00028 0.01941
Ca3 0.00026 0.00397 -0.17506
Ca4 0.00046 0.02000 0.02206
Ca5 0.00012 -0.00549 -0.00104
Ca6 -0.00005 -0.02176 0.01842
Ca7 -0.00074 -0.00144 0.00171
Ca8 -0.00002 -0.00119 -0.00034
Ca9 0.00021 -0.00014 -0.00107
Ca10 -0.00027 -0.00167 -0.00004
Ca11 -0.00013 0.00478 -0.00103
Ca12 -0.00005 0.00114 -0.00003
Rb1 -0.00003 0.00052 0.00416
Rb2 0.00043 -0.00846 0.01118
Rb3 0.00037 0.00327 -0.00883
Rb4 0.00005 -0.00064 -0.00051
Rb5 -0.00031 0.00041 0.00016
Rb6 -0.00030 0.00015 0.00035
Au1 0.00015 0.00104 0.00031
Au2 0.00111 -0.00857 -0.00904
Au3 -0.00024 -0.00144 0.00061
Au4 0.00019 -0.00257 -0.00207

Ca3 moved by 0.00000 -0.01500 0.00000
F1 -0.00003 0.00600 -0.00024
F2 -0.00052 0.00076 -0.00095
F3 -0.00020 -0.01449 -0.00367
F4 -0.00008 -0.00389 0.00498
F5 -0.00007 -0.00728 -0.00223
F6 -0.00003 -0.00284 -0.00675
F7 -0.00024 0.00203 0.00286
F8 -0.00188 -0.02622 0.01466
F9 -0.00020 -0.00389 0.00267
F10 -0.00006 0.00349 0.01095
F11 0.00050 -0.02642 0.00181
F12 0.00046 -0.00980 0.00316
F13 -0.00079 -0.02547 -0.01014
F14 -0.00012 0.00000 -0.00091
F15 -0.00053 0.00018 0.00055
F16 0.00034 -0.01106 -0.00182
F17 -0.00024 0.00338 -0.00317
F18 -0.00004 -0.02333 -0.00261
F19 0.00041 0.00462 0.00191
F20 0.00008 0.00131 0.00028
F21 0.00005 0.00298 0.00118
F22 0.00018 0.00306 -0.00068
F23 0.00010 0.00511 -0.00113
F24 0.00018 0.00331 -0.00013
F25 0.00027 0.00477 -0.00018
F26 0.00012 0.00347 0.00021
F27 0.00010 0.00403 -0.00107
F28 0.00043 0.00523 0.00051
F29 -0.00023 0.00406 0.00064
F30 -0.00014 0.00379 -0.00045
F31 0.00020 0.00481 -0.00046
F32 0.00046 0.00419 -0.00134
F33 -0.00013 0.00401 0.00098
F34 -0.00008 0.00371 0.00028
F35 0.00025 0.00372 0.00060
F36 0.00005 0.00342 0.00021
K1 0.00047 0.00125 0.00095
K2 -0.00055 -0.00403 -0.00001
Ca1 0.00053 0.00892 -0.01596
Ca2 -0.00020 0.01317 0.00019
Ca3 0.00151 0.12075 -0.00464
Ca4 0.00001 0.01292 -0.01902
Ca5 0.00014 -0.00745 0.00296
Ca6 -0.00010 0.01022 0.02250
Ca7 -0.00065 -0.00817 0.00182
Ca8 0.00000 -0.00819 -0.00097
Ca9 0.00021 -0.00693 -0.00090
Ca10 -0.00028 -0.00786 0.00002
Ca11 -0.00016 -0.00551 -0.00386
Ca12 -0.00010 -0.00654 -0.00038
Rb1 -0.00006 0.00139 -0.00038
Rb2 0.00028 0.00772 0.00933
Rb3 0.00015 -0.01242 -0.00221
Rb4 0.00006 -0.00517 -0.00024
Rb5 -0.00033 -0.00338 0.00038
Rb6 -0.00025 -0.00305 -0.00027
Au1 -0.00013 -0.00328 0.00166
Au2 0.00122 -0.01750 -0.00104
Au3 -0.00045 -0.00457 0.00056
Au4 0.00011 -0.00306 -0.00102

Ca3 moved by 0.00000 0.01500 0.00000
F1 -0.00014 -0.00591 0.00214
F2 -0.00066 -0.00294 0.00223
F3 -0.00015 0.01303 0.00544
F4 -0.00005 0.00387 -0.00566
F5 -0.00020 0.00587 0.00123
F6 -0.00022 0.00192 0.00564
F7 -0.00029 -0.00115 -0.00336
F8 0.00210 0.02993 -0.01479
F9 -0.00012 0.00532 -0.00110
F10 -0.00063 -0.00013 -0.01196
F11 -0.00033 0.02696 -0.00238
F12 -0.00001 0.00969 -0.00218
F13 0.00063 0.02744 0.01095
F14 -0.00042 0.00280 0.00321
F15 -0.00032 -0.00142 -0.00184
F16 0.00017 0.01110 0.00064
F17 -0.00026 -0.00392 0.00365
F18 -0.00029 0.02436 0.00534
F19 0.00077 -0.00682 -0.00319
F20 0.00008 -0.00124 -0.00220
F21 0.00017 -0.00389 -0.00011
F22 0.00012 -0.00368 -0.00069
F23 -0.00019 -0.00394 -0.00040
F24 0.00019 -0.00307 -0.00069
F25 0.00025 -0.00392 0.00065
F26 0.00014 -0.00492 0.00081
F27 0.00009 -0.00243 0.00026
F28 0.00027 -0.00182 0.00062
F29 -0.00027 -0.00402 0.00058
F30 -0.00032 -0.00389 -0.00059
F31 0.00011 -0.00337 -0.00113
F32 0.00008 -0.00143 -0.00095
F33 0.00097 -0.00521 0.00032
F34 -0.00011 -0.00334 -0.00009
F35 0.00025 -0.00422 -0.00110
F36 0.00008 -0.00347 0.00046
K1 0.00059 0.00043 -0.00112
K2 -0.00052 0.00569 0.00018
Ca1 0.00103 -0.00997 0.01328
Ca2 -0.00023 -0.01248 0.00093
Ca3 -0.00152 -0.12588 0.00592
Ca4 0.00052 -0.01453 0.01913
Ca5 0.00005 0.00680 -0.00474
Ca6 0.00016 -0.00846 -0.02311
Ca7 -0.00092 0.00695 0.00093
Ca8 -0.00005 0.00612 -0.00067
Ca9 0.00021 0.00763 -0.00023
Ca10 -0.00025 0.00647 -0.00010
Ca11 -0.00003 0.00484 0.00570
Ca12 -0.00001 0.00808 0.00103
Rb1 -0.00007 -0.00215 -0.00030
Rb2 0.00033 -0.00723 -0.00950
Rb3 0.00043 0.01197 0.00321
Rb4 0.00007 0.00444 0.00091
Rb5 -0.00028 0.00399 -0.00023
Rb6 -0.00033 0.00269 -0.00077
Au1 0.00016 0.00125 -0.00005
Au2 -0.00095 0.01666 0.00142
Au3 0.00017 0.00358 -0.00103
Au4 -0.00013 0.00098 -0.00060

Ca4 moved by -0.01500 0.00000 -0.00002
F1 -0.00008 0.00002 0.00096
F2 -0.00059 -0.00110 0.00064
F3 -0.00027 0.00012 0.00040
F4 -0.04610 -0.00011 -0.00107
F5 -0.00047 -0.00069 -0.00048
F6 -0.00018 -0.00048 -0.00055
F7 -0.00304 0.00055 -0.00032
F8 0.00011 0.00062 0.00083
F9 -0.00014 0.00071 0.00083
F10 -0.00035 0.00171 -0.00057
F11 -0.00363 0.00064 0.00003
F12 0.00022 -0.00003 0.00055
F13 -0.00008 0.00083 0.00040
F14 -0.00029 0.00140 0.00116
F15 -0.00042 -0.00061 -0.00064
F16 -0.00307 0.00000 -0.00065
F17 -0.00025 -0.00028 0.00024
F18 -0.05923 -0.00018 -0.00320
F19 0.00061 -0.00111 -0.00064
F20 0.00013 0.00004 -0.00098
F21 0.00011 -0.00047 0.00054
F22 0.00015 -0.00032 -0.00068
F23 -0.00005 0.00058 -0.00076
F24 0.00018 0.00011 -0.00042
F25 0.00026 0.00041 0.00024
F26 0.00013 -0.00073 0.00051
F27 0.00010 0.00079 -0.00040
F28 0.00035 0.00169 0.00057
F29 -0.00025 0.00001 0.00061
F30 -0.00023 -0.00006 -0.00052
F31 0.00016 0.00071 -0.00079
F32 0.00027 0.00137 -0.00114
F33 0.00042 -0.00062 0.00065
F34 -0.00009 0.00018 0.00010
F35 0.00021 -0.00028 -0.00025
F36 0.00006 -0.00003 0.00034
K1 0.00053 0.00084 -0.00010
K2 -0.00053 0.00084 0.00008
Ca1 0.00078 -0.00063 -0.00140
Ca2 -0.00188 0.00043 0.00034
Ca3 -0.00179 -0.00139 0.00055
Ca4 0.11803 -0.00123 0.00503
Ca5 0.00010 -0.00031 -0.00090
Ca6 0.00101 0.00095 -0.00031
Ca7 -0.00079 -0.00059 0.00138
Ca8 -0.00002 -0.00101 -0.00082
Ca9 0.00021 0.00037 -0.00056
Ca10 -0.00027 -0.00067 -0.00004
Ca11 -0.00108 -0.00033 0.00094
Ca12 -0.00005 0.00080 0.00033
Rb1 0.00120 -0.00037 -0.00029
Rb2 0.00031 0.00027 -0.00011
Rb3 0.00029 -0.00017 0.00053
Rb4 0.00006 -0.00035 0.00034
Rb5 -0.00031 0.00031 0.00008
Rb6 -0.00029 -0.00017 -0.00051
Au1 0.00001 -0.00102 0.00080
Au2 -0.00006 -0.00044 0.00019
Au3 -0.00014 -0.00049 -0.00023
Au4 -0.00001 -0.00103 -0.00082

Ca4 moved by 0.01500 0.00000 0.00002
F1 -0.00008 0.00003 0.00096
F2 -0.00059 -0.00108 0.00064
F3 -0.00009 0.00012 0.00041
F4 0.04605 0.00073 0.00362
F5 0.00020 -0.00071 -0.00052
F6 -0.00006 -0.00043 -0.00054
F7 0.00252 0.00004 -0.00016
F8 -0.00002 0.00059 0.00074
F9 -0.00018 0.00074 0.00078
F10 -0.00035 0.00171 -0.00057
F11 0.00382 -0.00021 -0.00025
F12 0.00023 -0.00005 0.00051
F13 -0.00009 0.00080 0.00042
F14 -0.00025 0.00137 0.00113
F15 -0.00042 -0.00059 -0.00065
F16 0.00358 0.00018 -0.00065
F17 -0.00025 -0.00025 0.00025
F18 0.05887 -0.00021 0.00076
F19 0.00058 -0.00108 -0.00065
F20 0.00003 0.00000 -0.00092
F21 0.00011 -0.00045 0.00054
F22 0.00015 -0.00030 -0.00068
F23 -0.00005 0.00060 -0.00077
F24 0.00018 0.00013 -0.00041
F25 0.00026 0.00043 0.00024
F26 0.00013 -0.00072 0.00051
F27 0.00010 0.00080 -0.00041
F28 0.00035 0.00171 0.00056
F29 -0.00025 0.00003 0.00061
F30 -0.00023 -0.00005 -0.00052
F31 0.00016 0.00073 -0.00079
F32 0.00027 0.00139 -0.00115
F33 0.00042 -0.00060 0.00064
F34 -0.00009 0.00019 0.00010
F35 0.00028 -0.00022 -0.00024
F36 0.00006 -0.00002 0.00034
K1 0.00053 0.00082 -0.00009
K2 -0.00053 0.00082 0.00010
Ca1 0.00078 -0.00062 -0.00136
Ca2 0.00144 0.00011 0.00081
Ca3 0.00188 -0.00084 0.00107
Ca4 -0.11753 -0.00089 -0.00423
Ca5 0.00010 -0.00034 -0.00090
Ca6 -0.00095 0.00069 -0.00035
Ca7 -0.00078 -0.00062 0.00138
Ca8 -0.00002 -0.00105 -0.00082
Ca9 0.00021 0.00034 -0.00056
Ca10 -0.00027 -0.00071 -0.00004
Ca11 0.00089 -0.00027 0.00086
Ca12 -0.00005 0.00075 0.00032
Rb1 -0.00132 -0.00036 -0.00042
Rb2 0.00030 0.00031 -0.00005
Rb3 0.00029 -0.00018 0.00052
Rb4 0.00006 -0.00037 0.00034
Rb5 -0.00031 0.00030 0.00008
Rb6 -0.00029 -0.00017 -0.00052
Au1 0.00001 -0.00103 0.00081
Au2 0.00034 -0.00051 0.00022
Au3 -0.00014 -0.00051 -0.00023
Au4 -0.00001 -0.00102 -0.00080

Ca4 moved by 0.00035 0.00000 -0.01500
F1 -0.00007 0.00087 0.00048
F2 -0.00061 -0.00197 0.00042
F3 -0.00017 0.00691 -0.00328
F4 -0.00121 -0.00477 -0.05018
F5 -0.00033 -0.00283 0.01273
F6 -0.00009 -0.00519 -0.00474
F7 -0.00025 0.00088 -0.01507
F8 0.00012 -0.00130 0.00805
F9 -0.00016 -0.00467 0.00577
F10 -0.00030 0.00231 0.00239
F11 0.00030 0.00010 -0.01984
F12 0.00021 -0.00136 0.00738
F13 -0.00006 0.00448 0.00921
F14 -0.00073 0.00564 0.00804
F15 -0.00061 -0.00197 0.00060
F16 0.00044 0.01097 -0.02694
F17 -0.00026 -0.00034 -0.00118
F18 -0.00047 -0.00146 -0.05521
F19 0.00075 -0.00543 -0.00371
F20 0.00002 0.00569 -0.00396
F21 0.00013 -0.00105 -0.00026
F22 0.00015 -0.00042 -0.00090
F23 -0.00006 0.00033 -0.00066
F24 0.00019 0.00057 -0.00099
F25 0.00027 0.00039 -0.00004
F26 0.00013 -0.00094 0.00062
F27 0.00009 0.00079 -0.00014
F28 0.00031 0.00157 0.00163
F29 -0.00025 -0.00019 0.00037
F30 -0.00023 -0.00031 -0.00029
F31 0.00012 0.00002 -0.00062
F32 0.00022 0.00098 -0.00083
F33 0.00053 -0.00162 0.00127
F34 -0.00009 0.00020 -0.00009
F35 0.00027 0.00000 -0.00207
F36 0.00006 -0.00009 0.00019
K1 0.00052 0.00334 -0.00005
K2 -0.00052 0.00289 0.00006
Ca1 0.00080 0.00040 -0.01155
Ca2 -0.00036 0.02074 -0.01786
Ca3 -0.00014 -0.02019 -0.02119
Ca4 0.00191 0.00298 0.17910
Ca5 0.00011 -0.00033 0.00068
Ca6 -0.00012 0.00021 0.02021
Ca7 -0.00083 0.00011 0.00028
Ca8 -0.00002 -0.00110 -0.00083
Ca9 0.00022 0.00102 -0.00048
Ca10 -0.00026 -0.00053 0.00038
Ca11 0.00002 -0.00093 0.01314
Ca12 -0.00006 0.00084 0.00170
Rb1 -0.00012 -0.01553 -0.01306
Rb2 0.00041 -0.00075 -0.01046
Rb3 0.00028 -0.00241 -0.00014
Rb4 0.00006 -0.00055 0.00016
Rb5 -0.00030 0.00053 -0.00016
Rb6 -0.00029 -0.00221 -0.00144
Au1 0.00020 -0.00006 0.00033
Au2 -0.00030 0.00830 -0.00353
Au3 -0.00010 0.00005 -0.00041
Au4 0.00054 -0.00360 -0.00302

Ca4 moved by -0.00035 0.00000 0.01500
F1 -0.00009 -0.00080 0.00144
F2 -0.00057 -0.00020 0.00087
F3 -0.00019 -0.00666 0.00408
F4 0.00103 0.00513 0.05125
F5 0.00007 0.00143 -0.01386
F6 -0.00016 0.00428 0.00366
F7 -0.00028 -0.00009 0.01458
F8 -0.00002 0.00245 -0.00654
F9 -0.00017 0.00615 -0.00417
F10 -0.00039 0.00111 -0.00352
F11 -0.00009 -0.00063 0.01895
F12 0.00024 0.00129 -0.00634
F13 -0.00011 -0.00285 -0.00838
F14 0.00020 -0.00291 -0.00577
F15 -0.00023 0.00078 -0.00190
F16 0.00008 -0.01208 0.02617
F17 -0.00023 -0.00018 0.00168
F18 0.00027 0.00085 0.05466
F19 0.00044 0.00323 0.00236
F20 0.00014 -0.00564 0.00213
F21 0.00008 0.00015 0.00132
F22 0.00016 -0.00019 -0.00046
F23 -0.00004 0.00086 -0.00087
F24 0.00018 -0.00031 0.00017
F25 0.00026 0.00046 0.00051
F26 0.00013 -0.00050 0.00039
F27 0.00010 0.00081 -0.00066
F28 0.00039 0.00184 -0.00049
F29 -0.00025 0.00023 0.00085
F30 -0.00022 0.00021 -0.00076
F31 0.00020 0.00142 -0.00097
F32 0.00032 0.00178 -0.00146
F33 0.00031 0.00040 0.00002
F34 -0.00009 0.00018 0.00028
F35 0.00022 -0.00044 0.00157
F36 0.00006 0.00005 0.00049
K1 0.00054 -0.00170 -0.00014
K2 -0.00055 -0.00123 0.00014
Ca1 0.00076 -0.00167 0.00880
Ca2 -0.00007 -0.02023 0.01898
Ca3 0.00021 0.01794 0.02283
Ca4 -0.00145 -0.00247 -0.17854
Ca5 0.00009 -0.00033 -0.00249
Ca6 0.00018 0.00144 -0.02086
Ca7 -0.00074 -0.00132 0.00248
Ca8 -0.00002 -0.00098 -0.00082
Ca9 0.00021 -0.00033 -0.00064
Ca10 -0.00027 -0.00087 -0.00046
Ca11 -0.00021 0.00007 -0.01131
Ca12 -0.00005 0.00067 -0.00105
Rb1 -0.00001 0.01496 0.01239
Rb2 0.00021 0.00136 0.01032
Rb3 0.00031 0.00205 0.00118
Rb4 0.00007 -0.00018 0.00051
Rb5 -0.00031 0.00007 0.00032
Rb6 -0.00030 0.00186 0.00038
Au1 -0.00017 -0.00200 0.00129
Au2 0.00058 -0.00924 0.00405
Au3 -0.00019 -0.00106 -0.00005
Au4 -0.00057 0.00157 0.00142

Ca4 moved by 0.00000 -0.01500 0.00000
F1 -0.00006 0.00316 0.00169
F2 -0.00046 0.00246 -0.00084
F3 -0.00015 0.00478 0.00525
F4 -0.00079 -0.02970 -0.00626
F5 -0.00013 -0.01284 -0.00439
F6 0.00000 0.00591 -0.00418
F7 -0.00005 -0.03750 -0.00041
F8 0.00038 -0.01085 0.00009
F9 -0.00010 0.00116 -0.00429
F10 -0.00034 0.00189 0.00083
F11 0.00029 -0.02327 -0.00165
F12 0.00034 -0.00392 -0.00103
F13 -0.00007 -0.00154 0.00612
F14 -0.00006 -0.00161 0.00240
F15 -0.00013 0.00181 -0.00197
F16 -0.00002 -0.04099 0.01315
F17 -0.00030 0.00631 0.00053
F18 0.00012 -0.02552 0.00118
F19 0.00085 -0.00235 -0.00655
F20 0.00009 0.00363 0.00595
F21 0.00011 0.00287 -0.00033
F22 0.00018 0.00304 -0.00047
F23 0.00009 0.00497 -0.00111
F24 0.00018 0.00402 0.00027
F25 0.00027 0.00468 0.00041
F26 0.00013 0.00268 0.00003
F27 0.00010 0.00366 -0.00045
F28 0.00037 0.00422 0.00192
F29 -0.00024 0.00398 0.00017
F30 -0.00016 0.00297 -0.00049
F31 0.00023 0.00357 -0.00101
F32 0.00048 0.00408 -0.00173
F33 0.00026 0.00080 0.00024
F34 -0.00008 0.00392 0.00051
F35 0.00033 0.00919 -0.00098
F36 0.00005 0.00294 0.00032
K1 0.00043 -0.00278 0.00223
K2 -0.00060 -0.00196 0.00210
Ca1 0.00062 0.00119 -0.00109
Ca2 0.00017 0.01213 0.02100
Ca3 -0.00009 0.01280 -0.01977
Ca4 0.00009 0.17151 0.00227
Ca5 0.00012 -0.00778 -0.00088
Ca6 0.00022 -0.02389 -0.00260
Ca7 -0.00077 -0.00572 0.00088
Ca8 0.00000 -0.00820 -0.00179
Ca9 0.00021 -0.00566 -0.00002
Ca10 -0.00028 -0.00749 -0.00021
Ca11 -0.00009 -0.02374 0.00323
Ca12 -0.00012 -0.00846 0.00074
Rb1 -0.00009 0.00405 -0.01299
Rb2 0.00027 0.00704 0.00061
Rb3 0.00028 -0.00292 -0.00168
Rb4 0.00006 -0.00381 0.00004
Rb5 -0.00033 -0.00288 0.00049
Rb6 -0.00024 -0.00398 -0.00290
Au1 -0.00038 -0.00411 0.00217
Au2 -0.00064 0.00801 0.00461
Au3 -0.00051 -0.00517 0.00094
Au4 -0.00007 -0.00081 -0.00034

Ca4 moved by 0.00000 0.01500 0.00000
F1 -0.00010 -0.00310 0.00023
F2 -0.00072 -0.00463 0.00211
F3 -0.00020 -0.00454 -0.00437
F4 0.00064 0.02940 0.00534
F5 -0.00014 0.01136 0.00342
F6 -0.00025 -0.00678 0.00305
F7 -0.00051 0.04287 -0.00013
F8 -0.00029 0.01205 0.00141
F9 -0.00022 0.00025 0.00586
F10 -0.00036 0.00150 -0.00196
F11 -0.00006 0.02198 0.00025
F12 0.00011 0.00379 0.00208
F13 -0.00010 0.00313 -0.00529
F14 -0.00048 0.00439 -0.00011
F15 -0.00072 -0.00303 0.00067
F16 0.00053 0.03810 -0.01243
F17 -0.00019 -0.00680 -0.00003
F18 -0.00041 0.02473 0.00059
F19 0.00032 0.00023 0.00534
F20 0.00007 -0.00357 -0.00794
F21 0.00010 -0.00378 0.00141
F22 0.00012 -0.00365 -0.00089
F23 -0.00018 -0.00379 -0.00042
F24 0.00018 -0.00379 -0.00110
F25 0.00026 -0.00383 0.00006
F26 0.00014 -0.00412 0.00098
F27 0.00010 -0.00207 -0.00037
F28 0.00032 -0.00080 -0.00080
F29 -0.00027 -0.00394 0.00106
F30 -0.00030 -0.00307 -0.00055
F31 0.00009 -0.00212 -0.00057
F32 0.00005 -0.00132 -0.00056
F33 0.00058 -0.00198 0.00106
F34 -0.00011 -0.00355 -0.00032
F35 0.00016 -0.00974 0.00050
F36 0.00008 -0.00299 0.00036
K1 0.00063 0.00444 -0.00239
K2 -0.00047 0.00360 -0.00195
Ca1 0.00094 -0.00238 -0.00166
Ca2 -0.00060 -0.01126 -0.01982
Ca3 0.00017 -0.01465 0.02145
Ca4 0.00044 -0.17249 -0.00314
Ca5 0.00008 0.00710 -0.00093
Ca6 -0.00015 0.02516 0.00189
Ca7 -0.00080 0.00449 0.00188
Ca8 -0.00005 0.00613 0.00016
Ca9 0.00021 0.00636 -0.00112
Ca10 -0.00025 0.00609 0.00013
Ca11 -0.00010 0.02332 -0.00145
Ca12 0.00002 0.01003 -0.00010
Rb1 -0.00004 -0.00491 0.01236
Rb2 0.00035 -0.00645 -0.00077
Rb3 0.00031 0.00258 0.00270
Rb4 0.00006 0.00309 0.00064
Rb5 -0.00029 0.00348 -0.00033
Rb6 -0.00035 0.00363 0.00189
Au1 0.00041 0.00206 -0.00056
Au2 0.00092 -0.00913 -0.00411
Au3 0.00022 0.00417 -0.00140
Au4 0.00005 -0.00127 -0.00128

Ca5 moved by -0.01500 0.00000 -0.00002
F1 -0.00171 -0.00005 0.00188
F2 -0.00096 -0.00179 -0.00359
F3 -0.00042 0.00006 0.00041
F4 -0.00007 -0.00003 -0.00034
F5 -0.00013 -0.00072 -0.00051
F6 -0.00044 -0.00044 -0.00062
F7 -0.00026 0.00041 -0.00024
F8 0.00005 0.00058 0.00077
F9 -0.00016 0.00073 0.00078
F10 -0.00032 0.00171 -0.00051
F11 0.00009 0.00016 -0.00009
F12 0.00023 -0.00005 0.00053
F13 -0.00008 0.00080 0.00044
F14 -0.00027 0.00138 0.00114
F15 -0.00040 -0.00052 -0.00064
F16 0.00024 0.00000 -0.00063
F17 -0.04839 0.00128 0.00019
F18 -0.00015 -0.00032 0.00068
F19 0.00059 -0.00109 -0.00064
F20 0.00008 0.00002 -0.00096
F21 0.00011 -0.00045 0.00053
F22 -0.00007 -0.00034 -0.00079
F23 -0.00005 0.00046 -0.00073
F24 0.00018 0.00011 -0.00042
F25 -0.05836 -0.00148 -0.00016
F26 0.00013 -0.00069 0.00054
F27 0.00010 0.00077 -0.00040
F28 0.00035 0.00169 0.00057
F29 -0.00026 0.00004 0.00061
F30 -0.00023 -0.00006 -0.00050
F31 0.00016 0.00072 -0.00078
F32 0.00028 0.00133 -0.00104
F33 0.00042 -0.00061 0.00065
F34 -0.00011 0.00018 0.00007
F35 0.00025 -0.00026 -0.00025
F36 -0.00025 0.00003 0.00032
K1 -0.00038 0.00102 0.00044
K2 -0.00053 0.00083 0.00009
Ca1 0.00078 -0.00065 -0.00142
Ca2 -0.00022 0.00034 0.00058
Ca3 0.00004 -0.00099 0.00081
Ca4 0.00027 -0.00067 0.00005
Ca5 0.11488 0.00027 0.00279
Ca6 -0.00083 0.00075 -0.00028
Ca7 -0.00079 -0.00059 0.00136
Ca8 -0.00002 -0.00096 -0.00077
Ca9 0.00021 0.00032 -0.00059
Ca10 -0.00125 -0.00078 0.00006
Ca11 -0.00010 -0.00031 0.00091
Ca12 -0.00005 0.00078 0.00034
Rb1 -0.00006 -0.00035 -0.00034
Rb2 0.00031 0.00031 -0.00008
Rb3 -0.00091 -0.00017 0.00050
Rb4 -0.00138 -0.00051 0.00017
Rb5 -0.00030 0.00032 0.00001
Rb6 -0.00029 -0.00016 -0.00051
Au1 0.00002 -0.00101 0.00080
Au2 0.00014 -0.00049 0.00023
Au3 0.00031 0.00017 -0.00058
Au4 -0.00001 -0.00102 -0.00080

Ca5 moved by 0.01500 0.00000 0.00002
F1 0.00153 0.00007 0.00045
F2 -0.00029 -0.00044 0.00461
F3 0.00006 0.00020 0.00044
F4 -0.00006 -0.00002 -0.00033
F5 -0.00013 -0.00072 -0.00051
F6 0.00019 -0.00044 -0.00050
F7 -0.00026 0.00043 -0.00024
F8 0.00005 0.00061 0.00076
F9 -0.00016 0.00072 0.00079
F10 -0.00038 0.00171 -0.00063
F11 0.00010 0.00020 -0.00008
F12 0.00023 -0.00005 0.00052
F13 -0.00008 0.00082 0.00040
F14 -0.00027 0.00139 0.00114
F15 -0.00045 -0.00067 -0.00066
F16 0.00026 0.00002 -0.00061
F17 0.04791 0.00158 0.00050
F18 -0.00015 -0.00029 0.00069
F19 0.00059 -0.00108 -0.00064
F20 0.00008 0.00004 -0.00096
F21 0.00011 -0.00045 0.00054
F22 0.00037 -0.00028 -0.00060
F23 -0.00005 0.00070 -0.00080
F24 0.00018 0.00014 -0.00040
F25 0.05891 -0.00153 0.00044
F26 0.00014 -0.00076 0.00048
F27 0.00010 0.00083 -0.00042
F28 0.00035 0.00172 0.00056
F29 -0.00024 0.00002 0.00063
F30 -0.00023 -0.00004 -0.00054
F31 0.00016 0.00072 -0.00080
F32 0.00025 0.00142 -0.00125
F33 0.00042 -0.00059 0.00065
F34 -0.00008 0.00020 0.00011
F35 0.00025 -0.00024 -0.00024
F36 0.00037 -0.00009 0.00038
K1 0.00145 0.00063 -0.00056
K2 -0.00053 0.00082 0.00009
Ca1 0.00078 -0.00059 -0.00133
Ca2 -0.00021 0.00035 0.00056
Ca3 0.00004 -0.00108 0.00085
Ca4 0.00027 -0.00072 0.00002
Ca5 -0.11463 -0.00038 -0.00464
Ca6 0.00089 0.00091 -0.00040
Ca7 -0.00078 -0.00063 0.00140
Ca8 -0.00002 -0.00111 -0.00085
Ca9 0.00021 0.00038 -0.00056
Ca10 0.00072 -0.00076 -0.00015
Ca11 -0.00010 -0.00035 0.00090
Ca12 -0.00005 0.00075 0.00030
Rb1 -0.00006 -0.00037 -0.00034
Rb2 0.00031 0.00029 -0.00007
Rb3 0.00149 -0.00020 0.00049
Rb4 0.00151 -0.00020 0.00045
Rb5 -0.00032 0.00029 0.00015
Rb6 -0.00029 -0.00019 -0.00052
Au1 0.00000 -0.00105 0.00082
Au2 0.00014 -0.00052 0.00023
Au3 -0.00058 -0.00110 0.00008
Au4 -0.00001 -0.00104 -0.00081

Ca5 moved by 0.00035 0.00000 -0.01500
F1 -0.00043 0.00450 -0.08046
F2 -0.00566 -0.01468 -0.03672
F3 -0.00011 -0.00514 -0.00457
F4 -0.00006 0.00034 -0.00079
F5 -0.00013 0.00014 -0.00004
F6 -0.00011 0.00540 -0.00472
F7 -0.00026 0.00035 -0.00042
F8 0.00006 -0.00031 0.00098
F9 -0.00049 0.00388 0.00303
F10 -0.00050 -0.00001 0.00597
F11 0.00009 -0.00086 -0.00159
F12 0.00025 -0.00016 0.00221
F13 -0.00009 -0.00084 0.00152
F14 -0.00027 0.00139 0.00131
F15 -0.00045 0.00059 0.00357
F16 0.00026 0.00118 -0.00180
F17 0.00095 -0.00148 -0.02132
F18 -0.00015 -0.00097 0.00006
F19 0.00060 -0.00117 -0.00077
F20 0.00008 -0.00011 -0.00111
F21 0.00011 -0.00006 0.00002
F22 0.00006 -0.00376 -0.00602
F23 -0.00021 -0.00576 0.00209
F24 0.00018 -0.00065 -0.00114
F25 0.00189 -0.00137 -0.01960
F26 0.00005 0.00348 0.00294
F27 0.00008 -0.00078 0.00037
F28 0.00035 0.00128 0.00098
F29 -0.00026 0.00146 -0.00071
F30 -0.00024 -0.00025 0.00114
F31 0.00017 0.00163 0.00002
F32 -0.00027 -0.00217 0.00674
F33 0.00042 -0.00064 0.00084
F34 -0.00008 -0.00073 -0.00170
F35 0.00025 -0.00033 -0.00048
F36 0.00006 0.00666 -0.00395
K1 0.00125 -0.00987 -0.00820
K2 -0.00053 0.00066 0.00008
Ca1 0.00064 -0.00082 -0.00876
Ca2 -0.00019 -0.00280 -0.00008
Ca3 0.00005 0.00282 0.00099
Ca4 0.00027 -0.00068 0.00162
Ca5 0.00076 0.00339 0.18604
Ca6 0.00002 -0.00079 0.01159
Ca7 -0.00078 -0.00007 -0.00058
Ca8 -0.00006 0.00374 0.00106
Ca9 0.00024 -0.00357 -0.00165
Ca10 -0.00021 -0.00291 0.01219
Ca11 -0.00009 -0.00018 0.00134
Ca12 -0.00006 0.00074 0.00222
Rb1 -0.00006 -0.00049 -0.00039
Rb2 0.00032 0.00046 -0.00080
Rb3 0.00059 0.01281 -0.00990
Rb4 -0.00011 -0.01442 -0.01241
Rb5 -0.00028 0.00115 -0.00581
Rb6 -0.00030 0.00028 -0.00049
Au1 0.00094 0.00277 -0.00173
Au2 0.00010 -0.00004 0.00034
Au3 0.00135 0.01878 -0.01175
Au4 0.00000 -0.00101 -0.00083

Ca5 moved by -0.00035 0.00000 0.01500
F1 0.00021 -0.00388 0.07492
F2 0.00492 0.01284 0.04251
F3 -0.00025 0.00540 0.00530
F4 -0.00007 -0.00038 0.00012
F5 -0.00014 -0.00159 -0.00096
F6 -0.00014 -0.00628 0.00372
F7 -0.00026 0.00050 -0.00006
F8 0.00003 0.00149 0.00055
F9 0.00017 -0.00247 -0.00142
F10 -0.00019 0.00338 -0.00709
F11 0.00010 0.00126 0.00138
F12 0.00020 0.00004 -0.00115
F13 -0.00007 0.00243 -0.00070
F14 -0.00026 0.00137 0.00098
F15 -0.00040 -0.00182 -0.00487
F16 0.00024 -0.00111 0.00060
F17 -0.00147 0.00065 0.02173
F18 -0.00015 0.00037 0.00130
F19 0.00059 -0.00100 -0.00051
F20 0.00008 0.00017 -0.00081
F21 0.00010 -0.00085 0.00105
F22 0.00024 0.00312 0.00476
F23 0.00011 0.00696 -0.00362
F24 0.00018 0.00089 0.00032
F25 -0.00136 0.00259 0.02010
F26 0.00021 -0.00489 -0.00195
F27 0.00012 0.00239 -0.00117
F28 0.00035 0.00213 0.00015
F29 -0.00025 -0.00145 0.00191
F30 -0.00022 0.00016 -0.00220
F31 0.00015 -0.00018 -0.00162
F32 0.00080 0.00495 -0.00902
F33 0.00042 -0.00056 0.00045
F34 -0.00011 0.00109 0.00192
F35 0.00025 -0.00018 -0.00002
F36 0.00006 -0.00672 0.00452
K1 -0.00020 0.01165 0.00802
K2 -0.00053 0.00099 0.00009
Ca1 0.00093 -0.00036 0.00599
Ca2 -0.00024 0.00350 0.00116
Ca3 0.00003 -0.00488 0.00073
Ca4 0.00027 -0.00073 -0.00155
Ca5 -0.00093 -0.00499 -0.18495
Ca6 0.00005 0.00211 -0.01228
Ca7 -0.00079 -0.00117 0.00334
Ca8 0.00002 -0.00583 -0.00276
Ca9 0.00019 0.00425 0.00057
Ca10 -0.00032 0.00177 -0.01225
Ca11 -0.00010 -0.00048 0.00047
Ca12 -0.00004 0.00082 -0.00158
Rb1 -0.00006 -0.00023 -0.00029
Rb2 0.00030 0.00015 0.00064
Rb3 0.00001 -0.01302 0.01092
Rb4 0.00023 0.01353 0.01306
Rb5 -0.00034 -0.00058 0.00597
Rb6 -0.00029 -0.00063 -0.00055
Au1 -0.00092 -0.00483 0.00333
Au2 0.00018 -0.00096 0.00012
Au3 -0.00164 -0.01988 0.01144
Au4 -0.00003 -0.00104 -0.00078

Ca5 moved by 0.00000 -0.01500 0.00000
F1 -0.00009 -0.01902 0.00609
F2 -0.00118 -0.01532 0.00133
F3 -0.00027 0.00768 -0.00652
F4 -0.00005 0.00296 0.00021
F5 -0.00013 0.00196 0.00077
F6 -0.00054 0.00682 0.00700
F7 -0.00027 0.00415 -0.00037
F8 -0.00006 0.00450 0.00054
F9 -0.00029 0.00064 0.00385
F10 -0.00028 0.00031 -0.00324
F11 0.00007 0.00556 -0.00205
F12 0.00022 0.00066 0.00117
F13 -0.00008 0.00179 -0.00175
F14 -0.00047 0.00388 0.00188
F15 -0.00124 -0.00700 0.00227
F16 0.00024 0.00571 0.00166
F17 -0.00014 -0.05423 -0.00087
F18 -0.00018 0.00327 0.00007
F19 0.00051 0.00164 0.00010
F20 0.00006 0.00284 -0.00096
F21 0.00006 0.00270 0.00106
F22 0.00012 0.00514 -0.00880
F23 -0.00010 -0.00096 -0.00241
F24 0.00018 0.00326 -0.00093
F25 0.00004 -0.06053 -0.00326
F26 0.00014 0.00031 0.00304
F27 0.00009 0.00246 -0.00213
F28 0.00039 0.00414 0.00060
F29 -0.00020 0.00567 0.00206
F30 -0.00020 0.00153 0.00035
F31 0.00017 0.00372 0.00049
F32 -0.00004 -0.00272 0.00115
F33 0.00001 0.00280 0.00141
F34 -0.00008 0.00489 -0.00164
F35 0.00027 0.00374 -0.00029
F36 0.00006 0.00785 0.00704
K1 0.00120 0.00532 -0.01076
K2 -0.00052 -0.00242 -0.00034
Ca1 0.00104 0.00158 -0.00070
Ca2 -0.00021 -0.00467 -0.00429
Ca3 0.00002 -0.00815 0.00598
Ca4 0.00028 -0.00813 0.00003
Ca5 0.00043 0.14677 0.00324
Ca6 -0.00005 -0.02301 -0.00158
Ca7 -0.00067 -0.00518 0.00112
Ca8 -0.00005 -0.00621 0.00431
Ca9 0.00020 -0.00597 -0.00508
Ca10 -0.00023 -0.02429 0.00046
Ca11 -0.00011 -0.00598 0.00075
Ca12 -0.00010 -0.00695 0.00056
Rb1 -0.00007 -0.00343 -0.00057
Rb2 0.00032 -0.00190 -0.00028
Rb3 0.00022 0.00226 0.01154
Rb4 -0.00004 0.00445 -0.01015
Rb5 -0.00029 0.00090 -0.00014
Rb6 -0.00026 -0.00319 -0.00029
Au1 0.00088 0.00633 -0.00190
Au2 0.00044 -0.00447 -0.00042
Au3 0.00041 0.00796 0.00185
Au4 0.00041 -0.00445 -0.00223

Ca5 moved by 0.00000 0.01500 0.00000
F1 -0.00007 0.01896 -0.00364
F2 -0.00005 0.01303 -0.00039
F3 -0.00009 -0.00750 0.00743
F4 -0.00008 -0.00301 -0.00089
F5 -0.00014 -0.00340 -0.00179
F6 0.00030 -0.00778 -0.00818
F7 -0.00026 -0.00331 -0.00011
F8 0.00015 -0.00332 0.00100
F9 -0.00003 0.00082 -0.00228
F10 -0.00041 0.00312 0.00211
F11 0.00012 -0.00520 0.00187
F12 0.00023 -0.00075 -0.00012
F13 -0.00009 -0.00017 0.00261
F14 -0.00006 -0.00112 0.00041
F15 0.00040 0.00583 -0.00358
F16 0.00026 -0.00569 -0.00290
F17 -0.00036 0.05562 0.00153
F18 -0.00012 -0.00389 0.00130
F19 0.00068 -0.00381 -0.00137
F20 0.00010 -0.00278 -0.00096
F21 0.00015 -0.00361 0.00001
F22 0.00018 -0.00571 0.00735
F23 0.00000 0.00209 0.00088
F24 0.00019 -0.00301 0.00010
F25 0.00049 0.05950 0.00360
F26 0.00012 -0.00178 -0.00201
F27 0.00010 -0.00087 0.00131
F28 0.00031 -0.00074 0.00053
F29 -0.00030 -0.00562 -0.00083
F30 -0.00026 -0.00164 -0.00140
F31 0.00015 -0.00228 -0.00207
F32 0.00058 0.00547 -0.00344
F33 0.00083 -0.00401 -0.00011
F34 -0.00011 -0.00450 0.00182
F35 0.00023 -0.00425 -0.00020
F36 0.00007 -0.00783 -0.00628
K1 -0.00014 -0.00377 0.01060
K2 -0.00054 0.00407 0.00051
Ca1 0.00053 -0.00285 -0.00205
Ca2 -0.00022 0.00537 0.00545
Ca3 0.00006 0.00610 -0.00434
Ca4 0.00025 0.00675 0.00004
Ca5 -0.00021 -0.14725 -0.00517
Ca6 0.00012 0.02467 0.00092
Ca7 -0.00090 0.00397 0.00163
Ca8 0.00000 0.00414 -0.00591
Ca9 0.00022 0.00666 0.00391
Ca10 -0.00030 0.02277 -0.00054
Ca11 -0.00008 0.00532 0.00106
Ca12 0.00000 0.00848 0.00008
Rb1 -0.00006 0.00271 -0.00010
Rb2 0.00029 0.00250 0.00013
Rb3 0.00037 -0.00272 -0.01053
Rb4 0.00016 -0.00505 0.01084
Rb5 -0.00032 -0.00027 0.00029
Rb6 -0.00033 0.00284 -0.00074
Au1 -0.00086 -0.00840 0.00352
Au2 -0.00016 0.00346 0.00088
Au3 -0.00068 -0.00880 -0.00240
Au4 -0.00043 0.00239 0.00061

Ca6 moved by -0.01500 0.00000 -0.00002
F1 -0.00001 0.00004 0.00090
F2 -0.00055 -0.00105 0.00067
F3 -0.02732 0.00000 -0.00108
F4 -0.00011 -0.00007 -0.00032
F5 -0.00010 -0.00076 -0.00055
F6 -0.05401 -0.00138 0.00290
F7 -0.00026 0.00039 -0.00023
F8 0.00004 0.00059 0.00076
F9 -0.00042 0.00078 0.00068
F10 -0.00035 0.00174 -0.00059
F11 -0.00290 0.00037 -0.00006
F12 0.00022 -0.00004 0.00048
F13 -0.00017 0.00082 0.00041
F14 -0.00027 0.00136 0.00113
F15 -0.00043 -0.00055 -0.00065
F16 -0.00267 0.00073 -0.00013
F17 -0.00261 0.00085 0.00032
F18 -0.00021 -0.00030 0.00071
F19 0.00059 -0.00110 -0.00064
F20 0.00008 0.00001 -0.00096
F21 0.00011 -0.00047 0.00054
F22 0.00015 -0.00033 -0.00067
F23 -0.00005 0.00058 -0.00076
F24 0.00018 0.00010 -0.00041
F25 0.00023 0.00033 0.00024
F26 0.00013 -0.00074 0.00050
F27 0.00010 0.00078 -0.00040
F28 0.00035 0.00169 0.00056
F29 -0.00025 0.00000 0.00061
F30 -0.00023 -0.00007 -0.00053
F31 0.00016 0.00070 -0.00080
F32 0.00027 0.00139 -0.00115
F33 0.00042 -0.00062 0.00064
F34 -0.00009 0.00017 0.00010
F35 0.00025 -0.00028 -0.00025
F36 0.00006 -0.00005 0.00033
K1 0.00173 0.00117 -0.00080
K2 -0.00053 0.00084 0.00009
Ca1 0.00078 -0.00069 -0.00131
Ca2 -0.00147 0.00023 0.00040
Ca3 -0.00177 -0.00106 0.00085
Ca4 0.00125 -0.00056 -0.00007
Ca5 -0.00076 -0.00045 -0.00093
Ca6 0.09033 -0.00036 -0.00188
Ca7 -0.00079 -0.00058 0.00138
Ca8 -0.00002 -0.00100 -0.00083
Ca9 0.00021 0.00038 -0.00056
Ca10 -0.00027 -0.00064 -0.00004
Ca11 -0.00010 -0.00029 0.00089
Ca12 -0.00005 0.00081 0.00032
Rb1 -0.00006 -0.00033 -0.00033
Rb2 0.00031 0.00031 -0.00006
Rb3 0.00143 -0.00019 0.00063
Rb4 0.00007 -0.00034 0.00036
Rb5 -0.00031 0.00031 0.00008
Rb6 -0.00029 -0.00015 -0.00051
Au1 0.00001 -0.00105 0.00082
Au2 0.00014 -0.00049 0.00023
Au3 -0.00013 -0.00049 -0.00024
Au4 -0.00002 -0.00100 -0.00080

Ca6 moved by 0.01500 0.00000 0.00002
F1 -0.00015 0.00004 0.00101
F2 -0.00063 -0.00109 0.00060
F3 0.02694 0.00000 -0.00034
F4 -0.00002 0.00003 -0.00034
F5 -0.00017 -0.00069 -0.00044
F6 0.05370 -0.00045 -0.00045
F7 -0.00026 0.00048 -0.00024
F8 0.00005 0.00059 0.00076
F9 0.00009 0.00062 0.00090
F10 -0.00034 0.00165 -0.00053
F11 0.00309 -0.00011 -0.00009
F12 0.00023 -0.00009 0.00056
F13 0.00000 0.00076 0.00040
F14 -0.00027 0.00140 0.00116
F15 -0.00041 -0.00065 -0.00067
F16 0.00318 -0.00090 -0.00120
F17 0.00211 -0.00102 0.00022
F18 -0.00009 -0.00030 0.00065
F19 0.00059 -0.00107 -0.00064
F20 0.00008 0.00006 -0.00096
F21 0.00011 -0.00043 0.00054
F22 0.00015 -0.00028 -0.00069
F23 -0.00004 0.00062 -0.00077
F24 0.00018 0.00015 -0.00041
F25 0.00030 0.00052 0.00024
F26 0.00013 -0.00069 0.00051
F27 0.00010 0.00082 -0.00041
F28 0.00035 0.00173 0.00057
F29 -0.00025 0.00005 0.00061
F30 -0.00023 -0.00002 -0.00052
F31 0.00016 0.00075 -0.00079
F32 0.00027 0.00139 -0.00114
F33 0.00042 -0.00057 0.00065
F34 -0.00009 0.00022 0.00010
F35 0.00025 -0.00022 -0.00025
F36 0.00006 0.00001 0.00034
K1 -0.00069 0.00047 0.00062
K2 -0.00053 0.00080 0.00009
Ca1 0.00078 -0.00050 -0.00144
Ca2 0.00103 0.00063 0.00075
Ca3 0.00185 -0.00085 0.00082
Ca4 -0.00072 -0.00093 0.00013
Ca5 0.00096 -0.00028 -0.00089
Ca6 -0.09013 0.00297 -0.00007
Ca7 -0.00078 -0.00066 0.00138
Ca8 -0.00002 -0.00109 -0.00082
Ca9 0.00021 0.00029 -0.00057
Ca10 -0.00027 -0.00078 -0.00004
Ca11 -0.00010 -0.00039 0.00091
Ca12 -0.00005 0.00071 0.00032
Rb1 -0.00006 -0.00040 -0.00035
Rb2 0.00031 0.00030 -0.00010
Rb3 -0.00084 -0.00015 0.00043
Rb4 0.00006 -0.00039 0.00031
Rb5 -0.00031 0.00028 0.00008
Rb6 -0.00029 -0.00021 -0.00052
Au1 0.00001 -0.00101 0.00081
Au2 0.00014 -0.00052 0.00023
Au3 -0.00015 -0.00053 -0.00022
Au4 -0.00001 -0.00106 -0.00082

Ca6 moved by 0.00035 0.00000 -0.01500
F1 -0.00004 0.00627 -0.00171
F2 -0.00078 -0.00725 -0.00024
F3 0.00012 -0.00073 -0.03728
F4 -0.00004 0.00554 -0.00388
F5 -0.00012 0.00521 0.00430
F6 0.00255 0.00667 -0.05463
F7 -0.00028 0.00089 -0.00166
F8 0.00011 -0.00459 0.00310
F9 -0.00059 0.00184 0.01468
F10 -0.00034 0.00077 0.00884
F11 0.00024 0.01165 -0.02647
F12 0.00026 0.00005 0.00811
F13 -0.00008 -0.00082 0.01075
F14 -0.00037 0.00233 0.00250
F15 -0.00100 -0.00363 0.00521
F16 0.00100 -0.01562 -0.03195
F17 -0.00029 -0.00135 -0.01607
F18 -0.00019 -0.00748 -0.00481
F19 0.00063 -0.00199 -0.00137
F20 0.00007 0.00088 -0.00148
F21 0.00011 -0.00054 0.00032
F22 0.00013 -0.00071 -0.00157
F23 -0.00008 -0.00043 -0.00039
F24 0.00018 0.00006 -0.00061
F25 0.00028 0.00104 -0.00143
F26 0.00012 -0.00021 0.00089
F27 0.00009 0.00053 -0.00027
F28 0.00034 0.00156 0.00080
F29 -0.00025 0.00013 0.00042
F30 -0.00023 -0.00020 -0.00026
F31 0.00015 0.00066 -0.00066
F32 0.00012 0.00033 0.00028
F33 0.00045 -0.00085 0.00078
F34 -0.00009 0.00007 -0.00019
F35 0.00025 -0.00020 -0.00060
F36 0.00006 0.00061 -0.00023
K1 0.00040 0.01550 -0.01270
K2 -0.00053 0.00123 0.00009
Ca1 0.00083 0.00045 -0.02064
Ca2 -0.00052 -0.01733 -0.01886
Ca3 0.00014 0.02186 -0.01794
Ca4 0.00024 -0.00300 0.02057
Ca5 0.00017 -0.00148 0.01105
Ca6 -0.00310 -0.00517 0.18388
Ca7 -0.00079 -0.00028 0.00093
Ca8 -0.00003 -0.00033 -0.00047
Ca9 0.00022 0.00006 -0.00069
Ca10 -0.00026 -0.00110 0.00134
Ca11 -0.00008 -0.00057 0.00280
Ca12 -0.00005 0.00083 0.00081
Rb1 -0.00007 -0.00295 -0.00080
Rb2 0.00036 0.00015 -0.00489
Rb3 0.00026 -0.01160 -0.01286
Rb4 0.00004 -0.00269 -0.00064
Rb5 -0.00030 0.00057 -0.00075
Rb6 -0.00029 -0.00042 -0.00068
Au1 0.00071 0.00230 -0.00072
Au2 -0.00008 0.00237 0.00071
Au3 0.00014 0.00262 -0.00155
Au4 0.00010 -0.00152 -0.00119

Ca6 moved by -0.00035 0.00000 0.01500
F1 -0.00012 -0.00618 0.00354
F2 -0.00040 0.00508 0.00159
F3 -0.00038 0.00091 0.03633
F4 -0.00009 -0.00559 0.00323
F5 -0.00015 -0.00668 -0.00530
F6 -0.00304 -0.00812 0.05526
F7 -0.00025 -0.00004 0.00119
F8 -0.00002 0.00575 -0.00158
F9 0.00027 -0.00041 -0.01319
F10 -0.00035 0.00265 -0.00996
F11 -0.00006 -0.01003 0.02559
F12 0.00020 -0.00017 -0.00707
F13 -0.00009 0.00239 -0.00990
F14 -0.00017 0.00042 -0.00021
F15 0.00016 0.00247 -0.00652
F16 -0.00053 0.01728 0.03155
F17 -0.00021 0.00088 0.01656
F18 -0.00011 0.00686 0.00614
F19 0.00055 -0.00018 0.00009
F20 0.00009 -0.00082 -0.00044
F21 0.00010 -0.00037 0.00075
F22 0.00017 0.00009 0.00022
F23 -0.00002 0.00161 -0.00114
F24 0.00018 0.00017 -0.00022
F25 0.00025 -0.00026 0.00190
F26 0.00014 -0.00124 0.00012
F27 0.00010 0.00107 -0.00054
F28 0.00036 0.00184 0.00033
F29 -0.00025 -0.00010 0.00080
F30 -0.00022 0.00010 -0.00079
F31 0.00017 0.00078 -0.00093
F32 0.00042 0.00245 -0.00258
F33 0.00040 -0.00036 0.00052
F34 -0.00010 0.00030 0.00039
F35 0.00024 -0.00031 0.00011
F36 0.00007 -0.00067 0.00089
K1 0.00067 -0.01401 0.01254
K2 -0.00053 0.00042 0.00008
Ca1 0.00073 -0.00169 0.01790
Ca2 0.00010 0.01819 0.02000
Ca3 -0.00006 -0.02373 0.01962
Ca4 0.00029 0.00151 -0.02050
Ca5 0.00003 0.00101 -0.01282
Ca6 0.00334 0.00441 -0.18454
Ca7 -0.00077 -0.00093 0.00183
Ca8 -0.00002 -0.00173 -0.00118
Ca9 0.00021 0.00064 -0.00043
Ca10 -0.00027 -0.00026 -0.00142
Ca11 -0.00011 -0.00009 -0.00100
Ca12 -0.00005 0.00072 -0.00016
Rb1 -0.00006 0.00223 0.00011
Rb2 0.00026 0.00047 0.00474
Rb3 0.00033 0.01111 0.01384
Rb4 0.00009 0.00197 0.00134
Rb5 -0.00032 0.00003 0.00090
Rb6 -0.00029 0.00007 -0.00035
Au1 -0.00069 -0.00439 0.00235
Au2 0.00036 -0.00336 -0.00024
Au3 -0.00042 -0.00361 0.00108
Au4 -0.00012 -0.00052 -0.00042

Ca6 moved by 0.00000 -0.01500 0.00000
F1 -0.00010 0.00209 0.00898
F2 -0.00025 0.00438 -0.00656
F3 -0.00028 -0.03011 0.00046
F4 -0.00002 0.00559 0.00380
F5 -0.00014 -0.00050 0.00436
F6 -0.00031 -0.03137 0.00675
F7 -0.00028 0.00685 -0.00045
F8 0.00000 0.00222 -0.00108
F9 0.00003 -0.01008 0.00347
F10 -0.00029 -0.00542 0.00198
F11 0.00019 -0.03583 0.00957
F12 0.00030 -0.00514 0.00220
F13 -0.00011 -0.00569 -0.00660
F14 -0.00042 0.00309 0.00221
F15 -0.00087 -0.00507 -0.00205
F16 0.00131 -0.04176 -0.01647
F17 0.00076 -0.04530 -0.00083
F18 -0.00018 0.00649 -0.00407
F19 0.00051 0.00187 -0.00036
F20 0.00005 0.00354 -0.00037
F21 0.00006 0.00278 0.00077
F22 0.00017 0.00332 -0.00147
F23 0.00007 0.00463 -0.00158
F24 0.00018 0.00363 -0.00037
F25 0.00029 0.01000 0.00071
F26 0.00012 0.00294 0.00061
F27 0.00010 0.00392 -0.00115
F28 0.00040 0.00503 0.00098
F29 -0.00023 0.00427 0.00079
F30 -0.00015 0.00335 -0.00031
F31 0.00018 0.00435 -0.00031
F32 0.00028 0.00200 -0.00049
F33 -0.00006 0.00339 0.00128
F34 -0.00008 0.00402 0.00003
F35 0.00027 0.00454 -0.00031
F36 0.00005 0.00372 0.00107
K1 0.00049 0.00480 0.01326
K2 -0.00054 -0.00289 0.00008
Ca1 0.00092 0.01230 -0.00183
Ca2 -0.00074 0.01244 -0.01859
Ca3 0.00006 0.00821 0.02324
Ca4 0.00040 -0.02508 -0.00057
Ca5 0.00002 -0.02429 -0.00236
Ca6 -0.00165 0.19692 -0.00521
Ca7 -0.00068 -0.00746 0.00136
Ca8 0.00000 -0.00835 -0.00045
Ca9 0.00021 -0.00647 -0.00138
Ca10 -0.00029 -0.00995 -0.00012
Ca11 -0.00011 -0.00804 0.00094
Ca12 -0.00010 -0.00694 0.00026
Rb1 -0.00008 -0.00376 -0.00223
Rb2 0.00030 0.00105 0.00002
Rb3 0.00043 0.00667 -0.01090
Rb4 0.00004 -0.00394 -0.00212
Rb5 -0.00033 -0.00249 0.00060
Rb6 -0.00025 -0.00392 -0.00081
Au1 0.00018 0.00071 0.00035
Au2 0.00036 -0.00424 0.00086
Au3 -0.00063 -0.00649 0.00249
Au4 0.00041 -0.00456 -0.00210

Ca6 moved by 0.00000 0.01500 0.00000
F1 -0.00006 -0.00204 -0.00698
F2 -0.00093 -0.00654 0.00777
F3 -0.00008 0.03049 0.00050
F4 -0.00011 -0.00565 -0.00452
F5 -0.00013 -0.00091 -0.00537
F6 0.00008 0.03076 -0.00801
F7 -0.00024 -0.00602 -0.00002
F8 0.00009 -0.00101 0.00262
F9 -0.00035 0.01154 -0.00183
F10 -0.00040 0.00881 -0.00312
F11 -0.00002 0.03874 -0.01166
F12 0.00015 0.00505 -0.00115
F13 -0.00006 0.00732 0.00743
F14 -0.00012 -0.00032 0.00007
F15 0.00002 0.00383 0.00076
F16 -0.00089 0.04455 0.01746
F17 -0.00112 0.04010 0.00111
F18 -0.00013 -0.00712 0.00549
F19 0.00067 -0.00404 -0.00091
F20 0.00011 -0.00347 -0.00156
F21 0.00015 -0.00368 0.00030
F22 0.00013 -0.00393 0.00009
F23 -0.00016 -0.00345 0.00005
F24 0.00018 -0.00339 -0.00045
F25 0.00024 -0.00912 -0.00024
F26 0.00014 -0.00438 0.00040
F27 0.00009 -0.00232 0.00034
F28 0.00029 -0.00162 0.00015
F29 -0.00028 -0.00422 0.00044
F30 -0.00031 -0.00345 -0.00074
F31 0.00013 -0.00290 -0.00127
F32 0.00025 0.00074 -0.00179
F33 0.00090 -0.00459 0.00002
F34 -0.00011 -0.00364 0.00016
F35 0.00022 -0.00504 -0.00019
F36 0.00008 -0.00376 -0.00039
K1 0.00057 -0.00300 -0.01340
K2 -0.00052 0.00454 0.00009
Ca1 0.00064 -0.01352 -0.00094
Ca2 0.00031 -0.01192 0.01974
Ca3 0.00002 -0.01047 -0.02164
Ca4 0.00013 0.02396 0.00066
Ca5 0.00017 0.02339 0.00054
Ca6 0.00167 -0.19638 0.00443
Ca7 -0.00089 0.00623 0.00140
Ca8 -0.00005 0.00627 -0.00119
Ca9 0.00022 0.00715 0.00024
Ca10 -0.00024 0.00853 0.00005
Ca11 -0.00008 0.00739 0.00086
Ca12 0.00000 0.00847 0.00038
Rb1 -0.00005 0.00302 0.00157
Rb2 0.00031 -0.00047 -0.00018
Rb3 0.00016 -0.00689 0.01193
Rb4 0.00009 0.00321 0.00278
Rb5 -0.00029 0.00309 -0.00044
Rb6 -0.00034 0.00357 -0.00022
Au1 -0.00015 -0.00273 0.00125
Au2 -0.00008 0.00322 -0.00041
Au3 0.00035 0.00548 -0.00294
Au4 -0.00043 0.00250 0.00048

Rb1 moved by -0.01500 0.00000 -0.00002
F1 -0.00008 0.00003 0.00096
F2 -0.00059 -0.00109 0.00064
F3 -0.00018 0.00013 0.00042
F4 -0.00546 -0.00064 -0.00098
F5 0.00058 -0.00104 -0.00054
F6 -0.00012 -0.00044 -0.00056
F7 -0.00138 0.00042 -0.00008
F8 0.00002 0.00056 0.00078
F9 -0.00016 0.00071 0.00078
F10 -0.00035 0.00170 -0.00056
F11 0.00009 0.00020 -0.00008
F12 0.00023 -0.00007 0.00053
F13 -0.00008 0.00080 0.00043
F14 -0.00908 0.00135 -0.00082
F15 -0.00042 -0.00061 -0.00065
F16 0.00018 0.00005 -0.00063
F17 -0.00025 -0.00025 0.00025
F18 -0.00015 -0.00031 0.00075
F19 0.00058 -0.00106 -0.00056
F20 -0.01672 0.00201 -0.00200
F21 0.00010 -0.00045 0.00056
F22 0.00015 -0.00031 -0.00068
F23 -0.00005 0.00059 -0.00077
F24 0.00017 0.00010 -0.00041
F25 0.00026 0.00042 0.00024
F26 0.00013 -0.00072 0.00051
F27 0.00010 0.00080 -0.00042
F28 0.00034 0.00171 0.00053
F29 -0.00025 0.00001 0.00062
F30 -0.00023 -0.00005 -0.00053
F31 0.00016 0.00074 -0.00078
F32 0.00027 0.00138 -0.00114
F33 0.00047 -0.00055 0.00068
F34 -0.00009 0.00018 0.00010
F35 0.00018 -0.00030 -0.00022
F36 0.00006 -0.00003 0.00034
K1 0.00053 0.00083 -0.00008
K2 -0.00054 0.00081 0.00004
Ca1 0.00078 -0.00059 -0.00138
Ca2 -0.00080 0.00035 0.00065
Ca3 0.00004 -0.00103 0.00080
Ca4 0.00152 -0.00073 0.00002
Ca5 0.00010 -0.00034 -0.00091
Ca6 0.00003 0.00076 -0.00034
Ca7 -0.00078 -0.00064 0.00141
Ca8 -0.00002 -0.00102 -0.00081
Ca9 0.00021 0.00034 -0.00058
Ca10 -0.00027 -0.00069 -0.00004
Ca11 -0.00154 -0.00021 0.00064
Ca12 -0.00005 0.00080 0.00030
Rb1 0.03134 -0.00114 0.00350
Rb2 0.00106 0.00026 0.00001
Rb3 0.00029 -0.00018 0.00051
Rb4 0.00006 -0.00036 0.00033
Rb5 -0.00031 0.00030 0.00008
Rb6 0.00029 -0.00019 -0.00048
Au1 0.00001 -0.00103 0.00081
Au2 0.00014 -0.00050 0.00019
Au3 -0.00014 -0.00050 -0.00023
Au4 -0.00043 -0.00129 -0.00116

Rb1 moved by 0.01500 0.00000 0.00002
F1 -0.00008 0.00003 0.00096
F2 -0.00059 -0.00109 0.00064
F3 -0.00018 0.00012 0.00041
F4 0.00533 0.00026 -0.00003
F5 -0.00085 -0.00030 -0.00050
F6 -0.00012 -0.00045 -0.00055
F7 0.00085 0.00045 -0.00039
F8 0.00007 0.00064 0.00076
F9 -0.00016 0.00072 0.00080
F10 -0.00035 0.00171 -0.00057
F11 0.00009 0.00018 -0.00011
F12 0.00023 -0.00004 0.00053
F13 -0.00009 0.00081 0.00041
F14 0.00855 0.00147 0.00369
F15 -0.00042 -0.00060 -0.00065
F16 0.00032 -0.00001 -0.00060
F17 -0.00025 -0.00026 0.00025
F18 -0.00015 -0.00030 0.00062
F19 0.00060 -0.00111 -0.00071
F20 0.01687 -0.00102 -0.00037
F21 0.00011 -0.00045 0.00052
F22 0.00015 -0.00031 -0.00068
F23 -0.00005 0.00059 -0.00076
F24 0.00019 0.00014 -0.00041
F25 0.00026 0.00042 0.00024
F26 0.00013 -0.00073 0.00051
F27 0.00010 0.00080 -0.00040
F28 0.00035 0.00170 0.00060
F29 -0.00025 0.00002 0.00060
F30 -0.00023 -0.00006 -0.00052
F31 0.00016 0.00071 -0.00080
F32 0.00027 0.00138 -0.00114
F33 0.00038 -0.00066 0.00061
F34 -0.00009 0.00019 0.00010
F35 0.00031 -0.00021 -0.00027
F36 0.00006 -0.00003 0.00033
K1 0.00053 0.00083 -0.00009
K2 -0.00053 0.00084 0.00013
Ca1 0.00078 -0.00062 -0.00138
Ca2 0.00037 0.00033 0.00050
Ca3 0.00004 -0.00104 0.00088
Ca4 -0.00100 -0.00065 0.00010
Ca5 0.00010 -0.00032 -0.00090
Ca6 0.00003 0.00080 -0.00033
Ca7 -0.00079 -0.00058 0.00135
Ca8 -0.00002 -0.00104 -0.00083
Ca9 0.00021 0.00036 -0.00055
Ca10 -0.00027 -0.00070 -0.00004
Ca11 0.00135 -0.00043 0.00108
Ca12 -0.00005 0.00075 0.00034
Rb1 -0.03146 -0.00038 -0.00393
Rb2 -0.00044 0.00035 -0.00021
Rb3 0.00029 -0.00017 0.00052
Rb4 0.00006 -0.00036 0.00034
Rb5 -0.00031 0.00031 0.00008
Rb6 -0.00088 -0.00017 -0.00055
Au1 0.00001 -0.00102 0.00081
Au2 0.00015 -0.00052 0.00026
Au3 -0.00014 -0.00050 -0.00023
Au4 0.00041 -0.00076 -0.00043

Rb1 moved by 0.00035 0.00000 -0.01500
F1 -0.00008 0.00003 0.00112
F2 -0.00059 -0.00099 0.00051
F3 -0.00018 0.00051 0.00102
F4 -0.00036 -0.00132 -0.00883
F5 -0.00014 0.00435 -0.00594
F6 -0.00011 0.00019 -0.00100
F7 -0.00023 -0.00015 0.00101
F8 0.00001 0.00007 0.00371
F9 -0.00016 0.00030 -0.00040
F10 -0.00033 0.00108 -0.00007
F11 0.00008 0.00181 0.00183
F12 0.00028 -0.00250 -0.00004
F13 -0.00010 -0.00005 0.00223
F14 -0.00310 0.00517 -0.01139
F15 -0.00046 -0.00095 -0.00078
F16 0.00021 0.00316 -0.00229
F17 -0.00025 0.00015 0.00030
F18 -0.00011 0.00023 0.00603
F19 0.00048 0.00050 0.00384
F20 -0.00021 0.00694 -0.01079
F21 0.00005 -0.00087 0.00177
F22 0.00015 -0.00050 -0.00072
F23 -0.00005 0.00050 -0.00090
F24 0.00018 -0.00092 -0.00075
F25 0.00026 0.00044 0.00026
F26 0.00013 -0.00057 0.00066
F27 0.00010 0.00090 -0.00106
F28 0.00037 0.00246 -0.00111
F29 -0.00025 -0.00036 0.00113
F30 -0.00021 0.00043 -0.00052
F31 0.00008 0.00143 -0.00009
F32 0.00026 0.00135 -0.00110
F33 0.00006 0.00268 0.00250
F34 -0.00010 -0.00034 -0.00011
F35 0.00021 -0.00420 0.00137
F36 0.00006 -0.00007 0.00050
K1 0.00051 0.00080 0.00031
K2 -0.00044 0.00055 -0.00254
Ca1 0.00076 0.00162 -0.00152
Ca2 -0.00019 -0.00017 0.00782
Ca3 0.00005 -0.00108 -0.00365
Ca4 0.00032 -0.01345 -0.01270
Ca5 0.00010 -0.00057 -0.00095
Ca6 0.00004 -0.00112 -0.00078
Ca7 -0.00067 -0.00265 0.00242
Ca8 -0.00002 -0.00046 0.00002
Ca9 0.00021 0.00002 -0.00150
Ca10 -0.00026 -0.00040 -0.00021
Ca11 -0.00019 0.01022 -0.01184
Ca12 -0.00003 0.00322 -0.00066
Rb1 0.00279 -0.01359 0.05605
Rb2 0.00039 0.00697 -0.00763
Rb3 0.00030 -0.00008 0.00008
Rb4 0.00006 -0.00038 0.00022
Rb5 -0.00031 0.00017 0.00019
Rb6 -0.00035 0.00149 0.00337
Au1 0.00003 -0.00084 0.00075
Au2 0.00033 -0.00149 -0.00255
Au3 -0.00014 -0.00050 -0.00015
Au4 0.00071 -0.00920 -0.00645

Rb1 moved by -0.00035 0.00000 0.01500
F1 -0.00008 0.00003 0.00080
F2 -0.00060 -0.00118 0.00077
F3 -0.00018 -0.00026 -0.00020
F4 0.00023 0.00093 0.00785
F5 -0.00012 -0.00576 0.00487
F6 -0.00014 -0.00109 -0.00011
F7 -0.00029 0.00107 -0.00202
F8 0.00008 0.00112 -0.00219
F9 -0.00016 0.00113 0.00200
F10 -0.00037 0.00233 -0.00106
F11 0.00011 -0.00142 -0.00203
F12 0.00017 0.00240 0.00112
F13 -0.00006 0.00167 -0.00140
F14 0.00267 -0.00232 0.01461
F15 -0.00038 -0.00026 -0.00052
F16 0.00030 -0.00313 0.00104
F17 -0.00024 -0.00065 0.00020
F18 -0.00019 -0.00082 -0.00468
F19 0.00071 -0.00267 -0.00512
F20 0.00038 -0.00670 0.00889
F21 0.00016 -0.00004 -0.00071
F22 0.00015 -0.00011 -0.00064
F23 -0.00005 0.00068 -0.00063
F24 0.00018 0.00117 -0.00008
F25 0.00026 0.00041 0.00022
F26 0.00013 -0.00088 0.00035
F27 0.00009 0.00070 0.00025
F28 0.00032 0.00095 0.00225
F29 -0.00025 0.00039 0.00009
F30 -0.00024 -0.00054 -0.00053
F31 0.00024 0.00000 -0.00149
F32 0.00027 0.00141 -0.00118
F33 0.00078 -0.00390 -0.00121
F34 -0.00009 0.00071 0.00030
F35 0.00029 0.00367 -0.00188
F36 0.00006 0.00002 0.00018
K1 0.00055 0.00086 -0.00048
K2 -0.00062 0.00111 0.00272
Ca1 0.00080 -0.00285 -0.00126
Ca2 -0.00025 0.00095 -0.00670
Ca3 0.00002 -0.00100 0.00534
Ca4 0.00022 0.01189 0.01275
Ca5 0.00010 -0.00010 -0.00085
Ca6 0.00002 0.00268 0.00013
Ca7 -0.00090 0.00144 0.00032
Ca8 -0.00002 -0.00162 -0.00167
Ca9 0.00022 0.00068 0.00037
Ca10 -0.00027 -0.00100 0.00013
Ca11 0.00000 -0.01076 0.01362
Ca12 -0.00008 -0.00167 0.00132
Rb1 -0.00305 0.01294 -0.05686
Rb2 0.00022 -0.00650 0.00757
Rb3 0.00029 -0.00028 0.00095
Rb4 0.00006 -0.00034 0.00045
Rb5 -0.00031 0.00043 -0.00003
Rb6 -0.00024 -0.00189 -0.00441
Au1 -0.00001 -0.00121 0.00086
Au2 -0.00005 0.00048 0.00301
Au3 -0.00014 -0.00050 -0.00031
Au4 -0.00072 0.00718 0.00491

Rb1 moved by 0.00000 -0.01500 0.00000
F1 -0.00007 0.00149 0.00103
F2 -0.00054 0.00069 0.00025
F3 -0.00018 0.00078 0.00123
F4 -0.00064 -0.01158 0.00034
F5 -0.00032 -0.03125 0.00415
F6 -0.00011 0.00175 0.00026
F7 -0.00024 -0.00938 -0.00150
F8 0.00024 -0.00417 -0.00095
F9 -0.00019 0.00447 -0.00056
F10 -0.00039 0.00319 -0.00144
F11 0.00008 0.00013 0.00143
F12 0.00020 0.00192 -0.00256
F13 -0.00007 0.00057 -0.00047
F14 -0.00010 -0.00564 -0.00037
F15 -0.00011 0.00193 -0.00136
F16 0.00025 0.00281 0.00303
F17 -0.00025 0.00188 0.00051
F18 -0.00009 -0.00319 0.00434
F19 0.00059 -0.00317 -0.00272
F20 0.00155 -0.02024 0.00466
F21 0.00012 0.00035 -0.00045
F22 0.00017 0.00163 -0.00063
F23 0.00004 0.00327 -0.00090
F24 0.00019 0.00294 -0.00177
F25 0.00027 0.00239 0.00033
F26 0.00013 0.00093 0.00033
F27 0.00009 0.00291 -0.00022
F28 0.00031 0.00361 0.00321
F29 -0.00024 0.00180 0.00022
F30 -0.00018 0.00170 -0.00010
F31 0.00015 0.00163 -0.00044
F32 0.00041 0.00314 -0.00161
F33 0.00046 -0.00098 0.00107
F34 -0.00009 0.00230 -0.00009
F35 0.00026 0.00065 -0.00320
F36 0.00006 0.00142 0.00022
K1 0.00054 -0.00163 -0.00008
K2 -0.00054 0.00109 0.00034
Ca1 0.00071 -0.00424 0.00164
Ca2 -0.00022 -0.01326 -0.00084
Ca3 0.00006 0.00076 -0.00004
Ca4 0.00028 0.00384 -0.01525
Ca5 0.00011 -0.00341 -0.00104
Ca6 0.00007 -0.00262 -0.00294
Ca7 -0.00084 -0.00337 -0.00087
Ca8 0.00000 -0.00584 -0.00110
Ca9 0.00022 -0.00224 -0.00045
Ca10 -0.00027 -0.00415 0.00014
Ca11 0.00004 0.00438 0.01488
Ca12 -0.00008 -0.00282 0.00264
Rb1 -0.00037 0.08327 -0.01341
Rb2 0.00012 0.00305 0.00919
Rb3 0.00028 -0.00153 0.00060
Rb4 0.00007 -0.00210 0.00036
Rb5 -0.00032 -0.00158 0.00016
Rb6 -0.00030 -0.00981 -0.00209
Au1 -0.00030 -0.00343 0.00184
Au2 -0.00026 0.00487 0.00101
Au3 -0.00034 -0.00309 0.00031
Au4 -0.00042 0.00116 -0.00030

Rb1 moved by 0.00000 0.01500 0.00000
F1 -0.00009 -0.00142 0.00089
F2 -0.00065 -0.00286 0.00102
F3 -0.00018 -0.00054 -0.00040
F4 0.00049 0.01115 -0.00130
F5 0.00003 0.02761 -0.00465
F6 -0.00013 -0.00263 -0.00135
F7 -0.00029 0.01022 0.00100
F8 -0.00015 0.00532 0.00248
F9 -0.00013 -0.00301 0.00213
F10 -0.00031 0.00022 0.00031
F11 0.00011 0.00023 -0.00161
F12 0.00025 -0.00202 0.00357
F13 -0.00009 0.00103 0.00130
F14 -0.00046 0.00841 0.00267
F15 -0.00073 -0.00312 0.00006
F16 0.00025 -0.00276 -0.00420
F17 -0.00024 -0.00237 -0.00001
F18 -0.00021 0.00255 -0.00297
F19 0.00059 0.00100 0.00144
F20 -0.00146 0.02123 -0.00718
F21 0.00009 -0.00125 0.00154
F22 0.00013 -0.00224 -0.00074
F23 -0.00013 -0.00208 -0.00063
F24 0.00018 -0.00269 0.00095
F25 0.00026 -0.00154 0.00014
F26 0.00013 -0.00237 0.00068
F27 0.00010 -0.00131 -0.00059
F28 0.00039 -0.00020 -0.00210
F29 -0.00026 -0.00175 0.00101
F30 -0.00027 -0.00179 -0.00095
F31 0.00017 -0.00016 -0.00115
F32 0.00012 -0.00037 -0.00068
F33 0.00038 -0.00019 0.00024
F34 -0.00010 -0.00192 0.00029
F35 0.00023 -0.00113 0.00272
F36 0.00007 -0.00147 0.00046
K1 0.00052 0.00327 -0.00010
K2 -0.00052 0.00055 -0.00018
Ca1 0.00085 0.00300 -0.00437
Ca2 -0.00021 0.01377 0.00193
Ca3 0.00002 -0.00279 0.00171
Ca4 0.00026 -0.00512 0.01524
Ca5 0.00009 0.00273 -0.00077
Ca6 -0.00001 0.00416 0.00224
Ca7 -0.00073 0.00213 0.00365
Ca8 -0.00004 0.00376 -0.00054
Ca9 0.00021 0.00292 -0.00068
Ca10 -0.00026 0.00275 -0.00023
Ca11 -0.00023 -0.00512 -0.01308
Ca12 -0.00002 0.00434 -0.00202
Rb1 0.00036 -0.08237 0.01317
Rb2 0.00049 -0.00237 -0.00928
Rb3 0.00031 0.00117 0.00043
Rb4 0.00006 0.00137 0.00031
Rb5 -0.00030 0.00217 0.00000
Rb6 -0.00029 0.00959 0.00106
Au1 0.00032 0.00136 -0.00022
Au2 0.00053 -0.00585 -0.00055
Au3 0.00006 0.00208 -0.00077
Au4 0.00041 -0.00331 -0.00135

Rb2 moved by -0.01500 0.00000 -0.00002
F1 -0.00008 0.00003 0.00096
F2 -0.00059 -0.00110 0.00064
F3 -0.00019 0.00014 0.00040
F4 -0.00006 0.00001 -0.00038
F5 0.00096 -0.00035 0.00061
F6 -0.00012 -0.00045 -0.00058
F7 -0.00025 0.00044 -0.00026
F8 -0.02409 0.00065 0.00128
F9 -0.00025 0.00066 0.00077
F10 -0.00034 0.00168 -0.00052
F11 0.00010 0.00021 -0.00013
F12 -0.00588 0.00023 0.00070
F13 -0.00116 0.00079 0.00053
F14 -0.01058 0.00354 0.00034
F15 -0.00043 -0.00064 -0.00064
F16 0.00025 0.00002 -0.00067
F17 -0.00025 -0.00026 0.00024
F18 -0.00012 -0.00029 0.00064
F19 0.00067 -0.00111 -0.00067
F20 0.00006 0.00005 -0.00096
F21 0.00011 -0.00046 0.00053
F22 0.00015 -0.00032 -0.00069
F23 -0.00005 0.00057 -0.00077
F24 0.00018 0.00011 -0.00041
F25 0.00026 0.00041 0.00023
F26 0.00013 -0.00074 0.00051
F27 0.00010 0.00078 -0.00040
F28 0.00034 0.00170 0.00057
F29 -0.00025 0.00000 0.00061
F30 -0.00023 -0.00007 -0.00052
F31 0.00016 0.00070 -0.00079
F32 0.00027 0.00136 -0.00114
F33 0.00048 -0.00065 0.00065
F34 -0.00009 0.00018 0.00009
F35 0.00025 -0.00026 -0.00026
F36 0.00006 -0.00004 0.00034
K1 0.00053 0.00085 -0.00008
K2 -0.00053 0.00084 0.00010
Ca1 0.00202 -0.00071 -0.00149
Ca2 -0.00101 0.00028 0.00049
Ca3 -0.00085 -0.00107 0.00071
Ca4 0.00027 -0.00074 0.00014
Ca5 0.00010 -0.00032 -0.00090
Ca6 0.00003 0.00077 -0.00029
Ca7 -0.00079 -0.00057 0.00137
Ca8 -0.00002 -0.00101 -0.00082
Ca9 0.00021 0.00038 -0.00056
Ca10 -0.00027 -0.00067 -0.00004
Ca11 -0.00009 -0.00035 0.00093
Ca12 -0.00005 0.00079 0.00033
Rb1 0.00069 -0.00055 -0.00023
Rb2 0.04203 -0.00193 -0.00060
Rb3 0.00029 -0.00018 0.00051
Rb4 0.00006 -0.00035 0.00033
Rb5 -0.00031 0.00032 0.00008
Rb6 -0.00029 -0.00017 -0.00053
Au1 0.00002 -0.00100 0.00080
Au2 -0.00100 -0.00068 -0.00006
Au3 -0.00014 -0.00048 -0.00023
Au4 -0.00045 -0.00101 -0.00084

Rb2 moved by 0.01500 0.00000 0.00002
F1 -0.00008 0.00004 0.00096
F2 -0.00059 -0.00107 0.00064
F3 -0.00017 0.00011 0.00042
F4 -0.00007 -0.00006 -0.00031
F5 -0.00123 -0.00107 -0.00151
F6 -0.00012 -0.00044 -0.00053
F7 -0.00028 0.00041 -0.00023
F8 0.02419 0.00062 0.00163
F9 -0.00007 0.00077 0.00082
F10 -0.00035 0.00173 -0.00061
F11 0.00009 0.00016 -0.00006
F12 0.00633 -0.00083 0.00021
F13 0.00099 0.00083 0.00031
F14 0.01003 -0.00014 0.00171
F15 -0.00042 -0.00057 -0.00065
F16 0.00025 0.00001 -0.00057
F17 -0.00025 -0.00025 0.00025
F18 -0.00019 -0.00032 0.00071
F19 0.00051 -0.00106 -0.00061
F20 0.00011 0.00002 -0.00097
F21 0.00011 -0.00044 0.00054
F22 0.00015 -0.00030 -0.00068
F23 -0.00005 0.00061 -0.00077
F24 0.00018 0.00013 -0.00041
F25 0.00026 0.00043 0.00024
F26 0.00013 -0.00071 0.00050
F27 0.00010 0.00081 -0.00041
F28 0.00035 0.00171 0.00056
F29 -0.00025 0.00003 0.00061
F30 -0.00023 -0.00004 -0.00053
F31 0.00016 0.00074 -0.00079
F32 0.00027 0.00140 -0.00115
F33 0.00037 -0.00056 0.00065
F34 -0.00009 0.00020 0.00010
F35 0.00025 -0.00025 -0.00024
F36 0.00006 -0.00002 0.00034
K1 0.00053 0.00081 -0.00010
K2 -0.00053 0.00081 0.00007
Ca1 -0.00045 -0.00047 -0.00127
Ca2 0.00058 0.00043 0.00062
Ca3 0.00092 -0.00104 0.00102
Ca4 0.00026 -0.00066 -0.00004
Ca5 0.00010 -0.00034 -0.00091
Ca6 0.00003 0.00078 -0.00038
Ca7 -0.00078 -0.00064 0.00139
Ca8 -0.00002 -0.00106 -0.00082
Ca9 0.00021 0.00032 -0.00057
Ca10 -0.00027 -0.00072 -0.00004
Ca11 -0.00010 -0.00032 0.00089
Ca12 -0.00005 0.00075 0.00032
Rb1 -0.00082 -0.00021 -0.00042
Rb2 -0.04139 0.00224 -0.00077
Rb3 0.00029 -0.00017 0.00052
Rb4 0.00006 -0.00037 0.00034
Rb5 -0.00031 0.00029 0.00008
Rb6 -0.00029 -0.00018 -0.00051
Au1 0.00001 -0.00105 0.00082
Au2 0.00127 -0.00029 0.00058
Au3 -0.00014 -0.00052 -0.00023
Au4 0.00042 -0.00102 -0.00079

Rb2 moved by 0.00035 0.00000 -0.01500
F1 -0.00008 -0.00023 0.00119
F2 -0.00058 -0.00056 0.00077
F3 -0.00017 -0.00164 0.00237
F4 -0.00004 -0.00059 0.00585
F5 0.00129 -0.00936 -0.03258
F6 -0.00015 0.00062 0.00143
F7 -0.00025 -0.00022 0.00308
F8 -0.00005 0.00422 -0.02841
F9 -0.00020 0.00502 0.00000
F10 -0.00040 0.00129 -0.00315
F11 0.00010 -0.00113 0.00430
F12 0.00057 0.00025 -0.00880
F13 -0.00006 -0.00300 -0.00360
F14 -0.00020 0.00221 -0.00725
F15 -0.00026 0.00060 -0.00136
F16 0.00030 0.00102 0.00426
F17 -0.00024 -0.00013 0.00085
F18 -0.00015 -0.00068 0.00663
F19 0.00052 0.00192 0.00175
F20 0.00012 -0.00256 0.00127
F21 0.00009 0.00012 0.00099
F22 0.00016 -0.00008 -0.00054
F23 -0.00003 0.00095 -0.00083
F24 0.00018 0.00006 -0.00003
F25 0.00026 0.00060 0.00038
F26 0.00013 -0.00042 0.00041
F27 0.00010 0.00093 -0.00053
F28 0.00037 0.00188 0.00008
F29 -0.00025 0.00035 0.00072
F30 -0.00022 0.00023 -0.00067
F31 0.00020 0.00128 -0.00097
F32 0.00031 0.00178 -0.00137
F33 0.00043 -0.00037 -0.00010
F34 -0.00009 0.00037 0.00024
F35 0.00023 -0.00012 0.00089
F36 0.00006 0.00016 0.00041
K1 0.00056 -0.00058 -0.00047
K2 -0.00055 -0.00085 0.00041
Ca1 0.00080 -0.00343 0.00936
Ca2 -0.00050 -0.01088 -0.00997
Ca3 -0.00011 0.00834 -0.01042
Ca4 0.00024 0.00000 -0.01037
Ca5 0.00009 -0.00054 -0.00163
Ca6 0.00006 0.00086 -0.00516
Ca7 -0.00076 -0.00116 0.00196
Ca8 -0.00002 -0.00134 -0.00090
Ca9 0.00021 -0.00035 -0.00054
Ca10 -0.00027 -0.00111 -0.00028
Ca11 -0.00016 -0.00010 -0.00500
Ca12 -0.00005 0.00025 -0.00051
Rb1 0.00004 0.00896 -0.00798
Rb2 -0.00072 0.00622 0.09642
Rb3 0.00030 0.00095 0.00058
Rb4 0.00007 -0.00044 0.00045
Rb5 -0.00031 0.00001 0.00023
Rb6 -0.00029 0.00080 -0.00019
Au1 -0.00013 -0.00185 0.00121
Au2 0.00041 -0.01044 -0.00658
Au3 -0.00018 -0.00098 -0.00012
Au4 -0.00076 0.00292 0.00179

Rb2 moved by -0.00035 0.00000 0.01500
F1 -0.00008 0.00030 0.00074
F2 -0.00060 -0.00160 0.00050
F3 -0.00019 0.00190 -0.00154
F4 -0.00009 0.00054 -0.00649
F5 -0.00147 0.00715 0.02924
F6 -0.00010 -0.00150 -0.00253
F7 -0.00028 0.00105 -0.00355
F8 0.00010 -0.00295 0.03142
F9 -0.00012 -0.00355 0.00155
F10 -0.00029 0.00211 0.00204
F11 0.00009 0.00152 -0.00449
F12 -0.00012 -0.00042 0.00980
F13 -0.00012 0.00446 0.00462
F14 -0.00034 0.00073 0.00957
F15 -0.00058 -0.00181 0.00006
F16 0.00021 -0.00097 -0.00548
F17 -0.00025 -0.00036 -0.00035
F18 -0.00016 0.00006 -0.00525
F19 0.00066 -0.00408 -0.00301
F20 0.00004 0.00260 -0.00319
F21 0.00012 -0.00103 0.00009
F22 0.00015 -0.00053 -0.00083
F23 -0.00006 0.00023 -0.00071
F24 0.00018 0.00018 -0.00080
F25 0.00026 0.00025 0.00009
F26 0.00013 -0.00102 0.00061
F27 0.00010 0.00067 -0.00028
F28 0.00032 0.00153 0.00104
F29 -0.00025 -0.00031 0.00051
F30 -0.00023 -0.00032 -0.00038
F31 0.00011 0.00018 -0.00061
F32 0.00023 0.00098 -0.00092
F33 0.00041 -0.00081 0.00141
F34 -0.00010 0.00001 -0.00004
F35 0.00026 -0.00040 -0.00138
F36 0.00006 -0.00021 0.00027
K1 0.00050 0.00222 0.00030
K2 -0.00051 0.00250 -0.00025
Ca1 0.00076 0.00232 -0.01210
Ca2 0.00006 0.01141 0.01103
Ca3 0.00019 -0.01049 0.01214
Ca4 0.00029 -0.00139 0.01042
Ca5 0.00010 -0.00013 -0.00018
Ca6 0.00001 0.00066 0.00448
Ca7 -0.00080 -0.00008 0.00080
Ca8 -0.00002 -0.00073 -0.00074
Ca9 0.00021 0.00104 -0.00060
Ca10 -0.00026 -0.00029 0.00020
Ca11 -0.00003 -0.00053 0.00679
Ca12 -0.00005 0.00130 0.00115
Rb1 -0.00016 -0.00952 0.00722
Rb2 0.00128 -0.00495 -0.09588
Rb3 0.00028 -0.00130 0.00044
Rb4 0.00006 -0.00028 0.00022
Rb5 -0.00030 0.00059 -0.00007
Rb6 -0.00030 -0.00114 -0.00083
Au1 0.00016 -0.00021 0.00041
Au2 -0.00012 0.00951 0.00710
Au3 -0.00010 -0.00003 -0.00034
Au4 0.00074 -0.00506 -0.00344

Rb2 moved by 0.00000 -0.01500 0.00000
F1 -0.00006 0.00161 0.00059
F2 -0.00056 0.00016 0.00058
F3 -0.00018 -0.00016 -0.00051
F4 -0.00008 -0.00403 0.00007
F5 0.00022 -0.00903 -0.00828
F6 -0.00012 -0.00031 0.00039
F7 -0.00025 -0.00177 0.00009
F8 0.00023 -0.00699 -0.00141
F9 -0.00021 0.00209 0.00503
F10 -0.00045 0.00551 -0.00279
F11 0.00009 -0.00222 -0.00198
F12 0.00068 -0.01204 -0.00142
F13 -0.00016 -0.00392 -0.00321
F14 0.00108 -0.01184 0.00777
F15 0.00002 0.00266 -0.00060
F16 0.00031 -0.00231 0.00120
F17 -0.00024 0.00072 0.00018
F18 -0.00010 -0.00492 0.00147
F19 0.00057 -0.00024 0.00089
F20 0.00008 0.00031 -0.00212
F21 0.00006 0.00088 0.00104
F22 0.00017 0.00140 -0.00046
F23 0.00004 0.00313 -0.00099
F24 0.00018 0.00155 -0.00057
F25 0.00027 0.00209 0.00032
F26 0.00013 0.00130 0.00030
F27 0.00010 0.00261 -0.00093
F28 0.00038 0.00389 0.00015
F29 -0.00024 0.00180 0.00076
F30 -0.00017 0.00213 -0.00046
F31 0.00013 0.00284 -0.00026
F32 0.00044 0.00341 -0.00175
F33 0.00005 0.00291 0.00183
F34 -0.00009 0.00181 0.00013
F35 0.00025 0.00049 -0.00007
F36 0.00006 0.00148 0.00036
K1 0.00058 -0.00088 -0.00103
K2 -0.00048 -0.00075 -0.00119
Ca1 0.00058 -0.01888 -0.00157
Ca2 -0.00032 0.00409 -0.01006
Ca3 0.00020 0.00649 0.00966
Ca4 0.00025 0.00605 -0.00102
Ca5 0.00010 -0.00253 -0.00075
Ca6 0.00004 0.00154 -0.00050
Ca7 -0.00068 -0.00532 0.00170
Ca8 -0.00001 -0.00472 -0.00071
Ca9 0.00021 -0.00319 -0.00100
Ca10 -0.00027 -0.00388 -0.00027
Ca11 -0.00011 0.00025 0.00003
Ca12 -0.00007 -0.00202 0.00005
Rb1 -0.00012 0.00233 0.00637
Rb2 -0.00175 0.05421 0.00579
Rb3 0.00026 -0.00208 0.00192
Rb4 0.00007 -0.00224 0.00047
Rb5 -0.00032 -0.00178 0.00037
Rb6 -0.00028 -0.00159 0.00046
Au1 -0.00034 -0.00389 0.00199
Au2 -0.00046 0.00308 -0.00269
Au3 -0.00031 -0.00279 0.00012
Au4 0.00061 -0.00851 -0.00350

Rb2 moved by 0.00000 0.01500 0.00000
F1 -0.00010 -0.00154 0.00133
F2 -0.00062 -0.00233 0.00070
F3 -0.00018 0.00039 0.00134
F4 -0.00005 0.00398 -0.00075
F5 -0.00048 0.00769 0.00726
F6 -0.00012 -0.00059 -0.00149
F7 -0.00028 0.00263 -0.00056
F8 -0.00014 0.00820 0.00276
F9 -0.00012 -0.00065 -0.00342
F10 -0.00025 -0.00209 0.00164
F11 0.00010 0.00258 0.00180
F12 -0.00019 0.01110 0.00218
F13 -0.00002 0.00520 0.00427
F14 -0.00171 0.01537 -0.00587
F15 -0.00086 -0.00386 -0.00069
F16 0.00020 0.00234 -0.00243
F17 -0.00025 -0.00123 0.00031
F18 -0.00020 0.00431 -0.00009
F19 0.00062 -0.00191 -0.00216
F20 0.00008 -0.00024 0.00021
F21 0.00015 -0.00178 0.00003
F22 0.00013 -0.00201 -0.00090
F23 -0.00013 -0.00195 -0.00054
F24 0.00018 -0.00131 -0.00025
F25 0.00026 -0.00124 0.00016
F26 0.00014 -0.00274 0.00071
F27 0.00009 -0.00101 0.00012
F28 0.00031 -0.00048 0.00098
F29 -0.00026 -0.00176 0.00046
F30 -0.00028 -0.00224 -0.00059
F31 0.00019 -0.00140 -0.00133
F32 0.00010 -0.00065 -0.00054
F33 0.00079 -0.00412 -0.00054
F34 -0.00010 -0.00143 0.00007
F35 0.00025 -0.00099 -0.00042
F36 0.00007 -0.00152 0.00032
K1 0.00048 0.00253 0.00085
K2 -0.00058 0.00240 0.00137
Ca1 0.00097 0.01742 -0.00121
Ca2 -0.00011 -0.00333 0.01117
Ca3 -0.00012 -0.00847 -0.00798
Ca4 0.00028 -0.00744 0.00109
Ca5 0.00009 0.00187 -0.00106
Ca6 0.00003 0.00002 -0.00018
Ca7 -0.00089 0.00410 0.00106
Ca8 -0.00004 0.00265 -0.00094
Ca9 0.00021 0.00388 -0.00013
Ca10 -0.00026 0.00249 0.00019
Ca11 -0.00008 -0.00092 0.00176
Ca12 -0.00004 0.00356 0.00059
Rb1 -0.00001 -0.00310 -0.00710
Rb2 0.00243 -0.05321 -0.00526
Rb3 0.00032 0.00173 -0.00088
Rb4 0.00006 0.00151 0.00021
Rb5 -0.00029 0.00238 -0.00021
Rb6 -0.00030 0.00124 -0.00150
Au1 0.00036 0.00184 -0.00037
Au2 0.00075 -0.00416 0.00318
Au3 0.00003 0.00179 -0.00059
Au4 -0.00063 0.00652 0.00187

Rb3 moved by -0.01500 0.00000 -0.00002
F1 -0.01608 -0.00248 0.00200
F2 -0.00061 -0.00112 0.00063
F3 -0.00753 -0.00008 0.00035
F4 -0.00006 -0.00002 -0.00034
F5 -0.00013 -0.00071 -0.00052
F6 -0.00013 -0.00049 -0.00054
F7 -0.00026 0.00044 -0.00024
F8 0.00004 0.00064 0.00077
F9 -0.00016 0.00070 0.00075
F10 -0.01474 0.00076 0.00094
F11 -0.00002 0.00019 -0.00006
F12 0.00021 -0.00002 0.00049
F13 -0.00089 0.00090 0.00042
F14 -0.00027 0.00140 0.00115
F15 -0.00040 -0.00066 -0.00062
F16 0.00026 0.00001 -0.00061
F17 -0.00138 -0.00034 0.00020
F18 -0.00016 -0.00028 0.00070
F19 0.00059 -0.00106 -0.00063
F20 0.00008 0.00005 -0.00096
F21 0.00011 -0.00043 0.00054
F22 0.00015 -0.00029 -0.00069
F23 -0.00005 0.00063 -0.00077
F24 0.00018 0.00014 -0.00041
F25 0.00021 0.00045 0.00022
F26 0.00014 -0.00070 0.00051
F27 0.00010 0.00082 -0.00041
F28 0.00035 0.00172 0.00057
F29 -0.00025 0.00004 0.00061
F30 -0.00023 -0.00003 -0.00052
F31 0.00016 0.00075 -0.00079
F32 0.00031 0.00137 -0.00113
F33 0.00042 -0.00058 0.00065
F34 -0.00009 0.00021 0.00010
F35 0.00025 -0.00023 -0.00025
F36 0.00006 0.00000 0.00034
K1 0.00053 0.00088 -0.00007
K2 -0.00053 0.00080 0.00008
Ca1 0.00212 -0.00067 -0.00119
Ca2 -0.00022 0.00036 0.00060
Ca3 -0.00095 -0.00115 0.00075
Ca4 0.00027 -0.00072 0.00002
Ca5 -0.00110 -0.00040 -0.00063
Ca6 0.00117 0.00088 -0.00038
Ca7 -0.00078 -0.00065 0.00138
Ca8 -0.00002 -0.00108 -0.00082
Ca9 0.00021 0.00031 -0.00057
Ca10 -0.00026 -0.00075 -0.00004
Ca11 -0.00010 -0.00036 0.00090
Ca12 -0.00005 0.00073 0.00032
Rb1 -0.00006 -0.00038 -0.00033
Rb2 0.00031 0.00027 -0.00007
Rb3 0.03943 0.00374 -0.00198
Rb4 0.00064 -0.00035 0.00030
Rb5 -0.00031 0.00029 0.00008
Rb6 -0.00029 -0.00020 -0.00052
Au1 -0.00013 -0.00115 0.00056
Au2 0.00014 -0.00054 0.00022
Au3 -0.00014 -0.00052 -0.00024
Au4 -0.00001 -0.00105 -0.00082

Rb3 moved by 0.01500 0.00000 0.00002
F1 0.01591 0.00160 0.00033
F2 -0.00058 -0.00105 0.00064
F3 0.00718 0.00071 0.00088
F4 -0.00007 -0.00003 -0.00034
F5 -0.00013 -0.00073 -0.00049
F6 -0.00012 -0.00040 -0.00056
F7 -0.00026 0.00041 -0.00024
F8 0.00005 0.00055 0.00076
F9 -0.00016 0.00075 0.00083
F10 0.01407 0.00313 -0.00287
F11 0.00021 0.00019 -0.00013
F12 0.00024 -0.00008 0.00056
F13 0.00073 0.00073 0.00041
F14 -0.00027 0.00136 0.00114
F15 -0.00044 -0.00054 -0.00067
F16 0.00025 0.00003 -0.00061
F17 0.00089 -0.00018 0.00032
F18 -0.00015 -0.00033 0.00067
F19 0.00059 -0.00110 -0.00065
F20 0.00008 0.00002 -0.00096
F21 0.00011 -0.00047 0.00054
F22 0.00015 -0.00033 -0.00068
F23 -0.00005 0.00056 -0.00076
F24 0.00018 0.00010 -0.00041
F25 0.00032 0.00040 0.00025
F26 0.00013 -0.00075 0.00050
F27 0.00010 0.00078 -0.00040
F28 0.00035 0.00168 0.00056
F29 -0.00025 0.00000 0.00061
F30 -0.00023 -0.00007 -0.00053
F31 0.00016 0.00070 -0.00080
F32 0.00023 0.00140 -0.00116
F33 0.00042 -0.00063 0.00064
F34 -0.00009 0.00017 0.00010
F35 0.00025 -0.00028 -0.00025
F36 0.00007 -0.00005 0.00034
K1 0.00053 0.00077 -0.00010
K2 -0.00053 0.00085 0.00009
Ca1 -0.00055 -0.00058 -0.00153
Ca2 -0.00022 0.00033 0.00053
Ca3 0.00103 -0.00087 0.00092
Ca4 0.00027 -0.00068 0.00005
Ca5 0.00130 -0.00028 -0.00113
Ca6 -0.00110 0.00064 -0.00033
Ca7 -0.00079 -0.00057 0.00138
Ca8 -0.00002 -0.00100 -0.00082
Ca9 0.00021 0.00039 -0.00056
Ca10 -0.00027 -0.00065 -0.00004
Ca11 -0.00010 -0.00030 0.00091
Ca12 -0.00005 0.00081 0.00032
Rb1 -0.00006 -0.00035 -0.00034
Rb2 0.00031 0.00033 -0.00009
Rb3 -0.03885 -0.00401 0.00294
Rb4 -0.00052 -0.00036 0.00037
Rb5 -0.00031 0.00031 0.00008
Rb6 -0.00029 -0.00016 -0.00052
Au1 0.00016 -0.00091 0.00105
Au2 0.00014 -0.00047 0.00024
Au3 -0.00014 -0.00049 -0.00022
Au4 -0.00001 -0.00100 -0.00080

Rb3 moved by 0.00035 0.00000 -0.01500
F1 0.00112 0.00605 -0.00780
F2 -0.00072 -0.00362 0.00518
F3 -0.00042 -0.00253 -0.01105
F4 -0.00006 0.00042 0.00039
F5 -0.00013 -0.00109 0.00073
F6 -0.00025 0.00049 0.00421
F7 -0.00027 0.00087 -0.00022
F8 0.00009 0.00019 -0.00012
F9 -0.00031 0.00004 0.00517
F10 0.00213 0.01119 -0.01930
F11 0.00007 0.00414 -0.00177
F12 0.00037 -0.00342 0.00266
F13 -0.00006 -0.00319 -0.00455
F14 -0.00023 0.00090 0.00119
F15 -0.00021 0.00044 0.00246
F16 0.00025 0.00230 0.00187
F17 -0.00019 -0.00164 0.00446
F18 -0.00015 0.00071 0.00018
F19 0.00060 -0.00118 -0.00078
F20 0.00008 0.00004 -0.00080
F21 0.00011 -0.00060 0.00050
F22 0.00017 -0.00033 0.00064
F23 0.00001 0.00169 -0.00043
F24 0.00018 0.00009 -0.00027
F25 0.00026 -0.00366 0.00142
F26 0.00014 -0.00108 -0.00021
F27 0.00010 0.00100 -0.00020
F28 0.00035 0.00174 0.00061
F29 -0.00026 -0.00049 0.00048
F30 -0.00022 0.00020 -0.00080
F31 0.00016 0.00059 -0.00103
F32 0.00050 0.00432 -0.00305
F33 0.00043 -0.00070 0.00056
F34 -0.00010 -0.00005 0.00049
F35 0.00025 -0.00026 -0.00024
F36 0.00006 -0.00110 0.00008
K1 0.00072 0.00093 -0.00489
K2 -0.00054 0.00091 0.00020
Ca1 0.00048 0.01202 -0.01548
Ca2 -0.00022 0.00040 -0.00444
Ca3 0.00006 -0.00377 0.01020
Ca4 0.00027 -0.00288 -0.00063
Ca5 0.00014 0.01064 -0.01133
Ca6 0.00012 -0.01057 -0.01364
Ca7 -0.00079 -0.00076 0.00153
Ca8 -0.00001 -0.00129 -0.00169
Ca9 0.00021 0.00087 0.00017
Ca10 -0.00026 0.00170 -0.00096
Ca11 -0.00009 -0.00055 0.00093
Ca12 -0.00005 0.00107 0.00016
Rb1 -0.00007 -0.00027 -0.00077
Rb2 0.00030 0.00171 0.00000
Rb3 -0.00319 -0.01776 0.05698
Rb4 0.00008 0.00125 0.00423
Rb5 -0.00032 -0.00068 0.00041
Rb6 -0.00029 -0.00018 -0.00063
Au1 -0.00048 -0.00454 0.00103
Au2 0.00011 -0.00027 0.00059
Au3 -0.00002 0.00033 -0.00197
Au4 -0.00005 -0.00077 -0.00064

Rb3 moved by -0.00035 0.00000 0.01500
F1 -0.00131 -0.00614 0.00973
F2 -0.00046 0.00147 -0.00391
F3 0.00006 0.00318 0.01224
F4 -0.00007 -0.00047 -0.00106
F5 -0.00014 -0.00036 -0.00174
F6 0.00000 -0.00140 -0.00531
F7 -0.00026 -0.00002 -0.00025
F8 0.00000 0.00100 0.00165
F9 -0.00001 0.00140 -0.00357
F10 -0.00270 -0.00718 0.01745
F11 0.00012 -0.00376 0.00160
F12 0.00008 0.00330 -0.00162
F13 -0.00011 0.00481 0.00534
F14 -0.00030 0.00186 0.00110
F15 -0.00062 -0.00162 -0.00375
F16 0.00025 -0.00228 -0.00309
F17 -0.00030 0.00109 -0.00367
F18 -0.00016 -0.00132 0.00119
F19 0.00059 -0.00099 -0.00050
F20 0.00008 0.00002 -0.00111
F21 0.00010 -0.00031 0.00058
F22 0.00014 -0.00028 -0.00199
F23 -0.00010 -0.00050 -0.00110
F24 0.00018 0.00015 -0.00056
F25 0.00027 0.00452 -0.00092
F26 0.00012 -0.00038 0.00121
F27 0.00010 0.00060 -0.00061
F28 0.00035 0.00167 0.00052
F29 -0.00025 0.00052 0.00075
F30 -0.00024 -0.00030 -0.00026
F31 0.00016 0.00085 -0.00055
F32 0.00004 -0.00153 0.00074
F33 0.00041 -0.00050 0.00074
F34 -0.00009 0.00042 -0.00030
F35 0.00025 -0.00025 -0.00025
F36 0.00006 0.00104 0.00061
K1 0.00034 0.00072 0.00471
K2 -0.00053 0.00074 -0.00002
Ca1 0.00108 -0.01308 0.01262
Ca2 -0.00021 0.00031 0.00556
Ca3 0.00002 0.00165 -0.00853
Ca4 0.00026 0.00149 0.00069
Ca5 0.00005 -0.01143 0.00951
Ca6 -0.00005 0.01227 0.01305
Ca7 -0.00078 -0.00046 0.00123
Ca8 -0.00003 -0.00079 0.00004
Ca9 0.00021 -0.00016 -0.00129
Ca10 -0.00027 -0.00309 0.00086
Ca11 -0.00010 -0.00011 0.00087
Ca12 -0.00005 0.00047 0.00048
Rb1 -0.00006 -0.00045 0.00010
Rb2 0.00032 -0.00110 -0.00014
Rb3 0.00369 0.01644 -0.05582
Rb4 0.00005 -0.00191 -0.00355
Rb5 -0.00030 0.00128 -0.00024
Rb6 -0.00029 -0.00017 -0.00040
Au1 0.00048 0.00241 0.00055
Au2 0.00017 -0.00074 -0.00013
Au3 -0.00026 -0.00135 0.00151
Au4 0.00003 -0.00128 -0.00097

Rb3 moved by 0.00000 -0.01500 0.00000
F1 -0.00234 -0.02432 0.00866
F2 -0.00070 -0.00287 -0.00057
F3 -0.00045 -0.01183 -0.00209
F4 -0.00006 0.00074 0.00030
F5 -0.00013 -0.00034 -0.00099
F6 -0.00020 -0.00374 0.00148
F7 -0.00026 0.00226 -0.00007
F8 -0.00006 0.00444 0.00066
F9 -0.00009 -0.00140 -0.00093
F10 -0.00154 -0.00902 0.00628
F11 0.00008 0.00238 0.00359
F12 0.00018 0.00063 -0.00179
F13 -0.00006 0.00513 -0.00195
F14 -0.00039 0.00295 0.00132
F15 -0.00105 -0.00686 -0.00052
F16 0.00025 -0.00030 0.00051
F17 -0.00022 -0.00899 -0.00227
F18 -0.00017 0.00224 0.00168
F19 0.00053 0.00070 -0.00005
F20 0.00007 0.00150 -0.00088
F21 0.00008 0.00126 0.00062
F22 0.00015 0.00084 -0.00172
F23 -0.00002 0.00155 -0.00061
F24 0.00018 0.00170 -0.00051
F25 0.00026 0.00176 -0.00233
F26 0.00011 0.00258 0.00096
F27 0.00010 0.00216 -0.00060
F28 0.00038 0.00343 0.00078
F29 -0.00024 0.00229 0.00031
F30 -0.00018 0.00182 -0.00009
F31 0.00017 0.00290 -0.00040
F32 -0.00001 0.00024 0.00176
F33 0.00015 0.00168 0.00108
F34 -0.00009 0.00185 -0.00016
F35 0.00025 0.00189 -0.00021
F36 0.00005 0.00265 -0.00087
K1 0.00053 0.00466 0.00010
K2 -0.00053 -0.00123 -0.00003
Ca1 0.00114 0.00081 0.01283
Ca2 -0.00024 0.00145 0.00117
Ca3 -0.00003 -0.01317 -0.00254
Ca4 0.00027 -0.00345 -0.00219
Ca5 0.00010 0.00219 0.01205
Ca6 0.00003 0.00751 -0.01169
Ca7 -0.00072 -0.00430 0.00104
Ca8 -0.00002 -0.00390 -0.00049
Ca9 0.00022 -0.00406 -0.00087
Ca10 -0.00027 -0.00451 0.00201
Ca11 -0.00011 -0.00335 0.00045
Ca12 -0.00008 -0.00298 0.00057
Rb1 -0.00006 -0.00172 -0.00024
Rb2 0.00030 -0.00160 0.00104
Rb3 0.00423 0.05974 -0.01684
Rb4 0.00008 -0.01014 -0.00136
Rb5 -0.00031 -0.00111 -0.00090
Rb6 -0.00027 -0.00191 -0.00051
Au1 0.00057 0.00431 -0.00143
Au2 0.00038 -0.00356 -0.00050
Au3 -0.00013 -0.00039 -0.00034
Au4 0.00025 -0.00318 -0.00170

Rb3 moved by 0.00000 0.01500 0.00000
F1 0.00208 0.02343 -0.00616
F2 -0.00048 0.00069 0.00184
F3 0.00010 0.01236 0.00330
F4 -0.00007 -0.00078 -0.00098
F5 -0.00014 -0.00109 -0.00002
F6 -0.00004 0.00286 -0.00258
F7 -0.00026 -0.00141 -0.00040
F8 0.00016 -0.00327 0.00087
F9 -0.00023 0.00286 0.00251
F10 0.00087 0.01247 -0.00769
F11 0.00011 -0.00200 -0.00382
F12 0.00027 -0.00071 0.00284
F13 -0.00010 -0.00340 0.00278
F14 -0.00015 -0.00018 0.00097
F15 0.00021 0.00564 -0.00079
F16 0.00026 0.00035 -0.00174
F17 -0.00027 0.00844 0.00279
F18 -0.00013 -0.00286 -0.00032
F19 0.00065 -0.00287 -0.00122
F20 0.00009 -0.00144 -0.00104
F21 0.00013 -0.00217 0.00045
F22 0.00015 -0.00146 0.00034
F23 -0.00007 -0.00038 -0.00092
F24 0.00018 -0.00146 -0.00031
F25 0.00027 -0.00092 0.00278
F26 0.00016 -0.00401 0.00006
F27 0.00010 -0.00057 -0.00021
F28 0.00031 -0.00002 0.00035
F29 -0.00026 -0.00225 0.00091
F30 -0.00027 -0.00192 -0.00095
F31 0.00015 -0.00145 -0.00118
F32 0.00054 0.00249 -0.00400
F33 0.00070 -0.00288 0.00022
F34 -0.00010 -0.00147 0.00035
F35 0.00024 -0.00239 -0.00029
F36 0.00008 -0.00269 0.00153
K1 0.00053 -0.00301 -0.00027
K2 -0.00053 0.00288 0.00021
Ca1 0.00043 -0.00214 -0.01563
Ca2 -0.00019 -0.00078 -0.00004
Ca3 0.00011 0.01122 0.00427
Ca4 0.00026 0.00205 0.00228
Ca5 0.00010 -0.00279 -0.01379
Ca6 0.00004 -0.00604 0.01102
Ca7 -0.00085 0.00307 0.00171
Ca8 -0.00003 0.00184 -0.00115
Ca9 0.00021 0.00474 -0.00026
Ca10 -0.00026 0.00311 -0.00206
Ca11 -0.00008 0.00269 0.00136
Ca12 -0.00003 0.00451 0.00008
Rb1 -0.00006 0.00099 -0.00044
Rb2 0.00031 0.00220 -0.00121
Rb3 -0.00356 -0.05941 0.01719
Rb4 0.00005 0.00926 0.00202
Rb5 -0.00030 0.00172 0.00104
Rb6 -0.00031 0.00156 -0.00052
Au1 -0.00054 -0.00632 0.00301
Au2 -0.00010 0.00256 0.00096
Au3 -0.00015 -0.00060 -0.00013
Au4 -0.00027 0.00112 0.00008

Au1 moved by -0.01500 0.00000 -0.00002
F1 -0.00015 -0.00073 0.00041
F2 -0.00044 -0.00203 0.00042
F3 -0.00019 -0.00007 0.00021
F4 -0.00006 0.00022 -0.00043
F5 -0.00013 -0.00030 -0.00050
F6 -0.00010 -0.00034 -0.00117
F7 -0.00026 0.00069 -0.00027
F8 0.00004 0.00088 0.00086
F9 -0.00027 0.00120 0.00062
F10 -0.00050 0.00148 0.00063
F11 0.00009 0.00024 -0.00014
F12 0.00021 0.00051 0.00075
F13 -0.00009 0.00092 0.00071
F14 -0.00029 0.00168 0.00123
F15 -0.02968 -0.02448 0.00981
F16 0.00025 0.00022 -0.00088
F17 -0.00025 -0.00076 -0.00012
F18 -0.00015 -0.00015 0.00062
F19 0.00058 -0.00086 -0.00059
F20 0.00008 0.00028 -0.00097
F21 0.00010 -0.00023 0.00049
F22 0.00016 -0.00045 -0.00084
F23 0.00003 -0.00010 -0.00022
F24 0.00018 0.00029 -0.00042
F25 0.00027 0.00002 -0.00012
F26 0.00005 -0.00019 0.00020
F27 0.00009 0.00099 -0.00023
F28 0.00035 0.00199 0.00066
F29 -0.00025 0.00023 0.00041
F30 -0.00022 0.00046 -0.00048
F31 0.00016 0.00109 -0.00080
F32 -0.02816 -0.02336 0.01220
F33 0.00038 -0.00024 0.00072
F34 -0.00009 0.00027 0.00010
F35 0.00025 0.00003 -0.00026
F36 0.00006 0.00013 -0.00010
K1 -0.00046 0.00158 0.00080
K2 -0.00053 0.00053 0.00009
Ca1 0.00032 -0.00219 -0.00295
Ca2 -0.00021 -0.00062 0.00105
Ca3 0.00004 -0.00117 0.00070
Ca4 0.00027 -0.00109 0.00022
Ca5 0.00010 0.00054 0.00000
Ca6 0.00003 0.00095 0.00037
Ca7 -0.00078 -0.00134 0.00123
Ca8 -0.00002 -0.00117 -0.00102
Ca9 0.00021 -0.00038 -0.00021
Ca10 -0.00026 -0.00064 0.00049
Ca11 -0.00010 -0.00075 0.00092
Ca12 -0.00005 0.00035 0.00043
Rb1 -0.00006 -0.00067 -0.00032
Rb2 0.00031 -0.00005 -0.00022
Rb3 0.00015 0.00039 0.00004
Rb4 -0.00036 0.00004 0.00103
Rb5 -0.00074 -0.00032 -0.00065
Rb6 -0.00029 -0.00043 -0.00055
Au1 0.06139 0.04837 -0.02243
Au2 0.00017 -0.00082 0.00016
Au3 -0.00119 0.00077 -0.00072
Au4 0.00004 -0.00140 -0.00097

Au1 moved by 0.01500 0.00000 0.00002
F1 -0.00002 0.00080 0.00151
F2 -0.00075 -0.00024 0.00093
F3 -0.00017 0.00031 0.00061
F4 -0.00007 -0.00026 -0.00025
F5 -0.00014 -0.00113 -0.00051
F6 -0.00015 -0.00056 0.00006
F7 -0.00026 0.00016 -0.00021
F8 0.00006 0.00030 0.00067
F9 -0.00003 0.00028 0.00095
F10 -0.00020 0.00188 -0.00173
F11 0.00009 0.00013 -0.00005
F12 0.00024 -0.00060 0.00030
F13 -0.00008 0.00069 0.00013
F14 -0.00024 0.00109 0.00106
F15 0.02846 0.02336 -0.01111
F16 0.00026 -0.00018 -0.00036
F17 -0.00024 0.00024 0.00062
F18 -0.00015 -0.00047 0.00075
F19 0.00060 -0.00130 -0.00069
F20 0.00008 -0.00021 -0.00095
F21 0.00011 -0.00067 0.00059
F22 0.00014 -0.00013 -0.00050
F23 -0.00012 0.00138 -0.00134
F24 0.00018 -0.00004 -0.00040
F25 0.00026 0.00082 0.00061
F26 0.00022 -0.00126 0.00082
F27 0.00010 0.00062 -0.00060
F28 0.00034 0.00142 0.00046
F29 -0.00025 -0.00018 0.00083
F30 -0.00024 -0.00057 -0.00057
F31 0.00016 0.00036 -0.00078
F32 0.02916 0.02608 -0.01441
F33 0.00047 -0.00096 0.00058
F34 -0.00010 0.00012 0.00010
F35 0.00025 -0.00053 -0.00023
F36 0.00007 -0.00018 0.00080
K1 0.00152 0.00015 -0.00099
K2 -0.00053 0.00112 0.00008
Ca1 0.00122 0.00094 0.00013
Ca2 -0.00022 0.00130 0.00010
Ca3 0.00004 -0.00089 0.00098
Ca4 0.00026 -0.00031 -0.00015
Ca5 0.00009 -0.00119 -0.00185
Ca6 0.00004 0.00062 -0.00103
Ca7 -0.00079 0.00012 0.00154
Ca8 -0.00002 -0.00094 -0.00062
Ca9 0.00022 0.00108 -0.00093
Ca10 -0.00027 -0.00077 -0.00061
Ca11 -0.00009 0.00009 0.00089
Ca12 -0.00005 0.00118 0.00021
Rb1 -0.00006 -0.00006 -0.00036
Rb2 0.00030 0.00064 0.00006
Rb3 0.00044 -0.00072 0.00101
Rb4 0.00048 -0.00080 -0.00037
Rb5 0.00013 0.00092 0.00086
Rb6 -0.00030 0.00008 -0.00048
Au1 -0.06141 -0.05051 0.02392
Au2 0.00012 -0.00018 0.00030
Au3 0.00091 -0.00176 0.00027
Au4 -0.00006 -0.00066 -0.00065

Au1 moved by 0.00035 0.00000 -0.01500
F1 -0.00005 0.00309 0.00263
F2 -0.00009 0.00506 -0.00279
F3 -0.00019 0.00045 0.00066
F4 -0.00007 -0.00081 -0.00010
F5 -0.00014 -0.00208 -0.00051
F6 -0.00021 -0.00070 0.00100
F7 -0.00026 -0.00047 -0.00015
F8 0.00009 -0.00049 0.00049
F9 -0.00035 -0.00169 0.00221
F10 -0.00013 0.00210 -0.00394
F11 0.00009 -0.00011 -0.00006
F12 0.00025 -0.00172 0.00009
F13 -0.00007 0.00021 -0.00057
F14 -0.00018 0.00037 0.00086
F15 0.01200 0.08386 -0.06358
F16 0.00026 -0.00062 0.00014
F17 -0.00023 0.00138 0.00114
F18 -0.00014 -0.00093 0.00084
F19 0.00061 -0.00185 -0.00080
F20 0.00009 -0.00079 -0.00095
F21 0.00011 -0.00118 0.00074
F22 0.00020 0.00102 0.00038
F23 -0.00015 -0.00049 -0.00307
F24 0.00018 -0.00039 -0.00042
F25 0.00026 0.00172 0.00162
F26 0.00015 -0.00255 0.00183
F27 0.00011 0.00005 -0.00127
F28 0.00032 0.00065 0.00018
F29 -0.00025 -0.00058 0.00145
F30 -0.00028 -0.00205 -0.00056
F31 0.00016 -0.00054 -0.00066
F32 0.01255 0.07681 -0.06503
F33 0.00058 -0.00187 0.00043
F34 -0.00010 0.00013 0.00001
F35 0.00024 -0.00119 -0.00021
F36 0.00008 -0.00050 0.00208
K1 0.00051 0.00121 -0.00644
K2 -0.00053 0.00184 0.00002
Ca1 0.00154 0.00405 0.00362
Ca2 -0.00023 0.00296 -0.00080
Ca3 0.00004 -0.00017 0.00135
Ca4 0.00026 0.00067 -0.00044
Ca5 0.00009 -0.00304 -0.00349
Ca6 0.00004 0.00033 -0.00188
Ca7 -0.00081 0.00210 0.00188
Ca8 -0.00003 -0.00086 0.00045
Ca9 0.00021 0.00275 -0.00208
Ca10 -0.00027 -0.00118 -0.00231
Ca11 -0.00009 0.00109 0.00088
Ca12 -0.00004 0.00206 -0.00007
Rb1 -0.00006 0.00067 -0.00039
Rb2 0.00030 0.00149 0.00032
Rb3 0.00006 -0.00241 0.00079
Rb4 -0.00028 -0.00091 -0.00537
Rb5 -0.00033 0.00300 0.00275
Rb6 -0.00030 0.00071 -0.00035
Au1 -0.02473 -0.16556 0.13385
Au2 0.00005 0.00064 0.00049
Au3 -0.00070 -0.00496 0.00341
Au4 -0.00017 0.00024 -0.00026

Au1 moved by -0.00035 0.00000 0.01500
F1 -0.00011 -0.00302 -0.00065
F2 -0.00109 -0.00728 0.00401
F3 -0.00017 -0.00021 0.00016
F4 -0.00006 0.00077 -0.00058
F5 -0.00013 0.00065 -0.00050
F6 -0.00003 -0.00019 -0.00212
F7 -0.00026 0.00133 -0.00033
F8 0.00001 0.00168 0.00105
F9 0.00005 0.00319 -0.00065
F10 -0.00056 0.00123 0.00282
F11 0.00009 0.00049 -0.00014
F12 0.00020 0.00163 0.00097
F13 -0.00009 0.00139 0.00141
F14 -0.00035 0.00240 0.00143
F15 -0.01229 -0.08138 0.06220
F16 0.00025 0.00066 -0.00137
F17 -0.00027 -0.00190 -0.00064
F18 -0.00016 0.00032 0.00052
F19 0.00057 -0.00032 -0.00047
F20 0.00007 0.00086 -0.00097
F21 0.00010 0.00028 0.00035
F22 0.00011 -0.00157 -0.00169
F23 0.00006 0.00174 0.00149
F24 0.00018 0.00065 -0.00040
F25 0.00027 -0.00089 -0.00111
F26 0.00012 0.00108 -0.00081
F27 0.00008 0.00156 0.00044
F28 0.00037 0.00276 0.00095
F29 -0.00026 0.00062 -0.00020
F30 -0.00018 0.00195 -0.00050
F31 0.00016 0.00198 -0.00092
F32 -0.01263 -0.07817 0.06379
F33 0.00027 0.00067 0.00087
F34 -0.00009 0.00027 0.00020
F35 0.00025 0.00069 -0.00028
F36 0.00005 0.00044 -0.00136
K1 0.00053 0.00056 0.00626
K2 -0.00054 -0.00019 0.00015
Ca1 0.00001 -0.00530 -0.00650
Ca2 -0.00020 -0.00230 0.00194
Ca3 0.00003 -0.00188 0.00033
Ca4 0.00027 -0.00208 0.00052
Ca5 0.00011 0.00242 0.00161
Ca6 0.00003 0.00123 0.00123
Ca7 -0.00076 -0.00332 0.00089
Ca8 -0.00002 -0.00127 -0.00209
Ca9 0.00022 -0.00204 0.00093
Ca10 -0.00026 -0.00023 0.00216
Ca11 -0.00010 -0.00176 0.00093
Ca12 -0.00006 -0.00054 0.00070
Rb1 -0.00006 -0.00140 -0.00028
Rb2 0.00032 -0.00089 -0.00048
Rb3 0.00054 0.00206 0.00030
Rb4 0.00042 0.00016 0.00603
Rb5 -0.00029 -0.00239 -0.00252
Rb6 -0.00028 -0.00107 -0.00068
Au1 0.02480 0.16413 -0.13297
Au2 0.00023 -0.00165 -0.00003
Au3 0.00041 0.00369 -0.00404
Au4 0.00015 -0.00231 -0.00136

Au1 moved by 0.00000 -0.01500 0.00000
F1 -0.00016 -0.00643 -0.00157
F2 -0.00077 -0.00737 -0.00093
F3 -0.00019 -0.00101 0.00015
F4 -0.00006 0.00175 -0.00089
F5 -0.00013 0.00235 -0.00062
F6 0.00002 -0.00027 -0.00402
F7 -0.00027 0.00253 -0.00042
F8 -0.00005 0.00327 0.00145
F9 0.00037 0.00594 -0.00252
F10 -0.00096 0.00082 0.00693
F11 0.00010 0.00072 0.00011
F12 0.00012 0.00408 0.00090
F13 -0.00010 0.00281 0.00304
F14 -0.00046 0.00376 0.00177
F15 -0.02259 -0.17971 0.06873
F16 0.00024 0.00129 -0.00235
F17 -0.00028 -0.00444 -0.00148
F18 -0.00017 0.00116 0.00043
F19 0.00054 0.00074 -0.00019
F20 0.00006 0.00200 -0.00100
F21 0.00009 0.00131 0.00032
F22 0.00013 -0.00042 -0.00086
F23 -0.00045 -0.00453 0.00307
F24 0.00018 0.00164 -0.00039
F25 0.00027 -0.00284 -0.00154
F26 0.00013 0.00279 -0.00179
F27 0.00007 0.00262 0.00077
F28 0.00040 0.00405 0.00122
F29 -0.00026 0.00165 -0.00064
F30 -0.00014 0.00386 -0.00048
F31 0.00017 0.00343 -0.00092
F32 -0.02587 -0.18692 0.08880
F33 0.00007 0.00227 0.00117
F34 -0.00009 0.00117 0.00029
F35 0.00025 0.00207 -0.00030
F36 0.00005 0.00091 -0.00229
K1 0.00026 0.00519 0.00985
K2 -0.00054 -0.00151 0.00012
Ca1 -0.00040 -0.01359 -0.00872
Ca2 -0.00019 -0.00537 0.00396
Ca3 0.00002 -0.00329 -0.00123
Ca4 0.00027 -0.00378 0.00100
Ca5 0.00011 0.00701 0.00292
Ca6 0.00001 0.00249 0.00301
Ca7 -0.00073 -0.00634 0.00062
Ca8 -0.00003 -0.00304 -0.00238
Ca9 0.00022 -0.00469 0.00177
Ca10 -0.00026 -0.00046 0.00257
Ca11 -0.00010 -0.00375 0.00089
Ca12 -0.00008 -0.00275 0.00082
Rb1 -0.00007 -0.00276 -0.00016
Rb2 0.00033 -0.00256 -0.00090
Rb3 0.00018 0.00514 -0.00296
Rb4 0.00032 0.00186 0.00856
Rb5 -0.00031 -0.00724 -0.00393
Rb6 -0.00027 -0.00232 -0.00077
Au1 0.04965 0.37571 -0.16333
Au2 0.00035 -0.00324 -0.00043
Au3 0.00063 0.00618 -0.00313
Au4 0.00036 -0.00395 -0.00207

Au1 moved by 0.00000 0.01500 0.00000
F1 0.00000 0.00649 0.00347
F2 -0.00040 0.00529 0.00218
F3 -0.00017 0.00125 0.00068
F4 -0.00007 -0.00181 0.00021
F5 -0.00014 -0.00379 -0.00039
F6 -0.00027 -0.00062 0.00293
F7 -0.00026 -0.00168 -0.00006
F8 0.00015 -0.00210 0.00007
F9 -0.00068 -0.00451 0.00411
F10 0.00027 0.00276 -0.00805
F11 0.00009 -0.00035 -0.00030
F12 0.00034 -0.00420 0.00015
F13 -0.00006 -0.00121 -0.00221
F14 -0.00007 -0.00100 0.00051
F15 0.02417 0.19150 -0.07740
F16 0.00027 -0.00125 0.00113
F17 -0.00022 0.00395 0.00197
F18 -0.00013 -0.00177 0.00094
F19 0.00065 -0.00291 -0.00109
F20 0.00010 -0.00194 -0.00092
F21 0.00013 -0.00222 0.00075
F22 0.00018 -0.00022 -0.00053
F23 0.00035 0.00557 -0.00455
F24 0.00018 -0.00141 -0.00043
F25 0.00025 0.00370 0.00199
F26 0.00014 -0.00423 0.00280
F27 0.00013 -0.00103 -0.00157
F28 0.00030 -0.00065 -0.00009
F29 -0.00025 -0.00162 0.00186
F30 -0.00032 -0.00395 -0.00057
F31 0.00015 -0.00198 -0.00067
F32 0.02406 0.17776 -0.08301
F33 0.00077 -0.00348 0.00013
F34 -0.00010 -0.00080 -0.00011
F35 0.00024 -0.00258 -0.00020
F36 0.00008 -0.00095 0.00295
K1 0.00079 -0.00354 -0.01009
K2 -0.00052 0.00316 0.00005
Ca1 0.00198 0.01245 0.00600
Ca2 -0.00025 0.00608 -0.00284
Ca3 0.00005 0.00124 0.00292
Ca4 0.00026 0.00239 -0.00094
Ca5 0.00008 -0.00771 -0.00468
Ca6 0.00006 -0.00095 -0.00369
Ca7 -0.00084 0.00512 0.00212
Ca8 -0.00002 0.00100 0.00074
Ca9 0.00020 0.00538 -0.00289
Ca10 -0.00027 -0.00093 -0.00261
Ca11 -0.00009 0.00310 0.00092
Ca12 -0.00002 0.00430 -0.00017
Rb1 -0.00006 0.00204 -0.00052
Rb2 0.00028 0.00317 0.00074
Rb3 0.00041 -0.00549 0.00400
Rb4 -0.00019 -0.00261 -0.00784
Rb5 -0.00030 0.00779 0.00406
Rb6 -0.00032 0.00198 -0.00026
Au1 -0.04975 -0.37890 0.16449
Au2 -0.00007 0.00225 0.00089
Au3 -0.00091 -0.00723 0.00244
Au4 -0.00038 0.00190 0.00046

Au2 moved by -0.01500 0.00000 -0.00002
F1 -0.00008 -0.00015 0.00098
F2 -0.00060 -0.00122 0.00068
F3 -0.00019 -0.00014 0.00056
F4 -0.00007 0.00028 -0.00029
F5 -0.00013 -0.00057 -0.00075
F6 -0.00013 -0.00052 -0.00050
F7 -0.00019 0.00119 -0.00056
F8 -0.02218 0.01531 0.00647
F9 -0.00016 0.00065 0.00068
F10 -0.00035 0.00146 -0.00060
F11 0.00010 0.00014 0.00028
F12 0.00024 -0.00024 0.00028
F13 -0.00052 0.00046 0.00034
F14 -0.00014 0.00211 0.00132
F15 -0.00045 -0.00081 -0.00064
F16 0.00025 0.00010 -0.00058
F17 -0.00025 -0.00044 0.00028
F18 0.00014 0.00042 0.00106
F19 -0.02138 0.01315 0.00629
F20 0.00006 0.00019 -0.00140
F21 0.00013 -0.00084 0.00042
F22 0.00015 -0.00048 -0.00072
F23 -0.00005 0.00037 -0.00075
F24 0.00018 -0.00001 -0.00056
F25 0.00026 0.00022 0.00023
F26 0.00013 -0.00094 0.00055
F27 0.00010 0.00069 -0.00040
F28 0.00034 0.00167 0.00058
F29 -0.00025 -0.00023 0.00061
F30 -0.00023 -0.00020 -0.00047
F31 0.00014 0.00047 -0.00067
F32 0.00025 0.00121 -0.00110
F33 0.00052 -0.00028 0.00102
F34 -0.00010 0.00000 0.00004
F35 -0.00003 -0.00036 -0.00046
F36 0.00006 -0.00020 0.00034
K1 0.00053 0.00097 -0.00008
K2 -0.00116 0.00098 -0.00029
Ca1 0.00079 -0.00017 -0.00109
Ca2 -0.00022 0.00025 0.00077
Ca3 0.00009 0.00009 -0.00016
Ca4 0.00007 -0.00149 -0.00042
Ca5 0.00010 -0.00003 -0.00094
Ca6 0.00003 0.00100 -0.00056
Ca7 -0.00078 -0.00041 0.00123
Ca8 -0.00002 -0.00072 -0.00073
Ca9 0.00021 0.00077 -0.00064
Ca10 -0.00026 -0.00033 0.00000
Ca11 0.00034 -0.00086 0.00233
Ca12 -0.00004 0.00125 0.00059
Rb1 -0.00007 -0.00077 -0.00016
Rb2 -0.00083 -0.00035 0.00015
Rb3 0.00030 0.00007 0.00049
Rb4 0.00006 -0.00016 0.00033
Rb5 -0.00031 0.00048 0.00004
Rb6 -0.00030 -0.00018 -0.00041
Au1 0.00004 -0.00081 0.00072
Au2 0.04699 -0.02994 -0.01213
Au3 -0.00012 -0.00028 -0.00027
Au4 -0.00106 -0.00182 -0.00135

Au2 moved by 0.01500 0.00000 0.00002
F1 -0.00008 0.00021 0.00094
F2 -0.00059 -0.00095 0.00060
F3 -0.00017 0.00037 0.00028
F4 -0.00006 -0.00031 -0.00038
F5 -0.00014 -0.00085 -0.00027
F6 -0.00012 -0.00037 -0.00060
F7 -0.00034 -0.00036 0.00008
F8 0.02199 -0.01402 -0.00485
F9 -0.00016 0.00079 0.00089
F10 -0.00034 0.00193 -0.00054
F11 0.00009 0.00024 -0.00044
F12 0.00021 0.00013 0.00075
F13 0.00036 0.00112 0.00049
F14 -0.00041 0.00077 0.00104
F15 -0.00040 -0.00040 -0.00066
F16 0.00026 -0.00005 -0.00064
F17 -0.00025 -0.00007 0.00022
F18 -0.00045 -0.00087 0.00025
F19 0.02284 -0.01544 -0.00750
F20 0.00010 -0.00012 -0.00048
F21 0.00009 -0.00004 0.00066
F22 0.00015 -0.00014 -0.00065
F23 -0.00004 0.00080 -0.00078
F24 0.00018 0.00025 -0.00025
F25 0.00026 0.00062 0.00024
F26 0.00013 -0.00052 0.00046
F27 0.00010 0.00090 -0.00040
F28 0.00035 0.00171 0.00056
F29 -0.00025 0.00027 0.00061
F30 -0.00023 0.00008 -0.00058
F31 0.00018 0.00096 -0.00093
F32 0.00028 0.00154 -0.00119
F33 0.00034 -0.00102 0.00023
F34 -0.00009 0.00037 0.00017
F35 0.00052 -0.00014 -0.00001
F36 0.00006 0.00014 0.00034
K1 0.00053 0.00069 -0.00009
K2 0.00010 0.00069 0.00053
Ca1 0.00077 -0.00104 -0.00164
Ca2 -0.00022 0.00043 0.00036
Ca3 -0.00001 -0.00207 0.00175
Ca4 0.00047 0.00006 0.00048
Ca5 0.00010 -0.00062 -0.00087
Ca6 0.00003 0.00055 -0.00012
Ca7 -0.00079 -0.00076 0.00153
Ca8 -0.00002 -0.00134 -0.00092
Ca9 0.00021 -0.00007 -0.00047
Ca10 -0.00027 -0.00106 -0.00009
Ca11 -0.00054 0.00024 -0.00065
Ca12 -0.00006 0.00027 0.00004
Rb1 -0.00006 0.00002 -0.00054
Rb2 0.00145 0.00086 -0.00031
Rb3 0.00029 -0.00041 0.00054
Rb4 0.00006 -0.00056 0.00034
Rb5 -0.00031 0.00014 0.00011
Rb6 -0.00029 -0.00016 -0.00065
Au1 -0.00001 -0.00123 0.00089
Au2 -0.04669 0.02883 0.01251
Au3 -0.00016 -0.00071 -0.00020
Au4 0.00104 -0.00028 -0.00021

Au2 moved by 0.00035 0.00000 -0.01500
F1 -0.00008 0.00053 0.00082
F2 -0.00059 -0.00081 0.00063
F3 -0.00019 0.00053 -0.00046
F4 -0.00006 -0.00092 0.00200
F5 -0.00017 -0.00062 0.00185
F6 -0.00012 -0.00054 -0.00042
F7 -0.00044 -0.00120 0.00171
F8 0.00720 -0.06917 -0.04784
F9 -0.00016 0.00099 0.00168
F10 -0.00036 0.00272 -0.00065
F11 0.00007 -0.00174 -0.00222
F12 0.00018 0.00141 0.00171
F13 -0.00015 0.00327 -0.00032
F14 0.00023 -0.00165 -0.00050
F15 -0.00034 0.00010 -0.00059
F16 0.00028 -0.00117 0.00032
F17 -0.00025 0.00001 0.00015
F18 -0.00026 0.00309 -0.00535
F19 0.00808 -0.07138 -0.05456
F20 0.00009 -0.00014 0.00257
F21 0.00016 0.00143 0.00083
F22 0.00016 0.00020 -0.00050
F23 -0.00003 0.00113 -0.00074
F24 0.00018 0.00069 0.00068
F25 0.00027 0.00094 0.00026
F26 0.00013 -0.00014 0.00022
F27 0.00009 0.00082 -0.00008
F28 0.00032 0.00085 0.00103
F29 -0.00025 0.00105 0.00044
F30 -0.00023 -0.00002 -0.00090
F31 0.00033 0.00143 -0.00194
F32 0.00030 0.00184 -0.00130
F33 0.00053 -0.00149 -0.00200
F34 -0.00009 0.00091 0.00055
F35 0.00025 0.00182 0.00179
F36 0.00006 0.00051 0.00029
K1 0.00054 0.00049 -0.00031
K2 -0.00063 -0.00108 0.00402
Ca1 0.00078 -0.00282 -0.00248
Ca2 -0.00022 0.00071 -0.00210
Ca3 -0.00017 -0.00225 0.01002
Ca4 0.00026 0.00369 -0.00372
Ca5 0.00010 -0.00098 -0.00080
Ca6 0.00003 0.00140 0.00013
Ca7 -0.00086 0.00040 0.00209
Ca8 -0.00002 -0.00183 -0.00168
Ca9 0.00021 -0.00099 0.00031
Ca10 -0.00027 -0.00187 -0.00023
Ca11 -0.00042 -0.00242 -0.01084
Ca12 -0.00006 -0.00198 -0.00102
Rb1 -0.00010 0.00041 -0.00315
Rb2 0.00002 -0.00269 -0.00691
Rb3 0.00028 -0.00090 0.00088
Rb4 0.00006 -0.00091 0.00042
Rb5 -0.00031 -0.00005 0.00019
Rb6 -0.00030 -0.00006 -0.00229
Au1 -0.00006 -0.00168 0.00107
Au2 -0.01334 0.13933 0.11453
Au3 -0.00018 -0.00103 -0.00020
Au4 -0.00049 0.00186 0.00287

Au2 moved by -0.00035 0.00000 0.01500
F1 -0.00009 -0.00048 0.00110
F2 -0.00060 -0.00137 0.00065
F3 -0.00017 -0.00029 0.00130
F4 -0.00007 0.00087 -0.00269
F5 -0.00010 -0.00080 -0.00289
F6 -0.00012 -0.00035 -0.00068
F7 -0.00008 0.00199 -0.00203
F8 -0.00689 0.06743 0.04972
F9 -0.00016 0.00046 -0.00011
F10 -0.00033 0.00067 -0.00048
F11 0.00012 0.00215 0.00207
F12 0.00028 -0.00153 -0.00069
F13 -0.00001 -0.00172 0.00116
F14 -0.00077 0.00457 0.00277
F15 -0.00051 -0.00132 -0.00071
F16 0.00023 0.00122 -0.00155
F17 -0.00025 -0.00051 0.00035
F18 -0.00003 -0.00392 0.00677
F19 -0.00724 0.07315 0.05428
F20 0.00008 0.00022 -0.00439
F21 0.00005 -0.00230 0.00024
F22 0.00015 -0.00082 -0.00087
F23 -0.00006 0.00004 -0.00079
F24 0.00018 -0.00045 -0.00147
F25 0.00026 -0.00010 0.00021
F26 0.00014 -0.00131 0.00079
F27 0.00010 0.00076 -0.00072
F28 0.00037 0.00251 0.00012
F29 -0.00025 -0.00100 0.00078
F30 -0.00022 -0.00011 -0.00016
F31 -0.00001 0.00001 0.00031
F32 0.00023 0.00091 -0.00098
F33 0.00033 0.00016 0.00320
F34 -0.00010 -0.00053 -0.00035
F35 0.00023 -0.00228 -0.00222
F36 0.00007 -0.00056 0.00039
K1 0.00052 0.00117 0.00014
K2 -0.00043 0.00266 -0.00371
Ca1 0.00079 0.00163 -0.00024
Ca2 -0.00021 -0.00004 0.00325
Ca3 0.00025 0.00027 -0.00855
Ca4 0.00027 -0.00506 0.00384
Ca5 0.00010 0.00033 -0.00102
Ca6 0.00003 0.00014 -0.00082
Ca7 -0.00071 -0.00153 0.00068
Ca8 -0.00002 -0.00022 0.00001
Ca9 0.00021 0.00169 -0.00140
Ca10 -0.00026 0.00048 0.00014
Ca11 0.00023 0.00180 0.01244
Ca12 -0.00004 0.00347 0.00163
Rb1 -0.00003 -0.00116 0.00242
Rb2 0.00058 0.00316 0.00680
Rb3 0.00030 0.00056 0.00015
Rb4 0.00006 0.00020 0.00026
Rb5 -0.00031 0.00067 -0.00003
Rb6 -0.00028 -0.00028 0.00119
Au1 0.00009 -0.00036 0.00055
Au2 0.01375 -0.14122 -0.11531
Au3 -0.00010 0.00003 -0.00027
Au4 0.00046 -0.00375 -0.00459

Au2 moved by 0.00000 -0.01500 0.00000
F1 -0.00006 0.00243 0.00078
F2 -0.00054 0.00071 0.00011
F3 -0.00018 0.00334 -0.00104
F4 -0.00008 -0.00385 -0.00241
F5 -0.00021 -0.00263 0.00185
F6 -0.00009 0.00073 -0.00140
F7 -0.00043 -0.01004 0.00184
F8 0.01598 -0.19346 -0.06395
F9 -0.00017 0.00164 0.00178
F10 -0.00038 0.00456 -0.00003
F11 0.00009 0.00225 -0.00430
F12 0.00016 0.00170 0.00300
F13 -0.00016 0.00636 0.00239
F14 0.00029 -0.00633 0.00010
F15 -0.00011 0.00202 -0.00082
F16 0.00025 -0.00034 -0.00165
F17 -0.00026 0.00236 -0.00007
F18 0.00037 -0.01272 0.00046
F19 0.01546 -0.16636 -0.07212
F20 0.00009 -0.00245 0.00340
F21 0.00007 0.00369 0.00211
F22 0.00017 0.00187 -0.00028
F23 0.00005 0.00349 -0.00099
F24 0.00018 0.00176 0.00125
F25 0.00027 0.00302 0.00033
F26 0.00012 0.00203 -0.00004
F27 0.00010 0.00234 -0.00060
F28 0.00041 0.00258 0.00017
F29 -0.00024 0.00313 0.00071
F30 -0.00019 0.00198 -0.00111
F31 0.00046 0.00413 -0.00213
F32 0.00044 0.00357 -0.00173
F33 0.00099 -0.00401 -0.00347
F34 -0.00008 0.00253 0.00080
F35 0.00007 0.00163 0.00458
F36 0.00005 0.00218 0.00037
K1 0.00053 -0.00106 -0.00002
K2 -0.00090 -0.00797 0.00429
Ca1 0.00071 -0.00553 -0.00492
Ca2 -0.00019 0.00130 -0.00075
Ca3 -0.00011 -0.01820 0.00889
Ca4 0.00029 0.00788 0.00882
Ca5 0.00011 -0.00430 -0.00044
Ca6 0.00004 -0.00296 0.00254
Ca7 -0.00081 -0.00354 0.00322
Ca8 -0.00001 -0.00512 -0.00175
Ca9 0.00021 -0.00506 0.00012
Ca10 -0.00028 -0.00537 -0.00060
Ca11 -0.00071 0.00806 -0.01839
Ca12 -0.00007 -0.00521 -0.00278
Rb1 -0.00005 0.00501 -0.00131
Rb2 0.00012 0.00393 -0.01010
Rb3 0.00026 -0.00324 0.00075
Rb4 0.00007 -0.00295 0.00034
Rb5 -0.00033 -0.00199 0.00055
Rb6 -0.00028 -0.00008 -0.00134
Au1 -0.00031 -0.00377 0.00194
Au2 -0.02955 0.38199 0.13940
Au3 -0.00036 -0.00338 0.00030
Au4 -0.00128 0.00572 0.00334

Au2 moved by 0.00000 0.01500 0.00000
F1 -0.00010 -0.00236 0.00114
F2 -0.00065 -0.00287 0.00117
F3 -0.00018 -0.00308 0.00186
F4 -0.00005 0.00380 0.00173
F5 -0.00006 0.00118 -0.00285
F6 -0.00016 -0.00162 0.00030
F7 -0.00009 0.01089 -0.00234
F8 -0.01439 0.18073 0.05895
F9 -0.00015 -0.00020 -0.00019
F10 -0.00032 -0.00114 -0.00110
F11 0.00010 -0.00187 0.00408
F12 0.00029 -0.00180 -0.00194
F13 0.00000 -0.00473 -0.00153
F14 -0.00082 0.00902 0.00215
F15 -0.00073 -0.00322 -0.00048
F16 0.00025 0.00037 0.00042
F17 -0.00024 -0.00286 0.00056
F18 -0.00064 0.01159 0.00150
F19 -0.01561 0.17530 0.07828
F20 0.00007 0.00251 -0.00537
F21 0.00014 -0.00460 -0.00104
F22 0.00013 -0.00248 -0.00108
F23 -0.00014 -0.00230 -0.00054
F24 0.00018 -0.00151 -0.00209
F25 0.00026 -0.00216 0.00015
F26 0.00014 -0.00347 0.00105
F27 0.00010 -0.00073 -0.00022
F28 0.00029 0.00085 0.00096
F29 -0.00026 -0.00309 0.00052
F30 -0.00027 -0.00207 0.00007
F31 -0.00015 -0.00268 0.00057
F32 0.00009 -0.00080 -0.00056
F33 -0.00016 0.00293 0.00482
F34 -0.00010 -0.00215 -0.00061
F35 0.00042 -0.00216 -0.00510
F36 0.00007 -0.00222 0.00030
K1 0.00053 0.00271 -0.00016
K2 -0.00015 0.00971 -0.00416
Ca1 0.00085 0.00429 0.00215
Ca2 -0.00024 -0.00060 0.00187
Ca3 0.00019 0.01596 -0.00718
Ca4 0.00024 -0.00926 -0.00872
Ca5 0.00009 0.00363 -0.00136
Ca6 0.00002 0.00450 -0.00320
Ca7 -0.00076 0.00227 -0.00048
Ca8 -0.00004 0.00303 0.00012
Ca9 0.00022 0.00575 -0.00126
Ca10 -0.00025 0.00397 0.00052
Ca11 0.00052 -0.00871 0.02031
Ca12 -0.00003 0.00676 0.00344
Rb1 -0.00007 -0.00572 0.00066
Rb2 0.00049 -0.00331 0.00987
Rb3 0.00033 0.00288 0.00028
Rb4 0.00006 0.00222 0.00033
Rb5 -0.00029 0.00258 -0.00039
Rb6 -0.00031 -0.00028 0.00034
Au1 0.00033 0.00172 -0.00032
Au2 0.02964 -0.37975 -0.14018
Au3 0.00008 0.00237 -0.00076
Au4 0.00126 -0.00769 -0.00525
```

### The stretched cell

Its vectors, as rows in Å, are:

```
 -3.5454    0.0000   -0.0045
  0.2823    0.0000  -12.2310
  0.0000  -22.4814    0.0000
```

It returned this stress in GPa, positive in tension:

```
 0.6202   0.0000  -0.0005
 0.0000   0.6189   0.0000
-0.0005   0.0000   0.6205
```

So its pressure is -0.6193 GPa from the relaxed cell's -0.0006, at a volume +1.20% from it. The largest force left on an atom is 1.7 meV/Å. Its displaced cells returned these forces in eV/Å, with the shifts in Å:

```
at rest
F1 -0.00008 0.00003 0.00088
F2 -0.00050 -0.00088 0.00064
F3 -0.00017 0.00009 0.00038
F4 -0.00005 0.00007 -0.00026
F5 -0.00013 -0.00071 -0.00050
F6 -0.00009 -0.00047 -0.00041
F7 -0.00025 0.00045 -0.00027
F8 0.00007 0.00044 0.00057
F9 -0.00012 0.00073 0.00068
F10 -0.00033 0.00159 -0.00047
F11 0.00010 0.00020 -0.00006
F12 0.00023 0.00000 0.00061
F13 -0.00009 0.00079 0.00033
F14 -0.00020 0.00122 0.00096
F15 -0.00023 -0.00058 -0.00071
F16 0.00023 0.00003 -0.00054
F17 -0.00023 -0.00033 0.00026
F18 -0.00016 -0.00028 0.00064
F19 0.00050 -0.00088 -0.00064
F20 0.00008 0.00003 -0.00088
F21 0.00009 -0.00047 0.00041
F22 0.00016 -0.00028 -0.00064
F23 -0.00007 0.00044 -0.00057
F24 0.00017 0.00009 -0.00038
F25 0.00025 0.00045 0.00027
F26 0.00013 -0.00071 0.00050
F27 0.00009 0.00079 -0.00033
F28 0.00033 0.00159 0.00047
F29 -0.00023 0.00003 0.00054
F30 -0.00023 0.00000 -0.00061
F31 0.00012 0.00073 -0.00068
F32 0.00020 0.00122 -0.00096
F33 0.00023 -0.00058 0.00071
F34 -0.00010 0.00020 0.00006
F35 0.00023 -0.00033 -0.00026
F36 0.00005 0.00007 0.00026
K1 0.00061 0.00076 -0.00003
K2 -0.00061 0.00076 0.00003
Ca1 0.00072 -0.00062 -0.00127
Ca2 -0.00021 0.00030 0.00046
Ca3 0.00002 -0.00098 0.00078
Ca4 0.00026 -0.00084 0.00004
Ca5 0.00008 -0.00035 -0.00083
Ca6 0.00003 0.00090 -0.00031
Ca7 -0.00072 -0.00062 0.00127
Ca8 -0.00002 -0.00098 -0.00078
Ca9 0.00021 0.00030 -0.00046
Ca10 -0.00026 -0.00084 -0.00004
Ca11 -0.00008 -0.00035 0.00083
Ca12 -0.00003 0.00090 0.00031
Rb1 -0.00005 -0.00028 -0.00030
Rb2 0.00026 0.00031 -0.00002
Rb3 0.00024 -0.00015 0.00044
Rb4 0.00005 -0.00028 0.00030
Rb5 -0.00026 0.00031 0.00002
Rb6 -0.00024 -0.00015 -0.00044
Au1 -0.00007 -0.00102 0.00076
Au2 0.00009 -0.00044 0.00016
Au3 -0.00009 -0.00044 -0.00016
Au4 0.00007 -0.00102 -0.00076

F1 moved by -0.01500 0.00000 -0.00002
F1 0.03718 0.00435 0.00141
F2 -0.00082 -0.00086 0.00073
F3 -0.00031 0.00011 0.00032
F4 -0.00005 0.00006 -0.00026
F5 -0.00013 -0.00073 -0.00050
F6 -0.00012 -0.00048 -0.00042
F7 -0.00025 0.00043 -0.00027
F8 0.00007 0.00041 0.00057
F9 -0.00012 0.00073 0.00069
F10 -0.00111 0.00157 -0.00032
F11 0.00010 0.00018 -0.00007
F12 0.00023 -0.00002 0.00062
F13 -0.00004 0.00075 0.00034
F14 -0.00020 0.00121 0.00095
F15 -0.00020 -0.00055 -0.00069
F16 0.00022 0.00002 -0.00056
F17 -0.00322 -0.00026 0.00041
F18 -0.00016 -0.00030 0.00064
F19 0.00050 -0.00090 -0.00064
F20 0.00008 0.00002 -0.00088
F21 0.00009 -0.00049 0.00041
F22 0.00015 -0.00026 -0.00062
F23 -0.00006 0.00047 -0.00059
F24 0.00015 0.00008 -0.00040
F25 -0.00267 0.00043 0.00042
F26 0.00051 -0.00087 0.00048
F27 0.00009 0.00079 -0.00034
F28 0.00033 0.00157 0.00046
F29 -0.00025 0.00002 0.00056
F30 -0.00023 -0.00002 -0.00063
F31 0.00012 0.00069 -0.00069
F32 0.00011 0.00134 -0.00108
F33 0.00025 -0.00061 0.00072
F34 -0.00010 0.00020 0.00007
F35 0.00023 -0.00035 -0.00026
F36 -0.00004 0.00009 0.00033
K1 0.00061 0.00076 -0.00001
K2 -0.00059 0.00079 0.00005
Ca1 0.00071 -0.00060 -0.00133
Ca2 -0.00023 0.00032 0.00044
Ca3 0.00005 -0.00092 0.00080
Ca4 0.00026 -0.00081 0.00005
Ca5 -0.00200 -0.00034 -0.00152
Ca6 0.00008 0.00090 -0.00028
Ca7 -0.00072 -0.00058 0.00129
Ca8 -0.00002 -0.00098 -0.00078
Ca9 0.00021 0.00039 -0.00051
Ca10 -0.00021 -0.00087 -0.00012
Ca11 -0.00008 -0.00032 0.00083
Ca12 -0.00005 0.00094 0.00028
Rb1 -0.00006 -0.00027 -0.00031
Rb2 0.00026 0.00033 -0.00002
Rb3 -0.01365 -0.00226 0.00121
Rb4 -0.01434 -0.00250 -0.00074
Rb5 -0.00028 0.00031 0.00009
Rb6 -0.00025 -0.00014 -0.00044
Au1 -0.00013 -0.00111 0.00079
Au2 0.00009 -0.00041 0.00017
Au3 -0.00011 -0.00048 -0.00014
Au4 0.00007 -0.00099 -0.00075

F1 moved by 0.01500 0.00000 0.00002
F1 -0.03734 -0.00438 0.00145
F2 -0.00018 -0.00088 0.00045
F3 -0.00005 0.00005 0.00044
F4 -0.00005 0.00008 -0.00026
F5 -0.00013 -0.00070 -0.00051
F6 -0.00006 -0.00049 -0.00040
F7 -0.00025 0.00047 -0.00027
F8 0.00007 0.00047 0.00057
F9 -0.00012 0.00072 0.00066
F10 0.00045 0.00161 -0.00065
F11 0.00009 0.00020 -0.00004
F12 0.00024 0.00002 0.00059
F13 -0.00014 0.00086 0.00033
F14 -0.00021 0.00124 0.00096
F15 -0.00023 -0.00063 -0.00071
F16 0.00022 0.00004 -0.00056
F17 0.00276 -0.00038 0.00023
F18 -0.00016 -0.00026 0.00065
F19 0.00050 -0.00086 -0.00064
F20 0.00008 0.00005 -0.00088
F21 0.00009 -0.00046 0.00040
F22 0.00018 -0.00029 -0.00066
F23 -0.00007 0.00042 -0.00055
F24 0.00015 0.00010 -0.00040
F25 0.00316 0.00043 0.00023
F26 -0.00025 -0.00061 0.00052
F27 0.00009 0.00080 -0.00033
F28 0.00033 0.00161 0.00048
F29 -0.00024 0.00006 0.00051
F30 -0.00024 0.00002 -0.00059
F31 0.00012 0.00076 -0.00067
F32 0.00030 0.00113 -0.00084
F33 0.00025 -0.00056 0.00074
F34 -0.00010 0.00021 0.00006
F35 0.00023 -0.00031 -0.00026
F36 0.00014 0.00008 0.00021
K1 0.00064 0.00079 -0.00001
K2 -0.00059 0.00074 0.00005
Ca1 0.00074 -0.00064 -0.00116
Ca2 -0.00023 0.00029 0.00046
Ca3 -0.00001 -0.00105 0.00074
Ca4 0.00026 -0.00087 0.00003
Ca5 0.00217 -0.00032 -0.00060
Ca6 -0.00005 0.00092 -0.00038
Ca7 -0.00072 -0.00066 0.00125
Ca8 -0.00002 -0.00098 -0.00078
Ca9 0.00019 0.00023 -0.00047
Ca10 -0.00030 -0.00084 0.00003
Ca11 -0.00008 -0.00038 0.00082
Ca12 -0.00005 0.00087 0.00031
Rb1 -0.00006 -0.00030 -0.00031
Rb2 0.00026 0.00029 -0.00001
Rb3 0.01415 0.00286 -0.00070
Rb4 0.01443 0.00114 0.00094
Rb5 -0.00024 0.00031 -0.00002
Rb6 -0.00025 -0.00017 -0.00044
Au1 -0.00001 -0.00092 0.00072
Au2 0.00009 -0.00047 0.00015
Au3 -0.00007 -0.00044 -0.00016
Au4 0.00008 -0.00104 -0.00077

F1 moved by 0.00035 0.00000 -0.01500
F1 -0.00112 -0.00512 0.10390
F2 -0.00098 0.00245 -0.01263
F3 -0.00014 -0.00083 0.00543
F4 -0.00006 -0.00024 -0.00032
F5 -0.00013 -0.00090 -0.00103
F6 -0.00004 -0.00311 -0.00160
F7 -0.00025 0.00033 -0.00021
F8 0.00006 0.00079 0.00073
F9 0.00002 0.00046 -0.00123
F10 -0.00028 0.00385 -0.00318
F11 0.00010 -0.00052 0.00128
F12 0.00020 0.00089 -0.00038
F13 -0.00009 0.00231 0.00087
F14 -0.00021 0.00129 0.00086
F15 0.00006 0.00080 -0.00322
F16 0.00021 -0.00134 -0.00107
F17 -0.00002 -0.01144 -0.00347
F18 -0.00016 -0.00034 0.00103
F19 0.00049 -0.00082 -0.00053
F20 0.00008 0.00004 -0.00091
F21 0.00008 -0.00042 0.00073
F22 0.00016 0.00136 -0.00166
F23 -0.00004 0.00112 -0.00200
F24 0.00015 0.00044 -0.00038
F25 0.00039 0.01240 -0.00111
F26 0.00019 -0.00379 0.00068
F27 0.00010 0.00093 -0.00112
F28 0.00032 0.00150 0.00018
F29 -0.00023 0.00062 0.00176
F30 -0.00025 -0.00064 -0.00095
F31 0.00011 0.00025 -0.00057
F32 0.00051 0.00113 -0.00451
F33 0.00026 -0.00069 0.00072
F34 -0.00010 0.00118 -0.00014
F35 0.00023 -0.00023 -0.00020
F36 0.00005 0.00056 0.00489
K1 0.00043 0.00220 0.00439
K2 -0.00058 0.00083 -0.00009
Ca1 0.00073 -0.00307 0.00207
Ca2 -0.00023 0.00125 0.00236
Ca3 0.00001 -0.00208 -0.00148
Ca4 0.00025 -0.00012 -0.00042
Ca5 0.00091 0.00407 -0.07161
Ca6 -0.00004 0.00872 -0.00278
Ca7 -0.00072 -0.00007 0.00192
Ca8 -0.00002 -0.00222 0.00052
Ca9 0.00018 0.00170 -0.00215
Ca10 -0.00028 -0.00759 -0.00305
Ca11 -0.00008 -0.00036 0.00068
Ca12 -0.00005 0.00032 -0.00022
Rb1 -0.00005 -0.00021 -0.00015
Rb2 0.00026 -0.00006 0.00019
Rb3 0.00155 0.00584 -0.00817
Rb4 -0.00056 -0.00478 -0.00920
Rb5 -0.00025 0.00147 0.00220
Rb6 -0.00025 -0.00024 -0.00029
Au1 -0.00063 -0.00353 0.00223
Au2 0.00010 -0.00062 0.00002
Au3 -0.00050 -0.00476 0.00312
Au4 0.00006 -0.00098 -0.00075

F1 moved by -0.00035 0.00000 0.01500
F1 0.00091 0.00578 -0.10915
F2 0.00001 -0.00423 0.01415
F3 -0.00022 0.00097 -0.00475
F4 -0.00005 0.00039 -0.00021
F5 -0.00013 -0.00052 0.00002
F6 -0.00015 0.00220 0.00077
F7 -0.00025 0.00057 -0.00033
F8 0.00008 0.00008 0.00041
F9 -0.00026 0.00102 0.00261
F10 -0.00039 -0.00068 0.00231
F11 0.00009 0.00090 -0.00141
F12 0.00027 -0.00089 0.00160
F13 -0.00009 -0.00074 -0.00020
F14 -0.00020 0.00116 0.00105
F15 -0.00048 -0.00194 0.00185
F16 0.00022 0.00142 -0.00005
F17 -0.00045 0.01096 0.00393
F18 -0.00016 -0.00023 0.00025
F19 0.00050 -0.00094 -0.00076
F20 0.00008 0.00002 -0.00085
F21 0.00010 -0.00053 0.00008
F22 0.00017 -0.00195 0.00036
F23 -0.00009 -0.00028 0.00088
F24 0.00015 -0.00027 -0.00042
F25 0.00010 -0.01165 0.00153
F26 0.00007 0.00241 0.00034
F27 0.00009 0.00064 0.00046
F28 0.00034 0.00168 0.00076
F29 -0.00026 -0.00055 -0.00071
F30 -0.00022 0.00063 -0.00025
F31 0.00013 0.00121 -0.00078
F32 -0.00011 0.00127 0.00264
F33 0.00023 -0.00048 0.00075
F34 -0.00010 -0.00078 0.00026
F35 0.00023 -0.00044 -0.00033
F36 0.00005 -0.00038 -0.00443
K1 0.00082 -0.00072 -0.00444
K2 -0.00060 0.00070 0.00020
Ca1 0.00072 0.00184 -0.00466
Ca2 -0.00022 -0.00067 -0.00147
Ca3 0.00003 0.00016 0.00304
Ca4 0.00026 -0.00156 0.00051
Ca5 -0.00073 -0.00534 0.07686
Ca6 0.00007 -0.00698 0.00221
Ca7 -0.00073 -0.00116 0.00061
Ca8 -0.00002 0.00029 -0.00207
Ca9 0.00021 -0.00112 0.00119
Ca10 -0.00024 0.00594 0.00305
Ca11 -0.00008 -0.00034 0.00098
Ca12 -0.00005 0.00150 0.00082
Rb1 -0.00006 -0.00035 -0.00047
Rb2 0.00026 0.00069 -0.00024
Rb3 -0.00104 -0.00597 0.00908
Rb4 0.00067 0.00400 0.00981
Rb5 -0.00026 -0.00084 -0.00218
Rb6 -0.00025 -0.00007 -0.00060
Au1 0.00049 0.00151 -0.00071
Au2 0.00007 -0.00026 0.00030
Au3 0.00033 0.00397 -0.00347
Au4 0.00008 -0.00105 -0.00077

F1 moved by 0.00000 -0.01500 0.00000
F1 0.00428 0.05715 -0.00376
F2 -0.00037 0.00152 0.00083
F3 -0.00015 -0.00464 -0.00312
F4 -0.00006 -0.00104 -0.00059
F5 -0.00013 -0.00171 -0.00055
F6 -0.00002 0.00016 -0.00270
F7 -0.00025 -0.00129 -0.00028
F8 0.00014 -0.00216 0.00058
F9 -0.00013 0.00133 0.00118
F10 -0.00051 0.00005 0.00587
F11 0.00010 -0.00210 -0.00078
F12 0.00027 -0.00120 0.00155
F13 -0.00009 -0.00160 0.00124
F14 -0.00008 -0.00021 0.00064
F15 0.00019 0.00324 -0.00093
F16 0.00022 -0.00115 -0.00144
F17 -0.00023 0.00495 -0.00677
F18 -0.00014 -0.00222 0.00042
F19 0.00054 -0.00241 -0.00107
F20 0.00009 -0.00131 -0.00089
F21 0.00011 -0.00215 0.00049
F22 0.00019 -0.00040 0.00198
F23 -0.00001 0.00167 -0.00100
F24 0.00015 -0.00113 -0.00007
F25 0.00024 0.00337 0.00781
F26 0.00020 -0.00500 -0.00083
F27 0.00009 0.00009 -0.00027
F28 0.00030 0.00021 0.00015
F29 -0.00025 -0.00248 0.00123
F30 -0.00027 -0.00142 -0.00159
F31 0.00010 -0.00149 -0.00135
F32 0.00066 0.00584 -0.00662
F33 0.00049 -0.00257 0.00027
F34 -0.00011 -0.00105 0.00086
F35 0.00023 -0.00227 -0.00020
F36 0.00005 -0.00463 0.00313
K1 0.00060 -0.00164 0.00084
K2 -0.00059 0.00264 0.00017
Ca1 0.00053 0.00010 -0.00651
Ca2 -0.00021 0.00128 0.00081
Ca3 0.00003 0.00484 0.00032
Ca4 0.00025 0.00222 0.00087
Ca5 0.00000 -0.01971 0.00299
Ca6 0.00001 0.00289 0.00575
Ca7 -0.00078 0.00235 0.00220
Ca8 -0.00001 0.00028 -0.00185
Ca9 0.00019 0.00562 0.00036
Ca10 -0.00027 0.00278 -0.00556
Ca11 -0.00007 0.00241 0.00098
Ca12 -0.00002 0.00435 -0.00053
Rb1 -0.00005 0.00114 -0.00030
Rb2 0.00026 0.00186 -0.00029
Rb3 -0.00208 -0.02108 0.00501
Rb4 -0.00180 -0.01887 -0.00534
Rb5 -0.00027 0.00055 0.00246
Rb6 -0.00026 0.00130 -0.00046
Au1 -0.00085 -0.00726 0.00376
Au2 -0.00008 0.00191 0.00069
Au3 -0.00023 -0.00287 0.00005
Au4 -0.00018 0.00091 0.00007

F1 moved by 0.00000 0.01500 0.00000
F1 -0.00446 -0.05731 0.00693
F2 -0.00063 -0.00326 0.00036
F3 -0.00021 0.00485 0.00389
F4 -0.00005 0.00119 0.00007
F5 -0.00013 0.00029 -0.00047
F6 -0.00017 -0.00113 0.00189
F7 -0.00025 0.00220 -0.00026
F8 0.00000 0.00304 0.00056
F9 -0.00011 0.00012 0.00017
F10 -0.00015 0.00313 -0.00686
F11 0.00009 0.00249 0.00067
F12 0.00020 0.00121 -0.00035
F13 -0.00009 0.00320 -0.00058
F14 -0.00032 0.00265 0.00127
F15 -0.00061 -0.00443 -0.00047
F16 0.00021 0.00121 0.00033
F17 -0.00023 -0.00572 0.00731
F18 -0.00018 0.00166 0.00087
F19 0.00046 0.00066 -0.00021
F20 0.00006 0.00138 -0.00087
F21 0.00007 0.00120 0.00033
F22 0.00013 -0.00015 -0.00325
F23 -0.00012 -0.00078 -0.00014
F24 0.00015 0.00131 -0.00073
F25 0.00025 -0.00237 -0.00722
F26 0.00006 0.00357 0.00183
F27 0.00009 0.00150 -0.00040
F28 0.00036 0.00296 0.00078
F29 -0.00024 0.00255 -0.00016
F30 -0.00020 0.00142 0.00038
F31 0.00014 0.00294 -0.00002
F32 -0.00026 -0.00337 0.00468
F33 0.00000 0.00141 0.00120
F34 -0.00009 0.00147 -0.00073
F35 0.00024 0.00161 -0.00033
F36 0.00005 0.00475 -0.00259
K1 0.00066 0.00319 -0.00085
K2 -0.00059 -0.00111 -0.00007
Ca1 0.00092 -0.00134 0.00402
Ca2 -0.00024 -0.00067 0.00010
Ca3 0.00000 -0.00682 0.00123
Ca4 0.00026 -0.00390 -0.00080
Ca5 0.00016 0.01911 -0.00504
Ca6 0.00002 -0.00105 -0.00645
Ca7 -0.00067 -0.00360 0.00035
Ca8 -0.00003 -0.00226 0.00029
Ca9 0.00021 -0.00500 -0.00132
Ca10 -0.00024 -0.00449 0.00543
Ca11 -0.00009 -0.00311 0.00067
Ca12 -0.00007 -0.00254 0.00112
Rb1 -0.00006 -0.00170 -0.00031
Rb2 0.00027 -0.00124 0.00026
Rb3 0.00268 0.02167 -0.00462
Rb4 0.00182 0.01752 0.00545
Rb5 -0.00024 0.00006 -0.00240
Rb6 -0.00023 -0.00161 -0.00043
Au1 0.00070 0.00523 -0.00223
Au2 0.00026 -0.00280 -0.00036
Au3 0.00005 0.00195 -0.00036
Au4 0.00032 -0.00294 -0.00159

F2 moved by -0.01500 0.00000 -0.00002
F1 -0.00039 0.00016 0.00038
F2 0.03257 0.00939 -0.00432
F3 -0.00020 0.00005 0.00049
F4 -0.00005 0.00003 -0.00027
F5 -0.00013 -0.00074 -0.00053
F6 -0.00009 -0.00068 -0.00027
F7 -0.00025 0.00040 -0.00027
F8 0.00007 0.00040 0.00057
F9 0.00002 0.00097 0.00073
F10 -0.00033 0.00164 -0.00048
F11 0.00009 0.00013 -0.00002
F12 0.00024 -0.00001 0.00059
F13 -0.00009 0.00079 0.00036
F14 -0.00020 0.00119 0.00095
F15 -0.00025 -0.00043 -0.00098
F16 0.00022 -0.00006 -0.00059
F17 -0.00247 -0.00105 0.00168
F18 -0.00016 -0.00032 0.00066
F19 0.00050 -0.00091 -0.00065
F20 0.00008 0.00000 -0.00089
F21 0.00009 -0.00049 0.00040
F22 0.00035 -0.00046 -0.00088
F23 0.01022 0.00044 -0.00021
F24 0.00015 0.00004 -0.00042
F25 -0.00069 0.00101 0.00112
F26 0.00013 -0.00072 0.00054
F27 0.00019 0.00075 -0.00033
F28 0.00033 0.00155 0.00047
F29 -0.00024 0.00004 0.00053
F30 -0.00024 -0.00004 -0.00058
F31 0.00012 0.00070 -0.00067
F32 0.00023 0.00120 -0.00089
F33 0.00025 -0.00063 0.00073
F34 -0.00010 0.00017 0.00002
F35 0.00023 -0.00037 -0.00027
F36 0.00004 0.00013 0.00027
K1 -0.01700 0.00416 0.00135
K2 -0.00059 0.00080 0.00005
Ca1 0.00072 -0.00063 -0.00123
Ca2 -0.00022 0.00041 0.00055
Ca3 0.00002 -0.00092 0.00070
Ca4 0.00026 -0.00074 0.00003
Ca5 -0.00061 -0.00079 -0.00547
Ca6 0.00006 0.00119 -0.00045
Ca7 -0.00072 -0.00054 0.00124
Ca8 0.00004 -0.00083 -0.00070
Ca9 0.00020 0.00032 -0.00051
Ca10 -0.00024 -0.00106 0.00008
Ca11 -0.00008 -0.00029 0.00083
Ca12 -0.00004 0.00097 0.00033
Rb1 -0.00006 -0.00024 -0.00030
Rb2 0.00026 0.00033 -0.00001
Rb3 0.00023 -0.00024 0.00035
Rb4 0.00005 -0.00027 0.00022
Rb5 -0.00018 0.00032 -0.00003
Rb6 -0.00025 -0.00011 -0.00044
Au1 0.00006 -0.00118 0.00115
Au2 0.00008 -0.00040 0.00017
Au3 -0.02234 -0.01357 0.00582
Au4 0.00007 -0.00098 -0.00074

F2 moved by 0.01500 0.00000 0.00002
F1 0.00024 -0.00011 0.00142
F2 -0.03387 -0.01310 0.00538
F3 -0.00016 0.00012 0.00023
F4 -0.00005 0.00012 -0.00026
F5 -0.00013 -0.00067 -0.00048
F6 -0.00009 -0.00025 -0.00057
F7 -0.00025 0.00050 -0.00027
F8 0.00007 0.00049 0.00057
F9 -0.00027 0.00053 0.00067
F10 -0.00033 0.00152 -0.00045
F11 0.00009 0.00026 -0.00011
F12 0.00023 0.00001 0.00063
F13 -0.00009 0.00079 0.00031
F14 -0.00021 0.00126 0.00097
F15 -0.00019 -0.00080 -0.00038
F16 0.00021 0.00014 -0.00053
F17 0.00200 0.00044 -0.00126
F18 -0.00016 -0.00023 0.00063
F19 0.00050 -0.00084 -0.00063
F20 0.00008 0.00008 -0.00088
F21 0.00009 -0.00045 0.00042
F22 -0.00003 -0.00007 -0.00037
F23 -0.01034 0.00014 -0.00084
F24 0.00015 0.00014 -0.00038
F25 0.00118 -0.00016 -0.00064
F26 0.00013 -0.00070 0.00047
F27 -0.00001 0.00084 -0.00034
F28 0.00033 0.00164 0.00047
F29 -0.00024 0.00004 0.00053
F30 -0.00023 0.00005 -0.00063
F31 0.00012 0.00076 -0.00069
F32 0.00017 0.00126 -0.00104
F33 0.00024 -0.00053 0.00074
F34 -0.00010 0.00025 0.00010
F35 0.00023 -0.00028 -0.00026
F36 0.00006 0.00002 0.00025
K1 0.01823 -0.00166 -0.00096
K2 -0.00059 0.00073 0.00005
Ca1 0.00073 -0.00059 -0.00134
Ca2 -0.00023 0.00016 0.00035
Ca3 0.00002 -0.00104 0.00086
Ca4 0.00026 -0.00095 0.00006
Ca5 0.00084 0.00015 0.00416
Ca6 -0.00002 0.00058 -0.00016
Ca7 -0.00072 -0.00072 0.00130
Ca8 -0.00008 -0.00114 -0.00085
Ca9 0.00020 0.00028 -0.00044
Ca10 -0.00027 -0.00061 -0.00018
Ca11 -0.00008 -0.00043 0.00082
Ca12 -0.00005 0.00083 0.00026
Rb1 -0.00006 -0.00033 -0.00031
Rb2 0.00026 0.00028 -0.00003
Rb3 0.00026 -0.00005 0.00055
Rb4 0.00006 -0.00028 0.00039
Rb5 -0.00033 0.00029 0.00008
Rb6 -0.00025 -0.00021 -0.00045
Au1 -0.00020 -0.00083 0.00031
Au2 0.00009 -0.00049 0.00015
Au3 0.02243 0.01388 -0.00665
Au4 0.00008 -0.00107 -0.00078

F2 moved by 0.00035 0.00000 -0.01500
F1 0.00009 0.00028 -0.01265
F2 -0.00596 -0.06250 0.10915
F3 -0.00018 0.00216 -0.00115
F4 -0.00005 0.00055 0.00004
F5 -0.00013 -0.00063 -0.00014
F6 -0.00042 0.00193 0.00265
F7 -0.00025 0.00103 -0.00025
F8 0.00006 0.00103 0.00036
F9 -0.00013 -0.00076 0.00166
F10 -0.00022 0.00058 -0.00276
F11 0.00009 0.00162 -0.00065
F12 0.00025 -0.00055 0.00061
F13 -0.00008 0.00079 -0.00080
F14 -0.00023 0.00149 0.00105
F15 -0.00079 -0.00436 -0.00097
F16 0.00022 0.00141 0.00055
F17 0.00075 0.00842 -0.00475
F18 -0.00016 0.00045 0.00054
F19 0.00049 -0.00057 -0.00058
F20 0.00007 0.00047 -0.00077
F21 0.00009 -0.00041 0.00052
F22 0.00025 0.00064 0.00371
F23 -0.00050 0.00052 0.00865
F24 0.00015 0.00065 0.00005
F25 0.00070 -0.00949 -0.00156
F26 0.00016 -0.00113 -0.00101
F27 0.00010 0.00206 -0.00032
F28 0.00034 0.00223 0.00044
F29 -0.00025 -0.00074 0.00042
F30 -0.00021 0.00083 -0.00135
F31 0.00012 0.00086 -0.00117
F32 0.00051 0.00378 -0.00435
F33 0.00019 -0.00008 0.00071
F34 -0.00010 0.00026 0.00132
F35 0.00023 0.00009 -0.00017
F36 0.00006 -0.00216 -0.00022
K1 0.00265 -0.00732 -0.00988
K2 -0.00059 0.00045 0.00013
Ca1 0.00092 0.00204 0.00040
Ca2 -0.00023 0.00024 -0.00163
Ca3 0.00002 -0.00261 0.00254
Ca4 0.00026 -0.00231 -0.00021
Ca5 -0.00381 0.00091 -0.03800
Ca6 0.00005 -0.00613 -0.00133
Ca7 -0.00072 -0.00197 0.00204
Ca8 0.00002 -0.00357 -0.00333
Ca9 0.00020 0.00092 0.00092
Ca10 -0.00025 0.00499 -0.00307
Ca11 -0.00008 -0.00110 0.00068
Ca12 -0.00004 0.00061 -0.00044
Rb1 -0.00006 -0.00067 -0.00043
Rb2 0.00026 0.00023 0.00012
Rb3 0.00022 -0.00135 0.00486
Rb4 0.00013 0.00180 0.00471
Rb5 -0.00029 -0.00118 0.00239
Rb6 -0.00024 -0.00075 -0.00058
Au1 -0.00035 -0.00254 -0.00235
Au2 0.00012 -0.00098 0.00013
Au3 0.00640 0.07098 -0.05358
Au4 0.00012 -0.00147 -0.00093

F2 moved by -0.00035 0.00000 0.01500
F1 -0.00024 -0.00019 0.01410
F2 0.00554 0.06365 -0.10419
F3 -0.00018 -0.00195 0.00188
F4 -0.00006 -0.00040 -0.00055
F5 -0.00013 -0.00081 -0.00087
F6 0.00024 -0.00288 -0.00339
F7 -0.00025 -0.00013 -0.00029
F8 0.00008 -0.00015 0.00077
F9 -0.00011 0.00217 -0.00031
F10 -0.00044 0.00259 0.00179
F11 0.00010 -0.00122 0.00053
F12 0.00022 0.00054 0.00059
F13 -0.00010 0.00080 0.00145
F14 -0.00018 0.00095 0.00086
F15 0.00036 0.00317 -0.00040
F16 0.00021 -0.00134 -0.00164
F17 -0.00117 -0.00887 0.00525
F18 -0.00016 -0.00100 0.00075
F19 0.00051 -0.00119 -0.00071
F20 0.00008 -0.00040 -0.00100
F21 0.00010 -0.00054 0.00029
F22 0.00008 -0.00118 -0.00492
F23 0.00034 0.00002 -0.00994
F24 0.00015 -0.00048 -0.00085
F25 -0.00019 0.01022 0.00208
F26 0.00010 -0.00030 0.00200
F27 0.00008 -0.00047 -0.00034
F28 0.00032 0.00095 0.00050
F29 -0.00024 0.00079 0.00063
F30 -0.00026 -0.00082 0.00013
F31 0.00012 0.00060 -0.00020
F32 -0.00010 -0.00127 0.00238
F33 0.00031 -0.00109 0.00075
F34 -0.00009 0.00015 -0.00118
F35 0.00023 -0.00075 -0.00035
F36 0.00004 0.00227 0.00073
K1 -0.00143 0.00902 0.00970
K2 -0.00059 0.00108 -0.00002
Ca1 0.00053 -0.00324 -0.00288
Ca2 -0.00023 0.00038 0.00251
Ca3 0.00002 0.00064 -0.00097
Ca4 0.00025 0.00062 0.00028
Ca5 0.00359 -0.00188 0.03249
Ca6 -0.00002 0.00783 0.00062
Ca7 -0.00073 0.00072 0.00050
Ca8 -0.00006 0.00159 0.00176
Ca9 0.00020 -0.00030 -0.00186
Ca10 -0.00026 -0.00658 0.00294
Ca11 -0.00008 0.00040 0.00097
Ca12 -0.00005 0.00121 0.00102
Rb1 -0.00005 0.00011 -0.00018
Rb2 0.00026 0.00039 -0.00016
Rb3 0.00026 0.00101 -0.00390
Rb4 -0.00003 -0.00233 -0.00403
Rb5 -0.00023 0.00177 -0.00233
Rb6 -0.00025 0.00044 -0.00031
Au1 0.00020 0.00048 0.00388
Au2 0.00005 0.00010 0.00019
Au3 -0.00677 -0.07437 0.05398
Au4 0.00002 -0.00056 -0.00058

F2 moved by 0.00000 -0.01500 0.00000
F1 -0.00007 0.00241 0.00428
F2 0.01145 0.19353 -0.06612
F3 -0.00018 -0.00051 0.00337
F4 -0.00006 -0.00162 -0.00020
F5 -0.00014 -0.00275 -0.00125
F6 0.00009 -0.00653 0.00250
F7 -0.00024 -0.00136 -0.00014
F8 0.00012 -0.00119 0.00048
F9 0.00043 -0.00243 -0.00252
F10 -0.00036 0.00342 -0.00068
F11 0.00010 -0.00151 0.00117
F12 0.00022 -0.00056 -0.00065
F13 -0.00010 0.00062 0.00069
F14 -0.00008 -0.00018 0.00049
F15 0.00095 0.00751 -0.00857
F16 0.00022 -0.00289 -0.00045
F17 -0.00116 0.00059 0.00881
F18 -0.00015 -0.00167 0.00118
F19 0.00053 -0.00211 -0.00095
F20 0.00010 -0.00150 -0.00094
F21 0.00012 -0.00156 0.00006
F22 0.00003 -0.00424 -0.00589
F23 -0.00009 0.00698 0.00505
F24 0.00015 -0.00168 -0.00079
F25 0.00051 0.00667 -0.00195
F26 0.00010 -0.00077 0.00150
F27 0.00007 -0.00140 0.00029
F28 0.00031 -0.00002 0.00052
F29 -0.00025 -0.00073 0.00012
F30 -0.00027 -0.00148 0.00010
F31 0.00011 -0.00038 -0.00048
F32 0.00018 0.00179 0.00081
F33 0.00046 -0.00234 0.00048
F34 -0.00009 -0.00155 -0.00098
F35 0.00022 -0.00214 -0.00034
F36 0.00005 0.00110 -0.00077
K1 0.00283 -0.01493 -0.00128
K2 -0.00059 0.00219 0.00013
Ca1 0.00052 -0.00205 0.00199
Ca2 -0.00024 0.00510 0.00229
Ca3 0.00002 0.00095 -0.00102
Ca4 0.00025 0.00268 -0.00080
Ca5 -0.00052 -0.01472 -0.01386
Ca6 0.00004 0.00638 -0.00623
Ca7 -0.00077 0.00254 0.00030
Ca8 -0.00006 0.00479 0.00069
Ca9 0.00021 0.00142 -0.00083
Ca10 -0.00024 -0.00219 0.00433
Ca11 -0.00008 0.00237 0.00093
Ca12 -0.00003 0.00384 0.00123
Rb1 -0.00005 0.00147 -0.00021
Rb2 0.00025 0.00155 0.00047
Rb3 0.00021 -0.00186 -0.00205
Rb4 0.00003 -0.00241 -0.00126
Rb5 -0.00023 0.00109 -0.00306
Rb6 -0.00027 0.00164 -0.00035
Au1 -0.00098 -0.00728 0.00668
Au2 -0.00004 0.00134 0.00047
Au3 -0.01342 -0.17423 0.07313
Au4 -0.00016 0.00080 0.00002

F2 moved by 0.00000 0.01500 0.00000
F1 -0.00009 -0.00237 -0.00240
F2 -0.01123 -0.18494 0.05970
F3 -0.00018 0.00066 -0.00265
F4 -0.00004 0.00177 -0.00032
F5 -0.00012 0.00134 0.00025
F6 -0.00028 0.00565 -0.00337
F7 -0.00025 0.00226 -0.00040
F8 0.00002 0.00206 0.00065
F9 -0.00067 0.00390 0.00390
F10 -0.00030 -0.00027 -0.00024
F11 0.00009 0.00189 -0.00130
F12 0.00025 0.00056 0.00187
F13 -0.00008 0.00097 -0.00003
F14 -0.00032 0.00263 0.00142
F15 -0.00136 -0.00868 0.00721
F16 0.00021 0.00296 -0.00067
F17 0.00072 -0.00137 -0.00834
F18 -0.00017 0.00111 0.00009
F19 0.00047 0.00036 -0.00033
F20 0.00006 0.00157 -0.00082
F21 0.00007 0.00062 0.00075
F22 0.00029 0.00372 0.00454
F23 -0.00010 -0.00643 -0.00581
F24 0.00015 0.00185 -0.00002
F25 -0.00001 -0.00570 0.00255
F26 0.00016 -0.00064 -0.00047
F27 0.00011 0.00297 -0.00096
F28 0.00035 0.00319 0.00042
F29 -0.00024 0.00082 0.00094
F30 -0.00019 0.00148 -0.00129
F31 0.00013 0.00184 -0.00087
F32 0.00022 0.00066 -0.00268
F33 0.00003 0.00118 0.00099
F34 -0.00010 0.00198 0.00108
F35 0.00024 0.00149 -0.00019
F36 0.00005 -0.00092 0.00130
K1 -0.00169 0.01723 0.00173
K2 -0.00059 -0.00066 -0.00002
Ca1 0.00093 0.00082 -0.00456
Ca2 -0.00022 -0.00453 -0.00139
Ca3 0.00001 -0.00288 0.00257
Ca4 0.00026 -0.00436 0.00089
Ca5 0.00071 0.01427 0.01233
Ca6 -0.00002 -0.00456 0.00566
Ca7 -0.00068 -0.00377 0.00222
Ca8 0.00002 -0.00671 -0.00217
Ca9 0.00019 -0.00084 -0.00015
Ca10 -0.00027 0.00041 -0.00441
Ca11 -0.00009 -0.00307 0.00072
Ca12 -0.00006 -0.00204 -0.00063
Rb1 -0.00006 -0.00204 -0.00040
Rb2 0.00027 -0.00093 -0.00052
Rb3 0.00028 0.00159 0.00292
Rb4 0.00008 0.00181 0.00182
Rb5 -0.00028 -0.00049 0.00306
Rb6 -0.00022 -0.00195 -0.00053
Au1 0.00084 0.00525 -0.00526
Au2 0.00021 -0.00223 -0.00014
Au3 0.01217 0.16231 -0.06675
Au4 0.00030 -0.00282 -0.00153

F3 moved by -0.01500 0.00000 -0.00002
F1 -0.00021 0.00007 0.00093
F2 -0.00051 -0.00088 0.00064
F3 0.06077 0.00144 -0.00002
F4 -0.00004 0.00007 -0.00027
F5 -0.00013 -0.00071 -0.00051
F6 -0.00371 -0.00048 -0.00043
F7 -0.00025 0.00044 -0.00027
F8 -0.00002 0.00046 0.00056
F9 -0.00013 0.00073 0.00067
F10 -0.00038 0.00158 -0.00044
F11 -0.01766 -0.00017 -0.00013
F12 0.00023 0.00000 0.00061
F13 -0.00105 0.00079 0.00034
F14 -0.00020 0.00122 0.00095
F15 -0.00021 -0.00057 -0.00070
F16 0.00043 0.00007 -0.00055
F17 -0.00348 -0.00072 0.00053
F18 -0.00059 -0.00032 0.00064
F19 0.00050 -0.00088 -0.00064
F20 0.00008 0.00003 -0.00088
F21 0.00009 -0.00048 0.00041
F22 0.00016 -0.00029 -0.00065
F23 -0.00006 0.00043 -0.00057
F24 0.00015 0.00008 -0.00040
F25 0.00023 0.00044 0.00026
F26 0.00013 -0.00071 0.00051
F27 0.00009 0.00079 -0.00033
F28 0.00033 0.00158 0.00047
F29 -0.00024 0.00003 0.00053
F30 -0.00023 0.00000 -0.00061
F31 0.00012 0.00073 -0.00068
F32 0.00020 0.00121 -0.00095
F33 0.00025 -0.00059 0.00073
F34 -0.00010 0.00020 0.00006
F35 0.00023 -0.00034 -0.00026
F36 0.00005 0.00007 0.00026
K1 0.00063 0.00074 -0.00001
K2 -0.00059 0.00077 0.00005
Ca1 0.00076 -0.00064 -0.00127
Ca2 -0.00023 0.00030 0.00045
Ca3 -0.00445 -0.00096 0.00077
Ca4 0.00017 -0.00082 0.00006
Ca5 -0.00015 -0.00047 -0.00075
Ca6 -0.02376 0.00091 0.00048
Ca7 -0.00072 -0.00061 0.00127
Ca8 -0.00002 -0.00097 -0.00078
Ca9 0.00020 0.00031 -0.00048
Ca10 -0.00026 -0.00084 -0.00004
Ca11 -0.00008 -0.00034 0.00083
Ca12 -0.00005 0.00091 0.00030
Rb1 -0.00006 -0.00028 -0.00031
Rb2 0.00026 0.00031 -0.00002
Rb3 -0.00602 -0.00068 -0.00025
Rb4 0.00005 -0.00028 0.00030
Rb5 -0.00026 0.00031 0.00002
Rb6 -0.00025 -0.00015 -0.00044
Au1 -0.00008 -0.00102 0.00074
Au2 0.00008 -0.00044 0.00016
Au3 -0.00009 -0.00044 -0.00016
Au4 0.00007 -0.00101 -0.00076

F3 moved by 0.01500 0.00000 0.00002
F1 0.00005 0.00002 0.00084
F2 -0.00048 -0.00089 0.00064
F3 -0.06113 -0.00168 -0.00126
F4 -0.00007 0.00009 -0.00026
F5 -0.00013 -0.00070 -0.00049
F6 0.00352 -0.00049 -0.00042
F7 -0.00024 0.00046 -0.00027
F8 0.00016 0.00036 0.00060
F9 -0.00011 0.00073 0.00071
F10 -0.00028 0.00162 -0.00047
F11 0.01785 0.00119 0.00006
F12 0.00024 0.00000 0.00062
F13 0.00087 0.00082 0.00034
F14 -0.00020 0.00123 0.00096
F15 -0.00021 -0.00060 -0.00068
F16 0.00000 0.00009 -0.00053
F17 0.00303 -0.00004 0.00002
F18 0.00027 -0.00026 0.00061
F19 0.00050 -0.00088 -0.00065
F20 0.00008 0.00004 -0.00088
F21 0.00009 -0.00048 0.00041
F22 0.00016 -0.00028 -0.00064
F23 -0.00007 0.00044 -0.00057
F24 0.00015 0.00009 -0.00040
F25 0.00026 0.00045 0.00027
F26 0.00013 -0.00072 0.00050
F27 0.00009 0.00079 -0.00033
F28 0.00033 0.00159 0.00047
F29 -0.00024 0.00003 0.00053
F30 -0.00023 0.00000 -0.00061
F31 0.00012 0.00073 -0.00068
F32 0.00020 0.00123 -0.00096
F33 0.00025 -0.00058 0.00073
F34 -0.00010 0.00020 0.00006
F35 0.00023 -0.00033 -0.00026
F36 0.00005 0.00007 0.00026
K1 0.00063 0.00080 -0.00004
K2 -0.00059 0.00077 0.00006
Ca1 0.00069 -0.00062 -0.00130
Ca2 -0.00022 0.00028 0.00040
Ca3 0.00448 -0.00089 0.00075
Ca4 0.00035 -0.00088 0.00005
Ca5 0.00031 -0.00024 -0.00088
Ca6 0.02382 0.00105 0.00124
Ca7 -0.00072 -0.00062 0.00127
Ca8 -0.00002 -0.00098 -0.00078
Ca9 0.00020 0.00031 -0.00048
Ca10 -0.00026 -0.00084 -0.00004
Ca11 -0.00008 -0.00036 0.00083
Ca12 -0.00005 0.00091 0.00030
Rb1 -0.00006 -0.00029 -0.00031
Rb2 0.00027 0.00031 -0.00004
Rb3 0.00651 -0.00004 0.00074
Rb4 0.00006 -0.00027 0.00031
Rb5 -0.00026 0.00031 0.00002
Rb6 -0.00025 -0.00016 -0.00045
Au1 -0.00006 -0.00101 0.00077
Au2 0.00009 -0.00042 0.00017
Au3 -0.00009 -0.00044 -0.00017
Au4 0.00007 -0.00102 -0.00076

F3 moved by 0.00035 0.00000 -0.01500
F1 -0.00014 -0.00346 0.00598
F2 -0.00036 0.00213 -0.00088
F3 -0.00100 0.00274 0.06636
F4 -0.00007 -0.00192 -0.00013
F5 -0.00013 -0.00224 -0.00286
F6 0.00027 0.00268 -0.01933
F7 -0.00024 -0.00037 0.00019
F8 0.00004 0.00444 -0.00015
F9 -0.00005 0.00046 -0.00474
F10 -0.00044 0.00156 -0.00752
F11 0.00040 -0.00470 0.01408
F12 0.00020 0.00103 -0.00301
F13 -0.00003 0.00493 -0.00303
F14 -0.00020 0.00131 0.00043
F15 -0.00002 -0.00041 -0.00338
F16 0.00020 -0.00710 -0.00349
F17 0.00008 0.00952 0.00221
F18 -0.00017 0.00023 0.00413
F19 0.00048 -0.00050 -0.00019
F20 0.00008 -0.00029 -0.00087
F21 0.00009 -0.00042 0.00054
F22 0.00017 -0.00003 -0.00060
F23 -0.00006 0.00069 -0.00086
F24 0.00015 0.00013 -0.00037
F25 0.00025 0.00220 0.00121
F26 0.00014 -0.00100 0.00050
F27 0.00009 0.00088 -0.00048
F28 0.00033 0.00165 0.00034
F29 -0.00024 0.00011 0.00071
F30 -0.00024 -0.00001 -0.00068
F31 0.00012 0.00076 -0.00067
F32 0.00021 0.00099 -0.00123
F33 0.00023 -0.00042 0.00074
F34 -0.00010 0.00034 0.00008
F35 0.00023 -0.00045 -0.00012
F36 0.00005 0.00000 0.00078
K1 0.00037 -0.00203 0.00444
K2 -0.00059 0.00060 -0.00003
Ca1 0.00078 -0.00201 0.00903
Ca2 -0.00023 0.00469 0.00828
Ca3 0.00004 -0.00588 -0.01444
Ca4 0.00025 0.00392 -0.00356
Ca5 0.00007 -0.00707 -0.00575
Ca6 0.00025 0.00137 -0.03372
Ca7 -0.00071 -0.00073 0.00146
Ca8 -0.00002 -0.00128 -0.00067
Ca9 0.00020 0.00040 -0.00067
Ca10 -0.00026 -0.00150 -0.00062
Ca11 -0.00009 0.00014 0.00010
Ca12 -0.00004 0.00084 0.00010
Rb1 -0.00005 0.00051 0.00029
Rb2 0.00025 -0.00063 0.00191
Rb3 0.00010 -0.00185 -0.01026
Rb4 0.00006 0.00103 -0.00001
Rb5 -0.00026 0.00045 0.00041
Rb6 -0.00025 -0.00007 -0.00030
Au1 -0.00027 -0.00131 0.00094
Au2 0.00022 -0.00191 -0.00072
Au3 -0.00022 -0.00209 0.00085
Au4 0.00006 -0.00105 -0.00078

F3 moved by -0.00035 0.00000 0.01500
F1 -0.00001 0.00355 -0.00419
F2 -0.00063 -0.00389 0.00214
F3 0.00075 -0.00260 -0.06698
F4 -0.00004 0.00208 -0.00041
F5 -0.00013 0.00083 0.00185
F6 -0.00046 -0.00369 0.01892
F7 -0.00025 0.00126 -0.00073
F8 0.00010 -0.00356 0.00130
F9 -0.00019 0.00101 0.00611
F10 -0.00023 0.00159 0.00654
F11 -0.00021 0.00480 -0.01426
F12 0.00027 -0.00101 0.00422
F13 -0.00015 -0.00329 0.00370
F14 -0.00021 0.00115 0.00148
F15 -0.00040 -0.00077 0.00199
F16 0.00023 0.00720 0.00235
F17 -0.00055 -0.01017 -0.00176
F18 -0.00015 -0.00082 -0.00284
F19 0.00051 -0.00126 -0.00109
F20 0.00007 0.00036 -0.00090
F21 0.00010 -0.00053 0.00028
F22 0.00016 -0.00054 -0.00069
F23 -0.00007 0.00018 -0.00027
F24 0.00015 0.00005 -0.00044
F25 0.00024 -0.00130 -0.00067
F26 0.00012 -0.00042 0.00051
F27 0.00009 0.00071 -0.00019
F28 0.00033 0.00153 0.00060
F29 -0.00025 -0.00004 0.00035
F30 -0.00023 0.00001 -0.00053
F31 0.00012 0.00070 -0.00069
F32 0.00019 0.00144 -0.00068
F33 0.00027 -0.00075 0.00072
F34 -0.00010 0.00006 0.00004
F35 0.00023 -0.00021 -0.00041
F36 0.00005 0.00015 -0.00026
K1 0.00089 0.00358 -0.00448
K2 -0.00059 0.00093 0.00014
Ca1 0.00067 0.00076 -0.01156
Ca2 -0.00022 -0.00414 -0.00738
Ca3 -0.00001 0.00439 0.01563
Ca4 0.00026 -0.00557 0.00370
Ca5 0.00009 0.00633 0.00414
Ca6 -0.00028 0.00060 0.03482
Ca7 -0.00073 -0.00051 0.00108
Ca8 -0.00002 -0.00067 -0.00089
Ca9 0.00020 0.00021 -0.00029
Ca10 -0.00025 -0.00018 0.00054
Ca11 -0.00007 -0.00084 0.00156
Ca12 -0.00005 0.00097 0.00049
Rb1 -0.00006 -0.00108 -0.00090
Rb2 0.00027 0.00124 -0.00195
Rb3 0.00039 0.00124 0.01083
Rb4 0.00005 -0.00159 0.00061
Rb5 -0.00026 0.00017 -0.00036
Rb6 -0.00025 -0.00024 -0.00058
Au1 0.00012 -0.00070 0.00057
Au2 -0.00004 0.00103 0.00103
Au3 0.00005 0.00122 -0.00118
Au4 0.00008 -0.00099 -0.00074

F3 moved by 0.00000 -0.01500 0.00000
F1 -0.00004 -0.00473 -0.00003
F2 -0.00054 -0.00145 0.00269
F3 0.00138 0.06419 0.00370
F4 -0.00006 -0.00013 -0.00245
F5 -0.00014 0.00040 -0.00066
F6 -0.00011 0.00575 0.00088
F7 -0.00025 -0.00171 -0.00073
F8 0.00008 -0.00456 0.00297
F9 -0.00016 0.00350 0.00036
F10 -0.00030 0.00732 -0.00359
F11 -0.00054 -0.01827 -0.00494
F12 0.00016 0.00266 0.00116
F13 -0.00007 0.00526 0.00741
F14 -0.00016 0.00065 0.00100
F15 0.00006 0.00146 -0.00107
F16 0.00015 0.00376 -0.00341
F17 -0.00074 -0.00338 0.00765
F18 -0.00015 -0.00539 -0.00094
F19 0.00055 -0.00264 -0.00120
F20 0.00009 -0.00119 -0.00124
F21 0.00012 -0.00200 0.00025
F22 0.00015 -0.00177 -0.00022
F23 -0.00011 -0.00124 -0.00037
F24 0.00015 -0.00144 -0.00044
F25 0.00024 -0.00256 0.00081
F26 0.00014 -0.00269 0.00043
F27 0.00009 -0.00059 -0.00005
F28 0.00030 0.00005 0.00034
F29 -0.00025 -0.00191 0.00054
F30 -0.00027 -0.00162 -0.00075
F31 0.00010 -0.00105 -0.00091
F32 0.00021 0.00086 -0.00157
F33 0.00049 -0.00253 0.00045
F34 -0.00010 -0.00145 0.00011
F35 0.00023 -0.00237 -0.00037
F36 0.00006 -0.00179 0.00032
K1 0.00068 -0.00162 -0.00123
K2 -0.00058 0.00265 0.00009
Ca1 0.00069 -0.00828 -0.00176
Ca2 -0.00018 -0.00397 0.00236
Ca3 0.00017 -0.01310 -0.00576
Ca4 0.00025 0.00371 0.00679
Ca5 0.00002 0.00723 -0.00595
Ca6 0.00001 -0.02946 -0.00100
Ca7 -0.00077 0.00263 0.00129
Ca8 -0.00003 0.00216 -0.00092
Ca9 0.00020 0.00366 -0.00017
Ca10 -0.00025 0.00300 -0.00046
Ca11 -0.00007 0.00274 0.00160
Ca12 -0.00002 0.00435 0.00035
Rb1 -0.00005 0.00036 0.00008
Rb2 0.00028 0.00004 -0.00176
Rb3 -0.00022 -0.01134 -0.00142
Rb4 0.00007 0.00245 0.00135
Rb5 -0.00025 0.00171 0.00007
Rb6 -0.00027 0.00141 -0.00041
Au1 -0.00026 -0.00210 0.00106
Au2 -0.00014 0.00270 0.00061
Au3 0.00003 0.00120 -0.00074
Au4 -0.00009 0.00046 -0.00022

F3 moved by 0.00000 0.01500 0.00000
F1 -0.00011 0.00476 0.00178
F2 -0.00046 -0.00029 -0.00141
F3 -0.00173 -0.06565 -0.00168
F4 -0.00005 0.00025 0.00194
F5 -0.00012 -0.00185 -0.00036
F6 -0.00007 -0.00665 -0.00185
F7 -0.00025 0.00261 0.00020
F8 0.00006 0.00551 -0.00186
F9 -0.00008 -0.00205 0.00097
F10 -0.00036 -0.00413 0.00266
F11 0.00076 0.01906 0.00494
F12 0.00031 -0.00268 0.00003
F13 -0.00011 -0.00374 -0.00677
F14 -0.00025 0.00179 0.00091
F15 -0.00048 -0.00261 -0.00034
F16 0.00029 -0.00378 0.00228
F17 0.00026 0.00272 -0.00701
F18 -0.00017 0.00486 0.00226
F19 0.00045 0.00089 -0.00007
F20 0.00007 0.00125 -0.00052
F21 0.00007 0.00105 0.00057
F22 0.00017 0.00121 -0.00106
F23 -0.00002 0.00213 -0.00076
F24 0.00015 0.00162 -0.00036
F25 0.00026 0.00346 -0.00027
F26 0.00012 0.00127 0.00058
F27 0.00009 0.00218 -0.00062
F28 0.00036 0.00313 0.00060
F29 -0.00024 0.00198 0.00051
F30 -0.00020 0.00163 -0.00046
F31 0.00014 0.00251 -0.00045
F32 0.00020 0.00160 -0.00035
F33 0.00001 0.00137 0.00101
F34 -0.00009 0.00186 0.00001
F35 0.00024 0.00172 -0.00015
F36 0.00004 0.00194 0.00020
K1 0.00057 0.00311 0.00123
K2 -0.00059 -0.00113 0.00002
Ca1 0.00075 0.00706 -0.00075
Ca2 -0.00027 0.00463 -0.00141
Ca3 -0.00014 0.01269 0.00646
Ca4 0.00026 -0.00537 -0.00678
Ca5 0.00014 -0.00791 0.00424
Ca6 0.00001 0.03119 0.00025
Ca7 -0.00067 -0.00387 0.00125
Ca8 -0.00001 -0.00412 -0.00064
Ca9 0.00020 -0.00306 -0.00079
Ca10 -0.00026 -0.00468 0.00038
Ca11 -0.00009 -0.00345 0.00004
Ca12 -0.00007 -0.00255 0.00024
Rb1 -0.00006 -0.00092 -0.00069
Rb2 0.00025 0.00059 0.00174
Rb3 0.00069 0.01081 0.00202
Rb4 0.00003 -0.00301 -0.00074
Rb5 -0.00026 -0.00109 -0.00002
Rb6 -0.00022 -0.00172 -0.00048
Au1 0.00011 0.00006 0.00046
Au2 0.00032 -0.00361 -0.00029
Au3 -0.00021 -0.00209 0.00042
Au4 0.00024 -0.00249 -0.00129

F4 moved by -0.01500 0.00000 -0.00002
F1 -0.00008 0.00003 0.00088
F2 -0.00050 -0.00089 0.00064
F3 -0.00017 0.00007 0.00036
F4 0.07840 0.00145 0.00496
F5 -0.00746 -0.00040 -0.00126
F6 -0.00023 -0.00050 -0.00039
F7 -0.00467 0.00055 -0.00027
F8 0.00009 0.00046 0.00055
F9 0.00004 0.00075 0.00071
F10 -0.00033 0.00159 -0.00048
F11 0.00023 0.00012 -0.00011
F12 0.00015 0.00005 0.00058
F13 -0.00009 0.00080 0.00030
F14 -0.00046 0.00122 0.00088
F15 -0.00021 -0.00058 -0.00069
F16 -0.00948 -0.00060 -0.00067
F17 -0.00024 -0.00035 0.00026
F18 -0.00521 -0.00018 0.00064
F19 0.00049 -0.00087 -0.00063
F20 -0.00001 0.00002 -0.00088
F21 0.00009 -0.00048 0.00041
F22 0.00016 -0.00029 -0.00064
F23 -0.00007 0.00043 -0.00056
F24 0.00015 0.00008 -0.00040
F25 0.00025 0.00044 0.00027
F26 0.00013 -0.00072 0.00050
F27 0.00009 0.00078 -0.00033
F28 0.00033 0.00158 0.00046
F29 -0.00024 0.00003 0.00053
F30 -0.00023 -0.00001 -0.00061
F31 0.00012 0.00072 -0.00068
F32 0.00020 0.00122 -0.00096
F33 0.00025 -0.00059 0.00072
F34 -0.00010 0.00020 0.00006
F35 0.00021 -0.00033 -0.00026
F36 0.00005 0.00007 0.00026
K1 0.00063 0.00077 -0.00002
K2 -0.00059 0.00077 0.00006
Ca1 0.00072 -0.00065 -0.00125
Ca2 -0.00423 0.00035 0.00029
Ca3 0.00001 -0.00097 0.00086
Ca4 -0.04248 -0.00186 -0.00390
Ca5 0.00008 -0.00033 -0.00083
Ca6 -0.00003 0.00095 -0.00031
Ca7 -0.00072 -0.00061 0.00127
Ca8 -0.00002 -0.00096 -0.00078
Ca9 0.00020 0.00031 -0.00048
Ca10 -0.00026 -0.00083 -0.00004
Ca11 -0.00037 -0.00032 0.00078
Ca12 -0.00005 0.00092 0.00029
Rb1 -0.00464 -0.00060 -0.00050
Rb2 0.00026 0.00031 0.00003
Rb3 0.00024 -0.00015 0.00045
Rb4 0.00005 -0.00027 0.00030
Rb5 -0.00026 0.00032 0.00002
Rb6 -0.00025 -0.00014 -0.00044
Au1 -0.00007 -0.00101 0.00075
Au2 0.00008 -0.00047 0.00017
Au3 -0.00009 -0.00043 -0.00017
Au4 0.00007 -0.00099 -0.00074

F4 moved by 0.01500 0.00000 0.00002
F1 -0.00008 0.00004 0.00088
F2 -0.00050 -0.00087 0.00064
F3 -0.00019 0.00009 0.00038
F4 -0.07841 -0.00057 -0.00263
F5 0.00719 -0.00110 0.00041
F6 0.00005 -0.00044 -0.00040
F7 0.00418 0.00049 -0.00029
F8 0.00005 0.00042 0.00057
F9 -0.00028 0.00074 0.00064
F10 -0.00033 0.00158 -0.00047
F11 -0.00004 0.00017 -0.00004
F12 0.00032 -0.00004 0.00060
F13 -0.00009 0.00078 0.00034
F14 0.00005 0.00121 0.00102
F15 -0.00021 -0.00057 -0.00070
F16 0.00992 0.00037 -0.00041
F17 -0.00023 -0.00031 0.00027
F18 0.00489 -0.00035 0.00066
F19 0.00051 -0.00088 -0.00065
F20 0.00016 0.00002 -0.00088
F21 0.00009 -0.00047 0.00041
F22 0.00016 -0.00027 -0.00064
F23 -0.00007 0.00045 -0.00057
F24 0.00015 0.00010 -0.00040
F25 0.00025 0.00046 0.00027
F26 0.00013 -0.00070 0.00050
F27 0.00009 0.00080 -0.00034
F28 0.00033 0.00160 0.00047
F29 -0.00024 0.00004 0.00053
F30 -0.00023 0.00001 -0.00061
F31 0.00012 0.00074 -0.00068
F32 0.00020 0.00123 -0.00096
F33 0.00025 -0.00057 0.00074
F34 -0.00010 0.00021 0.00006
F35 0.00025 -0.00032 -0.00026
F36 0.00005 0.00008 0.00026
K1 0.00063 0.00075 -0.00001
K2 -0.00059 0.00076 0.00005
Ca1 0.00072 -0.00060 -0.00124
Ca2 0.00377 0.00004 0.00072
Ca3 0.00003 -0.00095 0.00076
Ca4 0.04292 -0.00046 0.00057
Ca5 0.00008 -0.00037 -0.00083
Ca6 0.00006 0.00086 -0.00038
Ca7 -0.00072 -0.00064 0.00127
Ca8 -0.00002 -0.00100 -0.00078
Ca9 0.00020 0.00029 -0.00048
Ca10 -0.00026 -0.00086 -0.00004
Ca11 0.00021 -0.00036 0.00082
Ca12 -0.00005 0.00089 0.00030
Rb1 0.00453 0.00041 0.00020
Rb2 0.00026 0.00033 -0.00003
Rb3 0.00024 -0.00015 0.00044
Rb4 0.00005 -0.00029 0.00030
Rb5 -0.00026 0.00030 0.00002
Rb6 -0.00024 -0.00017 -0.00044
Au1 -0.00007 -0.00103 0.00076
Au2 0.00009 -0.00043 0.00016
Au3 -0.00009 -0.00045 -0.00016
Au4 0.00008 -0.00103 -0.00077

F4 moved by 0.00035 0.00000 -0.01500
F1 -0.00008 -0.00029 0.00083
F2 -0.00051 -0.00082 0.00093
F3 -0.00018 -0.00211 0.00051
F4 0.00179 0.00991 0.08418
F5 -0.00078 0.00707 -0.01170
F6 -0.00014 -0.00055 0.00192
F7 -0.00015 0.01038 0.00097
F8 0.00012 0.00070 -0.00333
F9 -0.00019 0.00409 0.00021
F10 -0.00036 0.00201 -0.00202
F11 0.00012 -0.00563 -0.00197
F12 0.00020 0.00195 -0.00278
F13 -0.00009 -0.00009 -0.00346
F14 0.00015 -0.00193 -0.00322
F15 -0.00010 0.00031 -0.00100
F16 0.00055 -0.00332 0.01030
F17 -0.00022 -0.00106 0.00061
F18 -0.00014 -0.00155 -0.02371
F19 0.00051 0.00016 -0.00111
F20 0.00014 -0.00284 0.00376
F21 0.00009 -0.00008 0.00044
F22 0.00016 -0.00027 -0.00052
F23 -0.00006 0.00047 -0.00055
F24 0.00015 0.00003 0.00012
F25 0.00024 0.00027 0.00035
F26 0.00013 -0.00069 0.00040
F27 0.00009 0.00066 -0.00028
F28 0.00034 0.00135 0.00022
F29 -0.00024 0.00018 0.00050
F30 -0.00024 -0.00007 -0.00075
F31 0.00016 0.00083 -0.00097
F32 0.00022 0.00142 -0.00112
F33 0.00031 -0.00097 0.00006
F34 -0.00010 0.00026 0.00024
F35 0.00024 0.00136 0.00046
F36 0.00005 0.00006 0.00026
K1 0.00066 -0.00003 -0.00075
K2 -0.00062 0.00002 0.00078
Ca1 0.00073 -0.00287 0.00309
Ca2 -0.00028 -0.01428 -0.00641
Ca3 -0.00001 0.00437 0.00910
Ca4 -0.00102 -0.00602 -0.04927
Ca5 0.00008 0.00020 -0.00127
Ca6 0.00002 0.00497 -0.00390
Ca7 -0.00073 -0.00033 0.00167
Ca8 -0.00002 -0.00087 -0.00103
Ca9 0.00020 0.00015 -0.00023
Ca10 -0.00026 -0.00083 -0.00018
Ca11 -0.00010 -0.00677 -0.00328
Ca12 -0.00005 0.00018 -0.00023
Rb1 -0.00035 0.00143 -0.00785
Rb2 0.00023 0.00073 0.00599
Rb3 0.00025 0.00049 0.00117
Rb4 0.00006 -0.00017 0.00046
Rb5 -0.00026 0.00029 0.00009
Rb6 -0.00025 0.00097 -0.00073
Au1 -0.00016 -0.00156 0.00099
Au2 0.00013 -0.00242 0.00233
Au3 -0.00009 -0.00048 -0.00021
Au4 -0.00038 0.00159 0.00085

F4 moved by -0.00035 0.00000 0.01500
F1 -0.00008 0.00036 0.00094
F2 -0.00049 -0.00093 0.00034
F3 -0.00018 0.00228 0.00024
F4 -0.00196 -0.00930 -0.08323
F5 0.00054 -0.00865 0.01085
F6 -0.00004 -0.00038 -0.00274
F7 -0.00034 -0.00949 -0.00144
F8 0.00002 0.00019 0.00446
F9 -0.00004 -0.00264 0.00114
F10 -0.00030 0.00116 0.00108
F11 0.00007 0.00599 0.00189
F12 0.00027 -0.00196 0.00400
F13 -0.00009 0.00166 0.00413
F14 -0.00056 0.00439 0.00512
F15 -0.00033 -0.00148 -0.00040
F16 -0.00012 0.00358 -0.01139
F17 -0.00025 0.00041 -0.00008
F18 -0.00017 0.00094 0.02446
F19 0.00048 -0.00190 -0.00015
F20 0.00002 0.00289 -0.00556
F21 0.00009 -0.00087 0.00038
F22 0.00016 -0.00030 -0.00077
F23 -0.00007 0.00040 -0.00058
F24 0.00015 0.00015 -0.00092
F25 0.00025 0.00063 0.00019
F26 0.00013 -0.00073 0.00061
F27 0.00009 0.00092 -0.00039
F28 0.00032 0.00182 0.00071
F29 -0.00024 -0.00012 0.00056
F30 -0.00023 0.00007 -0.00047
F31 0.00008 0.00063 -0.00039
F32 0.00018 0.00102 -0.00079
F33 0.00019 -0.00018 0.00140
F34 -0.00010 0.00015 -0.00012
F35 0.00022 -0.00203 -0.00098
F36 0.00005 0.00008 0.00026
K1 0.00059 0.00156 0.00074
K2 -0.00056 0.00150 -0.00068
Ca1 0.00071 0.00165 -0.00562
Ca2 -0.00018 0.01468 0.00766
Ca3 0.00005 -0.00628 -0.00755
Ca4 0.00157 0.00387 0.04765
Ca5 0.00008 -0.00091 -0.00039
Ca6 0.00001 -0.00321 0.00320
Ca7 -0.00072 -0.00092 0.00088
Ca8 -0.00002 -0.00108 -0.00052
Ca9 0.00020 0.00045 -0.00073
Ca10 -0.00026 -0.00086 0.00010
Ca11 -0.00006 0.00612 0.00489
Ca12 -0.00004 0.00164 0.00082
Rb1 0.00024 -0.00176 0.00748
Rb2 0.00030 -0.00012 -0.00604
Rb3 0.00024 -0.00079 -0.00029
Rb4 0.00005 -0.00039 0.00014
Rb5 -0.00026 0.00033 -0.00004
Rb6 -0.00025 -0.00128 -0.00016
Au1 0.00002 -0.00047 0.00052
Au2 0.00004 0.00150 -0.00200
Au3 -0.00009 -0.00041 -0.00011
Au4 0.00053 -0.00363 -0.00237

F4 moved by 0.00000 -0.01500 0.00000
F1 -0.00009 -0.00108 0.00057
F2 -0.00054 -0.00258 0.00111
F3 -0.00019 -0.00009 -0.00164
F4 0.00094 0.04132 0.00895
F5 0.00024 0.00730 0.00688
F6 -0.00012 -0.00394 -0.00086
F7 -0.00022 -0.00268 0.00808
F8 -0.00004 0.00417 0.00074
F9 -0.00011 -0.00137 0.00385
F10 -0.00032 0.00126 -0.00014
F11 0.00008 0.00231 -0.00306
F12 0.00016 0.00135 0.00339
F13 -0.00008 0.00202 0.00012
F14 -0.00023 0.00211 -0.00211
F15 -0.00042 -0.00227 0.00016
F16 -0.00018 -0.01398 -0.00405
F17 -0.00022 -0.00267 -0.00020
F18 -0.00025 0.00653 -0.00226
F19 0.00044 0.00012 0.00156
F20 0.00007 -0.00464 -0.00135
F21 0.00009 -0.00167 0.00086
F22 0.00015 -0.00178 -0.00074
F23 -0.00013 -0.00160 -0.00040
F24 0.00015 -0.00177 -0.00033
F25 0.00024 -0.00129 0.00013
F26 0.00013 -0.00216 0.00070
F27 0.00009 -0.00062 -0.00033
F28 0.00033 0.00032 -0.00042
F29 -0.00025 -0.00160 0.00073
F30 -0.00027 -0.00139 -0.00070
F31 0.00011 -0.00042 -0.00074
F32 0.00008 -0.00013 -0.00059
F33 0.00033 -0.00129 0.00057
F34 -0.00010 -0.00144 -0.00003
F35 0.00020 -0.00328 0.00068
F36 0.00006 -0.00117 0.00027
K1 0.00066 0.00307 -0.00064
K2 -0.00057 0.00149 -0.00043
Ca1 0.00080 -0.00049 -0.00405
Ca2 -0.00024 -0.00073 -0.01238
Ca3 0.00001 -0.00488 0.00380
Ca4 -0.00013 -0.03022 -0.00421
Ca5 0.00008 0.00258 -0.00047
Ca6 -0.00004 0.00639 0.00526
Ca7 -0.00072 0.00180 0.00185
Ca8 -0.00003 0.00239 -0.00043
Ca9 0.00020 0.00280 -0.00063
Ca10 -0.00025 0.00205 0.00002
Ca11 -0.00013 0.00723 -0.00564
Ca12 -0.00002 0.00455 -0.00033
Rb1 -0.00042 -0.01052 -0.00041
Rb2 0.00030 -0.00359 -0.00058
Rb3 0.00025 0.00058 0.00088
Rb4 0.00005 0.00113 0.00034
Rb5 -0.00025 0.00178 -0.00015
Rb6 -0.00028 0.00245 0.00058
Au1 0.00017 0.00074 -0.00003
Au2 0.00036 -0.00415 -0.00076
Au3 0.00007 0.00172 -0.00070
Au4 -0.00008 -0.00012 -0.00035

F4 moved by 0.00000 0.01500 0.00000
F1 -0.00007 0.00115 0.00119
F2 -0.00045 0.00082 0.00017
F3 -0.00018 0.00029 0.00236
F4 -0.00106 -0.04095 -0.01029
F5 -0.00050 -0.00862 -0.00795
F6 -0.00007 0.00297 0.00003
F7 -0.00027 0.00360 -0.00876
F8 0.00018 -0.00330 0.00042
F9 -0.00013 0.00282 -0.00247
F10 -0.00035 0.00192 -0.00079
F11 0.00011 -0.00185 0.00294
F12 0.00031 -0.00133 -0.00216
F13 -0.00010 -0.00042 0.00057
F14 -0.00018 0.00034 0.00404
F15 0.00000 0.00110 -0.00155
F16 0.00060 0.01375 0.00285
F17 -0.00024 0.00202 0.00073
F18 -0.00007 -0.00707 0.00375
F19 0.00056 -0.00189 -0.00286
F20 0.00008 0.00475 -0.00041
F21 0.00009 0.00072 -0.00005
F22 0.00018 0.00122 -0.00054
F23 0.00000 0.00248 -0.00073
F24 0.00015 0.00195 -0.00048
F25 0.00025 0.00218 0.00040
F26 0.00013 0.00073 0.00031
F27 0.00009 0.00220 -0.00034
F28 0.00033 0.00285 0.00136
F29 -0.00024 0.00166 0.00032
F30 -0.00020 0.00139 -0.00051
F31 0.00013 0.00187 -0.00062
F32 0.00032 0.00257 -0.00133
F33 0.00016 0.00012 0.00089
F34 -0.00009 0.00185 0.00015
F35 0.00026 0.00262 -0.00121
F36 0.00004 0.00132 0.00025
K1 0.00060 -0.00153 0.00061
K2 -0.00061 0.00004 0.00054
Ca1 0.00065 -0.00076 0.00149
Ca2 -0.00023 0.00074 0.01355
Ca3 0.00003 0.00287 -0.00229
Ca4 0.00066 0.02873 0.00451
Ca5 0.00008 -0.00328 -0.00118
Ca6 0.00007 -0.00460 -0.00584
Ca7 -0.00072 -0.00303 0.00069
Ca8 -0.00001 -0.00435 -0.00113
Ca9 0.00020 -0.00220 -0.00033
Ca10 -0.00026 -0.00374 -0.00010
Ca11 -0.00003 -0.00796 0.00736
Ca12 -0.00007 -0.00274 0.00093
Rb1 0.00033 0.01026 0.00008
Rb2 0.00023 0.00422 0.00054
Rb3 0.00024 -0.00089 0.00001
Rb4 0.00005 -0.00169 0.00026
Rb5 -0.00027 -0.00116 0.00020
Rb6 -0.00021 -0.00277 -0.00148
Au1 -0.00032 -0.00276 0.00154
Au2 -0.00019 0.00330 0.00107
Au3 -0.00024 -0.00260 0.00038
Au4 0.00022 -0.00191 -0.00117

F5 moved by -0.01500 0.00000 -0.00002
F1 -0.00008 0.00003 0.00088
F2 -0.00050 -0.00090 0.00064
F3 -0.00018 0.00008 0.00035
F4 -0.00737 0.00053 -0.00122
F5 0.04982 0.00087 0.00189
F6 0.00004 -0.00049 -0.00045
F7 -0.00030 0.00049 -0.00023
F8 0.00047 0.00048 0.00065
F9 -0.00048 0.00073 0.00068
F10 -0.00034 0.00163 -0.00051
F11 0.00010 0.00019 -0.00005
F12 -0.00598 0.00114 -0.00056
F13 -0.00013 0.00075 0.00031
F14 -0.00037 0.00114 0.00084
F15 -0.00021 -0.00060 -0.00068
F16 0.00047 0.00052 -0.00038
F17 -0.00023 -0.00034 0.00025
F18 -0.00019 -0.00027 0.00064
F19 0.00050 -0.00085 -0.00062
F20 0.00045 -0.00005 -0.00080
F21 0.00009 -0.00048 0.00041
F22 0.00016 -0.00029 -0.00064
F23 -0.00007 0.00042 -0.00056
F24 0.00015 0.00007 -0.00039
F25 0.00025 0.00044 0.00027
F26 0.00013 -0.00072 0.00051
F27 0.00009 0.00078 -0.00034
F28 0.00033 0.00158 0.00046
F29 -0.00024 0.00002 0.00053
F30 -0.00023 -0.00001 -0.00061
F31 0.00012 0.00072 -0.00068
F32 0.00020 0.00121 -0.00095
F33 0.00027 -0.00058 0.00072
F34 -0.00010 0.00019 0.00006
F35 0.00023 -0.00034 -0.00024
F36 0.00005 0.00007 0.00026
K1 0.00063 0.00080 -0.00002
K2 -0.00059 0.00076 0.00006
Ca1 0.00050 -0.00048 -0.00144
Ca2 -0.03770 -0.00337 -0.00084
Ca3 0.00001 -0.00093 0.00077
Ca4 -0.00007 -0.00087 -0.00018
Ca5 0.00008 -0.00033 -0.00082
Ca6 0.00004 0.00089 -0.00028
Ca7 -0.00072 -0.00060 0.00128
Ca8 -0.00002 -0.00095 -0.00078
Ca9 0.00020 0.00032 -0.00048
Ca10 -0.00026 -0.00082 -0.00004
Ca11 -0.00009 -0.00037 0.00073
Ca12 -0.00005 0.00093 0.00028
Rb1 0.00036 -0.00059 -0.00028
Rb2 0.00096 0.00059 0.00124
Rb3 0.00024 -0.00015 0.00046
Rb4 0.00005 -0.00027 0.00030
Rb5 -0.00026 0.00032 0.00002
Rb6 -0.00024 -0.00012 -0.00044
Au1 -0.00007 -0.00100 0.00075
Au2 0.00009 -0.00052 0.00013
Au3 -0.00009 -0.00042 -0.00017
Au4 -0.00002 -0.00100 -0.00074

F5 moved by 0.01500 0.00000 0.00002
F1 -0.00008 0.00003 0.00088
F2 -0.00050 -0.00088 0.00064
F3 -0.00018 0.00011 0.00036
F4 0.00728 -0.00023 0.00046
F5 -0.05000 0.00062 -0.00130
F6 -0.00023 -0.00051 -0.00042
F7 -0.00020 0.00044 -0.00030
F8 -0.00033 0.00042 0.00045
F9 0.00024 0.00085 0.00079
F10 -0.00032 0.00155 -0.00042
F11 0.00009 0.00022 -0.00008
F12 0.00644 -0.00124 0.00199
F13 -0.00005 0.00087 0.00035
F14 -0.00004 0.00131 0.00107
F15 -0.00021 -0.00059 -0.00070
F16 -0.00007 -0.00030 -0.00068
F17 -0.00023 -0.00033 0.00026
F18 -0.00013 -0.00027 0.00063
F19 0.00050 -0.00091 -0.00067
F20 -0.00030 0.00009 -0.00094
F21 0.00009 -0.00048 0.00040
F22 0.00016 -0.00028 -0.00064
F23 -0.00007 0.00044 -0.00057
F24 0.00015 0.00009 -0.00041
F25 0.00025 0.00045 0.00027
F26 0.00013 -0.00072 0.00051
F27 0.00009 0.00079 -0.00033
F28 0.00033 0.00159 0.00048
F29 -0.00024 0.00003 0.00053
F30 -0.00023 0.00000 -0.00060
F31 0.00012 0.00072 -0.00068
F32 0.00020 0.00122 -0.00096
F33 0.00023 -0.00059 0.00073
F34 -0.00010 0.00020 0.00006
F35 0.00023 -0.00033 -0.00028
F36 0.00005 0.00007 0.00026
K1 0.00062 0.00076 -0.00001
K2 -0.00059 0.00078 0.00005
Ca1 0.00094 -0.00081 -0.00112
Ca2 0.03718 0.00104 0.00021
Ca3 0.00002 -0.00107 0.00082
Ca4 0.00058 -0.00088 0.00023
Ca5 0.00008 -0.00035 -0.00083
Ca6 -0.00001 0.00090 -0.00030
Ca7 -0.00072 -0.00061 0.00126
Ca8 -0.00002 -0.00098 -0.00078
Ca9 0.00020 0.00031 -0.00048
Ca10 -0.00026 -0.00084 -0.00004
Ca11 -0.00007 -0.00033 0.00090
Ca12 -0.00005 0.00091 0.00031
Rb1 -0.00048 -0.00012 -0.00031
Rb2 -0.00043 -0.00004 -0.00143
Rb3 0.00024 -0.00015 0.00044
Rb4 0.00005 -0.00028 0.00030
Rb5 -0.00026 0.00031 0.00002
Rb6 -0.00025 -0.00017 -0.00045
Au1 -0.00007 -0.00101 0.00075
Au2 0.00008 -0.00036 0.00020
Au3 -0.00009 -0.00044 -0.00016
Au4 0.00016 -0.00102 -0.00077

F5 moved by 0.00035 0.00000 -0.01500
F1 -0.00007 -0.00001 0.00035
F2 -0.00052 -0.00162 0.00101
F3 -0.00019 -0.00007 -0.00198
F4 -0.00072 0.00754 -0.01161
F5 0.00021 0.01520 0.07614
F6 -0.00010 -0.00323 -0.00057
F7 -0.00026 0.00341 -0.00191
F8 0.00028 -0.00094 -0.00483
F9 -0.00020 -0.00042 0.00970
F10 -0.00039 0.00367 -0.00182
F11 0.00010 0.00001 -0.00448
F12 -0.00092 0.01114 -0.00253
F13 -0.00007 0.00251 -0.00331
F14 0.00012 -0.00316 0.00210
F15 -0.00017 -0.00018 0.00011
F16 0.00085 -0.01211 -0.01725
F17 -0.00022 -0.00183 -0.00020
F18 -0.00019 0.00056 -0.00477
F19 0.00054 -0.00185 -0.00213
F20 0.00005 0.00135 -0.00071
F21 0.00011 -0.00062 0.00003
F22 0.00016 -0.00046 -0.00063
F23 -0.00007 0.00019 -0.00046
F24 0.00015 0.00017 -0.00040
F25 0.00025 -0.00005 0.00018
F26 0.00013 -0.00096 0.00048
F27 0.00009 0.00060 -0.00011
F28 0.00031 0.00123 0.00094
F29 -0.00025 -0.00013 0.00037
F30 -0.00024 -0.00032 -0.00059
F31 0.00013 0.00029 -0.00085
F32 0.00020 0.00119 -0.00098
F33 0.00039 -0.00170 0.00029
F34 -0.00010 0.00011 0.00009
F35 0.00024 0.00039 -0.00072
F36 0.00005 -0.00012 0.00015
K1 0.00068 0.00192 -0.00111
K2 -0.00061 0.00124 0.00065
Ca1 0.00085 -0.00894 -0.00176
Ca2 -0.00059 -0.01032 -0.02905
Ca3 0.00001 -0.00254 0.00870
Ca4 0.00026 -0.00465 0.01306
Ca5 0.00008 0.00088 -0.00037
Ca6 -0.00005 0.00568 0.00438
Ca7 -0.00076 0.00029 0.00091
Ca8 -0.00002 -0.00070 -0.00098
Ca9 0.00020 0.00081 -0.00021
Ca10 -0.00025 -0.00039 0.00007
Ca11 -0.00005 -0.00280 0.00319
Ca12 -0.00005 0.00079 0.00067
Rb1 -0.00007 0.00357 -0.00583
Rb2 0.00133 -0.00582 -0.02566
Rb3 0.00023 -0.00062 0.00168
Rb4 0.00005 -0.00012 0.00046
Rb5 -0.00026 0.00050 -0.00008
Rb6 -0.00024 -0.00059 -0.00113
Au1 -0.00007 -0.00114 0.00076
Au2 -0.00013 0.00183 0.00239
Au3 -0.00005 0.00009 -0.00043
Au4 -0.00025 0.00126 0.00055

F5 moved by -0.00035 0.00000 0.01500
F1 -0.00008 0.00007 0.00141
F2 -0.00047 -0.00012 0.00027
F3 -0.00017 0.00023 0.00273
F4 0.00059 -0.00728 0.01094
F5 -0.00047 -0.01679 -0.07887
F6 -0.00009 0.00230 -0.00020
F7 -0.00023 -0.00250 0.00139
F8 -0.00014 0.00183 0.00604
F9 -0.00004 0.00208 -0.00840
F10 -0.00028 -0.00050 0.00087
F11 0.00009 0.00036 0.00438
F12 0.00142 -0.01129 0.00373
F13 -0.00011 -0.00096 0.00398
F14 -0.00053 0.00562 -0.00024
F15 -0.00025 -0.00097 -0.00152
F16 -0.00040 0.01181 0.01577
F17 -0.00025 0.00117 0.00074
F18 -0.00013 -0.00113 0.00608
F19 0.00046 0.00012 0.00087
F20 0.00011 -0.00131 -0.00104
F21 0.00007 -0.00032 0.00079
F22 0.00016 -0.00010 -0.00065
F23 -0.00006 0.00069 -0.00067
F24 0.00015 0.00001 -0.00040
F25 0.00025 0.00095 0.00036
F26 0.00013 -0.00046 0.00053
F27 0.00009 0.00099 -0.00056
F28 0.00035 0.00196 -0.00001
F29 -0.00024 0.00021 0.00069
F30 -0.00023 0.00032 -0.00062
F31 0.00011 0.00117 -0.00051
F32 0.00020 0.00126 -0.00094
F33 0.00011 0.00055 0.00117
F34 -0.00010 0.00030 0.00004
F35 0.00022 -0.00105 0.00020
F36 0.00005 0.00027 0.00036
K1 0.00058 -0.00041 0.00108
K2 -0.00057 0.00028 -0.00054
Ca1 0.00059 0.00775 -0.00068
Ca2 0.00018 0.01062 0.03007
Ca3 0.00003 0.00064 -0.00719
Ca4 0.00025 0.00297 -0.01299
Ca5 0.00008 -0.00159 -0.00129
Ca6 0.00008 -0.00386 -0.00507
Ca7 -0.00068 -0.00154 0.00164
Ca8 -0.00002 -0.00126 -0.00058
Ca9 0.00020 -0.00022 -0.00075
Ca10 -0.00026 -0.00130 -0.00016
Ca11 -0.00011 0.00209 -0.00158
Ca12 -0.00004 0.00101 -0.00008
Rb1 -0.00005 -0.00411 0.00530
Rb2 -0.00088 0.00708 0.02762
Rb3 0.00026 0.00032 -0.00079
Rb4 0.00005 -0.00045 0.00015
Rb5 -0.00026 0.00011 0.00013
Rb6 -0.00025 0.00028 0.00025
Au1 -0.00008 -0.00091 0.00076
Au2 0.00030 -0.00275 -0.00209
Au3 -0.00013 -0.00098 0.00011
Au4 0.00039 -0.00330 -0.00208

F5 moved by 0.00000 -0.01500 0.00000
F1 -0.00009 -0.00096 0.00069
F2 -0.00053 -0.00292 0.00073
F3 -0.00019 0.00122 -0.00117
F4 0.00029 0.00796 0.00764
F5 -0.00002 0.09778 0.01617
F6 -0.00007 -0.00223 -0.00370
F7 -0.00025 0.00212 0.00203
F8 0.00001 0.00381 -0.00065
F9 -0.00002 -0.02260 0.00487
F10 -0.00028 0.00086 0.00159
F11 0.00009 0.00343 -0.00175
F12 0.00100 0.00175 0.01095
F13 -0.00005 0.00406 0.00199
F14 0.00009 -0.00157 -0.00339
F15 -0.00069 -0.00408 0.00083
F16 0.00024 0.00226 -0.01632
F17 -0.00024 -0.00181 -0.00052
F18 -0.00018 0.00305 0.00103
F19 0.00051 -0.00095 -0.00023
F20 0.00020 -0.00423 0.00219
F21 0.00011 -0.00179 0.00050
F22 0.00014 -0.00208 -0.00087
F23 -0.00015 -0.00217 -0.00034
F24 0.00015 -0.00189 -0.00011
F25 0.00025 -0.00132 0.00003
F26 0.00013 -0.00253 0.00076
F27 0.00009 -0.00104 -0.00012
F28 0.00032 -0.00028 -0.00016
F29 -0.00025 -0.00181 0.00060
F30 -0.00028 -0.00193 -0.00072
F31 0.00013 -0.00094 -0.00098
F32 0.00002 -0.00078 -0.00027
F33 0.00051 -0.00261 -0.00001
F34 -0.00010 -0.00164 0.00001
F35 0.00022 -0.00204 0.00055
F36 0.00006 -0.00136 0.00024
K1 0.00053 0.00451 0.00080
K2 -0.00060 0.00190 0.00036
Ca1 0.00097 0.00105 -0.01165
Ca2 -0.00157 -0.04702 -0.01053
Ca3 0.00001 -0.00737 0.00139
Ca4 0.00027 -0.01258 -0.00214
Ca5 0.00008 0.00223 0.00000
Ca6 -0.00002 0.00104 0.00545
Ca7 -0.00076 0.00309 0.00169
Ca8 -0.00003 0.00308 -0.00057
Ca9 0.00020 0.00348 -0.00039
Ca10 -0.00025 0.00244 0.00017
Ca11 -0.00011 0.00069 -0.00317
Ca12 -0.00002 0.00443 -0.00018
Rb1 -0.00051 -0.02501 0.00372
Rb2 0.00063 -0.00792 -0.00675
Rb3 0.00025 0.00019 0.00007
Rb4 0.00005 0.00131 0.00015
Rb5 -0.00024 0.00228 -0.00026
Rb6 -0.00027 0.00299 -0.00015
Au1 0.00035 0.00198 -0.00059
Au2 0.00022 -0.00228 0.00020
Au3 0.00010 0.00222 -0.00075
Au4 -0.00048 0.00249 0.00100

F5 moved by 0.00000 0.01500 0.00000
F1 -0.00007 0.00104 0.00107
F2 -0.00046 0.00117 0.00055
F3 -0.00018 -0.00103 0.00191
F4 -0.00039 -0.00796 -0.00809
F5 -0.00023 -0.09923 -0.01581
F6 -0.00012 0.00130 0.00288
F7 -0.00024 -0.00127 -0.00259
F8 0.00013 -0.00297 0.00176
F9 -0.00022 0.02336 -0.00347
F10 -0.00038 0.00234 -0.00253
F11 0.00010 -0.00304 0.00163
F12 -0.00052 -0.00166 -0.00973
F13 -0.00013 -0.00246 -0.00134
F14 -0.00050 0.00400 0.00534
F15 0.00027 0.00292 -0.00222
F16 0.00019 -0.00212 0.01514
F17 -0.00022 0.00117 0.00104
F18 -0.00014 -0.00363 0.00027
F19 0.00049 -0.00082 -0.00106
F20 -0.00005 0.00435 -0.00401
F21 0.00007 0.00084 0.00031
F22 0.00018 0.00153 -0.00042
F23 0.00002 0.00306 -0.00079
F24 0.00015 0.00208 -0.00070
F25 0.00025 0.00222 0.00051
F26 0.00013 0.00111 0.00025
F27 0.00009 0.00264 -0.00055
F28 0.00034 0.00346 0.00111
F29 -0.00024 0.00188 0.00045
F30 -0.00019 0.00194 -0.00049
F31 0.00011 0.00240 -0.00038
F32 0.00038 0.00323 -0.00164
F33 -0.00001 0.00145 0.00148
F34 -0.00009 0.00206 0.00012
F35 0.00025 0.00139 -0.00109
F36 0.00004 0.00152 0.00028
K1 0.00073 -0.00299 -0.00082
K2 -0.00058 -0.00036 -0.00025
Ca1 0.00047 -0.00236 0.00909
Ca2 0.00106 0.04647 0.01053
Ca3 0.00003 0.00542 0.00017
Ca4 0.00024 0.01097 0.00215
Ca5 0.00008 -0.00295 -0.00165
Ca6 0.00006 0.00072 -0.00610
Ca7 -0.00068 -0.00435 0.00084
Ca8 -0.00001 -0.00505 -0.00099
Ca9 0.00020 -0.00288 -0.00057
Ca10 -0.00026 -0.00414 -0.00025
Ca11 -0.00005 -0.00138 0.00489
Ca12 -0.00007 -0.00264 0.00078
Rb1 0.00042 0.02637 -0.00482
Rb2 -0.00011 0.00850 0.00678
Rb3 0.00023 -0.00051 0.00082
Rb4 0.00006 -0.00188 0.00046
Rb5 -0.00027 -0.00166 0.00031
Rb6 -0.00022 -0.00334 -0.00075
Au1 -0.00050 -0.00402 0.00210
Au2 -0.00005 0.00144 0.00013
Au3 -0.00028 -0.00311 0.00043
Au4 0.00062 -0.00453 -0.00252

F6 moved by -0.01500 0.00000 -0.00002
F1 -0.00011 0.00010 0.00093
F2 -0.00050 -0.00067 0.00031
F3 -0.00380 0.00005 0.00062
F4 -0.00019 0.00004 -0.00030
F5 0.00000 -0.00071 -0.00051
F6 0.08353 0.00810 -0.00460
F7 -0.00025 0.00041 -0.00027
F8 0.00007 0.00041 0.00058
F9 -0.00366 0.00047 -0.00043
F10 -0.00033 0.00166 -0.00039
F11 0.00046 0.00011 -0.00001
F12 0.00016 0.00000 0.00058
F13 -0.00010 0.00081 0.00039
F14 -0.00020 0.00121 0.00095
F15 -0.00049 -0.00047 -0.00037
F16 -0.01096 -0.00093 -0.00072
F17 -0.00563 -0.00067 -0.00014
F18 -0.00014 -0.00032 0.00065
F19 0.00050 -0.00090 -0.00064
F20 0.00008 0.00001 -0.00089
F21 0.00009 -0.00049 0.00040
F22 0.00016 -0.00030 -0.00067
F23 -0.00007 0.00039 -0.00057
F24 0.00015 0.00007 -0.00040
F25 0.00022 0.00050 0.00025
F26 0.00013 -0.00073 0.00052
F27 0.00009 0.00077 -0.00033
F28 0.00033 0.00156 0.00047
F29 -0.00024 0.00002 0.00053
F30 -0.00023 -0.00003 -0.00060
F31 0.00012 0.00071 -0.00068
F32 0.00020 0.00115 -0.00091
F33 0.00025 -0.00061 0.00073
F34 -0.00010 0.00018 0.00005
F35 0.00023 -0.00036 -0.00026
F36 0.00005 0.00007 0.00026
K1 -0.00411 -0.00582 0.00648
K2 -0.00059 0.00079 0.00005
Ca1 0.00068 -0.00084 -0.00127
Ca2 -0.00323 -0.00021 0.00011
Ca3 0.00002 -0.00090 0.00066
Ca4 0.00020 -0.00073 0.00005
Ca5 -0.00023 -0.00079 -0.00087
Ca6 -0.05173 0.00118 -0.00072
Ca7 -0.00072 -0.00057 0.00127
Ca8 -0.00002 -0.00092 -0.00076
Ca9 0.00020 0.00034 -0.00049
Ca10 -0.00026 -0.00084 -0.00002
Ca11 -0.00008 -0.00031 0.00083
Ca12 -0.00005 0.00095 0.00030
Rb1 -0.00006 -0.00027 -0.00030
Rb2 0.00026 0.00032 -0.00003
Rb3 0.00024 -0.00022 0.00034
Rb4 0.00005 -0.00029 0.00025
Rb5 -0.00026 0.00035 0.00001
Rb6 -0.00025 -0.00013 -0.00044
Au1 -0.00005 -0.00087 0.00067
Au2 0.00009 -0.00041 0.00016
Au3 -0.00007 -0.00043 -0.00010
Au4 0.00007 -0.00099 -0.00075

F6 moved by 0.01500 0.00000 0.00002
F1 -0.00005 -0.00004 0.00083
F2 -0.00050 -0.00105 0.00096
F3 0.00344 0.00009 0.00011
F4 0.00009 0.00009 -0.00020
F5 -0.00026 -0.00075 -0.00051
F6 -0.08366 -0.01006 0.00699
F7 -0.00024 0.00050 -0.00026
F8 0.00007 0.00048 0.00055
F9 0.00341 0.00101 0.00183
F10 -0.00033 0.00151 -0.00058
F11 -0.00027 0.00041 -0.00016
F12 0.00031 0.00000 0.00060
F13 -0.00008 0.00078 0.00024
F14 -0.00021 0.00123 0.00095
F15 0.00007 -0.00067 -0.00104
F16 0.01138 0.00134 -0.00033
F17 0.00518 -0.00016 0.00062
F18 -0.00018 -0.00022 0.00064
F19 0.00050 -0.00085 -0.00063
F20 0.00008 0.00005 -0.00087
F21 0.00009 -0.00045 0.00041
F22 0.00016 -0.00026 -0.00061
F23 -0.00006 0.00049 -0.00056
F24 0.00015 0.00011 -0.00040
F25 0.00027 0.00039 0.00029
F26 0.00013 -0.00070 0.00049
F27 0.00009 0.00082 -0.00033
F28 0.00033 0.00161 0.00047
F29 -0.00024 0.00005 0.00053
F30 -0.00023 0.00003 -0.00061
F31 0.00012 0.00075 -0.00068
F32 0.00021 0.00130 -0.00101
F33 0.00024 -0.00055 0.00073
F34 -0.00010 0.00023 0.00007
F35 0.00023 -0.00030 -0.00026
F36 0.00005 0.00007 0.00026
K1 0.00528 0.00696 -0.00614
K2 -0.00059 0.00074 0.00006
Ca1 0.00076 -0.00040 -0.00120
Ca2 0.00276 0.00103 0.00090
Ca3 0.00001 -0.00109 0.00096
Ca4 0.00031 -0.00097 -0.00002
Ca5 0.00039 0.00006 -0.00084
Ca6 0.05181 0.00155 -0.00359
Ca7 -0.00072 -0.00068 0.00128
Ca8 -0.00002 -0.00104 -0.00080
Ca9 0.00020 0.00027 -0.00047
Ca10 -0.00026 -0.00084 -0.00007
Ca11 -0.00008 -0.00040 0.00081
Ca12 -0.00005 0.00086 0.00029
Rb1 -0.00006 -0.00029 -0.00032
Rb2 0.00026 0.00031 0.00001
Rb3 0.00025 -0.00006 0.00058
Rb4 0.00006 -0.00026 0.00036
Rb5 -0.00026 0.00027 0.00004
Rb6 -0.00025 -0.00018 -0.00045
Au1 -0.00010 -0.00117 0.00085
Au2 0.00009 -0.00048 0.00016
Au3 -0.00011 -0.00047 -0.00021
Au4 0.00007 -0.00104 -0.00077

F6 moved by 0.00035 0.00000 -0.01500
F1 -0.00008 -0.00226 -0.00030
F2 -0.00035 0.00207 0.00366
F3 -0.00008 0.00147 -0.01895
F4 -0.00005 -0.00038 0.00206
F5 -0.00015 -0.00400 -0.00070
F6 -0.00791 -0.01729 0.07891
F7 -0.00025 0.00106 0.00013
F8 0.00006 0.00179 -0.00065
F9 -0.00107 -0.00450 -0.00945
F10 -0.00032 0.00209 -0.00500
F11 0.00003 0.00676 -0.00230
F12 0.00019 -0.00151 -0.00298
F13 -0.00010 0.00073 -0.00414
F14 -0.00015 0.00064 0.00060
F15 0.00030 0.00248 -0.00486
F16 0.00056 0.00102 0.01127
F17 -0.00056 -0.01125 0.00113
F18 -0.00016 0.00226 0.00129
F19 0.00049 -0.00053 -0.00052
F20 0.00008 -0.00005 -0.00055
F21 0.00009 -0.00037 0.00045
F22 0.00018 -0.00005 0.00018
F23 -0.00004 0.00134 -0.00066
F24 0.00015 0.00025 -0.00027
F25 0.00023 -0.00174 0.00100
F26 0.00014 -0.00081 0.00013
F27 0.00009 0.00108 -0.00032
F28 0.00034 0.00176 0.00045
F29 -0.00025 -0.00004 0.00052
F30 -0.00023 0.00026 -0.00078
F31 0.00012 0.00083 -0.00081
F32 0.00037 0.00260 -0.00209
F33 0.00023 -0.00043 0.00066
F34 -0.00010 0.00030 0.00032
F35 0.00023 -0.00009 -0.00016
F36 0.00005 -0.00038 0.00029
K1 0.00665 0.00149 -0.00892
K2 -0.00059 0.00053 0.00013
Ca1 0.00063 -0.00021 0.00934
Ca2 -0.00047 0.01634 -0.00210
Ca3 0.00001 -0.00723 0.00807
Ca4 0.00025 -0.00428 -0.00423
Ca5 0.00004 0.00709 -0.00495
Ca6 0.00299 0.00829 -0.05443
Ca7 -0.00072 -0.00102 0.00146
Ca8 -0.00002 -0.00162 -0.00125
Ca9 0.00020 0.00032 -0.00017
Ca10 -0.00026 0.00000 -0.00081
Ca11 -0.00009 -0.00087 0.00031
Ca12 -0.00005 0.00067 0.00008
Rb1 -0.00006 0.00050 -0.00074
Rb2 0.00024 0.00120 0.00192
Rb3 0.00025 0.00188 0.00514
Rb4 0.00008 0.00069 0.00153
Rb5 -0.00026 -0.00019 0.00045
Rb6 -0.00024 -0.00024 -0.00049
Au1 -0.00069 -0.00443 0.00225
Au2 0.00014 -0.00129 0.00025
Au3 -0.00020 -0.00197 0.00014
Au4 0.00002 -0.00080 -0.00058

F6 moved by -0.00035 0.00000 0.01500
F1 -0.00007 0.00232 0.00208
F2 -0.00064 -0.00379 -0.00241
F3 -0.00028 -0.00126 0.01932
F4 -0.00006 0.00050 -0.00260
F5 -0.00011 0.00258 -0.00033
F6 0.00773 0.01609 -0.07844
F7 -0.00025 -0.00017 -0.00067
F8 0.00008 -0.00090 0.00180
F9 0.00087 0.00604 0.01095
F10 -0.00034 0.00107 0.00407
F11 0.00016 -0.00636 0.00222
F12 0.00028 0.00153 0.00419
F13 -0.00008 0.00087 0.00481
F14 -0.00026 0.00182 0.00131
F15 -0.00072 -0.00368 0.00347
F16 -0.00014 -0.00116 -0.01239
F17 0.00009 0.01059 -0.00052
F18 -0.00016 -0.00282 0.00001
F19 0.00051 -0.00122 -0.00075
F20 0.00007 0.00012 -0.00121
F21 0.00009 -0.00058 0.00036
F22 0.00015 -0.00052 -0.00146
F23 -0.00009 -0.00046 -0.00047
F24 0.00015 -0.00007 -0.00053
F25 0.00026 0.00265 -0.00046
F26 0.00012 -0.00062 0.00088
F27 0.00009 0.00050 -0.00035
F28 0.00033 0.00141 0.00049
F29 -0.00024 0.00011 0.00054
F30 -0.00024 -0.00026 -0.00043
F31 0.00011 0.00062 -0.00055
F32 0.00003 -0.00016 0.00018
F33 0.00026 -0.00073 0.00080
F34 -0.00010 0.00011 -0.00020
F35 0.00023 -0.00057 -0.00036
F36 0.00005 0.00053 0.00023
K1 -0.00565 -0.00031 0.00923
K2 -0.00058 0.00100 -0.00002
Ca1 0.00082 -0.00103 -0.01190
Ca2 0.00001 -0.01570 0.00325
Ca3 0.00002 0.00522 -0.00653
Ca4 0.00026 0.00264 0.00426
Ca5 0.00012 -0.00785 0.00325
Ca6 -0.00274 -0.00584 0.05216
Ca7 -0.00072 -0.00022 0.00108
Ca8 -0.00002 -0.00034 -0.00030
Ca9 0.00020 0.00029 -0.00079
Ca10 -0.00026 -0.00169 0.00073
Ca11 -0.00008 0.00017 0.00134
Ca12 -0.00004 0.00115 0.00051
Rb1 -0.00005 -0.00106 0.00013
Rb2 0.00028 -0.00059 -0.00196
Rb3 0.00024 -0.00216 -0.00426
Rb4 0.00003 -0.00125 -0.00093
Rb5 -0.00025 0.00082 -0.00040
Rb6 -0.00025 -0.00007 -0.00040
Au1 0.00055 0.00242 -0.00075
Au2 0.00004 0.00040 0.00007
Au3 0.00002 0.00108 -0.00046
Au4 0.00012 -0.00124 -0.00094

F6 moved by 0.00000 -0.01500 0.00000
F1 -0.00007 0.00069 -0.00178
F2 -0.00071 -0.00701 0.00306
F3 -0.00018 0.00628 0.00363
F4 -0.00009 -0.00337 -0.00035
F5 -0.00012 -0.00247 -0.00327
F6 0.00912 0.04364 -0.01719
F7 -0.00024 -0.00193 0.00014
F8 0.00009 0.00008 0.00070
F9 -0.00053 0.00765 -0.00419
F10 -0.00041 0.00445 -0.00066
F11 0.00008 0.00149 0.00307
F12 0.00022 0.00209 -0.00154
F13 -0.00009 0.00242 0.00135
F14 -0.00010 0.00007 0.00021
F15 -0.00028 0.00157 0.00192
F16 -0.00109 -0.01526 0.00069
F17 -0.00108 -0.00279 -0.00928
F18 -0.00014 -0.00113 0.00287
F19 0.00052 -0.00197 -0.00070
F20 0.00010 -0.00164 -0.00094
F21 0.00011 -0.00177 0.00030
F22 0.00014 -0.00192 -0.00084
F23 -0.00014 -0.00178 -0.00005
F24 0.00015 -0.00144 -0.00045
F25 0.00024 -0.00208 -0.00053
F26 0.00013 -0.00203 0.00065
F27 0.00009 -0.00064 -0.00002
F28 0.00031 0.00016 0.00028
F29 -0.00025 -0.00159 0.00044
F30 -0.00027 -0.00147 -0.00059
F31 0.00011 -0.00073 -0.00083
F32 0.00015 0.00056 -0.00069
F33 0.00045 -0.00227 0.00042
F34 -0.00010 -0.00140 -0.00006
F35 0.00022 -0.00229 -0.00018
F36 0.00005 -0.00112 -0.00014
K1 -0.00513 -0.01099 0.00185
K2 -0.00059 0.00224 0.00009
Ca1 0.00060 -0.00706 -0.00003
Ca2 -0.00035 0.00242 0.01523
Ca3 0.00002 -0.00321 -0.00279
Ca4 0.00024 0.00544 -0.00453
Ca5 0.00007 0.00677 0.00498
Ca6 -0.00047 -0.03023 0.00692
Ca7 -0.00076 0.00232 0.00120
Ca8 -0.00003 0.00240 -0.00067
Ca9 0.00020 0.00291 -0.00028
Ca10 -0.00025 0.00240 0.00056
Ca11 -0.00008 0.00274 0.00046
Ca12 -0.00002 0.00407 0.00039
Rb1 -0.00005 0.00184 0.00032
Rb2 0.00025 0.00044 0.00096
Rb3 0.00019 -0.00345 0.00136
Rb4 0.00005 0.00049 0.00071
Rb5 -0.00025 0.00161 -0.00054
Rb6 -0.00027 0.00153 -0.00031
Au1 0.00004 -0.00080 0.00054
Au2 0.00002 0.00071 0.00009
Au3 0.00027 0.00364 -0.00198
Au4 -0.00015 0.00070 -0.00004

F6 moved by 0.00000 0.01500 0.00000
F1 -0.00008 -0.00060 0.00353
F2 -0.00028 0.00518 -0.00175
F3 -0.00018 -0.00612 -0.00274
F4 -0.00002 0.00354 -0.00018
F5 -0.00014 0.00106 0.00227
F6 -0.00908 -0.04448 0.01576
F7 -0.00025 0.00283 -0.00068
F8 0.00006 0.00079 0.00045
F9 0.00029 -0.00624 0.00549
F10 -0.00026 -0.00127 -0.00026
F11 0.00011 -0.00118 -0.00318
F12 0.00025 -0.00211 0.00276
F13 -0.00009 -0.00084 -0.00067
F14 -0.00031 0.00238 0.00170
F15 -0.00015 -0.00271 -0.00330
F16 0.00157 0.01566 -0.00184
F17 0.00060 0.00212 0.00965
F18 -0.00018 0.00055 -0.00160
F19 0.00047 0.00021 -0.00058
F20 0.00006 0.00171 -0.00083
F21 0.00007 0.00082 0.00051
F22 0.00018 0.00135 -0.00045
F23 0.00001 0.00265 -0.00108
F24 0.00015 0.00161 -0.00035
F25 0.00025 0.00298 0.00106
F26 0.00013 0.00060 0.00036
F27 0.00009 0.00223 -0.00065
F28 0.00035 0.00301 0.00066
F29 -0.00023 0.00166 0.00062
F30 -0.00020 0.00147 -0.00062
F31 0.00013 0.00218 -0.00053
F32 0.00026 0.00189 -0.00122
F33 0.00004 0.00110 0.00104
F34 -0.00009 0.00180 0.00018
F35 0.00024 0.00163 -0.00034
F36 0.00004 0.00127 0.00065
K1 0.00616 0.01222 -0.00153
K2 -0.00059 -0.00071 0.00002
Ca1 0.00085 0.00582 -0.00250
Ca2 -0.00011 -0.00157 -0.01428
Ca3 0.00002 0.00131 0.00431
Ca4 0.00027 -0.00712 0.00466
Ca5 0.00009 -0.00744 -0.00657
Ca6 0.00049 0.03177 -0.00738
Ca7 -0.00068 -0.00356 0.00134
Ca8 -0.00001 -0.00435 -0.00088
Ca9 0.00020 -0.00231 -0.00068
Ca10 -0.00026 -0.00408 -0.00063
Ca11 -0.00008 -0.00345 0.00120
Ca12 -0.00007 -0.00225 0.00020
Rb1 -0.00006 -0.00241 -0.00094
Rb2 0.00027 0.00019 -0.00101
Rb3 0.00029 0.00312 -0.00049
Rb4 0.00005 -0.00106 -0.00011
Rb5 -0.00027 -0.00099 0.00059
Rb6 -0.00022 -0.00184 -0.00058
Au1 -0.00019 -0.00123 0.00097
Au2 0.00016 -0.00158 0.00023
Au3 -0.00045 -0.00450 0.00164
Au4 0.00030 -0.00273 -0.00148

F7 moved by -0.01500 0.00000 -0.00002
F1 -0.00008 0.00004 0.00088
F2 -0.00050 -0.00087 0.00064
F3 -0.00018 0.00010 0.00038
F4 -0.00448 0.00004 -0.00024
F5 -0.00018 -0.00071 -0.00053
F6 -0.00010 -0.00046 -0.00041
F7 0.07286 -0.00161 -0.00063
F8 0.00003 0.00042 0.00057
F9 -0.00012 0.00074 0.00067
F10 -0.00033 0.00159 -0.00047
F11 -0.00006 0.00021 -0.00002
F12 0.00024 0.00000 0.00060
F13 -0.00009 0.00079 0.00034
F14 -0.00014 0.00121 0.00096
F15 -0.00021 -0.00057 -0.00070
F16 -0.00002 0.00009 -0.00059
F17 -0.00023 -0.00031 0.00026
F18 -0.00273 -0.00046 0.00061
F19 -0.00045 -0.00116 -0.00028
F20 -0.00283 0.00003 -0.00070
F21 0.00007 -0.00046 0.00038
F22 0.00016 -0.00027 -0.00064
F23 -0.00007 0.00045 -0.00057
F24 0.00013 0.00011 -0.00039
F25 0.00025 0.00046 0.00027
F26 0.00013 -0.00071 0.00050
F27 0.00009 0.00080 -0.00033
F28 0.00033 0.00159 0.00048
F29 -0.00025 0.00005 0.00052
F30 -0.00023 0.00000 -0.00061
F31 0.00012 0.00073 -0.00068
F32 0.00020 0.00123 -0.00096
F33 0.00025 -0.00059 0.00074
F34 -0.00010 0.00022 0.00007
F35 -0.00511 -0.00025 -0.00028
F36 0.00005 0.00008 0.00026
K1 0.00063 0.00075 -0.00001
K2 -0.00062 0.00077 0.00009
Ca1 0.00072 -0.00062 -0.00126
Ca2 -0.00028 0.00028 0.00049
Ca3 -0.00002 -0.00096 0.00075
Ca4 -0.00307 -0.00073 -0.00003
Ca5 0.00008 -0.00037 -0.00083
Ca6 0.00002 0.00086 -0.00033
Ca7 -0.00072 -0.00062 0.00126
Ca8 -0.00002 -0.00100 -0.00079
Ca9 0.00020 0.00029 -0.00047
Ca10 -0.00026 -0.00086 -0.00004
Ca11 -0.05197 0.00207 0.00090
Ca12 -0.00008 0.00084 0.00031
Rb1 -0.00119 -0.00023 -0.00029
Rb2 0.00027 0.00032 0.00000
Rb3 0.00024 -0.00016 0.00044
Rb4 0.00005 -0.00029 0.00030
Rb5 -0.00026 0.00030 0.00002
Rb6 -0.00030 -0.00015 -0.00046
Au1 -0.00007 -0.00103 0.00076
Au2 0.00017 -0.00056 0.00001
Au3 -0.00009 -0.00045 -0.00016
Au4 0.00007 -0.00101 -0.00076

F7 moved by 0.01500 0.00000 0.00002
F1 -0.00008 0.00004 0.00088
F2 -0.00050 -0.00087 0.00064
F3 -0.00018 0.00010 0.00037
F4 0.00437 -0.00003 -0.00023
F5 -0.00008 -0.00071 -0.00049
F6 -0.00009 -0.00047 -0.00041
F7 -0.07334 -0.00136 0.00024
F8 0.00011 0.00044 0.00057
F9 -0.00012 0.00073 0.00068
F10 -0.00033 0.00159 -0.00047
F11 0.00025 0.00021 -0.00006
F12 0.00024 0.00001 0.00061
F13 -0.00009 0.00080 0.00034
F14 -0.00027 0.00121 0.00093
F15 -0.00021 -0.00058 -0.00070
F16 0.00045 0.00003 -0.00056
F17 -0.00023 -0.00032 0.00026
F18 0.00241 -0.00019 0.00068
F19 0.00143 -0.00065 -0.00112
F20 0.00299 0.00003 -0.00086
F21 0.00012 -0.00047 0.00041
F22 0.00016 -0.00028 -0.00064
F23 -0.00007 0.00044 -0.00057
F24 0.00016 0.00009 -0.00040
F25 0.00025 0.00045 0.00027
F26 0.00013 -0.00071 0.00050
F27 0.00009 0.00079 -0.00033
F28 0.00033 0.00158 0.00047
F29 -0.00024 0.00004 0.00053
F30 -0.00023 0.00000 -0.00061
F31 0.00012 0.00073 -0.00069
F32 0.00020 0.00123 -0.00096
F33 0.00025 -0.00060 0.00071
F34 -0.00010 0.00021 0.00006
F35 0.00557 -0.00037 -0.00025
F36 0.00005 0.00008 0.00026
K1 0.00063 0.00076 -0.00001
K2 -0.00056 0.00077 0.00006
Ca1 0.00072 -0.00063 -0.00127
Ca2 -0.00018 0.00030 0.00044
Ca3 0.00006 -0.00100 0.00077
Ca4 0.00358 -0.00088 0.00011
Ca5 0.00008 -0.00036 -0.00083
Ca6 0.00001 0.00089 -0.00031
Ca7 -0.00072 -0.00062 0.00127
Ca8 -0.00002 -0.00099 -0.00078
Ca9 0.00020 0.00029 -0.00048
Ca10 -0.00026 -0.00085 -0.00004
Ca11 0.05181 0.00114 0.00048
Ca12 -0.00001 0.00089 0.00029
Rb1 0.00107 -0.00028 -0.00030
Rb2 0.00025 0.00031 -0.00003
Rb3 0.00024 -0.00016 0.00044
Rb4 0.00005 -0.00029 0.00030
Rb5 -0.00026 0.00031 0.00002
Rb6 -0.00019 -0.00016 -0.00045
Au1 -0.00007 -0.00102 0.00076
Au2 0.00000 -0.00025 0.00033
Au3 -0.00009 -0.00045 -0.00016
Au4 0.00007 -0.00099 -0.00075

F7 moved by 0.00035 0.00000 -0.01500
F1 -0.00008 0.00003 0.00094
F2 -0.00050 -0.00075 0.00066
F3 -0.00018 -0.00037 0.00083
F4 0.00005 0.00846 0.00091
F5 -0.00009 0.00158 -0.00216
F6 -0.00010 -0.00006 -0.00001
F7 -0.00242 -0.00266 0.02802
F8 0.00016 -0.00226 -0.00117
F9 -0.00013 0.00154 0.00015
F10 -0.00034 0.00152 -0.00080
F11 0.00007 -0.00053 0.00137
F12 0.00024 0.00014 -0.00047
F13 -0.00008 0.00003 -0.00034
F14 0.00000 -0.00091 -0.00312
F15 -0.00018 -0.00037 -0.00085
F16 0.00024 0.00093 0.00086
F17 -0.00023 -0.00023 0.00041
F18 -0.00014 -0.00560 0.00262
F19 0.00141 0.00142 -0.00244
F20 0.00024 -0.00742 -0.00221
F21 0.00007 0.00032 0.00115
F22 0.00016 -0.00029 -0.00052
F23 -0.00006 0.00044 -0.00061
F24 0.00014 -0.00046 0.00053
F25 0.00025 0.00054 0.00032
F26 0.00013 -0.00047 0.00041
F27 0.00009 0.00057 -0.00052
F28 0.00037 0.00139 -0.00070
F29 -0.00024 0.00032 0.00071
F30 -0.00024 0.00008 -0.00090
F31 0.00019 0.00140 -0.00105
F32 0.00021 0.00134 -0.00103
F33 0.00023 -0.00020 -0.00012
F34 -0.00010 0.00016 0.00032
F35 0.00037 0.00120 0.00381
F36 0.00005 0.00021 0.00034
K1 0.00063 0.00045 -0.00002
K2 -0.00061 -0.00153 0.00096
Ca1 0.00072 -0.00073 0.00006
Ca2 -0.00025 -0.00307 0.00150
Ca3 0.00002 0.00211 0.00081
Ca4 0.00027 -0.00101 -0.01506
Ca5 0.00008 -0.00048 -0.00101
Ca6 0.00002 0.00068 -0.00174
Ca7 -0.00069 -0.00087 0.00258
Ca8 -0.00002 -0.00057 -0.00089
Ca9 0.00020 -0.00039 -0.00041
Ca10 -0.00026 -0.00102 -0.00031
Ca11 0.00085 0.00293 -0.02014
Ca12 -0.00005 0.00038 -0.00134
Rb1 0.00014 -0.00158 0.00163
Rb2 0.00024 0.00064 0.00323
Rb3 0.00025 0.00002 0.00046
Rb4 0.00005 -0.00037 0.00032
Rb5 -0.00026 0.00023 0.00017
Rb6 -0.00027 0.00237 0.00065
Au1 -0.00010 -0.00120 0.00084
Au2 -0.00021 0.00170 0.00202
Au3 -0.00009 -0.00053 -0.00014
Au4 -0.00030 0.00078 0.00050

F7 moved by -0.00035 0.00000 0.01500
F1 -0.00008 0.00004 0.00082
F2 -0.00050 -0.00101 0.00062
F3 -0.00018 0.00055 -0.00009
F4 -0.00016 -0.00837 -0.00150
F5 -0.00017 -0.00304 0.00114
F6 -0.00009 -0.00088 -0.00080
F7 0.00190 0.00385 -0.02909
F8 -0.00002 0.00311 0.00231
F9 -0.00011 -0.00009 0.00121
F10 -0.00033 0.00165 -0.00014
F11 0.00012 0.00093 -0.00146
F12 0.00023 -0.00015 0.00168
F13 -0.00009 0.00155 0.00102
F14 -0.00041 0.00337 0.00505
F15 -0.00024 -0.00080 -0.00054
F16 0.00020 -0.00084 -0.00200
F17 -0.00023 -0.00043 0.00012
F18 -0.00018 0.00502 -0.00127
F19 -0.00040 -0.00310 0.00118
F20 -0.00009 0.00760 0.00042
F21 0.00011 -0.00127 -0.00031
F22 0.00016 -0.00028 -0.00077
F23 -0.00007 0.00044 -0.00052
F24 0.00015 0.00062 -0.00135
F25 0.00025 0.00036 0.00022
F26 0.00013 -0.00095 0.00060
F27 0.00009 0.00101 -0.00016
F28 0.00029 0.00179 0.00163
F29 -0.00024 -0.00026 0.00036
F30 -0.00023 -0.00008 -0.00031
F31 0.00005 0.00006 -0.00031
F32 0.00019 0.00111 -0.00089
F33 0.00026 -0.00094 0.00159
F34 -0.00010 0.00024 -0.00020
F35 0.00010 -0.00202 -0.00432
F36 0.00005 -0.00006 0.00018
K1 0.00063 0.00108 0.00000
K2 -0.00057 0.00304 -0.00088
Ca1 0.00073 -0.00049 -0.00259
Ca2 -0.00020 0.00369 -0.00056
Ca3 0.00001 -0.00405 0.00071
Ca4 0.00024 -0.00049 0.01514
Ca5 0.00008 -0.00022 -0.00065
Ca6 0.00001 0.00109 0.00110
Ca7 -0.00075 -0.00039 -0.00004
Ca8 -0.00002 -0.00138 -0.00066
Ca9 0.00020 0.00099 -0.00056
Ca10 -0.00026 -0.00065 0.00023
Ca11 -0.00100 -0.00405 0.02189
Ca12 -0.00004 0.00149 0.00193
Rb1 -0.00026 0.00099 -0.00180
Rb2 0.00028 0.00000 -0.00327
Rb3 0.00024 -0.00032 0.00043
Rb4 0.00005 -0.00019 0.00028
Rb5 -0.00026 0.00039 -0.00012
Rb6 -0.00023 -0.00269 -0.00151
Au1 -0.00004 -0.00083 0.00067
Au2 0.00038 -0.00258 -0.00171
Au3 -0.00008 -0.00035 -0.00018
Au4 0.00045 -0.00284 -0.00203

F7 moved by 0.00000 -0.01500 0.00000
F1 -0.00009 -0.00171 0.00076
F2 -0.00055 -0.00269 0.00122
F3 -0.00019 -0.00208 -0.00046
F4 -0.00004 -0.00303 0.00975
F5 -0.00011 0.00101 0.00247
F6 -0.00014 -0.00287 0.00021
F7 -0.00038 0.12522 -0.00348
F8 -0.00004 0.00477 -0.00040
F9 -0.00012 -0.00085 0.00220
F10 -0.00031 0.00047 -0.00067
F11 0.00014 -0.00451 -0.00388
F12 0.00023 0.00010 0.00152
F13 -0.00009 0.00057 -0.00160
F14 -0.00041 0.00415 0.00192
F15 -0.00045 -0.00254 -0.00012
F16 0.00031 -0.00661 0.00348
F17 -0.00022 -0.00309 0.00019
F18 -0.00034 -0.00261 -0.00949
F19 -0.00010 0.00530 0.00922
F20 0.00009 0.00286 -0.01291
F21 0.00003 -0.00301 0.00260
F22 0.00014 -0.00232 -0.00086
F23 -0.00014 -0.00205 -0.00052
F24 0.00016 -0.00293 -0.00214
F25 0.00024 -0.00184 0.00018
F26 0.00014 -0.00249 0.00100
F27 0.00009 -0.00047 -0.00097
F28 0.00036 0.00118 -0.00106
F29 -0.00025 -0.00279 0.00143
F30 -0.00026 -0.00114 -0.00048
F31 0.00004 -0.00012 0.00024
F32 0.00006 -0.00040 -0.00053
F33 -0.00002 0.00140 0.00199
F34 -0.00011 -0.00250 -0.00065
F35 0.00005 -0.02199 0.00139
F36 0.00006 -0.00166 0.00044
K1 0.00065 0.00285 -0.00056
K2 -0.00047 0.00090 -0.00375
Ca1 0.00080 0.00104 -0.00155
Ca2 -0.00028 0.00313 -0.00536
Ca3 -0.00001 0.00059 0.00765
Ca4 0.00034 -0.03597 0.00051
Ca5 0.00007 0.00332 -0.00091
Ca6 -0.00003 0.00719 0.00014
Ca7 -0.00063 0.00025 0.00190
Ca8 -0.00003 0.00332 0.00090
Ca9 0.00020 0.00345 -0.00197
Ca10 -0.00025 0.00332 -0.00003
Ca11 0.00016 -0.05525 0.00281
Ca12 0.00006 0.01022 -0.00042
Rb1 -0.00007 -0.00998 -0.00095
Rb2 0.00028 -0.00185 -0.00063
Rb3 0.00026 0.00166 0.00089
Rb4 0.00005 0.00164 0.00029
Rb5 -0.00025 0.00194 -0.00013
Rb6 -0.00028 0.00123 0.00357
Au1 0.00020 0.00105 -0.00014
Au2 0.00080 -0.01067 -0.00149
Au3 0.00009 0.00210 -0.00071
Au4 0.00048 -0.00421 -0.00207

F7 moved by 0.00000 0.01500 0.00000
F1 -0.00006 0.00177 0.00100
F2 -0.00045 0.00093 0.00006
F3 -0.00017 0.00224 0.00118
F4 -0.00007 0.00324 -0.01012
F5 -0.00015 -0.00238 -0.00345
F6 -0.00005 0.00190 -0.00102
F7 -0.00012 -0.12257 0.00304
F8 0.00018 -0.00383 0.00153
F9 -0.00012 0.00230 -0.00082
F10 -0.00035 0.00270 -0.00028
F11 0.00005 0.00483 0.00368
F12 0.00024 -0.00008 -0.00030
F13 -0.00009 0.00103 0.00224
F14 0.00001 -0.00169 -0.00002
F15 0.00003 0.00136 -0.00127
F16 0.00012 0.00657 -0.00449
F17 -0.00025 0.00242 0.00034
F18 0.00001 0.00208 0.01064
F19 0.00110 -0.00708 -0.01047
F20 0.00006 -0.00288 0.01113
F21 0.00015 0.00205 -0.00179
F22 0.00018 0.00175 -0.00042
F23 0.00001 0.00291 -0.00061
F24 0.00014 0.00310 0.00136
F25 0.00025 0.00272 0.00036
F26 0.00013 0.00105 0.00000
F27 0.00009 0.00204 0.00031
F28 0.00030 0.00198 0.00200
F29 -0.00024 0.00286 -0.00037
F30 -0.00021 0.00113 -0.00073
F31 0.00020 0.00156 -0.00161
F32 0.00034 0.00283 -0.00138
F33 0.00052 -0.00258 -0.00053
F34 -0.00009 0.00290 0.00078
F35 0.00042 0.02178 -0.00194
F36 0.00004 0.00181 0.00007
K1 0.00061 -0.00130 0.00052
K2 -0.00071 0.00066 0.00387
Ca1 0.00064 -0.00229 -0.00098
Ca2 -0.00018 -0.00255 0.00619
Ca3 0.00005 -0.00257 -0.00601
Ca4 0.00018 0.03043 -0.00041
Ca5 0.00009 -0.00400 -0.00074
Ca6 0.00006 -0.00534 -0.00078
Ca7 -0.00081 -0.00146 0.00064
Ca8 -0.00001 -0.00525 -0.00247
Ca9 0.00020 -0.00282 0.00102
Ca10 -0.00026 -0.00498 -0.00005
Ca11 -0.00034 0.05643 -0.00137
Ca12 -0.00015 -0.00841 0.00101
Rb1 -0.00004 0.00934 0.00038
Rb2 0.00025 0.00243 0.00059
Rb3 0.00022 -0.00195 0.00001
Rb4 0.00005 -0.00219 0.00032
Rb5 -0.00027 -0.00131 0.00018
Rb6 -0.00021 -0.00151 -0.00446
Au1 -0.00034 -0.00307 0.00165
Au2 -0.00062 0.00972 0.00182
Au3 -0.00027 -0.00297 0.00038
Au4 -0.00034 0.00219 0.00056

F8 moved by -0.01500 0.00000 -0.00002
F1 -0.00008 0.00010 0.00087
F2 -0.00050 -0.00083 0.00063
F3 -0.00027 0.00011 0.00033
F4 -0.00004 -0.00003 -0.00023
F5 0.00027 -0.00078 -0.00033
F6 -0.00009 -0.00046 -0.00042
F7 -0.00029 0.00034 -0.00019
F8 0.03474 -0.01162 -0.00481
F9 -0.00012 0.00074 0.00075
F10 -0.00037 0.00171 -0.00045
F11 0.00018 0.00021 -0.00029
F12 0.00010 0.00008 0.00077
F13 -0.00297 0.00148 0.00039
F14 -0.00023 0.00078 0.00087
F15 -0.00020 -0.00050 -0.00069
F16 0.00021 -0.00003 -0.00055
F17 -0.00023 -0.00027 0.00025
F18 0.00206 -0.00081 0.00111
F19 0.01079 -0.00076 -0.00073
F20 0.00008 -0.00001 -0.00086
F21 0.00009 -0.00040 0.00043
F22 0.00016 -0.00022 -0.00064
F23 -0.00006 0.00053 -0.00057
F24 0.00015 0.00013 -0.00040
F25 0.00025 0.00052 0.00027
F26 0.00013 -0.00064 0.00050
F27 0.00009 0.00086 -0.00035
F28 0.00033 0.00168 0.00045
F29 -0.00024 0.00010 0.00053
F30 -0.00023 0.00008 -0.00061
F31 0.00012 0.00081 -0.00067
F32 0.00021 0.00129 -0.00098
F33 0.00025 -0.00044 0.00075
F34 -0.00010 0.00026 0.00007
F35 0.00029 -0.00032 -0.00026
F36 0.00005 0.00013 0.00026
K1 0.00063 0.00071 -0.00002
K2 -0.00052 0.00073 0.00003
Ca1 0.00074 -0.00082 -0.00146
Ca2 -0.00022 0.00039 0.00032
Ca3 -0.00154 -0.00234 0.00196
Ca4 0.00032 -0.00053 0.00013
Ca5 0.00008 -0.00045 -0.00081
Ca6 0.00001 0.00084 -0.00024
Ca7 -0.00072 -0.00079 0.00128
Ca8 -0.00002 -0.00111 -0.00078
Ca9 0.00020 0.00017 -0.00049
Ca10 -0.00026 -0.00096 -0.00005
Ca11 -0.00008 -0.00030 0.00067
Ca12 -0.00005 0.00080 0.00027
Rb1 -0.00007 -0.00012 -0.00032
Rb2 -0.02077 0.00041 -0.00162
Rb3 0.00024 -0.00025 0.00048
Rb4 0.00005 -0.00035 0.00030
Rb5 -0.00026 0.00024 0.00003
Rb6 -0.00025 -0.00018 -0.00040
Au1 -0.00008 -0.00110 0.00079
Au2 -0.02205 0.01238 0.00564
Au3 -0.00009 -0.00053 -0.00015
Au4 0.00014 -0.00069 -0.00085

F8 moved by 0.01500 0.00000 0.00002
F1 -0.00008 -0.00004 0.00089
F2 -0.00050 -0.00093 0.00065
F3 -0.00009 0.00009 0.00039
F4 -0.00007 0.00019 -0.00032
F5 -0.00053 -0.00066 -0.00076
F6 -0.00009 -0.00049 -0.00040
F7 -0.00021 0.00056 -0.00037
F8 -0.03488 0.01337 0.00777
F9 -0.00012 0.00070 0.00060
F10 -0.00029 0.00145 -0.00048
F11 0.00001 0.00017 0.00018
F12 0.00037 -0.00010 0.00044
F13 0.00279 -0.00003 0.00027
F14 -0.00018 0.00174 0.00107
F15 -0.00022 -0.00068 -0.00070
F16 0.00022 0.00010 -0.00058
F17 -0.00023 -0.00039 0.00027
F18 -0.00237 0.00030 0.00007
F19 -0.00977 -0.00074 -0.00038
F20 0.00007 0.00009 -0.00091
F21 0.00010 -0.00055 0.00038
F22 0.00016 -0.00035 -0.00065
F23 -0.00007 0.00034 -0.00056
F24 0.00015 0.00004 -0.00040
F25 0.00025 0.00038 0.00027
F26 0.00013 -0.00080 0.00051
F27 0.00009 0.00072 -0.00031
F28 0.00033 0.00149 0.00049
F29 -0.00024 -0.00004 0.00052
F30 -0.00024 -0.00009 -0.00061
F31 0.00012 0.00064 -0.00070
F32 0.00019 0.00115 -0.00094
F33 0.00025 -0.00075 0.00071
F34 -0.00010 0.00014 0.00006
F35 0.00017 -0.00034 -0.00027
F36 0.00005 0.00001 0.00026
K1 0.00063 0.00082 0.00000
K2 -0.00066 0.00081 0.00008
Ca1 0.00071 -0.00038 -0.00107
Ca2 -0.00024 0.00022 0.00062
Ca3 0.00161 0.00062 -0.00058
Ca4 0.00019 -0.00117 -0.00003
Ca5 0.00008 -0.00024 -0.00085
Ca6 0.00002 0.00095 -0.00040
Ca7 -0.00073 -0.00044 0.00125
Ca8 -0.00002 -0.00084 -0.00078
Ca9 0.00020 0.00045 -0.00046
Ca10 -0.00026 -0.00071 -0.00003
Ca11 -0.00008 -0.00040 0.00100
Ca12 -0.00004 0.00102 0.00033
Rb1 -0.00004 -0.00047 -0.00027
Rb2 0.02129 0.00012 0.00046
Rb3 0.00025 -0.00004 0.00040
Rb4 0.00005 -0.00020 0.00030
Rb5 -0.00026 0.00039 0.00001
Rb6 -0.00025 -0.00013 -0.00049
Au1 -0.00006 -0.00092 0.00072
Au2 0.02247 -0.01444 -0.00587
Au3 -0.00008 -0.00035 -0.00018
Au4 0.00001 -0.00139 -0.00066

F8 moved by 0.00035 0.00000 -0.01500
F1 -0.00008 0.00004 0.00104
F2 -0.00049 -0.00097 0.00044
F3 -0.00020 0.00250 -0.00036
F4 -0.00006 0.00025 -0.00416
F5 -0.00003 -0.00192 -0.00597
F6 -0.00007 -0.00035 -0.00164
F7 -0.00025 -0.00050 -0.00203
F8 -0.00708 0.05122 0.10095
F9 -0.00013 -0.00040 -0.00073
F10 -0.00029 0.00036 0.00094
F11 0.00009 0.00257 -0.00108
F12 0.00036 -0.00493 -0.00084
F13 0.00010 -0.00079 0.00681
F14 -0.00074 0.00810 0.00122
F15 -0.00033 -0.00154 -0.00069
F16 0.00018 0.00069 -0.00331
F17 -0.00024 0.00010 0.00008
F18 0.00042 0.00168 -0.01721
F19 0.00055 -0.00612 0.00867
F20 0.00006 0.00047 -0.00233
F21 0.00008 -0.00100 0.00031
F22 0.00016 -0.00049 -0.00075
F23 -0.00008 0.00013 -0.00057
F24 0.00015 -0.00011 -0.00069
F25 0.00025 0.00040 0.00023
F26 0.00013 -0.00095 0.00061
F27 0.00009 0.00069 -0.00039
F28 0.00032 0.00161 0.00042
F29 -0.00025 -0.00030 0.00057
F30 -0.00024 -0.00013 -0.00051
F31 0.00007 0.00046 -0.00042
F32 0.00017 0.00086 -0.00078
F33 0.00018 -0.00012 0.00159
F34 -0.00010 -0.00005 -0.00007
F35 0.00023 -0.00106 -0.00076
F36 0.00005 -0.00009 0.00027
K1 0.00060 0.00123 0.00060
K2 -0.00056 0.00161 -0.00076
Ca1 0.00066 0.00424 -0.00268
Ca2 -0.00020 0.00163 0.00618
Ca3 0.00073 0.01151 -0.01882
Ca4 0.00029 -0.00155 0.00714
Ca5 0.00008 -0.00056 -0.00063
Ca6 0.00001 -0.00091 0.00194
Ca7 -0.00071 -0.00060 0.00109
Ca8 -0.00002 -0.00059 -0.00055
Ca9 0.00020 0.00079 -0.00070
Ca10 -0.00026 -0.00048 0.00006
Ca11 -0.00005 0.00125 0.00369
Ca12 -0.00004 0.00175 0.00067
Rb1 -0.00005 -0.00194 0.00256
Rb2 0.00020 -0.00183 -0.02676
Rb3 0.00025 -0.00023 -0.00044
Rb4 0.00005 -0.00013 0.00016
Rb5 -0.00026 0.00054 -0.00003
Rb6 -0.00025 -0.00029 -0.00011
Au1 0.00002 -0.00033 0.00047
Au2 0.00568 -0.06043 -0.04890
Au3 -0.00007 -0.00020 -0.00014
Au4 0.00065 -0.00485 -0.00292

F8 moved by -0.00035 0.00000 0.01500
F1 -0.00007 0.00002 0.00073
F2 -0.00050 -0.00080 0.00085
F3 -0.00016 -0.00232 0.00109
F4 -0.00005 -0.00008 0.00363
F5 -0.00023 0.00049 0.00490
F6 -0.00011 -0.00060 0.00081
F7 -0.00025 0.00142 0.00146
F8 0.00736 -0.05109 -0.09924
F9 -0.00011 0.00184 0.00209
F10 -0.00037 0.00280 -0.00187
F11 0.00010 -0.00218 0.00095
F12 0.00011 0.00487 0.00205
F13 -0.00027 0.00243 -0.00609
F14 0.00032 -0.00550 0.00070
F15 -0.00009 0.00035 -0.00070
F16 0.00026 -0.00063 0.00217
F17 -0.00023 -0.00077 0.00044
F18 -0.00078 -0.00221 0.01918
F19 0.00042 0.00473 -0.00995
F20 0.00009 -0.00039 0.00055
F21 0.00010 0.00004 0.00050
F22 0.00017 -0.00008 -0.00054
F23 -0.00006 0.00073 -0.00056
F24 0.00015 0.00028 -0.00011
F25 0.00025 0.00049 0.00031
F26 0.00013 -0.00049 0.00040
F27 0.00009 0.00089 -0.00028
F28 0.00034 0.00155 0.00052
F29 -0.00024 0.00035 0.00049
F30 -0.00023 0.00012 -0.00070
F31 0.00017 0.00099 -0.00095
F32 0.00023 0.00158 -0.00113
F33 0.00031 -0.00106 -0.00012
F34 -0.00010 0.00045 0.00020
F35 0.00024 0.00039 0.00023
F36 0.00005 0.00023 0.00024
K1 0.00066 0.00031 -0.00063
K2 -0.00062 -0.00006 0.00088
Ca1 0.00078 -0.00542 0.00012
Ca2 -0.00025 -0.00100 -0.00523
Ca3 -0.00071 -0.01426 0.02058
Ca4 0.00022 -0.00017 -0.00703
Ca5 0.00008 -0.00013 -0.00102
Ca6 0.00002 0.00271 -0.00256
Ca7 -0.00073 -0.00062 0.00144
Ca8 -0.00002 -0.00135 -0.00101
Ca9 0.00020 -0.00017 -0.00026
Ca10 -0.00026 -0.00119 -0.00014
Ca11 -0.00011 -0.00196 -0.00199
Ca12 -0.00005 0.00008 -0.00007
Rb1 -0.00007 0.00133 -0.00315
Rb2 0.00035 0.00233 0.02547
Rb3 0.00024 -0.00007 0.00133
Rb4 0.00006 -0.00042 0.00044
Rb5 -0.00026 0.00009 0.00008
Rb6 -0.00024 -0.00002 -0.00079
Au1 -0.00017 -0.00169 0.00103
Au2 -0.00558 0.06076 0.04900
Au3 -0.00010 -0.00067 -0.00018
Au4 -0.00049 0.00273 0.00140

F8 moved by 0.00000 -0.01500 0.00000
F1 -0.00011 -0.00257 0.00124
F2 -0.00054 -0.00250 0.00123
F3 -0.00013 -0.00499 0.00440
F4 -0.00004 0.00381 0.00000
F5 -0.00010 0.00270 -0.00185
F6 -0.00013 -0.00082 0.00095
F7 -0.00026 0.00473 -0.00294
F8 -0.01184 0.20124 0.04758
F9 -0.00010 0.00099 -0.00120
F10 -0.00031 -0.00170 -0.00206
F11 0.00011 0.00259 0.00820
F12 0.00029 0.00054 -0.00372
F13 0.00046 -0.01050 -0.00285
F14 -0.00102 0.01033 0.00478
F15 -0.00048 -0.00295 -0.00082
F16 0.00019 0.00266 0.00051
F17 -0.00023 -0.00267 0.00095
F18 -0.00055 0.01542 0.00229
F19 0.00032 0.00595 -0.00072
F20 0.00005 0.00125 -0.00156
F21 0.00015 -0.00268 -0.00049
F22 0.00014 -0.00239 -0.00081
F23 -0.00016 -0.00256 -0.00027
F24 0.00015 -0.00160 -0.00065
F25 0.00024 -0.00203 0.00027
F26 0.00014 -0.00333 0.00075
F27 0.00009 -0.00128 0.00026
F28 0.00023 -0.00090 0.00103
F29 -0.00026 -0.00241 0.00034
F30 -0.00030 -0.00257 -0.00057
F31 0.00008 -0.00211 -0.00094
F32 0.00002 -0.00098 -0.00045
F33 0.00072 -0.00429 0.00064
F34 -0.00010 -0.00188 -0.00009
F35 0.00027 -0.00152 -0.00163
F36 0.00006 -0.00197 0.00022
K1 0.00063 0.00213 -0.00002
K2 -0.00060 0.00453 0.00045
Ca1 0.00080 0.00357 0.00612
Ca2 -0.00026 -0.00374 0.00252
Ca3 -0.00081 -0.02724 0.00160
Ca4 0.00027 -0.01213 -0.00179
Ca5 0.00007 0.00349 -0.00173
Ca6 0.00002 0.00249 -0.00543
Ca7 -0.00084 0.00467 0.00058
Ca8 -0.00003 0.00342 -0.00078
Ca9 0.00020 0.00500 -0.00012
Ca10 -0.00025 0.00344 0.00021
Ca11 0.00004 -0.00174 0.00728
Ca12 -0.00002 0.00492 0.00132
Rb1 -0.00010 -0.00488 -0.00080
Rb2 0.00025 -0.00773 0.00365
Rb3 0.00030 0.00365 0.00006
Rb4 0.00005 0.00233 0.00039
Rb5 -0.00024 0.00278 -0.00031
Rb6 -0.00028 0.00083 -0.00144
Au1 0.00022 0.00158 -0.00034
Au2 0.01254 -0.17684 -0.06305
Au3 0.00011 0.00238 -0.00073
Au4 0.00080 -0.00588 0.00033

F8 moved by 0.00000 0.01500 0.00000
F1 -0.00004 0.00263 0.00053
F2 -0.00045 0.00075 0.00005
F3 -0.00023 0.00509 -0.00360
F4 -0.00007 -0.00366 -0.00052
F5 -0.00017 -0.00408 0.00091
F6 -0.00005 -0.00011 -0.00174
F7 -0.00024 -0.00387 0.00243
F8 0.01331 -0.21154 -0.05433
F9 -0.00014 0.00050 0.00256
F10 -0.00035 0.00487 0.00109
F11 0.00008 -0.00213 -0.00823
F12 0.00018 -0.00045 0.00490
F13 -0.00061 0.01190 0.00344
F14 0.00062 -0.00799 -0.00288
F15 0.00006 0.00179 -0.00057
F16 0.00024 -0.00255 -0.00160
F17 -0.00024 0.00201 -0.00041
F18 0.00023 -0.01589 -0.00122
F19 0.00062 -0.00747 -0.00021
F20 0.00010 -0.00120 -0.00016
F21 0.00004 0.00175 0.00131
F22 0.00018 0.00182 -0.00047
F23 0.00003 0.00343 -0.00086
F24 0.00014 0.00177 -0.00014
F25 0.00025 0.00292 0.00027
F26 0.00012 0.00190 0.00025
F27 0.00009 0.00286 -0.00092
F28 0.00043 0.00406 -0.00010
F29 -0.00023 0.00248 0.00071
F30 -0.00017 0.00256 -0.00065
F31 0.00016 0.00357 -0.00043
F32 0.00038 0.00343 -0.00146
F33 -0.00022 0.00311 0.00079
F34 -0.00009 0.00228 0.00022
F35 0.00020 0.00087 0.00113
F36 0.00004 0.00211 0.00029
K1 0.00063 -0.00061 -0.00001
K2 -0.00058 -0.00303 -0.00031
Ca1 0.00064 -0.00486 -0.00856
Ca2 -0.00020 0.00428 -0.00166
Ca3 0.00077 0.02307 0.00135
Ca4 0.00024 0.01042 0.00189
Ca5 0.00009 -0.00418 0.00007
Ca6 0.00001 -0.00071 0.00472
Ca7 -0.00060 -0.00588 0.00197
Ca8 -0.00001 -0.00537 -0.00079
Ca9 0.00019 -0.00439 -0.00083
Ca10 -0.00026 -0.00512 -0.00029
Ca11 -0.00020 0.00109 -0.00574
Ca12 -0.00007 -0.00311 -0.00075
Rb1 -0.00001 0.00435 0.00015
Rb2 0.00027 0.00827 -0.00354
Rb3 0.00019 -0.00394 0.00084
Rb4 0.00005 -0.00288 0.00021
Rb5 -0.00027 -0.00215 0.00036
Rb6 -0.00021 -0.00112 0.00053
Au1 -0.00037 -0.00362 0.00185
Au2 -0.01360 0.18932 0.06947
Au3 -0.00029 -0.00326 0.00041
Au4 -0.00067 0.00392 -0.00179

F9 moved by -0.01500 0.00000 -0.00002
F1 -0.00008 0.00002 0.00102
F2 -0.00035 -0.00033 0.00064
F3 -0.00019 0.00005 0.00042
F4 0.00011 0.00012 -0.00036
F5 -0.00049 -0.00067 -0.00054
F6 -0.00362 -0.00093 -0.00154
F7 -0.00025 0.00046 -0.00028
F8 0.00007 0.00045 0.00056
F9 0.03708 -0.00059 -0.00121
F10 0.00017 0.00148 -0.00053
F11 0.00009 0.00015 0.00001
F12 -0.01253 -0.00200 -0.00182
F13 -0.00026 0.00101 0.00055
F14 -0.00021 0.00124 0.00097
F15 -0.00195 -0.00475 0.00097
F16 0.00077 -0.00050 -0.00039
F17 -0.00025 -0.00039 0.00049
F18 -0.00016 -0.00028 0.00064
F19 0.00050 -0.00087 -0.00064
F20 0.00008 0.00006 -0.00089
F21 0.00009 -0.00046 0.00041
F22 0.00016 -0.00025 -0.00064
F23 -0.00007 0.00048 -0.00061
F24 0.00015 0.00011 -0.00040
F25 0.00024 0.00053 0.00034
F26 0.00013 -0.00072 0.00052
F27 0.00009 0.00081 -0.00035
F28 0.00033 0.00160 0.00047
F29 -0.00024 0.00006 0.00054
F30 -0.00023 0.00000 -0.00061
F31 0.00012 0.00074 -0.00068
F32 0.00020 0.00098 -0.00085
F33 0.00025 -0.00057 0.00073
F34 -0.00010 0.00023 0.00006
F35 0.00023 -0.00031 -0.00026
F36 0.00005 0.00009 0.00029
K1 0.00027 0.00503 0.00178
K2 -0.00059 0.00075 0.00005
Ca1 -0.00360 -0.00032 0.00158
Ca2 -0.01515 0.00342 -0.00017
Ca3 0.00001 -0.00099 0.00069
Ca4 0.00028 -0.00078 0.00009
Ca5 0.00008 -0.00047 -0.00116
Ca6 -0.00023 0.00111 -0.00072
Ca7 -0.00072 -0.00064 0.00128
Ca8 -0.00002 -0.00104 -0.00077
Ca9 0.00020 0.00029 -0.00050
Ca10 -0.00026 -0.00092 -0.00008
Ca11 -0.00008 -0.00038 0.00084
Ca12 -0.00005 0.00087 0.00029
Rb1 -0.00005 -0.00033 -0.00031
Rb2 0.00017 0.00027 -0.00007
Rb3 0.00025 -0.00009 0.00032
Rb4 0.00005 -0.00028 0.00023
Rb5 -0.00026 0.00034 0.00007
Rb6 -0.00025 -0.00018 -0.00044
Au1 -0.00010 -0.00052 0.00055
Au2 0.00009 -0.00045 0.00016
Au3 -0.00011 -0.00075 0.00000
Au4 0.00007 -0.00104 -0.00077

F9 moved by 0.01500 0.00000 0.00002
F1 -0.00008 0.00005 0.00074
F2 -0.00065 -0.00141 0.00065
F3 -0.00017 0.00012 0.00029
F4 -0.00021 0.00008 -0.00022
F5 0.00022 -0.00088 -0.00038
F6 0.00345 -0.00010 0.00059
F7 -0.00025 0.00045 -0.00027
F8 0.00007 0.00042 0.00058
F9 -0.03728 0.00024 0.00329
F10 -0.00083 0.00171 -0.00044
F11 0.00010 0.00022 -0.00014
F12 0.01298 0.00222 0.00346
F13 0.00008 0.00053 0.00007
F14 -0.00020 0.00122 0.00094
F15 0.00158 0.00353 -0.00233
F16 -0.00035 0.00047 -0.00070
F17 -0.00021 -0.00029 0.00004
F18 -0.00016 -0.00028 0.00063
F19 0.00050 -0.00088 -0.00064
F20 0.00008 0.00002 -0.00088
F21 0.00009 -0.00048 0.00040
F22 0.00016 -0.00031 -0.00065
F23 -0.00006 0.00041 -0.00052
F24 0.00015 0.00007 -0.00040
F25 0.00025 0.00037 0.00021
F26 0.00013 -0.00070 0.00049
F27 0.00009 0.00078 -0.00032
F28 0.00033 0.00158 0.00047
F29 -0.00024 0.00002 0.00051
F30 -0.00023 0.00001 -0.00060
F31 0.00012 0.00073 -0.00068
F32 0.00020 0.00148 -0.00107
F33 0.00025 -0.00059 0.00073
F34 -0.00010 0.00018 0.00006
F35 0.00023 -0.00034 -0.00026
F36 0.00005 0.00006 0.00022
K1 0.00095 -0.00341 -0.00180
K2 -0.00059 0.00077 0.00006
Ca1 0.00506 -0.00083 -0.00428
Ca2 0.01465 -0.00113 0.00014
Ca3 0.00003 -0.00093 0.00090
Ca4 0.00023 -0.00090 0.00004
Ca5 0.00008 -0.00023 -0.00050
Ca6 0.00026 0.00072 0.00009
Ca7 -0.00072 -0.00062 0.00126
Ca8 -0.00002 -0.00093 -0.00079
Ca9 0.00020 0.00030 -0.00046
Ca10 -0.00026 -0.00078 0.00000
Ca11 -0.00008 -0.00034 0.00082
Ca12 -0.00005 0.00093 0.00030
Rb1 -0.00006 -0.00025 -0.00031
Rb2 0.00035 0.00036 0.00003
Rb3 0.00024 -0.00022 0.00059
Rb4 0.00005 -0.00029 0.00038
Rb5 -0.00026 0.00028 -0.00002
Rb6 -0.00025 -0.00014 -0.00045
Au1 -0.00003 -0.00153 0.00097
Au2 0.00009 -0.00043 0.00017
Au3 -0.00007 -0.00015 -0.00032
Au4 0.00007 -0.00101 -0.00076

F9 moved by 0.00035 0.00000 -0.01500
F1 -0.00006 0.00053 -0.00103
F2 -0.00047 -0.00408 0.00163
F3 -0.00019 -0.00022 -0.00505
F4 -0.00002 0.00322 -0.00070
F5 -0.00019 0.00334 0.00854
F6 -0.00115 -0.00534 -0.01065
F7 -0.00025 0.00196 -0.00080
F8 0.00015 -0.00143 -0.00084
F9 -0.00321 0.00035 0.09715
F10 -0.00040 0.00680 -0.00668
F11 0.00009 0.00097 -0.00532
F12 -0.00177 -0.01513 -0.00552
F13 -0.00019 -0.00341 -0.00772
F14 -0.00016 0.00053 0.00172
F15 0.00195 0.00831 0.00106
F16 0.00058 0.01050 -0.01488
F17 -0.00026 -0.00333 -0.00192
F18 -0.00017 0.00001 -0.00214
F19 0.00051 -0.00108 -0.00112
F20 0.00007 0.00069 -0.00077
F21 0.00009 -0.00033 0.00028
F22 0.00016 -0.00022 -0.00051
F23 -0.00005 0.00069 -0.00030
F24 0.00015 0.00031 -0.00039
F25 0.00025 -0.00048 -0.00010
F26 0.00013 -0.00041 0.00034
F27 0.00009 0.00097 -0.00021
F28 0.00033 0.00174 0.00066
F29 -0.00025 0.00017 0.00038
F30 -0.00023 0.00026 -0.00060
F31 0.00012 0.00088 -0.00073
F32 0.00029 0.00255 -0.00158
F33 0.00025 -0.00058 0.00069
F34 -0.00010 0.00032 0.00012
F35 0.00024 0.00019 -0.00042
F36 0.00005 0.00013 -0.00003
K1 0.00268 -0.00465 -0.00849
K2 -0.00060 0.00069 0.00021
Ca1 0.00360 0.00126 -0.04373
Ca2 -0.00122 0.00022 -0.02621
Ca3 0.00002 0.00081 0.00985
Ca4 0.00027 -0.00585 0.00491
Ca5 0.00007 0.00262 0.00138
Ca6 -0.00011 0.00344 0.01332
Ca7 -0.00073 -0.00094 0.00112
Ca8 -0.00002 -0.00128 -0.00102
Ca9 0.00020 -0.00005 -0.00023
Ca10 -0.00026 -0.00062 0.00015
Ca11 -0.00007 -0.00159 0.00163
Ca12 -0.00005 0.00045 0.00044
Rb1 -0.00007 -0.00158 -0.00148
Rb2 0.00024 0.00448 -0.00071
Rb3 0.00019 -0.00181 0.00475
Rb4 0.00006 -0.00063 0.00099
Rb5 -0.00026 -0.00022 -0.00017
Rb6 -0.00024 -0.00053 -0.00068
Au1 -0.00025 -0.00419 0.00219
Au2 -0.00001 0.00054 0.00103
Au3 0.00003 0.00090 -0.00122
Au4 0.00006 -0.00088 -0.00062

F9 moved by -0.00035 0.00000 0.01500
F1 -0.00009 -0.00048 0.00281
F2 -0.00052 0.00236 -0.00034
F3 -0.00017 0.00039 0.00581
F4 -0.00009 -0.00310 0.00023
F5 -0.00007 -0.00500 -0.00957
F6 0.00093 0.00432 0.00976
F7 -0.00024 -0.00106 0.00027
F8 -0.00001 0.00234 0.00198
F9 0.00326 0.00118 -0.10008
F10 -0.00027 -0.00372 0.00580
F11 0.00010 -0.00057 0.00523
F12 0.00229 0.01539 0.00668
F13 0.00001 0.00510 0.00849
F14 -0.00025 0.00191 0.00017
F15 -0.00238 -0.00947 -0.00254
F16 -0.00014 -0.01016 0.01352
F17 -0.00021 0.00267 0.00247
F18 -0.00015 -0.00055 0.00345
F19 0.00049 -0.00068 -0.00015
F20 0.00008 -0.00063 -0.00098
F21 0.00009 -0.00062 0.00053
F22 0.00016 -0.00035 -0.00077
F23 -0.00008 0.00018 -0.00083
F24 0.00015 -0.00014 -0.00041
F25 0.00024 0.00137 0.00064
F26 0.00013 -0.00102 0.00067
F27 0.00009 0.00062 -0.00046
F28 0.00033 0.00143 0.00027
F29 -0.00024 -0.00010 0.00068
F30 -0.00024 -0.00027 -0.00061
F31 0.00012 0.00058 -0.00063
F32 0.00011 -0.00011 -0.00033
F33 0.00025 -0.00059 0.00077
F34 -0.00010 0.00008 0.00001
F35 0.00023 -0.00085 -0.00010
F36 0.00005 0.00001 0.00055
K1 -0.00140 0.00594 0.00848
K2 -0.00058 0.00084 -0.00010
Ca1 -0.00250 -0.00295 0.04593
Ca2 0.00078 0.00078 0.02698
Ca3 0.00002 -0.00282 -0.00837
Ca4 0.00024 0.00414 -0.00489
Ca5 0.00009 -0.00331 -0.00307
Ca6 0.00014 -0.00165 -0.01399
Ca7 -0.00072 -0.00029 0.00142
Ca8 -0.00002 -0.00067 -0.00054
Ca9 0.00020 0.00066 -0.00073
Ca10 -0.00026 -0.00105 -0.00023
Ca11 -0.00009 0.00090 0.00001
Ca12 -0.00004 0.00137 0.00015
Rb1 -0.00005 0.00105 0.00087
Rb2 0.00028 -0.00389 0.00073
Rb3 0.00030 0.00154 -0.00390
Rb4 0.00005 0.00008 -0.00039
Rb5 -0.00025 0.00084 0.00022
Rb6 -0.00025 0.00022 -0.00021
Au1 0.00010 0.00214 -0.00068
Au2 0.00018 -0.00144 -0.00071
Au3 -0.00020 -0.00179 0.00090
Au4 0.00008 -0.00114 -0.00089

F9 moved by 0.00000 -0.01500 0.00000
F1 -0.00007 0.00065 0.00060
F2 -0.00027 -0.00407 -0.00083
F3 -0.00018 0.00286 0.00009
F4 -0.00006 -0.00203 0.00310
F5 -0.00019 -0.02333 -0.00176
F6 -0.00035 0.00651 -0.00566
F7 -0.00024 -0.00113 0.00054
F8 0.00009 0.00067 -0.00055
F9 -0.00063 0.09319 0.00104
F10 -0.00037 0.00556 0.00063
F11 0.00008 0.00283 0.00118
F12 -0.00156 0.00408 -0.01308
F13 -0.00008 0.00407 0.00063
F14 0.00001 -0.00122 -0.00043
F15 -0.00341 -0.01121 0.00665
F16 0.00018 0.00260 0.01157
F17 -0.00031 0.00175 -0.00153
F18 -0.00015 0.00047 0.00235
F19 0.00053 -0.00200 -0.00077
F20 0.00011 -0.00218 -0.00040
F21 0.00012 -0.00193 0.00030
F22 0.00014 -0.00208 -0.00126
F23 -0.00015 -0.00241 -0.00030
F24 0.00015 -0.00169 -0.00043
F25 0.00025 -0.00039 -0.00041
F26 0.00013 -0.00238 0.00094
F27 0.00009 -0.00100 -0.00008
F28 0.00030 -0.00021 0.00021
F29 -0.00025 -0.00171 0.00054
F30 -0.00028 -0.00194 -0.00055
F31 0.00011 -0.00103 -0.00083
F32 0.00000 -0.00149 0.00035
F33 0.00052 -0.00273 0.00023
F34 -0.00010 -0.00155 -0.00018
F35 0.00022 -0.00241 -0.00010
F36 0.00006 -0.00107 0.00016
K1 0.00469 -0.02395 -0.00594
K2 -0.00059 0.00242 0.00020
Ca1 0.00091 -0.02018 0.00035
Ca2 0.00088 -0.02974 0.00339
Ca3 0.00001 -0.00544 0.00062
Ca4 0.00024 -0.00042 -0.00525
Ca5 0.00008 -0.00050 0.00223
Ca6 0.00010 -0.00960 0.00079
Ca7 -0.00077 0.00312 0.00123
Ca8 -0.00003 0.00301 -0.00035
Ca9 0.00020 0.00340 -0.00055
Ca10 -0.00025 0.00192 0.00063
Ca11 -0.00008 0.00258 -0.00005
Ca12 -0.00002 0.00445 0.00036
Rb1 -0.00006 0.00338 -0.00075
Rb2 0.00021 0.00166 0.00415
Rb3 0.00022 -0.00227 -0.00023
Rb4 0.00004 0.00059 -0.00043
Rb5 -0.00024 0.00240 -0.00049
Rb6 -0.00027 0.00197 -0.00032
Au1 0.00044 0.00421 -0.00167
Au2 0.00002 0.00047 0.00043
Au3 0.00013 0.00283 -0.00085
Au4 -0.00030 0.00165 0.00048

F9 moved by 0.00000 0.01500 0.00000
F1 -0.00008 -0.00056 0.00116
F2 -0.00071 0.00227 0.00209
F3 -0.00018 -0.00268 0.00064
F4 -0.00005 0.00216 -0.00364
F5 -0.00007 0.02263 0.00074
F6 0.00017 -0.00738 0.00490
F7 -0.00025 0.00202 -0.00108
F8 0.00005 0.00018 0.00168
F9 0.00020 -0.09149 0.00188
F10 -0.00030 -0.00231 -0.00160
F11 0.00011 -0.00245 -0.00131
F12 0.00205 -0.00423 0.01432
F13 -0.00010 -0.00251 -0.00001
F14 -0.00042 0.00366 0.00235
F15 0.00288 0.00987 -0.00790
F16 0.00025 -0.00259 -0.01275
F17 -0.00015 -0.00237 0.00204
F18 -0.00017 -0.00104 -0.00107
F19 0.00047 0.00023 -0.00051
F20 0.00004 0.00225 -0.00137
F21 0.00007 0.00098 0.00051
F22 0.00019 0.00151 -0.00003
F23 0.00002 0.00327 -0.00083
F24 0.00015 0.00186 -0.00037
F25 0.00024 0.00129 0.00093
F26 0.00013 0.00095 0.00007
F27 0.00009 0.00258 -0.00058
F28 0.00036 0.00337 0.00073
F29 -0.00024 0.00178 0.00051
F30 -0.00019 0.00194 -0.00066
F31 0.00013 0.00248 -0.00053
F32 0.00040 0.00392 -0.00225
F33 -0.00002 0.00156 0.00123
F34 -0.00009 0.00195 0.00030
F35 0.00024 0.00174 -0.00043
F36 0.00004 0.00122 0.00036
K1 -0.00311 0.02375 0.00518
K2 -0.00059 -0.00088 -0.00009
Ca1 0.00055 0.01891 -0.00303
Ca2 -0.00141 0.03141 -0.00321
Ca3 0.00002 0.00351 0.00097
Ca4 0.00027 -0.00123 0.00535
Ca5 0.00007 -0.00022 -0.00384
Ca6 -0.00006 0.01136 -0.00147
Ca7 -0.00067 -0.00435 0.00131
Ca8 -0.00001 -0.00495 -0.00121
Ca9 0.00020 -0.00279 -0.00041
Ca10 -0.00026 -0.00359 -0.00070
Ca11 -0.00008 -0.00327 0.00171
Ca12 -0.00007 -0.00262 0.00024
Rb1 -0.00005 -0.00395 0.00013
Rb2 0.00032 -0.00100 -0.00420
Rb3 0.00027 0.00194 0.00113
Rb4 0.00007 -0.00115 0.00103
Rb5 -0.00027 -0.00177 0.00054
Rb6 -0.00022 -0.00228 -0.00057
Au1 -0.00059 -0.00622 0.00317
Au2 0.00015 -0.00133 -0.00010
Au3 -0.00031 -0.00368 0.00052
Au4 0.00044 -0.00367 -0.00200

F10 moved by -0.01500 0.00000 -0.00002
F1 -0.00085 -0.00015 0.00091
F2 -0.00050 -0.00091 0.00075
F3 -0.00023 0.00012 0.00023
F4 -0.00005 0.00009 -0.00030
F5 -0.00014 -0.00065 -0.00057
F6 -0.00009 -0.00056 -0.00041
F7 -0.00025 0.00047 -0.00028
F8 0.00003 0.00045 0.00062
F9 0.00039 0.00069 0.00054
F10 0.06451 -0.00350 -0.00337
F11 0.00005 0.00016 -0.00008
F12 -0.00321 0.00058 0.00091
F13 -0.00770 0.00118 0.00076
F14 -0.00021 0.00128 0.00097
F15 0.00003 0.00199 0.00405
F16 0.00021 0.00001 -0.00063
F17 -0.00016 -0.00037 0.00036
F18 -0.00016 -0.00030 0.00063
F19 0.00050 -0.00085 -0.00063
F20 0.00008 0.00007 -0.00089
F21 0.00009 -0.00045 0.00041
F22 0.00016 -0.00024 -0.00060
F23 -0.00006 0.00054 -0.00057
F24 0.00015 0.00012 -0.00040
F25 0.00024 0.00042 0.00031
F26 0.00013 -0.00070 0.00048
F27 0.00009 0.00083 -0.00034
F28 0.00033 0.00162 0.00047
F29 -0.00024 0.00006 0.00053
F30 -0.00023 0.00004 -0.00061
F31 0.00012 0.00076 -0.00068
F32 0.00026 0.00141 -0.00106
F33 0.00024 -0.00054 0.00074
F34 -0.00010 0.00023 0.00008
F35 0.00023 -0.00030 -0.00026
F36 0.00005 0.00007 0.00027
K1 0.00065 0.00096 0.00005
K2 -0.00059 0.00073 0.00005
Ca1 -0.04030 0.00273 -0.00690
Ca2 -0.00022 0.00028 0.00070
Ca3 -0.00057 -0.00064 0.00092
Ca4 0.00026 -0.00084 0.00009
Ca5 0.00011 -0.00026 -0.00100
Ca6 0.00001 0.00094 -0.00031
Ca7 -0.00072 -0.00069 0.00128
Ca8 -0.00002 -0.00106 -0.00080
Ca9 0.00020 0.00026 -0.00047
Ca10 -0.00026 -0.00086 -0.00009
Ca11 -0.00008 -0.00040 0.00083
Ca12 -0.00005 0.00085 0.00029
Rb1 -0.00006 -0.00033 -0.00029
Rb2 0.00027 0.00020 -0.00008
Rb3 -0.01176 -0.00172 0.00327
Rb4 0.00005 -0.00023 0.00034
Rb5 -0.00026 0.00027 0.00005
Rb6 -0.00025 -0.00019 -0.00044
Au1 -0.00024 -0.00166 0.00096
Au2 0.00008 -0.00047 0.00015
Au3 -0.00009 -0.00049 -0.00019
Au4 0.00008 -0.00107 -0.00078

F10 moved by 0.01500 0.00000 0.00002
F1 0.00070 0.00021 0.00084
F2 -0.00050 -0.00086 0.00054
F3 -0.00013 0.00006 0.00045
F4 -0.00005 0.00006 -0.00023
F5 -0.00012 -0.00075 -0.00045
F6 -0.00010 -0.00041 -0.00043
F7 -0.00025 0.00044 -0.00026
F8 0.00011 0.00042 0.00053
F9 -0.00061 0.00075 0.00066
F10 -0.06491 0.00489 0.00407
F11 0.00014 0.00021 -0.00005
F12 0.00364 -0.00059 0.00041
F13 0.00753 0.00057 0.00004
F14 -0.00020 0.00118 0.00095
F15 -0.00056 -0.00318 -0.00539
F16 0.00022 0.00006 -0.00051
F17 -0.00030 -0.00029 0.00018
F18 -0.00016 -0.00026 0.00066
F19 0.00050 -0.00090 -0.00065
F20 0.00008 0.00001 -0.00088
F21 0.00009 -0.00049 0.00040
F22 0.00016 -0.00032 -0.00068
F23 -0.00007 0.00035 -0.00056
F24 0.00015 0.00006 -0.00040
F25 0.00025 0.00047 0.00023
F26 0.00013 -0.00072 0.00052
F27 0.00009 0.00076 -0.00033
F28 0.00033 0.00156 0.00047
F29 -0.00025 0.00002 0.00053
F30 -0.00024 -0.00003 -0.00060
F31 0.00012 0.00070 -0.00068
F32 0.00015 0.00105 -0.00086
F33 0.00025 -0.00062 0.00072
F34 -0.00010 0.00018 0.00005
F35 0.00023 -0.00036 -0.00026
F36 0.00005 0.00008 0.00025
K1 0.00060 0.00060 -0.00008
K2 -0.00059 0.00079 0.00006
Ca1 0.04162 -0.00192 0.00179
Ca2 -0.00024 0.00029 0.00025
Ca3 0.00061 -0.00121 0.00069
Ca4 0.00026 -0.00085 0.00000
Ca5 0.00005 -0.00042 -0.00066
Ca6 0.00002 0.00086 -0.00030
Ca7 -0.00072 -0.00056 0.00126
Ca8 -0.00002 -0.00090 -0.00076
Ca9 0.00020 0.00034 -0.00049
Ca10 -0.00026 -0.00083 0.00000
Ca11 -0.00008 -0.00032 0.00083
Ca12 -0.00005 0.00096 0.00031
Rb1 -0.00006 -0.00025 -0.00032
Rb2 0.00025 0.00039 0.00003
Rb3 0.01223 0.00097 -0.00158
Rb4 0.00005 -0.00033 0.00027
Rb5 -0.00025 0.00034 0.00000
Rb6 -0.00025 -0.00012 -0.00044
Au1 0.00010 -0.00039 0.00054
Au2 0.00009 -0.00041 0.00017
Au3 -0.00008 -0.00039 -0.00014
Au4 0.00007 -0.00097 -0.00074

F10 moved by 0.00035 0.00000 -0.01500
F1 0.00011 0.00637 -0.00186
F2 -0.00051 -0.00110 -0.00163
F3 -0.00016 -0.00302 -0.00662
F4 -0.00006 0.00039 -0.00181
F5 -0.00017 0.00135 -0.00184
F6 0.00001 -0.00067 -0.00493
F7 -0.00025 0.00025 -0.00060
F8 0.00008 -0.00114 0.00197
F9 -0.00017 0.00185 -0.00554
F10 -0.00566 -0.02318 0.07106
F11 0.00010 -0.00211 -0.00194
F12 -0.00005 0.01539 -0.00317
F13 0.00024 -0.00776 0.00615
F14 -0.00029 0.00227 0.00128
F15 0.00394 -0.01647 -0.01239
F16 0.00018 -0.00064 -0.00396
F17 -0.00027 0.00026 -0.00341
F18 -0.00015 -0.00202 -0.00035
F19 0.00050 -0.00093 -0.00067
F20 0.00007 0.00035 -0.00117
F21 0.00009 -0.00029 0.00039
F22 0.00015 -0.00027 -0.00148
F23 -0.00009 -0.00012 -0.00062
F24 0.00015 0.00022 -0.00053
F25 0.00025 0.00197 -0.00090
F26 0.00012 -0.00008 0.00098
F27 0.00009 0.00077 -0.00042
F28 0.00033 0.00171 0.00051
F29 -0.00024 0.00047 0.00050
F30 -0.00023 0.00004 -0.00037
F31 0.00012 0.00099 -0.00049
F32 -0.00008 -0.00098 0.00105
F33 0.00022 -0.00032 0.00089
F34 -0.00010 0.00041 -0.00020
F35 0.00023 -0.00019 -0.00035
F36 0.00005 0.00096 0.00002
K1 0.00050 0.00255 0.00435
K2 -0.00058 0.00066 -0.00005
Ca1 -0.00152 0.01380 -0.03937
Ca2 -0.00022 -0.00239 0.00790
Ca3 0.00005 0.00994 0.00277
Ca4 0.00026 0.00049 0.00298
Ca5 0.00013 -0.00295 0.00546
Ca6 -0.00002 0.00333 0.00878
Ca7 -0.00071 -0.00085 0.00106
Ca8 -0.00002 -0.00095 -0.00029
Ca9 0.00020 -0.00043 -0.00087
Ca10 -0.00026 -0.00217 0.00096
Ca11 -0.00008 -0.00039 0.00124
Ca12 -0.00005 0.00050 0.00052
Rb1 -0.00005 -0.00115 0.00018
Rb2 0.00030 -0.00185 -0.00261
Rb3 0.00271 0.00489 -0.01518
Rb4 0.00002 -0.00282 -0.00133
Rb5 -0.00025 0.00071 -0.00041
Rb6 -0.00024 -0.00037 -0.00039
Au1 0.00111 0.00637 -0.00247
Au2 0.00006 0.00010 0.00010
Au3 -0.00008 -0.00010 0.00025
Au4 0.00018 -0.00168 -0.00114

F10 moved by -0.00035 0.00000 0.01500
F1 -0.00026 -0.00636 0.00363
F2 -0.00048 -0.00067 0.00293
F3 -0.00020 0.00323 0.00743
F4 -0.00005 -0.00025 0.00129
F5 -0.00009 -0.00277 0.00084
F6 -0.00019 -0.00028 0.00413
F7 -0.00025 0.00065 0.00006
F8 0.00006 0.00201 -0.00084
F9 -0.00008 -0.00038 0.00694
F10 0.00495 0.02619 -0.07176
F11 0.00009 0.00251 0.00181
F12 0.00053 -0.01525 0.00440
F13 -0.00042 0.00932 -0.00560
F14 -0.00011 0.00018 0.00063
F15 -0.00417 0.01497 0.01066
F16 0.00025 0.00072 0.00285
F17 -0.00019 -0.00092 0.00396
F18 -0.00017 0.00147 0.00163
F19 0.00050 -0.00083 -0.00061
F20 0.00008 -0.00028 -0.00059
F21 0.00009 -0.00066 0.00043
F22 0.00017 -0.00029 0.00020
F23 -0.00004 0.00101 -0.00051
F24 0.00015 -0.00004 -0.00027
F25 0.00024 -0.00109 0.00144
F26 0.00014 -0.00135 0.00003
F27 0.00009 0.00082 -0.00025
F28 0.00033 0.00146 0.00043
F29 -0.00025 -0.00041 0.00056
F30 -0.00023 -0.00003 -0.00084
F31 0.00012 0.00047 -0.00087
F32 0.00048 0.00344 -0.00297
F33 0.00028 -0.00084 0.00057
F34 -0.00010 0.00000 0.00033
F35 0.00023 -0.00047 -0.00017
F36 0.00005 -0.00082 0.00050
K1 0.00076 -0.00102 -0.00439
K2 -0.00059 0.00087 0.00016
Ca1 0.00296 -0.01413 0.03626
Ca2 -0.00023 0.00298 -0.00702
Ca3 -0.00001 -0.01196 -0.00115
Ca4 0.00025 -0.00219 -0.00291
Ca5 0.00003 0.00227 -0.00715
Ca6 0.00006 -0.00157 -0.00947
Ca7 -0.00073 -0.00039 0.00148
Ca8 -0.00002 -0.00100 -0.00127
Ca9 0.00020 0.00104 -0.00009
Ca10 -0.00026 0.00050 -0.00104
Ca11 -0.00008 -0.00031 0.00041
Ca12 -0.00004 0.00132 0.00007
Rb1 -0.00006 0.00058 -0.00080
Rb2 0.00022 0.00248 0.00256
Rb3 -0.00236 -0.00568 0.01676
Rb4 0.00009 0.00227 0.00195
Rb5 -0.00026 -0.00009 0.00046
Rb6 -0.00025 0.00006 -0.00050
Au1 -0.00125 -0.00840 0.00396
Au2 0.00012 -0.00097 0.00022
Au3 -0.00010 -0.00078 -0.00058
Au4 -0.00003 -0.00035 -0.00038

F10 moved by 0.00000 -0.01500 0.00000
F1 -0.00010 -0.00149 0.00315
F2 -0.00044 0.00098 -0.00037
F3 -0.00020 0.00581 0.00034
F4 -0.00005 -0.00026 0.00016
F5 -0.00009 -0.00146 0.00158
F6 -0.00002 0.00239 0.00010
F7 -0.00025 -0.00067 -0.00034
F8 0.00020 -0.00285 -0.00065
F9 -0.00024 0.00466 0.00596
F10 -0.00448 0.05731 -0.02493
F11 0.00008 0.00226 -0.00308
F12 -0.00030 -0.01184 0.01223
F13 0.00040 -0.00824 -0.00871
F14 -0.00003 -0.00090 0.00077
F15 0.00302 0.00340 -0.01011
F16 0.00024 0.00180 0.00066
F17 -0.00022 0.00236 0.00154
F18 -0.00014 -0.00101 -0.00037
F19 0.00054 -0.00249 -0.00128
F20 0.00009 -0.00134 -0.00079
F21 0.00012 -0.00190 0.00023
F22 0.00015 -0.00179 -0.00102
F23 -0.00016 -0.00205 -0.00060
F24 0.00015 -0.00145 -0.00046
F25 0.00024 0.00005 0.00047
F26 0.00014 -0.00258 0.00087
F27 0.00009 -0.00080 -0.00014
F28 0.00030 -0.00010 0.00034
F29 -0.00025 -0.00164 0.00062
F30 -0.00028 -0.00189 -0.00060
F31 0.00011 -0.00106 -0.00083
F32 0.00005 -0.00145 -0.00026
F33 0.00051 -0.00275 0.00029
F34 -0.00010 -0.00134 -0.00011
F35 0.00023 -0.00214 -0.00033
F36 0.00006 -0.00119 0.00049
K1 0.00062 -0.00336 0.00098
K2 -0.00059 0.00257 0.00022
Ca1 0.00335 -0.03375 0.01011
Ca2 -0.00019 -0.00166 -0.00565
Ca3 0.00003 0.00043 0.01231
Ca4 0.00026 -0.00067 0.00055
Ca5 0.00008 -0.00172 -0.00251
Ca6 0.00007 -0.00598 -0.00129
Ca7 -0.00078 0.00300 0.00120
Ca8 -0.00003 0.00242 -0.00042
Ca9 0.00020 0.00348 -0.00057
Ca10 -0.00025 0.00160 0.00006
Ca11 -0.00007 0.00203 0.00124
Ca12 -0.00002 0.00414 0.00043
Rb1 -0.00006 0.00118 -0.00093
Rb2 0.00024 0.00406 -0.00034
Rb3 -0.00112 -0.01009 0.00761
Rb4 0.00005 0.00159 -0.00046
Rb5 -0.00025 0.00245 -0.00011
Rb6 -0.00027 0.00153 -0.00048
Au1 -0.00028 -0.00155 0.00115
Au2 -0.00012 0.00231 0.00117
Au3 -0.00006 0.00037 0.00057
Au4 -0.00022 0.00128 0.00029

F10 moved by 0.00000 0.01500 0.00000
F1 -0.00005 0.00158 -0.00138
F2 -0.00056 -0.00271 0.00164
F3 -0.00016 -0.00564 0.00037
F4 -0.00006 0.00040 -0.00069
F5 -0.00017 0.00002 -0.00259
F6 -0.00017 -0.00333 -0.00092
F7 -0.00025 0.00156 -0.00020
F8 -0.00006 0.00372 0.00178
F9 0.00000 -0.00321 -0.00456
F10 0.00385 -0.05454 0.02463
F11 0.00011 -0.00188 0.00297
F12 0.00079 0.01202 -0.01126
F13 -0.00059 0.00996 0.00948
F14 -0.00038 0.00334 0.00114
F15 -0.00340 -0.00442 0.00861
F16 0.00019 -0.00174 -0.00178
F17 -0.00024 -0.00300 -0.00102
F18 -0.00018 0.00045 0.00166
F19 0.00045 0.00073 0.00000
F20 0.00006 0.00141 -0.00097
F21 0.00007 0.00095 0.00058
F22 0.00018 0.00122 -0.00027
F23 0.00003 0.00291 -0.00053
F24 0.00015 0.00162 -0.00034
F25 0.00025 0.00085 0.00007
F26 0.00013 0.00115 0.00014
F27 0.00009 0.00238 -0.00052
F28 0.00036 0.00327 0.00060
F29 -0.00024 0.00170 0.00044
F30 -0.00019 0.00189 -0.00061
F31 0.00013 0.00251 -0.00053
F32 0.00035 0.00387 -0.00165
F33 -0.00002 0.00158 0.00117
F34 -0.00009 0.00174 0.00023
F35 0.00024 0.00148 -0.00019
F36 0.00004 0.00134 0.00002
K1 0.00064 0.00486 -0.00102
K2 -0.00059 -0.00103 -0.00012
Ca1 -0.00196 0.03254 -0.01327
Ca2 -0.00027 0.00229 0.00654
Ca3 0.00001 -0.00236 -0.01078
Ca4 0.00025 -0.00100 -0.00048
Ca5 0.00008 0.00099 0.00087
Ca6 -0.00004 0.00777 0.00066
Ca7 -0.00067 -0.00423 0.00134
Ca8 -0.00001 -0.00437 -0.00113
Ca9 0.00020 -0.00287 -0.00039
Ca10 -0.00026 -0.00328 -0.00013
Ca11 -0.00009 -0.00272 0.00041
Ca12 -0.00007 -0.00232 0.00016
Rb1 -0.00005 -0.00173 0.00032
Rb2 0.00028 -0.00343 0.00031
Rb3 0.00158 0.00977 -0.00649
Rb4 0.00005 -0.00215 0.00106
Rb5 -0.00026 -0.00182 0.00016
Rb6 -0.00022 -0.00184 -0.00041
Au1 0.00012 -0.00056 0.00038
Au2 0.00030 -0.00319 -0.00085
Au3 -0.00012 -0.00125 -0.00088
Au4 0.00037 -0.00331 -0.00181

F11 moved by -0.01500 0.00000 -0.00002
F1 -0.00008 0.00003 0.00090
F2 -0.00050 -0.00086 0.00063
F3 -0.01793 -0.00088 0.00026
F4 0.00008 0.00005 -0.00025
F5 -0.00013 -0.00073 -0.00052
F6 0.00027 -0.00047 -0.00048
F7 -0.00041 0.00047 -0.00028
F8 0.00015 0.00052 0.00055
F9 -0.00012 0.00072 0.00065
F10 -0.00038 0.00156 -0.00047
F11 0.09812 0.00146 0.00304
F12 0.00023 -0.00001 0.00058
F13 -0.00404 0.00068 0.00033
F14 -0.00020 0.00123 0.00095
F15 -0.00021 -0.00059 -0.00071
F16 0.00410 -0.00005 -0.00042
F17 -0.00042 -0.00028 0.00029
F18 -0.02177 -0.00130 0.00064
F19 0.00050 -0.00087 -0.00064
F20 0.00008 0.00004 -0.00088
F21 0.00009 -0.00047 0.00041
F22 0.00016 -0.00027 -0.00064
F23 -0.00006 0.00045 -0.00057
F24 0.00015 0.00009 -0.00040
F25 0.00024 0.00046 0.00027
F26 0.00013 -0.00071 0.00050
F27 0.00009 0.00080 -0.00033
F28 0.00033 0.00159 0.00047
F29 -0.00024 0.00004 0.00053
F30 -0.00024 0.00001 -0.00061
F31 0.00012 0.00073 -0.00068
F32 0.00020 0.00122 -0.00096
F33 0.00025 -0.00058 0.00073
F34 -0.00010 0.00021 0.00006
F35 0.00023 -0.00032 -0.00026
F36 0.00005 0.00008 0.00026
K1 0.00063 0.00075 0.00002
K2 -0.00059 0.00076 0.00005
Ca1 0.00069 -0.00058 -0.00121
Ca2 -0.00025 0.00035 0.00052
Ca3 -0.05140 -0.00046 -0.00227
Ca4 -0.00364 -0.00069 0.00005
Ca5 0.00007 -0.00039 -0.00084
Ca6 -0.00328 0.00105 -0.00036
Ca7 -0.00072 -0.00063 0.00127
Ca8 -0.00002 -0.00099 -0.00078
Ca9 0.00020 0.00029 -0.00048
Ca10 -0.00026 -0.00086 -0.00004
Ca11 -0.00009 -0.00036 0.00082
Ca12 -0.00005 0.00089 0.00030
Rb1 -0.00006 -0.00028 -0.00031
Rb2 0.00026 0.00030 0.00001
Rb3 0.00014 -0.00016 0.00041
Rb4 0.00005 -0.00029 0.00030
Rb5 -0.00026 0.00030 0.00003
Rb6 -0.00025 -0.00016 -0.00044
Au1 -0.00007 -0.00102 0.00076
Au2 0.00010 -0.00047 0.00014
Au3 -0.00009 -0.00046 -0.00016
Au4 0.00007 -0.00102 -0.00076

F11 moved by 0.01500 0.00000 0.00002
F1 -0.00008 0.00003 0.00088
F2 -0.00050 -0.00088 0.00064
F3 0.01758 0.00043 0.00044
F4 -0.00019 0.00008 -0.00029
F5 -0.00013 -0.00071 -0.00053
F6 -0.00046 -0.00046 -0.00036
F7 -0.00009 0.00039 -0.00024
F8 -0.00001 0.00047 0.00057
F9 -0.00012 0.00075 0.00067
F10 -0.00029 0.00159 -0.00048
F11 -0.09790 -0.00171 0.00094
F12 0.00025 0.00001 0.00059
F13 0.00386 0.00084 0.00036
F14 -0.00020 0.00122 0.00094
F15 -0.00021 -0.00058 -0.00070
F16 -0.00367 0.00011 -0.00089
F17 -0.00004 -0.00033 0.00026
F18 0.02145 0.00153 0.00071
F19 0.00050 -0.00087 -0.00063
F20 0.00008 0.00002 -0.00088
F21 0.00009 -0.00048 0.00041
F22 0.00016 -0.00029 -0.00064
F23 -0.00007 0.00043 -0.00057
F24 0.00015 0.00008 -0.00040
F25 0.00025 0.00044 0.00027
F26 0.00013 -0.00072 0.00051
F27 0.00009 0.00079 -0.00033
F28 0.00033 0.00158 0.00047
F29 -0.00024 0.00003 0.00053
F30 -0.00023 0.00000 -0.00061
F31 0.00012 0.00073 -0.00068
F32 0.00020 0.00122 -0.00096
F33 0.00025 -0.00058 0.00073
F34 -0.00010 0.00020 0.00006
F35 0.00023 -0.00034 -0.00026
F36 0.00005 0.00007 0.00026
K1 0.00063 0.00076 -0.00002
K2 -0.00059 0.00077 0.00005
Ca1 0.00076 -0.00063 -0.00125
Ca2 -0.00020 0.00026 0.00046
Ca3 0.05141 -0.00114 0.00006
Ca4 0.00415 -0.00091 -0.00002
Ca5 0.00009 -0.00033 -0.00083
Ca6 0.00331 0.00080 -0.00042
Ca7 -0.00072 -0.00061 0.00127
Ca8 -0.00002 -0.00097 -0.00078
Ca9 0.00020 0.00031 -0.00048
Ca10 -0.00026 -0.00083 -0.00004
Ca11 -0.00007 -0.00033 0.00081
Ca12 -0.00005 0.00092 0.00029
Rb1 -0.00006 -0.00026 -0.00029
Rb2 0.00026 0.00031 -0.00001
Rb3 0.00035 -0.00014 0.00046
Rb4 0.00005 -0.00028 0.00030
Rb5 -0.00026 0.00031 0.00002
Rb6 -0.00025 -0.00015 -0.00044
Au1 -0.00007 -0.00102 0.00076
Au2 0.00008 -0.00046 0.00017
Au3 -0.00009 -0.00044 -0.00016
Au4 0.00007 -0.00101 -0.00075

F11 moved by 0.00035 0.00000 -0.01500
F1 -0.00010 -0.00068 0.00223
F2 -0.00045 0.00035 0.00005
F3 0.00012 -0.00468 0.01457
F4 -0.00009 -0.00292 -0.00221
F5 -0.00011 -0.00239 -0.00493
F6 -0.00002 0.00265 -0.00268
F7 -0.00023 -0.00332 0.00114
F8 -0.00017 0.00867 -0.00044
F9 -0.00004 0.00197 -0.00459
F10 -0.00034 -0.00145 -0.00233
F11 -0.00131 -0.00737 0.11008
F12 0.00025 0.00018 -0.00436
F13 -0.00001 -0.00553 -0.02448
F14 -0.00021 0.00152 -0.00023
F15 -0.00022 -0.00095 -0.00207
F16 0.00024 0.00040 -0.02549
F17 -0.00035 0.00399 0.00217
F18 0.00031 -0.00061 0.01603
F19 0.00046 0.00015 0.00061
F20 0.00009 -0.00076 -0.00108
F21 0.00008 -0.00036 0.00067
F22 0.00016 -0.00014 -0.00065
F23 -0.00006 0.00060 -0.00070
F24 0.00015 0.00004 -0.00038
F25 0.00025 0.00116 0.00053
F26 0.00013 -0.00066 0.00053
F27 0.00009 0.00089 -0.00048
F28 0.00034 0.00176 0.00020
F29 -0.00024 0.00014 0.00066
F30 -0.00023 0.00014 -0.00064
F31 0.00012 0.00096 -0.00062
F32 0.00020 0.00110 -0.00096
F33 0.00019 -0.00009 0.00079
F34 -0.00010 0.00028 0.00006
F35 0.00022 -0.00086 0.00010
F36 0.00005 0.00016 0.00044
K1 0.00055 -0.00082 0.00200
K2 -0.00058 0.00031 -0.00018
Ca1 0.00076 0.00280 0.00900
Ca2 -0.00009 0.00053 0.01155
Ca3 0.00013 0.00119 -0.05122
Ca4 0.00047 0.00000 -0.01779
Ca5 0.00007 -0.00224 -0.00231
Ca6 0.00014 0.00923 -0.02467
Ca7 -0.00070 -0.00104 0.00152
Ca8 -0.00002 -0.00116 -0.00065
Ca9 0.00020 0.00006 -0.00066
Ca10 -0.00026 -0.00124 -0.00023
Ca11 -0.00010 0.00133 -0.00097
Ca12 -0.00004 0.00097 0.00001
Rb1 -0.00004 0.00122 0.00158
Rb2 0.00023 -0.00154 0.00428
Rb3 0.00029 0.00352 -0.00120
Rb4 0.00005 -0.00009 0.00011
Rb5 -0.00026 0.00028 0.00017
Rb6 -0.00025 0.00009 -0.00007
Au1 -0.00012 -0.00084 0.00078
Au2 0.00042 -0.00458 -0.00198
Au3 -0.00015 -0.00114 0.00026
Au4 0.00007 -0.00120 -0.00087

F11 moved by -0.00035 0.00000 0.01500
F1 -0.00006 0.00077 -0.00046
F2 -0.00054 -0.00211 0.00122
F3 -0.00047 0.00517 -0.01377
F4 -0.00002 0.00308 0.00166
F5 -0.00015 0.00099 0.00393
F6 -0.00016 -0.00361 0.00183
F7 -0.00027 0.00424 -0.00170
F8 0.00031 -0.00775 0.00160
F9 -0.00020 -0.00053 0.00596
F10 -0.00032 0.00459 0.00142
F11 0.00140 0.00800 -0.10996
F12 0.00022 -0.00017 0.00556
F13 -0.00016 0.00699 0.02455
F14 -0.00020 0.00094 0.00214
F15 -0.00021 -0.00023 0.00068
F16 0.00019 -0.00037 0.02524
F17 -0.00011 -0.00466 -0.00167
F18 -0.00065 -0.00032 -0.01478
F19 0.00054 -0.00191 -0.00189
F20 0.00007 0.00083 -0.00069
F21 0.00010 -0.00059 0.00015
F22 0.00016 -0.00042 -0.00064
F23 -0.00007 0.00028 -0.00043
F24 0.00015 0.00014 -0.00042
F25 0.00025 -0.00026 0.00001
F26 0.00013 -0.00077 0.00048
F27 0.00009 0.00069 -0.00019
F28 0.00032 0.00142 0.00074
F29 -0.00025 -0.00007 0.00040
F30 -0.00024 -0.00014 -0.00057
F31 0.00012 0.00049 -0.00074
F32 0.00020 0.00134 -0.00095
F33 0.00031 -0.00108 0.00067
F34 -0.00010 0.00013 0.00007
F35 0.00024 0.00020 -0.00062
F36 0.00005 -0.00002 0.00008
K1 0.00071 0.00236 -0.00202
K2 -0.00060 0.00123 0.00029
Ca1 0.00069 -0.00399 -0.01151
Ca2 -0.00037 0.00007 -0.01067
Ca3 0.00001 -0.00292 0.05086
Ca4 0.00003 -0.00080 0.01860
Ca5 0.00009 0.00153 0.00067
Ca6 -0.00010 -0.00860 0.02477
Ca7 -0.00074 -0.00020 0.00102
Ca8 -0.00002 -0.00080 -0.00091
Ca9 0.00020 0.00054 -0.00030
Ca10 -0.00025 -0.00044 0.00015
Ca11 -0.00006 -0.00203 0.00264
Ca12 -0.00005 0.00085 0.00059
Rb1 -0.00007 -0.00180 -0.00219
Rb2 0.00030 0.00213 -0.00432
Rb3 0.00020 -0.00383 0.00205
Rb4 0.00005 -0.00047 0.00049
Rb5 -0.00026 0.00034 -0.00012
Rb6 -0.00024 -0.00041 -0.00082
Au1 -0.00002 -0.00118 0.00073
Au2 -0.00024 0.00369 0.00227
Au3 -0.00003 0.00026 -0.00059
Au4 0.00008 -0.00084 -0.00066

F11 moved by 0.00000 -0.01500 0.00000
F1 -0.00009 -0.00226 0.00017
F2 -0.00057 -0.00258 0.00206
F3 -0.00086 -0.01877 -0.00445
F4 -0.00007 0.00214 -0.00606
F5 -0.00014 0.00251 -0.00068
F6 -0.00025 0.00088 0.00618
F7 -0.00025 -0.00420 -0.00101
F8 0.00009 0.00275 0.00295
F9 -0.00016 0.00337 0.00146
F10 -0.00035 0.00368 -0.00278
F11 0.00168 0.10714 -0.00935
F12 0.00017 0.00297 0.00054
F13 -0.00002 0.00773 -0.00125
F14 -0.00025 0.00176 0.00103
F15 -0.00017 -0.00031 -0.00030
F16 0.00013 0.01234 0.00046
F17 -0.00013 -0.00611 0.00079
F18 -0.00155 -0.02281 -0.00025
F19 0.00053 -0.00265 -0.00070
F20 0.00008 -0.00122 -0.00186
F21 0.00011 -0.00207 0.00031
F22 0.00015 -0.00192 -0.00055
F23 -0.00013 -0.00164 -0.00032
F24 0.00015 -0.00157 -0.00054
F25 0.00024 -0.00226 0.00031
F26 0.00014 -0.00256 0.00060
F27 0.00009 -0.00070 -0.00008
F28 0.00030 0.00004 0.00027
F29 -0.00025 -0.00191 0.00055
F30 -0.00027 -0.00168 -0.00066
F31 0.00010 -0.00103 -0.00081
F32 0.00013 0.00022 -0.00097
F33 0.00047 -0.00238 0.00060
F34 -0.00010 -0.00154 -0.00001
F35 0.00022 -0.00289 -0.00036
F36 0.00006 -0.00157 0.00020
K1 0.00072 0.00107 -0.00229
K2 -0.00058 0.00272 -0.00012
Ca1 0.00077 -0.00517 -0.00025
Ca2 -0.00023 -0.00825 0.00002
Ca3 -0.00005 -0.02826 0.00239
Ca4 0.00060 -0.02089 0.00253
Ca5 0.00006 0.00495 -0.00184
Ca6 0.00024 -0.03506 0.00959
Ca7 -0.00077 0.00263 0.00124
Ca8 -0.00003 0.00247 -0.00069
Ca9 0.00020 0.00358 -0.00034
Ca10 -0.00025 0.00281 -0.00005
Ca11 -0.00007 0.00423 0.00173
Ca12 -0.00002 0.00465 0.00041
Rb1 -0.00004 -0.00033 0.00127
Rb2 0.00029 -0.00202 -0.00134
Rb3 0.00023 0.00198 0.00440
Rb4 0.00006 0.00177 0.00082
Rb5 -0.00025 0.00189 -0.00015
Rb6 -0.00027 0.00148 -0.00021
Au1 -0.00001 -0.00049 0.00045
Au2 0.00003 0.00155 -0.00162
Au3 0.00008 0.00187 -0.00089
Au4 -0.00001 -0.00009 -0.00065

F11 moved by 0.00000 0.01500 0.00000
F1 -0.00007 0.00233 0.00158
F2 -0.00043 0.00081 -0.00077
F3 0.00049 0.01857 0.00507
F4 -0.00004 -0.00202 0.00557
F5 -0.00012 -0.00395 -0.00032
F6 0.00006 -0.00179 -0.00694
F7 -0.00024 0.00514 0.00046
F8 0.00005 -0.00198 -0.00181
F9 -0.00008 -0.00190 -0.00007
F10 -0.00031 -0.00046 0.00184
F11 -0.00152 -0.10596 0.00596
F12 0.00030 -0.00296 0.00070
F13 -0.00016 -0.00605 0.00213
F14 -0.00016 0.00068 0.00088
F15 -0.00025 -0.00084 -0.00108
F16 0.00030 -0.01224 -0.00178
F17 -0.00033 0.00539 -0.00028
F18 0.00129 0.02271 0.00155
F19 0.00046 0.00088 -0.00059
F20 0.00007 0.00130 0.00010
F21 0.00007 0.00112 0.00050
F22 0.00017 0.00135 -0.00074
F23 0.00000 0.00252 -0.00081
F24 0.00015 0.00174 -0.00026
F25 0.00025 0.00314 0.00023
F26 0.00012 0.00113 0.00041
F27 0.00009 0.00228 -0.00058
F28 0.00036 0.00313 0.00067
F29 -0.00023 0.00198 0.00050
F30 -0.00020 0.00168 -0.00055
F31 0.00014 0.00248 -0.00056
F32 0.00027 0.00223 -0.00095
F33 0.00003 0.00120 0.00086
F34 -0.00009 0.00195 0.00014
F35 0.00024 0.00223 -0.00017
F36 0.00004 0.00171 0.00031
K1 0.00053 0.00046 0.00223
K2 -0.00060 -0.00118 0.00023
Ca1 0.00068 0.00388 -0.00236
Ca2 -0.00023 0.00884 0.00086
Ca3 0.00010 0.02623 -0.00055
Ca4 -0.00012 0.02060 -0.00126
Ca5 0.00010 -0.00561 0.00019
Ca6 -0.00020 0.03465 -0.00844
Ca7 -0.00068 -0.00387 0.00130
Ca8 -0.00001 -0.00442 -0.00088
Ca9 0.00020 -0.00297 -0.00061
Ca10 -0.00026 -0.00448 -0.00003
Ca11 -0.00009 -0.00496 -0.00006
Ca12 -0.00007 -0.00283 0.00018
Rb1 -0.00007 -0.00023 -0.00191
Rb2 0.00024 0.00267 0.00127
Rb3 0.00025 -0.00231 -0.00346
Rb4 0.00005 -0.00233 -0.00021
Rb5 -0.00027 -0.00127 0.00020
Rb6 -0.00022 -0.00179 -0.00068
Au1 -0.00013 -0.00155 0.00106
Au2 0.00014 -0.00239 0.00198
Au3 -0.00026 -0.00274 0.00056
Au4 0.00015 -0.00194 -0.00086

F12 moved by -0.01500 0.00000 -0.00002
F1 -0.00008 0.00007 0.00085
F2 -0.00050 -0.00089 0.00065
F3 -0.00019 0.00002 0.00034
F4 -0.00014 -0.00001 -0.00029
F5 -0.00633 0.00010 -0.00189
F6 -0.00017 -0.00048 -0.00046
F7 -0.00025 0.00044 -0.00027
F8 -0.00007 0.00049 0.00068
F9 -0.01286 -0.00117 -0.00184
F10 -0.00375 0.00110 -0.00083
F11 0.00009 0.00013 -0.00004
F12 0.07252 -0.01028 0.00823
F13 -0.00364 0.00054 -0.00002
F14 -0.00054 0.00135 0.00092
F15 -0.00020 -0.00062 -0.00073
F16 0.00042 -0.00002 -0.00050
F17 -0.00023 -0.00035 0.00025
F18 -0.00016 -0.00033 0.00068
F19 0.00049 -0.00084 -0.00062
F20 0.00008 0.00006 -0.00090
F21 0.00009 -0.00044 0.00041
F22 0.00016 -0.00025 -0.00063
F23 -0.00006 0.00049 -0.00057
F24 0.00015 0.00012 -0.00040
F25 0.00025 0.00047 0.00027
F26 0.00013 -0.00067 0.00050
F27 0.00009 0.00083 -0.00034
F28 0.00033 0.00163 0.00047
F29 -0.00024 0.00007 0.00053
F30 -0.00023 0.00005 -0.00061
F31 0.00012 0.00077 -0.00068
F32 0.00021 0.00128 -0.00097
F33 0.00024 -0.00052 0.00075
F34 -0.00010 0.00024 0.00007
F35 0.00023 -0.00030 -0.00026
F36 0.00005 0.00010 0.00025
K1 0.00062 0.00084 -0.00006
K2 -0.00059 0.00072 0.00004
Ca1 -0.03509 0.01077 -0.00384
Ca2 -0.00480 0.00063 -0.00007
Ca3 -0.00016 -0.00078 0.00055
Ca4 0.00025 -0.00073 0.00002
Ca5 0.00008 -0.00036 -0.00081
Ca6 0.00001 0.00095 -0.00030
Ca7 -0.00072 -0.00071 0.00127
Ca8 -0.00002 -0.00106 -0.00078
Ca9 0.00020 0.00023 -0.00048
Ca10 -0.00026 -0.00090 -0.00004
Ca11 -0.00008 -0.00038 0.00081
Ca12 -0.00005 0.00084 0.00029
Rb1 -0.00006 -0.00031 -0.00026
Rb2 -0.00509 0.00064 0.00017
Rb3 0.00023 -0.00019 0.00057
Rb4 0.00005 -0.00032 0.00031
Rb5 -0.00026 0.00026 0.00003
Rb6 -0.00025 -0.00019 -0.00044
Au1 -0.00008 -0.00111 0.00078
Au2 0.00010 -0.00050 0.00012
Au3 -0.00009 -0.00047 -0.00017
Au4 0.00008 -0.00110 -0.00080

F12 moved by 0.01500 0.00000 0.00002
F1 -0.00007 0.00000 0.00092
F2 -0.00050 -0.00086 0.00062
F3 -0.00017 0.00017 0.00042
F4 0.00003 0.00013 -0.00021
F5 0.00609 -0.00144 0.00075
F6 -0.00001 -0.00044 -0.00035
F7 -0.00025 0.00045 -0.00027
F8 0.00021 0.00038 0.00044
F9 0.01264 0.00247 0.00282
F10 0.00311 0.00216 -0.00008
F11 0.00011 0.00027 -0.00006
F12 -0.07254 0.01286 -0.00762
F13 0.00345 0.00110 0.00081
F14 0.00013 0.00108 0.00097
F15 -0.00024 -0.00058 -0.00070
F16 0.00002 0.00010 -0.00058
F17 -0.00023 -0.00030 0.00029
F18 -0.00016 -0.00023 0.00062
F19 0.00050 -0.00092 -0.00066
F20 0.00008 0.00000 -0.00086
F21 0.00009 -0.00051 0.00040
F22 0.00016 -0.00033 -0.00065
F23 -0.00007 0.00037 -0.00056
F24 0.00015 0.00005 -0.00040
F25 0.00025 0.00043 0.00027
F26 0.00013 -0.00077 0.00051
F27 0.00009 0.00075 -0.00033
F28 0.00033 0.00154 0.00047
F29 -0.00024 -0.00001 0.00053
F30 -0.00024 -0.00005 -0.00061
F31 0.00012 0.00068 -0.00069
F32 0.00020 0.00116 -0.00094
F33 0.00025 -0.00065 0.00071
F34 -0.00010 0.00016 0.00006
F35 0.00023 -0.00037 -0.00026
F36 0.00005 0.00004 0.00026
K1 0.00063 0.00067 0.00004
K2 -0.00059 0.00081 0.00007
Ca1 0.03698 -0.01508 0.00232
Ca2 0.00436 -0.00006 0.00074
Ca3 0.00020 -0.00122 0.00101
Ca4 0.00026 -0.00094 0.00002
Ca5 0.00008 -0.00035 -0.00085
Ca6 0.00002 0.00080 -0.00038
Ca7 -0.00072 -0.00051 0.00127
Ca8 -0.00002 -0.00088 -0.00077
Ca9 0.00020 0.00039 -0.00048
Ca10 -0.00026 -0.00077 -0.00004
Ca11 -0.00008 -0.00031 0.00083
Ca12 -0.00005 0.00099 0.00030
Rb1 -0.00006 -0.00023 -0.00036
Rb2 0.00562 0.00047 -0.00002
Rb3 0.00026 -0.00011 0.00028
Rb4 0.00005 -0.00023 0.00029
Rb5 -0.00026 0.00037 0.00002
Rb6 -0.00025 -0.00011 -0.00045
Au1 -0.00006 -0.00090 0.00072
Au2 0.00007 -0.00037 0.00021
Au3 -0.00009 -0.00040 -0.00016
Au4 0.00006 -0.00093 -0.00071

F12 moved by 0.00035 0.00000 -0.01500
F1 -0.00006 0.00098 -0.00011
F2 -0.00052 -0.00214 0.00065
F3 -0.00019 0.00065 -0.00326
F4 -0.00006 0.00287 -0.00366
F5 -0.00127 0.00968 -0.00363
F6 -0.00009 -0.00264 -0.00400
F7 -0.00025 0.00137 -0.00135
F8 0.00024 -0.00386 -0.00088
F9 -0.00248 -0.01306 -0.00544
F10 -0.00001 0.01330 -0.00428
F11 0.00009 0.00011 -0.00503
F12 0.00647 -0.01127 0.05407
F13 -0.00057 0.00116 -0.01040
F14 -0.00019 0.00091 0.00268
F15 -0.00015 -0.00156 0.00212
F16 0.00000 -0.00015 -0.00671
F17 -0.00024 -0.00117 -0.00108
F18 -0.00016 -0.00113 -0.00271
F19 0.00053 -0.00157 -0.00138
F20 0.00006 0.00102 -0.00123
F21 0.00010 -0.00049 0.00023
F22 0.00016 -0.00029 -0.00073
F23 -0.00006 0.00040 -0.00047
F24 0.00015 0.00024 -0.00047
F25 0.00025 0.00032 -0.00002
F26 0.00013 -0.00060 0.00052
F27 0.00009 0.00082 -0.00025
F28 0.00032 0.00159 0.00071
F29 -0.00024 0.00009 0.00043
F30 -0.00023 0.00002 -0.00055
F31 0.00012 0.00067 -0.00068
F32 0.00017 0.00124 -0.00081
F33 0.00027 -0.00079 0.00074
F34 -0.00010 0.00026 0.00003
F35 0.00024 -0.00001 -0.00058
F36 0.00005 0.00017 0.00012
K1 0.00062 0.00436 0.00010
K2 -0.00059 0.00101 0.00017
Ca1 -0.00262 0.00741 -0.03038
Ca2 0.00026 -0.00197 0.00454
Ca3 0.00001 0.00164 0.01264
Ca4 0.00027 -0.00237 0.00680
Ca5 0.00008 0.00026 0.00084
Ca6 -0.00003 0.00254 0.00713
Ca7 -0.00073 -0.00055 0.00104
Ca8 -0.00002 -0.00105 -0.00082
Ca9 0.00020 0.00024 -0.00041
Ca10 -0.00026 -0.00088 0.00020
Ca11 -0.00006 -0.00121 0.00248
Ca12 -0.00005 0.00070 0.00056
Rb1 -0.00006 -0.00330 -0.00085
Rb2 0.00053 -0.00099 -0.00914
Rb3 0.00020 -0.00243 0.00259
Rb4 0.00005 -0.00070 0.00030
Rb5 -0.00026 0.00025 -0.00012
Rb6 -0.00024 -0.00057 -0.00070
Au1 0.00015 -0.00063 0.00037
Au2 -0.00013 0.00201 0.00135
Au3 -0.00004 0.00014 -0.00051
Au4 0.00012 -0.00108 -0.00078

F12 moved by -0.00035 0.00000 0.01500
F1 -0.00009 -0.00091 0.00186
F2 -0.00048 0.00037 0.00064
F3 -0.00018 -0.00049 0.00398
F4 -0.00005 -0.00268 0.00312
F5 0.00098 -0.01096 0.00263
F6 -0.00009 0.00165 0.00317
F7 -0.00024 -0.00045 0.00081
F8 -0.00010 0.00476 0.00200
F9 0.00219 0.01426 0.00678
F10 -0.00067 -0.01021 0.00325
F11 0.00010 0.00027 0.00490
F12 -0.00588 0.01135 -0.05124
F13 0.00040 0.00037 0.01119
F14 -0.00022 0.00152 -0.00076
F15 -0.00027 0.00043 -0.00349
F16 0.00042 0.00021 0.00554
F17 -0.00022 0.00049 0.00160
F18 -0.00016 0.00057 0.00398
F19 0.00047 -0.00018 0.00010
F20 0.00010 -0.00095 -0.00053
F21 0.00009 -0.00046 0.00058
F22 0.00016 -0.00027 -0.00055
F23 -0.00007 0.00048 -0.00066
F24 0.00015 -0.00005 -0.00033
F25 0.00024 0.00057 0.00056
F26 0.00013 -0.00082 0.00049
F27 0.00009 0.00077 -0.00042
F28 0.00034 0.00159 0.00023
F29 -0.00024 -0.00002 0.00062
F30 -0.00024 -0.00001 -0.00066
F31 0.00012 0.00078 -0.00069
F32 0.00023 0.00121 -0.00110
F33 0.00023 -0.00038 0.00072
F34 -0.00010 0.00015 0.00010
F35 0.00023 -0.00064 0.00006
F36 0.00005 -0.00002 0.00040
K1 0.00064 -0.00281 -0.00015
K2 -0.00059 0.00052 -0.00005
Ca1 0.00397 -0.00865 0.02767
Ca2 -0.00065 0.00268 -0.00502
Ca3 0.00003 -0.00360 -0.01109
Ca4 0.00024 0.00065 -0.00668
Ca5 0.00007 -0.00095 -0.00249
Ca6 0.00006 -0.00069 -0.00773
Ca7 -0.00071 -0.00069 0.00150
Ca8 -0.00002 -0.00092 -0.00075
Ca9 0.00020 0.00036 -0.00055
Ca10 -0.00026 -0.00081 -0.00027
Ca11 -0.00010 0.00049 -0.00082
Ca12 -0.00004 0.00111 0.00003
Rb1 -0.00006 0.00272 0.00022
Rb2 -0.00001 0.00167 0.00909
Rb3 0.00029 0.00212 -0.00167
Rb4 0.00006 0.00014 0.00030
Rb5 -0.00026 0.00037 0.00017
Rb6 -0.00025 0.00026 -0.00019
Au1 -0.00030 -0.00142 0.00116
Au2 0.00030 -0.00289 -0.00102
Au3 -0.00013 -0.00102 0.00018
Au4 0.00002 -0.00095 -0.00074

F12 moved by 0.00000 -0.01500 0.00000
F1 -0.00010 -0.00117 0.00177
F2 -0.00050 -0.00143 0.00009
F3 -0.00018 0.00276 0.00139
F4 -0.00001 0.00140 0.00170
F5 0.00103 0.00095 0.01069
F6 -0.00009 0.00163 -0.00192
F7 -0.00025 0.00053 -0.00012
F8 0.00017 0.00092 -0.00431
F9 -0.00222 0.00496 -0.01465
F10 0.00023 -0.01046 0.01501
F11 0.00008 0.00315 0.00011
F12 -0.01156 0.08136 -0.01146
F13 -0.00007 0.00986 0.00239
F14 0.00020 -0.00379 0.00090
F15 -0.00063 -0.00561 -0.00151
F16 0.00024 0.00426 0.00024
F17 -0.00025 0.00038 0.00042
F18 -0.00017 0.00201 0.00024
F19 0.00054 -0.00235 -0.00146
F20 0.00010 -0.00139 -0.00025
F21 0.00012 -0.00194 0.00015
F22 0.00014 -0.00196 -0.00097
F23 -0.00015 -0.00213 -0.00044
F24 0.00015 -0.00154 -0.00039
F25 0.00024 -0.00068 0.00019
F26 0.00013 -0.00264 0.00083
F27 0.00009 -0.00095 -0.00003
F28 0.00030 -0.00030 0.00043
F29 -0.00025 -0.00176 0.00053
F30 -0.00028 -0.00202 -0.00062
F31 0.00012 -0.00121 -0.00094
F32 -0.00003 -0.00122 -0.00006
F33 0.00057 -0.00320 -0.00001
F34 -0.00010 -0.00148 -0.00007
F35 0.00023 -0.00193 -0.00030
F36 0.00006 -0.00132 0.00033
K1 0.00054 0.00172 0.00269
K2 -0.00061 0.00256 0.00052
Ca1 0.01260 -0.05008 0.00524
Ca2 -0.00010 -0.02124 -0.00313
Ca3 -0.00001 -0.01038 0.00169
Ca4 0.00026 -0.00458 -0.00128
Ca5 0.00008 0.00033 -0.00097
Ca6 0.00004 -0.00407 -0.00024
Ca7 -0.00079 0.00341 0.00115
Ca8 -0.00003 0.00274 -0.00056
Ca9 0.00020 0.00368 -0.00039
Ca10 -0.00025 0.00209 0.00020
Ca11 -0.00007 0.00120 0.00103
Ca12 -0.00002 0.00421 0.00044
Rb1 -0.00007 0.00162 -0.00269
Rb2 0.00047 -0.00949 0.00076
Rb3 0.00029 0.00047 -0.00292
Rb4 0.00005 0.00142 -0.00018
Rb5 -0.00024 0.00244 -0.00023
Rb6 -0.00027 0.00167 -0.00069
Au1 0.00048 0.00297 -0.00088
Au2 -0.00008 0.00128 0.00155
Au3 0.00004 0.00151 -0.00024
Au4 -0.00045 0.00280 0.00119

F12 moved by 0.00000 0.01500 0.00000
F1 -0.00006 0.00124 0.00000
F2 -0.00049 -0.00031 0.00118
F3 -0.00018 -0.00257 -0.00065
F4 -0.00010 -0.00128 -0.00222
F5 -0.00132 -0.00246 -0.01181
F6 -0.00009 -0.00257 0.00112
F7 -0.00024 0.00036 -0.00041
F8 -0.00003 -0.00007 0.00549
F9 0.00196 -0.00336 0.01597
F10 -0.00089 0.01341 -0.01567
F11 0.00011 -0.00278 -0.00024
F12 0.01155 -0.08051 0.01171
F13 -0.00011 -0.00827 -0.00183
F14 -0.00061 0.00627 0.00100
F15 0.00022 0.00444 0.00010
F16 0.00019 -0.00420 -0.00133
F17 -0.00022 -0.00102 0.00012
F18 -0.00016 -0.00259 0.00106
F19 0.00045 0.00060 0.00019
F20 0.00006 0.00145 -0.00152
F21 0.00006 0.00099 0.00067
F22 0.00018 0.00140 -0.00031
F23 0.00002 0.00301 -0.00069
F24 0.00015 0.00172 -0.00041
F25 0.00025 0.00158 0.00035
F26 0.00013 0.00122 0.00018
F27 0.00009 0.00254 -0.00064
F28 0.00037 0.00348 0.00050
F29 -0.00024 0.00184 0.00053
F30 -0.00019 0.00203 -0.00059
F31 0.00012 0.00267 -0.00042
F32 0.00043 0.00366 -0.00185
F33 -0.00008 0.00205 0.00148
F34 -0.00009 0.00189 0.00020
F35 0.00024 0.00127 -0.00022
F36 0.00004 0.00147 0.00019
K1 0.00071 -0.00022 -0.00271
K2 -0.00057 -0.00103 -0.00041
Ca1 -0.01061 0.04736 -0.00703
Ca2 -0.00036 0.02193 0.00390
Ca3 0.00004 0.00847 -0.00010
Ca4 0.00025 0.00293 0.00134
Ca5 0.00008 -0.00105 -0.00069
Ca6 -0.00001 0.00584 -0.00043
Ca7 -0.00065 -0.00466 0.00139
Ca8 -0.00001 -0.00470 -0.00100
Ca9 0.00020 -0.00308 -0.00057
Ca10 -0.00026 -0.00378 -0.00028
Ca11 -0.00009 -0.00190 0.00061
Ca12 -0.00007 -0.00240 0.00015
Rb1 -0.00004 -0.00217 0.00210
Rb2 0.00004 0.01081 -0.00056
Rb3 0.00020 -0.00078 0.00380
Rb4 0.00006 -0.00199 0.00078
Rb5 -0.00027 -0.00182 0.00027
Rb6 -0.00022 -0.00198 -0.00020
Au1 -0.00062 -0.00500 0.00240
Au2 0.00025 -0.00216 -0.00124
Au3 -0.00022 -0.00240 -0.00008
Au4 0.00060 -0.00485 -0.00272

F13 moved by -0.01500 0.00000 -0.00002
F1 -0.00003 0.00003 0.00087
F2 -0.00050 -0.00088 0.00065
F3 -0.00114 0.00007 0.00041
F4 -0.00005 0.00008 -0.00025
F5 -0.00017 -0.00067 -0.00048
F6 -0.00010 -0.00048 -0.00040
F7 -0.00025 0.00045 -0.00026
F8 -0.00281 0.00105 0.00068
F9 -0.00029 0.00073 0.00060
F10 -0.00795 0.00198 -0.00037
F11 -0.00385 0.00022 -0.00010
F12 -0.00331 0.00001 -0.00002
F13 0.06967 -0.00030 0.00003
F14 -0.00013 0.00116 0.00095
F15 -0.00018 -0.00048 -0.00060
F16 0.00024 0.00004 -0.00056
F17 -0.00024 -0.00034 0.00027
F18 0.00019 -0.00024 0.00068
F19 0.00059 -0.00086 -0.00062
F20 0.00008 0.00003 -0.00087
F21 0.00009 -0.00047 0.00041
F22 0.00016 -0.00028 -0.00064
F23 -0.00007 0.00045 -0.00057
F24 0.00015 0.00009 -0.00040
F25 0.00025 0.00045 0.00027
F26 0.00013 -0.00071 0.00050
F27 0.00009 0.00080 -0.00033
F28 0.00033 0.00159 0.00047
F29 -0.00024 0.00004 0.00053
F30 -0.00023 0.00000 -0.00061
F31 0.00012 0.00073 -0.00068
F32 0.00020 0.00123 -0.00096
F33 0.00025 -0.00058 0.00073
F34 -0.00010 0.00021 0.00006
F35 0.00023 -0.00032 -0.00026
F36 0.00005 0.00008 0.00026
K1 0.00063 0.00078 -0.00002
K2 -0.00059 0.00076 0.00006
Ca1 -0.00340 -0.00064 -0.00122
Ca2 -0.00028 0.00027 0.00048
Ca3 -0.04459 -0.00090 0.00140
Ca4 0.00026 -0.00084 0.00002
Ca5 0.00008 -0.00034 -0.00083
Ca6 -0.00007 0.00091 -0.00033
Ca7 -0.00072 -0.00063 0.00127
Ca8 -0.00002 -0.00099 -0.00078
Ca9 0.00020 0.00029 -0.00048
Ca10 -0.00026 -0.00085 -0.00004
Ca11 -0.00008 -0.00036 0.00081
Ca12 -0.00005 0.00090 0.00029
Rb1 -0.00005 -0.00027 -0.00033
Rb2 -0.00082 0.00029 -0.00004
Rb3 -0.00059 -0.00017 0.00048
Rb4 0.00005 -0.00028 0.00031
Rb5 -0.00026 0.00030 0.00002
Rb6 -0.00025 -0.00016 -0.00044
Au1 -0.00008 -0.00104 0.00077
Au2 -0.00034 -0.00051 0.00010
Au3 -0.00009 -0.00044 -0.00016
Au4 0.00007 -0.00099 -0.00074

F13 moved by 0.01500 0.00000 0.00002
F1 -0.00012 0.00004 0.00088
F2 -0.00050 -0.00087 0.00064
F3 0.00078 0.00001 0.00035
F4 -0.00005 0.00007 -0.00024
F5 -0.00009 -0.00076 -0.00051
F6 -0.00009 -0.00048 -0.00038
F7 -0.00025 0.00047 -0.00027
F8 0.00295 -0.00002 0.00042
F9 0.00005 0.00071 0.00083
F10 0.00728 0.00101 -0.00069
F11 0.00405 0.00008 -0.00001
F12 0.00379 -0.00004 0.00114
F13 -0.06989 0.00081 -0.00235
F14 -0.00028 0.00126 0.00096
F15 -0.00023 -0.00066 -0.00079
F16 0.00019 0.00001 -0.00052
F17 -0.00023 -0.00033 0.00026
F18 -0.00051 -0.00019 0.00069
F19 0.00040 -0.00089 -0.00065
F20 0.00008 0.00004 -0.00088
F21 0.00009 -0.00047 0.00041
F22 0.00016 -0.00028 -0.00064
F23 -0.00007 0.00044 -0.00057
F24 0.00015 0.00009 -0.00040
F25 0.00025 0.00045 0.00027
F26 0.00013 -0.00071 0.00051
F27 0.00009 0.00079 -0.00033
F28 0.00033 0.00159 0.00047
F29 -0.00024 0.00004 0.00053
F30 -0.00024 0.00000 -0.00061
F31 0.00012 0.00073 -0.00068
F32 0.00020 0.00122 -0.00095
F33 0.00025 -0.00058 0.00073
F34 -0.00010 0.00021 0.00006
F35 0.00023 -0.00032 -0.00026
F36 0.00005 0.00008 0.00026
K1 0.00063 0.00074 -0.00003
K2 -0.00059 0.00076 0.00005
Ca1 0.00484 -0.00062 -0.00142
Ca2 -0.00018 0.00036 0.00035
Ca3 0.04466 0.00016 0.00335
Ca4 0.00025 -0.00086 -0.00003
Ca5 0.00008 -0.00035 -0.00082
Ca6 0.00010 0.00095 -0.00036
Ca7 -0.00072 -0.00062 0.00127
Ca8 -0.00002 -0.00098 -0.00078
Ca9 0.00020 0.00030 -0.00048
Ca10 -0.00026 -0.00085 -0.00004
Ca11 -0.00008 -0.00037 0.00083
Ca12 -0.00005 0.00090 0.00030
Rb1 -0.00006 -0.00028 -0.00030
Rb2 0.00135 0.00038 0.00001
Rb3 0.00108 -0.00017 0.00046
Rb4 0.00005 -0.00029 0.00030
Rb5 -0.00026 0.00031 0.00002
Rb6 -0.00025 -0.00016 -0.00045
Au1 -0.00007 -0.00101 0.00075
Au2 0.00052 -0.00039 0.00023
Au3 -0.00009 -0.00044 -0.00016
Au4 0.00007 -0.00103 -0.00077

F13 moved by 0.00035 0.00000 -0.01500
F1 -0.00007 0.00095 0.00141
F2 -0.00047 -0.00052 -0.00048
F3 -0.00016 0.00717 -0.00302
F4 -0.00007 -0.00015 -0.00406
F5 -0.00014 0.00097 -0.00415
F6 -0.00001 0.00053 -0.00489
F7 -0.00025 -0.00146 -0.00095
F8 0.00019 -0.00280 0.00700
F9 0.00014 0.00105 -0.00746
F10 0.00020 -0.00750 0.00551
F11 0.00020 -0.00145 -0.02431
F12 -0.00009 0.00213 -0.01026
F13 -0.00057 0.02548 0.08770
F14 -0.00044 0.00401 0.00118
F15 -0.00099 -0.00442 -0.00157
F16 0.00015 0.00029 -0.00694
F17 -0.00026 0.00223 -0.00058
F18 -0.00013 -0.00716 -0.00241
F19 0.00050 -0.00151 -0.00064
F20 0.00007 -0.00003 -0.00167
F21 0.00009 -0.00079 0.00042
F22 0.00016 -0.00054 -0.00096
F23 -0.00009 -0.00016 -0.00062
F24 0.00015 -0.00020 -0.00054
F25 0.00025 0.00109 0.00009
F26 0.00013 -0.00092 0.00072
F27 0.00009 0.00053 -0.00038
F28 0.00033 0.00139 0.00039
F29 -0.00024 -0.00020 0.00059
F30 -0.00024 -0.00030 -0.00052
F31 0.00010 0.00048 -0.00056
F32 0.00009 0.00010 -0.00027
F33 0.00025 -0.00062 0.00100
F34 -0.00010 -0.00005 -0.00008
F35 0.00023 -0.00104 -0.00038
F36 0.00005 0.00007 0.00031
K1 0.00047 0.00151 0.00273
K2 -0.00057 0.00127 -0.00024
Ca1 0.00109 0.00011 -0.01007
Ca2 -0.00021 -0.00183 0.01172
Ca3 0.00010 -0.00967 -0.04415
Ca4 0.00024 0.00474 0.00870
Ca5 0.00009 -0.00252 0.00022
Ca6 0.00002 -0.00595 0.00983
Ca7 -0.00072 -0.00019 0.00121
Ca8 -0.00002 -0.00035 -0.00048
Ca9 0.00020 0.00073 -0.00072
Ca10 -0.00026 -0.00082 0.00020
Ca11 -0.00007 0.00133 0.00157
Ca12 -0.00004 0.00162 0.00042
Rb1 -0.00005 -0.00113 0.00149
Rb2 0.00037 -0.00383 -0.00369
Rb3 0.00028 -0.00250 -0.00458
Rb4 0.00004 -0.00046 -0.00035
Rb5 -0.00025 0.00082 -0.00008
Rb6 -0.00025 0.00003 -0.00023
Au1 0.00022 0.00151 -0.00021
Au2 0.00003 0.00140 -0.00051
Au3 -0.00009 -0.00029 0.00014
Au4 0.00026 -0.00220 -0.00158

F13 moved by -0.00035 0.00000 0.01500
F1 -0.00008 -0.00087 0.00034
F2 -0.00052 -0.00124 0.00176
F3 -0.00021 -0.00700 0.00371
F4 -0.00004 0.00031 0.00353
F5 -0.00012 -0.00236 0.00314
F6 -0.00018 -0.00149 0.00406
F7 -0.00025 0.00238 0.00040
F8 -0.00004 0.00352 -0.00588
F9 -0.00037 0.00042 0.00874
F10 -0.00085 0.01071 -0.00625
F11 -0.00002 0.00193 0.02472
F12 0.00055 -0.00209 0.01133
F13 0.00050 -0.02390 -0.08732
F14 0.00003 -0.00155 0.00074
F15 0.00055 0.00321 0.00018
F16 0.00028 -0.00022 0.00582
F17 -0.00021 -0.00290 0.00109
F18 -0.00019 0.00661 0.00365
F19 0.00049 -0.00026 -0.00065
F20 0.00008 0.00010 -0.00009
F21 0.00009 -0.00016 0.00039
F22 0.00017 -0.00002 -0.00032
F23 -0.00004 0.00103 -0.00051
F24 0.00015 0.00037 -0.00026
F25 0.00024 -0.00019 0.00045
F26 0.00013 -0.00050 0.00028
F27 0.00009 0.00106 -0.00029
F28 0.00034 0.00178 0.00055
F29 -0.00024 0.00026 0.00047
F30 -0.00023 0.00030 -0.00069
F31 0.00014 0.00098 -0.00080
F32 0.00031 0.00233 -0.00164
F33 0.00024 -0.00055 0.00047
F34 -0.00010 0.00045 0.00021
F35 0.00023 0.00038 -0.00015
F36 0.00005 0.00008 0.00021
K1 0.00078 0.00004 -0.00274
K2 -0.00061 0.00027 0.00035
Ca1 0.00036 -0.00223 0.00601
Ca2 -0.00025 0.00240 -0.01077
Ca3 -0.00015 0.00848 0.04718
Ca4 0.00027 -0.00647 -0.00860
Ca5 0.00007 0.00182 -0.00186
Ca6 0.00001 0.00779 -0.01045
Ca7 -0.00072 -0.00105 0.00133
Ca8 -0.00002 -0.00160 -0.00108
Ca9 0.00020 -0.00012 -0.00024
Ca10 -0.00026 -0.00086 -0.00028
Ca11 -0.00009 -0.00204 0.00010
Ca12 -0.00005 0.00019 0.00018
Rb1 -0.00007 0.00055 -0.00210
Rb2 0.00015 0.00457 0.00346
Rb3 0.00021 0.00214 0.00549
Rb4 0.00006 -0.00010 0.00096
Rb5 -0.00026 -0.00020 0.00013
Rb6 -0.00024 -0.00034 -0.00066
Au1 -0.00036 -0.00352 0.00171
Au2 0.00014 -0.00223 0.00086
Au3 -0.00009 -0.00058 -0.00046
Au4 -0.00012 0.00016 0.00006

F13 moved by 0.00000 -0.01500 0.00000
F1 -0.00013 -0.00237 0.00241
F2 -0.00050 -0.00105 0.00063
F3 -0.00020 0.00462 0.00449
F4 -0.00005 0.00129 -0.00114
F5 -0.00019 0.00254 0.00122
F6 -0.00008 0.00116 -0.00048
F7 -0.00025 0.00021 -0.00103
F8 0.00082 -0.01067 -0.00101
F9 0.00013 0.00403 -0.00358
F10 -0.00001 -0.00758 -0.00909
F11 0.00002 0.00707 -0.00640
F12 -0.00005 0.00907 0.00104
F13 -0.00068 0.04581 0.02544
F14 -0.00012 -0.00003 0.00165
F15 -0.00032 -0.00200 -0.00222
F16 0.00019 0.00305 -0.00151
F17 -0.00024 0.00037 0.00138
F18 -0.00017 0.00036 -0.00212
F19 0.00054 -0.00306 -0.00190
F20 0.00008 -0.00067 -0.00103
F21 0.00012 -0.00191 0.00012
F22 0.00015 -0.00172 -0.00076
F23 -0.00013 -0.00163 -0.00047
F24 0.00015 -0.00130 -0.00049
F25 0.00024 -0.00081 0.00049
F26 0.00014 -0.00255 0.00070
F27 0.00009 -0.00066 -0.00007
F28 0.00030 0.00000 0.00049
F29 -0.00025 -0.00166 0.00054
F30 -0.00028 -0.00174 -0.00063
F31 0.00010 -0.00106 -0.00086
F32 0.00008 -0.00046 -0.00062
F33 0.00051 -0.00274 0.00039
F34 -0.00010 -0.00129 -0.00004
F35 0.00023 -0.00188 -0.00056
F36 0.00006 -0.00134 0.00039
K1 0.00057 0.00023 0.00104
K2 -0.00059 0.00275 0.00024
Ca1 0.00099 -0.01912 0.00329
Ca2 -0.00021 -0.00572 0.00158
Ca3 -0.00027 -0.02806 -0.00700
Ca4 0.00027 -0.00312 0.00369
Ca5 0.00007 0.00065 -0.00253
Ca6 0.00005 -0.00554 -0.00201
Ca7 -0.00078 0.00282 0.00110
Ca8 -0.00003 0.00216 -0.00064
Ca9 0.00020 0.00345 -0.00038
Ca10 -0.00025 0.00197 -0.00005
Ca11 -0.00006 0.00131 0.00242
Ca12 -0.00003 0.00397 0.00056
Rb1 -0.00006 -0.00052 -0.00111
Rb2 0.00027 -0.00347 -0.00422
Rb3 0.00035 0.00409 -0.00347
Rb4 0.00005 0.00180 0.00022
Rb5 -0.00025 0.00208 -0.00009
Rb6 -0.00027 0.00119 -0.00063
Au1 0.00005 0.00087 0.00014
Au2 -0.00023 0.00503 0.00262
Au3 0.00001 0.00105 -0.00023
Au4 -0.00012 0.00073 -0.00001

F13 moved by 0.00000 0.01500 0.00000
F1 -0.00002 0.00243 -0.00064
F2 -0.00050 -0.00070 0.00065
F3 -0.00016 -0.00438 -0.00374
F4 -0.00006 -0.00115 0.00061
F5 -0.00007 -0.00398 -0.00224
F6 -0.00011 -0.00210 -0.00035
F7 -0.00024 0.00067 0.00049
F8 -0.00070 0.01172 0.00218
F9 -0.00036 -0.00255 0.00492
F10 -0.00064 0.01062 0.00798
F11 0.00017 -0.00671 0.00612
F12 0.00052 -0.00905 0.00026
F13 0.00050 -0.04380 -0.02390
F14 -0.00029 0.00248 0.00025
F15 -0.00010 0.00085 0.00081
F16 0.00024 -0.00298 0.00037
F17 -0.00023 -0.00100 -0.00085
F18 -0.00015 -0.00099 0.00339
F19 0.00045 0.00131 0.00062
F20 0.00007 0.00073 -0.00074
F21 0.00006 0.00096 0.00070
F22 0.00018 0.00116 -0.00053
F23 0.00000 0.00251 -0.00066
F24 0.00015 0.00147 -0.00031
F25 0.00025 0.00171 0.00005
F26 0.00013 0.00112 0.00031
F27 0.00009 0.00225 -0.00060
F28 0.00037 0.00317 0.00045
F29 -0.00024 0.00172 0.00052
F30 -0.00019 0.00174 -0.00058
F31 0.00013 0.00252 -0.00051
F32 0.00032 0.00290 -0.00129
F33 -0.00001 0.00158 0.00107
F34 -0.00009 0.00169 0.00016
F35 0.00023 0.00122 0.00004
F36 0.00004 0.00148 0.00013
K1 0.00068 0.00129 -0.00106
K2 -0.00059 -0.00122 -0.00014
Ca1 0.00045 0.01754 -0.00631
Ca2 -0.00024 0.00633 -0.00068
Ca3 0.00030 0.02588 0.00856
Ca4 0.00025 0.00149 -0.00358
Ca5 0.00009 -0.00136 0.00086
Ca6 -0.00002 0.00727 0.00139
Ca7 -0.00066 -0.00406 0.00144
Ca8 -0.00001 -0.00412 -0.00091
Ca9 0.00020 -0.00285 -0.00058
Ca10 -0.00026 -0.00365 -0.00003
Ca11 -0.00011 -0.00199 -0.00078
Ca12 -0.00007 -0.00215 0.00003
Rb1 -0.00005 -0.00003 0.00051
Rb2 0.00026 0.00433 0.00402
Rb3 0.00014 -0.00449 0.00435
Rb4 0.00005 -0.00236 0.00039
Rb5 -0.00027 -0.00146 0.00014
Rb6 -0.00023 -0.00150 -0.00026
Au1 -0.00019 -0.00290 0.00138
Au2 0.00041 -0.00594 -0.00232
Au3 -0.00019 -0.00194 -0.00009
Au4 0.00026 -0.00276 -0.00151

F14 moved by -0.01500 0.00000 -0.00002
F1 -0.00008 0.00015 0.00088
F2 -0.00050 -0.00076 0.00062
F3 -0.00018 0.00013 0.00037
F4 -0.00031 0.00004 0.00006
F5 -0.00029 -0.00043 -0.00019
F6 -0.00009 -0.00037 -0.00036
F7 -0.00018 0.00025 -0.00008
F8 0.00004 -0.00034 0.00005
F9 -0.00013 0.00094 0.00072
F10 -0.00034 0.00175 -0.00056
F11 0.00009 0.00015 -0.00007
F12 -0.00010 0.00039 0.00061
F13 -0.00001 0.00088 0.00011
F14 0.03428 -0.02552 -0.00879
F15 -0.00019 -0.00039 -0.00073
F16 0.00021 0.00008 -0.00038
F17 -0.00023 -0.00020 0.00027
F18 -0.00017 -0.00056 0.00083
F19 0.00053 -0.00087 -0.00035
F20 -0.00002 -0.00040 -0.00058
F21 0.00009 -0.00042 0.00057
F22 0.00016 -0.00018 -0.00063
F23 -0.00006 0.00061 -0.00060
F24 0.00015 0.00008 -0.00039
F25 0.00025 0.00058 0.00028
F26 0.00013 -0.00054 0.00050
F27 0.00009 0.00091 -0.00044
F28 0.00039 0.00172 0.00020
F29 -0.00024 0.00014 0.00060
F30 -0.00023 0.00022 -0.00063
F31 0.00012 0.00092 -0.00059
F32 0.00021 0.00137 -0.00100
F33 0.01208 0.00074 0.00203
F34 -0.00010 0.00027 0.00006
F35 0.00023 -0.00048 -0.00014
F36 0.00005 0.00019 0.00028
K1 0.00063 0.00061 -0.00003
K2 -0.00053 0.00081 -0.00029
Ca1 0.00070 -0.00110 -0.00114
Ca2 -0.00024 -0.00011 0.00007
Ca3 0.00003 -0.00084 0.00100
Ca4 0.00024 -0.00062 -0.00037
Ca5 0.00008 -0.00055 -0.00083
Ca6 0.00002 0.00075 -0.00041
Ca7 -0.00065 -0.00114 0.00151
Ca8 -0.00002 -0.00117 -0.00071
Ca9 0.00020 -0.00004 -0.00062
Ca10 -0.00026 -0.00105 -0.00009
Ca11 -0.00006 -0.00006 0.00034
Ca12 -0.00005 0.00089 0.00015
Rb1 -0.00761 -0.00014 -0.00404
Rb2 -0.00906 0.00138 -0.00008
Rb3 0.00024 -0.00028 0.00048
Rb4 0.00005 -0.00042 0.00030
Rb5 -0.00026 0.00014 0.00007
Rb6 -0.00021 0.00009 -0.00022
Au1 -0.00010 -0.00121 0.00084
Au2 0.00019 0.00011 0.00063
Au3 -0.00010 -0.00061 -0.00012
Au4 -0.02893 0.02348 0.01099

F14 moved by 0.01500 0.00000 0.00002
F1 -0.00008 -0.00009 0.00089
F2 -0.00050 -0.00100 0.00066
F3 -0.00018 0.00004 0.00037
F4 0.00020 0.00009 -0.00061
F5 0.00004 -0.00101 -0.00083
F6 -0.00009 -0.00058 -0.00046
F7 -0.00031 0.00067 -0.00049
F8 0.00009 0.00129 0.00112
F9 -0.00011 0.00051 0.00063
F10 -0.00033 0.00141 -0.00038
F11 0.00010 0.00024 -0.00005
F12 0.00057 -0.00041 0.00059
F13 -0.00017 0.00070 0.00058
F14 -0.03516 0.02923 0.01132
F15 -0.00024 -0.00080 -0.00066
F16 0.00022 -0.00002 -0.00075
F17 -0.00023 -0.00046 0.00025
F18 -0.00015 0.00002 0.00043
F19 0.00047 -0.00090 -0.00095
F20 0.00017 0.00050 -0.00118
F21 0.00010 -0.00053 0.00024
F22 0.00016 -0.00039 -0.00066
F23 -0.00007 0.00025 -0.00053
F24 0.00015 0.00009 -0.00041
F25 0.00024 0.00031 0.00026
F26 0.00013 -0.00090 0.00051
F27 0.00009 0.00066 -0.00022
F28 0.00027 0.00143 0.00075
F29 -0.00025 -0.00007 0.00045
F30 -0.00024 -0.00024 -0.00058
F31 0.00012 0.00052 -0.00077
F32 0.00019 0.00106 -0.00091
F33 -0.01153 -0.00165 -0.00048
F34 -0.00010 0.00013 0.00007
F35 0.00023 -0.00017 -0.00039
F36 0.00005 -0.00005 0.00023
K1 0.00063 0.00093 0.00001
K2 -0.00065 0.00073 0.00042
Ca1 0.00074 -0.00010 -0.00140
Ca2 -0.00021 0.00074 0.00085
Ca3 0.00000 -0.00113 0.00054
Ca4 0.00027 -0.00106 0.00050
Ca5 0.00008 -0.00014 -0.00082
Ca6 0.00001 0.00105 -0.00022
Ca7 -0.00079 -0.00006 0.00103
Ca8 -0.00002 -0.00078 -0.00086
Ca9 0.00020 0.00066 -0.00033
Ca10 -0.00026 -0.00062 0.00001
Ca11 -0.00010 -0.00067 0.00135
Ca12 -0.00005 0.00092 0.00045
Rb1 0.00749 -0.00048 0.00292
Rb2 0.00959 -0.00133 0.00025
Rb3 0.00025 -0.00002 0.00040
Rb4 0.00005 -0.00013 0.00031
Rb5 -0.00026 0.00049 -0.00002
Rb6 -0.00028 -0.00041 -0.00069
Au1 -0.00005 -0.00081 0.00067
Au2 -0.00002 -0.00103 -0.00033
Au3 -0.00008 -0.00026 -0.00020
Au4 0.02952 -0.02642 -0.01288

F14 moved by 0.00035 0.00000 -0.01500
F1 -0.00008 -0.00028 0.00079
F2 -0.00051 -0.00135 0.00073
F3 -0.00018 0.00013 -0.00016
F4 -0.00011 -0.00303 -0.00447
F5 -0.00025 -0.00510 0.00067
F6 -0.00009 -0.00123 -0.00077
F7 -0.00023 0.00143 -0.00438
F8 -0.00003 0.00430 0.00083
F9 -0.00010 -0.00067 0.00146
F10 -0.00032 0.00140 -0.00014
F11 0.00010 0.00027 -0.00125
F12 0.00022 -0.00005 0.00234
F13 -0.00010 0.00150 0.00055
F14 -0.01083 0.08005 0.07947
F15 -0.00029 -0.00122 -0.00042
F16 0.00021 -0.00135 -0.00177
F17 -0.00023 -0.00088 0.00011
F18 -0.00022 0.00129 -0.00293
F19 0.00058 -0.00264 -0.00404
F20 -0.00003 0.00573 -0.00450
F21 0.00014 -0.00074 -0.00074
F22 0.00016 -0.00053 -0.00073
F23 -0.00009 -0.00007 -0.00039
F24 0.00016 0.00070 -0.00068
F25 0.00025 0.00002 0.00020
F26 0.00013 -0.00140 0.00048
F27 0.00009 0.00046 0.00036
F28 0.00023 0.00088 0.00249
F29 -0.00025 -0.00023 0.00004
F30 -0.00025 -0.00090 -0.00046
F31 0.00023 -0.00058 -0.00131
F32 0.00016 0.00072 -0.00080
F33 0.00033 -0.00306 0.01008
F34 -0.00010 0.00022 0.00006
F35 0.00025 0.00100 -0.00186
F36 0.00005 -0.00030 0.00009
K1 0.00063 0.00149 -0.00006
K2 -0.00070 0.00156 0.00213
Ca1 0.00074 -0.00016 -0.00281
Ca2 -0.00021 0.00503 0.00039
Ca3 0.00000 -0.00296 0.00240
Ca4 0.00026 0.00039 0.00677
Ca5 0.00008 0.00039 -0.00067
Ca6 0.00000 0.00197 0.00101
Ca7 -0.00096 0.00206 -0.00054
Ca8 -0.00002 -0.00078 -0.00131
Ca9 0.00020 0.00165 0.00030
Ca10 -0.00025 -0.00025 0.00028
Ca11 0.00001 -0.00263 0.00846
Ca12 -0.00006 0.00028 0.00171
Rb1 -0.00251 -0.00173 -0.01157
Rb2 -0.00021 0.00640 -0.00840
Rb3 0.00025 0.00003 0.00049
Rb4 0.00005 0.00019 0.00034
Rb5 -0.00025 0.00092 -0.00020
Rb6 -0.00022 -0.00291 -0.00230
Au1 0.00002 -0.00038 0.00046
Au2 0.00020 -0.00133 -0.00123
Au3 -0.00005 0.00015 -0.00033
Au4 0.01400 -0.08387 -0.06433

F14 moved by -0.00035 0.00000 0.01500
F1 -0.00007 0.00035 0.00097
F2 -0.00049 -0.00041 0.00055
F3 -0.00018 0.00005 0.00089
F4 0.00001 0.00312 0.00389
F5 -0.00001 0.00363 -0.00165
F6 -0.00009 0.00027 -0.00005
F7 -0.00026 -0.00052 0.00379
F8 0.00017 -0.00339 0.00030
F9 -0.00013 0.00212 -0.00009
F10 -0.00034 0.00178 -0.00079
F11 0.00009 0.00012 0.00112
F12 0.00025 0.00007 -0.00110
F13 -0.00008 0.00010 0.00010
F14 0.01108 -0.08079 -0.07733
F15 -0.00013 0.00006 -0.00097
F16 0.00022 0.00139 0.00065
F17 -0.00023 0.00023 0.00041
F18 -0.00010 -0.00184 0.00416
F19 0.00042 0.00084 0.00271
F20 0.00019 -0.00559 0.00267
F21 0.00004 -0.00021 0.00154
F22 0.00017 -0.00004 -0.00056
F23 -0.00005 0.00095 -0.00074
F24 0.00014 -0.00051 -0.00012
F25 0.00025 0.00088 0.00034
F26 0.00013 -0.00003 0.00053
F27 0.00010 0.00113 -0.00102
F28 0.00043 0.00228 -0.00154
F29 -0.00024 0.00030 0.00102
F30 -0.00022 0.00090 -0.00075
F31 0.00001 0.00203 -0.00005
F32 0.00024 0.00173 -0.00111
F33 0.00011 0.00226 -0.00877
F34 -0.00010 0.00020 0.00007
F35 0.00021 -0.00165 0.00131
F36 0.00005 0.00045 0.00042
K1 0.00063 0.00004 0.00003
K2 -0.00048 -0.00001 -0.00201
Ca1 0.00070 -0.00110 0.00026
Ca2 -0.00025 -0.00438 0.00048
Ca3 0.00004 0.00098 -0.00081
Ca4 0.00025 -0.00204 -0.00660
Ca5 0.00008 -0.00109 -0.00098
Ca6 0.00003 -0.00017 -0.00164
Ca7 -0.00048 -0.00329 0.00308
Ca8 -0.00002 -0.00119 -0.00025
Ca9 0.00019 -0.00104 -0.00126
Ca10 -0.00026 -0.00143 -0.00036
Ca11 -0.00017 0.00191 -0.00670
Ca12 -0.00004 0.00153 -0.00110
Rb1 0.00228 0.00114 0.01017
Rb2 0.00072 -0.00588 0.00826
Rb3 0.00024 -0.00034 0.00040
Rb4 0.00005 -0.00075 0.00026
Rb5 -0.00026 -0.00029 0.00025
Rb6 -0.00027 0.00256 0.00139
Au1 -0.00016 -0.00165 0.00105
Au2 -0.00003 0.00045 0.00161
Au3 -0.00013 -0.00103 0.00000
Au4 -0.01431 0.08479 0.06363

F14 moved by 0.00000 -0.01500 0.00000
F1 -0.00009 -0.00139 0.00094
F2 -0.00053 -0.00228 0.00091
F3 -0.00018 -0.00048 0.00045
F4 -0.00004 0.00099 -0.00342
F5 -0.00021 -0.00348 -0.00493
F6 -0.00010 -0.00163 -0.00100
F7 -0.00024 0.00337 -0.00239
F8 -0.00042 0.00961 0.00738
F9 -0.00011 -0.00171 -0.00001
F10 -0.00028 -0.00054 0.00058
F11 0.00010 0.00074 0.00024
F12 0.00037 -0.00504 0.00029
F13 -0.00015 -0.00047 0.00313
F14 -0.02662 0.18898 0.07678
F15 -0.00051 -0.00304 -0.00031
F16 0.00019 -0.00039 -0.00271
F17 -0.00023 -0.00187 0.00019
F18 -0.00025 0.00281 -0.00096
F19 0.00053 -0.00032 -0.00314
F20 -0.00003 0.00461 -0.00078
F21 0.00017 -0.00114 -0.00096
F22 0.00015 -0.00165 -0.00079
F23 -0.00014 -0.00177 -0.00021
F24 0.00016 -0.00029 -0.00017
F25 0.00024 -0.00116 0.00016
F26 0.00013 -0.00272 0.00054
F27 0.00008 -0.00089 0.00077
F28 0.00015 -0.00108 0.00265
F29 -0.00026 -0.00126 -0.00010
F30 -0.00030 -0.00244 -0.00063
F31 0.00037 -0.00196 -0.00200
F32 0.00005 -0.00058 -0.00045
F33 0.00135 0.00271 -0.00675
F34 -0.00010 -0.00081 0.00018
F35 0.00024 0.00117 -0.00106
F36 0.00006 -0.00128 0.00006
K1 0.00061 0.00265 0.00026
K2 -0.00080 0.00075 0.00386
Ca1 0.00074 0.00544 -0.00261
Ca2 -0.00021 0.00467 0.00539
Ca3 0.00000 -0.00239 -0.00232
Ca4 0.00027 -0.00384 0.00417
Ca5 0.00007 0.00212 -0.00084
Ca6 0.00000 0.00258 0.00061
Ca7 -0.00101 0.00563 -0.00037
Ca8 -0.00003 0.00178 -0.00162
Ca9 0.00021 0.00387 0.00086
Ca10 -0.00025 0.00183 0.00035
Ca11 -0.00004 -0.00436 0.00417
Ca12 -0.00005 0.00154 0.00134
Rb1 -0.00011 -0.00756 0.00365
Rb2 0.00210 -0.01223 0.00037
Rb3 0.00027 0.00140 -0.00004
Rb4 0.00005 0.00145 0.00033
Rb5 -0.00024 0.00232 -0.00036
Rb6 -0.00023 -0.00115 -0.00330
Au1 0.00024 0.00133 -0.00027
Au2 0.00071 -0.00803 -0.00295
Au3 0.00007 0.00172 -0.00064
Au4 0.02406 -0.17488 -0.07258

F14 moved by 0.00000 0.01500 0.00000
F1 -0.00006 0.00146 0.00082
F2 -0.00046 0.00053 0.00037
F3 -0.00018 0.00067 0.00029
F4 -0.00006 -0.00078 0.00291
F5 -0.00005 0.00208 0.00386
F6 -0.00008 0.00069 0.00018
F7 -0.00025 -0.00247 0.00188
F8 0.00056 -0.00871 -0.00619
F9 -0.00013 0.00317 0.00136
F10 -0.00038 0.00370 -0.00151
F11 0.00009 -0.00034 -0.00034
F12 0.00010 0.00502 0.00090
F13 -0.00003 0.00205 -0.00243
F14 0.02842 -0.19786 -0.08300
F15 0.00009 0.00187 -0.00108
F16 0.00024 0.00048 0.00158
F17 -0.00023 0.00122 0.00034
F18 -0.00007 -0.00334 0.00226
F19 0.00046 -0.00145 0.00190
F20 0.00018 -0.00460 -0.00092
F21 0.00002 0.00019 0.00179
F22 0.00018 0.00108 -0.00049
F23 0.00001 0.00264 -0.00093
F24 0.00014 0.00045 -0.00062
F25 0.00025 0.00206 0.00038
F26 0.00013 0.00130 0.00047
F27 0.00010 0.00247 -0.00145
F28 0.00051 0.00424 -0.00176
F29 -0.00023 0.00132 0.00117
F30 -0.00017 0.00244 -0.00059
F31 -0.00013 0.00344 0.00065
F32 0.00035 0.00302 -0.00146
F33 -0.00100 -0.00355 0.00865
F34 -0.00010 0.00120 -0.00006
F35 0.00023 -0.00186 0.00056
F36 0.00004 0.00142 0.00046
K1 0.00065 -0.00112 -0.00028
K2 -0.00038 0.00080 -0.00379
Ca1 0.00070 -0.00665 0.00007
Ca2 -0.00024 -0.00408 -0.00444
Ca3 0.00004 0.00041 0.00383
Ca4 0.00025 0.00211 -0.00412
Ca5 0.00008 -0.00283 -0.00082
Ca6 0.00004 -0.00081 -0.00126
Ca7 -0.00043 -0.00691 0.00297
Ca8 -0.00001 -0.00372 0.00007
Ca9 0.00019 -0.00328 -0.00184
Ca10 -0.00026 -0.00350 -0.00044
Ca11 -0.00012 0.00369 -0.00259
Ca12 -0.00004 0.00030 -0.00078
Rb1 0.00002 0.00690 -0.00422
Rb2 -0.00148 0.01215 -0.00005
Rb3 0.00022 -0.00170 0.00093
Rb4 0.00006 -0.00201 0.00027
Rb5 -0.00027 -0.00170 0.00041
Rb6 -0.00026 0.00090 0.00241
Au1 -0.00038 -0.00336 0.00178
Au2 -0.00054 0.00713 0.00318
Au3 -0.00024 -0.00260 0.00032
Au4 -0.02610 0.18459 0.07840

F15 moved by -0.01500 0.00000 -0.00002
F1 -0.00006 0.00042 0.00114
F2 -0.00053 0.00023 0.00008
F3 -0.00018 0.00035 0.00054
F4 -0.00005 -0.00014 -0.00015
F5 -0.00013 -0.00118 -0.00046
F6 -0.00037 -0.00053 0.00008
F7 -0.00025 0.00021 -0.00024
F8 0.00008 0.00017 0.00045
F9 -0.00189 -0.00237 0.00279
F10 0.00001 0.00477 0.00359
F11 0.00009 0.00023 -0.00007
F12 0.00026 -0.00042 0.00067
F13 -0.00006 0.00068 -0.00043
F14 -0.00018 0.00092 0.00088
F15 0.03084 0.02533 -0.02761
F16 0.00021 -0.00006 -0.00020
F17 -0.00018 0.00025 0.00048
F18 -0.00016 -0.00039 0.00069
F19 0.00050 -0.00109 -0.00070
F20 0.00008 -0.00021 -0.00087
F21 0.00010 -0.00068 0.00039
F22 0.00014 -0.00053 -0.00083
F23 -0.00007 -0.00002 -0.00063
F24 0.00015 -0.00015 -0.00042
F25 0.00025 0.00071 0.00025
F26 0.00015 -0.00097 0.00064
F27 0.00009 0.00054 -0.00033
F28 0.00033 0.00133 0.00044
F29 -0.00024 -0.00017 0.00056
F30 -0.00024 -0.00032 -0.00059
F31 0.00012 0.00047 -0.00068
F32 0.01204 -0.00006 -0.00049
F33 0.00029 -0.00090 0.00067
F34 -0.00010 -0.00001 0.00001
F35 0.00023 -0.00061 -0.00026
F36 0.00005 -0.00001 0.00032
K1 -0.01187 -0.00022 0.00842
K2 -0.00059 0.00102 0.00007
Ca1 0.00109 -0.00025 -0.00030
Ca2 -0.00024 0.00080 -0.00010
Ca3 0.00002 -0.00106 0.00101
Ca4 0.00025 -0.00054 -0.00015
Ca5 0.00010 -0.00118 -0.00087
Ca6 0.00000 0.00048 -0.00091
Ca7 -0.00073 -0.00006 0.00126
Ca8 -0.00002 -0.00045 -0.00066
Ca9 0.00020 0.00075 -0.00058
Ca10 -0.00026 -0.00069 0.00005
Ca11 -0.00008 0.00005 0.00083
Ca12 -0.00004 0.00137 0.00032
Rb1 -0.00006 0.00002 -0.00035
Rb2 0.00026 0.00073 0.00014
Rb3 0.00026 -0.00077 0.00066
Rb4 0.00009 -0.00032 -0.00007
Rb5 -0.00021 0.00069 0.00005
Rb6 -0.00025 0.00011 -0.00043
Au1 -0.02947 -0.02451 0.01218
Au2 0.00006 -0.00014 0.00024
Au3 -0.00001 -0.00100 -0.00006
Au4 0.00003 -0.00067 -0.00060

F15 moved by 0.01500 0.00000 0.00002
F1 -0.00009 -0.00037 0.00061
F2 -0.00047 -0.00206 0.00123
F3 -0.00018 -0.00018 0.00018
F4 -0.00005 0.00029 -0.00038
F5 -0.00013 -0.00023 -0.00055
F6 0.00019 -0.00041 -0.00092
F7 -0.00025 0.00070 -0.00030
F8 0.00006 0.00071 0.00069
F9 0.00164 0.00391 -0.00147
F10 -0.00058 -0.00162 -0.00451
F11 0.00010 0.00016 -0.00005
F12 0.00021 0.00043 0.00055
F13 -0.00011 0.00090 0.00111
F14 -0.00023 0.00153 0.00104
F15 -0.03203 -0.02724 0.02736
F16 0.00022 0.00014 -0.00092
F17 -0.00028 -0.00093 0.00003
F18 -0.00016 -0.00016 0.00059
F19 0.00049 -0.00066 -0.00058
F20 0.00007 0.00028 -0.00090
F21 0.00009 -0.00026 0.00042
F22 0.00018 -0.00002 -0.00044
F23 -0.00006 0.00092 -0.00050
F24 0.00015 0.00033 -0.00038
F25 0.00024 0.00017 0.00029
F26 0.00011 -0.00045 0.00036
F27 0.00009 0.00106 -0.00034
F28 0.00034 0.00186 0.00050
F29 -0.00024 0.00025 0.00049
F30 -0.00023 0.00033 -0.00063
F31 0.00012 0.00100 -0.00068
F32 -0.01157 0.00227 -0.00128
F33 0.00021 -0.00026 0.00080
F34 -0.00010 0.00042 0.00012
F35 0.00023 -0.00004 -0.00026
F36 0.00005 0.00016 0.00020
K1 0.01313 0.00179 -0.00938
K2 -0.00059 0.00050 0.00004
Ca1 0.00045 -0.00096 -0.00226
Ca2 -0.00022 -0.00023 0.00100
Ca3 0.00002 -0.00090 0.00055
Ca4 0.00026 -0.00115 0.00024
Ca5 0.00006 0.00052 -0.00078
Ca6 0.00003 0.00131 0.00030
Ca7 -0.00071 -0.00121 0.00128
Ca8 -0.00002 -0.00153 -0.00091
Ca9 0.00020 -0.00016 -0.00038
Ca10 -0.00026 -0.00099 -0.00014
Ca11 -0.00008 -0.00077 0.00082
Ca12 -0.00005 0.00042 0.00027
Rb1 -0.00006 -0.00059 -0.00027
Rb2 0.00026 -0.00012 -0.00018
Rb3 0.00023 0.00049 0.00023
Rb4 0.00002 -0.00024 0.00069
Rb5 -0.00031 -0.00008 0.00000
Rb6 -0.00024 -0.00043 -0.00046
Au1 0.02970 0.02333 -0.01115
Au2 0.00011 -0.00075 0.00007
Au3 -0.00016 0.00016 -0.00027
Au4 0.00012 -0.00137 -0.00092

F15 moved by 0.00035 0.00000 -0.01500
F1 -0.00006 -0.00021 -0.00168
F2 -0.00080 -0.00886 0.00035
F3 -0.00019 -0.00028 -0.00233
F4 -0.00005 0.00093 -0.00056
F5 -0.00012 0.00083 0.00032
F6 0.00026 0.00216 -0.00460
F7 -0.00025 0.00104 -0.00043
F8 0.00007 0.00032 0.00057
F9 0.00158 0.00810 0.00250
F10 0.00430 -0.00771 -0.01180
F11 0.00009 0.00058 -0.00144
F12 0.00022 -0.00081 0.00342
F13 0.00000 -0.00072 -0.00053
F14 -0.00024 0.00162 0.00123
F15 -0.02861 -0.07637 0.09262
F16 0.00022 0.00155 -0.00151
F17 -0.00031 -0.00168 -0.00250
F18 -0.00016 -0.00012 -0.00001
F19 0.00049 -0.00062 -0.00066
F20 0.00007 0.00051 -0.00090
F21 0.00009 -0.00015 0.00033
F22 0.00016 -0.00034 -0.00060
F23 -0.00005 0.00053 0.00029
F24 0.00015 0.00038 -0.00039
F25 0.00026 -0.00083 -0.00059
F26 0.00013 0.00004 0.00006
F27 0.00009 0.00114 -0.00007
F28 0.00034 0.00203 0.00063
F29 -0.00025 0.00031 0.00023
F30 -0.00022 0.00076 -0.00059
F31 0.00012 0.00124 -0.00072
F32 0.00114 0.00875 0.00848
F33 0.00018 -0.00007 0.00083
F34 -0.00010 0.00034 0.00013
F35 0.00023 0.00015 -0.00031
F36 0.00004 0.00024 -0.00041
K1 0.01043 0.00228 -0.01896
K2 -0.00059 0.00036 0.00009
Ca1 0.00012 0.00268 -0.01332
Ca2 -0.00021 -0.00451 -0.00020
Ca3 0.00003 0.00007 0.00306
Ca4 0.00026 -0.00216 0.00125
Ca5 0.00009 0.00256 0.00335
Ca6 0.00002 -0.00048 0.00540
Ca7 -0.00071 -0.00171 0.00109
Ca8 -0.00002 -0.00131 -0.00119
Ca9 0.00020 -0.00066 0.00005
Ca10 -0.00025 -0.00045 0.00060
Ca11 -0.00008 -0.00113 0.00101
Ca12 -0.00005 0.00026 0.00043
Rb1 -0.00006 -0.00099 -0.00043
Rb2 0.00027 0.00033 -0.00070
Rb3 0.00026 0.00012 0.00351
Rb4 0.00009 -0.00068 0.00221
Rb5 -0.00026 -0.00093 -0.00076
Rb6 -0.00024 -0.00060 -0.00054
Au1 0.01119 0.07066 -0.06199
Au2 0.00010 -0.00064 0.00021
Au3 0.00027 0.00371 -0.00265
Au4 0.00015 -0.00155 -0.00099

F15 moved by -0.00035 0.00000 0.01500
F1 -0.00009 0.00027 0.00340
F2 -0.00020 0.00697 0.00090
F3 -0.00018 0.00046 0.00304
F4 -0.00006 -0.00078 0.00004
F5 -0.00014 -0.00225 -0.00132
F6 -0.00044 -0.00306 0.00374
F7 -0.00025 -0.00013 -0.00011
F8 0.00007 0.00056 0.00056
F9 -0.00179 -0.00659 -0.00108
F10 -0.00516 0.01116 0.01122
F11 0.00010 -0.00019 0.00131
F12 0.00026 0.00078 -0.00219
F13 -0.00018 0.00231 0.00118
F14 -0.00017 0.00083 0.00068
F15 0.02806 0.07740 -0.09353
F16 0.00021 -0.00146 0.00040
F17 -0.00015 0.00101 0.00299
F18 -0.00016 -0.00044 0.00129
F19 0.00050 -0.00114 -0.00062
F20 0.00008 -0.00044 -0.00086
F21 0.00009 -0.00079 0.00048
F22 0.00017 -0.00022 -0.00068
F23 -0.00008 0.00035 -0.00142
F24 0.00015 -0.00020 -0.00041
F25 0.00023 0.00171 0.00112
F26 0.00014 -0.00146 0.00095
F27 0.00009 0.00045 -0.00060
F28 0.00032 0.00115 0.00031
F29 -0.00024 -0.00024 0.00082
F30 -0.00025 -0.00075 -0.00062
F31 0.00012 0.00022 -0.00064
F32 -0.00080 -0.00669 -0.01042
F33 0.00031 -0.00109 0.00063
F34 -0.00010 0.00007 0.00000
F35 0.00023 -0.00080 -0.00022
F36 0.00005 -0.00009 0.00093
K1 -0.00869 -0.00078 0.01776
K2 -0.00059 0.00117 0.00002
Ca1 0.00139 -0.00368 0.01088
Ca2 -0.00024 0.00508 0.00107
Ca3 0.00001 -0.00203 -0.00148
Ca4 0.00025 0.00047 -0.00117
Ca5 0.00007 -0.00322 -0.00495
Ca6 0.00001 0.00224 -0.00598
Ca7 -0.00073 0.00046 0.00145
Ca8 -0.00002 -0.00065 -0.00037
Ca9 0.00020 0.00126 -0.00101
Ca10 -0.00026 -0.00122 -0.00068
Ca11 -0.00008 0.00042 0.00064
Ca12 -0.00004 0.00155 0.00016
Rb1 -0.00005 0.00043 -0.00019
Rb2 0.00026 0.00030 0.00066
Rb3 0.00023 -0.00041 -0.00259
Rb4 0.00002 0.00011 -0.00158
Rb5 -0.00026 0.00154 0.00081
Rb6 -0.00025 0.00029 -0.00035
Au1 -0.01169 -0.07499 0.06363
Au2 0.00008 -0.00024 0.00011
Au3 -0.00044 -0.00452 0.00232
Au4 0.00000 -0.00048 -0.00053

F15 moved by 0.00000 -0.01500 0.00000
F1 -0.00004 0.00388 0.00227
F2 -0.00031 0.00726 -0.00312
F3 -0.00017 0.00211 0.00056
F4 -0.00006 -0.00161 0.00063
F5 -0.00014 -0.00421 -0.00012
F6 0.00000 0.00163 0.00269
F7 -0.00025 -0.00150 -0.00006
F8 0.00016 -0.00194 -0.00037
F9 -0.00420 -0.00972 0.00937
F10 0.00227 0.00544 -0.01608
F11 0.00009 0.00045 -0.00041
F12 0.00022 -0.00500 -0.00039
F13 0.00000 -0.00063 -0.00346
F14 0.00000 -0.00123 0.00032
F15 0.02735 0.20068 -0.08093
F16 0.00025 -0.00041 0.00216
F17 -0.00019 0.00436 0.00083
F18 -0.00014 -0.00131 0.00090
F19 0.00054 -0.00264 -0.00115
F20 0.00010 -0.00196 -0.00078
F21 0.00012 -0.00216 0.00026
F22 0.00013 -0.00231 -0.00217
F23 -0.00022 -0.00325 -0.00105
F24 0.00015 -0.00186 -0.00056
F25 0.00024 0.00245 -0.00009
F26 0.00012 -0.00275 0.00163
F27 0.00009 -0.00136 -0.00031
F28 0.00029 -0.00058 0.00021
F29 -0.00025 -0.00169 0.00076
F30 -0.00030 -0.00263 -0.00041
F31 0.00011 -0.00142 -0.00068
F32 -0.00106 0.00421 0.00188
F33 0.00057 -0.00321 0.00023
F34 -0.00010 -0.00158 -0.00043
F35 0.00022 -0.00268 -0.00027
F36 0.00006 -0.00063 0.00066
K1 0.00123 -0.00926 -0.00575
K2 -0.00059 0.00290 0.00017
Ca1 0.00124 0.00436 0.01079
Ca2 -0.00026 0.00669 -0.00540
Ca3 0.00003 -0.00015 0.00348
Ca4 0.00025 0.00156 -0.00131
Ca5 0.00014 -0.00670 0.00018
Ca6 0.00007 -0.00333 -0.00337
Ca7 -0.00078 0.00409 0.00114
Ca8 -0.00004 0.00344 0.00029
Ca9 0.00020 0.00392 -0.00124
Ca10 -0.00025 0.00047 0.00082
Ca11 -0.00007 0.00299 0.00088
Ca12 -0.00002 0.00479 0.00052
Rb1 -0.00006 0.00218 -0.00064
Rb2 0.00023 0.00347 0.00114
Rb3 0.00017 -0.00628 0.00152
Rb4 0.00000 -0.00069 -0.00309
Rb5 -0.00021 0.00385 -0.00005
Rb6 -0.00028 0.00209 -0.00034
Au1 -0.02589 -0.19266 0.08561
Au2 -0.00010 0.00212 0.00088
Au3 -0.00042 -0.00390 0.00066
Au4 -0.00030 0.00180 0.00051

F15 moved by 0.00000 0.01500 0.00000
F1 -0.00012 -0.00379 -0.00047
F2 -0.00068 -0.00892 0.00441
F3 -0.00020 -0.00195 0.00020
F4 -0.00005 0.00175 -0.00116
F5 -0.00012 0.00279 -0.00090
F6 -0.00019 -0.00264 -0.00347
F7 -0.00025 0.00240 -0.00048
F8 -0.00002 0.00281 0.00151
F9 0.00411 0.01136 -0.00822
F10 -0.00295 -0.00238 0.01525
F11 0.00010 -0.00008 0.00031
F12 0.00026 0.00505 0.00160
F13 -0.00018 0.00222 0.00417
F14 -0.00041 0.00368 0.00159
F15 -0.02551 -0.18953 0.07186
F16 0.00018 0.00046 -0.00329
F17 -0.00027 -0.00501 -0.00026
F18 -0.00018 0.00075 0.00039
F19 0.00045 0.00088 -0.00013
F20 0.00005 0.00203 -0.00099
F21 0.00006 0.00121 0.00056
F22 0.00020 0.00178 0.00091
F23 0.00009 0.00415 -0.00010
F24 0.00015 0.00204 -0.00024
F25 0.00025 -0.00153 0.00065
F26 0.00014 0.00131 -0.00061
F27 0.00009 0.00296 -0.00037
F28 0.00037 0.00375 0.00073
F29 -0.00024 0.00177 0.00030
F30 -0.00017 0.00262 -0.00081
F31 0.00013 0.00287 -0.00068
F32 0.00133 -0.00205 -0.00339
F33 -0.00007 0.00204 0.00123
F34 -0.00009 0.00200 0.00056
F35 0.00024 0.00202 -0.00025
F36 0.00004 0.00078 -0.00012
K1 -0.00006 0.01090 0.00579
K2 -0.00059 -0.00137 -0.00006
Ca1 0.00040 -0.00505 -0.01314
Ca2 -0.00019 -0.00608 0.00636
Ca3 0.00001 -0.00179 -0.00196
Ca4 0.00026 -0.00323 0.00139
Ca5 0.00002 0.00597 -0.00192
Ca6 -0.00004 0.00517 0.00268
Ca7 -0.00066 -0.00533 0.00141
Ca8 0.00000 -0.00543 -0.00184
Ca9 0.00020 -0.00330 0.00026
Ca10 -0.00026 -0.00217 -0.00094
Ca11 -0.00009 -0.00370 0.00077
Ca12 -0.00007 -0.00299 0.00007
Rb1 -0.00005 -0.00275 0.00003
Rb2 0.00029 -0.00286 -0.00118
Rb3 0.00032 0.00598 -0.00063
Rb4 0.00011 0.00011 0.00365
Rb5 -0.00030 -0.00321 0.00014
Rb6 -0.00022 -0.00240 -0.00055
Au1 0.02337 0.17780 -0.07710
Au2 0.00028 -0.00300 -0.00055
Au3 0.00024 0.00294 -0.00095
Au4 0.00044 -0.00383 -0.00202

F16 moved by -0.01500 0.00000 -0.00002
F1 -0.00008 0.00004 0.00088
F2 -0.00050 -0.00088 0.00064
F3 0.00003 0.00002 0.00036
F4 -0.00975 -0.00012 -0.00014
F5 0.00014 -0.00071 0.00004
F6 -0.01126 -0.00203 -0.00032
F7 -0.00048 0.00053 -0.00026
F8 0.00007 0.00042 0.00053
F9 0.00044 0.00071 0.00099
F10 -0.00033 0.00161 -0.00050
F11 0.00398 0.00010 0.00011
F12 0.00043 0.00002 0.00043
F13 -0.00007 0.00077 0.00028
F14 -0.00021 0.00120 0.00095
F15 -0.00021 -0.00055 -0.00069
F16 0.03294 0.00113 0.00250
F17 -0.00052 -0.00029 0.00023
F18 -0.00006 -0.00025 0.00053
F19 0.00050 -0.00087 -0.00065
F20 0.00008 0.00004 -0.00086
F21 0.00009 -0.00047 0.00041
F22 0.00016 -0.00027 -0.00064
F23 -0.00006 0.00045 -0.00057
F24 0.00015 0.00010 -0.00040
F25 0.00024 0.00046 0.00027
F26 0.00013 -0.00070 0.00050
F27 0.00009 0.00080 -0.00033
F28 0.00033 0.00159 0.00047
F29 -0.00024 0.00004 0.00053
F30 -0.00023 0.00001 -0.00061
F31 0.00012 0.00074 -0.00068
F32 0.00020 0.00123 -0.00096
F33 0.00025 -0.00058 0.00073
F34 -0.00010 0.00021 0.00006
F35 0.00023 -0.00031 -0.00026
F36 0.00005 0.00008 0.00026
K1 0.00056 0.00064 0.00001
K2 -0.00059 0.00076 0.00006
Ca1 0.00075 -0.00070 -0.00117
Ca2 -0.00979 0.00037 -0.00460
Ca3 0.00015 -0.00090 0.00093
Ca4 -0.00348 -0.00119 0.00017
Ca5 0.00007 -0.00036 -0.00082
Ca6 -0.00337 0.00193 0.00031
Ca7 -0.00072 -0.00064 0.00127
Ca8 -0.00002 -0.00100 -0.00078
Ca9 0.00020 0.00029 -0.00048
Ca10 -0.00026 -0.00086 -0.00004
Ca11 -0.00009 -0.00040 0.00082
Ca12 -0.00005 0.00088 0.00030
Rb1 -0.00012 -0.00028 -0.00035
Rb2 0.00026 0.00037 0.00003
Rb3 0.00025 -0.00016 0.00045
Rb4 0.00005 -0.00029 0.00030
Rb5 -0.00026 0.00030 0.00002
Rb6 -0.00025 -0.00016 -0.00045
Au1 -0.00008 -0.00103 0.00076
Au2 0.00008 -0.00044 0.00018
Au3 -0.00009 -0.00045 -0.00016
Au4 0.00007 -0.00101 -0.00075

F16 moved by 0.01500 0.00000 0.00002
F1 -0.00008 0.00003 0.00089
F2 -0.00050 -0.00088 0.00063
F3 -0.00039 0.00016 0.00038
F4 0.00964 0.00066 -0.00039
F5 -0.00039 -0.00072 -0.00118
F6 0.01108 0.00063 -0.00053
F7 -0.00002 0.00033 -0.00030
F8 0.00007 0.00046 0.00062
F9 -0.00067 0.00075 0.00028
F10 -0.00033 0.00156 -0.00042
F11 -0.00379 0.00027 -0.00005
F12 0.00003 -0.00003 0.00086
F13 -0.00011 0.00082 0.00043
F14 -0.00020 0.00126 0.00097
F15 -0.00021 -0.00063 -0.00069
F16 -0.03270 -0.00106 -0.00550
F17 0.00006 -0.00031 0.00028
F18 -0.00026 -0.00031 0.00075
F19 0.00050 -0.00089 -0.00063
F20 0.00008 0.00003 -0.00091
F21 0.00009 -0.00048 0.00041
F22 0.00016 -0.00029 -0.00064
F23 -0.00007 0.00043 -0.00057
F24 0.00015 0.00008 -0.00040
F25 0.00025 0.00045 0.00027
F26 0.00013 -0.00072 0.00051
F27 0.00009 0.00079 -0.00033
F28 0.00033 0.00158 0.00047
F29 -0.00024 0.00002 0.00053
F30 -0.00023 -0.00001 -0.00061
F31 0.00012 0.00072 -0.00068
F32 0.00020 0.00121 -0.00095
F33 0.00025 -0.00059 0.00074
F34 -0.00010 0.00019 0.00006
F35 0.00023 -0.00036 -0.00026
F36 0.00005 0.00007 0.00026
K1 0.00070 0.00089 -0.00002
K2 -0.00059 0.00078 0.00005
Ca1 0.00070 -0.00051 -0.00141
Ca2 0.00949 0.00028 0.00698
Ca3 -0.00011 -0.00105 0.00058
Ca4 0.00399 -0.00063 0.00009
Ca5 0.00009 -0.00036 -0.00083
Ca6 0.00339 0.00002 -0.00073
Ca7 -0.00072 -0.00061 0.00127
Ca8 -0.00002 -0.00096 -0.00078
Ca9 0.00020 0.00032 -0.00048
Ca10 -0.00026 -0.00083 -0.00004
Ca11 -0.00007 -0.00030 0.00084
Ca12 -0.00005 0.00093 0.00030
Rb1 0.00001 -0.00030 -0.00026
Rb2 0.00026 0.00024 -0.00010
Rb3 0.00024 -0.00015 0.00042
Rb4 0.00005 -0.00027 0.00030
Rb5 -0.00026 0.00032 0.00002
Rb6 -0.00025 -0.00015 -0.00044
Au1 -0.00007 -0.00099 0.00074
Au2 0.00009 -0.00044 0.00013
Au3 -0.00009 -0.00043 -0.00016
Au4 0.00007 -0.00103 -0.00077

F16 moved by 0.00035 0.00000 -0.01500
F1 -0.00008 -0.00085 0.00037
F2 -0.00053 -0.00076 0.00173
F3 -0.00019 -0.00276 -0.00253
F4 0.00002 -0.00347 0.01056
F5 0.00003 -0.01624 -0.01682
F6 -0.00004 0.00094 0.01142
F7 -0.00026 0.00443 0.00117
F8 0.00009 0.00150 -0.00216
F9 0.00004 0.01276 -0.01337
F10 -0.00039 0.00280 -0.00387
F11 0.00028 0.00133 -0.02585
F12 0.00028 0.00079 -0.00551
F13 -0.00010 -0.00014 -0.00605
F14 -0.00002 -0.00091 -0.00026
F15 0.00015 0.00213 -0.00165
F16 0.00319 0.00817 0.10448
F17 -0.00007 -0.00535 0.00153
F18 -0.00020 0.00365 -0.00136
F19 0.00050 -0.00046 -0.00074
F20 0.00010 -0.00066 0.00035
F21 0.00009 -0.00038 0.00040
F22 0.00017 -0.00029 -0.00036
F23 -0.00006 0.00062 -0.00053
F24 0.00015 0.00007 -0.00022
F25 0.00024 -0.00045 0.00045
F26 0.00013 -0.00079 0.00035
F27 0.00009 0.00078 -0.00028
F28 0.00033 0.00150 0.00044
F29 -0.00025 -0.00002 0.00049
F30 -0.00024 0.00000 -0.00070
F31 0.00013 0.00071 -0.00083
F32 0.00027 0.00186 -0.00144
F33 0.00028 -0.00081 0.00044
F34 -0.00010 0.00018 0.00019
F35 0.00023 0.00017 -0.00006
F36 0.00005 -0.00013 0.00023
K1 0.00081 -0.00247 -0.00236
K2 -0.00060 0.00053 0.00034
Ca1 0.00060 -0.00386 0.00878
Ca2 -0.00479 0.00037 -0.01885
Ca3 0.00002 -0.00224 0.01236
Ca4 0.00033 0.01026 -0.02551
Ca5 0.00007 0.00191 -0.00198
Ca6 0.00053 -0.01416 -0.03071
Ca7 -0.00073 -0.00049 0.00140
Ca8 -0.00002 -0.00099 -0.00102
Ca9 0.00020 0.00038 -0.00027
Ca10 -0.00026 -0.00040 -0.00027
Ca11 -0.00009 -0.00175 -0.00046
Ca12 -0.00005 0.00074 0.00012
Rb1 -0.00007 0.00326 -0.00195
Rb2 0.00021 0.00207 0.00476
Rb3 0.00024 0.00096 0.00291
Rb4 0.00006 0.00011 0.00082
Rb5 -0.00026 0.00017 0.00012
Rb6 -0.00025 0.00014 -0.00059
Au1 -0.00034 -0.00271 0.00149
Au2 0.00012 -0.00145 0.00101
Au3 -0.00009 -0.00051 -0.00032
Au4 -0.00015 0.00025 0.00003

F16 moved by -0.00035 0.00000 0.01500
F1 -0.00007 0.00092 0.00140
F2 -0.00047 -0.00098 -0.00046
F3 -0.00017 0.00292 0.00330
F4 -0.00014 0.00340 -0.01112
F5 -0.00030 0.01521 0.01621
F6 -0.00014 -0.00165 -0.01222
F7 -0.00023 -0.00353 -0.00169
F8 0.00005 -0.00060 0.00331
F9 -0.00028 -0.01157 0.01503
F10 -0.00027 0.00036 0.00294
F11 -0.00008 -0.00092 0.02488
F12 0.00019 -0.00079 0.00673
F13 -0.00008 0.00173 0.00670
F14 -0.00039 0.00337 0.00216
F15 -0.00057 -0.00331 0.00025
F16 -0.00303 -0.00790 -0.10571
F17 -0.00039 0.00467 -0.00098
F18 -0.00012 -0.00419 0.00270
F19 0.00050 -0.00129 -0.00053
F20 0.00006 0.00072 -0.00212
F21 0.00009 -0.00056 0.00042
F22 0.00016 -0.00028 -0.00092
F23 -0.00007 0.00025 -0.00061
F24 0.00015 0.00010 -0.00058
F25 0.00025 0.00135 0.00009
F26 0.00013 -0.00064 0.00066
F27 0.00009 0.00081 -0.00039
F28 0.00033 0.00167 0.00050
F29 -0.00024 0.00009 0.00056
F30 -0.00023 0.00000 -0.00051
F31 0.00011 0.00075 -0.00053
F32 0.00013 0.00059 -0.00047
F33 0.00021 -0.00035 0.00103
F34 -0.00010 0.00023 -0.00007
F35 0.00023 -0.00083 -0.00047
F36 0.00005 0.00028 0.00029
K1 0.00044 0.00399 0.00237
K2 -0.00058 0.00100 -0.00024
Ca1 0.00085 0.00265 -0.01134
Ca2 0.00456 0.00025 0.02127
Ca3 0.00002 0.00027 -0.01080
Ca4 0.00018 -0.01085 0.02507
Ca5 0.00009 -0.00263 0.00031
Ca6 -0.00048 0.01450 0.02919
Ca7 -0.00072 -0.00075 0.00114
Ca8 -0.00002 -0.00096 -0.00054
Ca9 0.00020 0.00022 -0.00069
Ca10 -0.00026 -0.00128 0.00018
Ca11 -0.00007 0.00107 0.00210
Ca12 -0.00004 0.00108 0.00047
Rb1 -0.00004 -0.00382 0.00138
Rb2 0.00032 -0.00147 -0.00480
Rb3 0.00025 -0.00126 -0.00203
Rb4 0.00004 -0.00067 -0.00022
Rb5 -0.00026 0.00046 -0.00007
Rb6 -0.00025 -0.00044 -0.00030
Au1 0.00019 0.00069 0.00002
Au2 0.00005 0.00056 -0.00070
Au3 -0.00009 -0.00038 0.00000
Au4 0.00029 -0.00228 -0.00156

F16 moved by 0.00000 -0.01500 0.00000
F1 -0.00008 -0.00115 -0.00050
F2 -0.00060 -0.00380 0.00202
F3 -0.00018 0.00388 -0.00681
F4 -0.00052 -0.01368 -0.00367
F5 0.00029 0.00140 -0.01243
F6 -0.00125 -0.01608 0.00068
F7 -0.00022 -0.00611 0.00062
F8 0.00000 0.00303 0.00122
F9 -0.00062 0.00338 0.01100
F10 -0.00036 0.00337 -0.00116
F11 0.00001 0.01249 0.00043
F12 0.00018 0.00424 0.00039
F13 -0.00008 0.00381 0.00058
F14 -0.00015 0.00078 -0.00042
F15 -0.00031 -0.00100 0.00081
F16 0.00132 0.12018 0.00927
F17 -0.00013 -0.00701 -0.00086
F18 -0.00008 0.00312 0.00868
F19 0.00050 -0.00165 0.00012
F20 0.00010 -0.00248 -0.00146
F21 0.00011 -0.00210 0.00048
F22 0.00015 -0.00213 -0.00069
F23 -0.00014 -0.00201 -0.00024
F24 0.00015 -0.00186 -0.00047
F25 0.00024 -0.00238 -0.00002
F26 0.00013 -0.00256 0.00067
F27 0.00009 -0.00090 -0.00010
F28 0.00031 -0.00009 0.00003
F29 -0.00025 -0.00202 0.00058
F30 -0.00028 -0.00180 -0.00066
F31 0.00010 -0.00102 -0.00082
F32 0.00010 -0.00006 -0.00070
F33 0.00046 -0.00232 0.00046
F34 -0.00010 -0.00174 -0.00004
F35 0.00021 -0.00333 0.00003
F36 0.00006 -0.00156 0.00011
K1 0.00076 0.00383 -0.00372
K2 -0.00058 0.00244 -0.00016
Ca1 0.00084 -0.00574 -0.00313
Ca2 -0.00053 -0.02794 0.00099
Ca3 0.00002 -0.01188 0.00037
Ca4 0.00019 -0.03588 0.00825
Ca5 0.00008 0.00522 0.00033
Ca6 0.00069 -0.03983 -0.01495
Ca7 -0.00076 0.00281 0.00142
Ca8 -0.00003 0.00297 -0.00058
Ca9 0.00020 0.00365 -0.00040
Ca10 -0.00025 0.00301 0.00016
Ca11 -0.00009 0.00513 -0.00062
Ca12 -0.00002 0.00504 0.00018
Rb1 -0.00003 0.00251 0.00276
Rb2 0.00026 -0.00194 0.00099
Rb3 0.00023 -0.00050 0.00270
Rb4 0.00006 0.00144 0.00067
Rb5 -0.00025 0.00205 -0.00029
Rb6 -0.00028 0.00208 0.00004
Au1 0.00013 0.00024 0.00013
Au2 0.00016 -0.00082 -0.00096
Au3 0.00014 0.00261 -0.00118
Au4 -0.00014 0.00059 -0.00016

F16 moved by 0.00000 0.01500 0.00000
F1 -0.00007 0.00121 0.00225
F2 -0.00040 0.00204 -0.00072
F3 -0.00018 -0.00366 0.00749
F4 0.00043 0.01406 0.00325
F5 -0.00056 -0.00298 0.01147
F6 0.00102 0.01485 -0.00145
F7 -0.00028 0.00708 -0.00115
F8 0.00014 -0.00218 -0.00010
F9 0.00038 -0.00181 -0.00963
F10 -0.00030 -0.00017 0.00020
F11 0.00018 -0.01210 -0.00034
F12 0.00029 -0.00422 0.00075
F13 -0.00010 -0.00222 0.00007
F14 -0.00026 0.00165 0.00232
F15 -0.00011 -0.00013 -0.00220
F16 -0.00085 -0.12029 -0.00685
F17 -0.00033 0.00629 0.00140
F18 -0.00024 -0.00374 -0.00745
F19 0.00050 -0.00011 -0.00141
F20 0.00006 0.00255 -0.00029
F21 0.00008 0.00115 0.00034
F22 0.00018 0.00157 -0.00060
F23 0.00001 0.00289 -0.00089
F24 0.00015 0.00203 -0.00033
F25 0.00025 0.00327 0.00056
F26 0.00013 0.00113 0.00033
F27 0.00009 0.00248 -0.00056
F28 0.00035 0.00326 0.00091
F29 -0.00023 0.00209 0.00048
F30 -0.00019 0.00180 -0.00055
F31 0.00014 0.00247 -0.00055
F32 0.00031 0.00251 -0.00122
F33 0.00004 0.00115 0.00099
F34 -0.00009 0.00215 0.00017
F35 0.00025 0.00268 -0.00056
F36 0.00004 0.00170 0.00041
K1 0.00049 -0.00233 0.00365
K2 -0.00060 -0.00091 0.00028
Ca1 0.00061 0.00446 0.00068
Ca2 0.00002 0.02856 0.00002
Ca3 0.00002 0.00993 0.00120
Ca4 0.00032 0.03675 -0.01005
Ca5 0.00008 -0.00589 -0.00199
Ca6 -0.00060 0.03929 0.01221
Ca7 -0.00068 -0.00405 0.00112
Ca8 -0.00001 -0.00493 -0.00098
Ca9 0.00020 -0.00304 -0.00056
Ca10 -0.00026 -0.00469 -0.00024
Ca11 -0.00007 -0.00587 0.00227
Ca12 -0.00008 -0.00324 0.00041
Rb1 -0.00009 -0.00304 -0.00341
Rb2 0.00026 0.00259 -0.00098
Rb3 0.00026 0.00019 -0.00177
Rb4 0.00005 -0.00200 -0.00006
Rb5 -0.00027 -0.00143 0.00034
Rb6 -0.00022 -0.00239 -0.00093
Au1 -0.00028 -0.00229 0.00139
Au2 0.00002 -0.00005 0.00129
Au3 -0.00032 -0.00349 0.00085
Au4 0.00028 -0.00260 -0.00135

F17 moved by -0.01500 0.00000 -0.00002
F1 -0.00307 0.00004 0.00093
F2 -0.00273 -0.00181 0.00160
F3 -0.00344 -0.00035 0.00060
F4 -0.00006 0.00007 -0.00025
F5 -0.00013 -0.00073 -0.00050
F6 -0.00550 -0.00124 -0.00082
F7 -0.00025 0.00046 -0.00027
F8 0.00007 0.00044 0.00056
F9 -0.00013 0.00065 0.00064
F10 -0.00026 0.00160 -0.00051
F11 -0.00009 0.00027 -0.00016
F12 0.00024 -0.00001 0.00059
F13 -0.00010 0.00079 0.00031
F14 -0.00020 0.00122 0.00095
F15 -0.00016 -0.00053 -0.00079
F16 -0.00008 0.00010 -0.00042
F17 0.06817 0.00266 -0.00074
F18 -0.00016 -0.00027 0.00064
F19 0.00050 -0.00088 -0.00064
F20 0.00008 0.00003 -0.00088
F21 0.00009 -0.00047 0.00041
F22 0.00015 -0.00029 -0.00067
F23 0.00000 0.00040 -0.00057
F24 0.00015 0.00009 -0.00040
F25 -0.00510 0.00062 0.00029
F26 0.00013 -0.00071 0.00051
F27 0.00009 0.00079 -0.00033
F28 0.00033 0.00159 0.00047
F29 -0.00025 0.00004 0.00053
F30 -0.00024 0.00000 -0.00060
F31 0.00012 0.00073 -0.00068
F32 0.00020 0.00123 -0.00095
F33 0.00025 -0.00058 0.00073
F34 -0.00010 0.00021 0.00005
F35 0.00023 -0.00033 -0.00026
F36 0.00003 0.00009 0.00026
K1 -0.00045 0.00087 0.00038
K2 -0.00059 0.00076 0.00005
Ca1 0.00072 -0.00060 -0.00119
Ca2 -0.00027 0.00039 0.00042
Ca3 -0.00003 -0.00096 0.00081
Ca4 0.00026 -0.00087 0.00003
Ca5 -0.04315 -0.00264 -0.00090
Ca6 -0.00289 0.00178 -0.00044
Ca7 -0.00072 -0.00062 0.00126
Ca8 -0.00002 -0.00097 -0.00076
Ca9 0.00020 0.00029 -0.00049
Ca10 -0.00029 -0.00088 -0.00002
Ca11 -0.00008 -0.00036 0.00082
Ca12 -0.00005 0.00090 0.00030
Rb1 -0.00006 -0.00028 -0.00031
Rb2 0.00026 0.00032 -0.00001
Rb3 -0.00089 -0.00016 0.00047
Rb4 -0.00001 -0.00030 0.00028
Rb5 -0.00026 0.00031 0.00001
Rb6 -0.00025 -0.00015 -0.00044
Au1 -0.00008 -0.00107 0.00079
Au2 0.00009 -0.00044 0.00016
Au3 -0.00036 -0.00027 -0.00016
Au4 0.00007 -0.00102 -0.00076

F17 moved by 0.01500 0.00000 0.00002
F1 0.00292 0.00005 0.00064
F2 0.00175 0.00005 -0.00020
F3 0.00307 0.00063 0.00011
F4 -0.00005 0.00005 -0.00028
F5 -0.00013 -0.00071 -0.00052
F6 0.00531 0.00046 0.00008
F7 -0.00025 0.00043 -0.00027
F8 0.00007 0.00043 0.00058
F9 -0.00010 0.00081 0.00070
F10 -0.00040 0.00158 -0.00042
F11 0.00029 0.00007 0.00008
F12 0.00024 0.00002 0.00062
F13 -0.00009 0.00080 0.00037
F14 -0.00020 0.00122 0.00095
F15 -0.00026 -0.00061 -0.00062
F16 0.00051 -0.00009 -0.00074
F17 -0.06861 0.00015 0.00144
F18 -0.00016 -0.00031 0.00065
F19 0.00050 -0.00089 -0.00064
F20 0.00008 0.00002 -0.00088
F21 0.00009 -0.00049 0.00041
F22 0.00017 -0.00030 -0.00059
F23 -0.00013 0.00047 -0.00056
F24 0.00015 0.00007 -0.00040
F25 0.00559 0.00026 0.00025
F26 0.00013 -0.00073 0.00049
F27 0.00009 0.00079 -0.00033
F28 0.00033 0.00158 0.00047
F29 -0.00024 0.00000 0.00052
F30 -0.00023 -0.00001 -0.00061
F31 0.00012 0.00071 -0.00069
F32 0.00020 0.00123 -0.00098
F33 0.00025 -0.00060 0.00073
F34 -0.00010 0.00018 0.00008
F35 0.00023 -0.00035 -0.00026
F36 0.00007 0.00003 0.00024
K1 0.00171 0.00063 -0.00035
K2 -0.00059 0.00078 0.00006
Ca1 0.00072 -0.00065 -0.00134
Ca2 -0.00018 0.00022 0.00051
Ca3 0.00006 -0.00098 0.00071
Ca4 0.00026 -0.00076 0.00005
Ca5 0.04328 -0.00158 -0.00094
Ca6 0.00293 -0.00009 -0.00020
Ca7 -0.00072 -0.00060 0.00128
Ca8 -0.00002 -0.00096 -0.00081
Ca9 0.00020 0.00034 -0.00046
Ca10 -0.00022 -0.00072 -0.00006
Ca11 -0.00008 -0.00032 0.00083
Ca12 -0.00005 0.00095 0.00029
Rb1 -0.00006 -0.00027 -0.00030
Rb2 0.00026 0.00031 -0.00003
Rb3 0.00137 -0.00019 0.00039
Rb4 0.00011 -0.00026 0.00036
Rb5 -0.00026 0.00031 0.00004
Rb6 -0.00025 -0.00014 -0.00044
Au1 -0.00007 -0.00100 0.00074
Au2 0.00009 -0.00042 0.00016
Au3 0.00018 -0.00061 -0.00017
Au4 0.00007 -0.00100 -0.00075

F17 moved by 0.00035 0.00000 -0.01500
F1 0.00009 -0.00706 -0.00283
F2 0.00101 0.00766 -0.00432
F3 0.00015 0.00744 0.00238
F4 -0.00006 -0.00039 0.00008
F5 -0.00014 -0.00149 -0.00098
F6 -0.00035 -0.00988 0.00039
F7 -0.00025 0.00038 -0.00013
F8 0.00006 0.00112 0.00039
F9 0.00011 -0.00104 -0.00152
F10 -0.00024 0.00288 -0.00416
F11 0.00011 0.00072 0.00188
F12 0.00022 0.00016 -0.00074
F13 -0.00009 0.00192 -0.00049
F14 -0.00020 0.00115 0.00081
F15 0.00001 -0.00004 -0.00342
F16 0.00019 -0.00111 0.00068
F17 -0.00294 0.00712 0.02995
F18 -0.00016 0.00020 0.00124
F19 0.00049 -0.00080 -0.00055
F20 0.00008 -0.00003 -0.00082
F21 0.00009 -0.00055 0.00051
F22 0.00018 0.00015 0.00052
F23 -0.00006 0.00181 -0.00106
F24 0.00015 0.00020 -0.00025
F25 0.00035 -0.00114 0.00434
F26 0.00015 -0.00153 0.00005
F27 0.00009 0.00109 -0.00045
F28 0.00033 0.00166 0.00038
F29 -0.00024 -0.00026 0.00073
F30 -0.00023 0.00004 -0.00093
F31 0.00012 0.00056 -0.00084
F32 0.00033 0.00203 -0.00254
F33 0.00025 -0.00058 0.00069
F34 -0.00010 0.00030 0.00042
F35 0.00023 -0.00035 -0.00019
F36 0.00005 -0.00087 0.00099
K1 0.00039 0.00234 0.00571
K2 -0.00059 0.00078 0.00006
Ca1 0.00075 -0.00117 0.00375
Ca2 -0.00026 0.00328 0.00182
Ca3 0.00002 -0.00434 0.00088
Ca4 0.00025 -0.00051 -0.00139
Ca5 0.00095 -0.00125 -0.02315
Ca6 0.00016 -0.00004 -0.01692
Ca7 -0.00072 -0.00072 0.00165
Ca8 -0.00001 -0.00183 -0.00128
Ca9 0.00020 0.00101 -0.00028
Ca10 -0.00026 -0.00009 -0.00184
Ca11 -0.00008 -0.00030 0.00060
Ca12 -0.00004 0.00097 -0.00006
Rb1 -0.00005 -0.00003 -0.00025
Rb2 0.00026 0.00023 0.00057
Rb3 0.00018 -0.00273 0.00460
Rb4 0.00008 0.00264 0.00191
Rb5 -0.00026 0.00015 0.00114
Rb6 -0.00024 -0.00019 -0.00044
Au1 -0.00044 -0.00272 0.00155
Au2 0.00011 -0.00075 0.00006
Au3 -0.00027 -0.00523 0.00180
Au4 0.00006 -0.00097 -0.00072

F17 moved by -0.00035 0.00000 0.01500
F1 -0.00024 0.00701 0.00458
F2 -0.00204 -0.00953 0.00565
F3 -0.00050 -0.00724 -0.00158
F4 -0.00005 0.00054 -0.00061
F5 -0.00013 0.00007 -0.00004
F6 0.00017 0.00901 -0.00127
F7 -0.00025 0.00052 -0.00041
F8 0.00008 -0.00024 0.00075
F9 -0.00035 0.00252 0.00287
F10 -0.00042 0.00032 0.00320
F11 0.00008 -0.00035 -0.00197
F12 0.00025 -0.00014 0.00195
F13 -0.00009 -0.00031 0.00117
F14 -0.00021 0.00130 0.00110
F15 -0.00044 -0.00113 0.00204
F16 0.00024 0.00115 -0.00183
F17 0.00247 -0.00800 -0.02941
F18 -0.00016 -0.00076 0.00005
F19 0.00050 -0.00095 -0.00073
F20 0.00008 0.00010 -0.00095
F21 0.00009 -0.00039 0.00031
F22 0.00014 -0.00071 -0.00182
F23 -0.00007 -0.00096 -0.00007
F24 0.00015 -0.00002 -0.00055
F25 0.00015 0.00220 -0.00378
F26 0.00011 0.00010 0.00097
F27 0.00009 0.00049 -0.00022
F28 0.00033 0.00152 0.00056
F29 -0.00025 0.00033 0.00033
F30 -0.00024 -0.00004 -0.00029
F31 0.00012 0.00090 -0.00052
F32 0.00007 0.00040 0.00063
F33 0.00025 -0.00059 0.00078
F34 -0.00010 0.00011 -0.00030
F35 0.00023 -0.00031 -0.00033
F36 0.00005 0.00103 -0.00045
K1 0.00088 -0.00081 -0.00557
K2 -0.00059 0.00075 0.00005
Ca1 0.00070 -0.00010 -0.00627
Ca2 -0.00020 -0.00269 -0.00089
Ca3 0.00002 0.00238 0.00064
Ca4 0.00026 -0.00115 0.00146
Ca5 -0.00078 0.00092 0.02153
Ca6 -0.00012 0.00163 0.01625
Ca7 -0.00072 -0.00052 0.00089
Ca8 -0.00003 -0.00012 -0.00026
Ca9 0.00020 -0.00041 -0.00069
Ca10 -0.00025 -0.00164 0.00177
Ca11 -0.00008 -0.00040 0.00105
Ca12 -0.00005 0.00084 0.00065
Rb1 -0.00006 -0.00054 -0.00036
Rb2 0.00027 0.00039 -0.00061
Rb3 0.00030 0.00244 -0.00394
Rb4 0.00002 -0.00318 -0.00133
Rb5 -0.00025 0.00048 -0.00109
Rb6 -0.00025 -0.00012 -0.00045
Au1 0.00030 0.00071 -0.00005
Au2 0.00006 -0.00013 0.00026
Au3 0.00010 0.00438 -0.00212
Au4 0.00009 -0.00107 -0.00079

F17 moved by 0.00000 -0.01500 0.00000
F1 0.00000 0.00542 -0.01029
F2 -0.00126 0.00015 0.00924
F3 -0.00053 -0.00298 0.01014
F4 -0.00007 -0.00226 -0.00099
F5 -0.00013 -0.00221 -0.00200
F6 -0.00033 -0.00297 -0.01126
F7 -0.00024 -0.00229 -0.00017
F8 0.00013 -0.00190 0.00100
F9 -0.00016 0.00277 -0.00231
F10 -0.00037 0.00425 0.00013
F11 0.00011 -0.00552 0.00422
F12 0.00021 0.00069 -0.00022
F13 -0.00010 0.00147 0.00288
F14 -0.00007 -0.00032 0.00040
F15 0.00038 0.00409 -0.00203
F16 0.00023 -0.00657 -0.00551
F17 0.00108 0.12299 0.00781
F18 -0.00014 -0.00301 0.00141
F19 0.00054 -0.00269 -0.00106
F20 0.00010 -0.00190 -0.00099
F21 0.00012 -0.00243 0.00017
F22 0.00018 -0.00263 0.00151
F23 -0.00008 -0.00074 0.00016
F24 0.00015 -0.00195 -0.00028
F25 0.00019 -0.02167 -0.00137
F26 0.00013 -0.00242 -0.00022
F27 0.00009 -0.00075 0.00038
F28 0.00030 -0.00022 0.00033
F29 -0.00027 -0.00297 0.00003
F30 -0.00027 -0.00159 -0.00092
F31 0.00010 -0.00134 -0.00120
F32 0.00036 0.00274 -0.00228
F33 0.00054 -0.00292 0.00026
F34 -0.00011 -0.00235 0.00060
F35 0.00022 -0.00297 -0.00024
F36 0.00006 -0.00287 -0.00144
K1 0.00048 -0.00820 0.00221
K2 -0.00059 0.00293 0.00022
Ca1 0.00054 -0.00491 -0.00100
Ca2 -0.00019 0.00239 0.00634
Ca3 0.00002 0.00275 -0.00537
Ca4 0.00024 0.00551 0.00000
Ca5 -0.00070 -0.05289 -0.00177
Ca6 0.00093 -0.03313 -0.00124
Ca7 -0.00079 0.00299 0.00135
Ca8 -0.00002 0.00292 -0.00217
Ca9 0.00021 0.00432 0.00097
Ca10 -0.00023 0.00839 -0.00023
Ca11 -0.00007 0.00356 0.00092
Ca12 -0.00001 0.00559 0.00025
Rb1 -0.00005 0.00179 0.00008
Rb2 0.00026 0.00127 0.00007
Rb3 0.00015 -0.00871 -0.00113
Rb4 0.00010 0.00058 0.00418
Rb5 -0.00026 0.00102 -0.00014
Rb6 -0.00027 0.00195 -0.00045
Au1 -0.00058 -0.00509 0.00239
Au2 -0.00009 0.00211 0.00046
Au3 0.00001 0.00146 -0.00209
Au4 -0.00022 0.00124 0.00018

F17 moved by 0.00000 0.01500 0.00000
F1 -0.00015 -0.00526 0.01211
F2 0.00026 -0.00181 -0.00801
F3 0.00018 0.00311 -0.00954
F4 -0.00004 0.00243 0.00048
F5 -0.00013 0.00078 0.00101
F6 0.00016 0.00193 0.01060
F7 -0.00025 0.00322 -0.00037
F8 0.00001 0.00278 0.00013
F9 -0.00007 -0.00136 0.00369
F10 -0.00029 -0.00111 -0.00105
F11 0.00008 0.00598 -0.00443
F12 0.00026 -0.00071 0.00144
F13 -0.00008 0.00010 -0.00224
F14 -0.00034 0.00277 0.00151
F15 -0.00080 -0.00528 0.00063
F16 0.00020 0.00673 0.00451
F17 -0.00140 -0.12564 -0.00739
F18 -0.00018 0.00248 -0.00013
F19 0.00045 0.00094 -0.00022
F20 0.00006 0.00198 -0.00078
F21 0.00006 0.00149 0.00065
F22 0.00015 0.00208 -0.00278
F23 -0.00006 0.00165 -0.00129
F24 0.00015 0.00214 -0.00052
F25 0.00030 0.02211 0.00186
F26 0.00013 0.00101 0.00122
F27 0.00009 0.00235 -0.00105
F28 0.00036 0.00340 0.00061
F29 -0.00022 0.00304 0.00102
F30 -0.00020 0.00161 -0.00029
F31 0.00013 0.00281 -0.00016
F32 0.00004 -0.00029 0.00037
F33 -0.00004 0.00177 0.00120
F34 -0.00009 0.00277 -0.00047
F35 0.00024 0.00232 -0.00029
F36 0.00004 0.00303 0.00194
K1 0.00078 0.00980 -0.00217
K2 -0.00059 -0.00142 -0.00011
Ca1 0.00090 0.00373 -0.00155
Ca2 -0.00026 -0.00177 -0.00551
Ca3 0.00002 -0.00470 0.00700
Ca4 0.00027 -0.00726 0.00007
Ca5 0.00083 0.05030 -0.00002
Ca6 -0.00103 0.03900 0.00080
Ca7 -0.00065 -0.00426 0.00119
Ca8 -0.00002 -0.00490 0.00060
Ca9 0.00019 -0.00374 -0.00192
Ca10 -0.00028 -0.01006 0.00015
Ca11 -0.00009 -0.00429 0.00073
Ca12 -0.00008 -0.00380 0.00034
Rb1 -0.00006 -0.00236 -0.00070
Rb2 0.00027 -0.00065 -0.00011
Rb3 0.00033 0.00849 0.00195
Rb4 0.00001 -0.00117 -0.00357
Rb5 -0.00026 -0.00041 0.00019
Rb6 -0.00022 -0.00227 -0.00044
Au1 0.00044 0.00306 -0.00088
Au2 0.00026 -0.00300 -0.00014
Au3 -0.00019 -0.00240 0.00178
Au4 0.00036 -0.00329 -0.00171

F18 moved by -0.01500 0.00000 -0.00002
F1 -0.00008 0.00005 0.00088
F2 -0.00050 -0.00087 0.00064
F3 -0.00061 0.00010 0.00033
F4 -0.00510 -0.00001 -0.00040
F5 -0.00016 -0.00073 -0.00052
F6 -0.00007 -0.00046 -0.00041
F7 -0.00282 0.00034 -0.00030
F8 0.00228 0.00004 0.00127
F9 -0.00012 0.00074 0.00068
F10 -0.00033 0.00161 -0.00046
F11 -0.02151 -0.00163 -0.00008
F12 0.00024 0.00000 0.00062
F13 0.00026 0.00079 0.00038
F14 -0.00021 0.00114 0.00091
F15 -0.00021 -0.00057 -0.00070
F16 0.00032 0.00006 -0.00058
F17 -0.00024 -0.00032 0.00026
F18 0.08736 0.00127 0.00005
F19 0.00069 -0.00076 -0.00056
F20 0.00006 0.00001 -0.00088
F21 0.00009 -0.00046 0.00042
F22 0.00016 -0.00027 -0.00064
F23 -0.00006 0.00046 -0.00057
F24 0.00015 0.00010 -0.00040
F25 0.00025 0.00047 0.00027
F26 0.00013 -0.00069 0.00050
F27 0.00009 0.00081 -0.00034
F28 0.00033 0.00160 0.00046
F29 -0.00024 0.00005 0.00053
F30 -0.00023 0.00002 -0.00061
F31 0.00012 0.00075 -0.00068
F32 0.00020 0.00124 -0.00096
F33 0.00023 -0.00055 0.00073
F34 -0.00010 0.00022 0.00006
F35 0.00022 -0.00034 -0.00025
F36 0.00005 0.00009 0.00026
K1 0.00063 0.00075 -0.00001
K2 -0.00061 0.00072 0.00004
Ca1 0.00072 -0.00064 -0.00130
Ca2 -0.00023 0.00030 0.00047
Ca3 -0.00479 -0.00090 0.00075
Ca4 -0.05553 -0.00068 0.00024
Ca5 0.00008 -0.00038 -0.00082
Ca6 -0.00004 0.00088 -0.00034
Ca7 -0.00072 -0.00066 0.00128
Ca8 -0.00002 -0.00101 -0.00078
Ca9 0.00020 0.00027 -0.00048
Ca10 -0.00026 -0.00087 -0.00004
Ca11 -0.00029 -0.00031 0.00076
Ca12 -0.00005 0.00089 0.00028
Rb1 -0.00005 -0.00024 -0.00028
Rb2 0.00029 0.00036 -0.00002
Rb3 0.00024 -0.00018 0.00045
Rb4 0.00005 -0.00030 0.00030
Rb5 -0.00026 0.00029 0.00003
Rb6 -0.00025 -0.00016 -0.00043
Au1 -0.00007 -0.00104 0.00076
Au2 0.00027 0.00002 0.00007
Au3 -0.00009 -0.00046 -0.00016
Au4 0.00008 -0.00100 -0.00072

F18 moved by 0.01500 0.00000 0.00002
F1 -0.00008 0.00002 0.00088
F2 -0.00050 -0.00090 0.00064
F3 0.00025 0.00009 0.00037
F4 0.00500 0.00018 -0.00012
F5 -0.00010 -0.00069 -0.00045
F6 -0.00011 -0.00051 -0.00041
F7 0.00232 0.00071 -0.00023
F8 -0.00215 0.00082 0.00001
F9 -0.00012 0.00071 0.00071
F10 -0.00033 0.00158 -0.00047
F11 0.02170 0.00121 -0.00008
F12 0.00023 0.00001 0.00062
F13 -0.00044 0.00082 0.00032
F14 -0.00020 0.00132 0.00104
F15 -0.00021 -0.00060 -0.00069
F16 0.00011 -0.00013 -0.00051
F17 -0.00023 -0.00035 0.00026
F18 -0.08773 -0.00089 -0.00287
F19 0.00031 -0.00104 -0.00075
F20 0.00009 0.00008 -0.00087
F21 0.00009 -0.00049 0.00039
F22 0.00016 -0.00030 -0.00065
F23 -0.00007 0.00042 -0.00056
F24 0.00015 0.00008 -0.00040
F25 0.00025 0.00043 0.00027
F26 0.00013 -0.00073 0.00051
F27 0.00009 0.00078 -0.00033
F28 0.00033 0.00157 0.00048
F29 -0.00024 0.00002 0.00052
F30 -0.00023 -0.00002 -0.00060
F31 0.00012 0.00070 -0.00068
F32 0.00020 0.00121 -0.00095
F33 0.00027 -0.00063 0.00073
F34 -0.00010 0.00019 0.00006
F35 0.00024 -0.00030 -0.00029
F36 0.00005 0.00006 0.00026
K1 0.00063 0.00079 -0.00002
K2 -0.00057 0.00082 0.00007
Ca1 0.00072 -0.00061 -0.00128
Ca2 -0.00022 0.00035 0.00035
Ca3 0.00483 -0.00107 0.00082
Ca4 0.05610 -0.00116 0.00379
Ca5 0.00008 -0.00032 -0.00082
Ca6 0.00007 0.00095 -0.00025
Ca7 -0.00072 -0.00057 0.00125
Ca8 -0.00002 -0.00095 -0.00078
Ca9 0.00020 0.00034 -0.00047
Ca10 -0.00026 -0.00081 -0.00004
Ca11 0.00013 -0.00042 0.00094
Ca12 -0.00005 0.00092 0.00032
Rb1 -0.00006 -0.00036 -0.00038
Rb2 0.00023 0.00026 -0.00005
Rb3 0.00025 -0.00014 0.00045
Rb4 0.00005 -0.00026 0.00030
Rb5 -0.00026 0.00033 0.00002
Rb6 -0.00025 -0.00016 -0.00047
Au1 -0.00007 -0.00099 0.00075
Au2 -0.00010 -0.00089 0.00029
Au3 -0.00009 -0.00042 -0.00017
Au4 0.00007 -0.00104 -0.00081

F18 moved by 0.00035 0.00000 -0.01500
F1 -0.00008 -0.00019 0.00127
F2 -0.00048 -0.00033 0.00053
F3 -0.00016 -0.00150 0.00387
F4 0.00008 -0.00290 -0.02408
F5 -0.00012 -0.00034 -0.00593
F6 -0.00009 0.00176 0.00022
F7 -0.00023 -0.00962 0.00164
F8 0.00058 0.00224 -0.01801
F9 -0.00011 0.00243 -0.00212
F10 -0.00034 0.00056 -0.00146
F11 0.00054 -0.00050 0.01538
F12 0.00027 -0.00041 -0.00274
F13 -0.00010 -0.00197 -0.00268
F14 0.00000 -0.00038 -0.00258
F15 -0.00016 -0.00032 -0.00134
F16 0.00011 0.00808 -0.00261
F17 -0.00024 0.00045 0.00086
F18 -0.00083 0.00708 0.09974
F19 0.00023 0.00435 0.00367
F20 0.00010 -0.00258 -0.00190
F21 0.00006 -0.00028 0.00123
F22 0.00016 -0.00022 -0.00059
F23 -0.00006 0.00061 -0.00067
F24 0.00015 -0.00033 -0.00036
F25 0.00025 0.00067 0.00039
F26 0.00013 -0.00049 0.00052
F27 0.00009 0.00091 -0.00066
F28 0.00037 0.00196 -0.00037
F29 -0.00024 0.00008 0.00081
F30 -0.00023 0.00033 -0.00069
F31 0.00013 0.00134 -0.00055
F32 0.00022 0.00137 -0.00104
F33 0.00006 0.00096 0.00077
F34 -0.00010 0.00011 0.00006
F35 0.00019 -0.00248 0.00091
F36 0.00005 0.00017 0.00038
K1 0.00061 -0.00028 0.00045
K2 -0.00058 -0.00063 -0.00072
Ca1 0.00071 0.00052 0.00355
Ca2 -0.00021 -0.00575 0.00899
Ca3 0.00031 -0.00519 -0.01794
Ca4 -0.00037 -0.00117 -0.05184
Ca5 0.00008 -0.00090 -0.00146
Ca6 0.00005 -0.00373 -0.00588
Ca7 -0.00066 -0.00165 0.00199
Ca8 -0.00002 -0.00094 -0.00049
Ca9 0.00020 -0.00023 -0.00084
Ca10 -0.00026 -0.00101 -0.00026
Ca11 -0.00017 0.00739 -0.00454
Ca12 -0.00003 0.00166 -0.00059
Rb1 0.00001 0.00329 0.00490
Rb2 0.00022 0.00101 0.00579
Rb3 0.00026 0.00089 -0.00004
Rb4 0.00005 -0.00031 0.00027
Rb5 -0.00026 0.00012 0.00016
Rb6 -0.00025 0.00085 0.00079
Au1 -0.00013 -0.00126 0.00090
Au2 0.00046 -0.00174 -0.00526
Au3 -0.00012 -0.00081 0.00001
Au4 -0.00010 -0.00076 0.00013

F18 moved by -0.00035 0.00000 0.01500
F1 -0.00007 0.00026 0.00049
F2 -0.00051 -0.00142 0.00074
F3 -0.00020 0.00170 -0.00310
F4 -0.00019 0.00311 0.02409
F5 -0.00014 -0.00110 0.00492
F6 -0.00010 -0.00271 -0.00106
F7 -0.00027 0.01049 -0.00225
F8 -0.00041 -0.00129 0.01839
F9 -0.00013 -0.00098 0.00347
F10 -0.00032 0.00260 0.00052
F11 -0.00034 0.00123 -0.01543
F12 0.00020 0.00040 0.00395
F13 -0.00008 0.00354 0.00336
F14 -0.00041 0.00284 0.00450
F15 -0.00026 -0.00085 -0.00005
F16 0.00032 -0.00804 0.00145
F17 -0.00022 -0.00109 -0.00033
F18 0.00055 -0.00715 -0.09922
F19 0.00076 -0.00607 -0.00494
F20 0.00006 0.00265 0.00012
F21 0.00012 -0.00067 -0.00041
F22 0.00016 -0.00034 -0.00070
F23 -0.00007 0.00027 -0.00046
F24 0.00015 0.00051 -0.00045
F25 0.00025 0.00023 0.00015
F26 0.00013 -0.00094 0.00049
F27 0.00009 0.00068 -0.00001
F28 0.00029 0.00122 0.00131
F29 -0.00025 -0.00001 0.00025
F30 -0.00024 -0.00033 -0.00052
F31 0.00011 0.00012 -0.00081
F32 0.00018 0.00108 -0.00087
F33 0.00044 -0.00211 0.00070
F34 -0.00010 0.00030 0.00007
F35 0.00027 0.00181 -0.00143
F36 0.00005 -0.00002 0.00013
K1 0.00065 0.00181 -0.00047
K2 -0.00060 0.00217 0.00083
Ca1 0.00074 -0.00174 -0.00608
Ca2 -0.00025 0.00641 -0.00808
Ca3 -0.00026 0.00227 0.01868
Ca4 0.00081 -0.00065 0.05380
Ca5 0.00008 0.00019 -0.00019
Ca6 -0.00002 0.00546 0.00530
Ca7 -0.00078 0.00040 0.00055
Ca8 -0.00002 -0.00101 -0.00107
Ca9 0.00020 0.00084 -0.00012
Ca10 -0.00026 -0.00067 0.00018
Ca11 0.00001 -0.00805 0.00622
Ca12 -0.00006 0.00015 0.00118
Rb1 -0.00012 -0.00389 -0.00551
Rb2 0.00030 -0.00039 -0.00582
Rb3 0.00023 -0.00119 0.00091
Rb4 0.00005 -0.00025 0.00033
Rb5 -0.00025 0.00050 -0.00012
Rb6 -0.00024 -0.00117 -0.00168
Au1 -0.00001 -0.00077 0.00061
Au2 -0.00028 0.00101 0.00542
Au3 -0.00006 -0.00007 -0.00033
Au4 0.00025 -0.00129 -0.00164

F18 moved by 0.00000 -0.01500 0.00000
F1 -0.00010 -0.00191 0.00083
F2 -0.00054 -0.00227 0.00136
F3 -0.00021 -0.00505 0.00090
F4 0.00003 0.00685 -0.00161
F5 -0.00013 0.00263 0.00032
F6 -0.00015 -0.00130 0.00214
F7 -0.00038 -0.00190 -0.00553
F8 -0.00048 0.01603 0.00255
F9 -0.00012 0.00149 0.00095
F10 -0.00035 0.00085 -0.00222
F11 -0.00135 -0.02280 -0.00025
F12 0.00019 0.00231 -0.00026
F13 -0.00011 0.00147 -0.00657
F14 -0.00050 0.00428 0.00249
F15 -0.00032 -0.00161 -0.00054
F16 0.00024 0.00352 0.00335
F17 -0.00021 -0.00307 0.00075
F18 0.00095 0.06169 0.00878
F19 0.00069 -0.00483 -0.00153
F20 0.00007 -0.00010 -0.00254
F21 0.00011 -0.00210 0.00018
F22 0.00015 -0.00184 -0.00070
F23 -0.00013 -0.00167 -0.00036
F24 0.00015 -0.00140 -0.00066
F25 0.00024 -0.00159 0.00027
F26 0.00014 -0.00252 0.00068
F27 0.00009 -0.00064 -0.00007
F28 0.00029 0.00008 0.00046
F29 -0.00025 -0.00181 0.00053
F30 -0.00027 -0.00168 -0.00060
F31 0.00009 -0.00106 -0.00074
F32 0.00009 -0.00014 -0.00071
F33 0.00050 -0.00262 0.00080
F34 -0.00010 -0.00143 -0.00008
F35 0.00023 -0.00269 -0.00069
F36 0.00006 -0.00143 0.00024
K1 0.00067 0.00170 -0.00081
K2 -0.00057 0.00300 -0.00013
Ca1 0.00081 -0.00130 0.00227
Ca2 -0.00027 -0.00430 -0.00223
Ca3 0.00023 -0.02529 0.00279
Ca4 0.00026 -0.02609 -0.00135
Ca5 0.00007 0.00316 -0.00149
Ca6 0.00002 0.00756 -0.00744
Ca7 -0.00077 0.00263 0.00104
Ca8 -0.00003 0.00230 -0.00060
Ca9 0.00020 0.00353 -0.00042
Ca10 -0.00025 0.00241 0.00006
Ca11 -0.00006 0.00514 0.00410
Ca12 -0.00002 0.00447 0.00067
Rb1 -0.00006 -0.00301 0.00033
Rb2 0.00028 -0.00416 -0.00036
Rb3 0.00027 0.00235 0.00147
Rb4 0.00006 0.00160 0.00050
Rb5 -0.00025 0.00196 -0.00018
Rb6 -0.00027 0.00102 -0.00037
Au1 0.00009 0.00039 0.00014
Au2 0.00067 -0.01132 0.00260
Au3 0.00006 0.00168 -0.00068
Au4 0.00023 -0.00119 -0.00187

F18 moved by 0.00000 0.01500 0.00000
F1 -0.00006 0.00198 0.00094
F2 -0.00045 0.00052 -0.00008
F3 -0.00016 0.00520 -0.00014
F4 -0.00014 -0.00676 0.00087
F5 -0.00013 -0.00405 -0.00137
F6 -0.00004 0.00038 -0.00294
F7 -0.00012 0.00280 0.00510
F8 0.00063 -0.01527 -0.00131
F9 -0.00012 -0.00001 0.00039
F10 -0.00031 0.00232 0.00127
F11 0.00148 0.02272 0.00011
F12 0.00028 -0.00229 0.00144
F13 -0.00007 0.00012 0.00720
F14 0.00009 -0.00187 -0.00062
F15 -0.00010 0.00045 -0.00086
F16 0.00019 -0.00335 -0.00448
F17 -0.00025 0.00242 -0.00021
F18 -0.00120 -0.06065 -0.00553
F19 0.00030 0.00314 0.00028
F20 0.00009 0.00015 0.00078
F21 0.00007 0.00116 0.00064
F22 0.00018 0.00127 -0.00058
F23 0.00000 0.00254 -0.00077
F24 0.00015 0.00158 -0.00014
F25 0.00025 0.00249 0.00027
F26 0.00013 0.00109 0.00033
F27 0.00009 0.00223 -0.00059
F28 0.00037 0.00309 0.00048
F29 -0.00024 0.00188 0.00052
F30 -0.00020 0.00168 -0.00062
F31 0.00015 0.00252 -0.00062
F32 0.00031 0.00259 -0.00120
F33 -0.00001 0.00147 0.00066
F34 -0.00009 0.00184 0.00020
F35 0.00024 0.00202 0.00017
F36 0.00004 0.00157 0.00027
K1 0.00059 -0.00018 0.00078
K2 -0.00061 -0.00147 0.00024
Ca1 0.00064 0.00005 -0.00475
Ca2 -0.00018 0.00483 0.00319
Ca3 -0.00017 0.02186 -0.00253
Ca4 0.00024 0.02453 0.00108
Ca5 0.00009 -0.00386 -0.00017
Ca6 0.00001 -0.00579 0.00672
Ca7 -0.00067 -0.00387 0.00150
Ca8 -0.00001 -0.00425 -0.00096
Ca9 0.00020 -0.00292 -0.00054
Ca10 -0.00026 -0.00409 -0.00014
Ca11 -0.00010 -0.00584 -0.00250
Ca12 -0.00007 -0.00265 -0.00009
Rb1 -0.00005 0.00249 -0.00091
Rb2 0.00025 0.00478 0.00034
Rb3 0.00022 -0.00265 -0.00058
Rb4 0.00005 -0.00216 0.00011
Rb5 -0.00027 -0.00134 0.00023
Rb6 -0.00022 -0.00132 -0.00051
Au1 -0.00024 -0.00243 0.00138
Au2 -0.00050 0.01070 -0.00254
Au3 -0.00024 -0.00256 0.00035
Au4 -0.00009 -0.00084 0.00038

K1 moved by -0.01500 0.00000 -0.00002
F1 -0.00009 0.00000 0.00069
F2 -0.01810 0.00088 0.00203
F3 -0.00018 0.00014 0.00011
F4 -0.00005 0.00010 -0.00023
F5 -0.00012 -0.00081 -0.00045
F6 -0.00475 -0.00596 0.00545
F7 -0.00025 0.00047 -0.00027
F8 0.00007 0.00044 0.00054
F9 -0.00045 0.00459 0.00269
F10 -0.00031 0.00157 -0.00059
F11 0.00009 0.00029 -0.00014
F12 0.00023 -0.00008 0.00060
F13 -0.00009 0.00074 0.00019
F14 -0.00020 0.00121 0.00095
F15 -0.01280 0.00005 0.00895
F16 0.00014 0.00017 -0.00038
F17 -0.00132 -0.00048 -0.00001
F18 -0.00016 -0.00024 0.00062
F19 0.00050 -0.00088 -0.00064
F20 0.00008 0.00003 -0.00087
F21 0.00009 -0.00047 0.00040
F22 0.00014 -0.00030 -0.00063
F23 0.00001 0.00045 -0.00054
F24 0.00015 0.00008 -0.00040
F25 0.00022 0.00033 0.00025
F26 0.00013 -0.00070 0.00048
F27 0.00009 0.00080 -0.00032
F28 0.00033 0.00159 0.00047
F29 -0.00024 0.00002 0.00051
F30 -0.00023 0.00002 -0.00061
F31 0.00012 0.00073 -0.00069
F32 0.00026 0.00143 -0.00107
F33 0.00025 -0.00058 0.00073
F34 -0.00010 0.00019 0.00007
F35 0.00023 -0.00033 -0.00026
F36 0.00005 0.00006 0.00023
K1 0.03814 -0.00043 -0.01942
K2 -0.00059 0.00076 0.00006
Ca1 0.00101 -0.00005 -0.00046
Ca2 -0.00072 -0.00040 -0.00002
Ca3 0.00002 -0.00104 0.00098
Ca4 0.00026 -0.00094 0.00003
Ca5 -0.00074 0.00031 -0.00013
Ca6 0.00114 0.00086 -0.00044
Ca7 -0.00072 -0.00064 0.00126
Ca8 -0.00002 -0.00096 -0.00081
Ca9 0.00020 0.00029 -0.00045
Ca10 -0.00026 -0.00077 -0.00002
Ca11 -0.00008 -0.00037 0.00082
Ca12 -0.00005 0.00091 0.00030
Rb1 -0.00006 -0.00027 -0.00033
Rb2 0.00026 0.00036 0.00001
Rb3 0.00024 -0.00015 0.00064
Rb4 0.00005 -0.00027 0.00040
Rb5 -0.00026 0.00026 0.00000
Rb6 -0.00025 -0.00016 -0.00045
Au1 -0.00100 -0.00137 0.00084
Au2 0.00009 -0.00044 0.00017
Au3 -0.00063 -0.00007 -0.00028
Au4 0.00007 -0.00101 -0.00075

K1 moved by 0.01500 0.00000 0.00002
F1 -0.00006 0.00006 0.00107
F2 0.01713 -0.00364 -0.00122
F3 -0.00018 0.00003 0.00062
F4 -0.00005 0.00005 -0.00030
F5 -0.00014 -0.00061 -0.00056
F6 0.00464 0.00532 -0.00661
F7 -0.00025 0.00043 -0.00027
F8 0.00007 0.00044 0.00060
F9 0.00023 -0.00319 -0.00135
F10 -0.00035 0.00159 -0.00034
F11 0.00010 0.00010 0.00002
F12 0.00024 0.00009 0.00062
F13 -0.00009 0.00085 0.00048
F14 -0.00021 0.00124 0.00096
F15 0.01220 -0.00122 -0.00954
F16 0.00029 -0.00009 -0.00074
F17 0.00084 -0.00019 0.00052
F18 -0.00016 -0.00032 0.00066
F19 0.00050 -0.00088 -0.00064
F20 0.00008 0.00004 -0.00089
F21 0.00009 -0.00047 0.00041
F22 0.00018 -0.00026 -0.00065
F23 -0.00014 0.00043 -0.00059
F24 0.00015 0.00009 -0.00040
F25 0.00027 0.00056 0.00029
F26 0.00013 -0.00072 0.00053
F27 0.00009 0.00079 -0.00035
F28 0.00033 0.00159 0.00046
F29 -0.00024 0.00005 0.00054
F30 -0.00024 -0.00001 -0.00060
F31 0.00012 0.00073 -0.00067
F32 0.00015 0.00102 -0.00085
F33 0.00025 -0.00058 0.00073
F34 -0.00010 0.00022 0.00006
F35 0.00023 -0.00033 -0.00026
F36 0.00005 0.00009 0.00029
K1 -0.03700 0.00280 0.01923
K2 -0.00059 0.00076 0.00005
Ca1 0.00045 -0.00118 -0.00211
Ca2 0.00025 0.00101 0.00093
Ca3 0.00002 -0.00091 0.00058
Ca4 0.00026 -0.00074 0.00006
Ca5 0.00089 -0.00101 -0.00157
Ca6 -0.00109 0.00091 -0.00015
Ca7 -0.00072 -0.00061 0.00128
Ca8 -0.00002 -0.00100 -0.00076
Ca9 0.00020 0.00030 -0.00051
Ca10 -0.00026 -0.00091 -0.00006
Ca11 -0.00008 -0.00034 0.00083
Ca12 -0.00005 0.00089 0.00029
Rb1 -0.00006 -0.00029 -0.00029
Rb2 0.00026 0.00026 -0.00005
Rb3 0.00025 -0.00015 0.00025
Rb4 0.00006 -0.00029 0.00021
Rb5 -0.00025 0.00036 0.00005
Rb6 -0.00025 -0.00016 -0.00044
Au1 0.00085 -0.00069 0.00072
Au2 0.00009 -0.00044 0.00015
Au3 0.00045 -0.00085 -0.00005
Au4 0.00007 -0.00103 -0.00077

K1 moved by 0.00035 0.00000 -0.01500
F1 -0.00008 0.00089 0.00530
F2 0.00108 -0.00250 -0.00914
F3 -0.00017 -0.00115 0.00483
F4 -0.00006 -0.00055 -0.00101
F5 -0.00014 0.00010 -0.00160
F6 0.00647 0.00154 -0.00966
F7 -0.00025 -0.00009 -0.00028
F8 0.00006 0.00043 0.00118
F9 0.00167 -0.00483 -0.00781
F10 -0.00028 0.00258 0.00390
F11 0.00011 -0.00207 0.00195
F12 0.00019 0.00269 0.00074
F13 -0.00009 0.00184 0.00307
F14 -0.00023 0.00150 0.00091
F15 0.00867 -0.00635 -0.01853
F16 0.00024 -0.00365 -0.00294
F17 0.00014 0.00186 0.00583
F18 -0.00016 -0.00108 0.00110
F19 0.00050 -0.00095 -0.00056
F20 0.00008 -0.00008 -0.00103
F21 0.00009 -0.00051 0.00048
F22 0.00015 -0.00010 -0.00142
F23 -0.00009 0.00005 -0.00138
F24 0.00015 0.00005 -0.00048
F25 0.00026 0.00428 0.00119
F26 0.00013 -0.00102 0.00110
F27 0.00009 0.00060 -0.00063
F28 0.00033 0.00142 0.00036
F29 -0.00024 0.00025 0.00082
F30 -0.00025 -0.00046 -0.00049
F31 0.00012 0.00058 -0.00052
F32 -0.00016 -0.00260 0.00111
F33 0.00026 -0.00070 0.00076
F34 -0.00010 0.00038 -0.00018
F35 0.00023 -0.00049 -0.00026
F36 0.00005 0.00056 0.00099
K1 -0.01949 0.01177 0.05639
K2 -0.00058 0.00088 -0.00004
Ca1 0.00141 -0.00965 -0.00951
Ca2 -0.00021 -0.00064 0.00841
Ca3 0.00002 0.00009 -0.00335
Ca4 0.00025 0.00146 0.00010
Ca5 0.00059 -0.01069 -0.00874
Ca6 -0.00075 0.01390 -0.01266
Ca7 -0.00072 -0.00012 0.00132
Ca8 -0.00002 -0.00091 -0.00008
Ca9 0.00020 0.00049 -0.00121
Ca10 -0.00026 -0.00281 -0.00013
Ca11 -0.00008 0.00008 0.00082
Ca12 -0.00004 0.00092 0.00029
Rb1 -0.00005 -0.00027 0.00009
Rb2 0.00027 -0.00061 -0.00041
Rb3 0.00027 0.00000 -0.00431
Rb4 0.00001 -0.00053 -0.00233
Rb5 -0.00025 0.00161 0.00040
Rb6 -0.00025 -0.00003 -0.00033
Au1 0.00100 0.00882 -0.00529
Au2 0.00009 -0.00037 -0.00005
Au3 -0.00043 -0.00477 0.00356
Au4 0.00008 -0.00105 -0.00082

K1 moved by -0.00035 0.00000 0.01500
F1 -0.00007 -0.00081 -0.00353
F2 -0.00206 0.00060 0.01047
F3 -0.00019 0.00131 -0.00410
F4 -0.00005 0.00071 0.00048
F5 -0.00012 -0.00152 0.00059
F6 -0.00638 -0.00210 0.00848
F7 -0.00025 0.00099 -0.00026
F8 0.00008 0.00044 -0.00004
F9 -0.00195 0.00645 0.00917
F10 -0.00039 0.00058 -0.00485
F11 0.00008 0.00245 -0.00208
F12 0.00029 -0.00270 0.00049
F13 -0.00009 -0.00026 -0.00241
F14 -0.00018 0.00095 0.00100
F15 -0.00975 0.00522 0.01821
F16 0.00020 0.00372 0.00180
F17 -0.00061 -0.00253 -0.00548
F18 -0.00016 0.00051 0.00018
F19 0.00050 -0.00080 -0.00072
F20 0.00008 0.00015 -0.00074
F21 0.00009 -0.00044 0.00033
F22 0.00017 -0.00047 0.00013
F23 -0.00004 0.00081 0.00026
F24 0.00015 0.00012 -0.00032
F25 0.00023 -0.00335 -0.00066
F26 0.00013 -0.00041 -0.00009
F27 0.00009 0.00098 -0.00004
F28 0.00033 0.00176 0.00058
F29 -0.00025 -0.00018 0.00024
F30 -0.00022 0.00047 -0.00072
F31 0.00012 0.00088 -0.00084
F32 0.00056 0.00505 -0.00302
F33 0.00023 -0.00047 0.00070
F34 -0.00010 0.00002 0.00030
F35 0.00023 -0.00017 -0.00027
F36 0.00005 -0.00041 -0.00048
K1 0.02102 -0.01076 -0.05717
K2 -0.00059 0.00065 0.00015
Ca1 0.00002 0.00853 0.00700
Ca2 -0.00025 0.00117 -0.00752
Ca3 0.00002 -0.00203 0.00491
Ca4 0.00026 -0.00314 -0.00001
Ca5 -0.00042 0.00988 0.00706
Ca6 0.00076 -0.01194 0.01197
Ca7 -0.00072 -0.00112 0.00122
Ca8 -0.00002 -0.00103 -0.00148
Ca9 0.00020 0.00011 0.00025
Ca10 -0.00025 0.00111 0.00006
Ca11 -0.00008 -0.00078 0.00083
Ca12 -0.00005 0.00090 0.00031
Rb1 -0.00006 -0.00030 -0.00071
Rb2 0.00025 0.00123 0.00037
Rb3 0.00022 -0.00031 0.00520
Rb4 0.00010 -0.00004 0.00293
Rb5 -0.00027 -0.00099 -0.00037
Rb6 -0.00024 -0.00027 -0.00055
Au1 -0.00114 -0.01090 0.00687
Au2 0.00008 -0.00051 0.00037
Au3 0.00026 0.00396 -0.00390
Au4 0.00006 -0.00098 -0.00070

K1 moved by 0.00000 -0.01500 0.00000
F1 -0.00009 -0.00238 0.00234
F2 0.00249 -0.01736 -0.00771
F3 -0.00021 -0.00227 -0.00244
F4 -0.00004 0.00237 -0.00105
F5 -0.00011 0.00303 0.00065
F6 -0.00635 -0.01191 0.00017
F7 -0.00025 0.00252 -0.00059
F8 0.00002 0.00181 0.00103
F9 0.00392 -0.02223 -0.00415
F10 -0.00015 -0.00251 0.00132
F11 0.00009 0.00051 -0.00165
F12 0.00032 0.00097 0.00418
F13 -0.00007 0.00027 0.00107
F14 -0.00037 0.00311 0.00167
F15 -0.00118 -0.01067 0.00077
F16 0.00010 0.00311 -0.00377
F17 -0.00012 -0.00933 0.00182
F18 -0.00018 0.00066 -0.00040
F19 0.00046 0.00054 -0.00033
F20 0.00005 0.00191 -0.00095
F21 0.00007 0.00100 0.00064
F22 0.00021 0.00195 0.00076
F23 -0.00002 0.00422 -0.00140
F24 0.00015 0.00198 -0.00023
F25 0.00025 0.00056 0.00256
F26 0.00014 0.00041 0.00003
F27 0.00010 0.00278 -0.00083
F28 0.00036 0.00338 0.00058
F29 -0.00023 0.00170 0.00076
F30 -0.00019 0.00179 -0.00085
F31 0.00013 0.00238 -0.00061
F32 0.00016 0.00118 -0.00174
F33 -0.00001 0.00155 0.00113
F34 -0.00009 0.00215 0.00052
F35 0.00024 0.00184 -0.00028
F36 0.00005 0.00080 0.00100
K1 -0.00107 0.07087 0.01134
K2 -0.00059 -0.00100 -0.00006
Ca1 0.00170 0.00414 -0.01264
Ca2 -0.00081 -0.01225 0.00052
Ca3 0.00002 -0.00062 0.00173
Ca4 0.00026 -0.00439 0.00250
Ca5 0.00028 0.00430 -0.01114
Ca6 0.00036 0.00460 0.01396
Ca7 -0.00067 -0.00428 0.00167
Ca8 -0.00001 -0.00576 -0.00136
Ca9 0.00019 -0.00234 -0.00056
Ca10 -0.00026 -0.00351 -0.00208
Ca11 -0.00008 -0.00354 0.00097
Ca12 -0.00007 -0.00274 -0.00011
Rb1 -0.00006 -0.00268 -0.00033
Rb2 0.00028 -0.00136 -0.00137
Rb3 0.00031 0.00361 0.00056
Rb4 0.00007 -0.00001 0.00060
Rb5 -0.00027 -0.00123 0.00166
Rb6 -0.00022 -0.00218 -0.00053
Au1 0.00058 0.00308 0.00089
Au2 0.00022 -0.00229 -0.00019
Au3 -0.00021 -0.00894 0.00163
Au4 0.00037 -0.00331 -0.00177

K1 moved by 0.00000 0.01500 0.00000
F1 -0.00006 0.00244 -0.00058
F2 -0.00336 0.01480 0.00851
F3 -0.00015 0.00246 0.00317
F4 -0.00007 -0.00223 0.00054
F5 -0.00015 -0.00447 -0.00168
F6 0.00644 0.01130 -0.00134
F7 -0.00024 -0.00163 0.00005
F8 0.00012 -0.00093 0.00011
F9 -0.00454 0.02548 0.00627
F10 -0.00051 0.00571 -0.00226
F11 0.00010 -0.00011 0.00154
F12 0.00015 -0.00097 -0.00300
F13 -0.00011 0.00132 -0.00041
F14 -0.00004 -0.00067 0.00023
F15 0.00083 0.00949 -0.00224
F16 0.00034 -0.00305 0.00270
F17 -0.00035 0.00866 -0.00133
F18 -0.00014 -0.00122 0.00169
F19 0.00053 -0.00230 -0.00095
F20 0.00010 -0.00184 -0.00081
F21 0.00012 -0.00195 0.00017
F22 0.00011 -0.00252 -0.00204
F23 -0.00011 -0.00335 0.00027
F24 0.00015 -0.00180 -0.00057
F25 0.00025 0.00032 -0.00201
F26 0.00012 -0.00185 0.00098
F27 0.00009 -0.00119 0.00016
F28 0.00030 -0.00021 0.00036
F29 -0.00025 -0.00164 0.00030
F30 -0.00028 -0.00180 -0.00036
F31 0.00011 -0.00093 -0.00076
F32 0.00024 0.00123 -0.00016
F33 0.00051 -0.00272 0.00033
F34 -0.00010 -0.00175 -0.00040
F35 0.00022 -0.00251 -0.00025
F36 0.00005 -0.00066 -0.00048
K1 0.00220 -0.07069 -0.01116
K2 -0.00059 0.00253 0.00017
Ca1 -0.00026 -0.00545 0.01018
Ca2 0.00038 0.01300 0.00038
Ca3 0.00002 -0.00136 -0.00017
Ca4 0.00025 0.00272 -0.00245
Ca5 -0.00012 -0.00494 0.00947
Ca6 -0.00034 -0.00292 -0.01466
Ca7 -0.00078 0.00305 0.00087
Ca8 -0.00003 0.00380 -0.00020
Ca9 0.00021 0.00295 -0.00040
Ca10 -0.00025 0.00184 0.00199
Ca11 -0.00008 0.00285 0.00068
Ca12 -0.00002 0.00456 0.00070
Rb1 -0.00006 0.00213 -0.00028
Rb2 0.00024 0.00198 0.00134
Rb3 0.00018 -0.00393 0.00033
Rb4 0.00004 -0.00054 0.00000
Rb5 -0.00024 0.00186 -0.00161
Rb6 -0.00027 0.00188 -0.00036
Au1 -0.00071 -0.00502 0.00060
Au2 -0.00004 0.00141 0.00051
Au3 0.00005 0.00802 -0.00198
Au4 -0.00023 0.00128 0.00026

Ca1 moved by -0.01500 0.00000 -0.00002
F1 -0.00009 -0.00016 0.00088
F2 -0.00050 -0.00109 0.00083
F3 -0.00015 0.00006 0.00042
F4 -0.00005 0.00015 -0.00025
F5 -0.00035 -0.00046 -0.00037
F6 -0.00013 -0.00060 -0.00051
F7 -0.00025 0.00053 -0.00027
F8 0.00008 0.00053 0.00050
F9 -0.00444 0.00093 0.00358
F10 -0.04123 0.00334 -0.00253
F11 0.00006 0.00024 -0.00001
F12 -0.03605 0.01296 -0.00399
F13 -0.00421 0.00105 0.00057
F14 -0.00022 0.00124 0.00097
F15 0.00003 -0.00021 -0.00134
F16 0.00024 0.00016 -0.00068
F17 -0.00023 -0.00051 0.00029
F18 -0.00016 -0.00019 0.00063
F19 0.00049 -0.00083 -0.00063
F20 0.00008 0.00009 -0.00087
F21 0.00009 -0.00043 0.00041
F22 0.00016 -0.00023 -0.00059
F23 -0.00006 0.00055 -0.00055
F24 0.00015 0.00014 -0.00039
F25 0.00025 0.00036 0.00030
F26 0.00013 -0.00067 0.00047
F27 0.00009 0.00085 -0.00033
F28 0.00033 0.00164 0.00048
F29 -0.00024 0.00007 0.00052
F30 -0.00023 0.00007 -0.00062
F31 0.00012 0.00078 -0.00068
F32 0.00027 0.00151 -0.00120
F33 0.00024 -0.00052 0.00074
F34 -0.00010 0.00025 0.00008
F35 0.00023 -0.00026 -0.00026
F36 0.00005 0.00007 0.00025
K1 0.00090 0.00175 0.00070
K2 -0.00059 0.00071 0.00006
Ca1 0.08625 -0.01643 0.00315
Ca2 -0.00189 0.00032 -0.00088
Ca3 -0.00063 -0.00121 0.00072
Ca4 0.00026 -0.00101 0.00005
Ca5 0.00008 -0.00010 -0.00096
Ca6 0.00001 0.00102 -0.00025
Ca7 -0.00072 -0.00074 0.00128
Ca8 -0.00002 -0.00110 -0.00082
Ca9 0.00020 0.00022 -0.00045
Ca10 -0.00026 -0.00085 -0.00008
Ca11 -0.00008 -0.00046 0.00083
Ca12 -0.00005 0.00081 0.00029
Rb1 -0.00006 -0.00034 -0.00034
Rb2 0.00150 0.00015 0.00004
Rb3 0.00153 0.00022 0.00013
Rb4 0.00006 -0.00022 0.00042
Rb5 -0.00026 0.00021 0.00004
Rb6 -0.00024 -0.00021 -0.00045
Au1 -0.00052 -0.00216 0.00149
Au2 0.00010 -0.00051 0.00016
Au3 -0.00008 -0.00041 -0.00023
Au4 0.00008 -0.00106 -0.00078

Ca1 moved by 0.01500 0.00000 0.00002
F1 -0.00006 0.00024 0.00087
F2 -0.00050 -0.00068 0.00044
F3 -0.00022 0.00011 0.00028
F4 -0.00005 0.00001 -0.00027
F5 0.00009 -0.00093 -0.00061
F6 -0.00005 -0.00035 -0.00034
F7 -0.00025 0.00037 -0.00027
F8 0.00006 0.00035 0.00062
F9 0.00421 0.00056 -0.00220
F10 0.04069 -0.00200 0.00395
F11 0.00013 0.00015 -0.00011
F12 0.03603 -0.01027 0.00435
F13 0.00403 0.00049 0.00005
F14 -0.00018 0.00120 0.00094
F15 -0.00061 -0.00108 -0.00006
F16 0.00019 -0.00007 -0.00046
F17 -0.00023 -0.00015 0.00022
F18 -0.00016 -0.00037 0.00065
F19 0.00050 -0.00092 -0.00065
F20 0.00008 -0.00002 -0.00089
F21 0.00009 -0.00052 0.00040
F22 0.00016 -0.00034 -0.00070
F23 -0.00007 0.00032 -0.00058
F24 0.00015 0.00004 -0.00041
F25 0.00025 0.00054 0.00023
F26 0.00013 -0.00075 0.00054
F27 0.00009 0.00073 -0.00033
F28 0.00033 0.00153 0.00046
F29 -0.00024 0.00000 0.00053
F30 -0.00024 -0.00007 -0.00060
F31 0.00012 0.00067 -0.00068
F32 0.00013 0.00093 -0.00071
F33 0.00026 -0.00065 0.00072
F34 -0.00010 0.00016 0.00004
F35 0.00023 -0.00040 -0.00026
F36 0.00005 0.00007 0.00026
K1 0.00034 -0.00017 -0.00069
K2 -0.00059 0.00082 0.00005
Ca1 -0.08428 0.01445 -0.00705
Ca2 0.00146 0.00021 0.00164
Ca3 0.00066 -0.00071 0.00089
Ca4 0.00025 -0.00069 0.00003
Ca5 0.00008 -0.00060 -0.00067
Ca6 0.00002 0.00078 -0.00034
Ca7 -0.00072 -0.00050 0.00126
Ca8 -0.00002 -0.00085 -0.00074
Ca9 0.00020 0.00038 -0.00051
Ca10 -0.00026 -0.00083 0.00001
Ca11 -0.00008 -0.00025 0.00083
Ca12 -0.00004 0.00101 0.00031
Rb1 -0.00006 -0.00022 -0.00029
Rb2 -0.00098 0.00045 -0.00007
Rb3 -0.00104 -0.00052 0.00076
Rb4 0.00005 -0.00034 0.00019
Rb5 -0.00026 0.00041 0.00001
Rb6 -0.00025 -0.00010 -0.00044
Au1 0.00037 0.00014 -0.00001
Au2 0.00008 -0.00037 0.00017
Au3 -0.00009 -0.00047 -0.00009
Au4 0.00007 -0.00096 -0.00074

Ca1 moved by 0.00035 0.00000 -0.01500
F1 -0.00017 -0.00521 0.00425
F2 -0.00045 0.00243 0.00226
F3 -0.00018 -0.00041 0.01066
F4 -0.00006 -0.00272 0.00409
F5 -0.00029 -0.01113 -0.00109
F6 -0.00014 0.00077 0.01024
F7 -0.00024 0.00015 0.00106
F8 -0.00012 0.00776 -0.00082
F9 0.00316 0.00263 -0.04662
F10 -0.00368 0.01276 -0.03799
F11 0.00010 0.00123 0.01020
F12 -0.00192 0.00585 -0.02839
F13 0.00011 0.00604 -0.00690
F14 -0.00008 -0.00011 -0.00058
F15 0.00074 0.01131 -0.01287
F16 0.00032 -0.00189 0.00952
F17 -0.00016 -0.00003 0.00527
F18 -0.00018 0.00321 0.00546
F19 0.00047 0.00008 0.00013
F20 0.00010 -0.00090 -0.00023
F21 0.00009 -0.00041 0.00060
F22 0.00017 -0.00005 0.00008
F23 -0.00005 0.00112 -0.00074
F24 0.00015 0.00006 -0.00021
F25 0.00024 -0.00017 0.00158
F26 0.00014 -0.00114 0.00014
F27 0.00009 0.00096 -0.00040
F28 0.00034 0.00165 0.00026
F29 -0.00025 -0.00011 0.00066
F30 -0.00023 0.00011 -0.00084
F31 0.00013 0.00076 -0.00083
F32 0.00044 0.00286 -0.00275
F33 0.00024 -0.00045 0.00055
F34 -0.00010 0.00023 0.00031
F35 0.00023 -0.00041 0.00012
F36 0.00005 -0.00050 0.00065
K1 0.00146 -0.01074 -0.00828
K2 -0.00059 0.00037 0.00010
Ca1 0.00346 -0.03583 0.15707
Ca2 -0.00133 0.02172 -0.01962
Ca3 0.00000 -0.01503 -0.01994
Ca4 0.00024 -0.00052 -0.01002
Ca5 0.00004 0.00036 -0.00801
Ca6 0.00010 0.00045 -0.01915
Ca7 -0.00071 -0.00082 0.00166
Ca8 -0.00002 -0.00139 -0.00111
Ca9 0.00020 0.00058 -0.00030
Ca10 -0.00026 -0.00031 -0.00110
Ca11 -0.00010 -0.00009 -0.00112
Ca12 -0.00004 0.00094 -0.00014
Rb1 -0.00006 0.00269 -0.00046
Rb2 0.00013 0.00003 0.01051
Rb3 0.00041 0.01354 -0.01324
Rb4 0.00008 0.00192 0.00133
Rb5 -0.00027 0.00001 0.00058
Rb6 -0.00025 0.00018 -0.00031
Au1 -0.00160 -0.00807 0.00543
Au2 0.00034 -0.00391 -0.00098
Au3 -0.00022 -0.00221 0.00050
Au4 -0.00009 -0.00024 -0.00029

Ca1 moved by -0.00035 0.00000 0.01500
F1 0.00001 0.00531 -0.00248
F2 -0.00055 -0.00414 -0.00101
F3 -0.00018 0.00060 -0.00993
F4 -0.00004 0.00283 -0.00461
F5 0.00002 0.00961 0.00001
F6 -0.00005 -0.00170 -0.01101
F7 -0.00025 0.00073 -0.00159
F8 0.00026 -0.00691 0.00199
F9 -0.00302 -0.00076 0.04305
F10 0.00302 -0.01049 0.03769
F11 0.00009 -0.00087 -0.01031
F12 0.00250 -0.00588 0.02960
F13 -0.00029 -0.00352 0.00920
F14 -0.00033 0.00257 0.00248
F15 -0.00123 -0.01261 0.01125
F16 0.00011 0.00193 -0.01061
F17 -0.00030 -0.00059 -0.00474
F18 -0.00015 -0.00381 -0.00417
F19 0.00053 -0.00184 -0.00141
F20 0.00006 0.00096 -0.00154
F21 0.00010 -0.00054 0.00022
F22 0.00015 -0.00051 -0.00137
F23 -0.00008 -0.00026 -0.00039
F24 0.00015 0.00011 -0.00059
F25 0.00025 0.00108 -0.00104
F26 0.00012 -0.00029 0.00087
F27 0.00009 0.00062 -0.00027
F28 0.00032 0.00152 0.00068
F29 -0.00024 0.00018 0.00040
F30 -0.00024 -0.00012 -0.00037
F31 0.00011 0.00069 -0.00053
F32 -0.00004 -0.00046 0.00085
F33 0.00026 -0.00071 0.00091
F34 -0.00010 0.00018 -0.00019
F35 0.00024 -0.00026 -0.00064
F36 0.00005 0.00065 -0.00014
K1 -0.00019 0.01212 0.00823
K2 -0.00058 0.00117 0.00001
Ca1 -0.00240 0.03434 -0.15667
Ca2 0.00084 -0.02083 0.02044
Ca3 0.00004 0.01319 0.02155
Ca4 0.00027 -0.00111 0.01009
Ca5 0.00012 -0.00111 0.00636
Ca6 -0.00007 0.00133 0.01848
Ca7 -0.00073 -0.00041 0.00088
Ca8 -0.00002 -0.00056 -0.00044
Ca9 0.00020 0.00003 -0.00067
Ca10 -0.00025 -0.00137 0.00103
Ca11 -0.00006 -0.00059 0.00276
Ca12 -0.00005 0.00088 0.00074
Rb1 -0.00005 -0.00324 -0.00014
Rb2 0.00040 0.00046 -0.01057
Rb3 0.00008 -0.01397 0.01414
Rb4 0.00002 -0.00248 -0.00074
Rb5 -0.00025 0.00062 -0.00053
Rb6 -0.00025 -0.00048 -0.00058
Au1 0.00145 0.00613 -0.00392
Au2 -0.00017 0.00304 0.00129
Au3 0.00004 0.00131 -0.00080
Au4 0.00023 -0.00180 -0.00124

Ca1 moved by 0.00000 -0.01500 0.00000
F1 -0.00005 0.00073 -0.00158
F2 -0.00052 -0.00232 0.00329
F3 -0.00019 -0.00759 -0.00101
F4 -0.00007 0.00023 -0.00252
F5 0.00004 0.00102 -0.00881
F6 -0.00032 -0.00693 -0.00001
F7 -0.00025 0.00213 -0.00039
F8 -0.00016 0.00466 0.00537
F9 0.00012 -0.01886 0.00288
F10 0.00202 -0.03157 0.01383
F11 0.00012 -0.00432 0.00335
F12 0.01286 -0.04799 0.00858
F13 -0.00010 -0.01736 0.00183
F14 -0.00070 0.00726 0.00142
F15 0.00000 0.00384 0.00237
F16 0.00013 -0.00505 -0.00383
F17 -0.00021 -0.00466 -0.00027
F18 -0.00018 -0.00094 0.00177
F19 0.00041 0.00228 0.00070
F20 0.00004 0.00301 -0.00143
F21 0.00004 0.00246 0.00081
F22 0.00021 0.00297 0.00039
F23 0.00011 0.00571 -0.00057
F24 0.00015 0.00334 -0.00029
F25 0.00025 0.00130 0.00051
F26 0.00013 0.00301 -0.00042
F27 0.00009 0.00423 -0.00076
F28 0.00040 0.00521 0.00070
F29 -0.00023 0.00346 0.00040
F30 -0.00014 0.00404 -0.00068
F31 0.00013 0.00446 -0.00036
F32 0.00074 0.00750 -0.00363
F33 -0.00033 0.00413 0.00180
F34 -0.00009 0.00346 0.00049
F35 0.00024 0.00330 -0.00016
F36 0.00003 0.00249 -0.00004
K1 0.00120 0.00561 -0.00911
K2 -0.00058 -0.00290 -0.00045
Ca1 -0.01427 0.12278 -0.03694
Ca2 0.00020 0.01035 0.02084
Ca3 0.00003 0.00819 -0.01164
Ca4 0.00025 0.00092 0.00111
Ca5 0.00005 0.00182 -0.00093
Ca6 -0.00008 0.01346 0.00079
Ca7 -0.00060 -0.00838 0.00148
Ca8 0.00000 -0.00832 -0.00161
Ca9 0.00020 -0.00621 -0.00025
Ca10 -0.00027 -0.00581 -0.00068
Ca11 -0.00010 -0.00483 0.00027
Ca12 -0.00009 -0.00577 -0.00002
Rb1 -0.00004 -0.00380 0.00190
Rb2 0.00015 -0.01743 -0.00291
Rb3 0.00019 0.00144 0.01282
Rb4 0.00009 -0.00298 0.00234
Rb5 -0.00029 -0.00431 0.00049
Rb6 -0.00020 -0.00377 -0.00029
Au1 -0.00166 -0.01365 0.00548
Au2 0.00048 -0.00524 -0.00202
Au3 -0.00025 -0.00320 -0.00099
Au4 0.00082 -0.00663 -0.00344

Ca1 moved by 0.00000 0.01500 0.00000
F1 -0.00010 -0.00070 0.00333
F2 -0.00048 0.00054 -0.00199
F3 -0.00017 0.00775 0.00176
F4 -0.00003 -0.00005 0.00200
F5 -0.00031 -0.00240 0.00789
F6 0.00013 0.00596 -0.00082
F7 -0.00025 -0.00121 -0.00015
F8 0.00030 -0.00376 -0.00428
F9 -0.00038 0.02024 -0.00133
F10 -0.00260 0.03472 -0.01421
F11 0.00007 0.00473 -0.00344
F12 -0.01297 0.04945 -0.00810
F13 -0.00008 0.01930 -0.00053
F14 0.00030 -0.00484 0.00050
F15 -0.00069 -0.00558 -0.00400
F16 0.00030 0.00515 0.00269
F17 -0.00025 0.00397 0.00080
F18 -0.00014 0.00041 -0.00049
F19 0.00059 -0.00403 -0.00198
F20 0.00012 -0.00294 -0.00033
F21 0.00015 -0.00341 0.00001
F22 0.00012 -0.00353 -0.00166
F23 -0.00024 -0.00483 -0.00056
F24 0.00015 -0.00316 -0.00051
F25 0.00025 -0.00042 0.00003
F26 0.00013 -0.00443 0.00142
F27 0.00009 -0.00265 0.00010
F28 0.00026 -0.00203 0.00024
F29 -0.00026 -0.00339 0.00066
F30 -0.00033 -0.00404 -0.00054
F31 0.00011 -0.00301 -0.00101
F32 -0.00034 -0.00504 0.00171
F33 0.00083 -0.00530 -0.00034
F34 -0.00011 -0.00305 -0.00036
F35 0.00022 -0.00395 -0.00036
F36 0.00007 -0.00234 0.00055
K1 0.00006 -0.00399 0.00905
K2 -0.00060 0.00443 0.00056
Ca1 0.01651 -0.12520 0.03396
Ca2 -0.00066 -0.00997 -0.01992
Ca3 0.00001 -0.01027 0.01317
Ca4 0.00026 -0.00266 -0.00103
Ca5 0.00011 -0.00247 -0.00074
Ca6 0.00011 -0.01164 -0.00142
Ca7 -0.00084 0.00713 0.00106
Ca8 -0.00004 0.00635 0.00005
Ca9 0.00020 0.00681 -0.00070
Ca10 -0.00025 0.00414 0.00060
Ca11 -0.00006 0.00411 0.00138
Ca12 0.00000 0.00758 0.00062
Rb1 -0.00007 0.00323 -0.00253
Rb2 0.00038 0.01823 0.00289
Rb3 0.00030 -0.00165 -0.01191
Rb4 0.00002 0.00243 -0.00171
Rb5 -0.00023 0.00492 -0.00045
Rb6 -0.00029 0.00346 -0.00060
Au1 0.00150 0.01156 -0.00398
Au2 -0.00030 0.00435 0.00235
Au3 0.00008 0.00234 0.00067
Au4 -0.00068 0.00460 0.00193

Ca2 moved by -0.01500 0.00000 -0.00002
F1 -0.00008 0.00005 0.00088
F2 -0.00049 -0.00089 0.00064
F3 -0.00018 0.00014 0.00037
F4 -0.00405 0.00012 -0.00045
F5 -0.03754 -0.00076 -0.00112
F6 -0.00308 -0.00063 -0.00078
F7 -0.00030 0.00040 -0.00030
F8 0.00008 0.00041 0.00060
F9 -0.01499 0.00116 -0.00031
F10 -0.00032 0.00162 -0.00045
F11 0.00007 0.00020 0.00011
F12 -0.00436 0.00012 0.00102
F13 -0.00014 0.00081 0.00037
F14 -0.00022 0.00124 0.00097
F15 -0.00022 -0.00062 -0.00068
F16 -0.00954 -0.00024 -0.00612
F17 -0.00028 -0.00029 0.00023
F18 -0.00017 -0.00033 0.00066
F19 0.00050 -0.00089 -0.00064
F20 0.00008 0.00004 -0.00089
F21 0.00009 -0.00048 0.00041
F22 0.00016 -0.00029 -0.00065
F23 -0.00007 0.00043 -0.00057
F24 0.00015 0.00009 -0.00040
F25 0.00025 0.00045 0.00027
F26 0.00013 -0.00072 0.00051
F27 0.00009 0.00079 -0.00033
F28 0.00033 0.00158 0.00047
F29 -0.00024 0.00003 0.00053
F30 -0.00023 0.00000 -0.00061
F31 0.00012 0.00072 -0.00068
F32 0.00020 0.00121 -0.00095
F33 0.00025 -0.00059 0.00073
F34 -0.00010 0.00020 0.00006
F35 0.00023 -0.00034 -0.00027
F36 0.00005 0.00007 0.00026
K1 0.00015 0.00016 -0.00001
K2 -0.00059 0.00077 0.00005
Ca1 -0.00096 -0.00016 -0.00236
Ca2 0.07970 0.00053 0.00955
Ca3 0.00002 -0.00097 0.00069
Ca4 -0.00134 -0.00033 -0.00022
Ca5 0.00008 -0.00035 -0.00080
Ca6 -0.00114 0.00027 -0.00070
Ca7 -0.00072 -0.00061 0.00127
Ca8 -0.00002 -0.00097 -0.00078
Ca9 0.00020 0.00031 -0.00048
Ca10 -0.00026 -0.00084 -0.00004
Ca11 -0.00008 -0.00034 0.00085
Ca12 -0.00005 0.00091 0.00030
Rb1 -0.00063 -0.00025 -0.00030
Rb2 -0.00049 0.00018 -0.00031
Rb3 0.00024 -0.00018 0.00043
Rb4 0.00005 -0.00028 0.00030
Rb5 -0.00026 0.00032 0.00002
Rb6 -0.00025 -0.00016 -0.00044
Au1 -0.00006 -0.00098 0.00074
Au2 0.00009 -0.00042 0.00016
Au3 -0.00009 -0.00043 -0.00016
Au4 0.00007 -0.00103 -0.00077

Ca2 moved by 0.01500 0.00000 0.00002
F1 -0.00008 0.00002 0.00088
F2 -0.00050 -0.00088 0.00065
F3 -0.00018 0.00005 0.00035
F4 0.00395 0.00015 -0.00014
F5 0.03734 0.00190 0.00145
F6 0.00291 -0.00043 -0.00015
F7 -0.00020 0.00051 -0.00025
F8 0.00006 0.00047 0.00053
F9 0.01481 -0.00113 0.00244
F10 -0.00034 0.00155 -0.00048
F11 0.00012 0.00020 -0.00021
F12 0.00481 -0.00013 0.00031
F13 -0.00004 0.00078 0.00030
F14 -0.00019 0.00120 0.00093
F15 -0.00019 -0.00054 -0.00071
F16 0.00974 0.00031 0.00373
F17 -0.00019 -0.00038 0.00029
F18 -0.00015 -0.00023 0.00061
F19 0.00050 -0.00087 -0.00064
F20 0.00007 0.00002 -0.00086
F21 0.00009 -0.00047 0.00041
F22 0.00016 -0.00028 -0.00064
F23 -0.00007 0.00044 -0.00057
F24 0.00015 0.00009 -0.00040
F25 0.00025 0.00044 0.00027
F26 0.00013 -0.00071 0.00050
F27 0.00009 0.00079 -0.00033
F28 0.00033 0.00159 0.00047
F29 -0.00024 0.00003 0.00053
F30 -0.00023 0.00000 -0.00061
F31 0.00012 0.00073 -0.00068
F32 0.00020 0.00123 -0.00096
F33 0.00025 -0.00059 0.00073
F34 -0.00010 0.00020 0.00006
F35 0.00023 -0.00032 -0.00026
F36 0.00005 0.00007 0.00026
K1 0.00112 0.00136 -0.00004
K2 -0.00059 0.00076 0.00006
Ca1 0.00238 -0.00107 -0.00006
Ca2 -0.08009 -0.00107 -0.00953
Ca3 0.00002 -0.00100 0.00087
Ca4 0.00186 -0.00129 0.00026
Ca5 0.00008 -0.00034 -0.00085
Ca6 0.00117 0.00145 0.00005
Ca7 -0.00072 -0.00062 0.00127
Ca8 -0.00002 -0.00098 -0.00078
Ca9 0.00020 0.00030 -0.00048
Ca10 -0.00026 -0.00084 -0.00004
Ca11 -0.00008 -0.00038 0.00080
Ca12 -0.00005 0.00090 0.00029
Rb1 0.00052 -0.00026 -0.00035
Rb2 0.00101 0.00044 0.00034
Rb3 0.00024 -0.00012 0.00046
Rb4 0.00005 -0.00027 0.00031
Rb5 -0.00026 0.00031 0.00003
Rb6 -0.00025 -0.00015 -0.00045
Au1 -0.00008 -0.00106 0.00077
Au2 0.00009 -0.00047 0.00017
Au3 -0.00009 -0.00044 -0.00016
Au4 0.00007 -0.00100 -0.00075

Ca2 moved by 0.00035 0.00000 -0.01500
F1 -0.00009 0.00039 0.00279
F2 -0.00040 0.00096 -0.00144
F3 -0.00017 0.00198 0.00820
F4 -0.00017 -0.01281 -0.00746
F5 0.00022 -0.01106 -0.03011
F6 -0.00042 0.01428 -0.00319
F7 -0.00023 -0.00533 0.00075
F8 -0.00008 0.00251 0.00627
F9 0.00009 0.00386 -0.02582
F10 -0.00012 -0.00449 0.00699
F11 0.00011 -0.00023 0.01106
F12 -0.00010 -0.00356 0.00611
F13 -0.00004 0.00193 0.01157
F14 -0.00059 0.00613 0.00091
F15 -0.00076 -0.00647 -0.00133
F16 -0.00547 0.00050 -0.02142
F17 -0.00028 0.00561 0.00162
F18 -0.00011 -0.00300 0.00918
F19 0.00046 -0.00054 0.00075
F20 0.00006 -0.00080 -0.00256
F21 0.00008 -0.00068 0.00072
F22 0.00016 -0.00035 -0.00100
F23 -0.00008 0.00008 -0.00079
F24 0.00015 -0.00022 -0.00059
F25 0.00025 0.00195 0.00034
F26 0.00013 -0.00080 0.00077
F27 0.00009 0.00070 -0.00057
F28 0.00034 0.00168 0.00008
F29 -0.00024 -0.00004 0.00074
F30 -0.00024 -0.00009 -0.00054
F31 0.00010 0.00079 -0.00043
F32 0.00005 -0.00013 -0.00018
F33 0.00015 0.00016 0.00126
F34 -0.00010 0.00007 -0.00011
F35 0.00022 -0.00177 -0.00007
F36 0.00005 0.00023 0.00051
K1 0.00015 0.00089 0.00795
K2 -0.00056 0.00085 -0.00067
Ca1 -0.00046 0.01963 -0.02128
Ca2 0.00751 0.00357 0.11003
Ca3 0.00003 -0.00136 -0.01770
Ca4 0.00006 0.01913 -0.01812
Ca5 0.00009 -0.00511 -0.00148
Ca6 -0.00010 -0.01772 -0.01930
Ca7 -0.00069 -0.00085 0.00145
Ca8 -0.00002 -0.00065 -0.00028
Ca9 0.00020 0.00037 -0.00098
Ca10 -0.00026 -0.00137 0.00002
Ca11 -0.00010 0.00406 -0.00028
Ca12 -0.00004 0.00171 0.00015
Rb1 0.00003 -0.00161 0.00691
Rb2 0.00019 -0.00996 -0.01024
Rb3 0.00029 0.00043 -0.00452
Rb4 0.00004 -0.00039 -0.00063
Rb5 -0.00025 0.00075 0.00007
Rb6 -0.00025 0.00016 0.00028
Au1 0.00040 0.00227 -0.00060
Au2 0.00027 -0.00177 -0.00239
Au3 -0.00016 -0.00114 0.00065
Au4 0.00044 -0.00337 -0.00224

Ca2 moved by -0.00035 0.00000 0.01500
F1 -0.00006 -0.00031 -0.00104
F2 -0.00060 -0.00272 0.00271
F3 -0.00020 -0.00179 -0.00746
F4 0.00006 0.01312 0.00661
F5 -0.00053 0.00992 0.02897
F6 0.00023 -0.01523 0.00216
F7 -0.00027 0.00622 -0.00131
F8 0.00023 -0.00167 -0.00514
F9 -0.00035 -0.00268 0.02732
F10 -0.00055 0.00770 -0.00794
F11 0.00008 0.00061 -0.01116
F12 0.00050 0.00347 -0.00342
F13 -0.00014 -0.00034 -0.01092
F14 0.00018 -0.00369 0.00103
F15 0.00034 0.00529 -0.00003
F16 0.00560 -0.00048 0.01873
F17 -0.00019 -0.00624 -0.00110
F18 -0.00021 0.00241 -0.00789
F19 0.00053 -0.00122 -0.00204
F20 0.00009 0.00088 0.00078
F21 0.00010 -0.00027 0.00009
F22 0.00017 -0.00022 -0.00029
F23 -0.00005 0.00079 -0.00034
F24 0.00015 0.00040 -0.00022
F25 0.00024 -0.00105 0.00019
F26 0.00013 -0.00062 0.00024
F27 0.00009 0.00089 -0.00010
F28 0.00032 0.00150 0.00086
F29 -0.00025 0.00011 0.00031
F30 -0.00023 0.00009 -0.00068
F31 0.00014 0.00066 -0.00093
F32 0.00035 0.00257 -0.00173
F33 0.00035 -0.00133 0.00020
F34 -0.00010 0.00034 0.00024
F35 0.00025 0.00111 -0.00047
F36 0.00005 -0.00008 0.00001
K1 0.00110 0.00072 -0.00796
K2 -0.00062 0.00069 0.00078
Ca1 0.00194 -0.02110 0.01878
Ca2 -0.00760 -0.00290 -0.10857
Ca3 0.00000 -0.00058 0.01925
Ca4 0.00044 -0.02062 0.01818
Ca5 0.00007 0.00439 -0.00016
Ca6 0.00012 0.01936 0.01861
Ca7 -0.00075 -0.00039 0.00108
Ca8 -0.00002 -0.00130 -0.00128
Ca9 0.00020 0.00024 0.00002
Ca10 -0.00025 -0.00031 -0.00009
Ca11 -0.00006 -0.00476 0.00196
Ca12 -0.00005 0.00010 0.00044
Rb1 -0.00014 0.00096 -0.00752
Rb2 0.00033 0.01068 0.01021
Rb3 0.00020 -0.00076 0.00541
Rb4 0.00007 -0.00018 0.00123
Rb5 -0.00026 -0.00012 -0.00003
Rb6 -0.00024 -0.00047 -0.00117
Au1 -0.00054 -0.00429 0.00210
Au2 -0.00010 0.00091 0.00272
Au3 -0.00001 0.00026 -0.00097
Au4 -0.00030 0.00133 0.00072

Ca2 moved by 0.00000 -0.01500 0.00000
F1 -0.00007 0.00100 0.00185
F2 -0.00038 0.00395 0.00057
F3 -0.00017 -0.00422 0.00479
F4 0.00012 -0.00035 -0.01485
F5 -0.00228 -0.04690 -0.01061
F6 -0.00073 0.00138 0.01561
F7 -0.00025 0.00330 -0.00364
F8 0.00015 -0.00356 0.00189
F9 0.00220 -0.03039 0.00079
F10 -0.00034 -0.00041 -0.00315
F11 0.00014 -0.00835 0.00016
F12 0.00058 -0.02160 -0.00169
F13 -0.00013 -0.00523 -0.00177
F14 -0.00063 0.00560 0.00563
F15 0.00031 0.00582 -0.00551
F16 0.00028 -0.02822 -0.00048
F17 -0.00015 0.00174 0.00327
F18 -0.00018 -0.00483 -0.00543
F19 0.00048 0.00026 -0.00125
F20 0.00000 0.00534 -0.00229
F21 0.00006 0.00214 0.00039
F22 0.00020 0.00295 -0.00010
F23 0.00008 0.00513 -0.00104
F24 0.00015 0.00345 -0.00049
F25 0.00025 0.00359 0.00096
F26 0.00013 0.00247 -0.00001
F27 0.00009 0.00394 -0.00076
F28 0.00037 0.00476 0.00121
F29 -0.00023 0.00338 0.00045
F30 -0.00015 0.00338 -0.00054
F31 0.00013 0.00382 -0.00032
F32 0.00055 0.00479 -0.00229
F33 -0.00021 0.00303 0.00168
F34 -0.00009 0.00348 0.00031
F35 0.00026 0.00370 -0.00097
F36 0.00004 0.00257 0.00041
K1 -0.00008 -0.01192 -0.00093
K2 -0.00058 -0.00188 -0.00013
Ca1 0.00075 0.00963 0.02001
Ca2 0.00047 0.11945 0.00307
Ca3 0.00003 0.01157 0.00145
Ca4 0.00040 0.01070 0.02008
Ca5 0.00008 -0.00519 -0.00389
Ca6 -0.00015 0.01287 -0.01751
Ca7 -0.00064 -0.00713 0.00100
Ca8 0.00000 -0.00807 -0.00128
Ca9 0.00020 -0.00542 -0.00055
Ca10 -0.00027 -0.00668 -0.00068
Ca11 -0.00005 -0.00650 0.00464
Ca12 -0.00009 -0.00572 0.00057
Rb1 -0.00003 -0.01340 -0.00076
Rb2 0.00019 0.00400 -0.01076
Rb3 0.00026 0.00097 0.00052
Rb4 0.00007 -0.00279 0.00064
Rb5 -0.00028 -0.00315 0.00068
Rb6 -0.00020 -0.00446 -0.00092
Au1 -0.00105 -0.00665 0.00332
Au2 0.00000 0.00051 0.00054
Au3 -0.00047 -0.00570 0.00118
Au4 0.00082 -0.00597 -0.00309

Ca2 moved by 0.00000 0.01500 0.00000
F1 -0.00009 -0.00095 -0.00008
F2 -0.00062 -0.00568 0.00071
F3 -0.00019 0.00438 -0.00404
F4 -0.00022 0.00113 0.01410
F5 0.00209 0.04659 0.01044
F6 0.00055 -0.00260 -0.01641
F7 -0.00024 -0.00238 0.00312
F8 -0.00002 0.00446 -0.00074
F9 -0.00235 0.03076 0.00123
F10 -0.00032 0.00354 0.00222
F11 0.00005 0.00874 -0.00030
F12 -0.00011 0.02157 0.00295
F13 -0.00005 0.00682 0.00246
F14 0.00023 -0.00316 -0.00376
F15 -0.00074 -0.00696 0.00407
F16 0.00019 0.02829 -0.00060
F17 -0.00032 -0.00242 -0.00272
F18 -0.00015 0.00429 0.00673
F19 0.00052 -0.00200 -0.00003
F20 0.00016 -0.00529 0.00054
F21 0.00013 -0.00308 0.00042
F22 0.00013 -0.00351 -0.00118
F23 -0.00021 -0.00426 -0.00009
F24 0.00015 -0.00327 -0.00030
F25 0.00025 -0.00269 -0.00042
F26 0.00013 -0.00389 0.00102
F27 0.00009 -0.00236 0.00009
F28 0.00029 -0.00159 -0.00027
F29 -0.00026 -0.00331 0.00061
F30 -0.00032 -0.00338 -0.00067
F31 0.00011 -0.00236 -0.00104
F32 -0.00015 -0.00235 0.00038
F33 0.00070 -0.00419 -0.00022
F34 -0.00011 -0.00307 -0.00018
F35 0.00021 -0.00436 0.00045
F36 0.00006 -0.00243 0.00011
K1 0.00132 0.01333 0.00090
K2 -0.00059 0.00341 0.00024
Ca1 0.00070 -0.01069 -0.02254
Ca2 -0.00112 -0.11928 -0.00344
Ca3 0.00001 -0.01354 0.00010
Ca4 0.00010 -0.01257 -0.02005
Ca5 0.00008 0.00449 0.00221
Ca6 0.00018 -0.01088 0.01683
Ca7 -0.00080 0.00589 0.00154
Ca8 -0.00004 0.00611 -0.00028
Ca9 0.00020 0.00603 -0.00041
Ca10 -0.00024 0.00500 0.00060
Ca11 -0.00011 0.00579 -0.00302
Ca12 0.00000 0.00754 0.00001
Rb1 -0.00009 0.01295 0.00016
Rb2 0.00034 -0.00346 0.01073
Rb3 0.00023 -0.00125 0.00036
Rb4 0.00004 0.00223 -0.00003
Rb5 -0.00023 0.00377 -0.00063
Rb6 -0.00030 0.00415 0.00004
Au1 0.00090 0.00461 -0.00180
Au2 0.00017 -0.00142 -0.00023
Au3 0.00029 0.00481 -0.00149
Au4 -0.00067 0.00395 0.00158

Ca3 moved by -0.01500 0.00000 -0.00002
F1 -0.00004 0.00006 0.00087
F2 -0.00050 -0.00087 0.00064
F3 -0.00465 0.00028 0.00027
F4 -0.00007 0.00005 -0.00027
F5 -0.00013 -0.00073 -0.00050
F6 -0.00009 -0.00048 -0.00040
F7 -0.00029 0.00043 -0.00025
F8 -0.00151 -0.00039 0.00125
F9 -0.00013 0.00072 0.00070
F10 -0.00092 0.00162 -0.00045
F11 -0.05129 -0.00004 0.00047
F12 0.00006 -0.00004 0.00061
F13 -0.04473 -0.00005 -0.00210
F14 -0.00019 0.00119 0.00093
F15 -0.00021 -0.00056 -0.00068
F16 0.00035 0.00002 -0.00056
F17 -0.00028 -0.00033 0.00026
F18 -0.00498 -0.00008 0.00083
F19 0.00056 -0.00083 -0.00060
F20 0.00008 0.00003 -0.00088
F21 0.00009 -0.00046 0.00041
F22 0.00016 -0.00027 -0.00064
F23 -0.00006 0.00046 -0.00057
F24 0.00015 0.00010 -0.00040
F25 0.00025 0.00046 0.00027
F26 0.00013 -0.00070 0.00050
F27 0.00009 0.00081 -0.00034
F28 0.00033 0.00160 0.00047
F29 -0.00024 0.00005 0.00053
F30 -0.00023 0.00002 -0.00061
F31 0.00012 0.00075 -0.00068
F32 0.00020 0.00124 -0.00096
F33 0.00025 -0.00056 0.00073
F34 -0.00010 0.00022 0.00006
F35 0.00023 -0.00032 -0.00026
F36 0.00005 0.00009 0.00026
K1 0.00063 0.00076 -0.00002
K2 -0.00059 0.00074 0.00005
Ca1 0.00008 -0.00064 -0.00138
Ca2 -0.00023 0.00033 0.00044
Ca3 0.11352 0.00075 0.00237
Ca4 -0.00156 -0.00088 -0.00014
Ca5 0.00008 -0.00037 -0.00082
Ca6 -0.00176 0.00084 -0.00023
Ca7 -0.00072 -0.00065 0.00127
Ca8 -0.00002 -0.00100 -0.00078
Ca9 0.00020 0.00027 -0.00048
Ca10 -0.00026 -0.00087 -0.00004
Ca11 -0.00008 -0.00034 0.00079
Ca12 -0.00005 0.00088 0.00029
Rb1 -0.00006 -0.00026 -0.00030
Rb2 -0.00057 0.00047 -0.00016
Rb3 -0.00071 -0.00026 0.00046
Rb4 0.00005 -0.00030 0.00030
Rb5 -0.00026 0.00030 0.00003
Rb6 -0.00025 -0.00016 -0.00044
Au1 -0.00007 -0.00103 0.00076
Au2 0.00012 -0.00058 -0.00001
Au3 -0.00009 -0.00046 -0.00016
Au4 0.00007 -0.00101 -0.00076

Ca3 moved by 0.01500 0.00000 0.00002
F1 -0.00011 0.00002 0.00089
F2 -0.00050 -0.00088 0.00064
F3 0.00428 -0.00001 0.00046
F4 -0.00004 0.00007 -0.00023
F5 -0.00013 -0.00072 -0.00051
F6 -0.00010 -0.00047 -0.00041
F7 -0.00021 0.00047 -0.00027
F8 0.00164 0.00119 -0.00005
F9 -0.00011 0.00073 0.00067
F10 0.00026 0.00156 -0.00049
F11 0.05152 0.00010 0.00285
F12 0.00042 0.00001 0.00061
F13 0.04452 0.00055 -0.00017
F14 -0.00022 0.00124 0.00097
F15 -0.00021 -0.00059 -0.00071
F16 0.00008 0.00002 -0.00060
F17 -0.00019 -0.00031 0.00027
F18 0.00465 -0.00048 0.00054
F19 0.00043 -0.00090 -0.00067
F20 0.00008 0.00004 -0.00088
F21 0.00009 -0.00048 0.00041
F22 0.00016 -0.00028 -0.00064
F23 -0.00007 0.00043 -0.00057
F24 0.00015 0.00009 -0.00040
F25 0.00025 0.00045 0.00027
F26 0.00013 -0.00072 0.00051
F27 0.00009 0.00079 -0.00033
F28 0.00033 0.00158 0.00047
F29 -0.00024 0.00003 0.00053
F30 -0.00024 0.00000 -0.00061
F31 0.00012 0.00072 -0.00068
F32 0.00020 0.00122 -0.00096
F33 0.00025 -0.00059 0.00073
F34 -0.00010 0.00020 0.00006
F35 0.00023 -0.00033 -0.00027
F36 0.00005 0.00007 0.00026
K1 0.00063 0.00076 -0.00001
K2 -0.00059 0.00077 0.00006
Ca1 0.00137 -0.00063 -0.00126
Ca2 -0.00023 0.00031 0.00046
Ca3 -0.11348 -0.00119 -0.00147
Ca4 0.00206 -0.00061 0.00026
Ca5 0.00008 -0.00035 -0.00084
Ca6 0.00179 0.00082 -0.00031
Ca7 -0.00072 -0.00061 0.00127
Ca8 -0.00002 -0.00097 -0.00078
Ca9 0.00020 0.00031 -0.00048
Ca10 -0.00026 -0.00084 -0.00004
Ca11 -0.00008 -0.00038 0.00084
Ca12 -0.00005 0.00091 0.00030
Rb1 -0.00006 -0.00029 -0.00032
Rb2 0.00109 0.00022 0.00012
Rb3 0.00120 -0.00010 0.00044
Rb4 0.00005 -0.00028 0.00030
Rb5 -0.00026 0.00031 0.00002
Rb6 -0.00025 -0.00015 -0.00045
Au1 -0.00007 -0.00101 0.00075
Au2 0.00006 -0.00040 0.00032
Au3 -0.00009 -0.00044 -0.00016
Au4 0.00007 -0.00102 -0.00076

Ca3 moved by 0.00035 0.00000 -0.01500
F1 -0.00004 -0.00043 -0.00137
F2 -0.00058 -0.00267 0.00240
F3 -0.00005 -0.00625 -0.01449
F4 -0.00001 0.00310 0.00806
F5 -0.00016 -0.00011 0.00744
F6 -0.00026 -0.00400 0.00690
F7 -0.00026 0.00727 -0.00021
F8 0.00141 0.00096 -0.01927
F9 -0.00024 0.00057 0.00979
F10 -0.00021 0.01317 0.00147
F11 0.00013 0.00159 -0.05017
F12 0.00000 0.00091 0.01251
F13 0.00008 -0.00734 -0.04605
F14 0.00003 -0.00187 0.00256
F15 0.00002 0.00215 0.00158
F16 0.00037 -0.00037 0.01102
F17 -0.00018 -0.00651 0.00039
F18 -0.00007 0.00287 -0.01728
F19 0.00057 -0.00229 -0.00318
F20 0.00007 0.00110 0.00042
F21 0.00011 -0.00058 -0.00007
F22 0.00016 -0.00046 -0.00035
F23 -0.00006 0.00043 -0.00033
F24 0.00015 0.00023 -0.00029
F25 0.00024 -0.00124 0.00015
F26 0.00013 -0.00092 0.00030
F27 0.00009 0.00066 -0.00003
F28 0.00031 0.00123 0.00096
F29 -0.00025 -0.00017 0.00029
F30 -0.00024 -0.00022 -0.00064
F31 0.00013 0.00030 -0.00092
F32 0.00028 0.00207 -0.00149
F33 0.00038 -0.00165 0.00032
F34 -0.00010 0.00011 0.00019
F35 0.00025 0.00105 -0.00077
F36 0.00005 -0.00028 0.00000
K1 0.00083 0.00171 -0.00414
K2 -0.00062 0.00134 0.00075
Ca1 0.00068 -0.01308 -0.02201
Ca2 -0.00029 0.00097 -0.01803
Ca3 -0.00089 -0.00512 0.16737
Ca4 0.00008 -0.02086 -0.02167
Ca5 0.00006 0.00469 -0.00060
Ca6 0.00009 0.02283 -0.01843
Ca7 -0.00076 0.00021 0.00093
Ca8 -0.00002 -0.00081 -0.00124
Ca9 0.00020 0.00080 0.00002
Ca10 -0.00025 0.00012 -0.00002
Ca11 -0.00004 -0.00536 0.00281
Ca12 -0.00005 0.00057 0.00067
Rb1 -0.00009 -0.00120 -0.00474
Rb2 0.00018 0.00884 -0.01105
Rb3 0.00015 -0.00361 0.00965
Rb4 0.00006 -0.00002 0.00113
Rb5 -0.00026 0.00021 -0.00007
Rb6 -0.00024 -0.00048 -0.00129
Au1 -0.00022 -0.00296 0.00128
Au2 -0.00078 0.00774 0.00925
Au3 0.00000 0.00051 -0.00096
Au4 -0.00013 0.00052 0.00047

Ca3 moved by -0.00035 0.00000 0.01500
F1 -0.00011 0.00048 0.00314
F2 -0.00042 0.00092 -0.00111
F3 -0.00031 0.00600 0.01558
F4 -0.00009 -0.00299 -0.00859
F5 -0.00010 -0.00133 -0.00844
F6 0.00007 0.00309 -0.00769
F7 -0.00024 -0.00639 -0.00031
F8 -0.00125 0.00070 0.02010
F9 0.00000 0.00091 -0.00842
F10 -0.00046 -0.00991 -0.00246
F11 -0.00005 -0.00137 0.05191
F12 0.00047 -0.00087 -0.01121
F13 -0.00016 0.00821 0.04528
F14 -0.00043 0.00428 -0.00067
F15 -0.00044 -0.00329 -0.00297
F16 0.00006 0.00045 -0.01215
F17 -0.00028 0.00585 0.00016
F18 -0.00027 -0.00245 0.01935
F19 0.00042 0.00057 0.00192
F20 0.00008 -0.00104 -0.00217
F21 0.00007 -0.00037 0.00088
F22 0.00016 -0.00011 -0.00093
F23 -0.00007 0.00045 -0.00080
F24 0.00015 -0.00005 -0.00051
F25 0.00025 0.00213 0.00039
F26 0.00013 -0.00051 0.00071
F27 0.00009 0.00093 -0.00063
F28 0.00035 0.00194 -0.00002
F29 -0.00024 0.00024 0.00077
F30 -0.00023 0.00022 -0.00057
F31 0.00011 0.00116 -0.00045
F32 0.00012 0.00038 -0.00043
F33 0.00012 0.00048 0.00113
F34 -0.00010 0.00030 -0.00007
F35 0.00021 -0.00171 0.00025
F36 0.00005 0.00043 0.00051
K1 0.00042 -0.00020 0.00411
K2 -0.00056 0.00019 -0.00064
Ca1 0.00077 0.01172 0.01947
Ca2 -0.00016 -0.00037 0.01891
Ca3 0.00094 0.00258 -0.16714
Ca4 0.00043 0.01936 0.02178
Ca5 0.00009 -0.00538 -0.00108
Ca6 -0.00007 -0.02124 0.01774
Ca7 -0.00068 -0.00145 0.00161
Ca8 -0.00002 -0.00115 -0.00032
Ca9 0.00020 -0.00019 -0.00098
Ca10 -0.00026 -0.00180 -0.00006
Ca11 -0.00012 0.00466 -0.00118
Ca12 -0.00004 0.00125 -0.00008
Rb1 -0.00002 0.00066 0.00412
Rb2 0.00035 -0.00813 0.01097
Rb3 0.00034 0.00339 -0.00873
Rb4 0.00004 -0.00053 -0.00052
Rb5 -0.00026 0.00042 0.00012
Rb6 -0.00025 0.00017 0.00040
Au1 0.00007 0.00091 0.00023
Au2 0.00096 -0.00869 -0.00893
Au3 -0.00017 -0.00139 0.00064
Au4 0.00028 -0.00254 -0.00198

Ca3 moved by 0.00000 -0.01500 0.00000
F1 -0.00001 0.00588 -0.00024
F2 -0.00043 0.00103 -0.00099
F3 -0.00020 -0.01364 -0.00431
F4 -0.00007 -0.00379 0.00507
F5 -0.00006 -0.00710 -0.00210
F6 0.00001 -0.00275 -0.00663
F7 -0.00023 0.00205 0.00280
F8 -0.00138 -0.02354 0.01267
F9 -0.00015 -0.00376 0.00249
F10 -0.00006 0.00296 0.01055
F11 0.00042 -0.02698 0.00183
F12 0.00045 -0.00942 0.00320
F13 -0.00060 -0.02602 -0.00878
F14 -0.00006 -0.00016 -0.00101
F15 -0.00029 0.00022 0.00036
F16 0.00029 -0.01087 -0.00179
F17 -0.00021 0.00338 -0.00311
F18 -0.00008 -0.02306 -0.00242
F19 0.00034 0.00485 0.00194
F20 0.00008 0.00131 0.00037
F21 0.00003 0.00289 0.00105
F22 0.00019 0.00299 -0.00068
F23 0.00007 0.00483 -0.00094
F24 0.00014 0.00322 -0.00010
F25 0.00025 0.00473 -0.00014
F26 0.00012 0.00335 0.00023
F27 0.00009 0.00393 -0.00096
F28 0.00041 0.00498 0.00045
F29 -0.00023 0.00398 0.00054
F30 -0.00015 0.00372 -0.00054
F31 0.00017 0.00470 -0.00037
F32 0.00040 0.00397 -0.00116
F33 -0.00029 0.00385 0.00105
F34 -0.00009 0.00365 0.00024
F35 0.00023 0.00358 0.00058
F36 0.00003 0.00344 0.00015
K1 0.00056 0.00115 0.00105
K2 -0.00061 -0.00401 -0.00001
Ca1 0.00049 0.00869 -0.01535
Ca2 -0.00021 0.01285 0.00006
Ca3 0.00096 0.11752 -0.00330
Ca4 0.00003 0.01270 -0.01872
Ca5 0.00012 -0.00744 0.00297
Ca6 -0.00013 0.01003 0.02230
Ca7 -0.00060 -0.00795 0.00168
Ca8 0.00000 -0.00795 -0.00095
Ca9 0.00020 -0.00679 -0.00080
Ca10 -0.00027 -0.00786 0.00004
Ca11 -0.00014 -0.00548 -0.00393
Ca12 -0.00009 -0.00625 -0.00040
Rb1 -0.00005 0.00146 -0.00041
Rb2 0.00023 0.00767 0.00901
Rb3 0.00008 -0.01211 -0.00244
Rb4 0.00004 -0.00496 -0.00029
Rb5 -0.00028 -0.00327 0.00031
Rb6 -0.00020 -0.00299 -0.00023
Au1 -0.00022 -0.00317 0.00166
Au2 0.00110 -0.01698 -0.00130
Au3 -0.00037 -0.00444 0.00069
Au4 0.00019 -0.00288 -0.00103

Ca3 moved by 0.00000 0.01500 0.00000
F1 -0.00014 -0.00579 0.00199
F2 -0.00056 -0.00280 0.00226
F3 -0.00015 0.01215 0.00595
F4 -0.00004 0.00396 -0.00559
F5 -0.00020 0.00570 0.00109
F6 -0.00019 0.00177 0.00582
F7 -0.00026 -0.00112 -0.00336
F8 0.00161 0.02677 -0.01308
F9 -0.00009 0.00520 -0.00114
F10 -0.00060 0.00017 -0.01137
F11 -0.00025 0.02751 -0.00229
F12 0.00002 0.00942 -0.00205
F13 0.00043 0.02792 0.00938
F14 -0.00035 0.00264 0.00293
F15 -0.00013 -0.00142 -0.00174
F16 0.00014 0.01093 0.00072
F17 -0.00025 -0.00406 0.00361
F18 -0.00026 0.02409 0.00505
F19 0.00066 -0.00664 -0.00322
F20 0.00008 -0.00123 -0.00214
F21 0.00015 -0.00385 -0.00023
F22 0.00013 -0.00356 -0.00061
F23 -0.00020 -0.00396 -0.00019
F24 0.00015 -0.00305 -0.00070
F25 0.00024 -0.00384 0.00067
F26 0.00014 -0.00478 0.00078
F27 0.00009 -0.00235 0.00029
F28 0.00025 -0.00181 0.00049
F29 -0.00026 -0.00391 0.00051
F30 -0.00032 -0.00372 -0.00067
F31 0.00007 -0.00325 -0.00099
F32 0.00000 -0.00153 -0.00075
F33 0.00079 -0.00502 0.00041
F34 -0.00011 -0.00324 -0.00012
F35 0.00023 -0.00424 -0.00112
F36 0.00007 -0.00330 0.00036
K1 0.00069 0.00041 -0.00107
K2 -0.00057 0.00555 0.00011
Ca1 0.00096 -0.00976 0.01289
Ca2 -0.00024 -0.01225 0.00084
Ca3 -0.00098 -0.12229 0.00441
Ca4 0.00048 -0.01459 0.01883
Ca5 0.00004 0.00675 -0.00460
Ca6 0.00015 -0.00803 -0.02288
Ca7 -0.00084 0.00672 0.00085
Ca8 -0.00004 0.00599 -0.00061
Ca9 0.00020 0.00740 -0.00015
Ca10 -0.00024 0.00618 -0.00011
Ca11 -0.00002 0.00476 0.00562
Ca12 0.00000 0.00807 0.00100
Rb1 -0.00006 -0.00205 -0.00021
Rb2 0.00029 -0.00716 -0.00906
Rb3 0.00041 0.01171 0.00330
Rb4 0.00006 0.00439 0.00089
Rb5 -0.00024 0.00390 -0.00027
Rb6 -0.00029 0.00268 -0.00066
Au1 0.00008 0.00116 -0.00015
Au2 -0.00093 0.01626 0.00154
Au3 0.00020 0.00357 -0.00102
Au4 -0.00004 0.00083 -0.00049

Ca4 moved by -0.01500 0.00000 -0.00002
F1 -0.00008 0.00003 0.00088
F2 -0.00050 -0.00089 0.00064
F3 -0.00027 0.00009 0.00035
F4 -0.04271 -0.00002 -0.00108
F5 -0.00045 -0.00068 -0.00048
F6 -0.00015 -0.00050 -0.00041
F7 -0.00358 0.00043 -0.00035
F8 0.00013 0.00046 0.00063
F9 -0.00010 0.00071 0.00072
F10 -0.00033 0.00159 -0.00047
F11 -0.00380 0.00058 0.00003
F12 0.00023 0.00002 0.00063
F13 -0.00008 0.00082 0.00032
F14 -0.00022 0.00124 0.00097
F15 -0.00021 -0.00059 -0.00069
F16 -0.00352 0.00004 -0.00062
F17 -0.00023 -0.00035 0.00026
F18 -0.05600 -0.00018 -0.00313
F19 0.00052 -0.00091 -0.00065
F20 0.00012 0.00005 -0.00090
F21 0.00009 -0.00048 0.00041
F22 0.00016 -0.00029 -0.00064
F23 -0.00007 0.00043 -0.00056
F24 0.00015 0.00008 -0.00040
F25 0.00025 0.00044 0.00027
F26 0.00013 -0.00072 0.00051
F27 0.00009 0.00078 -0.00033
F28 0.00033 0.00158 0.00047
F29 -0.00025 0.00002 0.00053
F30 -0.00024 -0.00001 -0.00061
F31 0.00012 0.00072 -0.00068
F32 0.00020 0.00121 -0.00095
F33 0.00025 -0.00060 0.00073
F34 -0.00010 0.00019 0.00006
F35 0.00020 -0.00035 -0.00027
F36 0.00005 0.00007 0.00026
K1 0.00063 0.00078 -0.00002
K2 -0.00059 0.00078 0.00005
Ca1 0.00072 -0.00063 -0.00129
Ca2 -0.00183 0.00040 0.00021
Ca3 -0.00179 -0.00131 0.00050
Ca4 0.11240 -0.00120 0.00508
Ca5 0.00008 -0.00033 -0.00082
Ca6 0.00098 0.00105 -0.00028
Ca7 -0.00072 -0.00060 0.00127
Ca8 -0.00002 -0.00096 -0.00078
Ca9 0.00020 0.00032 -0.00048
Ca10 -0.00026 -0.00082 -0.00004
Ca11 -0.00100 -0.00033 0.00087
Ca12 -0.00005 0.00093 0.00030
Rb1 0.00118 -0.00029 -0.00026
Rb2 0.00027 0.00029 -0.00005
Rb3 0.00024 -0.00015 0.00045
Rb4 0.00005 -0.00027 0.00030
Rb5 -0.00026 0.00032 0.00002
Rb6 -0.00024 -0.00015 -0.00044
Au1 -0.00007 -0.00101 0.00075
Au2 -0.00009 -0.00038 0.00013
Au3 -0.00009 -0.00043 -0.00017
Au4 0.00007 -0.00102 -0.00077

Ca4 moved by 0.01500 0.00000 0.00002
F1 -0.00008 0.00003 0.00088
F2 -0.00050 -0.00087 0.00064
F3 -0.00009 0.00008 0.00037
F4 0.04269 0.00078 0.00361
F5 0.00019 -0.00070 -0.00051
F6 -0.00004 -0.00046 -0.00039
F7 0.00308 0.00027 -0.00019
F8 0.00001 0.00044 0.00054
F9 -0.00014 0.00075 0.00067
F10 -0.00033 0.00159 -0.00048
F11 0.00400 -0.00015 -0.00019
F12 0.00024 0.00000 0.00059
F13 -0.00010 0.00079 0.00033
F14 -0.00019 0.00121 0.00094
F15 -0.00021 -0.00058 -0.00070
F16 0.00395 0.00015 -0.00054
F17 -0.00023 -0.00033 0.00027
F18 0.05563 -0.00020 0.00077
F19 0.00048 -0.00087 -0.00065
F20 0.00003 0.00001 -0.00085
F21 0.00009 -0.00047 0.00041
F22 0.00016 -0.00028 -0.00064
F23 -0.00007 0.00044 -0.00057
F24 0.00015 0.00009 -0.00040
F25 0.00025 0.00045 0.00027
F26 0.00013 -0.00071 0.00050
F27 0.00009 0.00079 -0.00033
F28 0.00033 0.00159 0.00047
F29 -0.00024 0.00004 0.00053
F30 -0.00024 0.00000 -0.00061
F31 0.00012 0.00073 -0.00068
F32 0.00020 0.00123 -0.00096
F33 0.00025 -0.00058 0.00073
F34 -0.00010 0.00021 0.00006
F35 0.00027 -0.00030 -0.00026
F36 0.00005 0.00008 0.00026
K1 0.00063 0.00076 -0.00002
K2 -0.00059 0.00076 0.00006
Ca1 0.00072 -0.00063 -0.00124
Ca2 0.00137 0.00005 0.00071
Ca3 0.00183 -0.00082 0.00099
Ca4 -0.11191 -0.00112 -0.00426
Ca5 0.00008 -0.00036 -0.00083
Ca6 -0.00096 0.00083 -0.00034
Ca7 -0.00072 -0.00062 0.00127
Ca8 -0.00002 -0.00098 -0.00078
Ca9 0.00020 0.00030 -0.00048
Ca10 -0.00026 -0.00085 -0.00004
Ca11 0.00084 -0.00032 0.00078
Ca12 -0.00005 0.00089 0.00029
Rb1 -0.00129 -0.00028 -0.00038
Rb2 0.00026 0.00032 0.00001
Rb3 0.00024 -0.00015 0.00045
Rb4 0.00005 -0.00028 0.00030
Rb5 -0.00026 0.00031 0.00002
Rb6 -0.00025 -0.00015 -0.00045
Au1 -0.00007 -0.00102 0.00076
Au2 0.00027 -0.00045 0.00015
Au3 -0.00009 -0.00045 -0.00016
Au4 0.00007 -0.00100 -0.00075

Ca4 moved by 0.00035 0.00000 -0.01500
F1 -0.00007 0.00087 0.00041
F2 -0.00051 -0.00172 0.00040
F3 -0.00017 0.00687 -0.00328
F4 -0.00126 -0.00410 -0.04788
F5 -0.00034 -0.00283 0.01246
F6 -0.00005 -0.00507 -0.00464
F7 -0.00022 0.00090 -0.01538
F8 0.00015 -0.00142 0.00765
F9 -0.00010 -0.00455 0.00559
F10 -0.00029 0.00211 0.00247
F11 0.00025 0.00166 -0.01860
F12 0.00023 -0.00130 0.00734
F13 -0.00007 0.00444 0.00898
F14 -0.00064 0.00535 0.00762
F15 -0.00041 -0.00193 0.00051
F16 0.00038 0.00863 -0.02563
F17 -0.00024 -0.00037 -0.00116
F18 -0.00053 -0.00151 -0.05308
F19 0.00063 -0.00526 -0.00368
F20 0.00001 0.00552 -0.00390
F21 0.00012 -0.00106 -0.00037
F22 0.00016 -0.00038 -0.00086
F23 -0.00007 0.00019 -0.00047
F24 0.00015 0.00052 -0.00098
F25 0.00025 0.00044 0.00000
F26 0.00013 -0.00092 0.00062
F27 0.00009 0.00080 -0.00009
F28 0.00029 0.00149 0.00147
F29 -0.00025 -0.00016 0.00030
F30 -0.00024 -0.00024 -0.00037
F31 0.00008 0.00006 -0.00050
F32 0.00015 0.00083 -0.00064
F33 0.00034 -0.00147 0.00137
F34 -0.00010 0.00022 -0.00013
F35 0.00026 -0.00010 -0.00207
F36 0.00005 0.00002 0.00011
K1 0.00061 0.00324 0.00003
K2 -0.00057 0.00280 -0.00003
Ca1 0.00074 0.00043 -0.01132
Ca2 -0.00041 0.02026 -0.01770
Ca3 -0.00012 -0.01984 -0.02096
Ca4 0.00208 0.00337 0.17212
Ca5 0.00009 -0.00041 0.00074
Ca6 -0.00012 0.00018 0.02007
Ca7 -0.00077 0.00002 0.00020
Ca8 -0.00002 -0.00106 -0.00076
Ca9 0.00020 0.00094 -0.00042
Ca10 -0.00025 -0.00070 0.00037
Ca11 0.00003 -0.00080 0.01278
Ca12 -0.00005 0.00100 0.00165
Rb1 -0.00011 -0.01517 -0.01265
Rb2 0.00035 -0.00070 -0.01015
Rb3 0.00022 -0.00240 -0.00024
Rb4 0.00005 -0.00048 0.00012
Rb5 -0.00025 0.00053 -0.00021
Rb6 -0.00024 -0.00212 -0.00129
Au1 0.00011 -0.00006 0.00030
Au2 -0.00034 0.00798 -0.00318
Au3 -0.00005 0.00008 -0.00033
Au4 0.00063 -0.00366 -0.00280

Ca4 moved by -0.00035 0.00000 0.01500
F1 -0.00008 -0.00080 0.00134
F2 -0.00048 -0.00004 0.00088
F3 -0.00019 -0.00669 0.00398
F4 0.00111 0.00461 0.04904
F5 0.00009 0.00146 -0.01358
F6 -0.00013 0.00411 0.00385
F7 -0.00027 -0.00001 0.01482
F8 0.00000 0.00227 -0.00652
F9 -0.00014 0.00604 -0.00421
F10 -0.00037 0.00108 -0.00342
F11 -0.00004 -0.00212 0.01780
F12 0.00024 0.00133 -0.00614
F13 -0.00011 -0.00283 -0.00832
F14 0.00024 -0.00294 -0.00573
F15 -0.00001 0.00077 -0.00190
F16 0.00006 -0.00964 0.02495
F17 -0.00022 -0.00030 0.00169
F18 0.00030 0.00093 0.05255
F19 0.00036 0.00347 0.00233
F20 0.00015 -0.00546 0.00221
F21 0.00007 0.00012 0.00117
F22 0.00017 -0.00018 -0.00042
F23 -0.00006 0.00069 -0.00066
F24 0.00014 -0.00033 0.00018
F25 0.00024 0.00046 0.00054
F26 0.00013 -0.00050 0.00039
F27 0.00009 0.00078 -0.00057
F28 0.00038 0.00168 -0.00053
F29 -0.00024 0.00024 0.00075
F30 -0.00023 0.00024 -0.00084
F31 0.00016 0.00139 -0.00087
F32 0.00025 0.00162 -0.00127
F33 0.00015 0.00029 0.00008
F34 -0.00010 0.00019 0.00025
F35 0.00021 -0.00049 0.00154
F36 0.00005 0.00013 0.00040
K1 0.00064 -0.00171 -0.00007
K2 -0.00061 -0.00126 0.00016
Ca1 0.00070 -0.00171 0.00879
Ca2 -0.00005 -0.01985 0.01859
Ca3 0.00015 0.01770 0.02248
Ca4 -0.00164 -0.00327 -0.17158
Ca5 0.00007 -0.00029 -0.00239
Ca6 0.00015 0.00172 -0.02069
Ca7 -0.00068 -0.00126 0.00233
Ca8 -0.00002 -0.00091 -0.00081
Ca9 0.00020 -0.00034 -0.00053
Ca10 -0.00026 -0.00099 -0.00045
Ca11 -0.00019 -0.00009 -0.01111
Ca12 -0.00004 0.00079 -0.00105
Rb1 0.00000 0.01476 0.01204
Rb2 0.00017 0.00133 0.01012
Rb3 0.00026 0.00208 0.00114
Rb4 0.00006 -0.00009 0.00048
Rb5 -0.00026 0.00009 0.00025
Rb6 -0.00025 0.00180 0.00038
Au1 -0.00026 -0.00198 0.00121
Au2 0.00051 -0.00881 0.00356
Au3 -0.00013 -0.00097 0.00001
Au4 -0.00049 0.00164 0.00131

Ca4 moved by 0.00000 -0.01500 0.00000
F1 -0.00005 0.00309 0.00161
F2 -0.00039 0.00264 -0.00082
F3 -0.00016 0.00462 0.00514
F4 -0.00076 -0.02952 -0.00534
F5 -0.00012 -0.01250 -0.00429
F6 0.00003 0.00582 -0.00388
F7 -0.00018 -0.03072 -0.00055
F8 0.00039 -0.01083 -0.00013
F9 -0.00005 0.00112 -0.00432
F10 -0.00033 0.00175 0.00088
F11 0.00022 -0.02134 -0.00022
F12 0.00034 -0.00377 -0.00090
F13 -0.00009 -0.00152 0.00594
F14 0.00002 -0.00174 0.00218
F15 0.00009 0.00181 -0.00201
F16 -0.00008 -0.03766 0.01091
F17 -0.00029 0.00607 0.00058
F18 0.00009 -0.02567 0.00058
F19 0.00073 -0.00215 -0.00639
F20 0.00008 0.00367 0.00585
F21 0.00009 0.00276 -0.00044
F22 0.00019 0.00297 -0.00047
F23 0.00006 0.00472 -0.00092
F24 0.00015 0.00393 0.00026
F25 0.00025 0.00460 0.00045
F26 0.00012 0.00258 0.00005
F27 0.00009 0.00360 -0.00035
F28 0.00035 0.00403 0.00180
F29 -0.00023 0.00389 0.00009
F30 -0.00017 0.00293 -0.00057
F31 0.00019 0.00349 -0.00089
F32 0.00042 0.00388 -0.00154
F33 0.00010 0.00075 0.00034
F34 -0.00008 0.00385 0.00046
F35 0.00031 0.00887 -0.00103
F36 0.00003 0.00297 0.00024
K1 0.00052 -0.00279 0.00229
K2 -0.00066 -0.00191 0.00200
Ca1 0.00056 0.00119 -0.00097
Ca2 0.00023 0.01203 0.02037
Ca3 -0.00009 0.01277 -0.01934
Ca4 0.00020 0.15838 0.00290
Ca5 0.00010 -0.00764 -0.00081
Ca6 0.00020 -0.02315 -0.00268
Ca7 -0.00071 -0.00560 0.00074
Ca8 0.00000 -0.00799 -0.00173
Ca9 0.00020 -0.00554 0.00005
Ca10 -0.00027 -0.00746 -0.00018
Ca11 -0.00002 -0.02306 0.00330
Ca12 -0.00012 -0.00809 0.00075
Rb1 -0.00010 0.00402 -0.01280
Rb2 0.00023 0.00689 0.00066
Rb3 0.00023 -0.00284 -0.00173
Rb4 0.00005 -0.00364 0.00000
Rb5 -0.00028 -0.00280 0.00041
Rb6 -0.00018 -0.00393 -0.00277
Au1 -0.00048 -0.00403 0.00212
Au2 -0.00063 0.00796 0.00436
Au3 -0.00042 -0.00501 0.00103
Au4 0.00001 -0.00076 -0.00030

Ca4 moved by 0.00000 0.01500 0.00000
F1 -0.00010 -0.00303 0.00016
F2 -0.00061 -0.00440 0.00210
F3 -0.00021 -0.00445 -0.00435
F4 0.00063 0.02943 0.00458
F5 -0.00014 0.01104 0.00332
F6 -0.00022 -0.00675 0.00303
F7 -0.00034 0.03568 -0.00004
F8 -0.00025 0.01173 0.00123
F9 -0.00018 0.00031 0.00567
F10 -0.00033 0.00141 -0.00181
F11 0.00000 0.02016 -0.00102
F12 0.00013 0.00375 0.00211
F13 -0.00009 0.00309 -0.00528
F14 -0.00043 0.00421 -0.00026
F15 -0.00052 -0.00299 0.00061
F16 0.00051 0.03497 -0.01021
F17 -0.00018 -0.00670 -0.00005
F18 -0.00039 0.02495 0.00109
F19 0.00026 0.00044 0.00517
F20 0.00007 -0.00360 -0.00768
F21 0.00009 -0.00371 0.00126
F22 0.00013 -0.00354 -0.00081
F23 -0.00019 -0.00385 -0.00021
F24 0.00015 -0.00376 -0.00106
F25 0.00024 -0.00370 0.00009
F26 0.00014 -0.00400 0.00096
F27 0.00009 -0.00202 -0.00032
F28 0.00031 -0.00085 -0.00087
F29 -0.00026 -0.00382 0.00097
F30 -0.00030 -0.00293 -0.00064
F31 0.00005 -0.00203 -0.00046
F32 -0.00002 -0.00144 -0.00037
F33 0.00039 -0.00189 0.00113
F34 -0.00011 -0.00345 -0.00034
F35 0.00015 -0.00957 0.00051
F36 0.00006 -0.00282 0.00027
K1 0.00073 0.00432 -0.00231
K2 -0.00052 0.00344 -0.00191
Ca1 0.00089 -0.00239 -0.00155
Ca2 -0.00068 -0.01125 -0.01942
Ca3 0.00013 -0.01452 0.02090
Ca4 0.00029 -0.15950 -0.00371
Ca5 0.00006 0.00693 -0.00085
Ca6 -0.00017 0.02467 0.00200
Ca7 -0.00073 0.00435 0.00180
Ca8 -0.00004 0.00604 0.00018
Ca9 0.00020 0.00614 -0.00101
Ca10 -0.00024 0.00579 0.00010
Ca11 -0.00014 0.02259 -0.00167
Ca12 0.00003 0.00993 -0.00016
Rb1 -0.00001 -0.00471 0.01223
Rb2 0.00030 -0.00628 -0.00070
Rb3 0.00026 0.00254 0.00261
Rb4 0.00006 0.00308 0.00060
Rb5 -0.00024 0.00342 -0.00037
Rb6 -0.00031 0.00362 0.00190
Au1 0.00033 0.00201 -0.00062
Au2 0.00081 -0.00895 -0.00400
Au3 0.00025 0.00414 -0.00135
Au4 0.00014 -0.00129 -0.00122

Ca5 moved by -0.01500 0.00000 -0.00002
F1 -0.00217 -0.00006 0.00175
F2 -0.00125 -0.00154 -0.00323
F3 -0.00041 0.00003 0.00036
F4 -0.00005 0.00007 -0.00027
F5 -0.00013 -0.00071 -0.00051
F6 -0.00040 -0.00047 -0.00047
F7 -0.00025 0.00044 -0.00027
F8 0.00007 0.00043 0.00057
F9 -0.00012 0.00074 0.00067
F10 -0.00030 0.00160 -0.00041
F11 0.00009 0.00017 -0.00006
F12 0.00023 0.00001 0.00061
F13 -0.00009 0.00079 0.00035
F14 -0.00020 0.00122 0.00095
F15 -0.00019 -0.00051 -0.00069
F16 0.00020 0.00002 -0.00057
F17 -0.04343 0.00047 0.00020
F18 -0.00016 -0.00029 0.00064
F19 0.00050 -0.00088 -0.00064
F20 0.00008 0.00003 -0.00088
F21 0.00009 -0.00047 0.00040
F22 -0.00005 -0.00031 -0.00076
F23 -0.00006 0.00030 -0.00053
F24 0.00015 0.00007 -0.00041
F25 -0.05165 -0.00157 -0.00014
F26 0.00012 -0.00068 0.00054
F27 0.00009 0.00076 -0.00033
F28 0.00033 0.00158 0.00047
F29 -0.00025 0.00006 0.00052
F30 -0.00024 -0.00001 -0.00059
F31 0.00012 0.00073 -0.00067
F32 0.00022 0.00117 -0.00085
F33 0.00025 -0.00059 0.00073
F34 -0.00011 0.00020 0.00003
F35 0.00023 -0.00034 -0.00027
F36 -0.00024 0.00012 0.00024
K1 -0.00018 0.00095 0.00049
K2 -0.00059 0.00077 0.00005
Ca1 0.00072 -0.00065 -0.00131
Ca2 -0.00023 0.00029 0.00047
Ca3 0.00002 -0.00094 0.00076
Ca4 0.00026 -0.00082 0.00005
Ca5 0.10369 0.00118 0.00261
Ca6 -0.00081 0.00082 -0.00026
Ca7 -0.00072 -0.00060 0.00125
Ca8 -0.00002 -0.00090 -0.00072
Ca9 0.00020 0.00027 -0.00051
Ca10 -0.00118 -0.00097 0.00006
Ca11 -0.00008 -0.00034 0.00083
Ca12 -0.00005 0.00091 0.00032
Rb1 -0.00006 -0.00027 -0.00031
Rb2 0.00026 0.00032 -0.00002
Rb3 -0.00091 -0.00016 0.00046
Rb4 -0.00131 -0.00044 0.00011
Rb5 -0.00025 0.00033 -0.00005
Rb6 -0.00025 -0.00014 -0.00044
Au1 -0.00007 -0.00099 0.00075
Au2 0.00009 -0.00043 0.00016
Au3 0.00032 0.00025 -0.00052
Au4 0.00007 -0.00101 -0.00076

Ca5 moved by 0.01500 0.00000 0.00002
F1 0.00200 0.00009 0.00040
F2 0.00020 -0.00027 0.00428
F3 0.00005 0.00016 0.00040
F4 -0.00005 0.00008 -0.00026
F5 -0.00013 -0.00071 -0.00051
F6 0.00021 -0.00047 -0.00036
F7 -0.00025 0.00046 -0.00027
F8 0.00007 0.00045 0.00057
F9 -0.00012 0.00072 0.00068
F10 -0.00036 0.00159 -0.00053
F11 0.00010 0.00021 -0.00005
F12 0.00024 0.00000 0.00060
F13 -0.00009 0.00081 0.00032
F14 -0.00020 0.00123 0.00096
F15 -0.00023 -0.00064 -0.00071
F16 0.00023 0.00003 -0.00055
F17 0.04301 0.00200 0.00052
F18 -0.00016 -0.00027 0.00065
F19 0.00050 -0.00087 -0.00064
F20 0.00008 0.00004 -0.00088
F21 0.00009 -0.00047 0.00041
F22 0.00037 -0.00026 -0.00055
F23 -0.00007 0.00056 -0.00060
F24 0.00015 0.00010 -0.00039
F25 0.05214 -0.00106 0.00045
F26 0.00014 -0.00075 0.00048
F27 0.00009 0.00082 -0.00034
F28 0.00033 0.00160 0.00047
F29 -0.00024 0.00002 0.00054
F30 -0.00023 0.00001 -0.00063
F31 0.00012 0.00072 -0.00069
F32 0.00019 0.00127 -0.00106
F33 0.00025 -0.00058 0.00073
F34 -0.00009 0.00022 0.00008
F35 0.00023 -0.00032 -0.00026
F36 0.00034 0.00001 0.00030
K1 0.00145 0.00057 -0.00047
K2 -0.00059 0.00076 0.00005
Ca1 0.00073 -0.00060 -0.00121
Ca2 -0.00023 0.00031 0.00045
Ca3 0.00002 -0.00102 0.00079
Ca4 0.00026 -0.00085 0.00003
Ca5 -0.10350 -0.00143 -0.00429
Ca6 0.00083 0.00109 -0.00038
Ca7 -0.00072 -0.00064 0.00129
Ca8 -0.00002 -0.00105 -0.00082
Ca9 0.00020 0.00034 -0.00047
Ca10 0.00067 -0.00085 -0.00015
Ca11 -0.00008 -0.00036 0.00082
Ca12 -0.00005 0.00090 0.00027
Rb1 -0.00006 -0.00029 -0.00031
Rb2 0.00026 0.00031 -0.00001
Rb3 0.00139 -0.00016 0.00039
Rb4 0.00142 -0.00011 0.00044
Rb5 -0.00027 0.00030 0.00009
Rb6 -0.00025 -0.00017 -0.00044
Au1 -0.00008 -0.00104 0.00077
Au2 0.00009 -0.00045 0.00016
Au3 -0.00050 -0.00106 0.00017
Au4 0.00007 -0.00102 -0.00076

Ca5 moved by 0.00035 0.00000 -0.01500
F1 -0.00042 0.00433 -0.07699
F2 -0.00505 -0.01381 -0.03252
F3 -0.00010 -0.00499 -0.00462
F4 -0.00005 0.00043 -0.00070
F5 -0.00013 0.00012 -0.00004
F6 -0.00010 0.00531 -0.00446
F7 -0.00025 0.00037 -0.00045
F8 0.00009 -0.00046 0.00076
F9 -0.00045 0.00374 0.00291
F10 -0.00051 -0.00012 0.00583
F11 0.00009 -0.00081 -0.00156
F12 0.00026 -0.00015 0.00227
F13 -0.00010 -0.00091 0.00136
F14 -0.00021 0.00122 0.00111
F15 -0.00026 0.00045 0.00345
F16 0.00022 0.00121 -0.00169
F17 0.00080 -0.00132 -0.02212
F18 -0.00016 -0.00094 0.00001
F19 0.00050 -0.00098 -0.00078
F20 0.00008 -0.00012 -0.00103
F21 0.00010 -0.00010 -0.00011
F22 0.00008 -0.00359 -0.00598
F23 -0.00024 -0.00606 0.00227
F24 0.00015 -0.00069 -0.00113
F25 0.00168 -0.00148 -0.02072
F26 0.00004 0.00334 0.00287
F27 0.00008 -0.00080 0.00041
F28 0.00033 0.00118 0.00089
F29 -0.00025 0.00147 -0.00076
F30 -0.00024 -0.00020 0.00104
F31 0.00013 0.00161 0.00012
F32 -0.00031 -0.00215 0.00661
F33 0.00025 -0.00063 0.00091
F34 -0.00009 -0.00070 -0.00173
F35 0.00023 -0.00042 -0.00049
F36 0.00004 0.00657 -0.00388
K1 0.00137 -0.00949 -0.00791
K2 -0.00059 0.00062 0.00005
Ca1 0.00059 -0.00069 -0.00846
Ca2 -0.00020 -0.00275 -0.00023
Ca3 0.00003 0.00281 0.00104
Ca4 0.00026 -0.00083 0.00161
Ca5 0.00075 0.00288 0.17923
Ca6 0.00000 -0.00089 0.01133
Ca7 -0.00072 -0.00007 -0.00067
Ca8 -0.00005 0.00378 0.00118
Ca9 0.00022 -0.00353 -0.00157
Ca10 -0.00021 -0.00320 0.01191
Ca11 -0.00008 -0.00018 0.00126
Ca12 -0.00005 0.00089 0.00218
Rb1 -0.00006 -0.00040 -0.00036
Rb2 0.00027 0.00049 -0.00073
Rb3 0.00059 0.01264 -0.00947
Rb4 -0.00017 -0.01401 -0.01207
Rb5 -0.00023 0.00115 -0.00573
Rb6 -0.00025 0.00031 -0.00042
Au1 0.00086 0.00281 -0.00151
Au2 0.00005 0.00003 0.00028
Au3 0.00124 0.01870 -0.01128
Au4 0.00008 -0.00099 -0.00077

Ca5 moved by -0.00035 0.00000 0.01500
F1 0.00022 -0.00371 0.07153
F2 0.00447 0.01234 0.03802
F3 -0.00026 0.00519 0.00527
F4 -0.00006 -0.00028 0.00018
F5 -0.00014 -0.00154 -0.00096
F6 -0.00009 -0.00624 0.00374
F7 -0.00025 0.00054 -0.00009
F8 0.00005 0.00134 0.00037
F9 0.00021 -0.00232 -0.00152
F10 -0.00015 0.00326 -0.00676
F11 0.00010 0.00122 0.00142
F12 0.00021 0.00013 -0.00105
F13 -0.00008 0.00248 -0.00071
F14 -0.00020 0.00123 0.00080
F15 -0.00016 -0.00164 -0.00484
F16 0.00021 -0.00111 0.00060
F17 -0.00129 0.00039 0.02256
F18 -0.00016 0.00038 0.00128
F19 0.00049 -0.00077 -0.00050
F20 0.00008 0.00019 -0.00073
F21 0.00008 -0.00085 0.00092
F22 0.00024 0.00300 0.00479
F23 0.00010 0.00695 -0.00340
F24 0.00015 0.00086 0.00033
F25 -0.00118 0.00269 0.02129
F26 0.00022 -0.00472 -0.00189
F27 0.00010 0.00240 -0.00106
F28 0.00033 0.00201 0.00006
F29 -0.00024 -0.00142 0.00180
F30 -0.00022 0.00022 -0.00226
F31 0.00011 -0.00015 -0.00150
F32 0.00071 0.00460 -0.00851
F33 0.00025 -0.00053 0.00055
F34 -0.00011 0.00109 0.00188
F35 0.00023 -0.00024 -0.00003
F36 0.00006 -0.00643 0.00429
K1 -0.00013 0.01113 0.00788
K2 -0.00059 0.00091 0.00006
Ca1 0.00086 -0.00050 0.00592
Ca2 -0.00025 0.00336 0.00109
Ca3 0.00001 -0.00476 0.00056
Ca4 0.00025 -0.00087 -0.00153
Ca5 -0.00092 -0.00445 -0.17794
Ca6 0.00003 0.00246 -0.01199
Ca7 -0.00072 -0.00119 0.00321
Ca8 0.00001 -0.00575 -0.00280
Ca9 0.00017 0.00413 0.00066
Ca10 -0.00031 0.00177 -0.01197
Ca11 -0.00008 -0.00053 0.00039
Ca12 -0.00004 0.00094 -0.00159
Rb1 -0.00006 -0.00017 -0.00025
Rb2 0.00026 0.00014 0.00069
Rb3 -0.00010 -0.01281 0.01035
Rb4 0.00027 0.01330 0.01266
Rb5 -0.00028 -0.00055 0.00578
Rb6 -0.00024 -0.00062 -0.00048
Au1 -0.00100 -0.00485 0.00301
Au2 0.00012 -0.00091 0.00004
Au3 -0.00142 -0.01969 0.01111
Au4 0.00006 -0.00104 -0.00075

Ca5 moved by 0.00000 -0.01500 0.00000
F1 -0.00010 -0.01943 0.00583
F2 -0.00099 -0.01542 0.00188
F3 -0.00029 0.00763 -0.00630
F4 -0.00004 0.00300 0.00029
F5 -0.00012 0.00188 0.00073
F6 -0.00053 0.00660 0.00701
F7 -0.00025 0.00411 -0.00040
F8 -0.00003 0.00427 0.00036
F9 -0.00024 0.00060 0.00363
F10 -0.00025 0.00024 -0.00308
F11 0.00007 0.00546 -0.00194
F12 0.00023 0.00070 0.00120
F13 -0.00008 0.00181 -0.00183
F14 -0.00041 0.00370 0.00169
F15 -0.00106 -0.00690 0.00217
F16 0.00021 0.00558 0.00171
F17 -0.00074 -0.05102 -0.00076
F18 -0.00019 0.00323 0.00009
F19 0.00043 0.00184 0.00011
F20 0.00005 0.00279 -0.00087
F21 0.00004 0.00262 0.00093
F22 0.00012 0.00523 -0.00841
F23 -0.00012 -0.00100 -0.00217
F24 0.00014 0.00318 -0.00089
F25 -0.00022 -0.05629 -0.00332
F26 0.00015 0.00031 0.00296
F27 0.00009 0.00244 -0.00202
F28 0.00037 0.00396 0.00051
F29 -0.00019 0.00554 0.00194
F30 -0.00020 0.00154 0.00024
F31 0.00014 0.00365 0.00057
F32 -0.00011 -0.00281 0.00130
F33 -0.00016 0.00276 0.00150
F34 -0.00008 0.00480 -0.00162
F35 0.00025 0.00359 -0.00031
F36 0.00002 0.00770 0.00675
K1 0.00130 0.00534 -0.01028
K2 -0.00058 -0.00243 -0.00037
Ca1 0.00097 0.00151 -0.00052
Ca2 -0.00023 -0.00453 -0.00428
Ca3 0.00000 -0.00807 0.00579
Ca4 0.00027 -0.00812 -0.00002
Ca5 0.00138 0.13956 0.00282
Ca6 -0.00010 -0.02224 -0.00176
Ca7 -0.00062 -0.00509 0.00102
Ca8 -0.00004 -0.00609 0.00426
Ca9 0.00019 -0.00584 -0.00491
Ca10 -0.00025 -0.02372 0.00031
Ca11 -0.00009 -0.00591 0.00065
Ca12 -0.00010 -0.00666 0.00052
Rb1 -0.00006 -0.00328 -0.00054
Rb2 0.00027 -0.00185 -0.00019
Rb3 0.00015 0.00219 0.01132
Rb4 -0.00006 0.00439 -0.00994
Rb5 -0.00024 0.00090 -0.00013
Rb6 -0.00021 -0.00314 -0.00022
Au1 0.00081 0.00612 -0.00198
Au2 0.00036 -0.00433 -0.00054
Au3 0.00041 0.00776 0.00166
Au4 0.00050 -0.00436 -0.00219

Ca5 moved by 0.00000 0.01500 0.00000
F1 -0.00006 0.01938 -0.00357
F2 -0.00005 0.01357 -0.00090
F3 -0.00007 -0.00751 0.00711
F4 -0.00007 -0.00286 -0.00082
F5 -0.00014 -0.00330 -0.00175
F6 0.00035 -0.00761 -0.00791
F7 -0.00024 -0.00321 -0.00014
F8 0.00017 -0.00340 0.00079
F9 0.00000 0.00088 -0.00229
F10 -0.00041 0.00296 0.00214
F11 0.00012 -0.00510 0.00183
F12 0.00024 -0.00068 0.00000
F13 -0.00010 -0.00021 0.00252
F14 0.00001 -0.00125 0.00022
F15 0.00064 0.00576 -0.00357
F16 0.00022 -0.00553 -0.00284
F17 0.00030 0.05217 0.00144
F18 -0.00013 -0.00379 0.00120
F19 0.00057 -0.00360 -0.00139
F20 0.00011 -0.00273 -0.00089
F21 0.00014 -0.00357 -0.00011
F22 0.00021 -0.00575 0.00704
F23 -0.00002 0.00183 0.00104
F24 0.00015 -0.00301 0.00009
F25 0.00070 0.05539 0.00369
F26 0.00012 -0.00176 -0.00194
F27 0.00009 -0.00086 0.00135
F28 0.00029 -0.00079 0.00043
F29 -0.00029 -0.00546 -0.00088
F30 -0.00027 -0.00155 -0.00145
F31 0.00010 -0.00220 -0.00192
F32 0.00051 0.00524 -0.00322
F33 0.00066 -0.00393 -0.00004
F34 -0.00011 -0.00438 0.00174
F35 0.00021 -0.00425 -0.00022
F36 0.00008 -0.00749 -0.00615
K1 -0.00005 -0.00391 0.01027
K2 -0.00060 0.00396 0.00048
Ca1 0.00047 -0.00279 -0.00200
Ca2 -0.00023 0.00514 0.00522
Ca3 0.00003 0.00612 -0.00428
Ca4 0.00024 0.00646 0.00009
Ca5 -0.00122 -0.14010 -0.00459
Ca6 0.00013 0.02414 0.00112
Ca7 -0.00083 0.00386 0.00152
Ca8 0.00000 0.00415 -0.00577
Ca9 0.00021 0.00645 0.00391
Ca10 -0.00026 0.02193 -0.00040
Ca11 -0.00007 0.00521 0.00100
Ca12 0.00000 0.00846 0.00007
Rb1 -0.00005 0.00272 -0.00007
Rb2 0.00025 0.00247 0.00015
Rb3 0.00034 -0.00260 -0.01044
Rb4 0.00017 -0.00483 0.01055
Rb5 -0.00027 -0.00025 0.00017
Rb6 -0.00028 0.00283 -0.00067
Au1 -0.00096 -0.00816 0.00349
Au2 -0.00019 0.00345 0.00086
Au3 -0.00058 -0.00848 -0.00207
Au4 -0.00036 0.00233 0.00067

Ca6 moved by -0.01500 0.00000 -0.00002
F1 -0.00001 0.00005 0.00082
F2 -0.00046 -0.00084 0.00067
F3 -0.02397 -0.00002 -0.00099
F4 -0.00010 0.00003 -0.00025
F5 -0.00010 -0.00075 -0.00055
F6 -0.05190 -0.00142 0.00291
F7 -0.00025 0.00042 -0.00026
F8 0.00007 0.00043 0.00057
F9 -0.00037 0.00079 0.00057
F10 -0.00034 0.00163 -0.00049
F11 -0.00320 0.00038 -0.00004
F12 0.00023 0.00002 0.00057
F13 -0.00017 0.00081 0.00033
F14 -0.00020 0.00121 0.00094
F15 -0.00022 -0.00053 -0.00069
F16 -0.00316 0.00057 -0.00021
F17 -0.00315 0.00079 0.00033
F18 -0.00021 -0.00028 0.00067
F19 0.00050 -0.00089 -0.00064
F20 0.00008 0.00001 -0.00088
F21 0.00009 -0.00049 0.00041
F22 0.00016 -0.00030 -0.00063
F23 -0.00007 0.00042 -0.00056
F24 0.00015 0.00007 -0.00040
F25 0.00021 0.00034 0.00027
F26 0.00013 -0.00073 0.00050
F27 0.00009 0.00078 -0.00033
F28 0.00033 0.00157 0.00047
F29 -0.00024 0.00001 0.00053
F30 -0.00024 -0.00002 -0.00061
F31 0.00012 0.00071 -0.00069
F32 0.00020 0.00123 -0.00097
F33 0.00025 -0.00060 0.00073
F34 -0.00010 0.00018 0.00007
F35 0.00023 -0.00036 -0.00026
F36 0.00005 0.00005 0.00025
K1 0.00173 0.00113 -0.00076
K2 -0.00059 0.00078 0.00006
Ca1 0.00072 -0.00070 -0.00119
Ca2 -0.00139 0.00019 0.00030
Ca3 -0.00176 -0.00102 0.00079
Ca4 0.00123 -0.00070 -0.00006
Ca5 -0.00074 -0.00050 -0.00086
Ca6 0.08618 -0.00008 -0.00170
Ca7 -0.00072 -0.00058 0.00127
Ca8 -0.00002 -0.00094 -0.00079
Ca9 0.00020 0.00034 -0.00047
Ca10 -0.00026 -0.00077 -0.00004
Ca11 -0.00008 -0.00031 0.00082
Ca12 -0.00005 0.00095 0.00029
Rb1 -0.00006 -0.00025 -0.00030
Rb2 0.00026 0.00032 0.00000
Rb3 0.00133 -0.00017 0.00056
Rb4 0.00006 -0.00026 0.00033
Rb5 -0.00026 0.00032 0.00002
Rb6 -0.00025 -0.00013 -0.00044
Au1 -0.00008 -0.00104 0.00076
Au2 0.00009 -0.00043 0.00016
Au3 -0.00008 -0.00043 -0.00017
Au4 0.00007 -0.00099 -0.00075

Ca6 moved by 0.01500 0.00000 0.00002
F1 -0.00015 0.00003 0.00094
F2 -0.00054 -0.00089 0.00060
F3 0.02361 -0.00002 -0.00033
F4 -0.00001 0.00013 -0.00026
F5 -0.00016 -0.00069 -0.00044
F6 0.05164 -0.00047 -0.00029
F7 -0.00025 0.00051 -0.00028
F8 0.00007 0.00044 0.00057
F9 0.00012 0.00063 0.00079
F10 -0.00032 0.00153 -0.00044
F11 0.00339 -0.00009 -0.00006
F12 0.00024 -0.00003 0.00064
F13 -0.00001 0.00075 0.00031
F14 -0.00021 0.00124 0.00097
F15 -0.00020 -0.00063 -0.00071
F16 0.00359 -0.00069 -0.00098
F17 0.00268 -0.00117 0.00023
F18 -0.00011 -0.00027 0.00061
F19 0.00050 -0.00086 -0.00064
F20 0.00008 0.00006 -0.00088
F21 0.00009 -0.00045 0.00041
F22 0.00016 -0.00025 -0.00065
F23 -0.00006 0.00047 -0.00057
F24 0.00015 0.00012 -0.00040
F25 0.00028 0.00055 0.00027
F26 0.00013 -0.00068 0.00051
F27 0.00009 0.00082 -0.00034
F28 0.00033 0.00161 0.00047
F29 -0.00024 0.00007 0.00053
F30 -0.00023 0.00003 -0.00060
F31 0.00012 0.00076 -0.00068
F32 0.00020 0.00123 -0.00095
F33 0.00024 -0.00055 0.00074
F34 -0.00010 0.00023 0.00006
F35 0.00023 -0.00029 -0.00026
F36 0.00005 0.00010 0.00026
K1 -0.00050 0.00039 0.00073
K2 -0.00059 0.00074 0.00005
Ca1 0.00073 -0.00050 -0.00132
Ca2 0.00092 0.00057 0.00062
Ca3 0.00179 -0.00079 0.00076
Ca4 -0.00071 -0.00107 0.00012
Ca5 0.00090 -0.00027 -0.00082
Ca6 -0.08599 0.00290 -0.00027
Ca7 -0.00072 -0.00067 0.00127
Ca8 -0.00002 -0.00103 -0.00078
Ca9 0.00020 0.00025 -0.00049
Ca10 -0.00026 -0.00092 -0.00004
Ca11 -0.00008 -0.00041 0.00083
Ca12 -0.00005 0.00085 0.00030
Rb1 -0.00006 -0.00032 -0.00032
Rb2 0.00026 0.00031 -0.00003
Rb3 -0.00084 -0.00012 0.00036
Rb4 0.00005 -0.00031 0.00028
Rb5 -0.00026 0.00029 0.00003
Rb6 -0.00025 -0.00018 -0.00045
Au1 -0.00007 -0.00100 0.00075
Au2 0.00009 -0.00046 0.00016
Au3 -0.00010 -0.00047 -0.00015
Au4 0.00008 -0.00105 -0.00077

Ca6 moved by 0.00035 0.00000 -0.01500
F1 -0.00003 0.00615 -0.00165
F2 -0.00065 -0.00683 -0.00031
F3 0.00008 -0.00056 -0.03475
F4 -0.00002 0.00562 -0.00380
F5 -0.00012 0.00505 0.00423
F6 0.00248 0.00642 -0.05288
F7 -0.00026 0.00092 -0.00169
F8 0.00015 -0.00465 0.00282
F9 -0.00054 0.00184 0.01428
F10 -0.00035 0.00061 0.00866
F11 0.00023 0.00978 -0.02512
F12 0.00026 0.00009 0.00803
F13 -0.00009 -0.00092 0.01048
F14 -0.00030 0.00215 0.00228
F15 -0.00082 -0.00359 0.00497
F16 0.00084 -0.01279 -0.03010
F17 -0.00026 -0.00137 -0.01633
F18 -0.00019 -0.00736 -0.00496
F19 0.00053 -0.00181 -0.00137
F20 0.00006 0.00086 -0.00140
F21 0.00010 -0.00057 0.00020
F22 0.00015 -0.00066 -0.00152
F23 -0.00010 -0.00060 -0.00020
F24 0.00015 0.00003 -0.00060
F25 0.00026 0.00114 -0.00137
F26 0.00012 -0.00023 0.00088
F27 0.00009 0.00052 -0.00021
F28 0.00032 0.00145 0.00069
F29 -0.00024 0.00015 0.00035
F30 -0.00024 -0.00015 -0.00034
F31 0.00011 0.00067 -0.00054
F32 0.00004 0.00017 0.00043
F33 0.00027 -0.00081 0.00086
F34 -0.00010 0.00009 -0.00022
F35 0.00024 -0.00029 -0.00062
F36 0.00005 0.00070 -0.00027
K1 0.00048 0.01498 -0.01231
K2 -0.00059 0.00118 0.00005
Ca1 0.00079 0.00049 -0.02008
Ca2 -0.00054 -0.01679 -0.01851
Ca3 0.00013 0.02170 -0.01731
Ca4 0.00024 -0.00323 0.02042
Ca5 0.00014 -0.00170 0.01085
Ca6 -0.00282 -0.00595 0.17614
Ca7 -0.00073 -0.00030 0.00083
Ca8 -0.00002 -0.00028 -0.00041
Ca9 0.00020 0.00003 -0.00062
Ca10 -0.00025 -0.00128 0.00131
Ca11 -0.00006 -0.00057 0.00271
Ca12 -0.00005 0.00098 0.00077
Rb1 -0.00006 -0.00283 -0.00075
Rb2 0.00031 0.00019 -0.00474
Rb3 0.00021 -0.01128 -0.01268
Rb4 0.00003 -0.00254 -0.00069
Rb5 -0.00025 0.00058 -0.00077
Rb6 -0.00025 -0.00038 -0.00060
Au1 0.00063 0.00230 -0.00068
Au2 -0.00012 0.00240 0.00068
Au3 0.00016 0.00259 -0.00143
Au4 0.00018 -0.00152 -0.00111

Ca6 moved by -0.00035 0.00000 0.01500
F1 -0.00012 -0.00605 0.00333
F2 -0.00035 0.00506 0.00165
F3 -0.00034 0.00069 0.03380
F4 -0.00009 -0.00547 0.00330
F5 -0.00014 -0.00650 -0.00523
F6 -0.00291 -0.00791 0.05372
F7 -0.00024 -0.00001 0.00115
F8 -0.00001 0.00550 -0.00168
F9 0.00030 -0.00041 -0.01301
F10 -0.00032 0.00257 -0.00959
F11 -0.00005 -0.00822 0.02433
F12 0.00021 -0.00011 -0.00683
F13 -0.00009 0.00247 -0.00980
F14 -0.00011 0.00028 -0.00037
F15 0.00040 0.00246 -0.00638
F16 -0.00043 0.01438 0.02979
F17 -0.00020 0.00071 0.01684
F18 -0.00013 0.00680 0.00622
F19 0.00046 0.00005 0.00009
F20 0.00009 -0.00080 -0.00036
F21 0.00009 -0.00038 0.00062
F22 0.00018 0.00009 0.00025
F23 -0.00003 0.00147 -0.00093
F24 0.00015 0.00014 -0.00020
F25 0.00023 -0.00031 0.00190
F26 0.00014 -0.00120 0.00013
F27 0.00009 0.00106 -0.00045
F28 0.00034 0.00172 0.00025
F29 -0.00024 -0.00009 0.00071
F30 -0.00023 0.00015 -0.00087
F31 0.00013 0.00078 -0.00082
F32 0.00036 0.00229 -0.00236
F33 0.00022 -0.00036 0.00060
F34 -0.00010 0.00031 0.00035
F35 0.00023 -0.00038 0.00009
F36 0.00005 -0.00056 0.00078
K1 0.00079 -0.01361 0.01229
K2 -0.00059 0.00036 0.00006
Ca1 0.00066 -0.00173 0.01756
Ca2 0.00010 0.01754 0.01941
Ca3 -0.00009 -0.02348 0.01886
Ca4 0.00027 0.00145 -0.02034
Ca5 0.00002 0.00118 -0.01247
Ca6 0.00303 0.00562 -0.17678
Ca7 -0.00071 -0.00093 0.00171
Ca8 -0.00001 -0.00167 -0.00116
Ca9 0.00020 0.00059 -0.00033
Ca10 -0.00026 -0.00037 -0.00139
Ca11 -0.00010 -0.00013 -0.00106
Ca12 -0.00004 0.00085 -0.00018
Rb1 -0.00005 0.00227 0.00012
Rb2 0.00022 0.00045 0.00471
Rb3 0.00027 0.01084 0.01352
Rb4 0.00008 0.00198 0.00131
Rb5 -0.00026 0.00004 0.00082
Rb6 -0.00025 0.00008 -0.00029
Au1 -0.00078 -0.00436 0.00221
Au2 0.00029 -0.00327 -0.00035
Au3 -0.00033 -0.00346 0.00109
Au4 -0.00004 -0.00050 -0.00040

Ca6 moved by 0.00000 -0.01500 0.00000
F1 -0.00010 0.00200 0.00877
F2 -0.00018 0.00460 -0.00637
F3 -0.00025 -0.03017 0.00081
F4 -0.00001 0.00556 0.00381
F5 -0.00014 -0.00053 0.00426
F6 -0.00028 -0.03134 0.00658
F7 -0.00026 0.00670 -0.00047
F8 0.00002 0.00206 -0.00124
F9 0.00008 -0.00974 0.00326
F10 -0.00029 -0.00529 0.00198
F11 0.00020 -0.03345 0.00798
F12 0.00031 -0.00495 0.00223
F13 -0.00010 -0.00560 -0.00654
F14 -0.00036 0.00293 0.00202
F15 -0.00063 -0.00485 -0.00206
F16 0.00116 -0.03825 -0.01386
F17 0.00078 -0.03852 -0.00067
F18 -0.00019 0.00639 -0.00393
F19 0.00043 0.00206 -0.00034
F20 0.00004 0.00348 -0.00029
F21 0.00005 0.00269 0.00064
F22 0.00018 0.00328 -0.00140
F23 0.00004 0.00445 -0.00140
F24 0.00015 0.00354 -0.00034
F25 0.00027 0.00978 0.00083
F26 0.00012 0.00282 0.00062
F27 0.00009 0.00385 -0.00105
F28 0.00038 0.00482 0.00088
F29 -0.00022 0.00418 0.00070
F30 -0.00016 0.00331 -0.00040
F31 0.00015 0.00427 -0.00022
F32 0.00021 0.00184 -0.00033
F33 -0.00023 0.00331 0.00137
F34 -0.00009 0.00395 0.00000
F35 0.00026 0.00436 -0.00033
F36 0.00003 0.00373 0.00099
K1 0.00059 0.00459 0.01292
K2 -0.00060 -0.00289 0.00004
Ca1 0.00085 0.01193 -0.00171
Ca2 -0.00079 0.01209 -0.01810
Ca3 0.00000 0.00796 0.02278
Ca4 0.00037 -0.02461 -0.00072
Ca5 -0.00006 -0.02366 -0.00252
Ca6 -0.00151 0.18364 -0.00615
Ca7 -0.00062 -0.00730 0.00124
Ca8 -0.00001 -0.00814 -0.00044
Ca9 0.00019 -0.00633 -0.00129
Ca10 -0.00027 -0.00986 -0.00015
Ca11 -0.00009 -0.00791 0.00085
Ca12 -0.00010 -0.00663 0.00023
Rb1 -0.00007 -0.00360 -0.00216
Rb2 0.00026 0.00104 0.00010
Rb3 0.00041 0.00671 -0.01061
Rb4 0.00003 -0.00375 -0.00211
Rb5 -0.00027 -0.00240 0.00056
Rb6 -0.00020 -0.00385 -0.00073
Au1 0.00009 0.00062 0.00029
Au2 0.00030 -0.00407 0.00068
Au3 -0.00053 -0.00638 0.00250
Au4 0.00050 -0.00445 -0.00207

Ca6 moved by 0.00000 0.01500 0.00000
F1 -0.00006 -0.00194 -0.00693
F2 -0.00081 -0.00634 0.00758
F3 -0.00011 0.03047 0.00004
F4 -0.00010 -0.00543 -0.00438
F5 -0.00012 -0.00086 -0.00528
F6 0.00010 0.03066 -0.00753
F7 -0.00023 -0.00582 -0.00006
F8 0.00012 -0.00115 0.00239
F9 -0.00031 0.01122 -0.00185
F10 -0.00037 0.00845 -0.00293
F11 -0.00003 0.03626 -0.00989
F12 0.00016 0.00497 -0.00101
F13 -0.00007 0.00721 0.00720
F14 -0.00005 -0.00047 -0.00011
F15 0.00020 0.00365 0.00068
F16 -0.00079 0.04088 0.01479
F17 -0.00110 0.03361 0.00097
F18 -0.00013 -0.00696 0.00527
F19 0.00057 -0.00381 -0.00094
F20 0.00011 -0.00341 -0.00147
F21 0.00014 -0.00363 0.00017
F22 0.00014 -0.00384 0.00011
F23 -0.00017 -0.00358 0.00026
F24 0.00015 -0.00336 -0.00046
F25 0.00022 -0.00885 -0.00029
F26 0.00014 -0.00425 0.00040
F27 0.00009 -0.00226 0.00038
F28 0.00028 -0.00164 0.00005
F29 -0.00027 -0.00410 0.00036
F30 -0.00031 -0.00330 -0.00081
F31 0.00009 -0.00280 -0.00114
F32 0.00019 0.00059 -0.00158
F33 0.00072 -0.00447 0.00009
F34 -0.00011 -0.00354 0.00012
F35 0.00021 -0.00502 -0.00020
F36 0.00006 -0.00357 -0.00047
K1 0.00067 -0.00292 -0.01292
K2 -0.00058 0.00441 0.00006
Ca1 0.00060 -0.01317 -0.00083
Ca2 0.00034 -0.01166 0.01902
Ca3 0.00004 -0.01011 -0.02130
Ca4 0.00014 0.02320 0.00082
Ca5 0.00021 0.02272 0.00084
Ca6 0.00147 -0.18296 0.00546
Ca7 -0.00082 0.00605 0.00130
Ca8 -0.00003 0.00618 -0.00112
Ca9 0.00020 0.00693 0.00032
Ca10 -0.00024 0.00816 0.00007
Ca11 -0.00007 0.00721 0.00080
Ca12 0.00001 0.00844 0.00036
Rb1 -0.00004 0.00304 0.00156
Rb2 0.00027 -0.00044 -0.00014
Rb3 0.00008 -0.00689 0.01149
Rb4 0.00008 0.00319 0.00270
Rb5 -0.00024 0.00303 -0.00051
Rb6 -0.00030 0.00353 -0.00015
Au1 -0.00023 -0.00262 0.00121
Au2 -0.00012 0.00318 -0.00037
Au3 0.00036 0.00549 -0.00281
Au4 -0.00035 0.00241 0.00055

Rb1 moved by -0.01500 0.00000 -0.00002
F1 -0.00008 0.00003 0.00088
F2 -0.00050 -0.00088 0.00064
F3 -0.00018 0.00009 0.00037
F4 -0.00464 -0.00045 -0.00082
F5 0.00029 -0.00113 -0.00052
F6 -0.00009 -0.00047 -0.00041
F7 -0.00138 0.00044 -0.00009
F8 0.00005 0.00040 0.00059
F9 -0.00012 0.00072 0.00067
F10 -0.00033 0.00158 -0.00046
F11 0.00010 0.00021 -0.00004
F12 0.00024 -0.00002 0.00061
F13 -0.00009 0.00079 0.00035
F14 -0.00775 0.00119 -0.00137
F15 -0.00021 -0.00059 -0.00070
F16 0.00015 0.00007 -0.00058
F17 -0.00023 -0.00032 0.00026
F18 -0.00016 -0.00028 0.00072
F19 0.00049 -0.00085 -0.00055
F20 -0.01431 0.00226 -0.00204
F21 0.00009 -0.00048 0.00043
F22 0.00016 -0.00029 -0.00064
F23 -0.00007 0.00043 -0.00057
F24 0.00014 0.00006 -0.00040
F25 0.00025 0.00045 0.00027
F26 0.00013 -0.00071 0.00051
F27 0.00009 0.00079 -0.00034
F28 0.00033 0.00159 0.00043
F29 -0.00025 0.00003 0.00054
F30 -0.00024 0.00001 -0.00061
F31 0.00012 0.00075 -0.00067
F32 0.00020 0.00122 -0.00096
F33 0.00029 -0.00052 0.00077
F34 -0.00010 0.00019 0.00006
F35 0.00017 -0.00038 -0.00023
F36 0.00005 0.00007 0.00026
K1 0.00063 0.00077 -0.00001
K2 -0.00059 0.00075 0.00000
Ca1 0.00072 -0.00060 -0.00127
Ca2 -0.00080 0.00032 0.00054
Ca3 0.00002 -0.00097 0.00073
Ca4 0.00149 -0.00089 0.00002
Ca5 0.00008 -0.00035 -0.00083
Ca6 0.00002 0.00088 -0.00032
Ca7 -0.00072 -0.00065 0.00130
Ca8 -0.00002 -0.00096 -0.00077
Ca9 0.00020 0.00029 -0.00049
Ca10 -0.00026 -0.00084 -0.00004
Ca11 -0.00145 -0.00021 0.00052
Ca12 -0.00004 0.00094 0.00027
Rb1 0.02717 -0.00131 0.00395
Rb2 0.00094 0.00027 0.00007
Rb3 0.00024 -0.00015 0.00044
Rb4 0.00005 -0.00028 0.00030
Rb5 -0.00026 0.00031 0.00003
Rb6 0.00028 -0.00017 -0.00040
Au1 -0.00007 -0.00101 0.00076
Au2 0.00008 -0.00044 0.00012
Au3 -0.00009 -0.00044 -0.00016
Au4 -0.00030 -0.00129 -0.00114

Rb1 moved by 0.01500 0.00000 0.00002
F1 -0.00008 0.00003 0.00088
F2 -0.00050 -0.00088 0.00064
F3 -0.00018 0.00008 0.00036
F4 0.00453 0.00030 0.00000
F5 -0.00055 -0.00021 -0.00051
F6 -0.00009 -0.00048 -0.00040
F7 0.00088 0.00047 -0.00045
F8 0.00009 0.00049 0.00056
F9 -0.00012 0.00073 0.00069
F10 -0.00033 0.00159 -0.00047
F11 0.00009 0.00018 -0.00008
F12 0.00023 0.00002 0.00061
F13 -0.00009 0.00080 0.00032
F14 0.00735 0.00131 0.00380
F15 -0.00021 -0.00059 -0.00069
F16 0.00028 0.00000 -0.00055
F17 -0.00023 -0.00033 0.00026
F18 -0.00016 -0.00027 0.00057
F19 0.00050 -0.00091 -0.00072
F20 0.01446 -0.00138 -0.00011
F21 0.00009 -0.00047 0.00038
F22 0.00016 -0.00028 -0.00064
F23 -0.00007 0.00044 -0.00056
F24 0.00016 0.00011 -0.00040
F25 0.00025 0.00045 0.00027
F26 0.00013 -0.00072 0.00050
F27 0.00009 0.00079 -0.00032
F28 0.00033 0.00158 0.00050
F29 -0.00024 0.00004 0.00052
F30 -0.00024 -0.00001 -0.00060
F31 0.00012 0.00071 -0.00069
F32 0.00020 0.00122 -0.00096
F33 0.00021 -0.00065 0.00069
F34 -0.00010 0.00021 0.00006
F35 0.00029 -0.00028 -0.00029
F36 0.00005 0.00007 0.00025
K1 0.00063 0.00077 -0.00002
K2 -0.00059 0.00078 0.00010
Ca1 0.00072 -0.00063 -0.00127
Ca2 0.00034 0.00027 0.00038
Ca3 0.00002 -0.00099 0.00082
Ca4 -0.00098 -0.00078 0.00011
Ca5 0.00008 -0.00035 -0.00083
Ca6 0.00002 0.00092 -0.00031
Ca7 -0.00072 -0.00058 0.00124
Ca8 -0.00002 -0.00098 -0.00079
Ca9 0.00020 0.00032 -0.00047
Ca10 -0.00026 -0.00084 -0.00004
Ca11 0.00129 -0.00047 0.00105
Ca12 -0.00005 0.00088 0.00032
Rb1 -0.02728 0.00006 -0.00435
Rb2 -0.00041 0.00035 -0.00015
Rb3 0.00024 -0.00015 0.00045
Rb4 0.00005 -0.00028 0.00030
Rb5 -0.00026 0.00032 0.00002
Rb6 -0.00077 -0.00014 -0.00048
Au1 -0.00007 -0.00101 0.00075
Au2 0.00009 -0.00045 0.00020
Au3 -0.00009 -0.00044 -0.00016
Au4 0.00044 -0.00073 -0.00035

Rb1 moved by 0.00035 0.00000 -0.01500
F1 -0.00008 0.00004 0.00104
F2 -0.00049 -0.00079 0.00051
F3 -0.00018 0.00048 0.00096
F4 -0.00029 -0.00032 -0.00807
F5 -0.00012 0.00357 -0.00609
F6 -0.00008 0.00015 -0.00085
F7 -0.00022 -0.00018 0.00118
F8 0.00004 -0.00003 0.00342
F9 -0.00011 0.00028 -0.00049
F10 -0.00031 0.00097 0.00003
F11 0.00008 0.00179 0.00182
F12 0.00029 -0.00239 0.00008
F13 -0.00010 -0.00001 0.00213
F14 -0.00343 0.00519 -0.00951
F15 -0.00025 -0.00092 -0.00081
F16 0.00017 0.00312 -0.00224
F17 -0.00024 0.00006 0.00032
F18 -0.00012 0.00035 0.00584
F19 0.00041 0.00066 0.00372
F20 -0.00042 0.00547 -0.01039
F21 0.00004 -0.00089 0.00163
F22 0.00016 -0.00047 -0.00068
F23 -0.00006 0.00035 -0.00070
F24 0.00015 -0.00095 -0.00072
F25 0.00025 0.00046 0.00029
F26 0.00013 -0.00056 0.00066
F27 0.00009 0.00088 -0.00099
F28 0.00037 0.00235 -0.00116
F29 -0.00024 -0.00033 0.00105
F30 -0.00022 0.00048 -0.00061
F31 0.00004 0.00145 0.00001
F32 0.00020 0.00119 -0.00092
F33 -0.00013 0.00278 0.00261
F34 -0.00010 -0.00031 -0.00013
F35 0.00019 -0.00421 0.00135
F36 0.00005 0.00003 0.00042
K1 0.00061 0.00074 0.00038
K2 -0.00049 0.00047 -0.00257
Ca1 0.00070 0.00159 -0.00144
Ca2 -0.00020 -0.00012 0.00766
Ca3 0.00003 -0.00109 -0.00364
Ca4 0.00030 -0.01343 -0.01232
Ca5 0.00008 -0.00058 -0.00088
Ca6 0.00003 -0.00097 -0.00075
Ca7 -0.00061 -0.00264 0.00230
Ca8 -0.00002 -0.00039 0.00004
Ca9 0.00019 -0.00003 -0.00141
Ca10 -0.00026 -0.00054 -0.00022
Ca11 -0.00020 0.00995 -0.01155
Ca12 -0.00002 0.00332 -0.00069
Rb1 0.00333 -0.01203 0.05184
Rb2 0.00036 0.00656 -0.00711
Rb3 0.00025 -0.00006 0.00001
Rb4 0.00005 -0.00030 0.00019
Rb5 -0.00026 0.00018 0.00014
Rb6 -0.00031 0.00149 0.00331
Au1 -0.00005 -0.00084 0.00070
Au2 0.00026 -0.00147 -0.00246
Au3 -0.00009 -0.00044 -0.00009
Au4 0.00081 -0.00914 -0.00623

Rb1 moved by -0.00035 0.00000 0.01500
F1 -0.00008 0.00003 0.00072
F2 -0.00050 -0.00097 0.00077
F3 -0.00018 -0.00030 -0.00024
F4 0.00018 0.00016 0.00726
F5 -0.00014 -0.00498 0.00504
F6 -0.00011 -0.00111 0.00003
F7 -0.00027 0.00115 -0.00223
F8 0.00010 0.00092 -0.00230
F9 -0.00012 0.00116 0.00186
F10 -0.00035 0.00221 -0.00096
F11 0.00011 -0.00139 -0.00195
F12 0.00018 0.00240 0.00115
F13 -0.00008 0.00161 -0.00146
F14 0.00316 -0.00268 0.01227
F15 -0.00017 -0.00025 -0.00058
F16 0.00026 -0.00306 0.00109
F17 -0.00023 -0.00072 0.00021
F18 -0.00020 -0.00089 -0.00457
F19 0.00059 -0.00242 -0.00501
F20 0.00058 -0.00523 0.00861
F21 0.00015 -0.00007 -0.00083
F22 0.00016 -0.00009 -0.00061
F23 -0.00007 0.00053 -0.00043
F24 0.00015 0.00113 -0.00009
F25 0.00025 0.00043 0.00025
F26 0.00013 -0.00087 0.00035
F27 0.00009 0.00071 0.00032
F28 0.00029 0.00082 0.00211
F29 -0.00025 0.00040 0.00000
F30 -0.00025 -0.00048 -0.00061
F31 0.00019 0.00000 -0.00137
F32 0.00020 0.00125 -0.00100
F33 0.00063 -0.00395 -0.00116
F34 -0.00010 0.00072 0.00025
F35 0.00027 0.00353 -0.00189
F36 0.00005 0.00011 0.00009
K1 0.00065 0.00079 -0.00041
K2 -0.00069 0.00107 0.00269
Ca1 0.00075 -0.00283 -0.00111
Ca2 -0.00026 0.00080 -0.00677
Ca3 0.00001 -0.00089 0.00521
Ca4 0.00021 0.01159 0.01237
Ca5 0.00008 -0.00012 -0.00077
Ca6 0.00000 0.00276 0.00012
Ca7 -0.00084 0.00141 0.00023
Ca8 -0.00002 -0.00157 -0.00160
Ca9 0.00020 0.00064 0.00045
Ca10 -0.00026 -0.00114 0.00014
Ca11 0.00004 -0.01053 0.01317
Ca12 -0.00007 -0.00149 0.00130
Rb1 -0.00359 0.01154 -0.05252
Rb2 0.00016 -0.00606 0.00716
Rb3 0.00024 -0.00025 0.00088
Rb4 0.00006 -0.00026 0.00042
Rb5 -0.00025 0.00044 -0.00009
Rb6 -0.00018 -0.00184 -0.00420
Au1 -0.00009 -0.00119 0.00081
Au2 -0.00008 0.00059 0.00279
Au3 -0.00009 -0.00044 -0.00024
Au4 -0.00065 0.00715 0.00478

Rb1 moved by 0.00000 -0.01500 0.00000
F1 -0.00006 0.00146 0.00095
F2 -0.00045 0.00088 0.00025
F3 -0.00018 0.00073 0.00117
F4 -0.00057 -0.01050 0.00120
F5 -0.00038 -0.02740 0.00357
F6 -0.00008 0.00166 0.00038
F7 -0.00022 -0.00921 -0.00157
F8 0.00025 -0.00419 -0.00106
F9 -0.00016 0.00440 -0.00065
F10 -0.00037 0.00305 -0.00134
F11 0.00008 0.00014 0.00146
F12 0.00020 0.00190 -0.00242
F13 -0.00008 0.00054 -0.00050
F14 -0.00004 -0.00600 -0.00047
F15 0.00010 0.00189 -0.00140
F16 0.00022 0.00281 0.00301
F17 -0.00024 0.00175 0.00052
F18 -0.00010 -0.00304 0.00424
F19 0.00050 -0.00299 -0.00271
F20 0.00185 -0.01773 0.00329
F21 0.00011 0.00031 -0.00056
F22 0.00018 0.00160 -0.00061
F23 0.00001 0.00305 -0.00071
F24 0.00015 0.00282 -0.00170
F25 0.00025 0.00236 0.00036
F26 0.00013 0.00089 0.00034
F27 0.00009 0.00288 -0.00016
F28 0.00028 0.00346 0.00300
F29 -0.00024 0.00176 0.00014
F30 -0.00019 0.00171 -0.00019
F31 0.00011 0.00161 -0.00033
F32 0.00035 0.00296 -0.00143
F33 0.00029 -0.00096 0.00113
F34 -0.00009 0.00226 -0.00013
F35 0.00025 0.00056 -0.00317
F36 0.00004 0.00149 0.00015
K1 0.00064 -0.00165 0.00000
K2 -0.00060 0.00102 0.00030
Ca1 0.00066 -0.00414 0.00171
Ca2 -0.00022 -0.01296 -0.00085
Ca3 0.00003 0.00079 -0.00015
Ca4 0.00027 0.00358 -0.01497
Ca5 0.00009 -0.00336 -0.00094
Ca6 0.00005 -0.00243 -0.00288
Ca7 -0.00078 -0.00333 -0.00092
Ca8 -0.00001 -0.00565 -0.00103
Ca9 0.00020 -0.00221 -0.00038
Ca10 -0.00026 -0.00421 0.00015
Ca11 0.00007 0.00423 0.01448
Ca12 -0.00007 -0.00257 0.00255
Rb1 -0.00065 0.07544 -0.01193
Rb2 0.00008 0.00311 0.00862
Rb3 0.00023 -0.00148 0.00053
Rb4 0.00006 -0.00197 0.00032
Rb5 -0.00027 -0.00153 0.00009
Rb6 -0.00025 -0.00923 -0.00188
Au1 -0.00039 -0.00336 0.00178
Au2 -0.00028 0.00478 0.00099
Au3 -0.00027 -0.00297 0.00040
Au4 -0.00035 0.00119 -0.00010

Rb1 moved by 0.00000 0.01500 0.00000
F1 -0.00009 -0.00139 0.00081
F2 -0.00054 -0.00263 0.00103
F3 -0.00019 -0.00055 -0.00043
F4 0.00044 0.01028 -0.00197
F5 0.00009 0.02399 -0.00411
F6 -0.00010 -0.00259 -0.00119
F7 -0.00028 0.01010 0.00100
F8 -0.00011 0.00504 0.00220
F9 -0.00008 -0.00293 0.00199
F10 -0.00029 0.00013 0.00039
F11 0.00011 0.00024 -0.00157
F12 0.00027 -0.00189 0.00360
F13 -0.00009 0.00103 0.00116
F14 -0.00039 0.00846 0.00239
F15 -0.00052 -0.00304 0.00000
F16 0.00021 -0.00273 -0.00408
F17 -0.00023 -0.00240 0.00001
F18 -0.00022 0.00246 -0.00295
F19 0.00050 0.00123 0.00143
F20 -0.00178 0.01865 -0.00559
F21 0.00008 -0.00125 0.00138
F22 0.00014 -0.00216 -0.00067
F23 -0.00014 -0.00217 -0.00042
F24 0.00014 -0.00264 0.00091
F25 0.00024 -0.00146 0.00018
F26 0.00013 -0.00231 0.00067
F27 0.00009 -0.00129 -0.00051
F28 0.00038 -0.00028 -0.00208
F29 -0.00025 -0.00168 0.00092
F30 -0.00028 -0.00170 -0.00103
F31 0.00013 -0.00014 -0.00103
F32 0.00005 -0.00051 -0.00049
F33 0.00021 -0.00017 0.00034
F34 -0.00010 -0.00185 0.00026
F35 0.00021 -0.00120 0.00266
F36 0.00006 -0.00133 0.00037
K1 0.00062 0.00316 -0.00003
K2 -0.00058 0.00049 -0.00019
Ca1 0.00079 0.00289 -0.00422
Ca2 -0.00023 0.01339 0.00172
Ca3 0.00000 -0.00272 0.00170
Ca4 0.00024 -0.00515 0.01497
Ca5 0.00007 0.00264 -0.00071
Ca6 -0.00002 0.00421 0.00221
Ca7 -0.00067 0.00207 0.00348
Ca8 -0.00003 0.00369 -0.00053
Ca9 0.00019 0.00280 -0.00058
Ca10 -0.00025 0.00251 -0.00024
Ca11 -0.00023 -0.00500 -0.01284
Ca12 -0.00002 0.00437 -0.00197
Rb1 0.00069 -0.07453 0.01170
Rb2 0.00044 -0.00241 -0.00859
Rb3 0.00026 0.00117 0.00036
Rb4 0.00005 0.00140 0.00028
Rb5 -0.00025 0.00214 -0.00004
Rb6 -0.00024 0.00903 0.00100
Au1 0.00024 0.00132 -0.00027
Au2 0.00045 -0.00564 -0.00067
Au3 0.00009 0.00208 -0.00073
Au4 0.00051 -0.00331 -0.00146

Rb2 moved by -0.01500 0.00000 -0.00002
F1 -0.00008 0.00003 0.00088
F2 -0.00050 -0.00089 0.00064
F3 -0.00019 0.00010 0.00036
F4 -0.00005 0.00011 -0.00030
F5 0.00056 -0.00034 0.00063
F6 -0.00009 -0.00048 -0.00043
F7 -0.00024 0.00047 -0.00029
F8 -0.02096 0.00047 0.00059
F9 -0.00021 0.00067 0.00066
F10 -0.00032 0.00156 -0.00043
F11 0.00010 0.00022 -0.00009
F12 -0.00512 -0.00001 0.00068
F13 -0.00118 0.00080 0.00042
F14 -0.00953 0.00330 0.00015
F15 -0.00021 -0.00061 -0.00069
F16 0.00022 0.00003 -0.00061
F17 -0.00023 -0.00033 0.00026
F18 -0.00013 -0.00026 0.00061
F19 0.00057 -0.00090 -0.00067
F20 0.00006 0.00005 -0.00088
F21 0.00009 -0.00048 0.00040
F22 0.00016 -0.00029 -0.00065
F23 -0.00007 0.00042 -0.00056
F24 0.00015 0.00008 -0.00040
F25 0.00025 0.00044 0.00027
F26 0.00013 -0.00073 0.00051
F27 0.00009 0.00078 -0.00033
F28 0.00033 0.00158 0.00047
F29 -0.00024 0.00002 0.00053
F30 -0.00023 -0.00001 -0.00061
F31 0.00012 0.00071 -0.00068
F32 0.00020 0.00121 -0.00095
F33 0.00030 -0.00063 0.00073
F34 -0.00010 0.00019 0.00006
F35 0.00023 -0.00033 -0.00027
F36 0.00005 0.00006 0.00026
K1 0.00063 0.00079 0.00000
K2 -0.00059 0.00078 0.00007
Ca1 0.00196 -0.00071 -0.00136
Ca2 -0.00097 0.00022 0.00034
Ca3 -0.00081 -0.00102 0.00068
Ca4 0.00026 -0.00088 0.00013
Ca5 0.00008 -0.00034 -0.00082
Ca6 0.00001 0.00089 -0.00028
Ca7 -0.00072 -0.00059 0.00126
Ca8 -0.00002 -0.00095 -0.00078
Ca9 0.00020 0.00033 -0.00048
Ca10 -0.00026 -0.00082 -0.00004
Ca11 -0.00007 -0.00037 0.00085
Ca12 -0.00005 0.00092 0.00030
Rb1 0.00061 -0.00047 -0.00019
Rb2 0.03739 -0.00156 -0.00002
Rb3 0.00024 -0.00015 0.00044
Rb4 0.00005 -0.00027 0.00030
Rb5 -0.00026 0.00032 0.00002
Rb6 -0.00025 -0.00015 -0.00045
Au1 -0.00007 -0.00099 0.00075
Au2 -0.00094 -0.00059 -0.00008
Au3 -0.00009 -0.00042 -0.00017
Au4 -0.00034 -0.00099 -0.00078

Rb2 moved by 0.01500 0.00000 0.00002
F1 -0.00008 0.00004 0.00088
F2 -0.00050 -0.00087 0.00064
F3 -0.00018 0.00008 0.00037
F4 -0.00006 0.00004 -0.00024
F5 -0.00083 -0.00106 -0.00154
F6 -0.00009 -0.00047 -0.00039
F7 -0.00026 0.00044 -0.00026
F8 0.02111 0.00048 0.00177
F9 -0.00003 0.00077 0.00070
F10 -0.00034 0.00161 -0.00050
F11 0.00009 0.00017 -0.00003
F12 0.00559 -0.00044 0.00041
F13 0.00100 0.00081 0.00025
F14 0.00912 -0.00027 0.00154
F15 -0.00021 -0.00056 -0.00070
F16 0.00021 0.00003 -0.00052
F17 -0.00023 -0.00032 0.00027
F18 -0.00019 -0.00029 0.00067
F19 0.00042 -0.00086 -0.00062
F20 0.00010 0.00003 -0.00089
F21 0.00009 -0.00047 0.00041
F22 0.00016 -0.00027 -0.00064
F23 -0.00007 0.00045 -0.00056
F24 0.00015 0.00009 -0.00040
F25 0.00025 0.00046 0.00027
F26 0.00013 -0.00070 0.00050
F27 0.00009 0.00080 -0.00034
F28 0.00033 0.00159 0.00047
F29 -0.00024 0.00004 0.00053
F30 -0.00023 0.00001 -0.00061
F31 0.00012 0.00074 -0.00068
F32 0.00020 0.00123 -0.00096
F33 0.00020 -0.00054 0.00073
F34 -0.00010 0.00021 0.00006
F35 0.00023 -0.00033 -0.00026
F36 0.00005 0.00008 0.00026
K1 0.00063 0.00075 -0.00002
K2 -0.00059 0.00075 0.00004
Ca1 -0.00051 -0.00048 -0.00118
Ca2 0.00052 0.00039 0.00054
Ca3 0.00085 -0.00098 0.00092
Ca4 0.00025 -0.00081 -0.00002
Ca5 0.00008 -0.00036 -0.00083
Ca6 0.00002 0.00090 -0.00036
Ca7 -0.00072 -0.00065 0.00128
Ca8 -0.00002 -0.00100 -0.00078
Ca9 0.00020 0.00028 -0.00048
Ca10 -0.00026 -0.00086 -0.00004
Ca11 -0.00009 -0.00034 0.00081
Ca12 -0.00005 0.00089 0.00029
Rb1 -0.00073 -0.00013 -0.00040
Rb2 -0.03686 0.00190 -0.00107
Rb3 0.00024 -0.00015 0.00045
Rb4 0.00005 -0.00029 0.00030
Rb5 -0.00026 0.00030 0.00003
Rb6 -0.00024 -0.00016 -0.00044
Au1 -0.00008 -0.00103 0.00076
Au2 0.00110 -0.00026 0.00046
Au3 -0.00009 -0.00046 -0.00016
Au4 0.00048 -0.00101 -0.00075

Rb2 moved by 0.00035 0.00000 -0.01500
F1 -0.00008 -0.00024 0.00110
F2 -0.00049 -0.00038 0.00078
F3 -0.00017 -0.00165 0.00230
F4 -0.00003 -0.00049 0.00577
F5 0.00127 -0.00783 -0.02819
F6 -0.00012 0.00052 0.00153
F7 -0.00024 -0.00017 0.00298
F8 -0.00046 0.00407 -0.02488
F9 -0.00017 0.00492 -0.00006
F10 -0.00038 0.00126 -0.00305
F11 0.00010 -0.00111 0.00424
F12 0.00047 0.00062 -0.00853
F13 -0.00009 -0.00340 -0.00316
F14 -0.00014 0.00148 -0.00735
F15 -0.00005 0.00058 -0.00137
F16 0.00027 0.00103 0.00423
F17 -0.00023 -0.00023 0.00086
F18 -0.00015 -0.00064 0.00646
F19 0.00044 0.00218 0.00173
F20 0.00013 -0.00241 0.00131
F21 0.00008 0.00009 0.00084
F22 0.00017 -0.00007 -0.00050
F23 -0.00005 0.00078 -0.00062
F24 0.00015 0.00004 -0.00002
F25 0.00025 0.00061 0.00041
F26 0.00013 -0.00043 0.00040
F27 0.00009 0.00091 -0.00044
F28 0.00036 0.00173 0.00003
F29 -0.00024 0.00035 0.00062
F30 -0.00023 0.00025 -0.00075
F31 0.00017 0.00125 -0.00087
F32 0.00024 0.00161 -0.00118
F33 0.00027 -0.00048 -0.00005
F34 -0.00010 0.00038 0.00021
F35 0.00021 -0.00017 0.00085
F36 0.00005 0.00025 0.00032
K1 0.00066 -0.00060 -0.00040
K2 -0.00062 -0.00087 0.00043
Ca1 0.00074 -0.00346 0.00928
Ca2 -0.00052 -0.01052 -0.00981
Ca3 -0.00009 0.00801 -0.01021
Ca4 0.00024 -0.00016 -0.01011
Ca5 0.00008 -0.00053 -0.00154
Ca6 0.00004 0.00101 -0.00505
Ca7 -0.00071 -0.00110 0.00182
Ca8 -0.00002 -0.00127 -0.00088
Ca9 0.00020 -0.00036 -0.00043
Ca10 -0.00026 -0.00123 -0.00027
Ca11 -0.00014 -0.00019 -0.00494
Ca12 -0.00005 0.00038 -0.00050
Rb1 0.00005 0.00840 -0.00748
Rb2 -0.00022 0.00559 0.08661
Rb3 0.00026 0.00098 0.00053
Rb4 0.00006 -0.00035 0.00042
Rb5 -0.00026 0.00003 0.00016
Rb6 -0.00024 0.00076 -0.00018
Au1 -0.00022 -0.00181 0.00114
Au2 0.00037 -0.01011 -0.00631
Au3 -0.00012 -0.00089 -0.00006
Au4 -0.00069 0.00305 0.00177

Rb2 moved by -0.00035 0.00000 0.01500
F1 -0.00007 0.00031 0.00067
F2 -0.00050 -0.00137 0.00050
F3 -0.00019 0.00185 -0.00156
F4 -0.00008 0.00063 -0.00626
F5 -0.00144 0.00573 0.02508
F6 -0.00007 -0.00145 -0.00235
F7 -0.00026 0.00105 -0.00351
F8 0.00058 -0.00311 0.02738
F9 -0.00007 -0.00343 0.00139
F10 -0.00028 0.00190 0.00213
F11 0.00009 0.00150 -0.00436
F12 0.00001 -0.00069 0.00970
F13 -0.00010 0.00485 0.00400
F14 -0.00027 0.00115 0.00928
F15 -0.00037 -0.00175 -0.00002
F16 0.00016 -0.00095 -0.00534
F17 -0.00024 -0.00041 -0.00033
F18 -0.00017 0.00006 -0.00516
F19 0.00056 -0.00393 -0.00299
F20 0.00002 0.00245 -0.00307
F21 0.00011 -0.00104 -0.00001
F22 0.00016 -0.00049 -0.00078
F23 -0.00008 0.00010 -0.00051
F24 0.00015 0.00013 -0.00079
F25 0.00025 0.00030 0.00013
F26 0.00013 -0.00099 0.00061
F27 0.00009 0.00068 -0.00023
F28 0.00030 0.00145 0.00090
F29 -0.00025 -0.00028 0.00044
F30 -0.00024 -0.00025 -0.00046
F31 0.00007 0.00022 -0.00048
F32 0.00016 0.00083 -0.00073
F33 0.00022 -0.00066 0.00152
F34 -0.00010 0.00003 -0.00008
F35 0.00025 -0.00050 -0.00138
F36 0.00005 -0.00010 0.00020
K1 0.00060 0.00212 0.00038
K2 -0.00056 0.00240 -0.00034
Ca1 0.00071 0.00233 -0.01180
Ca2 0.00006 0.01097 0.01065
Ca3 0.00013 -0.01006 0.01181
Ca4 0.00027 -0.00151 0.01016
Ca5 0.00008 -0.00019 -0.00012
Ca6 -0.00001 0.00076 0.00440
Ca7 -0.00074 -0.00016 0.00072
Ca8 -0.00002 -0.00069 -0.00068
Ca9 0.00020 0.00096 -0.00053
Ca10 -0.00025 -0.00045 0.00019
Ca11 -0.00002 -0.00049 0.00657
Ca12 -0.00004 0.00144 0.00109
Rb1 -0.00016 -0.00882 0.00679
Rb2 0.00066 -0.00439 -0.08602
Rb3 0.00023 -0.00128 0.00035
Rb4 0.00005 -0.00021 0.00019
Rb5 -0.00025 0.00058 -0.00011
Rb6 -0.00025 -0.00106 -0.00070
Au1 0.00007 -0.00022 0.00038
Au2 -0.00018 0.00930 0.00669
Au3 -0.00006 0.00000 -0.00026
Au4 0.00084 -0.00517 -0.00332

Rb2 moved by 0.00000 -0.01500 0.00000
F1 -0.00005 0.00158 0.00051
F2 -0.00047 0.00036 0.00056
F3 -0.00018 -0.00019 -0.00057
F4 -0.00006 -0.00383 0.00016
F5 0.00020 -0.00888 -0.00695
F6 -0.00009 -0.00035 0.00049
F7 -0.00024 -0.00169 0.00005
F8 0.00022 -0.00755 -0.00158
F9 -0.00017 0.00206 0.00488
F10 -0.00042 0.00534 -0.00264
F11 0.00010 -0.00216 -0.00190
F12 0.00033 -0.01053 -0.00086
F13 -0.00013 -0.00325 -0.00377
F14 0.00109 -0.01061 0.00695
F15 0.00022 0.00259 -0.00067
F16 0.00028 -0.00223 0.00121
F17 -0.00023 0.00063 0.00019
F18 -0.00011 -0.00475 0.00135
F19 0.00048 -0.00008 0.00084
F20 0.00008 0.00028 -0.00203
F21 0.00005 0.00082 0.00091
F22 0.00018 0.00137 -0.00045
F23 0.00001 0.00291 -0.00079
F24 0.00015 0.00149 -0.00054
F25 0.00025 0.00208 0.00035
F26 0.00013 0.00126 0.00031
F27 0.00009 0.00256 -0.00084
F28 0.00037 0.00373 0.00007
F29 -0.00024 0.00177 0.00067
F30 -0.00018 0.00213 -0.00054
F31 0.00009 0.00281 -0.00016
F32 0.00037 0.00323 -0.00156
F33 -0.00014 0.00295 0.00195
F34 -0.00009 0.00178 0.00010
F35 0.00023 0.00039 -0.00009
F36 0.00004 0.00155 0.00028
K1 0.00068 -0.00091 -0.00094
K2 -0.00054 -0.00079 -0.00124
Ca1 0.00057 -0.01856 -0.00150
Ca2 -0.00035 0.00407 -0.00988
Ca3 0.00013 0.00647 0.00927
Ca4 0.00024 0.00574 -0.00098
Ca5 0.00008 -0.00251 -0.00065
Ca6 0.00002 0.00164 -0.00045
Ca7 -0.00062 -0.00523 0.00158
Ca8 -0.00001 -0.00456 -0.00068
Ca9 0.00020 -0.00315 -0.00091
Ca10 -0.00026 -0.00395 -0.00026
Ca11 -0.00010 0.00021 -0.00003
Ca12 -0.00006 -0.00181 0.00002
Rb1 -0.00010 0.00246 0.00598
Rb2 -0.00144 0.05041 0.00524
Rb3 0.00021 -0.00203 0.00185
Rb4 0.00006 -0.00211 0.00043
Rb5 -0.00027 -0.00172 0.00030
Rb6 -0.00023 -0.00155 0.00052
Au1 -0.00043 -0.00381 0.00194
Au2 -0.00043 0.00312 -0.00235
Au3 -0.00024 -0.00267 0.00022
Au4 0.00071 -0.00833 -0.00341

Rb2 moved by 0.00000 0.01500 0.00000
F1 -0.00010 -0.00152 0.00125
F2 -0.00052 -0.00212 0.00072
F3 -0.00018 0.00036 0.00130
F4 -0.00004 0.00398 -0.00069
F5 -0.00046 0.00754 0.00593
F6 -0.00010 -0.00061 -0.00130
F7 -0.00026 0.00260 -0.00059
F8 -0.00008 0.00845 0.00258
F9 -0.00007 -0.00061 -0.00349
F10 -0.00024 -0.00215 0.00169
F11 0.00010 0.00253 0.00178
F12 0.00015 0.00977 0.00180
F13 -0.00006 0.00455 0.00463
F14 -0.00160 0.01377 -0.00541
F15 -0.00063 -0.00375 -0.00072
F16 0.00015 0.00229 -0.00233
F17 -0.00024 -0.00129 0.00034
F18 -0.00021 0.00419 -0.00005
F19 0.00051 -0.00166 -0.00211
F20 0.00008 -0.00021 0.00028
F21 0.00014 -0.00177 -0.00010
F22 0.00014 -0.00193 -0.00083
F23 -0.00014 -0.00203 -0.00034
F24 0.00015 -0.00131 -0.00026
F25 0.00024 -0.00118 0.00019
F26 0.00013 -0.00269 0.00070
F27 0.00009 -0.00097 0.00018
F28 0.00029 -0.00055 0.00087
F29 -0.00025 -0.00170 0.00038
F30 -0.00029 -0.00213 -0.00067
F31 0.00015 -0.00136 -0.00121
F32 0.00003 -0.00078 -0.00036
F33 0.00063 -0.00412 -0.00049
F34 -0.00010 -0.00138 0.00003
F35 0.00023 -0.00104 -0.00043
F36 0.00006 -0.00140 0.00023
K1 0.00057 0.00244 0.00091
K2 -0.00064 0.00231 0.00136
Ca1 0.00087 0.01710 -0.00106
Ca2 -0.00011 -0.00340 0.01076
Ca3 -0.00009 -0.00835 -0.00771
Ca4 0.00027 -0.00742 0.00105
Ca5 0.00008 0.00181 -0.00101
Ca6 0.00001 0.00017 -0.00019
Ca7 -0.00082 0.00400 0.00096
Ca8 -0.00003 0.00261 -0.00089
Ca9 0.00020 0.00376 -0.00004
Ca10 -0.00025 0.00227 0.00018
Ca11 -0.00006 -0.00093 0.00167
Ca12 -0.00003 0.00362 0.00057
Rb1 -0.00001 -0.00306 -0.00664
Rb2 0.00204 -0.04942 -0.00463
Rb3 0.00028 0.00172 -0.00095
Rb4 0.00005 0.00155 0.00018
Rb5 -0.00024 0.00235 -0.00025
Rb6 -0.00026 0.00124 -0.00142
Au1 0.00028 0.00177 -0.00043
Au2 0.00062 -0.00408 0.00269
Au3 0.00007 0.00179 -0.00054
Au4 -0.00056 0.00636 0.00188

Rb3 moved by -0.01500 0.00000 -0.00002
F1 -0.01398 -0.00276 0.00202
F2 -0.00051 -0.00091 0.00062
F3 -0.00644 -0.00020 0.00025
F4 -0.00005 0.00008 -0.00026
F5 -0.00013 -0.00070 -0.00052
F6 -0.00010 -0.00052 -0.00040
F7 -0.00025 0.00047 -0.00027
F8 0.00006 0.00049 0.00058
F9 -0.00012 0.00070 0.00063
F10 -0.01231 0.00044 0.00142
F11 -0.00001 0.00019 -0.00001
F12 0.00022 0.00004 0.00056
F13 -0.00092 0.00091 0.00034
F14 -0.00021 0.00125 0.00096
F15 -0.00020 -0.00066 -0.00067
F16 0.00022 0.00002 -0.00056
F17 -0.00136 -0.00042 0.00019
F18 -0.00016 -0.00026 0.00066
F19 0.00050 -0.00085 -0.00063
F20 0.00008 0.00005 -0.00088
F21 0.00009 -0.00045 0.00041
F22 0.00016 -0.00026 -0.00065
F23 -0.00007 0.00047 -0.00057
F24 0.00015 0.00011 -0.00040
F25 0.00019 0.00048 0.00025
F26 0.00014 -0.00069 0.00051
F27 0.00009 0.00081 -0.00034
F28 0.00033 0.00161 0.00047
F29 -0.00024 0.00006 0.00053
F30 -0.00023 0.00002 -0.00060
F31 0.00012 0.00075 -0.00068
F32 0.00024 0.00121 -0.00093
F33 0.00024 -0.00055 0.00074
F34 -0.00010 0.00023 0.00006
F35 0.00023 -0.00030 -0.00026
F36 0.00004 0.00011 0.00026
K1 0.00062 0.00083 0.00001
K2 -0.00059 0.00074 0.00005
Ca1 0.00201 -0.00067 -0.00107
Ca2 -0.00023 0.00031 0.00049
Ca3 -0.00094 -0.00113 0.00067
Ca4 0.00026 -0.00086 0.00002
Ca5 -0.00107 -0.00044 -0.00049
Ca6 0.00110 0.00103 -0.00036
Ca7 -0.00072 -0.00067 0.00127
Ca8 -0.00002 -0.00103 -0.00078
Ca9 0.00020 0.00025 -0.00049
Ca10 -0.00025 -0.00090 -0.00003
Ca11 -0.00008 -0.00039 0.00082
Ca12 -0.00005 0.00086 0.00030
Rb1 -0.00006 -0.00030 -0.00030
Rb2 0.00026 0.00027 -0.00001
Rb3 0.03382 0.00432 -0.00254
Rb4 0.00058 -0.00027 0.00026
Rb5 -0.00026 0.00030 0.00003
Rb6 -0.00025 -0.00018 -0.00044
Au1 -0.00017 -0.00110 0.00054
Au2 0.00009 -0.00048 0.00015
Au3 -0.00009 -0.00046 -0.00017
Au4 0.00008 -0.00105 -0.00077

Rb3 moved by 0.01500 0.00000 0.00002
F1 0.01381 0.00198 0.00010
F2 -0.00049 -0.00085 0.00065
F3 0.00608 0.00072 0.00085
F4 -0.00005 0.00006 -0.00026
F5 -0.00013 -0.00072 -0.00049
F6 -0.00009 -0.00042 -0.00042
F7 -0.00025 0.00043 -0.00027
F8 0.00008 0.00039 0.00057
F9 -0.00012 0.00076 0.00073
F10 0.01167 0.00313 -0.00306
F11 0.00020 0.00020 -0.00010
F12 0.00025 -0.00004 0.00065
F13 0.00074 0.00071 0.00032
F14 -0.00020 0.00120 0.00095
F15 -0.00022 -0.00051 -0.00071
F16 0.00021 0.00005 -0.00056
F17 0.00090 -0.00024 0.00036
F18 -0.00016 -0.00031 0.00063
F19 0.00050 -0.00090 -0.00065
F20 0.00008 0.00001 -0.00088
F21 0.00009 -0.00050 0.00041
F22 0.00016 -0.00031 -0.00064
F23 -0.00007 0.00040 -0.00056
F24 0.00015 0.00007 -0.00040
F25 0.00030 0.00042 0.00029
F26 0.00013 -0.00074 0.00050
F27 0.00009 0.00077 -0.00033
F28 0.00033 0.00156 0.00047
F29 -0.00024 0.00001 0.00053
F30 -0.00024 -0.00002 -0.00061
F31 0.00012 0.00070 -0.00069
F32 0.00016 0.00124 -0.00098
F33 0.00025 -0.00061 0.00073
F34 -0.00010 0.00018 0.00006
F35 0.00023 -0.00036 -0.00026
F36 0.00006 0.00004 0.00026
K1 0.00063 0.00070 -0.00004
K2 -0.00059 0.00079 0.00006
Ca1 -0.00056 -0.00059 -0.00142
Ca2 -0.00023 0.00029 0.00041
Ca3 0.00097 -0.00079 0.00088
Ca4 0.00026 -0.00082 0.00006
Ca5 0.00123 -0.00028 -0.00111
Ca6 -0.00107 0.00073 -0.00032
Ca7 -0.00072 -0.00057 0.00127
Ca8 -0.00002 -0.00093 -0.00078
Ca9 0.00020 0.00035 -0.00047
Ca10 -0.00026 -0.00078 -0.00005
Ca11 -0.00008 -0.00031 0.00083
Ca12 -0.00005 0.00096 0.00030
Rb1 -0.00006 -0.00026 -0.00031
Rb2 0.00026 0.00035 -0.00003
Rb3 -0.03334 -0.00452 0.00334
Rb4 -0.00047 -0.00028 0.00035
Rb5 -0.00026 0.00032 0.00002
Rb6 -0.00025 -0.00013 -0.00044
Au1 0.00003 -0.00094 0.00096
Au2 0.00009 -0.00040 0.00017
Au3 -0.00009 -0.00043 -0.00015
Au4 0.00007 -0.00099 -0.00075

Rb3 moved by 0.00035 0.00000 -0.01500
F1 0.00119 0.00483 -0.00773
F2 -0.00060 -0.00335 0.00502
F3 -0.00051 -0.00144 -0.01001
F4 -0.00005 0.00051 0.00047
F5 -0.00012 -0.00109 0.00073
F6 -0.00022 0.00044 0.00429
F7 -0.00025 0.00089 -0.00025
F8 0.00011 0.00005 -0.00032
F9 -0.00026 0.00004 0.00501
F10 0.00246 0.00894 -0.01678
F11 0.00007 0.00412 -0.00168
F12 0.00038 -0.00337 0.00274
F13 -0.00006 -0.00311 -0.00472
F14 -0.00017 0.00074 0.00100
F15 0.00000 0.00051 0.00236
F16 0.00022 0.00226 0.00192
F17 -0.00017 -0.00189 0.00467
F18 -0.00016 0.00075 0.00017
F19 0.00050 -0.00097 -0.00078
F20 0.00008 0.00004 -0.00073
F21 0.00009 -0.00061 0.00037
F22 0.00018 -0.00035 0.00060
F23 -0.00002 0.00143 -0.00022
F24 0.00015 0.00005 -0.00026
F25 0.00024 -0.00356 0.00136
F26 0.00014 -0.00102 -0.00019
F27 0.00009 0.00098 -0.00012
F28 0.00033 0.00162 0.00052
F29 -0.00025 -0.00045 0.00039
F30 -0.00023 0.00025 -0.00086
F31 0.00012 0.00060 -0.00091
F32 0.00044 0.00409 -0.00281
F33 0.00026 -0.00069 0.00064
F34 -0.00010 -0.00003 0.00044
F35 0.00023 -0.00033 -0.00026
F36 0.00005 -0.00096 -0.00002
K1 0.00083 0.00088 -0.00477
K2 -0.00059 0.00085 0.00016
Ca1 0.00039 0.01183 -0.01501
Ca2 -0.00024 0.00039 -0.00452
Ca3 0.00004 -0.00388 0.00996
Ca4 0.00026 -0.00301 -0.00066
Ca5 0.00015 0.01047 -0.01076
Ca6 0.00011 -0.01008 -0.01339
Ca7 -0.00073 -0.00077 0.00141
Ca8 -0.00001 -0.00119 -0.00163
Ca9 0.00020 0.00079 0.00025
Ca10 -0.00025 0.00149 -0.00088
Ca11 -0.00008 -0.00057 0.00086
Ca12 -0.00004 0.00120 0.00014
Rb1 -0.00006 -0.00019 -0.00074
Rb2 0.00025 0.00171 0.00007
Rb3 -0.00359 -0.01542 0.05220
Rb4 0.00008 0.00119 0.00407
Rb5 -0.00027 -0.00066 0.00029
Rb6 -0.00024 -0.00016 -0.00056
Au1 -0.00053 -0.00430 0.00129
Au2 0.00006 -0.00021 0.00051
Au3 0.00002 0.00045 -0.00178
Au4 0.00003 -0.00075 -0.00059

Rb3 moved by -0.00035 0.00000 0.01500
F1 -0.00137 -0.00490 0.00952
F2 -0.00039 0.00161 -0.00374
F3 0.00015 0.00198 0.01109
F4 -0.00006 -0.00037 -0.00099
F5 -0.00014 -0.00034 -0.00174
F6 0.00004 -0.00140 -0.00510
F7 -0.00025 0.00001 -0.00028
F8 0.00003 0.00083 0.00145
F9 0.00002 0.00140 -0.00364
F10 -0.00298 -0.00523 0.01515
F11 0.00012 -0.00374 0.00158
F12 0.00009 0.00335 -0.00153
F13 -0.00012 0.00471 0.00535
F14 -0.00024 0.00171 0.00091
F15 -0.00041 -0.00165 -0.00374
F16 0.00021 -0.00221 -0.00303
F17 -0.00029 0.00119 -0.00387
F18 -0.00016 -0.00130 0.00112
F19 0.00049 -0.00079 -0.00050
F20 0.00008 0.00002 -0.00104
F21 0.00009 -0.00034 0.00045
F22 0.00015 -0.00021 -0.00187
F23 -0.00011 -0.00054 -0.00091
F24 0.00015 0.00012 -0.00054
F25 0.00025 0.00447 -0.00080
F26 0.00012 -0.00042 0.00119
F27 0.00009 0.00061 -0.00055
F28 0.00033 0.00156 0.00042
F29 -0.00024 0.00052 0.00067
F30 -0.00024 -0.00024 -0.00035
F31 0.00012 0.00085 -0.00045
F32 -0.00003 -0.00162 0.00087
F33 0.00024 -0.00048 0.00082
F34 -0.00010 0.00044 -0.00031
F35 0.00023 -0.00033 -0.00027
F36 0.00005 0.00110 0.00055
K1 0.00042 0.00065 0.00474
K2 -0.00058 0.00068 -0.00006
Ca1 0.00105 -0.01290 0.01239
Ca2 -0.00022 0.00023 0.00542
Ca3 0.00000 0.00186 -0.00842
Ca4 0.00025 0.00133 0.00072
Ca5 0.00001 -0.01129 0.00908
Ca6 -0.00008 0.01202 0.01281
Ca7 -0.00071 -0.00047 0.00114
Ca8 -0.00003 -0.00077 0.00006
Ca9 0.00020 -0.00017 -0.00120
Ca10 -0.00026 -0.00317 0.00078
Ca11 -0.00008 -0.00013 0.00079
Ca12 -0.00005 0.00062 0.00044
Rb1 -0.00005 -0.00037 0.00013
Rb2 0.00027 -0.00109 -0.00010
Rb3 0.00398 0.01424 -0.05119
Rb4 0.00003 -0.00169 -0.00345
Rb5 -0.00025 0.00128 -0.00023
Rb6 -0.00025 -0.00015 -0.00033
Au1 0.00037 0.00220 0.00020
Au2 0.00011 -0.00068 -0.00019
Au3 -0.00019 -0.00134 0.00146
Au4 0.00011 -0.00128 -0.00092

Rb3 moved by 0.00000 -0.01500 0.00000
F1 -0.00270 -0.02179 0.00699
F2 -0.00059 -0.00261 -0.00055
F3 -0.00049 -0.01085 -0.00101
F4 -0.00005 0.00081 0.00038
F5 -0.00013 -0.00036 -0.00098
F6 -0.00018 -0.00375 0.00162
F7 -0.00025 0.00226 -0.00010
F8 -0.00004 0.00423 0.00049
F9 -0.00005 -0.00137 -0.00100
F10 -0.00167 -0.00832 0.00466
F11 0.00008 0.00234 0.00360
F12 0.00020 0.00064 -0.00167
F13 -0.00008 0.00515 -0.00199
F14 -0.00033 0.00278 0.00114
F15 -0.00084 -0.00672 -0.00045
F16 0.00021 -0.00031 0.00055
F17 -0.00021 -0.00895 -0.00231
F18 -0.00018 0.00222 0.00168
F19 0.00045 0.00091 -0.00004
F20 0.00006 0.00149 -0.00080
F21 0.00007 0.00121 0.00049
F22 0.00016 0.00088 -0.00166
F23 -0.00004 0.00141 -0.00043
F24 0.00015 0.00165 -0.00049
F25 0.00024 0.00181 -0.00227
F26 0.00010 0.00246 0.00094
F27 0.00009 0.00214 -0.00052
F28 0.00036 0.00327 0.00068
F29 -0.00024 0.00227 0.00024
F30 -0.00019 0.00183 -0.00019
F31 0.00014 0.00286 -0.00030
F32 -0.00006 0.00018 0.00179
F33 -0.00003 0.00166 0.00117
F34 -0.00009 0.00184 -0.00019
F35 0.00024 0.00178 -0.00022
F36 0.00003 0.00269 -0.00088
K1 0.00063 0.00454 0.00014
K2 -0.00059 -0.00127 -0.00007
Ca1 0.00108 0.00088 0.01248
Ca2 -0.00026 0.00140 0.00104
Ca3 -0.00006 -0.01284 -0.00270
Ca4 0.00026 -0.00353 -0.00219
Ca5 0.00007 0.00207 0.01194
Ca6 0.00001 0.00766 -0.01138
Ca7 -0.00066 -0.00424 0.00094
Ca8 -0.00002 -0.00381 -0.00045
Ca9 0.00020 -0.00401 -0.00080
Ca10 -0.00026 -0.00461 0.00193
Ca11 -0.00009 -0.00333 0.00036
Ca12 -0.00007 -0.00278 0.00053
Rb1 -0.00006 -0.00161 -0.00021
Rb2 0.00026 -0.00157 0.00111
Rb3 0.00473 0.05453 -0.01460
Rb4 0.00007 -0.00948 -0.00137
Rb5 -0.00026 -0.00108 -0.00089
Rb6 -0.00022 -0.00188 -0.00044
Au1 0.00051 0.00416 -0.00126
Au2 0.00031 -0.00346 -0.00060
Au3 -0.00008 -0.00036 -0.00025
Au4 0.00034 -0.00312 -0.00166

Rb3 moved by 0.00000 0.01500 0.00000
F1 0.00243 0.02096 -0.00471
F2 -0.00040 0.00084 0.00182
F3 0.00014 0.01130 0.00209
F4 -0.00006 -0.00066 -0.00091
F5 -0.00013 -0.00106 -0.00003
F6 -0.00001 0.00281 -0.00242
F7 -0.00025 -0.00136 -0.00044
F8 0.00018 -0.00336 0.00065
F9 -0.00019 0.00284 0.00235
F10 0.00103 0.01154 -0.00584
F11 0.00011 -0.00195 -0.00376
F12 0.00027 -0.00061 0.00288
F13 -0.00010 -0.00344 0.00265
F14 -0.00008 -0.00033 0.00078
F15 0.00042 0.00554 -0.00095
F16 0.00022 0.00039 -0.00167
F17 -0.00025 0.00826 0.00285
F18 -0.00014 -0.00279 -0.00040
F19 0.00055 -0.00267 -0.00124
F20 0.00009 -0.00142 -0.00097
F21 0.00012 -0.00216 0.00032
F22 0.00016 -0.00145 0.00036
F23 -0.00009 -0.00054 -0.00070
F24 0.00015 -0.00148 -0.00032
F25 0.00025 -0.00092 0.00279
F26 0.00016 -0.00387 0.00007
F27 0.00009 -0.00055 -0.00014
F28 0.00030 -0.00010 0.00026
F29 -0.00025 -0.00219 0.00082
F30 -0.00028 -0.00182 -0.00102
F31 0.00010 -0.00140 -0.00106
F32 0.00045 0.00224 -0.00367
F33 0.00052 -0.00282 0.00029
F34 -0.00011 -0.00143 0.00031
F35 0.00023 -0.00244 -0.00030
F36 0.00006 -0.00253 0.00138
K1 0.00063 -0.00300 -0.00017
K2 -0.00059 0.00280 0.00018
Ca1 0.00037 -0.00221 -0.01505
Ca2 -0.00020 -0.00081 -0.00014
Ca3 0.00009 0.01098 0.00430
Ca4 0.00025 0.00185 0.00229
Ca5 0.00009 -0.00271 -0.01352
Ca6 0.00002 -0.00594 0.01074
Ca7 -0.00078 0.00300 0.00160
Ca8 -0.00002 0.00186 -0.00110
Ca9 0.00020 0.00460 -0.00017
Ca10 -0.00025 0.00293 -0.00199
Ca11 -0.00007 0.00263 0.00129
Ca12 -0.00002 0.00460 0.00007
Rb1 -0.00006 0.00104 -0.00040
Rb2 0.00027 0.00218 -0.00115
Rb3 -0.00415 -0.05422 0.01486
Rb4 0.00004 0.00878 0.00196
Rb5 -0.00025 0.00171 0.00093
Rb6 -0.00027 0.00157 -0.00045
Au1 -0.00065 -0.00615 0.00274
Au2 -0.00013 0.00258 0.00092
Au3 -0.00009 -0.00050 -0.00007
Au4 -0.00019 0.00108 0.00014

Au1 moved by -0.01500 0.00000 -0.00002
F1 -0.00014 -0.00073 0.00033
F2 -0.00037 -0.00182 0.00039
F3 -0.00019 -0.00010 0.00017
F4 -0.00005 0.00032 -0.00035
F5 -0.00013 -0.00028 -0.00050
F6 -0.00007 -0.00037 -0.00104
F7 -0.00025 0.00072 -0.00030
F8 0.00006 0.00074 0.00066
F9 -0.00014 0.00126 0.00050
F10 -0.00050 0.00137 0.00072
F11 0.00010 0.00025 -0.00011
F12 0.00022 0.00055 0.00083
F13 -0.00010 0.00091 0.00063
F14 -0.00023 0.00153 0.00105
F15 -0.02998 -0.02501 0.00998
F16 0.00021 0.00024 -0.00083
F17 -0.00024 -0.00084 -0.00011
F18 -0.00016 -0.00012 0.00058
F19 0.00049 -0.00065 -0.00059
F20 0.00007 0.00028 -0.00089
F21 0.00009 -0.00025 0.00036
F22 0.00017 -0.00043 -0.00080
F23 0.00000 -0.00025 -0.00001
F24 0.00015 0.00026 -0.00041
F25 0.00025 0.00004 -0.00009
F26 0.00004 -0.00017 0.00019
F27 0.00009 0.00098 -0.00015
F28 0.00034 0.00188 0.00057
F29 -0.00025 0.00025 0.00032
F30 -0.00022 0.00052 -0.00056
F31 0.00012 0.00110 -0.00069
F32 -0.02879 -0.02376 0.01249
F33 0.00020 -0.00021 0.00080
F34 -0.00010 0.00029 0.00006
F35 0.00023 -0.00004 -0.00028
F36 0.00005 0.00022 -0.00019
K1 -0.00030 0.00145 0.00102
K2 -0.00059 0.00046 0.00006
Ca1 0.00027 -0.00220 -0.00283
Ca2 -0.00022 -0.00068 0.00093
Ca3 0.00002 -0.00113 0.00063
Ca4 0.00026 -0.00124 0.00023
Ca5 0.00009 0.00054 0.00008
Ca6 0.00001 0.00107 0.00039
Ca7 -0.00072 -0.00136 0.00112
Ca8 -0.00002 -0.00111 -0.00098
Ca9 0.00020 -0.00043 -0.00012
Ca10 -0.00026 -0.00078 0.00050
Ca11 -0.00008 -0.00078 0.00084
Ca12 -0.00005 0.00048 0.00040
Rb1 -0.00006 -0.00060 -0.00029
Rb2 0.00027 -0.00004 -0.00016
Rb3 0.00014 0.00044 0.00000
Rb4 -0.00032 0.00013 0.00101
Rb5 -0.00067 -0.00032 -0.00072
Rb6 -0.00024 -0.00042 -0.00048
Au1 0.06213 0.04916 -0.02297
Au2 0.00011 -0.00077 0.00008
Au3 -0.00113 0.00084 -0.00060
Au4 0.00012 -0.00139 -0.00093

Au1 moved by 0.01500 0.00000 0.00002
F1 -0.00002 0.00081 0.00144
F2 -0.00063 -0.00002 0.00095
F3 -0.00017 0.00027 0.00056
F4 -0.00005 -0.00017 -0.00017
F5 -0.00013 -0.00113 -0.00051
F6 -0.00012 -0.00059 0.00021
F7 -0.00025 0.00019 -0.00024
F8 0.00008 0.00014 0.00048
F9 -0.00007 0.00023 0.00084
F10 -0.00017 0.00176 -0.00163
F11 0.00010 0.00013 -0.00001
F12 0.00025 -0.00054 0.00039
F13 -0.00008 0.00067 0.00005
F14 -0.00018 0.00092 0.00087
F15 0.02917 0.02396 -0.01138
F16 0.00022 -0.00017 -0.00030
F17 -0.00023 0.00017 0.00064
F18 -0.00016 -0.00044 0.00071
F19 0.00050 -0.00111 -0.00069
F20 0.00008 -0.00021 -0.00087
F21 0.00009 -0.00070 0.00046
F22 0.00016 -0.00011 -0.00046
F23 -0.00013 0.00122 -0.00115
F24 0.00015 -0.00007 -0.00039
F25 0.00024 0.00086 0.00065
F26 0.00022 -0.00127 0.00083
F27 0.00009 0.00061 -0.00053
F28 0.00032 0.00129 0.00036
F29 -0.00024 -0.00017 0.00075
F30 -0.00024 -0.00053 -0.00066
F31 0.00012 0.00036 -0.00067
F32 0.02965 0.02613 -0.01431
F33 0.00029 -0.00095 0.00066
F34 -0.00010 0.00013 0.00007
F35 0.00023 -0.00062 -0.00025
F36 0.00005 -0.00008 0.00072
K1 0.00155 0.00015 -0.00106
K2 -0.00059 0.00106 0.00004
Ca1 0.00115 0.00094 0.00023
Ca2 -0.00024 0.00126 -0.00001
Ca3 0.00002 -0.00082 0.00092
Ca4 0.00025 -0.00044 -0.00014
Ca5 0.00007 -0.00122 -0.00177
Ca6 0.00002 0.00074 -0.00102
Ca7 -0.00073 0.00012 0.00143
Ca8 -0.00002 -0.00088 -0.00058
Ca9 0.00020 0.00105 -0.00086
Ca10 -0.00026 -0.00091 -0.00062
Ca11 -0.00008 0.00007 0.00081
Ca12 -0.00004 0.00132 0.00018
Rb1 -0.00006 0.00003 -0.00033
Rb2 0.00026 0.00066 0.00012
Rb3 0.00034 -0.00072 0.00090
Rb4 0.00042 -0.00072 -0.00042
Rb5 0.00016 0.00094 0.00082
Rb6 -0.00025 0.00011 -0.00040
Au1 -0.06232 -0.05127 0.02436
Au2 0.00006 -0.00012 0.00024
Au3 0.00095 -0.00171 0.00029
Au4 0.00002 -0.00064 -0.00059

Au1 moved by 0.00035 0.00000 -0.01500
F1 -0.00004 0.00305 0.00239
F2 -0.00008 0.00509 -0.00249
F3 -0.00019 0.00039 0.00056
F4 -0.00006 -0.00071 -0.00002
F5 -0.00013 -0.00206 -0.00050
F6 -0.00018 -0.00070 0.00110
F7 -0.00025 -0.00045 -0.00018
F8 0.00011 -0.00066 0.00029
F9 -0.00032 -0.00167 0.00211
F10 -0.00011 0.00194 -0.00370
F11 0.00010 -0.00011 -0.00004
F12 0.00027 -0.00165 0.00022
F13 -0.00008 0.00017 -0.00063
F14 -0.00012 0.00020 0.00066
F15 0.01250 0.08305 -0.06351
F16 0.00022 -0.00060 0.00018
F17 -0.00021 0.00131 0.00108
F18 -0.00015 -0.00090 0.00079
F19 0.00052 -0.00166 -0.00081
F20 0.00009 -0.00080 -0.00087
F21 0.00010 -0.00120 0.00059
F22 0.00021 0.00087 0.00027
F23 -0.00016 -0.00058 -0.00276
F24 0.00015 -0.00044 -0.00042
F25 0.00024 0.00177 0.00156
F26 0.00015 -0.00250 0.00183
F27 0.00010 0.00004 -0.00117
F28 0.00031 0.00053 0.00009
F29 -0.00024 -0.00056 0.00134
F30 -0.00028 -0.00197 -0.00063
F31 0.00011 -0.00052 -0.00055
F32 0.01259 0.07517 -0.06445
F33 0.00040 -0.00185 0.00050
F34 -0.00010 0.00011 -0.00004
F35 0.00023 -0.00128 -0.00023
F36 0.00006 -0.00034 0.00190
K1 0.00071 0.00094 -0.00612
K2 -0.00058 0.00178 0.00000
Ca1 0.00147 0.00413 0.00341
Ca2 -0.00024 0.00287 -0.00090
Ca3 0.00002 -0.00007 0.00131
Ca4 0.00025 0.00053 -0.00042
Ca5 0.00007 -0.00308 -0.00314
Ca6 0.00002 0.00044 -0.00178
Ca7 -0.00074 0.00208 0.00176
Ca8 -0.00002 -0.00073 0.00045
Ca9 0.00019 0.00266 -0.00198
Ca10 -0.00026 -0.00131 -0.00214
Ca11 -0.00008 0.00108 0.00081
Ca12 -0.00003 0.00221 -0.00007
Rb1 -0.00006 0.00075 -0.00037
Rb2 0.00025 0.00150 0.00036
Rb3 0.00004 -0.00217 0.00102
Rb4 -0.00032 -0.00098 -0.00523
Rb5 -0.00027 0.00297 0.00262
Rb6 -0.00026 0.00074 -0.00028
Au1 -0.02533 -0.16389 0.13174
Au2 0.00000 0.00070 0.00044
Au3 -0.00055 -0.00394 0.00423
Au4 -0.00010 0.00025 -0.00020

Au1 moved by -0.00035 0.00000 0.01500
F1 -0.00011 -0.00297 -0.00058
F2 -0.00092 -0.00689 0.00371
F3 -0.00017 -0.00022 0.00017
F4 -0.00005 0.00087 -0.00050
F5 -0.00013 0.00065 -0.00051
F6 0.00000 -0.00026 -0.00193
F7 -0.00025 0.00136 -0.00036
F8 0.00003 0.00154 0.00085
F9 0.00010 0.00318 -0.00077
F10 -0.00055 0.00116 0.00277
F11 0.00009 0.00050 -0.00009
F12 0.00020 0.00166 0.00101
F13 -0.00010 0.00141 0.00130
F14 -0.00029 0.00226 0.00125
F15 -0.01235 -0.08059 0.06204
F16 0.00021 0.00067 -0.00130
F17 -0.00025 -0.00199 -0.00055
F18 -0.00017 0.00034 0.00050
F19 0.00048 -0.00010 -0.00046
F20 0.00007 0.00087 -0.00089
F21 0.00008 0.00026 0.00023
F22 0.00012 -0.00138 -0.00151
F23 0.00003 0.00151 0.00159
F24 0.00015 0.00063 -0.00038
F25 0.00025 -0.00088 -0.00098
F26 0.00012 0.00105 -0.00082
F27 0.00008 0.00156 0.00048
F28 0.00035 0.00265 0.00085
F29 -0.00025 0.00063 -0.00026
F30 -0.00019 0.00197 -0.00059
F31 0.00013 0.00198 -0.00082
F32 -0.01280 -0.07677 0.06356
F33 0.00009 0.00069 0.00096
F34 -0.00009 0.00032 0.00017
F35 0.00023 0.00063 -0.00030
F36 0.00004 0.00048 -0.00135
K1 0.00053 0.00069 0.00609
K2 -0.00060 -0.00026 0.00011
Ca1 -0.00004 -0.00540 -0.00605
Ca2 -0.00021 -0.00230 0.00182
Ca3 0.00001 -0.00188 0.00025
Ca4 0.00026 -0.00222 0.00050
Ca5 0.00009 0.00242 0.00142
Ca6 0.00001 0.00136 0.00115
Ca7 -0.00070 -0.00333 0.00080
Ca8 -0.00002 -0.00128 -0.00201
Ca9 0.00021 -0.00204 0.00100
Ca10 -0.00025 -0.00038 0.00199
Ca11 -0.00008 -0.00180 0.00084
Ca12 -0.00006 -0.00042 0.00065
Rb1 -0.00006 -0.00132 -0.00025
Rb2 0.00027 -0.00089 -0.00040
Rb3 0.00046 0.00186 -0.00008
Rb4 0.00043 0.00040 0.00583
Rb5 -0.00025 -0.00234 -0.00250
Rb6 -0.00023 -0.00106 -0.00061
Au1 0.02522 0.16241 -0.13101
Au2 0.00017 -0.00159 -0.00012
Au3 0.00036 0.00285 -0.00468
Au4 0.00024 -0.00229 -0.00132

Au1 moved by 0.00000 -0.01500 0.00000
F1 -0.00017 -0.00621 -0.00165
F2 -0.00067 -0.00710 -0.00089
F3 -0.00019 -0.00099 0.00007
F4 -0.00005 0.00182 -0.00081
F5 -0.00013 0.00228 -0.00062
F6 0.00006 -0.00026 -0.00383
F7 -0.00025 0.00250 -0.00045
F8 -0.00002 0.00304 0.00125
F9 0.00039 0.00594 -0.00247
F10 -0.00097 0.00117 0.00690
F11 0.00010 0.00072 0.00011
F12 0.00013 0.00398 0.00100
F13 -0.00011 0.00268 0.00284
F14 -0.00040 0.00356 0.00158
F15 -0.02301 -0.17931 0.06801
F16 0.00019 0.00129 -0.00226
F17 -0.00026 -0.00440 -0.00145
F18 -0.00018 0.00113 0.00040
F19 0.00045 0.00093 -0.00019
F20 0.00005 0.00195 -0.00092
F21 0.00007 0.00124 0.00019
F22 0.00014 -0.00047 -0.00092
F23 -0.00042 -0.00452 0.00324
F24 0.00015 0.00156 -0.00037
F25 0.00026 -0.00275 -0.00155
F26 0.00012 0.00280 -0.00178
F27 0.00007 0.00253 0.00085
F28 0.00038 0.00388 0.00114
F29 -0.00025 0.00163 -0.00074
F30 -0.00015 0.00383 -0.00054
F31 0.00013 0.00339 -0.00081
F32 -0.02607 -0.18442 0.08688
F33 -0.00010 0.00223 0.00126
F34 -0.00009 0.00113 0.00024
F35 0.00024 0.00193 -0.00032
F36 0.00003 0.00097 -0.00236
K1 0.00027 0.00481 0.00981
K2 -0.00060 -0.00153 0.00009
Ca1 -0.00041 -0.01319 -0.00838
Ca2 -0.00019 -0.00532 0.00373
Ca3 0.00001 -0.00315 -0.00116
Ca4 0.00026 -0.00385 0.00100
Ca5 0.00010 0.00677 0.00302
Ca6 -0.00001 0.00251 0.00300
Ca7 -0.00067 -0.00623 0.00048
Ca8 -0.00002 -0.00282 -0.00231
Ca9 0.00021 -0.00466 0.00187
Ca10 -0.00025 -0.00057 0.00263
Ca11 -0.00009 -0.00369 0.00080
Ca12 -0.00007 -0.00251 0.00081
Rb1 -0.00006 -0.00262 -0.00013
Rb2 0.00028 -0.00248 -0.00081
Rb3 0.00017 0.00500 -0.00281
Rb4 0.00033 0.00196 0.00848
Rb5 -0.00026 -0.00706 -0.00410
Rb6 -0.00022 -0.00225 -0.00071
Au1 0.05034 0.37150 -0.16164
Au2 0.00028 -0.00311 -0.00051
Au3 0.00064 0.00663 -0.00222
Au4 0.00045 -0.00387 -0.00202

Au1 moved by 0.00000 0.01500 0.00000
F1 0.00002 0.00628 0.00339
F2 -0.00032 0.00543 0.00214
F3 -0.00017 0.00117 0.00067
F4 -0.00006 -0.00168 0.00029
F5 -0.00013 -0.00372 -0.00039
F6 -0.00025 -0.00069 0.00302
F7 -0.00025 -0.00161 -0.00009
F8 0.00016 -0.00217 -0.00011
F9 -0.00062 -0.00449 0.00383
F10 0.00031 0.00216 -0.00784
F11 0.00009 -0.00034 -0.00023
F12 0.00034 -0.00399 0.00021
F13 -0.00007 -0.00110 -0.00218
F14 0.00000 -0.00112 0.00033
F15 0.02509 0.19114 -0.07675
F16 0.00024 -0.00123 0.00115
F17 -0.00020 0.00375 0.00198
F18 -0.00014 -0.00169 0.00089
F19 0.00054 -0.00269 -0.00109
F20 0.00010 -0.00189 -0.00085
F21 0.00011 -0.00219 0.00062
F22 0.00018 -0.00012 -0.00039
F23 0.00028 0.00528 -0.00433
F24 0.00015 -0.00139 -0.00043
F25 0.00023 0.00366 0.00207
F26 0.00014 -0.00422 0.00279
F27 0.00011 -0.00096 -0.00151
F28 0.00028 -0.00071 -0.00020
F29 -0.00024 -0.00156 0.00179
F30 -0.00032 -0.00382 -0.00067
F31 0.00011 -0.00193 -0.00055
F32 0.02411 0.17504 -0.08084
F33 0.00060 -0.00340 0.00020
F34 -0.00010 -0.00073 -0.00012
F35 0.00023 -0.00260 -0.00021
F36 0.00007 -0.00082 0.00286
K1 0.00098 -0.00329 -0.00990
K2 -0.00058 0.00306 0.00002
Ca1 0.00187 0.01203 0.00588
Ca2 -0.00026 0.00593 -0.00284
Ca3 0.00003 0.00119 0.00272
Ca4 0.00025 0.00218 -0.00092
Ca5 0.00006 -0.00750 -0.00464
Ca6 0.00004 -0.00073 -0.00366
Ca7 -0.00077 0.00499 0.00205
Ca8 -0.00002 0.00089 0.00075
Ca9 0.00019 0.00526 -0.00283
Ca10 -0.00026 -0.00110 -0.00267
Ca11 -0.00007 0.00300 0.00085
Ca12 -0.00002 0.00434 -0.00021
Rb1 -0.00006 0.00206 -0.00048
Rb2 0.00024 0.00311 0.00078
Rb3 0.00032 -0.00531 0.00370
Rb4 -0.00022 -0.00254 -0.00783
Rb5 -0.00025 0.00763 0.00412
Rb6 -0.00027 0.00195 -0.00018
Au1 -0.05065 -0.37477 0.16275
Au2 -0.00011 0.00223 0.00083
Au3 -0.00081 -0.00754 0.00171
Au4 -0.00030 0.00184 0.00051

Au2 moved by -0.01500 0.00000 -0.00002
F1 -0.00008 -0.00014 0.00090
F2 -0.00050 -0.00100 0.00068
F3 -0.00019 -0.00015 0.00050
F4 -0.00006 0.00035 -0.00021
F5 -0.00012 -0.00057 -0.00072
F6 -0.00010 -0.00054 -0.00035
F7 -0.00016 0.00115 -0.00056
F8 -0.02230 0.01346 0.00567
F9 -0.00012 0.00066 0.00058
F10 -0.00033 0.00137 -0.00050
F11 0.00011 0.00014 0.00028
F12 0.00025 -0.00016 0.00038
F13 -0.00052 0.00047 0.00027
F14 -0.00010 0.00190 0.00110
F15 -0.00023 -0.00078 -0.00069
F16 0.00021 0.00010 -0.00052
F17 -0.00023 -0.00050 0.00029
F18 0.00002 0.00038 0.00099
F19 -0.02175 0.01174 0.00539
F20 0.00006 0.00017 -0.00127
F21 0.00011 -0.00082 0.00030
F22 0.00016 -0.00044 -0.00067
F23 -0.00007 0.00023 -0.00055
F24 0.00015 -0.00003 -0.00053
F25 0.00025 0.00027 0.00026
F26 0.00013 -0.00091 0.00055
F27 0.00009 0.00069 -0.00033
F28 0.00032 0.00154 0.00048
F29 -0.00024 -0.00019 0.00053
F30 -0.00024 -0.00014 -0.00056
F31 0.00010 0.00050 -0.00058
F32 0.00019 0.00106 -0.00091
F33 0.00033 -0.00030 0.00106
F34 -0.00010 0.00003 0.00001
F35 -0.00004 -0.00042 -0.00044
F36 0.00005 -0.00008 0.00026
K1 0.00063 0.00090 -0.00001
K2 -0.00114 0.00090 -0.00026
Ca1 0.00073 -0.00022 -0.00100
Ca2 -0.00023 0.00021 0.00063
Ca3 0.00005 0.00007 -0.00013
Ca4 0.00008 -0.00157 -0.00040
Ca5 0.00008 -0.00007 -0.00086
Ca6 0.00001 0.00111 -0.00053
Ca7 -0.00072 -0.00043 0.00115
Ca8 -0.00002 -0.00069 -0.00070
Ca9 0.00020 0.00069 -0.00055
Ca10 -0.00026 -0.00051 0.00000
Ca11 0.00032 -0.00083 0.00209
Ca12 -0.00003 0.00134 0.00053
Rb1 -0.00006 -0.00065 -0.00015
Rb2 -0.00076 -0.00026 0.00023
Rb3 0.00025 0.00007 0.00042
Rb4 0.00005 -0.00010 0.00030
Rb5 -0.00026 0.00047 -0.00001
Rb6 -0.00025 -0.00015 -0.00036
Au1 -0.00005 -0.00082 0.00067
Au2 0.04730 -0.02655 -0.01079
Au3 -0.00007 -0.00024 -0.00020
Au4 -0.00096 -0.00175 -0.00120

Au2 moved by 0.01500 0.00000 0.00002
F1 -0.00008 0.00020 0.00086
F2 -0.00049 -0.00075 0.00061
F3 -0.00017 0.00031 0.00024
F4 -0.00005 -0.00019 -0.00031
F5 -0.00014 -0.00083 -0.00030
F6 -0.00009 -0.00041 -0.00046
F7 -0.00034 -0.00026 0.00001
F8 0.02220 -0.01247 -0.00444
F9 -0.00012 0.00079 0.00077
F10 -0.00033 0.00179 -0.00044
F11 0.00009 0.00025 -0.00037
F12 0.00022 0.00016 0.00081
F13 0.00034 0.00110 0.00040
F14 -0.00032 0.00065 0.00087
F15 -0.00019 -0.00040 -0.00071
F16 0.00022 -0.00003 -0.00059
F17 -0.00023 -0.00016 0.00024
F18 -0.00035 -0.00079 0.00025
F19 0.02300 -0.01363 -0.00661
F20 0.00009 -0.00011 -0.00045
F21 0.00007 -0.00011 0.00051
F22 0.00016 -0.00013 -0.00061
F23 -0.00006 0.00063 -0.00058
F24 0.00015 0.00020 -0.00026
F25 0.00025 0.00063 0.00028
F26 0.00013 -0.00053 0.00046
F27 0.00009 0.00089 -0.00033
F28 0.00034 0.00160 0.00046
F29 -0.00024 0.00026 0.00053
F30 -0.00023 0.00012 -0.00066
F31 0.00014 0.00094 -0.00081
F32 0.00021 0.00137 -0.00100
F33 0.00018 -0.00096 0.00036
F34 -0.00010 0.00037 0.00012
F35 0.00050 -0.00023 -0.00006
F36 0.00005 0.00023 0.00026
K1 0.00063 0.00064 -0.00002
K2 -0.00005 0.00065 0.00044
Ca1 0.00071 -0.00100 -0.00151
Ca2 -0.00023 0.00038 0.00028
Ca3 -0.00001 -0.00195 0.00159
Ca4 0.00044 -0.00015 0.00047
Ca5 0.00008 -0.00062 -0.00079
Ca6 0.00002 0.00069 -0.00013
Ca7 -0.00073 -0.00076 0.00140
Ca8 -0.00002 -0.00125 -0.00087
Ca9 0.00020 -0.00007 -0.00040
Ca10 -0.00026 -0.00117 -0.00008
Ca11 -0.00049 0.00017 -0.00056
Ca12 -0.00006 0.00046 0.00004
Rb1 -0.00005 0.00007 -0.00048
Rb2 0.00128 0.00080 -0.00026
Rb3 0.00024 -0.00036 0.00047
Rb4 0.00005 -0.00046 0.00031
Rb5 -0.00026 0.00016 0.00006
Rb6 -0.00024 -0.00014 -0.00056
Au1 -0.00010 -0.00120 0.00084
Au2 -0.04711 0.02555 0.01104
Au3 -0.00010 -0.00064 -0.00013
Au4 0.00111 -0.00031 -0.00026

Au2 moved by 0.00035 0.00000 -0.01500
F1 -0.00007 0.00056 0.00074
F2 -0.00049 -0.00057 0.00061
F3 -0.00019 0.00054 -0.00050
F4 -0.00005 -0.00085 0.00190
F5 -0.00017 -0.00067 0.00173
F6 -0.00009 -0.00054 -0.00031
F7 -0.00041 -0.00125 0.00167
F8 0.00650 -0.06747 -0.04821
F9 -0.00012 0.00099 0.00154
F10 -0.00035 0.00259 -0.00053
F11 0.00008 -0.00159 -0.00217
F12 0.00019 0.00140 0.00178
F13 -0.00014 0.00325 -0.00035
F14 0.00027 -0.00178 -0.00046
F15 -0.00013 0.00013 -0.00065
F16 0.00024 -0.00109 0.00030
F17 -0.00023 -0.00003 0.00016
F18 -0.00026 0.00219 -0.00469
F19 0.00717 -0.06911 -0.05394
F20 0.00008 -0.00018 0.00247
F21 0.00015 0.00136 0.00071
F22 0.00017 0.00023 -0.00047
F23 -0.00005 0.00101 -0.00054
F24 0.00015 0.00067 0.00063
F25 0.00025 0.00099 0.00029
F26 0.00013 -0.00012 0.00023
F27 0.00009 0.00085 -0.00002
F28 0.00030 0.00083 0.00089
F29 -0.00024 0.00106 0.00036
F30 -0.00024 0.00007 -0.00096
F31 0.00029 0.00142 -0.00176
F32 0.00024 0.00170 -0.00112
F33 0.00036 -0.00145 -0.00180
F34 -0.00009 0.00093 0.00050
F35 0.00024 0.00163 0.00173
F36 0.00005 0.00062 0.00021
K1 0.00064 0.00041 -0.00022
K2 -0.00070 -0.00107 0.00386
Ca1 0.00072 -0.00279 -0.00239
Ca2 -0.00023 0.00068 -0.00209
Ca3 -0.00016 -0.00239 0.00978
Ca4 0.00026 0.00337 -0.00330
Ca5 0.00008 -0.00105 -0.00071
Ca6 0.00001 0.00141 0.00020
Ca7 -0.00079 0.00025 0.00193
Ca8 -0.00002 -0.00183 -0.00159
Ca9 0.00020 -0.00104 0.00035
Ca10 -0.00026 -0.00204 -0.00021
Ca11 -0.00042 -0.00219 -0.01050
Ca12 -0.00005 -0.00178 -0.00098
Rb1 -0.00009 0.00054 -0.00296
Rb2 0.00002 -0.00226 -0.00651
Rb3 0.00023 -0.00091 0.00079
Rb4 0.00005 -0.00085 0.00038
Rb5 -0.00026 -0.00007 0.00013
Rb6 -0.00025 -0.00006 -0.00210
Au1 -0.00015 -0.00168 0.00103
Au2 -0.01200 0.13695 0.11156
Au3 -0.00013 -0.00099 -0.00011
Au4 -0.00036 0.00103 0.00367

Au2 moved by -0.00035 0.00000 0.01500
F1 -0.00008 -0.00050 0.00102
F2 -0.00050 -0.00119 0.00067
F3 -0.00017 -0.00037 0.00125
F4 -0.00006 0.00099 -0.00243
F5 -0.00009 -0.00074 -0.00276
F6 -0.00009 -0.00041 -0.00050
F7 -0.00008 0.00210 -0.00207
F8 -0.00616 0.06544 0.04964
F9 -0.00012 0.00046 -0.00020
F10 -0.00032 0.00056 -0.00041
F11 0.00011 0.00201 0.00209
F12 0.00028 -0.00141 -0.00060
F13 -0.00004 -0.00172 0.00103
F14 -0.00069 0.00437 0.00236
F15 -0.00030 -0.00131 -0.00075
F16 0.00019 0.00117 -0.00142
F17 -0.00023 -0.00063 0.00037
F18 -0.00005 -0.00292 0.00601
F19 -0.00647 0.07117 0.05359
F20 0.00007 0.00025 -0.00414
F21 0.00004 -0.00227 0.00010
F22 0.00016 -0.00080 -0.00081
F23 -0.00008 -0.00014 -0.00058
F24 0.00015 -0.00049 -0.00140
F25 0.00024 -0.00010 0.00025
F26 0.00013 -0.00131 0.00077
F27 0.00009 0.00071 -0.00063
F28 0.00036 0.00229 0.00007
F29 -0.00024 -0.00098 0.00069
F30 -0.00023 -0.00010 -0.00026
F31 -0.00004 0.00003 0.00036
F32 0.00016 0.00073 -0.00079
F33 0.00015 0.00017 0.00318
F34 -0.00010 -0.00052 -0.00036
F35 0.00022 -0.00224 -0.00220
F36 0.00005 -0.00047 0.00030
K1 0.00062 0.00112 0.00019
K2 -0.00049 0.00254 -0.00362
Ca1 0.00073 0.00159 -0.00011
Ca2 -0.00022 -0.00010 0.00302
Ca3 0.00020 0.00050 -0.00843
Ca4 0.00025 -0.00503 0.00343
Ca5 0.00008 0.00036 -0.00095
Ca6 0.00002 0.00037 -0.00085
Ca7 -0.00065 -0.00140 0.00062
Ca8 -0.00002 -0.00011 0.00001
Ca9 0.00020 0.00165 -0.00127
Ca10 -0.00025 0.00036 0.00013
Ca11 0.00026 0.00152 0.01196
Ca12 -0.00004 0.00355 0.00155
Rb1 -0.00002 -0.00113 0.00230
Rb2 0.00049 0.00275 0.00652
Rb3 0.00026 0.00062 0.00009
Rb4 0.00005 0.00029 0.00023
Rb5 -0.00025 0.00070 -0.00008
Rb6 -0.00024 -0.00024 0.00115
Au1 0.00001 -0.00034 0.00048
Au2 0.01228 -0.13862 -0.11238
Au3 -0.00005 0.00012 -0.00022
Au4 0.00050 -0.00294 -0.00524

Au2 moved by 0.00000 -0.01500 0.00000
F1 -0.00005 0.00239 0.00070
F2 -0.00045 0.00091 0.00010
F3 -0.00019 0.00325 -0.00110
F4 -0.00007 -0.00365 -0.00222
F5 -0.00021 -0.00258 0.00178
F6 -0.00006 0.00067 -0.00125
F7 -0.00041 -0.00974 0.00186
F8 0.01425 -0.18946 -0.06305
F9 -0.00013 0.00163 0.00167
F10 -0.00036 0.00434 0.00007
F11 0.00009 0.00216 -0.00421
F12 0.00017 0.00172 0.00306
F13 -0.00015 0.00629 0.00216
F14 0.00037 -0.00639 0.00006
F15 0.00010 0.00198 -0.00089
F16 0.00021 -0.00035 -0.00157
F17 -0.00024 0.00223 -0.00005
F18 0.00031 -0.01153 -0.00045
F19 0.01374 -0.16360 -0.06945
F20 0.00009 -0.00237 0.00346
F21 0.00007 0.00359 0.00193
F22 0.00018 0.00184 -0.00027
F23 0.00002 0.00327 -0.00079
F24 0.00015 0.00174 0.00125
F25 0.00025 0.00299 0.00036
F26 0.00012 0.00196 -0.00002
F27 0.00009 0.00229 -0.00048
F28 0.00038 0.00241 0.00013
F29 -0.00023 0.00309 0.00059
F30 -0.00020 0.00196 -0.00118
F31 0.00042 0.00398 -0.00201
F32 0.00038 0.00338 -0.00154
F33 0.00082 -0.00395 -0.00334
F34 -0.00009 0.00251 0.00076
F35 0.00006 0.00159 0.00453
F36 0.00004 0.00223 0.00029
K1 0.00063 -0.00108 0.00006
K2 -0.00098 -0.00768 0.00439
Ca1 0.00066 -0.00542 -0.00475
Ca2 -0.00020 0.00127 -0.00089
Ca3 -0.00008 -0.01768 0.00901
Ca4 0.00028 0.00762 0.00844
Ca5 0.00009 -0.00425 -0.00035
Ca6 0.00003 -0.00273 0.00252
Ca7 -0.00075 -0.00341 0.00302
Ca8 -0.00001 -0.00498 -0.00173
Ca9 0.00019 -0.00495 0.00021
Ca10 -0.00026 -0.00542 -0.00057
Ca11 -0.00071 0.00777 -0.01833
Ca12 -0.00006 -0.00502 -0.00272
Rb1 -0.00005 0.00494 -0.00132
Rb2 0.00011 0.00392 -0.00976
Rb3 0.00020 -0.00318 0.00068
Rb4 0.00005 -0.00281 0.00030
Rb5 -0.00027 -0.00192 0.00047
Rb6 -0.00023 -0.00009 -0.00133
Au1 -0.00040 -0.00369 0.00190
Au2 -0.02627 0.37314 0.13696
Au3 -0.00029 -0.00325 0.00039
Au4 -0.00121 0.00611 0.00248

Au2 moved by 0.00000 0.01500 0.00000
F1 -0.00010 -0.00232 0.00106
F2 -0.00055 -0.00266 0.00118
F3 -0.00018 -0.00306 0.00183
F4 -0.00004 0.00380 0.00169
F5 -0.00005 0.00114 -0.00279
F6 -0.00013 -0.00162 0.00043
F7 -0.00009 0.01065 -0.00241
F8 -0.01277 0.17668 0.05773
F9 -0.00011 -0.00017 -0.00031
F10 -0.00030 -0.00116 -0.00100
F11 0.00010 -0.00178 0.00406
F12 0.00030 -0.00172 -0.00184
F13 -0.00003 -0.00468 -0.00148
F14 -0.00077 0.00877 0.00182
F15 -0.00052 -0.00314 -0.00050
F16 0.00022 0.00041 0.00045
F17 -0.00022 -0.00288 0.00057
F18 -0.00061 0.01050 0.00227
F19 -0.01393 0.17293 0.07547
F20 0.00006 0.00244 -0.00527
F21 0.00012 -0.00455 -0.00112
F22 0.00014 -0.00240 -0.00101
F23 -0.00015 -0.00238 -0.00034
F24 0.00015 -0.00156 -0.00206
F25 0.00024 -0.00209 0.00018
F26 0.00014 -0.00338 0.00104
F27 0.00009 -0.00069 -0.00019
F28 0.00028 0.00079 0.00080
F29 -0.00025 -0.00302 0.00047
F30 -0.00027 -0.00195 -0.00003
F31 -0.00019 -0.00253 0.00067
F32 0.00002 -0.00093 -0.00038
F33 -0.00034 0.00289 0.00486
F34 -0.00011 -0.00210 -0.00064
F35 0.00040 -0.00227 -0.00508
F36 0.00006 -0.00208 0.00022
K1 0.00063 0.00261 -0.00008
K2 -0.00019 0.00929 -0.00433
Ca1 0.00079 0.00417 0.00220
Ca2 -0.00025 -0.00066 0.00178
Ca3 0.00012 0.01556 -0.00742
Ca4 0.00023 -0.00929 -0.00835
Ca5 0.00007 0.00354 -0.00130
Ca6 0.00000 0.00452 -0.00315
Ca7 -0.00069 0.00213 -0.00049
Ca8 -0.00003 0.00302 0.00018
Ca9 0.00020 0.00555 -0.00119
Ca10 -0.00025 0.00373 0.00049
Ca11 0.00055 -0.00847 0.02010
Ca12 -0.00003 0.00685 0.00333
Rb1 -0.00006 -0.00548 0.00073
Rb2 0.00041 -0.00328 0.00966
Rb3 0.00028 0.00287 0.00021
Rb4 0.00005 0.00224 0.00030
Rb5 -0.00024 0.00254 -0.00042
Rb6 -0.00026 -0.00023 0.00047
Au1 0.00025 0.00165 -0.00039
Au2 0.02626 -0.37104 -0.13779
Au3 0.00011 0.00236 -0.00071
Au4 0.00136 -0.00807 -0.00425
```

### The modes' shifts

Each relaxed mode's eigenvector was applied to the two cells' dynamical matrices, which gives its frequency in each to first order and keeps the modes paired. The bulk modulus from the two cells is 1.2776/0.02400 = 53.2 GPa. For the highest mode the slope is (542.35 − 537.48)/1.2776 = 3.81 cm⁻¹ per GPa, and its Grüneisen parameter, the modulus times the slope over the frequency, is 53.2 × 3.81/539.9 = 0.38. An error bar is half the difference between the slopes from squeezing and from stretching, so it holds both the noise and the curvature.

| cm⁻¹ | Symmetry | Squeezed | Stretched | Slope (cm⁻¹ per GPa) | Grüneisen parameter | Kinetic energy and motion |
| --- | --- | --- | --- | --- | --- | --- |
| 16.97 | A | 17.33 | 16.57 | 0.59 ± 0.05 | 1.86 | Au 65%, F 17%; shifts AuF₂ groups |
| 24.36 | B | 24.13 | 24.43 | -0.24 ± 0.12 | -0.52 | Au 42%, F 28% |
| 26.59 | A | 26.57 | 26.67 | -0.07 ± 0.06 | -0.15 | Au 27%, Rb 27%, F 26% |
| 29.07 | A | 29.54 | 28.58 | 0.76 ± 0.05 | 1.38 | Au 43%, F 25% |
| 31.75 | A | 31.90 | 31.63 | 0.21 ± 0.02 | 0.36 | F 35%, Rb 28%, Ca 22% |
| 37.68 | B | 37.71 | 37.66 | 0.03 ± 0.01 | 0.05 | Au 50%, Rb 25%, F 18% |
| 37.81 | A | 37.95 | 37.73 | 0.17 ± 0.04 | 0.24 | Au 41%, F 25%, Rb 20% |
| 40.94 | B | 43.08 | 38.87 | 3.30 ± 0.05 | 4.29 | Au 60%, Rb 19%, F 15%; shifts AuF₂ groups |
| 41.95 | A | 42.89 | 41.10 | 1.40 ± 0.03 | 1.78 | Au 42%, F 27%, Rb 18% |
| 44.80 | A | 45.51 | 44.12 | 1.09 ± 0.01 | 1.29 | Au 56%, Rb 23%; shifts AuF₂ groups |
| 46.03 | B | 46.98 | 45.16 | 1.42 ± 0.02 | 1.64 | Au 51%, F 21%, Rb 15% |
| 47.33 | B | 48.49 | 46.26 | 1.74 ± 0.03 | 1.96 | Au 73%; shifts AuF₂ groups |
| 49.91 | B | 50.48 | 49.38 | 0.86 ± 0.01 | 0.92 | Au 54%, F 20%; shifts AuF₂ groups |
| 50.00 | A | 51.13 | 48.97 | 1.70 ± 0.02 | 1.81 | Au 47%, Rb 28%, F 20% |
| 53.37 | B | 53.89 | 52.86 | 0.81 ± 0.02 | 0.81 | Rb 38%, Au 28%, F 21% |
| 55.25 | A | 56.54 | 54.05 | 1.95 ± 0.02 | 1.88 | Rb 37%, Au 25%, F 23% |
| 55.97 | B | 56.59 | 55.37 | 0.95 ± 0.02 | 0.91 | Rb 38%, F 25%, Au 24% |
| 58.58 | A | 59.81 | 57.40 | 1.89 ± 0.02 | 1.72 | Au 32%, Rb 30%, F 23% |
| 61.83 | B | 63.44 | 60.31 | 2.45 ± 0.01 | 2.11 | Rb 62%, F 18% |
| 65.30 | A | 67.19 | 63.51 | 2.88 ± 0.02 | 2.35 | Rb 40%, Au 24%, F 17% |
| 65.59 | B | 66.69 | 64.54 | 1.69 ± 0.01 | 1.37 | Rb 44%, Au 23%, F 20% |
| 71.85 | B | 72.96 | 70.81 | 1.69 ± 0.01 | 1.25 | Rb 52%, F 28%, Ca 17% |
| 72.76 | A | 74.12 | 71.50 | 2.05 ± 0.02 | 1.50 | F 33%, Au 27%, Rb 23% |
| 76.30 | B | 78.24 | 74.41 | 3.00 ± 0.05 | 2.09 | Rb 58%, F 22%, Ca 16% |
| 77.35 | B | 79.27 | 75.53 | 2.93 ± 0.02 | 2.01 | Rb 39%, F 34%, Ca 19% |
| 77.43 | A | 78.73 | 76.19 | 1.99 ± 0.02 | 1.37 | Rb 64% |
| 80.14 | A | 82.53 | 77.82 | 3.69 ± 0.06 | 2.45 | Rb 76% |
| 84.51 | A | 85.30 | 83.77 | 1.20 ± 0.01 | 0.76 | F 34%, Ca 30%, Rb 20% |
| 84.67 | B | 85.71 | 83.68 | 1.59 ± 0.02 | 1.00 | Rb 37%, F 28%, Ca 17% |
| 86.69 | A | 88.11 | 85.37 | 2.15 ± 0.02 | 1.32 | Rb 37%, F 34%, Ca 19% |
| 88.44 | B | 90.04 | 86.92 | 2.44 ± 0.02 | 1.47 | Rb 31%, F 21%, Ca 17% |
| 88.72 | B | 90.47 | 87.09 | 2.64 ± 0.02 | 1.59 | F 50%, Ca 29%, Rb 15% |
| 88.93 | A | 89.86 | 87.98 | 1.47 ± 0.06 | 0.88 | F 33%, K 23%, Rb 20% |
| 92.60 | B | 94.52 | 90.75 | 2.95 ± 0.04 | 1.70 | F 34%, Rb 20%, K 20% |
| 93.75 | A | 95.19 | 92.38 | 2.20 ± 0.02 | 1.25 | Ca 32%, F 30%, K 17% |
| 95.13 | A | 96.96 | 93.38 | 2.81 ± 0.03 | 1.57 | F 35%, Rb 32%, Ca 23% |
| 99.32 | B | 100.10 | 98.59 | 1.18 ± 0.01 | 0.63 | F 47%, Rb 26% |
| 99.56 | A | 101.20 | 98.00 | 2.51 ± 0.02 | 1.34 | F 36%, Ca 35%, Rb 24% |
| 104.17 | B | 105.44 | 102.95 | 1.95 ± 0.02 | 1.00 | Ca 34%, Rb 29%, F 28% |
| 105.41 | A | 106.79 | 104.09 | 2.11 ± 0.02 | 1.07 | Rb 47%, Ca 24%, F 23% |
| 106.21 | B | 107.10 | 105.44 | 1.30 ± 0.07 | 0.65 | Ca 46%, F 39% |
| 106.25 | A | 108.43 | 104.20 | 3.31 ± 0.01 | 1.66 | Rb 40%, F 38% |
| 111.01 | B | 112.92 | 109.19 | 2.92 ± 0.03 | 1.40 | F 38%, Ca 37%, Rb 22% |
| 111.40 | A | 113.18 | 109.80 | 2.64 ± 0.06 | 1.26 | Ca 44%, F 41% |
| 113.01 | B | 114.79 | 111.30 | 2.73 ± 0.03 | 1.29 | Rb 45%, F 29%, Ca 21% |
| 116.43 | A | 118.14 | 114.80 | 2.61 ± 0.02 | 1.20 | F 51%, Rb 17%, K 17% |
| 116.52 | B | 117.95 | 115.12 | 2.22 ± 0.05 | 1.01 | Ca 55%, F 37% |
| 118.80 | B | 120.79 | 116.86 | 3.07 ± 0.06 | 1.38 | F 44%, Ca 28%, Rb 25% |
| 123.92 | A | 125.61 | 122.26 | 2.63 ± 0.06 | 1.13 | F 47%, Ca 46% |
| 123.99 | B | 126.58 | 121.51 | 3.96 ± 0.03 | 1.70 | F 47%, Ca 36% |
| 125.11 | B | 127.81 | 122.54 | 4.13 ± 0.03 | 1.76 | F 53%, Ca 28% |
| 126.48 | A | 129.40 | 123.70 | 4.47 ± 0.04 | 1.88 | F 69%, Ca 19% |
| 127.73 | A | 130.05 | 125.49 | 3.58 ± 0.06 | 1.49 | F 53%, Ca 32% |
| 129.51 | A | 130.82 | 128.27 | 2.00 ± 0.01 | 0.82 | F 55%, Rb 22%, Ca 17% |
| 133.84 | B | 136.53 | 131.26 | 4.13 ± 0.06 | 1.64 | F 61%, Ca 18% |
| 138.71 | B | 141.63 | 135.87 | 4.50 ± 0.08 | 1.73 | F 50%, K 21%, Ca 21% |
| 142.95 | A | 145.98 | 140.03 | 4.66 ± 0.06 | 1.74 | F 45%, Ca 38% |
| 144.94 | B | 147.91 | 142.09 | 4.56 ± 0.06 | 1.67 | F 49%, Ca 35% |
| 144.97 | A | 147.43 | 142.56 | 3.81 ± 0.09 | 1.40 | F 49%, Ca 24% |
| 149.86 | A | 152.07 | 147.74 | 3.39 ± 0.04 | 1.20 | Ca 55%, F 39% |
| 151.44 | B | 154.18 | 148.77 | 4.23 ± 0.07 | 1.49 | Ca 45%, F 45% |
| 154.49 | A | 157.68 | 151.41 | 4.91 ± 0.08 | 1.69 | F 50%, Ca 30% |
| 155.29 | B | 158.23 | 152.50 | 4.48 ± 0.02 | 1.54 | F 59%, Ca 27% |
| 160.51 | A | 163.78 | 157.37 | 5.01 ± 0.07 | 1.66 | Ca 47%, F 36% |
| 160.82 | B | 164.68 | 157.07 | 5.96 ± 0.11 | 1.97 | F 51%, Ca 25% |
| 162.04 | B | 166.30 | 157.97 | 6.52 ± 0.07 | 2.14 | F 72% |
| 163.77 | A | 167.38 | 160.29 | 5.55 ± 0.08 | 1.80 | F 62%, Ca 24% |
| 164.67 | B | 167.60 | 161.86 | 4.50 ± 0.05 | 1.45 | F 66%, Ca 17% |
| 165.12 | A | 169.65 | 160.79 | 6.93 ± 0.06 | 2.24 | F 71% |
| 171.12 | B | 173.54 | 168.79 | 3.72 ± 0.06 | 1.16 | F 54%, Ca 33% |
| 175.44 | A | 179.55 | 171.51 | 6.29 ± 0.06 | 1.91 | F 66%, Ca 18% |
| 178.20 | B | 182.58 | 173.97 | 6.74 ± 0.08 | 2.01 | F 50%, Ca 28% |
| 179.14 | A | 183.08 | 175.38 | 6.03 ± 0.06 | 1.79 | F 63%, Ca 22% |
| 180.25 | A | 184.14 | 176.50 | 5.98 ± 0.07 | 1.76 | F 73% |
| 181.58 | B | 185.51 | 177.82 | 6.02 ± 0.06 | 1.77 | F 65% |
| 184.10 | A | 187.35 | 180.99 | 4.98 ± 0.04 | 1.44 | F 71%, Ca 25% |
| 184.44 | B | 188.08 | 180.97 | 5.56 ± 0.05 | 1.61 | F 76% |
| 188.01 | B | 191.37 | 184.79 | 5.14 ± 0.06 | 1.46 | F 79% |
| 188.38 | A | 192.18 | 184.69 | 5.86 ± 0.10 | 1.66 | F 67%, Ca 16%, K 15% |
| 190.03 | A | 192.86 | 187.32 | 4.34 ± 0.04 | 1.21 | F 73%, Ca 17% |
| 197.12 | B | 200.94 | 193.43 | 5.88 ± 0.08 | 1.59 | F 67%, Ca 22% |
| 198.13 | A | 202.87 | 193.50 | 7.34 ± 0.14 | 1.97 | F 82% |
| 198.85 | B | 204.56 | 193.35 | 8.78 ± 0.11 | 2.35 | F 88% |
| 198.95 | A | 204.58 | 193.52 | 8.66 ± 0.11 | 2.32 | F 90% |
| 199.98 | B | 204.81 | 195.27 | 7.46 ± 0.15 | 1.99 | F 82% |
| 205.21 | A | 209.31 | 201.22 | 6.33 ± 0.11 | 1.64 | F 76%, Ca 18% |
| 207.67 | B | 211.57 | 203.88 | 6.02 ± 0.10 | 1.54 | F 79% |
| 208.57 | B | 210.88 | 206.36 | 3.53 ± 0.04 | 0.90 | F 87%; turns AuF₂ groups |
| 210.41 | A | 212.53 | 208.34 | 3.28 ± 0.06 | 0.83 | F 88%; turns AuF₂ groups |
| 212.74 | A | 215.63 | 209.95 | 4.45 ± 0.06 | 1.11 | F 68%, Ca 22% |
| 215.84 | B | 218.58 | 213.14 | 4.26 ± 0.11 | 1.05 | F 63%, Ca 31% |
| 218.65 | B | 222.50 | 214.99 | 5.88 ± 0.04 | 1.43 | F 74% |
| 222.19 | A | 226.11 | 218.47 | 5.98 ± 0.04 | 1.43 | F 80%; turns AuF₂ groups |
| 224.37 | A | 228.44 | 220.40 | 6.29 ± 0.13 | 1.49 | F 81% |
| 225.05 | B | 228.67 | 221.53 | 5.59 ± 0.09 | 1.32 | F 74% |
| 232.61 | B | 237.18 | 228.13 | 7.09 ± 0.15 | 1.62 | F 79% |
| 234.82 | A | 238.69 | 231.04 | 5.98 ± 0.12 | 1.36 | F 78% |
| 237.15 | A | 241.16 | 233.26 | 6.19 ± 0.10 | 1.39 | F 61%, Ca 30% |
| 242.23 | B | 245.10 | 239.43 | 4.44 ± 0.09 | 0.97 | F 78%, Ca 16% |
| 242.39 | A | 246.20 | 238.66 | 5.90 ± 0.12 | 1.30 | F 82% |
| 247.93 | A | 252.09 | 243.87 | 6.43 ± 0.13 | 1.38 | F 70%, Ca 25% |
| 249.96 | B | 254.40 | 245.61 | 6.88 ± 0.15 | 1.47 | F 88% |
| 250.90 | B | 255.86 | 245.99 | 7.72 ± 0.20 | 1.64 | F 87% |
| 250.99 | A | 255.87 | 246.15 | 7.60 ± 0.20 | 1.61 | F 87% |
| 253.93 | B | 259.31 | 248.67 | 8.33 ± 0.16 | 1.75 | F 71%, Ca 28% |
| 255.12 | A | 259.20 | 251.09 | 6.34 ± 0.16 | 1.32 | F 81%, Ca 16% |
| 257.65 | B | 261.93 | 253.45 | 6.64 ± 0.15 | 1.37 | F 75%, Ca 21% |
| 262.37 | B | 266.93 | 257.93 | 7.04 ± 0.14 | 1.43 | F 74%, Ca 24% |
| 263.18 | A | 268.69 | 257.77 | 8.55 ± 0.20 | 1.73 | F 77%, Ca 20% |
| 266.67 | B | 271.69 | 261.70 | 7.82 ± 0.21 | 1.56 | F 70%, Ca 26% |
| 267.02 | A | 272.26 | 261.84 | 8.15 ± 0.21 | 1.63 | F 72%, Ca 25% |
| 270.82 | B | 275.36 | 266.35 | 7.05 ± 0.15 | 1.39 | F 76%, Ca 21% |
| 272.00 | A | 277.05 | 267.03 | 7.85 ± 0.17 | 1.54 | F 67%, Ca 26% |
| 273.55 | A | 279.10 | 268.05 | 8.65 ± 0.23 | 1.68 | F 96% |
| 273.74 | B | 278.98 | 268.55 | 8.17 ± 0.22 | 1.59 | F 94% |
| 274.43 | B | 278.71 | 270.20 | 6.65 ± 0.17 | 1.29 | F 76%, Ca 19% |
| 274.67 | A | 279.32 | 270.10 | 7.21 ± 0.17 | 1.40 | F 69%, Ca 30% |
| 279.75 | B | 284.14 | 275.41 | 6.83 ± 0.17 | 1.30 | F 89% |
| 280.29 | A | 284.99 | 275.64 | 7.31 ± 0.19 | 1.39 | F 80%, Ca 18% |
| 281.11 | B | 285.48 | 276.80 | 6.80 ± 0.17 | 1.29 | F 85% |
| 281.99 | A | 286.62 | 277.44 | 7.19 ± 0.16 | 1.36 | F 80%, Ca 19% |
| 284.46 | B | 289.27 | 279.72 | 7.48 ± 0.18 | 1.40 | F 88% |
| 286.48 | A | 291.51 | 281.52 | 7.82 ± 0.19 | 1.45 | F 90% |
| 293.53 | A | 298.22 | 288.92 | 7.28 ± 0.17 | 1.32 | F 66%, Ca 32% |
| 294.58 | B | 299.21 | 290.02 | 7.19 ± 0.18 | 1.30 | F 69%, Ca 30% |
| 298.31 | A | 303.41 | 293.29 | 7.93 ± 0.18 | 1.41 | F 72%, Ca 26% |
| 299.67 | A | 304.99 | 294.40 | 8.29 ± 0.22 | 1.47 | F 80%, Ca 19% |
| 300.67 | B | 306.40 | 295.01 | 8.91 ± 0.23 | 1.58 | F 84%, Ca 16% |
| 303.72 | B | 309.13 | 298.41 | 8.39 ± 0.18 | 1.47 | F 84% |
| 304.48 | A | 308.58 | 300.48 | 6.34 ± 0.13 | 1.11 | F 70%, Ca 29% |
| 306.46 | A | 311.36 | 301.62 | 7.63 ± 0.20 | 1.33 | F 71%, Ca 28% |
| 308.00 | B | 313.03 | 303.06 | 7.81 ± 0.17 | 1.35 | F 61%, Ca 36% |
| 312.55 | B | 317.32 | 307.83 | 7.43 ± 0.19 | 1.26 | F 72%, Ca 27% |
| 313.42 | A | 318.60 | 308.33 | 8.04 ± 0.18 | 1.36 | F 77%, Ca 20% |
| 320.04 | B | 324.81 | 315.36 | 7.40 ± 0.16 | 1.23 | F 59%, Ca 39% |
| 322.24 | B | 328.28 | 316.25 | 9.41 ± 0.26 | 1.55 | F 67%, Ca 32% |
| 322.72 | A | 329.02 | 316.47 | 9.82 ± 0.27 | 1.62 | F 68%, Ca 31% |
| 325.49 | A | 330.52 | 320.57 | 7.78 ± 0.16 | 1.27 | F 90% |
| 326.40 | A | 332.61 | 320.22 | 9.70 ± 0.27 | 1.58 | F 66%, Ca 33% |
| 326.96 | B | 333.71 | 320.27 | 10.52 ± 0.28 | 1.71 | F 67%, Ca 33% |
| 329.10 | B | 333.77 | 324.53 | 7.23 ± 0.16 | 1.17 | F 90% |
| 332.77 | A | 338.43 | 327.13 | 8.84 ± 0.26 | 1.41 | F 63%, Ca 37% |
| 332.83 | B | 338.27 | 327.41 | 8.51 ± 0.25 | 1.36 | F 63%, Ca 37% |
| 334.42 | B | 339.06 | 329.87 | 7.19 ± 0.16 | 1.14 | F 87% |
| 336.25 | A | 340.63 | 331.95 | 6.80 ± 0.15 | 1.08 | F 88% |
| 341.73 | A | 346.27 | 337.27 | 7.04 ± 0.17 | 1.10 | F 90% |
| 342.31 | B | 347.30 | 337.38 | 7.76 ± 0.19 | 1.21 | F 88% |
| 351.49 | A | 356.64 | 346.41 | 8.00 ± 0.19 | 1.21 | F 65%, Ca 35% |
| 353.96 | B | 358.56 | 349.44 | 7.14 ± 0.16 | 1.07 | F 72%, Ca 26% |
| 354.89 | A | 361.08 | 348.80 | 9.62 ± 0.21 | 1.44 | F 82%, Ca 17% |
| 356.30 | A | 360.80 | 351.88 | 6.98 ± 0.16 | 1.04 | F 66%, Ca 34% |
| 358.96 | B | 363.33 | 354.65 | 6.80 ± 0.16 | 1.01 | F 69%, Ca 30% |
| 361.40 | B | 365.63 | 357.20 | 6.60 ± 0.18 | 0.97 | F 78%, Ca 21% |
| 361.51 | A | 365.68 | 357.35 | 6.52 ± 0.20 | 0.96 | F 80%, Ca 20% |
| 365.59 | A | 370.93 | 360.34 | 8.29 ± 0.19 | 1.21 | F 74%, Ca 26% |
| 370.35 | B | 375.77 | 365.02 | 8.42 ± 0.20 | 1.21 | F 64%, Ca 35% |
| 372.65 | B | 377.95 | 367.43 | 8.24 ± 0.18 | 1.18 | F 63%, Ca 36% |
| 377.25 | A | 383.34 | 371.29 | 9.43 ± 0.19 | 1.33 | F 77%, Ca 22% |
| 385.76 | B | 390.86 | 380.75 | 7.91 ± 0.18 | 1.09 | F 80%, Ca 20% |
| 396.21 | B | 403.09 | 389.48 | 10.65 ± 0.22 | 1.43 | F 88% |
| 397.67 | A | 402.06 | 393.35 | 6.82 ± 0.16 | 0.91 | F 62%, Ca 37% |
| 401.15 | B | 406.53 | 395.88 | 8.33 ± 0.18 | 1.11 | F 83%, Ca 16% |
| 401.60 | A | 407.16 | 396.13 | 8.63 ± 0.19 | 1.14 | F 81%, Ca 17% |
| 411.61 | A | 417.29 | 406.02 | 8.82 ± 0.21 | 1.14 | F 72%, Ca 27% |
| 423.91 | A | 429.56 | 418.36 | 8.77 ± 0.19 | 1.10 | F 71%, Ca 28% |
| 428.34 | B | 434.09 | 422.71 | 8.90 ± 0.19 | 1.11 | F 65%, Ca 34% |
| 434.24 | A | 440.60 | 428.00 | 9.86 ± 0.20 | 1.21 | F 68%, Ca 31% |
| 436.26 | B | 441.68 | 430.94 | 8.41 ± 0.19 | 1.03 | F 65%, Ca 34% |
| 446.42 | B | 452.30 | 440.66 | 9.11 ± 0.19 | 1.09 | F 63%, Ca 36% |
| 458.77 | A | 461.11 | 456.41 | 3.68 ± 0.14 | 0.43 | F 98%; stretches Au–F symmetrically |
| 459.64 | B | 461.93 | 457.34 | 3.59 ± 0.12 | 0.42 | F 96%; stretches Au–F symmetrically |
| 491.94 | B | 494.20 | 489.68 | 3.54 ± 0.11 | 0.38 | F 97%; stretches Au–F symmetrically |
| 492.19 | A | 494.35 | 490.03 | 3.38 ± 0.10 | 0.37 | F 98%; stretches Au–F symmetrically |
| 508.27 | A | 511.24 | 505.30 | 4.65 ± 0.15 | 0.49 | F 85%; stretches Au–F out of phase |
| 511.47 | B | 514.41 | 508.53 | 4.60 ± 0.14 | 0.48 | F 84%; stretches Au–F out of phase |
| 525.97 | A | 528.16 | 523.80 | 3.41 ± 0.09 | 0.35 | F 84%; stretches Au–F out of phase |
| 539.90 | B | 542.35 | 537.48 | 3.81 ± 0.11 | 0.38 | F 85%; stretches Au–F out of phase |

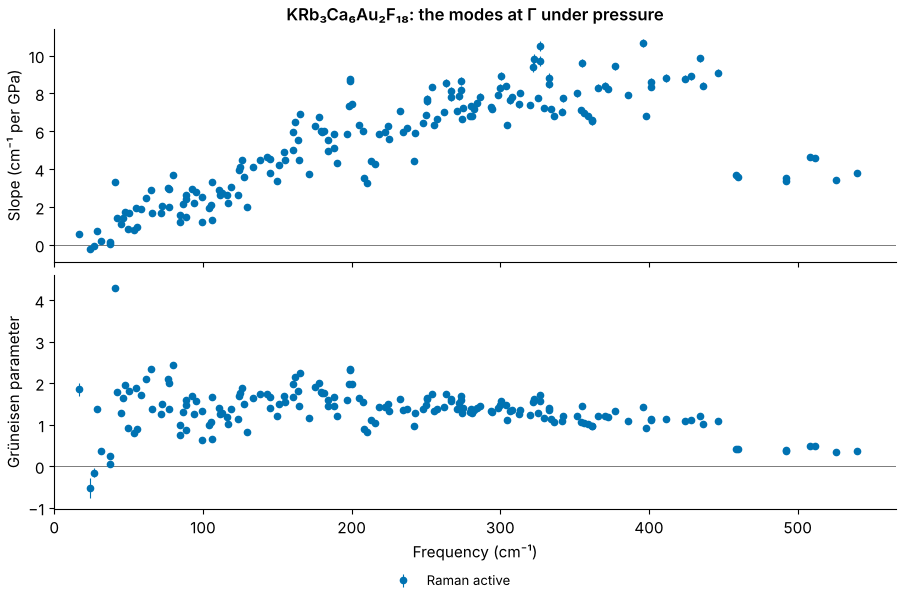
The slope with pressure (top) and the Grüneisen parameter (bottom) of each mode at Γ of ordering F1-1 (P2_1). An error bar is half the difference between the slopes from squeezing and from stretching.

The error bars are numerical, and rounded up. They leave out the functional's own error, which is usually the larger, and all effects of temperature.


```
Our DFT code, r²SCAN+rVV10, the forces in the squeezed cell: 60 atoms (P2_1 at rest), 7×2×1 k-points, 500 eV, 4 s (median of 181 runs) on one NVIDIA H100 GPU
Our DFT code, r²SCAN+rVV10, the forces in the stretched cell: 60 atoms (P2_1 at rest), 7×2×1 k-points, 500 eV, 4 s (median of 181 runs) on one NVIDIA H100 GPU
```

## Thermal expansion and heat capacity of polymorph F1

The phonons here are calculated in the learned interatomic potential that was used for the structure search.

A harmonic crystal doesn't expand. A real one does because its frequencies change with strain, so that straining it can lower the phonons' free energy at the cost of some elastic energy. Two routes are taken. The first expands to first order about the static structure, which gives every direction. The second finds the least of the free energy over several volumes, which also gives the bulk modulus against temperature, but it keeps the static shape of the cell at each volume. Neither includes the change of frequency that the phonons' own amplitudes bring.

Polymorph F1 is an ensemble of orderings. The values are for ordering F1-1 (P2_1, 60 atoms) and ordering F1-10 (P1, 60 atoms), which stand for 82% and 13% of its weight at 300 K, each for itself and for any uncalculated orderings that are assigned to it. Its values are their averages with those weights, scaled to add up to one, at every temperature, and a spread is their weighted standard deviation. Each is a periodic ordering, so disorder within a crystal isn't included.

### Ordering F1-1

The ordering (P2_1, 60 atoms) was taken from DFT and relaxed again in the learned potential, since phonons need a structure at rest in the forces that are used. Its volume went from 16.053 to 16.209 Å³ per atom, a change of 1.0%, and the furthest that an atom moved within the cell was 0.067 Å. The conventional cell is then a = 3.548, b = 22.432 and c = 12.223 Å, with α = 90.0°, β = 91.3° and γ = 90.0°.

The force constants come from moving each of the 60 atoms of the primitive cell by ±0.02 Å along three axes, in a supercell of 2400 atoms whose shortest repeat is 36.3 Å. On a mesh of 18×6×2 wave vectors, which avoids Γ, the frequencies reach 16.67 THz and average 6.70 THz. The lowest is 0.31 THz, so none is imaginary.

The mesh's modes are spread as follows, per atom of the crystal. Each mode is divided among the elements by their shares of its kinetic energy.

| Frequency (THz) | All | F | K | Ca | Rb | Au |
| --- | --- | --- | --- | --- | --- | --- |
| 0.00 to 0.56 | 0.0045 | 0.0009 | 0.0003 | 0.0005 | 0.0007 | 0.0022 |
| 0.56 to 1.11 | 0.0792 | 0.0126 | 0.0024 | 0.0037 | 0.0074 | 0.0531 |
| 1.11 to 1.67 | 0.1394 | 0.0251 | 0.0035 | 0.0079 | 0.0172 | 0.0857 |
| 1.67 to 2.22 | 0.1202 | 0.0274 | 0.0037 | 0.0119 | 0.0570 | 0.0201 |
| 2.22 to 2.78 | 0.1613 | 0.0403 | 0.0129 | 0.0178 | 0.0814 | 0.0088 |
| 2.78 to 3.33 | 0.1576 | 0.0518 | 0.0129 | 0.0259 | 0.0611 | 0.0059 |
| 3.33 to 3.89 | 0.1488 | 0.0707 | 0.0100 | 0.0359 | 0.0275 | 0.0047 |
| 3.89 to 4.45 | 0.1614 | 0.0851 | 0.0107 | 0.0462 | 0.0175 | 0.0019 |
| 4.45 to 5.00 | 0.1367 | 0.0754 | 0.0081 | 0.0434 | 0.0085 | 0.0013 |
| 5.00 to 5.56 | 0.1377 | 0.0864 | 0.0102 | 0.0340 | 0.0058 | 0.0013 |
| 5.56 to 6.11 | 0.1423 | 0.0900 | 0.0097 | 0.0377 | 0.0040 | 0.0010 |
| 6.11 to 6.67 | 0.1633 | 0.1230 | 0.0037 | 0.0304 | 0.0040 | 0.0021 |
| 6.67 to 7.23 | 0.1537 | 0.1178 | 0.0035 | 0.0277 | 0.0038 | 0.0008 |
| 7.23 to 7.78 | 0.1512 | 0.1164 | 0.0022 | 0.0306 | 0.0016 | 0.0005 |
| 7.78 to 8.34 | 0.1423 | 0.1094 | 0.0024 | 0.0295 | 0.0005 | 0.0004 |
| 8.34 to 8.89 | 0.1497 | 0.1204 | 0.0015 | 0.0270 | 0.0005 | 0.0003 |
| 8.89 to 9.45 | 0.1361 | 0.1016 | 0.0006 | 0.0334 | 0.0003 | 0.0001 |
| 9.45 to 10.00 | 0.1346 | 0.0993 | 0.0004 | 0.0345 | 0.0002 | 0.0001 |
| 10.00 to 10.56 | 0.1253 | 0.0919 | 0.0003 | 0.0328 | 0.0002 | 0.0001 |
| 10.56 to 11.12 | 0.1080 | 0.0780 | 0.0001 | 0.0297 | 0.0001 | 0.0001 |
| 11.12 to 11.67 | 0.0673 | 0.0511 | 0.0001 | 0.0159 | 0.0001 | 0.0000 |
| 11.67 to 12.23 | 0.0633 | 0.0479 | 0.0002 | 0.0149 | 0.0002 | 0.0001 |
| 12.23 to 12.78 | 0.0466 | 0.0330 | 0.0001 | 0.0133 | 0.0001 | 0.0001 |
| 12.78 to 13.34 | 0.0340 | 0.0208 | 0.0001 | 0.0129 | 0.0001 | 0.0001 |
| 13.34 to 13.89 | 0.0173 | 0.0161 | 0.0000 | 0.0012 | 0.0000 | 0.0000 |
| 13.89 to 14.45 | 0.0185 | 0.0180 | 0.0000 | 0.0005 | 0.0000 | 0.0000 |
| 14.45 to 15.01 | 0.0222 | 0.0221 | 0.0000 | 0.0001 | 0.0000 | 0.0000 |
| 15.01 to 15.56 | 0.0330 | 0.0297 | 0.0000 | 0.0003 | 0.0000 | 0.0030 |
| 15.56 to 16.12 | 0.0318 | 0.0270 | 0.0000 | 0.0003 | 0.0000 | 0.0045 |
| 16.12 to 16.67 | 0.0130 | 0.0110 | 0.0000 | 0.0002 | 0.0000 | 0.0017 |

#### Heat capacity and entropy

With x = hν/kT, a mode adds k·x²eˣ/(eˣ − 1)² to the heat capacity, k[x/(eˣ − 1) − ln(1 − e⁻ˣ)] to the entropy, and hν/2 + kT ln(1 − e⁻ˣ) to the free energy. These are averaged over the mesh, and given per atom. The mean square frequency is 58.25 THz², which corresponds to a Debye temperature of (h/k)·√(5⟨ν²⟩/3) = 473 K.

| T (K) | Free energy (meV) | Energy (meV) | Entropy (k) | Cv (k) | Cv (J/(g K)) |
| --- | --- | --- | --- | --- | --- |
| 0 | 41.57 | 41.57 | 0.0000 | 0.0000 | 0.0000 |
| 30 | 41.44 | 41.87 | 0.1680 | 0.3321 | 0.0651 |
| 40 | 41.24 | 42.23 | 0.2876 | 0.5089 | 0.0998 |
| 50 | 40.94 | 42.75 | 0.4204 | 0.6883 | 0.1350 |
| 75 | 39.65 | 44.71 | 0.7830 | 1.1233 | 0.2203 |
| 100 | 37.56 | 47.55 | 1.1598 | 1.5031 | 0.2948 |
| 125 | 34.66 | 51.13 | 1.5294 | 1.8086 | 0.3547 |
| 150 | 30.98 | 55.29 | 1.8810 | 2.0450 | 0.4010 |
| 200 | 21.47 | 64.85 | 2.5171 | 2.3641 | 0.4636 |
| 250 | 9.41 | 75.48 | 3.0668 | 2.5547 | 0.5010 |
| 300 | −4.85 | 86.77 | 3.5439 | 2.6739 | 0.5244 |
| 350 | −21.04 | 98.47 | 3.9624 | 2.7523 | 0.5398 |
| 400 | −38.93 | 110.45 | 4.3336 | 2.8060 | 0.5503 |
| 450 | −58.33 | 122.63 | 4.6665 | 2.8443 | 0.5578 |
| 500 | −79.10 | 134.94 | 4.9677 | 2.8724 | 0.5633 |
| 600 | −124.24 | 159.87 | 5.4950 | 2.9101 | 0.5707 |
| 700 | −173.58 | 185.06 | 5.9455 | 2.9333 | 0.5753 |
| 800 | −226.54 | 210.40 | 6.3382 | 2.9486 | 0.5783 |
| 900 | −282.69 | 235.86 | 6.6862 | 2.9592 | 0.5804 |
| 1000 | −341.68 | 261.40 | 6.9984 | 2.9669 | 0.5819 |

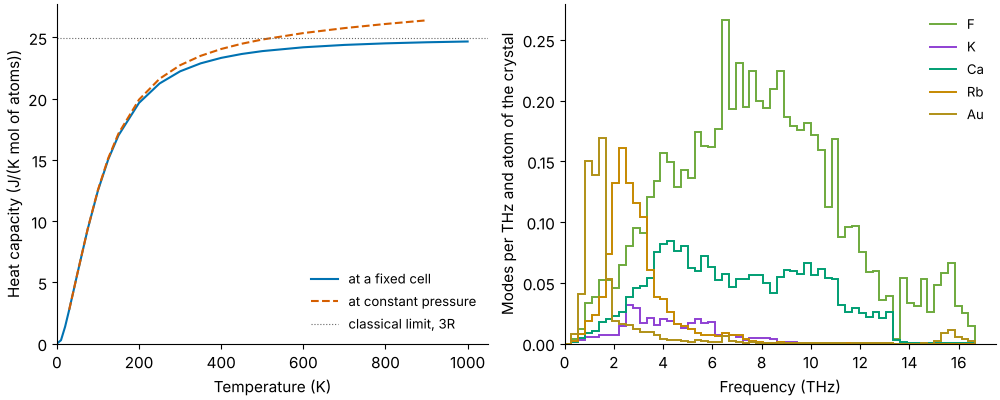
The lattice's heat capacity in ordering F1-1 (left), and the density of the phonons from which it comes, divided among the elements by their shares of each mode's kinetic energy (right). The curve at constant pressure ends before the strain from warming passes 1.7% in the mean or 3% in one direction.

#### Stiffness

The cell was strained by ±0.6% in each of the six Voigt directions, with shears as engineering strains, and its atoms were relaxed each time. x, y and z are the Cartesian axes in which the conventional cell's unit vectors are a = (1.000, 0.000, 0.000), b = (0.000, 1.000, 0.000), c = (−0.023, 0.000, 1.000). Stresses are in GPa, and positive in tension.

| Strain | xx | yy | zz | yz | xz | xy | Energy (meV/atom) | Largest shift (Å) |
| --- | --- | --- | --- | --- | --- | --- | --- | --- |
| +xx | 0.548 | 0.199 | 0.198 | 0.000 | 0.003 | 0.000 | 0.169 | 0.033 |
| −xx | −0.566 | −0.207 | −0.206 | 0.000 | −0.004 | 0.000 | 0.173 | 0.033 |
| +yy | 0.197 | 0.499 | 0.201 | 0.000 | −0.014 | 0.000 | 0.154 | 0.016 |
| −yy | −0.209 | −0.524 | −0.210 | 0.000 | 0.012 | 0.000 | 0.159 | 0.016 |
| +zz | 0.197 | 0.201 | 0.454 | 0.000 | −0.006 | 0.000 | 0.141 | 0.026 |
| −zz | −0.207 | −0.210 | −0.475 | 0.000 | 0.006 | 0.000 | 0.145 | 0.026 |
| +yz | 0.000 | 0.000 | −0.001 | 0.096 | 0.000 | −0.013 | 0.031 | 0.017 |
| −yz | −0.001 | 0.000 | −0.001 | −0.096 | 0.000 | 0.013 | 0.031 | 0.017 |
| +xz | 0.004 | −0.014 | −0.007 | 0.000 | 0.129 | 0.000 | 0.041 | 0.033 |
| −xz | −0.002 | 0.011 | 0.004 | 0.000 | −0.133 | 0.000 | 0.042 | 0.022 |
| +xy | −0.001 | −0.002 | −0.001 | −0.013 | −0.001 | 0.124 | 0.039 | 0.017 |
| −xy | −0.001 | −0.002 | −0.001 | 0.013 | −0.001 | −0.124 | 0.039 | 0.017 |

Each column of the stiffness is the difference between two such stresses over 0.012. So C₁₁ = (0.548 − (−0.566))/0.012 = 92.9 GPa. Making the matrix symmetric and giving it the relaxed structure's symmetry changes no entry by more than 0.1 GPa.

| C (GPa) | xx | yy | zz | yz | xz | xy |
| --- | --- | --- | --- | --- | --- | --- |
| xx | 92.9 | 33.9 | 33.7 | 0.0 | 0.6 | 0.0 |
| yy | 33.9 | 85.2 | 34.3 | 0.0 | −2.2 | 0.0 |
| zz | 33.7 | 34.3 | 77.4 | 0.0 | −0.9 | 0.0 |
| yz | 0.0 | 0.0 | 0.0 | 16.0 | 0.0 | −2.2 |
| xz | 0.6 | −2.2 | −0.9 | 0.0 | 21.8 | 0.0 |
| xy | 0.0 | 0.0 | 0.0 | −2.2 | 0.0 | 20.7 |

Its least eigenvalue is 15.1 GPa, so it resists every strain. Its inverse is the compliance S, and one over the sum of S's upper left nine entries is the static bulk modulus under even pressure, 50.7 GPa.

#### Grüneisen parameters

The force constants were calculated again in each of the twelve strained cells. A mode with eigenvector e and angular frequency ω then has γᵢ = −⟨e|∂D/∂εᵢ|e⟩/(2ω²) = −∂ln ω/∂εᵢ, where D is the dynamical matrix, and its volume parameter is the mean of γ along x, y and z. The optical modes at Γ are these. Each tensor is given the relaxed structure's symmetry, since a supercell can have less. Modes within 0.005 THz share their mean. No separate long-range electric term is added to the phonons, so the splitting of longitudinal from transverse optical modes is missing at Γ and rough near it.

| Mode | THz | Mostly | γ xx | γ yy | γ zz | γ volume |
| --- | --- | --- | --- | --- | --- | --- |
| 4 | 0.51 | Au 64% | 1.35 | 2.08 | 0.94 | 1.45 |
| 5 | 0.78 | Au 42% | 0.48 | −0.25 | −0.96 | −0.24 |
| 6 | 0.83 | Au 36% | 0.42 | −0.41 | 0.92 | 0.31 |
| 7 | 0.90 | Au 36% | 1.02 | 1.02 | 3.10 | 1.71 |
| 8 | 0.97 | F 33% | 0.94 | 0.86 | 0.82 | 0.87 |
| 9 | 1.11 | Au 70% | 2.23 | 2.49 | 0.93 | 1.88 |
| 10 | 1.16 | Au 52% | 0.48 | 1.03 | 0.52 | 0.68 |
| 11 | 1.23 | Au 69% | 0.56 | 8.54 | 5.34 | 4.81 |
| 12 | 1.24 | Au 45% | 2.03 | 3.31 | 3.42 | 2.92 |
| 13 | 1.31 | Au 38% | 1.61 | −0.03 | 1.07 | 0.88 |
| 14 | 1.33 | Rb 31% | 2.28 | 1.28 | 0.09 | 1.22 |
| 15 | 1.44 | Au 69% | 0.73 | 1.56 | 2.30 | 1.53 |
| 16 | 1.49 | Rb 43% | 0.84 | 3.13 | 2.46 | 2.14 |
| 17 | 1.52 | Au 49% | 1.04 | 1.05 | 1.86 | 1.32 |
| 18 | 1.62 | Rb 40% | 1.30 | 1.23 | 1.40 | 1.31 |
| 19 | 1.62 | Rb 32% | 1.30 | 1.23 | 1.40 | 1.31 |
| 20 | 1.71 | Rb 38% | 1.04 | 0.79 | 1.61 | 1.15 |
| 21 | 1.76 | Au 39% | 0.50 | 2.54 | 1.88 | 1.64 |
| 22 | 1.78 | Rb 61% | 2.52 | 2.08 | 2.72 | 2.44 |
| 23 | 1.96 | Rb 40% | 0.85 | 3.81 | 3.95 | 2.87 |
| 24 | 1.97 | Rb 41% | 1.52 | 1.27 | 1.45 | 1.41 |
| 25 | 2.16 | Rb 59% | 1.24 | 1.84 | 1.78 | 1.62 |
| 26 | 2.17 | Rb 32% | 1.99 | 1.52 | 2.24 | 1.92 |
| 27 | 2.22 | Rb 71% | 2.25 | 2.71 | 2.03 | 2.33 |
| 28 | 2.28 | F 38% | 2.31 | 2.65 | 1.93 | 2.30 |
| 29 | 2.28 | Rb 62% | 2.31 | 2.65 | 1.93 | 2.30 |
| 30 | 2.34 | Rb 59% | 1.53 | 1.70 | 2.08 | 1.77 |
| 31 | 2.45 | K 36% | 3.99 | 2.69 | 2.21 | 2.96 |
| 32 | 2.48 | K 35% | 3.45 | 2.88 | 1.96 | 2.76 |
| 33 | 2.54 | F 33% | 1.33 | 1.95 | 1.74 | 1.67 |
| 34 | 2.58 | Rb 34% | 1.46 | 1.99 | 1.41 | 1.62 |
| 35 | 2.61 | F 49% | 1.33 | 1.23 | 2.04 | 1.53 |
| 36 | 2.69 | F 42% | 0.93 | 0.47 | 0.43 | 0.61 |
| 37 | 2.71 | F 43% | 1.12 | 0.56 | 1.98 | 1.22 |
| 38 | 2.78 | F 46% | 1.13 | 1.11 | 1.02 | 1.09 |
| 39 | 2.84 | F 36% | 0.72 | 1.10 | 1.40 | 1.07 |
| 40 | 2.98 | F 39% | 1.32 | 1.14 | 2.08 | 1.51 |
| 41 | 2.99 | F 52% | 0.74 | 1.19 | 1.02 | 0.98 |
| 42 | 3.13 | Rb 38% | 1.07 | 1.25 | 1.22 | 1.18 |
| 43 | 3.14 | Rb 46% | 1.38 | 1.54 | 1.78 | 1.57 |
| 44 | 3.16 | Rb 44% | 1.15 | 1.05 | 1.77 | 1.32 |
| 45 | 3.24 | Ca 48% | 0.30 | 0.84 | 0.65 | 0.60 |
| 46 | 3.30 | F 36% | 1.23 | 2.20 | 1.27 | 1.56 |
| 47 | 3.36 | Ca 44% | 0.86 | 1.20 | 1.22 | 1.09 |
| 48 | 3.36 | F 44% | 1.42 | 1.22 | 1.06 | 1.23 |
| 49 | 3.45 | F 53% | 1.11 | 1.02 | 1.80 | 1.31 |
| 50 | 3.47 | F 37% | 1.17 | 1.52 | 1.82 | 1.50 |
| 51 | 3.55 | F 44% | 0.71 | 1.65 | 1.44 | 1.27 |
| 52 | 3.61 | F 53% | 1.23 | 2.14 | 1.83 | 1.73 |
| 53 | 3.61 | F 57% | 1.23 | 2.14 | 1.83 | 1.73 |
| 54 | 3.75 | F 58% | 0.64 | 1.10 | 2.97 | 1.57 |
| 55 | 3.77 | Ca 52% | 0.93 | 1.05 | 0.91 | 0.96 |
| 56 | 3.83 | Ca 56% | 0.22 | 1.03 | 1.01 | 0.75 |
| 57 | 3.91 | F 58% | 0.42 | 0.24 | 0.98 | 0.54 |
| 58 | 3.97 | F 58% | 0.38 | 0.83 | 3.28 | 1.50 |
| 59 | 4.13 | F 49% | 1.17 | 2.11 | 2.01 | 1.76 |
| 60 | 4.23 | F 45% | 1.63 | 1.56 | 2.41 | 1.87 |
| 61 | 4.31 | F 47% | 1.49 | 1.43 | 2.05 | 1.66 |
| 62 | 4.34 | F 51% | 1.23 | 2.01 | 1.19 | 1.47 |
| 63 | 4.48 | F 44% | 0.93 | 1.07 | 2.37 | 1.46 |
| 64 | 4.50 | F 48% | 1.37 | 1.86 | 1.98 | 1.73 |
| 65 | 4.57 | F 55% | 1.63 | 1.54 | 1.75 | 1.64 |
| 66 | 4.65 | F 56% | 1.05 | 0.88 | 2.44 | 1.46 |
| 67 | 4.67 | F 69% | 2.12 | 2.79 | 2.22 | 2.38 |
| 68 | 4.75 | F 54% | 1.83 | 2.30 | 1.89 | 2.00 |
| 69 | 4.77 | F 59% | 0.93 | 1.89 | 2.39 | 1.74 |
| 70 | 4.78 | F 55% | 1.06 | 2.40 | 2.54 | 2.00 |
| 71 | 4.87 | F 59% | 1.18 | 1.20 | 1.88 | 1.42 |
| 72 | 4.88 | F 71% | 1.49 | 1.64 | 1.66 | 1.60 |
| 73 | 5.14 | F 53% | 1.13 | 1.01 | 0.95 | 1.03 |
| 74 | 5.19 | F 68% | 2.24 | 1.85 | 1.83 | 1.97 |
| 75 | 5.24 | F 55% | 2.13 | 1.65 | 2.05 | 1.94 |
| 76 | 5.27 | F 62% | 1.87 | 1.87 | 1.78 | 1.84 |
| 77 | 5.33 | F 72% | 1.69 | 1.72 | 1.40 | 1.60 |
| 78 | 5.36 | F 59% | 1.01 | 1.83 | 2.43 | 1.75 |
| 79 | 5.47 | F 77% | 1.73 | 1.41 | 1.23 | 1.46 |
| 80 | 5.50 | F 69% | 0.86 | 1.11 | 1.84 | 1.27 |
| 81 | 5.59 | F 67% | 1.68 | 1.98 | 2.15 | 1.94 |
| 82 | 5.59 | F 73% | 1.84 | 1.41 | 1.39 | 1.55 |
| 83 | 5.69 | F 70% | 1.24 | 1.46 | 1.38 | 1.36 |
| 84 | 5.79 | F 86% | 1.85 | 2.93 | 1.91 | 2.23 |
| 85 | 5.82 | F 85% | 1.83 | 2.44 | 1.74 | 2.01 |
| 86 | 5.87 | F 79% | 2.11 | 1.66 | 1.47 | 1.75 |
| 87 | 5.88 | F 72% | 0.89 | 1.41 | 2.00 | 1.43 |
| 88 | 5.91 | F 77% | 2.30 | 1.54 | 1.59 | 1.81 |
| 89 | 6.11 | F 76% | 1.40 | 1.51 | 1.87 | 1.60 |
| 90 | 6.20 | F 79% | 1.41 | 1.49 | 1.72 | 1.54 |
| 91 | 6.32 | F 87% | 0.55 | 0.95 | 1.15 | 0.88 |
| 92 | 6.40 | F 90% | 0.44 | 1.13 | 1.19 | 0.92 |
| 93 | 6.42 | F 74% | 0.40 | 1.15 | 1.16 | 0.90 |
| 94 | 6.53 | F 70% | 0.50 | 1.66 | 1.36 | 1.17 |
| 95 | 6.55 | F 76% | 0.74 | 1.58 | 0.98 | 1.10 |
| 96 | 6.65 | F 80% | 0.72 | 1.72 | 1.47 | 1.30 |
| 97 | 6.72 | F 78% | 1.36 | 1.67 | 1.19 | 1.41 |
| 98 | 6.77 | F 72% | 0.66 | 1.27 | 1.74 | 1.22 |
| 99 | 6.94 | F 82% | 1.27 | 1.64 | 1.77 | 1.56 |
| 100 | 7.01 | F 79% | 1.32 | 1.23 | 1.57 | 1.37 |
| 101 | 7.16 | F 66% | 0.75 | 1.49 | 1.94 | 1.39 |
| 102 | 7.30 | F 81% | 1.43 | 1.07 | 1.01 | 1.17 |
| 103 | 7.31 | F 81% | 1.44 | 1.10 | 1.50 | 1.35 |
| 104 | 7.44 | F 85% | 1.94 | 0.99 | 1.27 | 1.40 |
| 105 | 7.46 | F 85% | 2.22 | 1.07 | 1.20 | 1.50 |
| 106 | 7.47 | F 74% | 1.30 | 1.02 | 1.45 | 1.26 |
| 107 | 7.52 | F 88% | 1.64 | 1.53 | 1.18 | 1.45 |
| 108 | 7.59 | F 70% | 1.33 | 1.24 | 2.43 | 1.67 |
| 109 | 7.64 | F 81% | 1.85 | 0.96 | 1.14 | 1.32 |
| 110 | 7.72 | F 77% | 2.02 | 0.82 | 1.26 | 1.36 |
| 111 | 7.79 | F 74% | 1.35 | 1.81 | 1.53 | 1.56 |
| 112 | 7.81 | F 80% | 1.57 | 1.77 | 1.78 | 1.71 |
| 113 | 8.02 | F 72% | 2.59 | 1.33 | 1.14 | 1.69 |
| 114 | 8.04 | F 71% | 2.45 | 1.03 | 1.13 | 1.54 |
| 115 | 8.12 | F 77% | 1.60 | 1.47 | 1.06 | 1.38 |
| 116 | 8.15 | F 70% | 2.08 | 1.46 | 1.30 | 1.61 |
| 117 | 8.18 | F 97% | 2.39 | 2.50 | 0.41 | 1.77 |
| 118 | 8.21 | F 94% | 2.19 | 2.39 | 0.48 | 1.69 |
| 119 | 8.25 | F 77% | 1.85 | 0.79 | 1.12 | 1.25 |
| 120 | 8.26 | F 67% | 1.34 | 2.17 | 0.98 | 1.50 |
| 121 | 8.40 | F 89% | 1.54 | 0.61 | 1.47 | 1.21 |
| 122 | 8.43 | F 83% | 1.67 | 1.11 | 1.40 | 1.40 |
| 123 | 8.44 | F 77% | 1.72 | 1.11 | 1.47 | 1.44 |
| 124 | 8.44 | F 84% | 1.72 | 1.11 | 1.47 | 1.44 |
| 125 | 8.52 | F 88% | 1.77 | 0.73 | 1.37 | 1.29 |
| 126 | 8.58 | F 87% | 1.88 | 0.91 | 1.44 | 1.41 |
| 127 | 8.80 | F 71% | 1.53 | 1.27 | 1.18 | 1.33 |
| 128 | 8.86 | F 67% | 1.52 | 1.15 | 1.24 | 1.31 |
| 129 | 8.89 | F 66% | 1.36 | 0.95 | 1.71 | 1.34 |
| 130 | 9.01 | F 83% | 2.21 | 0.61 | 1.61 | 1.48 |
| 131 | 9.01 | F 84% | 2.28 | 0.60 | 1.68 | 1.52 |
| 132 | 9.08 | F 84% | 1.38 | 1.21 | 1.52 | 1.37 |
| 133 | 9.20 | F 72% | 1.45 | 1.01 | 0.93 | 1.13 |
| 134 | 9.22 | F 63% | 1.17 | 1.12 | 1.66 | 1.32 |
| 135 | 9.25 | F 70% | 1.52 | 0.85 | 1.29 | 1.22 |
| 136 | 9.44 | F 76% | 1.39 | 0.83 | 1.36 | 1.19 |
| 137 | 9.46 | F 72% | 1.91 | 0.98 | 0.98 | 1.29 |
| 138 | 9.64 | F 61% | 1.38 | 1.36 | 0.93 | 1.22 |
| 139 | 9.74 | F 82% | 1.74 | 1.09 | 1.39 | 1.41 |
| 140 | 9.79 | F 64% | 2.33 | 1.98 | 0.87 | 1.73 |
| 141 | 9.80 | F 69% | 2.16 | 1.85 | 0.90 | 1.64 |
| 142 | 9.90 | F 90% | 1.06 | 0.49 | 1.74 | 1.10 |
| 143 | 9.90 | F 68% | 2.16 | 1.85 | 0.80 | 1.61 |
| 144 | 9.91 | F 68% | 2.07 | 1.50 | 0.95 | 1.51 |
| 145 | 10.05 | F 88% | 1.41 | 1.33 | 0.68 | 1.14 |
| 146 | 10.09 | F 89% | 1.48 | 0.83 | 0.85 | 1.05 |
| 147 | 10.14 | F 62% | 2.11 | 0.39 | 1.54 | 1.35 |
| 148 | 10.14 | F 63% | 2.11 | 0.39 | 1.54 | 1.35 |
| 149 | 10.28 | F 89% | 1.26 | 1.33 | 0.79 | 1.13 |
| 150 | 10.28 | F 88% | 1.26 | 1.33 | 0.79 | 1.13 |
| 151 | 10.60 | F 67% | 1.26 | 1.25 | 1.22 | 1.25 |
| 152 | 10.66 | F 83% | 1.34 | 1.13 | 0.99 | 1.15 |
| 153 | 10.67 | F 76% | 1.34 | 1.13 | 0.99 | 1.15 |
| 154 | 10.78 | F 68% | 1.50 | 1.26 | 0.70 | 1.15 |
| 155 | 10.84 | F 66% | 1.56 | 0.47 | 1.00 | 1.01 |
| 156 | 11.00 | F 78% | 1.30 | 0.67 | 1.05 | 1.01 |
| 157 | 11.00 | F 78% | 1.30 | 0.67 | 1.05 | 1.01 |
| 158 | 11.01 | F 71% | 1.23 | 0.74 | 1.09 | 1.02 |
| 159 | 11.16 | F 64% | 1.29 | 1.02 | 1.10 | 1.14 |
| 160 | 11.22 | F 62% | 1.41 | 1.30 | 0.93 | 1.21 |
| 161 | 11.30 | F 80% | 1.28 | 1.35 | 1.30 | 1.31 |
| 162 | 11.57 | F 79% | 0.85 | 1.05 | 1.25 | 1.05 |
| 163 | 11.83 | F 88% | 1.23 | 2.05 | 0.95 | 1.41 |
| 164 | 11.98 | F 61% | 1.02 | 0.45 | 1.10 | 0.86 |
| 165 | 12.01 | F 81% | 0.85 | 1.37 | 1.01 | 1.08 |
| 166 | 12.05 | F 80% | 0.97 | 1.30 | 1.14 | 1.13 |
| 167 | 12.34 | F 70% | 0.94 | 1.48 | 0.92 | 1.12 |
| 168 | 12.72 | F 68% | 1.13 | 1.17 | 0.92 | 1.08 |
| 169 | 12.87 | F 63% | 1.41 | 1.15 | 0.78 | 1.11 |
| 170 | 13.01 | F 66% | 1.06 | 1.60 | 0.88 | 1.18 |
| 171 | 13.11 | F 62% | 1.07 | 1.00 | 0.93 | 1.00 |
| 172 | 13.35 | F 61% | 0.83 | 1.82 | 0.96 | 1.20 |
| 173 | 14.27 | F 98% | 0.17 | 0.68 | 0.35 | 0.40 |
| 174 | 14.28 | F 98% | 0.16 | 0.73 | 0.33 | 0.41 |
| 175 | 15.24 | F 98% | 0.12 | 0.67 | 0.38 | 0.39 |
| 176 | 15.27 | F 98% | 0.17 | 0.68 | 0.37 | 0.41 |
| 177 | 15.68 | F 86% | 0.17 | 0.78 | 0.46 | 0.47 |
| 178 | 15.76 | F 85% | 0.17 | 0.78 | 0.45 | 0.47 |
| 179 | 16.29 | F 84% | 0.07 | 0.59 | 0.37 | 0.34 |
| 180 | 16.71 | F 85% | 0.13 | 0.56 | 0.42 | 0.37 |

Over the whole mesh, with the branches numbered by frequency at each wave vector:

| Branch | Range (THz) | Mean γ | Its standard deviation | Heat capacity at 300 K (k) | Mostly |
| --- | --- | --- | --- | --- | --- |
| 1 | 0.31 to 0.94 | −1.92 | 1.82 | 0.999 | Au 69% |
| 2 | 0.35 to 0.95 | −2.43 | 2.10 | 0.999 | Au 73% |
| 3 | 0.51 to 1.00 | −1.05 | 2.16 | 0.998 | Au 71% |
| 4 | 0.56 to 1.04 | −0.62 | 1.87 | 0.998 | Au 70% |
| 5 | 0.70 to 1.29 | 2.49 | 1.09 | 0.997 | Au 67% |
| 6 | 0.86 to 1.30 | 2.69 | 1.07 | 0.997 | Au 70% |
| 7 | 0.95 to 1.46 | 1.25 | 0.34 | 0.996 | Au 61% |
| 8 | 1.05 to 1.51 | 1.44 | 0.48 | 0.996 | Au 69% |
| 9 | 1.12 to 1.57 | 1.50 | 0.46 | 0.996 | Au 64% |
| 10 | 1.13 to 1.62 | 1.28 | 0.30 | 0.996 | Au 64% |
| 11 | 1.18 to 1.65 | 1.30 | 0.50 | 0.995 | Au 66% |
| 12 | 1.26 to 1.70 | 1.30 | 0.35 | 0.995 | Au 64% |
| 13 | 1.31 to 1.80 | 1.26 | 0.52 | 0.994 | Au 39% |
| 14 | 1.35 to 1.87 | 1.46 | 0.27 | 0.994 | F 31% |
| 15 | 1.42 to 2.01 | 1.57 | 0.33 | 0.993 | Rb 59% |
| 16 | 1.48 to 2.02 | 1.49 | 0.34 | 0.993 | Rb 60% |
| 17 | 1.52 to 2.19 | 1.54 | 0.28 | 0.992 | Rb 55% |
| 18 | 1.57 to 2.26 | 1.46 | 0.29 | 0.991 | Rb 57% |
| 19 | 1.64 to 2.36 | 1.34 | 0.25 | 0.991 | Rb 55% |
| 20 | 1.70 to 2.37 | 1.44 | 0.24 | 0.990 | Rb 57% |
| 21 | 1.76 to 2.44 | 1.26 | 0.31 | 0.990 | Rb 58% |
| 22 | 1.81 to 2.47 | 1.34 | 0.42 | 0.989 | Rb 60% |
| 23 | 1.93 to 2.68 | 1.31 | 0.32 | 0.988 | Rb 51% |
| 24 | 1.99 to 2.70 | 1.40 | 0.32 | 0.988 | Rb 57% |
| 25 | 2.08 to 2.73 | 1.30 | 0.34 | 0.987 | Rb 50% |
| 26 | 2.15 to 2.79 | 1.42 | 0.39 | 0.986 | Rb 45% |
| 27 | 2.16 to 2.89 | 1.41 | 0.38 | 0.986 | Rb 43% |
| 28 | 2.23 to 2.93 | 1.34 | 0.46 | 0.985 | Rb 43% |
| 29 | 2.31 to 3.02 | 1.20 | 0.34 | 0.984 | Rb 41% |
| 30 | 2.34 to 3.04 | 1.39 | 0.33 | 0.984 | Rb 47% |
| 31 | 2.43 to 3.09 | 1.69 | 0.52 | 0.983 | Rb 43% |
| 32 | 2.47 to 3.13 | 1.66 | 0.49 | 0.983 | Rb 43% |
| 33 | 2.52 to 3.20 | 1.50 | 0.46 | 0.982 | Rb 42% |
| 34 | 2.56 to 3.31 | 1.56 | 0.47 | 0.981 | Rb 43% |
| 35 | 2.59 to 3.37 | 1.34 | 0.31 | 0.980 | Rb 39% |
| 36 | 2.65 to 3.41 | 1.31 | 0.35 | 0.980 | Rb 39% |
| 37 | 2.71 to 3.47 | 1.23 | 0.27 | 0.979 | Rb 35% |
| 38 | 2.76 to 3.58 | 1.28 | 0.24 | 0.978 | F 39% |
| 39 | 2.84 to 3.68 | 1.13 | 0.20 | 0.977 | F 43% |
| 40 | 2.90 to 3.75 | 1.25 | 0.25 | 0.977 | F 45% |
| 41 | 2.97 to 3.78 | 1.14 | 0.27 | 0.976 | F 43% |
| 42 | 3.03 to 3.82 | 1.15 | 0.23 | 0.975 | F 45% |
| 43 | 3.06 to 3.90 | 1.09 | 0.30 | 0.974 | F 49% |
| 44 | 3.10 to 3.94 | 1.15 | 0.31 | 0.973 | F 50% |
| 45 | 3.22 to 3.98 | 1.11 | 0.29 | 0.972 | F 50% |
| 46 | 3.28 to 4.02 | 1.24 | 0.25 | 0.971 | F 53% |
| 47 | 3.34 to 4.13 | 1.34 | 0.21 | 0.970 | F 52% |
| 48 | 3.41 to 4.16 | 1.33 | 0.21 | 0.970 | F 51% |
| 49 | 3.43 to 4.23 | 1.33 | 0.26 | 0.969 | F 53% |
| 50 | 3.46 to 4.26 | 1.25 | 0.24 | 0.968 | F 53% |
| 51 | 3.56 to 4.32 | 1.30 | 0.24 | 0.967 | F 54% |
| 52 | 3.60 to 4.35 | 1.28 | 0.21 | 0.966 | F 52% |
| 53 | 3.66 to 4.42 | 1.27 | 0.24 | 0.965 | F 51% |
| 54 | 3.71 to 4.43 | 1.29 | 0.21 | 0.964 | F 52% |
| 55 | 3.80 to 4.52 | 1.32 | 0.25 | 0.963 | F 50% |
| 56 | 3.84 to 4.59 | 1.37 | 0.24 | 0.963 | F 49% |
| 57 | 3.90 to 4.62 | 1.31 | 0.28 | 0.961 | F 51% |
| 58 | 3.96 to 4.69 | 1.34 | 0.19 | 0.960 | F 50% |
| 59 | 4.06 to 4.74 | 1.38 | 0.18 | 0.958 | F 50% |
| 60 | 4.17 to 4.79 | 1.38 | 0.17 | 0.957 | F 50% |
| 61 | 4.20 to 4.84 | 1.57 | 0.32 | 0.956 | F 53% |
| 62 | 4.26 to 4.92 | 1.61 | 0.36 | 0.955 | F 52% |
| 63 | 4.34 to 4.98 | 1.68 | 0.23 | 0.953 | F 55% |
| 64 | 4.35 to 5.05 | 1.58 | 0.18 | 0.952 | F 55% |
| 65 | 4.50 to 5.15 | 1.45 | 0.22 | 0.950 | F 58% |
| 66 | 4.53 to 5.23 | 1.48 | 0.27 | 0.949 | F 59% |
| 67 | 4.66 to 5.35 | 1.47 | 0.29 | 0.948 | F 61% |
| 68 | 4.71 to 5.38 | 1.46 | 0.30 | 0.946 | F 62% |
| 69 | 4.75 to 5.44 | 1.47 | 0.31 | 0.945 | F 65% |
| 70 | 4.78 to 5.51 | 1.45 | 0.30 | 0.944 | F 65% |
| 71 | 4.91 to 5.58 | 1.34 | 0.22 | 0.942 | F 62% |
| 72 | 4.95 to 5.64 | 1.35 | 0.25 | 0.941 | F 61% |
| 73 | 5.05 to 5.68 | 1.34 | 0.27 | 0.940 | F 60% |
| 74 | 5.11 to 5.73 | 1.36 | 0.27 | 0.939 | F 60% |
| 75 | 5.19 to 5.80 | 1.45 | 0.32 | 0.937 | F 58% |
| 76 | 5.25 to 5.86 | 1.43 | 0.30 | 0.936 | F 58% |
| 77 | 5.35 to 5.95 | 1.34 | 0.20 | 0.934 | F 61% |
| 78 | 5.37 to 5.98 | 1.41 | 0.20 | 0.933 | F 62% |
| 79 | 5.49 to 6.10 | 1.49 | 0.16 | 0.931 | F 60% |
| 80 | 5.52 to 6.12 | 1.45 | 0.16 | 0.930 | F 60% |
| 81 | 5.57 to 6.25 | 1.53 | 0.17 | 0.928 | F 70% |
| 82 | 5.63 to 6.29 | 1.57 | 0.22 | 0.927 | F 70% |
| 83 | 5.72 to 6.36 | 1.48 | 0.19 | 0.924 | F 70% |
| 84 | 5.78 to 6.42 | 1.56 | 0.25 | 0.923 | F 73% |
| 85 | 5.81 to 6.48 | 1.56 | 0.25 | 0.922 | F 72% |
| 86 | 5.82 to 6.52 | 1.48 | 0.24 | 0.921 | F 72% |
| 87 | 5.91 to 6.59 | 1.45 | 0.18 | 0.919 | F 74% |
| 88 | 5.94 to 6.61 | 1.41 | 0.14 | 0.918 | F 74% |
| 89 | 6.11 to 6.66 | 1.33 | 0.20 | 0.917 | F 77% |
| 90 | 6.15 to 6.67 | 1.34 | 0.20 | 0.916 | F 77% |
| 91 | 6.32 to 6.73 | 1.19 | 0.16 | 0.914 | F 78% |
| 92 | 6.37 to 6.76 | 1.14 | 0.17 | 0.913 | F 78% |
| 93 | 6.43 to 6.85 | 1.17 | 0.19 | 0.911 | F 79% |
| 94 | 6.46 to 6.88 | 1.23 | 0.17 | 0.910 | F 77% |
| 95 | 6.55 to 6.93 | 1.26 | 0.09 | 0.909 | F 73% |
| 96 | 6.60 to 7.02 | 1.30 | 0.06 | 0.907 | F 77% |
| 97 | 6.70 to 7.05 | 1.28 | 0.09 | 0.905 | F 77% |
| 98 | 6.74 to 7.09 | 1.29 | 0.09 | 0.904 | F 76% |
| 99 | 6.88 to 7.12 | 1.35 | 0.09 | 0.902 | F 78% |
| 100 | 6.91 to 7.16 | 1.31 | 0.09 | 0.901 | F 78% |
| 101 | 6.98 to 7.24 | 1.30 | 0.13 | 0.898 | F 77% |
| 102 | 7.02 to 7.31 | 1.30 | 0.12 | 0.897 | F 78% |
| 103 | 7.12 to 7.37 | 1.24 | 0.09 | 0.895 | F 78% |
| 104 | 7.15 to 7.41 | 1.25 | 0.10 | 0.894 | F 77% |
| 105 | 7.19 to 7.47 | 1.25 | 0.17 | 0.892 | F 75% |
| 106 | 7.26 to 7.50 | 1.30 | 0.18 | 0.891 | F 76% |
| 107 | 7.42 to 7.58 | 1.33 | 0.17 | 0.888 | F 76% |
| 108 | 7.44 to 7.62 | 1.39 | 0.14 | 0.887 | F 76% |
| 109 | 7.57 to 7.72 | 1.30 | 0.13 | 0.885 | F 77% |
| 110 | 7.59 to 7.76 | 1.32 | 0.14 | 0.884 | F 78% |
| 111 | 7.66 to 7.88 | 1.42 | 0.09 | 0.882 | F 79% |
| 112 | 7.69 to 7.92 | 1.45 | 0.12 | 0.881 | F 78% |
| 113 | 7.77 to 8.06 | 1.44 | 0.12 | 0.878 | F 75% |
| 114 | 7.80 to 8.12 | 1.42 | 0.13 | 0.876 | F 74% |
| 115 | 7.82 to 8.15 | 1.39 | 0.10 | 0.875 | F 76% |
| 116 | 7.89 to 8.20 | 1.38 | 0.10 | 0.873 | F 76% |
| 117 | 7.95 to 8.23 | 1.37 | 0.16 | 0.871 | F 76% |
| 118 | 7.99 to 8.28 | 1.42 | 0.15 | 0.870 | F 78% |
| 119 | 8.10 to 8.33 | 1.35 | 0.19 | 0.867 | F 82% |
| 120 | 8.14 to 8.37 | 1.27 | 0.17 | 0.866 | F 79% |
| 121 | 8.30 to 8.53 | 1.36 | 0.12 | 0.862 | F 78% |
| 122 | 8.35 to 8.54 | 1.40 | 0.12 | 0.861 | F 80% |
| 123 | 8.42 to 8.58 | 1.42 | 0.14 | 0.859 | F 83% |
| 124 | 8.46 to 8.63 | 1.42 | 0.12 | 0.858 | F 83% |
| 125 | 8.54 to 8.77 | 1.43 | 0.11 | 0.854 | F 80% |
| 126 | 8.58 to 8.79 | 1.44 | 0.12 | 0.853 | F 81% |
| 127 | 8.66 to 8.91 | 1.42 | 0.11 | 0.851 | F 78% |
| 128 | 8.69 to 8.93 | 1.43 | 0.09 | 0.850 | F 79% |
| 129 | 8.79 to 9.03 | 1.50 | 0.14 | 0.847 | F 79% |
| 130 | 8.82 to 9.10 | 1.45 | 0.10 | 0.846 | F 77% |
| 131 | 8.90 to 9.16 | 1.45 | 0.07 | 0.844 | F 74% |
| 132 | 8.92 to 9.21 | 1.43 | 0.09 | 0.842 | F 74% |
| 133 | 9.03 to 9.28 | 1.41 | 0.10 | 0.839 | F 76% |
| 134 | 9.05 to 9.31 | 1.44 | 0.11 | 0.838 | F 73% |
| 135 | 9.16 to 9.39 | 1.43 | 0.09 | 0.835 | F 75% |
| 136 | 9.20 to 9.43 | 1.42 | 0.11 | 0.833 | F 75% |
| 137 | 9.31 to 9.76 | 1.42 | 0.16 | 0.829 | F 76% |
| 138 | 9.34 to 9.78 | 1.35 | 0.12 | 0.828 | F 75% |
| 139 | 9.41 to 9.81 | 1.36 | 0.10 | 0.826 | F 77% |
| 140 | 9.43 to 9.83 | 1.36 | 0.14 | 0.824 | F 76% |
| 141 | 9.50 to 9.92 | 1.39 | 0.14 | 0.822 | F 74% |
| 142 | 9.56 to 9.99 | 1.35 | 0.14 | 0.820 | F 74% |
| 143 | 9.66 to 10.05 | 1.39 | 0.12 | 0.818 | F 73% |
| 144 | 9.69 to 10.10 | 1.37 | 0.15 | 0.816 | F 74% |
| 145 | 9.83 to 10.18 | 1.28 | 0.10 | 0.811 | F 74% |
| 146 | 9.85 to 10.20 | 1.29 | 0.13 | 0.810 | F 74% |
| 147 | 9.88 to 10.34 | 1.33 | 0.14 | 0.808 | F 71% |
| 148 | 9.93 to 10.36 | 1.35 | 0.15 | 0.807 | F 72% |
| 149 | 10.10 to 10.45 | 1.35 | 0.13 | 0.803 | F 75% |
| 150 | 10.12 to 10.52 | 1.34 | 0.13 | 0.802 | F 76% |
| 151 | 10.27 to 10.60 | 1.33 | 0.16 | 0.798 | F 73% |
| 152 | 10.29 to 10.64 | 1.29 | 0.13 | 0.797 | F 70% |
| 153 | 10.41 to 10.70 | 1.31 | 0.17 | 0.794 | F 70% |
| 154 | 10.45 to 10.80 | 1.29 | 0.14 | 0.792 | F 71% |
| 155 | 10.67 to 10.96 | 1.30 | 0.16 | 0.785 | F 66% |
| 156 | 10.70 to 11.00 | 1.25 | 0.19 | 0.783 | F 67% |
| 157 | 10.80 to 11.02 | 1.23 | 0.19 | 0.780 | F 75% |
| 158 | 10.88 to 11.07 | 1.23 | 0.14 | 0.778 | F 78% |
| 159 | 10.99 to 11.33 | 1.34 | 0.19 | 0.774 | F 74% |
| 160 | 11.03 to 11.38 | 1.36 | 0.29 | 0.772 | F 73% |
| 161 | 11.11 to 11.70 | 1.09 | 0.12 | 0.761 | F 78% |
| 162 | 11.16 to 11.86 | 1.16 | 0.21 | 0.759 | F 77% |
| 163 | 11.21 to 11.93 | 1.17 | 0.15 | 0.755 | F 80% |
| 164 | 11.22 to 12.06 | 1.04 | 0.06 | 0.752 | F 76% |
| 165 | 11.38 to 12.31 | 1.04 | 0.10 | 0.748 | F 77% |
| 166 | 11.42 to 12.33 | 1.10 | 0.11 | 0.746 | F 73% |
| 167 | 11.59 to 12.56 | 0.97 | 0.08 | 0.737 | F 70% |
| 168 | 11.73 to 12.73 | 0.98 | 0.09 | 0.734 | F 69% |
| 169 | 12.08 to 12.92 | 0.99 | 0.06 | 0.723 | F 75% |
| 170 | 12.13 to 13.00 | 1.02 | 0.09 | 0.718 | F 69% |
| 171 | 12.29 to 13.29 | 0.97 | 0.09 | 0.708 | F 62% |
| 172 | 12.30 to 13.82 | 0.96 | 0.10 | 0.704 | F 61% |
| 173 | 13.69 to 14.31 | 0.44 | 0.02 | 0.670 | F 98% |
| 174 | 13.69 to 14.36 | 0.45 | 0.02 | 0.669 | F 97% |
| 175 | 14.53 to 15.26 | 0.32 | 0.03 | 0.639 | F 99% |
| 176 | 14.54 to 15.29 | 0.33 | 0.03 | 0.638 | F 99% |
| 177 | 15.27 to 15.68 | 0.50 | 0.02 | 0.615 | F 86% |
| 178 | 15.27 to 15.74 | 0.50 | 0.03 | 0.614 | F 85% |
| 179 | 15.77 to 16.45 | 0.33 | 0.02 | 0.594 | F 85% |
| 180 | 15.77 to 16.67 | 0.34 | 0.02 | 0.591 | F 85% |

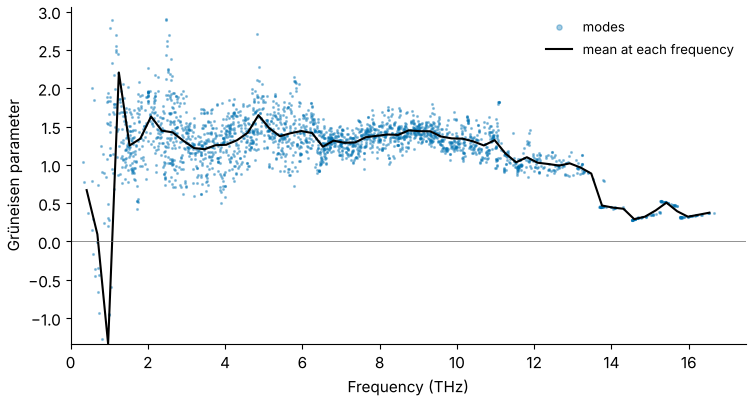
The volume Grüneisen parameters of 2,500 modes of ordering F1-1 picked at random from the mesh, of which 43 lie outside the plot. A positive one softens as the crystal swells. Modes with a negative one hold 1.7% of the heat capacity at 300 K.

#### Expansion to first order

Warming at a fixed cell builds up a thermal pressure, positive in compression, whose slope with temperature is Σ c·γᵢ/V over the modes, where c is a mode's heat capacity. Letting the cell yield turns that into α = S·Σ c·γ/V. At 300 K, Cv = 2.6739 k per atom and V = 16.209 Å³ per atom, so Cv/V = 2.2776 MPa/K.

| Direction | γ, weighted by heat capacity | Thermal pressure's slope (MPa/K) | α (10⁻⁶/K) |
| --- | --- | --- | --- |
| xx | 1.134 | 2.583 | 10.87 |
| yy | 1.289 | 2.937 | 19.61 |
| zz | 1.363 | 3.105 | 26.83 |
| yz | 0.000 | 0.000 | 0.00 |
| xz | 0.072 | 0.163 | 10.28 |
| xy | 0.000 | 0.000 | 0.00 |

The first three add up to a volume coefficient of 57.3×10⁻⁶/K, and the shears are engineering strains. The tensor's principal values are 9.4, 19.6, 28.3×10⁻⁶/K. Zero-point motion alone swells the static cell by 0.98% in volume. The heat capacity at constant pressure adds T·V·α·C·α, which is 0.0601 k per atom at 300 K.

| T (K) | γ = αBV/Cv | α along a (10⁻⁶/K) | along b | along c | α volume | Volume over the static one (%) | Cp (J/(K mol of atoms)) |
| --- | --- | --- | --- | --- | --- | --- | --- |
| 30 | 1.111 | −4.37 | 4.75 | 5.57 | 6.20 | 0.990 | 2.763 |
| 40 | 1.192 | −3.85 | 6.05 | 7.70 | 10.19 | 0.998 | 4.236 |
| 50 | 1.234 | −3.03 | 7.26 | 9.75 | 14.27 | 1.011 | 5.731 |
| 75 | 1.281 | −0.41 | 10.04 | 14.25 | 24.16 | 1.059 | 9.367 |
| 100 | 1.294 | 2.30 | 12.39 | 17.71 | 32.67 | 1.130 | 12.556 |
| 125 | 1.296 | 4.58 | 14.27 | 20.25 | 39.36 | 1.221 | 15.140 |
| 150 | 1.294 | 6.35 | 15.72 | 22.10 | 44.42 | 1.326 | 17.157 |
| 200 | 1.287 | 8.70 | 17.69 | 24.44 | 51.08 | 1.566 | 19.923 |
| 250 | 1.281 | 10.05 | 18.87 | 25.78 | 54.94 | 1.832 | 21.625 |
| 300 | 1.276 | 10.87 | 19.61 | 26.59 | 57.32 | 2.113 | 22.732 |
| 350 | 1.273 | 11.40 | 20.10 | 27.11 | 58.86 | 2.404 | 23.497 |
| 400 | 1.271 | 11.76 | 20.44 | 27.47 | 59.91 | 2.701 | 24.056 |
| 450 | 1.270 | 12.01 | 20.68 | 27.72 | 60.65 | 3.002 | 24.485 |
| 500 | 1.268 | 12.20 | 20.85 | 27.90 | 61.19 | 3.307 | 24.828 |
| 600 | 1.267 | 12.44 | 21.09 | 28.14 | 61.91 | 3.923 | 25.356 |
| 700 | 1.266 | 12.59 | 21.23 | 28.29 | 62.36 | 4.544 | 25.762 |
| 800 | 1.265 | 12.69 | 21.33 | 28.39 | 62.65 | 5.169 | 26.099 |
| 900 | 1.265 | 12.76 | 21.40 | 28.46 | 62.85 | 5.797 | 26.397 |

Under 30 K the mesh is too coarse for the few modes that count. By 1000 K the strain from warming has passed 1.7% in the mean or 3% in one direction, and a theory of first order gives no value.

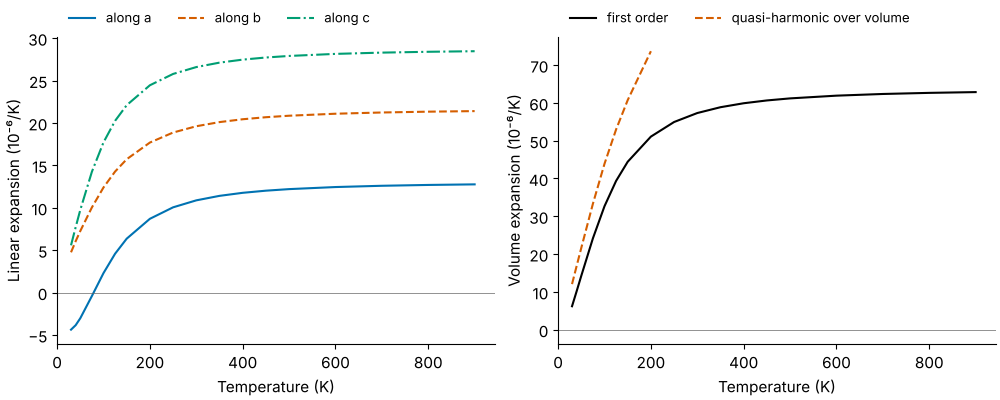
The coefficients of thermal expansion of ordering F1-1, along the conventional cell's axes to first order (left) and of its volume (right). The first-order curves end before the strain from warming passes 1.7% in the mean or 3% in one direction. The quasi-harmonic curve ends where its least free energy leaves the volumes in the fit, or at 1,000 K.

#### The quasi-harmonic approximation over volume

At each of these volumes the cell's shape and the atoms were relaxed in the static potential, and the phonons were calculated again. Energies are in meV per atom, the static one being measured from the static minimum.

| Change (%) | Volume (Å³/atom) | Static energy | Static pressure (GPa) | Lowest mode (THz) | Mean (THz) | Phonons' free energy at 0 K | 300 K | 600 K | 900 K | In the fit |
| --- | --- | --- | --- | --- | --- | --- | --- | --- | --- | --- |
| −3.5 | 15.642 | 3.39 | 1.984 | 0.28 | 7.001 | 43.43 | −1.39 | −117.92 | −273.38 | yes |
| −2.0 | 15.885 | 1.07 | 1.082 | 0.32 | 6.866 | 42.59 | −2.92 | −120.70 | −277.48 | yes |
| −1.0 | 16.047 | 0.26 | 0.524 | 0.31 | 6.785 | 42.09 | −3.71 | −122.12 | −279.56 | yes |
| 0.0 | 16.209 | 0.00 | 0.000 | 0.31 | 6.701 | 41.57 | −4.85 | −124.24 | −282.69 | yes |
| 1.0 | 16.371 | 0.25 | −0.491 | 0.31 | 6.620 | 41.07 | −6.01 | −126.40 | −285.88 | yes |
| 2.0 | 16.533 | 0.98 | −0.950 | 0.30 | 6.541 | 40.58 | −7.19 | −128.61 | −289.16 | yes |
| 3.5 | 16.776 | 2.38 | −1.266 | 0.30 | 6.496 | 40.30 | −7.50 | −129.14 | −289.92 | no |
| 5.0 | 17.019 | 4.69 | −1.779 | 0.30 | 6.401 | 39.71 | −8.78 | −131.53 | −293.46 | no |
| 7.0 | 17.344 | 8.92 | −2.388 | 0.29 | 6.277 | 38.94 | −10.59 | −134.92 | −298.49 | no |
| 9.5 | 17.749 | 15.81 | −3.039 | 0.28 | 6.134 | 38.05 | −12.78 | −139.07 | −304.65 | no |

Modes that are imaginary or under 0.1 THz are left out of the sums, and take their entropy with them. So the fit uses the longest run of volumes round the static one in which a real lowest mode keeps a third of its frequency, the share that is left out changes by under 0.05%, the cell relaxed, and the results lie on smooth curves.

The static energy is fitted by a third-order Birch–Murnaghan curve, which gives the calculated pressures within 0.01 GPa, and the phonons' free energy by a parabola, which misses it at 300 K by at most 0.117 meV per atom. Their sum F is least at the equilibrium volume. There B = V·∂²F/∂V², α = (∂s/∂V)/B with s the entropy, and Cp = Cv + T·V·B·α².

| T (K) | Volume (Å³/atom) | B (GPa) | α volume (10⁻⁶/K) | The same to first order | Cp (J/(K mol of atoms)) |
| --- | --- | --- | --- | --- | --- |
| 0 | 16.3701 | 49.3 | 0.0 | 0.0 | 0.000 |
| 50 | 16.3782 | 48.2 | 21.7 | 14.3 | 5.844 |
| 75 | 16.3893 | 47.3 | 33.3 | 24.2 | 9.536 |
| 100 | 16.4054 | 46.3 | 43.9 | 32.7 | 12.768 |
| 125 | 16.4252 | 45.3 | 53.0 | 39.4 | 15.385 |
| 150 | 16.4486 | 44.2 | 60.7 | 44.4 | 17.434 |
| 200 | 16.5041 | 42.0 | 73.7 | 51.1 | 20.283 |

By 250 K the least free energy has left the volumes in the fit, and no value is given.

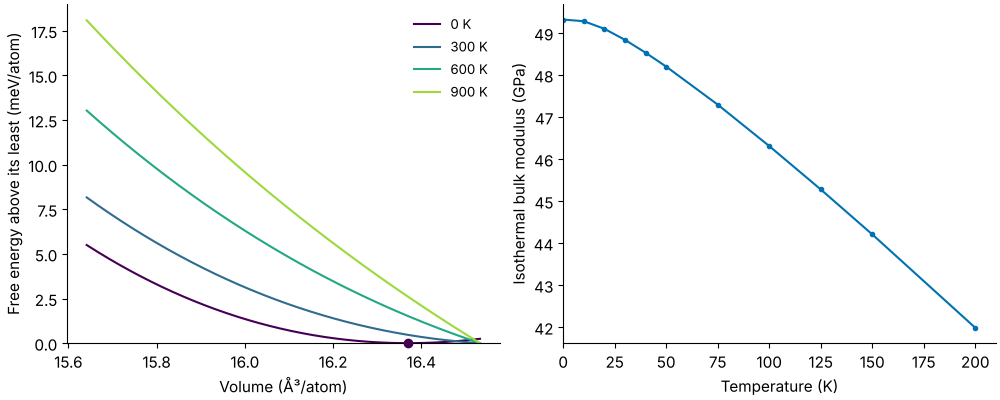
The fitted quasi-harmonic free energy of ordering F1-1 against volume, each curve measured from its own lowest value, with a dot on each minimum that lies inside the range (left). The bulk modulus is the curvature at the minimum (right).

#### Error bars

The first-order calculation was repeated with a supercell of 1200 atoms, a mesh of 14×4×2 and strains of ±1.0%. Its lowest mode is 0.35 THz. At 300 K the two runs give the following.

| Run | α along a (10⁻⁶/K) | along b | along c | α volume | γ = αBV/Cv | Static B (GPa) | Cp (J/(K mol of atoms)) | Entropy (J/(K mol of atoms)) |
| --- | --- | --- | --- | --- | --- | --- | --- | --- |
| Main | 10.87 | 19.61 | 26.59 | 57.32 | 1.28 | 50.72 | 22.73 | 29.47 |
| Repeated | 11.63 | 19.45 | 26.26 | 57.57 | 1.28 | 50.68 | 22.73 | 29.47 |

The route over volume ends at 200 K, so the two theories' difference there is carried to 300 K in proportion to the temperature.

The potential was tested against r²SCAN+rVV10 in a cell of 60 atoms of ordering F1-1, at rest and with every atom moved at random by about 0.06 Å along each axis, one way and then the opposite way. The part of the forces that changes sign is harmonic, and the part that keeps its sign is anharmonic.

| Part | DFT's rms force (eV/Å) | The potential's over DFT's, by least squares | Rms miss |
| --- | --- | --- | --- |
| Harmonic | 0.4952 | 1.02 | 4% |
| Anharmonic | 0.0973 | 1.03 | 5% |

Scaling each set of constants to match DFT gives a further row. The expansion goes as the cubic constants over the square of the harmonic ones, γ as their plain ratio, B as the harmonic ones, and the entropy as −1.5R times their logarithm.

| Value | Source | Arithmetic | Change |
| --- | --- | --- | --- |
| Volume expansion, first order (10⁻⁶/K) | supercell, mesh and strain | 57.57 − 57.32 | 0.25 |
| Volume expansion, first order (10⁻⁶/K) | the two theories | (73.67 − 51.08) × 300/200 | 33.89 |
| Volume expansion, first order (10⁻⁶/K) | the overall force ratio to DFT | 57.32 × (1.02²/1.03 − 1) | 0.58 |
| Grüneisen parameter, αBV/Cv | supercell, mesh and strain | 1.28 − 1.28 | 0.00 |
| Grüneisen parameter, αBV/Cv | the two theories | 33.89 × 0.0223, which is BV/Cv in 10⁶ K | 0.76 |
| Grüneisen parameter, αBV/Cv | the overall force ratio to DFT | 1.28 × (1.02/1.03 − 1) | −0.01 |
| Cp (J/(K mol of atoms)) | supercell, mesh and strain | 22.73 − 22.73 | 0.00 |
| Cp (J/(K mol of atoms)) | the expansion's bar | 2 × 33.90/57.32 × 0.50, which is Cp − Cv | 0.59 |
| Vibrational entropy (J/(K mol of atoms)) | supercell, mesh and strain | 29.47 − 29.47 | 0.00 |
| Vibrational entropy (J/(K mol of atoms)) | the overall force ratio to DFT | 1.5R × ln 1.02 | 0.25 |
| Static bulk modulus (GPa) | supercell, mesh and strain | 50.68 − 50.72 | −0.04 |
| Static bulk modulus (GPa) | the overall force ratio to DFT | 50.72 × (1/1.02 − 1) | −0.99 |

A value's bar is the root of the sum of the squares of its changes, and at least one in the last place that is printed.

### Ordering F1-10

The ordering (P1, 60 atoms) was taken from DFT and relaxed again in the learned potential, since phonons need a structure at rest in the forces that are used. Its volume went from 16.079 to 16.231 Å³ per atom, a change of 0.9%, and the furthest that an atom moved within the cell was 0.072 Å. The conventional cell is then a = 3.550, b = 12.231 and c = 22.436 Å, with α = 89.9°, β = 89.9° and γ = 88.5°.

The force constants come from moving each of the 60 atoms of the primitive cell by ±0.02 Å along three axes, in a supercell of 2760 atoms whose shortest repeat is 36.4 Å. On a mesh of 18×6×2 wave vectors, which avoids Γ, the frequencies reach 16.76 THz and average 6.70 THz. The lowest is 0.31 THz, so none is imaginary.

The mesh's modes are spread as follows, per atom of the crystal. Each mode is divided among the elements by their shares of its kinetic energy.

| Frequency (THz) | All | F | K | Ca | Rb | Au |
| --- | --- | --- | --- | --- | --- | --- |
| 0.00 to 0.56 | 0.0051 | 0.0010 | 0.0001 | 0.0005 | 0.0012 | 0.0023 |
| 0.56 to 1.12 | 0.0804 | 0.0136 | 0.0015 | 0.0039 | 0.0108 | 0.0506 |
| 1.12 to 1.68 | 0.1506 | 0.0287 | 0.0025 | 0.0087 | 0.0214 | 0.0893 |
| 1.68 to 2.24 | 0.1196 | 0.0267 | 0.0034 | 0.0113 | 0.0594 | 0.0188 |
| 2.24 to 2.79 | 0.1508 | 0.0372 | 0.0109 | 0.0167 | 0.0772 | 0.0087 |
| 2.79 to 3.35 | 0.1522 | 0.0505 | 0.0144 | 0.0255 | 0.0557 | 0.0060 |
| 3.35 to 3.91 | 0.1511 | 0.0718 | 0.0127 | 0.0365 | 0.0262 | 0.0039 |
| 3.91 to 4.47 | 0.1639 | 0.0844 | 0.0154 | 0.0463 | 0.0155 | 0.0022 |
| 4.47 to 5.03 | 0.1441 | 0.0799 | 0.0103 | 0.0428 | 0.0097 | 0.0016 |
| 5.03 to 5.59 | 0.1508 | 0.0943 | 0.0093 | 0.0380 | 0.0076 | 0.0015 |
| 5.59 to 6.15 | 0.1306 | 0.0837 | 0.0064 | 0.0359 | 0.0037 | 0.0008 |
| 6.15 to 6.71 | 0.1605 | 0.1213 | 0.0034 | 0.0299 | 0.0036 | 0.0022 |
| 6.71 to 7.26 | 0.1545 | 0.1183 | 0.0037 | 0.0283 | 0.0034 | 0.0008 |
| 7.26 to 7.82 | 0.1593 | 0.1226 | 0.0021 | 0.0324 | 0.0017 | 0.0005 |
| 7.82 to 8.38 | 0.1338 | 0.1033 | 0.0013 | 0.0280 | 0.0007 | 0.0004 |
| 8.38 to 8.94 | 0.1534 | 0.1226 | 0.0009 | 0.0290 | 0.0006 | 0.0003 |
| 8.94 to 9.50 | 0.1369 | 0.1029 | 0.0004 | 0.0331 | 0.0003 | 0.0001 |
| 9.50 to 10.06 | 0.1292 | 0.0957 | 0.0003 | 0.0329 | 0.0002 | 0.0001 |
| 10.06 to 10.62 | 0.1290 | 0.0953 | 0.0002 | 0.0332 | 0.0002 | 0.0001 |
| 10.62 to 11.18 | 0.1056 | 0.0760 | 0.0001 | 0.0293 | 0.0002 | 0.0001 |
| 11.18 to 11.73 | 0.0681 | 0.0522 | 0.0001 | 0.0156 | 0.0001 | 0.0001 |
| 11.73 to 12.29 | 0.0625 | 0.0468 | 0.0002 | 0.0153 | 0.0002 | 0.0001 |
| 12.29 to 12.85 | 0.0446 | 0.0305 | 0.0001 | 0.0138 | 0.0001 | 0.0001 |
| 12.85 to 13.41 | 0.0285 | 0.0172 | 0.0001 | 0.0111 | 0.0001 | 0.0000 |
| 13.41 to 13.97 | 0.0074 | 0.0066 | 0.0000 | 0.0008 | 0.0000 | 0.0000 |
| 13.97 to 14.53 | 0.0241 | 0.0237 | 0.0000 | 0.0004 | 0.0000 | 0.0000 |
| 14.53 to 15.09 | 0.0278 | 0.0275 | 0.0000 | 0.0002 | 0.0000 | 0.0000 |
| 15.09 to 15.65 | 0.0259 | 0.0234 | 0.0000 | 0.0002 | 0.0000 | 0.0023 |
| 15.65 to 16.20 | 0.0370 | 0.0315 | 0.0000 | 0.0003 | 0.0000 | 0.0052 |
| 16.20 to 16.76 | 0.0130 | 0.0110 | 0.0000 | 0.0002 | 0.0000 | 0.0018 |

#### Heat capacity and entropy

With x = hν/kT, a mode adds k·x²eˣ/(eˣ − 1)² to the heat capacity, k[x/(eˣ − 1) − ln(1 − e⁻ˣ)] to the entropy, and hν/2 + kT ln(1 − e⁻ˣ) to the free energy. These are averaged over the mesh, and given per atom. The mean square frequency is 58.41 THz², which corresponds to a Debye temperature of (h/k)·√(5⟨ν²⟩/3) = 474 K.

| T (K) | Free energy (meV) | Energy (meV) | Entropy (k) | Cv (k) | Cv (J/(g K)) |
| --- | --- | --- | --- | --- | --- |
| 0 | 41.59 | 41.59 | 0.0000 | 0.0000 | 0.0000 |
| 30 | 41.46 | 41.90 | 0.1715 | 0.3340 | 0.0655 |
| 40 | 41.26 | 42.26 | 0.2916 | 0.5098 | 0.1000 |
| 50 | 40.95 | 42.78 | 0.4245 | 0.6889 | 0.1351 |
| 75 | 39.65 | 44.74 | 0.7872 | 1.1237 | 0.2204 |
| 100 | 37.55 | 47.58 | 1.1642 | 1.5032 | 0.2948 |
| 125 | 34.64 | 51.16 | 1.5338 | 1.8084 | 0.3547 |
| 150 | 30.95 | 55.32 | 1.8853 | 2.0446 | 0.4010 |
| 200 | 21.43 | 64.88 | 2.5212 | 2.3635 | 0.4635 |
| 250 | 9.35 | 75.51 | 3.0708 | 2.5541 | 0.5009 |
| 300 | −4.93 | 86.79 | 3.5478 | 2.6734 | 0.5243 |
| 350 | −21.14 | 98.49 | 3.9662 | 2.7518 | 0.5397 |
| 400 | −39.04 | 110.47 | 4.3374 | 2.8056 | 0.5502 |
| 450 | −58.46 | 122.64 | 4.6702 | 2.8440 | 0.5577 |
| 500 | −79.24 | 134.96 | 4.9713 | 2.8721 | 0.5633 |
| 600 | −124.42 | 159.89 | 5.4986 | 2.9098 | 0.5707 |
| 700 | −173.79 | 185.07 | 5.9491 | 2.9331 | 0.5752 |
| 800 | −226.78 | 210.41 | 6.3418 | 2.9485 | 0.5782 |
| 900 | −282.96 | 235.87 | 6.6897 | 2.9591 | 0.5803 |
| 1000 | −341.97 | 261.41 | 7.0019 | 2.9668 | 0.5818 |

#### Stiffness

The cell was strained by ±0.6% in each of the six Voigt directions, with shears as engineering strains, and its atoms were relaxed each time. x, y and z are the Cartesian axes in which the conventional cell's unit vectors are a = (1.000, 0.000, 0.000), b = (0.026, 1.000, −0.001), c = (0.002, 0.003, 1.000). Stresses are in GPa, and positive in tension.

| Strain | xx | yy | zz | yz | xz | xy | Energy (meV/atom) | Largest shift (Å) |
| --- | --- | --- | --- | --- | --- | --- | --- | --- |
| +xx | 0.548 | 0.195 | 0.203 | 0.002 | 0.000 | −0.002 | 0.167 | 0.030 |
| −xx | −0.567 | −0.201 | −0.208 | −0.002 | −0.001 | 0.004 | 0.172 | 0.029 |
| +yy | 0.192 | 0.442 | 0.198 | −0.001 | 0.001 | 0.000 | 0.137 | 0.028 |
| −yy | −0.204 | −0.459 | −0.205 | 0.002 | −0.004 | 0.001 | 0.140 | 0.031 |
| +zz | 0.199 | 0.198 | 0.497 | 0.000 | 0.002 | 0.011 | 0.152 | 0.023 |
| −zz | −0.212 | −0.205 | −0.515 | 0.001 | −0.004 | −0.009 | 0.155 | 0.028 |
| +yz | 0.001 | −0.002 | 0.001 | 0.098 | 0.013 | −0.001 | 0.032 | 0.016 |
| −yz | −0.003 | 0.001 | 0.002 | −0.097 | −0.014 | 0.002 | 0.031 | 0.020 |
| +xz | −0.001 | 0.003 | 0.003 | 0.014 | 0.120 | 0.004 | 0.038 | 0.030 |
| −xz | −0.002 | −0.002 | −0.003 | −0.013 | −0.122 | −0.001 | 0.039 | 0.022 |
| +xy | −0.004 | −0.001 | 0.010 | −0.001 | 0.002 | 0.133 | 0.042 | 0.021 |
| −xy | 0.002 | 0.000 | −0.010 | 0.002 | −0.004 | −0.131 | 0.042 | 0.026 |

Each column of the stiffness is the difference between two such stresses over 0.012. So C₁₁ = (0.548 − (−0.567))/0.012 = 92.9 GPa. Making the matrix symmetric and giving it the relaxed structure's symmetry changes no entry by more than 0.1 GPa.

| C (GPa) | xx | yy | zz | yz | xz | xy |
| --- | --- | --- | --- | --- | --- | --- |
| xx | 92.9 | 33.0 | 34.3 | 0.3 | 0.1 | −0.5 |
| yy | 33.0 | 75.1 | 33.6 | −0.3 | 0.4 | −0.1 |
| zz | 34.3 | 33.6 | 84.3 | −0.1 | 0.4 | 1.7 |
| yz | 0.3 | −0.3 | −0.1 | 16.2 | 2.3 | −0.3 |
| xz | 0.1 | 0.4 | 0.4 | 2.3 | 20.1 | 0.5 |
| xy | −0.5 | −0.1 | 1.7 | −0.3 | 0.5 | 22.0 |

Its least eigenvalue is 15.1 GPa, so it resists every strain. Its inverse is the compliance S, and one over the sum of S's upper left nine entries is the static bulk modulus under even pressure, 50.1 GPa.

#### Grüneisen parameters

The force constants were calculated again in each of the twelve strained cells. A mode with eigenvector e and angular frequency ω then has γᵢ = −⟨e|∂D/∂εᵢ|e⟩/(2ω²) = −∂ln ω/∂εᵢ, where D is the dynamical matrix, and its volume parameter is the mean of γ along x, y and z. The optical modes at Γ are these. Modes within 0.005 THz share their mean. No separate long-range electric term is added to the phonons, so the splitting of longitudinal from transverse optical modes is missing at Γ and rough near it.

| Mode | THz | Mostly | γ xx | γ yy | γ zz | γ volume |
| --- | --- | --- | --- | --- | --- | --- |
| 4 | 0.49 | Au 53% | −0.18 | −6.72 | −7.13 | −4.68 |
| 5 | 0.74 | Au 34% | 0.67 | −3.45 | −3.47 | −2.08 |
| 6 | 0.84 | F 29% | 0.29 | 1.38 | 0.46 | 0.71 |
| 7 | 0.88 | Au 54% | 0.86 | 1.88 | 0.43 | 1.06 |
| 8 | 0.95 | F 33% | 0.83 | 1.05 | 1.55 | 1.14 |
| 9 | 1.13 | Au 72% | 2.29 | 1.87 | 3.18 | 2.45 |
| 10 | 1.15 | Rb 35% | 1.61 | 0.79 | 2.13 | 1.51 |
| 11 | 1.19 | Au 68% | 2.03 | 3.43 | 3.96 | 3.14 |
| 12 | 1.22 | Au 36% | 1.04 | 2.94 | 2.25 | 2.08 |
| 13 | 1.29 | Au 69% | 0.63 | 4.35 | 5.56 | 3.51 |
| 14 | 1.32 | Au 29% | 2.27 | 0.40 | 0.45 | 1.04 |
| 15 | 1.42 | Au 64% | 0.61 | 1.92 | 2.79 | 1.77 |
| 16 | 1.48 | Au 47% | 0.58 | 1.60 | 1.21 | 1.13 |
| 17 | 1.52 | Au 38% | 1.24 | 1.87 | 2.26 | 1.79 |
| 18 | 1.58 | Rb 38% | 1.38 | 2.22 | 0.93 | 1.51 |
| 19 | 1.66 | Rb 36% | 1.92 | 2.30 | 1.98 | 2.07 |
| 20 | 1.67 | Rb 34% | 1.33 | 2.10 | 1.48 | 1.63 |
| 21 | 1.77 | Au 36% | 1.14 | 1.89 | 1.61 | 1.55 |
| 22 | 1.90 | Rb 45% | 2.44 | 2.02 | 2.55 | 2.34 |
| 23 | 1.94 | Rb 36% | 1.20 | 2.31 | 2.25 | 1.92 |
| 24 | 2.02 | Rb 39% | 1.84 | 2.19 | 2.64 | 2.23 |
| 25 | 2.12 | Rb 41% | 1.23 | 1.64 | 1.46 | 1.44 |
| 26 | 2.13 | Rb 60% | 2.15 | 2.75 | 3.02 | 2.64 |
| 27 | 2.18 | Rb 60% | 2.38 | 2.19 | 2.89 | 2.49 |
| 28 | 2.21 | F 35% | 1.84 | 1.96 | 1.40 | 1.73 |
| 29 | 2.26 | Rb 63% | 1.62 | 1.77 | 2.43 | 1.94 |
| 30 | 2.37 | Rb 42% | 2.89 | 1.80 | 2.59 | 2.43 |
| 31 | 2.42 | F 33% | 1.36 | 1.51 | 2.20 | 1.69 |
| 32 | 2.47 | K 40% | 4.02 | 2.28 | 2.90 | 3.06 |
| 33 | 2.53 | Rb 40% | 1.71 | 1.93 | 2.00 | 1.88 |
| 34 | 2.60 | F 32% | 1.66 | 2.13 | 1.60 | 1.80 |
| 35 | 2.61 | F 39% | 1.13 | 1.11 | 1.06 | 1.10 |
| 36 | 2.65 | Rb 36% | 0.88 | 1.20 | 1.56 | 1.21 |
| 37 | 2.77 | F 43% | 1.07 | 2.07 | 0.60 | 1.25 |
| 38 | 2.81 | F 41% | 0.95 | 1.06 | 1.39 | 1.13 |
| 39 | 2.91 | Rb 32% | 1.02 | 1.57 | 1.48 | 1.36 |
| 40 | 2.95 | F 47% | 0.84 | 1.36 | 1.40 | 1.20 |
| 41 | 3.01 | F 37% | 1.32 | 2.25 | 1.39 | 1.65 |
| 42 | 3.05 | Rb 39% | 1.43 | 1.24 | 1.21 | 1.29 |
| 43 | 3.12 | Rb 46% | 1.43 | 1.51 | 1.54 | 1.49 |
| 44 | 3.19 | F 36% | 1.03 | 1.73 | 1.05 | 1.27 |
| 45 | 3.26 | Ca 45% | 0.38 | 0.81 | 1.00 | 0.73 |
| 46 | 3.30 | Rb 37% | 1.78 | 1.32 | 1.85 | 1.65 |
| 47 | 3.33 | F 47% | 1.23 | 1.38 | 1.47 | 1.36 |
| 48 | 3.39 | F 42% | 1.04 | 1.45 | 1.42 | 1.31 |
| 49 | 3.41 | F 43% | 1.13 | 1.67 | 1.80 | 1.54 |
| 50 | 3.49 | F 49% | 0.73 | 1.45 | 1.67 | 1.29 |
| 51 | 3.57 | F 57% | 1.40 | 1.89 | 2.22 | 1.84 |
| 52 | 3.61 | F 56% | 1.24 | 1.62 | 1.70 | 1.52 |
| 53 | 3.67 | F 45% | 0.88 | 1.88 | 1.32 | 1.36 |
| 54 | 3.76 | F 41% | 1.11 | 1.25 | 1.38 | 1.25 |
| 55 | 3.80 | Ca 51% | 0.53 | 1.08 | 0.95 | 0.85 |
| 56 | 3.87 | F 50% | 0.99 | 1.16 | 1.04 | 1.06 |
| 57 | 3.95 | F 54% | 0.44 | 1.48 | 0.58 | 0.83 |
| 58 | 3.98 | F 39% | 0.87 | 2.20 | 1.62 | 1.56 |
| 59 | 4.15 | F 46% | 0.56 | 2.04 | 1.66 | 1.42 |
| 60 | 4.23 | F 52% | 1.16 | 2.06 | 1.71 | 1.64 |
| 61 | 4.29 | F 46% | 1.67 | 2.27 | 1.55 | 1.83 |
| 62 | 4.34 | F 48% | 1.24 | 1.90 | 1.78 | 1.64 |
| 63 | 4.44 | F 55% | 1.62 | 2.53 | 1.90 | 2.02 |
| 64 | 4.52 | F 45% | 1.39 | 2.09 | 1.75 | 1.74 |
| 65 | 4.60 | F 55% | 1.21 | 1.98 | 1.38 | 1.52 |
| 66 | 4.67 | F 65% | 1.46 | 2.02 | 1.73 | 1.74 |
| 67 | 4.69 | F 62% | 1.49 | 2.34 | 1.49 | 1.77 |
| 68 | 4.74 | F 63% | 1.58 | 2.40 | 2.08 | 2.02 |
| 69 | 4.78 | F 59% | 1.62 | 1.95 | 2.28 | 1.95 |
| 70 | 4.87 | F 60% | 1.62 | 2.24 | 1.71 | 1.86 |
| 71 | 4.88 | F 60% | 1.62 | 2.24 | 1.71 | 1.86 |
| 72 | 4.93 | F 54% | 1.00 | 1.65 | 1.83 | 1.49 |
| 73 | 5.04 | F 64% | 1.20 | 1.95 | 1.56 | 1.57 |
| 74 | 5.05 | F 74% | 1.69 | 1.58 | 1.87 | 1.71 |
| 75 | 5.19 | F 66% | 1.62 | 1.45 | 1.42 | 1.50 |
| 76 | 5.25 | F 68% | 2.37 | 1.47 | 1.68 | 1.84 |
| 77 | 5.28 | F 65% | 2.57 | 1.62 | 1.64 | 1.94 |
| 78 | 5.34 | F 67% | 1.41 | 1.82 | 1.71 | 1.65 |
| 79 | 5.40 | F 63% | 1.76 | 1.75 | 2.49 | 2.00 |
| 80 | 5.42 | F 66% | 1.24 | 1.47 | 1.36 | 1.36 |
| 81 | 5.48 | F 71% | 1.57 | 1.72 | 2.00 | 1.76 |
| 82 | 5.56 | F 61% | 1.40 | 1.47 | 1.71 | 1.53 |
| 83 | 5.65 | F 72% | 1.90 | 1.37 | 2.04 | 1.77 |
| 84 | 5.73 | F 73% | 0.94 | 1.87 | 1.61 | 1.47 |
| 85 | 5.76 | F 75% | 1.53 | 1.29 | 1.49 | 1.44 |
| 86 | 5.86 | F 78% | 1.52 | 1.72 | 1.82 | 1.69 |
| 87 | 5.88 | F 86% | 1.86 | 1.44 | 2.00 | 1.76 |
| 88 | 5.93 | F 70% | 1.27 | 2.09 | 1.62 | 1.66 |
| 89 | 6.13 | F 77% | 1.42 | 1.86 | 1.38 | 1.55 |
| 90 | 6.23 | F 76% | 1.37 | 1.72 | 1.39 | 1.49 |
| 91 | 6.36 | F 87% | 0.55 | 1.23 | 1.10 | 0.96 |
| 92 | 6.42 | F 89% | 0.56 | 1.22 | 1.24 | 1.00 |
| 93 | 6.46 | F 77% | 0.50 | 1.20 | 1.05 | 0.92 |
| 94 | 6.55 | F 82% | 0.82 | 1.37 | 1.43 | 1.21 |
| 95 | 6.61 | F 65% | 0.28 | 1.08 | 1.62 | 0.99 |
| 96 | 6.64 | F 79% | 0.62 | 1.10 | 1.93 | 1.22 |
| 97 | 6.73 | F 75% | 0.90 | 1.41 | 1.48 | 1.26 |
| 98 | 6.79 | F 78% | 1.17 | 1.36 | 1.40 | 1.31 |
| 99 | 6.97 | F 84% | 1.28 | 1.54 | 1.30 | 1.37 |
| 100 | 7.06 | F 79% | 1.33 | 1.73 | 1.51 | 1.53 |
| 101 | 7.18 | F 76% | 1.88 | 1.31 | 1.70 | 1.63 |
| 102 | 7.26 | F 78% | 1.88 | 1.44 | 1.29 | 1.54 |
| 103 | 7.32 | F 81% | 1.91 | 1.59 | 1.09 | 1.53 |
| 104 | 7.35 | F 79% | 1.31 | 1.25 | 0.94 | 1.17 |
| 105 | 7.44 | F 83% | 1.72 | 1.21 | 1.09 | 1.34 |
| 106 | 7.47 | F 70% | 0.97 | 1.77 | 1.11 | 1.28 |
| 107 | 7.51 | F 86% | 1.53 | 1.12 | 1.49 | 1.38 |
| 108 | 7.60 | F 70% | 1.25 | 2.28 | 1.13 | 1.55 |
| 109 | 7.65 | F 85% | 1.83 | 1.17 | 1.10 | 1.37 |
| 110 | 7.71 | F 74% | 1.54 | 1.54 | 1.65 | 1.57 |
| 111 | 7.77 | F 84% | 1.84 | 1.13 | 1.12 | 1.37 |
| 112 | 7.82 | F 78% | 1.42 | 1.47 | 1.57 | 1.48 |
| 113 | 7.98 | F 75% | 2.51 | 0.96 | 1.51 | 1.66 |
| 114 | 8.04 | F 76% | 2.08 | 1.00 | 1.15 | 1.41 |
| 115 | 8.10 | F 71% | 1.75 | 1.13 | 1.33 | 1.40 |
| 116 | 8.15 | F 89% | 2.22 | 0.41 | 2.09 | 1.57 |
| 117 | 8.17 | F 84% | 1.94 | 0.70 | 1.99 | 1.54 |
| 118 | 8.19 | F 91% | 2.07 | 0.67 | 2.00 | 1.58 |
| 119 | 8.23 | F 76% | 1.75 | 0.97 | 1.07 | 1.26 |
| 120 | 8.27 | F 68% | 1.50 | 0.78 | 2.10 | 1.46 |
| 121 | 8.43 | F 84% | 1.58 | 1.17 | 1.13 | 1.29 |
| 122 | 8.45 | F 85% | 1.70 | 1.59 | 0.88 | 1.39 |
| 123 | 8.45 | F 82% | 1.70 | 1.59 | 0.88 | 1.39 |
| 124 | 8.54 | F 87% | 1.81 | 1.30 | 0.81 | 1.30 |
| 125 | 8.56 | F 85% | 1.81 | 1.25 | 1.01 | 1.36 |
| 126 | 8.66 | F 80% | 1.69 | 1.04 | 0.90 | 1.21 |
| 127 | 8.82 | F 65% | 1.42 | 1.24 | 1.13 | 1.26 |
| 128 | 8.91 | F 70% | 1.32 | 1.60 | 1.12 | 1.35 |
| 129 | 8.94 | F 70% | 1.54 | 1.32 | 1.17 | 1.34 |
| 130 | 9.03 | F 81% | 2.14 | 1.61 | 0.85 | 1.53 |
| 131 | 9.08 | F 83% | 1.55 | 1.52 | 1.07 | 1.38 |
| 132 | 9.10 | F 82% | 2.13 | 1.70 | 0.68 | 1.50 |
| 133 | 9.19 | F 70% | 0.94 | 1.64 | 0.97 | 1.19 |
| 134 | 9.22 | F 73% | 1.47 | 1.00 | 0.97 | 1.15 |
| 135 | 9.29 | F 71% | 1.50 | 1.46 | 0.92 | 1.29 |
| 136 | 9.43 | F 76% | 1.51 | 1.22 | 0.92 | 1.22 |
| 137 | 9.51 | F 74% | 1.79 | 0.99 | 0.96 | 1.25 |
| 138 | 9.62 | F 64% | 1.38 | 0.91 | 1.29 | 1.19 |
| 139 | 9.71 | F 86% | 1.65 | 1.42 | 0.98 | 1.35 |
| 140 | 9.77 | F 62% | 2.62 | 0.73 | 2.55 | 1.97 |
| 141 | 9.85 | F 63% | 2.76 | 0.68 | 2.66 | 2.03 |
| 142 | 9.86 | F 89% | 1.10 | 1.71 | 0.55 | 1.12 |
| 143 | 9.92 | F 71% | 1.81 | 0.93 | 1.15 | 1.30 |
| 144 | 9.97 | F 71% | 1.43 | 1.12 | 1.07 | 1.21 |
| 145 | 10.05 | F 85% | 1.46 | 0.84 | 1.07 | 1.12 |
| 146 | 10.07 | F 89% | 1.44 | 0.91 | 0.95 | 1.10 |
| 147 | 10.12 | F 63% | 2.19 | 1.54 | 0.47 | 1.40 |
| 148 | 10.16 | F 64% | 2.06 | 1.58 | 0.39 | 1.34 |
| 149 | 10.28 | F 88% | 1.16 | 1.00 | 1.18 | 1.11 |
| 150 | 10.31 | F 92% | 1.25 | 0.69 | 1.41 | 1.11 |
| 151 | 10.59 | F 71% | 1.38 | 1.15 | 1.67 | 1.40 |
| 152 | 10.63 | F 79% | 1.34 | 0.93 | 1.18 | 1.15 |
| 153 | 10.70 | F 75% | 1.46 | 0.80 | 1.01 | 1.09 |
| 154 | 10.79 | F 68% | 1.47 | 0.80 | 0.78 | 1.02 |
| 155 | 10.84 | F 68% | 1.54 | 1.01 | 0.59 | 1.04 |
| 156 | 10.94 | F 68% | 1.40 | 1.01 | 0.89 | 1.10 |
| 157 | 10.98 | F 76% | 1.34 | 1.10 | 0.52 | 0.99 |
| 158 | 11.01 | F 78% | 1.33 | 1.07 | 0.65 | 1.02 |
| 159 | 11.14 | F 64% | 1.21 | 1.07 | 1.14 | 1.14 |
| 160 | 11.22 | F 63% | 1.52 | 0.87 | 1.15 | 1.18 |
| 161 | 11.33 | F 80% | 1.26 | 1.27 | 1.30 | 1.28 |
| 162 | 11.52 | F 81% | 0.90 | 1.20 | 1.17 | 1.09 |
| 163 | 11.83 | F 86% | 1.13 | 1.10 | 1.75 | 1.33 |
| 164 | 11.94 | F 80% | 0.88 | 0.93 | 1.45 | 1.09 |
| 165 | 11.99 | F 63% | 0.96 | 1.09 | 0.42 | 0.82 |
| 166 | 12.03 | F 81% | 0.93 | 1.17 | 1.29 | 1.13 |
| 167 | 12.33 | F 72% | 1.03 | 0.88 | 1.46 | 1.13 |
| 168 | 12.70 | F 64% | 1.18 | 0.96 | 1.05 | 1.06 |
| 169 | 12.86 | F 64% | 1.36 | 0.80 | 1.19 | 1.12 |
| 170 | 12.92 | F 63% | 1.03 | 0.95 | 1.23 | 1.07 |
| 171 | 13.12 | F 63% | 1.08 | 0.84 | 1.28 | 1.07 |
| 172 | 13.34 | F 61% | 0.69 | 0.87 | 1.41 | 0.99 |
| 173 | 14.39 | F 98% | 0.15 | 0.23 | 0.70 | 0.36 |
| 174 | 14.65 | F 98% | 0.23 | 0.32 | 0.62 | 0.39 |
| 175 | 15.27 | F 98% | 0.16 | 0.32 | 0.64 | 0.37 |
| 176 | 15.39 | F 99% | 0.14 | 0.38 | 0.76 | 0.43 |
| 177 | 15.81 | F 86% | 0.18 | 0.40 | 0.73 | 0.44 |
| 178 | 15.93 | F 85% | 0.19 | 0.42 | 0.71 | 0.44 |
| 179 | 16.34 | F 84% | 0.11 | 0.37 | 0.63 | 0.37 |
| 180 | 16.78 | F 85% | 0.18 | 0.40 | 0.63 | 0.40 |

Over the whole mesh, with the branches numbered by frequency at each wave vector:

| Branch | Range (THz) | Mean γ | Its standard deviation | Heat capacity at 300 K (k) | Mostly |
| --- | --- | --- | --- | --- | --- |
| 1 | 0.31 to 0.86 | −3.64 | 2.47 | 0.999 | Au 60% |
| 2 | 0.33 to 0.94 | −1.56 | 1.38 | 0.999 | Au 69% |
| 3 | 0.48 to 0.99 | −1.19 | 1.76 | 0.998 | Au 69% |
| 4 | 0.56 to 1.04 | −0.16 | 1.13 | 0.998 | Au 67% |
| 5 | 0.70 to 1.30 | 1.88 | 1.12 | 0.997 | Au 62% |
| 6 | 0.81 to 1.33 | 2.02 | 0.97 | 0.997 | Au 67% |
| 7 | 0.92 to 1.38 | 1.46 | 0.43 | 0.997 | Au 65% |
| 8 | 1.04 to 1.47 | 1.44 | 0.34 | 0.996 | Au 66% |
| 9 | 1.11 to 1.52 | 1.60 | 0.69 | 0.996 | Au 62% |
| 10 | 1.14 to 1.59 | 1.47 | 0.45 | 0.996 | Au 62% |
| 11 | 1.17 to 1.65 | 1.23 | 0.59 | 0.995 | Au 65% |
| 12 | 1.23 to 1.67 | 1.38 | 0.59 | 0.995 | Au 63% |
| 13 | 1.27 to 1.74 | 1.11 | 0.42 | 0.995 | Au 49% |
| 14 | 1.33 to 1.83 | 1.24 | 0.39 | 0.994 | Au 34% |
| 15 | 1.39 to 1.99 | 1.58 | 0.28 | 0.993 | Rb 55% |
| 16 | 1.45 to 2.01 | 1.57 | 0.30 | 0.993 | Rb 60% |
| 17 | 1.51 to 2.10 | 1.39 | 0.22 | 0.992 | Rb 53% |
| 18 | 1.58 to 2.20 | 1.38 | 0.33 | 0.992 | Rb 54% |
| 19 | 1.63 to 2.29 | 1.56 | 0.25 | 0.991 | Rb 55% |
| 20 | 1.70 to 2.31 | 1.78 | 0.26 | 0.990 | Rb 61% |
| 21 | 1.76 to 2.37 | 1.50 | 0.23 | 0.990 | Rb 56% |
| 22 | 1.87 to 2.45 | 1.36 | 0.38 | 0.989 | Rb 54% |
| 23 | 1.93 to 2.69 | 1.47 | 0.31 | 0.988 | Rb 56% |
| 24 | 1.99 to 2.74 | 1.43 | 0.37 | 0.988 | Rb 55% |
| 25 | 2.07 to 2.78 | 1.47 | 0.35 | 0.987 | Rb 52% |
| 26 | 2.12 to 2.81 | 1.49 | 0.35 | 0.986 | Rb 56% |
| 27 | 2.15 to 2.84 | 1.37 | 0.48 | 0.986 | Rb 51% |
| 28 | 2.22 to 2.94 | 1.33 | 0.49 | 0.985 | Rb 46% |
| 29 | 2.28 to 3.04 | 1.31 | 0.41 | 0.984 | Rb 42% |
| 30 | 2.32 to 3.09 | 1.41 | 0.33 | 0.984 | Rb 40% |
| 31 | 2.38 to 3.16 | 1.46 | 0.40 | 0.983 | Rb 40% |
| 32 | 2.44 to 3.24 | 1.60 | 0.44 | 0.982 | Rb 41% |
| 33 | 2.52 to 3.29 | 1.52 | 0.37 | 0.982 | Rb 39% |
| 34 | 2.55 to 3.35 | 1.52 | 0.42 | 0.981 | Rb 41% |
| 35 | 2.62 to 3.39 | 1.37 | 0.30 | 0.980 | Rb 40% |
| 36 | 2.67 to 3.47 | 1.32 | 0.27 | 0.979 | F 35% |
| 37 | 2.71 to 3.55 | 1.22 | 0.26 | 0.979 | F 39% |
| 38 | 2.77 to 3.65 | 1.18 | 0.31 | 0.978 | F 41% |
| 39 | 2.83 to 3.71 | 1.25 | 0.22 | 0.977 | F 43% |
| 40 | 2.92 to 3.76 | 1.28 | 0.21 | 0.976 | F 42% |
| 41 | 2.94 to 3.81 | 1.27 | 0.23 | 0.975 | F 45% |
| 42 | 3.02 to 3.90 | 1.34 | 0.24 | 0.974 | F 47% |
| 43 | 3.07 to 3.97 | 1.30 | 0.27 | 0.973 | F 48% |
| 44 | 3.11 to 4.00 | 1.27 | 0.25 | 0.973 | F 49% |
| 45 | 3.18 to 4.04 | 1.30 | 0.20 | 0.972 | F 51% |
| 46 | 3.29 to 4.11 | 1.40 | 0.23 | 0.971 | F 51% |
| 47 | 3.31 to 4.15 | 1.42 | 0.26 | 0.970 | F 53% |
| 48 | 3.39 to 4.18 | 1.40 | 0.25 | 0.969 | F 51% |
| 49 | 3.43 to 4.25 | 1.32 | 0.23 | 0.968 | F 51% |
| 50 | 3.54 to 4.27 | 1.28 | 0.18 | 0.967 | F 50% |
| 51 | 3.58 to 4.31 | 1.30 | 0.18 | 0.967 | F 52% |
| 52 | 3.62 to 4.35 | 1.28 | 0.19 | 0.966 | F 50% |
| 53 | 3.67 to 4.43 | 1.28 | 0.22 | 0.965 | F 50% |
| 54 | 3.75 to 4.45 | 1.28 | 0.21 | 0.964 | F 50% |
| 55 | 3.79 to 4.52 | 1.33 | 0.25 | 0.963 | F 48% |
| 56 | 3.84 to 4.57 | 1.45 | 0.25 | 0.962 | F 48% |
| 57 | 3.92 to 4.62 | 1.45 | 0.24 | 0.961 | F 48% |
| 58 | 4.01 to 4.65 | 1.45 | 0.21 | 0.960 | F 48% |
| 59 | 4.06 to 4.71 | 1.42 | 0.20 | 0.959 | F 48% |
| 60 | 4.12 to 4.79 | 1.47 | 0.18 | 0.957 | F 49% |
| 61 | 4.17 to 4.85 | 1.63 | 0.28 | 0.956 | F 52% |
| 62 | 4.23 to 4.93 | 1.52 | 0.16 | 0.955 | F 54% |
| 63 | 4.35 to 4.99 | 1.60 | 0.18 | 0.953 | F 57% |
| 64 | 4.43 to 5.06 | 1.62 | 0.14 | 0.952 | F 55% |
| 65 | 4.53 to 5.16 | 1.56 | 0.20 | 0.951 | F 57% |
| 66 | 4.58 to 5.21 | 1.51 | 0.27 | 0.949 | F 59% |
| 67 | 4.61 to 5.29 | 1.49 | 0.27 | 0.948 | F 60% |
| 68 | 4.70 to 5.34 | 1.54 | 0.28 | 0.947 | F 63% |
| 69 | 4.74 to 5.38 | 1.53 | 0.28 | 0.946 | F 64% |
| 70 | 4.84 to 5.45 | 1.48 | 0.32 | 0.944 | F 64% |
| 71 | 4.90 to 5.51 | 1.45 | 0.28 | 0.943 | F 64% |
| 72 | 4.96 to 5.56 | 1.46 | 0.21 | 0.942 | F 62% |
| 73 | 5.02 to 5.65 | 1.38 | 0.25 | 0.941 | F 61% |
| 74 | 5.08 to 5.69 | 1.34 | 0.26 | 0.939 | F 60% |
| 75 | 5.16 to 5.75 | 1.39 | 0.21 | 0.938 | F 60% |
| 76 | 5.21 to 5.81 | 1.38 | 0.29 | 0.937 | F 59% |
| 77 | 5.28 to 5.87 | 1.40 | 0.27 | 0.935 | F 60% |
| 78 | 5.36 to 5.94 | 1.38 | 0.27 | 0.934 | F 61% |
| 79 | 5.40 to 5.99 | 1.34 | 0.26 | 0.932 | F 61% |
| 80 | 5.44 to 6.10 | 1.48 | 0.19 | 0.930 | F 62% |
| 81 | 5.50 to 6.18 | 1.44 | 0.17 | 0.929 | F 69% |
| 82 | 5.55 to 6.28 | 1.47 | 0.18 | 0.927 | F 69% |
| 83 | 5.63 to 6.36 | 1.44 | 0.24 | 0.926 | F 70% |
| 84 | 5.71 to 6.41 | 1.46 | 0.18 | 0.924 | F 71% |
| 85 | 5.76 to 6.49 | 1.41 | 0.17 | 0.923 | F 70% |
| 86 | 5.85 to 6.53 | 1.42 | 0.20 | 0.921 | F 72% |
| 87 | 5.90 to 6.60 | 1.43 | 0.16 | 0.920 | F 74% |
| 88 | 5.93 to 6.62 | 1.39 | 0.13 | 0.918 | F 74% |
| 89 | 6.11 to 6.65 | 1.33 | 0.15 | 0.916 | F 77% |
| 90 | 6.16 to 6.69 | 1.32 | 0.15 | 0.915 | F 77% |
| 91 | 6.35 to 6.73 | 1.20 | 0.16 | 0.913 | F 79% |
| 92 | 6.40 to 6.77 | 1.17 | 0.18 | 0.912 | F 78% |
| 93 | 6.45 to 6.82 | 1.20 | 0.15 | 0.911 | F 78% |
| 94 | 6.48 to 6.88 | 1.23 | 0.10 | 0.910 | F 77% |
| 95 | 6.56 to 6.92 | 1.22 | 0.10 | 0.908 | F 75% |
| 96 | 6.62 to 7.02 | 1.25 | 0.08 | 0.907 | F 76% |
| 97 | 6.69 to 7.07 | 1.27 | 0.07 | 0.905 | F 76% |
| 98 | 6.74 to 7.08 | 1.27 | 0.07 | 0.904 | F 78% |
| 99 | 6.89 to 7.14 | 1.35 | 0.11 | 0.901 | F 78% |
| 100 | 6.94 to 7.18 | 1.34 | 0.14 | 0.900 | F 78% |
| 101 | 7.01 to 7.24 | 1.35 | 0.16 | 0.898 | F 76% |
| 102 | 7.04 to 7.30 | 1.32 | 0.15 | 0.897 | F 77% |
| 103 | 7.11 to 7.35 | 1.27 | 0.11 | 0.895 | F 78% |
| 104 | 7.16 to 7.41 | 1.21 | 0.09 | 0.894 | F 77% |
| 105 | 7.21 to 7.45 | 1.25 | 0.13 | 0.892 | F 75% |
| 106 | 7.28 to 7.50 | 1.30 | 0.18 | 0.891 | F 76% |
| 107 | 7.41 to 7.58 | 1.33 | 0.15 | 0.888 | F 77% |
| 108 | 7.48 to 7.63 | 1.36 | 0.14 | 0.887 | F 77% |
| 109 | 7.54 to 7.70 | 1.32 | 0.14 | 0.885 | F 78% |
| 110 | 7.59 to 7.74 | 1.30 | 0.14 | 0.884 | F 78% |
| 111 | 7.60 to 7.90 | 1.34 | 0.08 | 0.882 | F 78% |
| 112 | 7.65 to 7.96 | 1.37 | 0.10 | 0.881 | F 77% |
| 113 | 7.73 to 8.02 | 1.40 | 0.12 | 0.878 | F 76% |
| 114 | 7.79 to 8.07 | 1.38 | 0.13 | 0.877 | F 75% |
| 115 | 7.81 to 8.14 | 1.37 | 0.10 | 0.875 | F 76% |
| 116 | 7.87 to 8.19 | 1.35 | 0.08 | 0.873 | F 75% |
| 117 | 7.93 to 8.24 | 1.35 | 0.15 | 0.871 | F 78% |
| 118 | 7.95 to 8.28 | 1.38 | 0.15 | 0.870 | F 79% |
| 119 | 8.07 to 8.31 | 1.31 | 0.16 | 0.868 | F 81% |
| 120 | 8.14 to 8.37 | 1.26 | 0.12 | 0.866 | F 79% |
| 121 | 8.29 to 8.49 | 1.33 | 0.12 | 0.863 | F 78% |
| 122 | 8.37 to 8.52 | 1.39 | 0.12 | 0.861 | F 80% |
| 123 | 8.43 to 8.58 | 1.38 | 0.12 | 0.859 | F 83% |
| 124 | 8.51 to 8.64 | 1.40 | 0.09 | 0.857 | F 82% |
| 125 | 8.56 to 8.73 | 1.40 | 0.12 | 0.855 | F 80% |
| 126 | 8.63 to 8.79 | 1.40 | 0.13 | 0.853 | F 80% |
| 127 | 8.67 to 8.89 | 1.40 | 0.10 | 0.851 | F 78% |
| 128 | 8.72 to 8.93 | 1.41 | 0.09 | 0.849 | F 79% |
| 129 | 8.79 to 9.00 | 1.47 | 0.16 | 0.847 | F 78% |
| 130 | 8.81 to 9.12 | 1.41 | 0.09 | 0.846 | F 77% |
| 131 | 8.90 to 9.18 | 1.43 | 0.07 | 0.844 | F 75% |
| 132 | 8.94 to 9.22 | 1.42 | 0.10 | 0.842 | F 73% |
| 133 | 9.05 to 9.30 | 1.40 | 0.11 | 0.839 | F 76% |
| 134 | 9.08 to 9.34 | 1.42 | 0.09 | 0.837 | F 74% |
| 135 | 9.17 to 9.39 | 1.41 | 0.07 | 0.834 | F 75% |
| 136 | 9.21 to 9.46 | 1.41 | 0.11 | 0.833 | F 76% |
| 137 | 9.30 to 9.74 | 1.40 | 0.16 | 0.829 | F 78% |
| 138 | 9.34 to 9.78 | 1.33 | 0.10 | 0.828 | F 77% |
| 139 | 9.37 to 9.82 | 1.34 | 0.11 | 0.826 | F 77% |
| 140 | 9.42 to 9.87 | 1.37 | 0.13 | 0.824 | F 76% |
| 141 | 9.50 to 9.93 | 1.36 | 0.12 | 0.822 | F 73% |
| 142 | 9.55 to 9.99 | 1.38 | 0.16 | 0.820 | F 73% |
| 143 | 9.68 to 10.03 | 1.42 | 0.13 | 0.817 | F 73% |
| 144 | 9.75 to 10.08 | 1.37 | 0.14 | 0.814 | F 74% |
| 145 | 9.87 to 10.17 | 1.32 | 0.12 | 0.811 | F 76% |
| 146 | 9.90 to 10.21 | 1.30 | 0.10 | 0.810 | F 76% |
| 147 | 9.95 to 10.31 | 1.37 | 0.12 | 0.807 | F 73% |
| 148 | 10.01 to 10.35 | 1.33 | 0.12 | 0.806 | F 73% |
| 149 | 10.09 to 10.41 | 1.33 | 0.11 | 0.804 | F 75% |
| 150 | 10.12 to 10.51 | 1.31 | 0.08 | 0.802 | F 76% |
| 151 | 10.24 to 10.61 | 1.32 | 0.15 | 0.799 | F 73% |
| 152 | 10.30 to 10.68 | 1.25 | 0.12 | 0.797 | F 71% |
| 153 | 10.40 to 10.74 | 1.28 | 0.13 | 0.794 | F 69% |
| 154 | 10.45 to 10.81 | 1.28 | 0.14 | 0.791 | F 71% |
| 155 | 10.63 to 10.92 | 1.29 | 0.16 | 0.786 | F 67% |
| 156 | 10.70 to 10.98 | 1.28 | 0.19 | 0.784 | F 68% |
| 157 | 10.79 to 11.02 | 1.23 | 0.16 | 0.781 | F 74% |
| 158 | 10.83 to 11.08 | 1.23 | 0.15 | 0.779 | F 75% |
| 159 | 10.96 to 11.34 | 1.32 | 0.19 | 0.774 | F 74% |
| 160 | 11.00 to 11.42 | 1.32 | 0.27 | 0.772 | F 71% |
| 161 | 11.08 to 11.72 | 1.17 | 0.15 | 0.762 | F 78% |
| 162 | 11.10 to 11.86 | 1.14 | 0.19 | 0.759 | F 78% |
| 163 | 11.20 to 11.94 | 1.11 | 0.14 | 0.756 | F 80% |
| 164 | 11.23 to 12.07 | 1.02 | 0.09 | 0.753 | F 77% |
| 165 | 11.39 to 12.23 | 1.05 | 0.10 | 0.749 | F 77% |
| 166 | 11.45 to 12.29 | 1.10 | 0.11 | 0.746 | F 74% |
| 167 | 11.56 to 12.56 | 0.98 | 0.07 | 0.738 | F 68% |
| 168 | 11.71 to 12.73 | 0.98 | 0.08 | 0.734 | F 68% |
| 169 | 12.02 to 12.89 | 0.98 | 0.07 | 0.724 | F 74% |
| 170 | 12.11 to 13.02 | 1.01 | 0.06 | 0.718 | F 69% |
| 171 | 12.27 to 13.26 | 0.96 | 0.09 | 0.708 | F 62% |
| 172 | 12.29 to 13.87 | 0.95 | 0.09 | 0.703 | F 60% |
| 173 | 13.84 to 14.44 | 0.41 | 0.02 | 0.665 | F 98% |
| 174 | 14.05 to 14.69 | 0.43 | 0.01 | 0.657 | F 98% |
| 175 | 14.54 to 15.30 | 0.32 | 0.04 | 0.638 | F 99% |
| 176 | 14.72 to 15.41 | 0.39 | 0.01 | 0.632 | F 99% |
| 177 | 15.41 to 15.81 | 0.47 | 0.03 | 0.610 | F 86% |
| 178 | 15.52 to 15.92 | 0.46 | 0.01 | 0.606 | F 85% |
| 179 | 15.77 to 16.51 | 0.34 | 0.03 | 0.593 | F 85% |
| 180 | 15.87 to 16.76 | 0.39 | 0.00 | 0.588 | F 85% |

#### Expansion to first order

Warming at a fixed cell builds up a thermal pressure, positive in compression, whose slope with temperature is Σ c·γᵢ/V over the modes, where c is a mode's heat capacity. Letting the cell yield turns that into α = S·Σ c·γ/V. At 300 K, Cv = 2.6734 k per atom and V = 16.231 Å³ per atom, so Cv/V = 2.2740 MPa/K.

| Direction | γ, weighted by heat capacity | Thermal pressure's slope (MPa/K) | α (10⁻⁶/K) |
| --- | --- | --- | --- |
| xx | 1.240 | 2.820 | 14.98 |
| yy | 1.298 | 2.951 | 24.78 |
| zz | 1.245 | 2.832 | 17.72 |
| yz | 0.000 | 0.001 | 0.03 |
| xz | 0.017 | 0.038 | 1.01 |
| xy | −0.036 | −0.081 | −4.65 |

The first three add up to a volume coefficient of 57.5×10⁻⁶/K, and the shears are engineering strains. The tensor's principal values are 14.4, 17.8, 25.3×10⁻⁶/K. Zero-point motion alone swells the static cell by 0.99% in volume. The heat capacity at constant pressure adds T·V·α·C·α, which is 0.0585 k per atom at 300 K.

| T (K) | γ = αBV/Cv | α along a (10⁻⁶/K) | along b | along c | α volume | Volume over the static one (%) | Cp (J/(K mol of atoms)) |
| --- | --- | --- | --- | --- | --- | --- | --- |
| 30 | 1.005 | −1.01 | 4.04 | 2.49 | 5.70 | 0.996 | 2.778 |
| 40 | 1.129 | −0.13 | 6.02 | 3.71 | 9.78 | 1.004 | 4.242 |
| 50 | 1.193 | 0.88 | 7.98 | 4.93 | 13.96 | 1.016 | 5.733 |
| 75 | 1.260 | 3.69 | 12.36 | 7.84 | 24.05 | 1.064 | 9.365 |
| 100 | 1.279 | 6.43 | 15.78 | 10.31 | 32.66 | 1.135 | 12.552 |
| 125 | 1.283 | 8.71 | 18.30 | 12.26 | 39.42 | 1.225 | 15.132 |
| 150 | 1.281 | 10.48 | 20.14 | 13.76 | 44.51 | 1.331 | 17.146 |
| 200 | 1.275 | 12.81 | 22.50 | 15.77 | 51.21 | 1.572 | 19.909 |
| 250 | 1.269 | 14.16 | 23.84 | 16.97 | 55.09 | 1.838 | 21.609 |
| 300 | 1.265 | 14.98 | 24.65 | 17.72 | 57.48 | 2.120 | 22.714 |
| 350 | 1.262 | 15.51 | 25.18 | 18.22 | 59.03 | 2.412 | 23.478 |
| 400 | 1.260 | 15.87 | 25.54 | 18.56 | 60.08 | 2.709 | 24.036 |
| 450 | 1.259 | 16.12 | 25.79 | 18.80 | 60.83 | 3.012 | 24.463 |
| 500 | 1.257 | 16.30 | 25.97 | 18.98 | 61.37 | 3.317 | 24.804 |
| 600 | 1.256 | 16.55 | 26.22 | 19.22 | 62.10 | 3.935 | 25.329 |
| 700 | 1.255 | 16.70 | 26.37 | 19.36 | 62.55 | 4.558 | 25.731 |
| 800 | 1.254 | 16.79 | 26.47 | 19.46 | 62.84 | 5.185 | 26.065 |
| 900 | 1.254 | 16.86 | 26.54 | 19.53 | 63.05 | 5.815 | 26.358 |

Under 30 K the mesh is too coarse for the few modes that count. By 1000 K the strain from warming has passed 1.7% in the mean or 3% in one direction, and a theory of first order gives no value.

#### The quasi-harmonic approximation over volume

At each of these volumes the cell's shape and the atoms were relaxed in the static potential, and the phonons were calculated again. Energies are in meV per atom, the static one being measured from the static minimum.

| Change (%) | Volume (Å³/atom) | Static energy | Static pressure (GPa) | Lowest mode (THz) | Mean (THz) | Phonons' free energy at 0 K | 300 K | 600 K | 900 K | In the fit |
| --- | --- | --- | --- | --- | --- | --- | --- | --- | --- | --- |
| −3.5 | 15.663 | 3.34 | 1.945 | 0.41i | 6.991 | 43.37 | −1.45 | −117.90 | −273.24 | no |
| −2.0 | 15.907 | 1.06 | 1.066 | 0.31 | 6.868 | 42.61 | −2.91 | −120.70 | −277.48 | yes |
| −1.0 | 16.069 | 0.26 | 0.516 | 0.31 | 6.787 | 42.10 | −3.82 | −122.36 | −279.92 | yes |
| 0.0 | 16.231 | 0.00 | 0.000 | 0.31 | 6.705 | 41.59 | −4.93 | −124.41 | −282.94 | yes |
| 1.0 | 16.393 | 0.25 | −0.486 | 0.32 | 6.624 | 41.09 | −6.06 | −126.53 | −286.09 | yes |
| 2.0 | 16.556 | 0.97 | −0.937 | 0.31 | 6.543 | 40.59 | −7.23 | −128.72 | −289.33 | yes |
| 3.5 | 16.799 | 2.88 | −1.558 | 0.30 | 6.430 | 39.89 | −9.00 | −132.05 | −294.26 | yes |
| 5.0 | 17.043 | 5.15 | −1.839 | 0.30 | 6.385 | 39.61 | −9.12 | −132.19 | −294.45 | no |
| 7.0 | 17.367 | 9.54 | −2.483 | 0.29 | 6.259 | 38.83 | −10.86 | −135.46 | −299.28 | no |
| 9.5 | 17.773 | 16.72 | −3.156 | 0.27 | 6.106 | 37.88 | −13.31 | −140.10 | −306.18 | no |

Modes that are imaginary or under 0.1 THz are left out of the sums, and take their entropy with them. So the fit uses the longest run of volumes round the static one in which a real lowest mode keeps a third of its frequency, the share that is left out changes by under 0.05%, the cell relaxed, and the results lie on smooth curves.

The static energy is fitted by a third-order Birch–Murnaghan curve, which gives the calculated pressures within 0.01 GPa, and the phonons' free energy by a parabola, which misses it at 300 K by at most 0.060 meV per atom. Their sum F is least at the equilibrium volume. There B = V·∂²F/∂V², α = (∂s/∂V)/B with s the entropy, and Cp = Cv + T·V·B·α².

| T (K) | Volume (Å³/atom) | B (GPa) | α volume (10⁻⁶/K) | The same to first order | Cp (J/(K mol of atoms)) |
| --- | --- | --- | --- | --- | --- |
| 0 | 16.3946 | 48.0 | 0.0 | 0.0 | 0.000 |
| 50 | 16.4013 | 47.3 | 19.7 | 14.0 | 5.848 |
| 75 | 16.4118 | 46.6 | 31.4 | 24.1 | 9.534 |
| 100 | 16.4268 | 45.8 | 41.7 | 32.7 | 12.759 |
| 125 | 16.4460 | 45.0 | 50.5 | 39.4 | 15.367 |
| 150 | 16.4681 | 44.1 | 57.7 | 44.5 | 17.404 |
| 200 | 16.5207 | 42.3 | 69.4 | 51.2 | 20.226 |
| 250 | 16.5823 | 40.3 | 79.1 | 55.1 | 22.018 |
| 300 | 16.6517 | 38.3 | 88.2 | 57.5 | 23.261 |
| 350 | 16.7294 | 36.2 | 97.8 | 59.0 | 24.223 |

By 400 K the least free energy has left the volumes in the fit, and no value is given.

#### Error bars

The first-order calculation was repeated with a supercell of 1200 atoms, a mesh of 14×4×2 and strains of ±1.0%. Its lowest mode is 0.35 THz. At 300 K the two runs give the following.

| Run | α along a (10⁻⁶/K) | along b | along c | α volume | γ = αBV/Cv | Static B (GPa) | Cp (J/(K mol of atoms)) | Entropy (J/(K mol of atoms)) |
| --- | --- | --- | --- | --- | --- | --- | --- | --- |
| Main | 14.98 | 24.65 | 17.72 | 57.48 | 1.27 | 50.06 | 22.71 | 29.50 |
| Repeated | 14.54 | 23.83 | 18.67 | 57.15 | 1.26 | 50.05 | 22.71 | 29.50 |

The fit over volume was repeated without an outer volume.

| Fit | B (GPa) | α volume (10⁻⁶/K) |
| --- | --- | --- |
| All volumes | 38.27 | 88.22 |
| Without the smallest | 41.18 | 79.86 |

The potential was tested against r²SCAN+rVV10 in a cell of 60 atoms of ordering F1-10, at rest and with every atom moved at random by about 0.06 Å along each axis, one way and then the opposite way. The part of the forces that changes sign is harmonic, and the part that keeps its sign is anharmonic.

| Part | DFT's rms force (eV/Å) | The potential's over DFT's, by least squares | Rms miss |
| --- | --- | --- | --- |
| Harmonic | 0.5608 | 1.01 | 4% |
| Anharmonic | 0.1351 | 1.01 | 4% |

Scaling each set of constants to match DFT gives a further row. The expansion goes as the cubic constants over the square of the harmonic ones, γ as their plain ratio, B as the harmonic ones, and the entropy as −1.5R times their logarithm.

| Value | Source | Arithmetic | Change |
| --- | --- | --- | --- |
| Volume expansion, first order (10⁻⁶/K) | supercell, mesh and strain | 57.15 − 57.48 | −0.33 |
| Volume expansion, first order (10⁻⁶/K) | the two theories | 88.22 − 57.48 | 30.74 |
| Volume expansion, first order (10⁻⁶/K) | the overall force ratio to DFT | 57.48 × (1.01²/1.01 − 1) | 0.57 |
| Volume expansion, quasi-harmonic over volume (10⁻⁶/K) | the two theories | 57.48 − 88.22 | −30.74 |
| Volume expansion, quasi-harmonic over volume (10⁻⁶/K) | the fit's range | 79.86 − 88.22 | −8.36 |
| Volume expansion, quasi-harmonic over volume (10⁻⁶/K) | the overall force ratio to DFT | 88.22 × (1.01²/1.01 − 1) | 0.88 |
| Grüneisen parameter, αBV/Cv | supercell, mesh and strain | 1.26 − 1.27 | −0.01 |
| Grüneisen parameter, αBV/Cv | the two theories | 30.74 × 0.0220, which is BV/Cv in 10⁶ K | 0.68 |
| Grüneisen parameter, αBV/Cv | the overall force ratio to DFT | 1.27 × (1.01/1.01 − 1) | 0.00 |
| Cp (J/(K mol of atoms)) | supercell, mesh and strain | 22.71 − 22.71 | 0.00 |
| Cp (J/(K mol of atoms)) | the expansion's bar | 2 × 30.75/57.48 × 0.49, which is Cp − Cv | 0.52 |
| Vibrational entropy (J/(K mol of atoms)) | supercell, mesh and strain | 29.50 − 29.50 | 0.00 |
| Vibrational entropy (J/(K mol of atoms)) | the overall force ratio to DFT | 1.5R × ln 1.01 | 0.12 |
| Static bulk modulus (GPa) | supercell, mesh and strain | 50.05 − 50.06 | −0.01 |
| Static bulk modulus (GPa) | the overall force ratio to DFT | 50.06 × (1/1.01 − 1) | −0.50 |
| Bulk modulus, quasi-harmonic over volume (GPa) | the fit's range | 41.18 − 38.27 | 2.91 |
| Bulk modulus, quasi-harmonic over volume (GPa) | the overall force ratio to DFT | 38.27 × (1/1.01 − 1) | −0.38 |

A value's bar is the root of the sum of the squares of its changes, and at least one in the last place that is printed.

### The polymorph's values

| At 300 K | Value | Error bar | The bar covers | Spread among orderings |
| --- | --- | --- | --- | --- |
| Volume expansion, first order (10⁻⁶/K) | 57.3 | ±33.5 | supercell, mesh and strain; the two theories; the overall force ratio to DFT | 0.1 |
| Grüneisen parameter, αBV/Cv | 1.27 | ±0.75 | supercell, mesh and strain; the two theories; the overall force ratio to DFT | 0.00 |
| Cp (J/(K mol of atoms)) | 22.73 | ±0.58 | supercell, mesh and strain; the expansion's bar | 0.01 |
| Vibrational entropy (J/(K mol of atoms)) | 29.47 | ±0.23 | supercell, mesh and strain; the overall force ratio to DFT | 0.01 |
| Static bulk modulus (GPa) | 50.6 | ±0.9 | supercell, mesh and strain; the overall force ratio to DFT | 0.2 |
| Cp (J/(g K)) | 0.536 | ±0.014 | supercell, mesh and strain; the expansion's bar | 0.000 |
| Debye temperature of the hot limit, from the mean square frequency (K) | 473 | not calculated | nothing | 0 |

The linear expansion of ordering F1-1 at 300 K, to first order and in 10⁻⁶/K, is:

| Run | Along a | Along b | Along c | Least principal value | Middle | Greatest |
| --- | --- | --- | --- | --- | --- | --- |
| Main | 10.9 | 19.6 | 26.6 | 9.4 | 19.6 | 28.3 |
| Repeated with other settings | 11.6 | 19.4 | 26.3 | 10.2 | 19.4 | 27.9 |

As a test, six supercells were drawn from the harmonic phonons' own distribution of displacements, with zero-point motion. This is the rms force that the harmonic constants miss in them, as a share of the whole, at the first of 100, 300 and 600 K where it passes 40%. The test's supercell is smaller than the phonons', and has harmonic constants of its own. A large share need not shift an element's mean frequency much.

| T (K) | All atoms of ordering F1-1 | F | K | Ca | Rb | Au |
| --- | --- | --- | --- | --- | --- | --- |
| 300 | 38% | 38% | 75% | 36% | 34% | 28% |
| 600 | 52% | 52% | 69% | 55% | 47% | 35% |

| T (K) | All atoms of ordering F1-10 | F | K | Ca | Rb | Au |
| --- | --- | --- | --- | --- | --- | --- |
| 300 | 33% | 33% | 42% | 35% | 33% | 28% |
| 600 | 47% | 48% | 59% | 46% | 54% | 34% |

Each error bar is the weighted mean of the orderings' own. No bar covers anharmonicity beyond the quasi-harmonic level or the functional's error. The test against DFT enters only as overall ratios of the forces in a fixed cell, and strains nothing, so the potential's error can be far over these bars, most of all in the bulk modulus. In ordering F1-1 52% of the rms force at 600 K isn't harmonic, so its values at that temperature and above are rough. For K in ordering F1-1 75% of the rms force isn't harmonic at 300 K, so that element's motion is rough from there. In ordering F1-10 47% of the rms force at 600 K isn't harmonic, so its values at that temperature and above are rough. For K in ordering F1-10 42% of the rms force isn't harmonic at 300 K, so that element's motion is rough from there. No separate long-range electric term is added to the phonons, so the splitting of longitudinal from transverse optical modes is missing at Γ and rough near it. Values above room temperature assume that the phase survives.

## Thermal conductivity of the lattice of polymorph F1

The phonons here are calculated in the learned interatomic potential that was used for the structure search.

Phonons carry heat in two ways. Each mode travels as a particle until it is scattered, which gives κ = Σ c·v·v·τ/V from its heat capacity c, group velocity v and lifetime τ. Where branches lie closer together than their widths, heat also passes between them like a wave. That second part, the coherence, comes from the terms of the Green–Kubo formula that join two different branches at one wave vector, each weighted by a Lorentzian of their difference in frequency with the sum of their widths. It is negligible in simple crystals, but its share grows with temperature, and it can dominate in large or soft cells. Both need the modes' widths, and so the cubic part of the energy.

Polymorph F1 is an ensemble of orderings. The values are for ordering F1-1 (P2_1, 60 atoms) and ordering F1-10 (P1, 60 atoms), which stand for 82% and 13% of its weight at 300 K, each for itself and for any uncalculated orderings that are assigned to it. Its values are their averages with those weights, scaled to add up to one, at every temperature, and a spread is their weighted standard deviation. Each is a periodic ordering, so disorder within a crystal isn't included.

### Ordering F1-1

The structure (60 atoms in the primitive cell) is at rest in the potential, and its harmonic constants come from a supercell of 2400 atoms.

#### How anharmonic it is

Six supercells were drawn at each temperature from the harmonic phonons' own distribution of displacements, with zero-point motion and without modes under 0.3 THz. The measure is the rms of the force that the harmonic constants miss, over the rms of the whole force. The test's supercell is smaller than the phonons', and has harmonic constants of its own. Perturbation theory is taken here to be rough where that passes 0.4.

| T (K) | All atoms | F | K | Ca | Rb | Au |
| --- | --- | --- | --- | --- | --- | --- |
| 100 | 0.202 | 0.204 | 0.258 | 0.208 | 0.207 | 0.178 |
| 300 | 0.383 | 0.379 | 0.754 | 0.362 | 0.345 | 0.280 |
| 600 | 0.520 | 0.520 | 0.689 | 0.552 | 0.472 | 0.347 |

#### Third-order force constants

Each atom of the primitive cell was moved by ±0.03 Å along each axis, together with each atom within 5.36 Å of it, in a supercell of 240 atoms. That took 85,536 supercells. From the force F on a third atom, Φ = −[F(+,+) − F(+,−) − F(−,+) + F(−,−)]/(4h²), where h is the step. The constants were kept for the 46,080 ordered sets of three atoms, the first in the primitive cell, that all lie within that range of one another. They should not depend on the order of the three, and averaging over the orders changed them by 0.62%. They should also sum to zero over any one atom, since moving the whole crystal costs nothing. The cut-off breaks that rule slightly, and restoring it changed them by 0.87%.

#### Widths

A mode decays into two others, or merges with one, at a rate given by the golden rule, and its width is that rate over 2π. The sum runs over a mesh of 99 wave vectors, of which 34 are distinct, with tetrahedra for the conservation of energy. Natural isotopes add a width that doesn't depend on temperature. Widths here are full widths in THz, and a lifetime is τ = 1/(2π × width). These are the optical modes at Γ. The rule fails for a mode that is wider than its frequency, and overstates the isotopes' width in a flat branch. No separate long-range electric term is added to the phonons, so the splitting of longitudinal from transverse optical modes is missing at Γ and rough near it.

| Mode | THz | Width at 100 K | 300 K | 600 K | From isotopes | Lifetime at 300 K (ps) |
| --- | --- | --- | --- | --- | --- | --- |
| 4 | 0.51 | 0.0206 | 0.0679 | 0.1371 | 0.0000 | 2.35 |
| 5 | 0.78 | 0.0327 | 0.1085 | 0.2194 | 0.0000 | 1.47 |
| 6 | 0.83 | 0.0077 | 0.0283 | 0.0581 | 0.0000 | 5.62 |
| 7 | 0.90 | 0.0105 | 0.0368 | 0.0750 | 0.0000 | 4.33 |
| 8 | 0.97 | 0.0136 | 0.0483 | 0.0985 | 0.0000 | 3.29 |
| 9 | 1.11 | 0.0460 | 0.1540 | 0.3117 | 0.0000 | 1.03 |
| 10 | 1.16 | 0.0297 | 0.1020 | 0.2072 | 0.0000 | 1.56 |
| 11 | 1.23 | 0.0680 | 0.2311 | 0.4741 | 0.0000 | 0.689 |
| 12 | 1.24 | 0.0459 | 0.1609 | 0.3304 | 0.0000 | 0.989 |
| 13 | 1.31 | 0.0257 | 0.0883 | 0.1794 | 0.0000 | 1.80 |
| 14 | 1.33 | 0.0445 | 0.1489 | 0.3015 | 0.0000 | 1.07 |
| 15 | 1.44 | 0.0116 | 0.0461 | 0.0960 | 0.0000 | 3.45 |
| 16 | 1.49 | 0.0340 | 0.1174 | 0.2391 | 0.0000 | 1.36 |
| 17 | 1.52 | 0.0197 | 0.0716 | 0.1475 | 0.0000 | 2.22 |
| 18 | 1.62 | 0.0203 | 0.0745 | 0.1529 | 0.0001 | 2.13 |
| 19 | 1.62 | 0.0507 | 0.1730 | 0.3515 | 0.0000 | 0.920 |
| 20 | 1.71 | 0.0218 | 0.0764 | 0.1558 | 0.0001 | 2.08 |
| 21 | 1.76 | 0.0611 | 0.2002 | 0.4048 | 0.0000 | 0.795 |
| 22 | 1.78 | 0.0459 | 0.1574 | 0.3199 | 0.0001 | 1.01 |
| 23 | 1.96 | 0.0956 | 0.3147 | 0.6366 | 0.0002 | 0.505 |
| 24 | 1.97 | 0.0279 | 0.0984 | 0.2008 | 0.0001 | 1.62 |
| 25 | 2.16 | 0.0320 | 0.1233 | 0.2546 | 0.0002 | 1.29 |
| 26 | 2.17 | 0.0554 | 0.1964 | 0.4011 | 0.0001 | 0.810 |
| 27 | 2.22 | 0.0281 | 0.1115 | 0.2308 | 0.0003 | 1.42 |
| 28 | 2.28 | 0.0582 | 0.2002 | 0.4079 | 0.0002 | 0.794 |
| 29 | 2.28 | 0.0771 | 0.2621 | 0.5326 | 0.0003 | 0.607 |
| 30 | 2.34 | 0.0402 | 0.1430 | 0.2924 | 0.0004 | 1.11 |
| 31 | 2.45 | 0.2030 | 0.6452 | 1.2997 | 0.0004 | 0.247 |
| 32 | 2.48 | 0.1515 | 0.4890 | 0.9866 | 0.0004 | 0.325 |
| 33 | 2.54 | 0.0852 | 0.2856 | 0.5794 | 0.0001 | 0.557 |
| 34 | 2.58 | 0.1056 | 0.3391 | 0.6847 | 0.0003 | 0.469 |
| 35 | 2.61 | 0.0539 | 0.1954 | 0.4005 | 0.0002 | 0.814 |
| 36 | 2.69 | 0.0507 | 0.1720 | 0.3493 | 0.0003 | 0.924 |
| 37 | 2.71 | 0.0512 | 0.1798 | 0.3672 | 0.0002 | 0.884 |
| 38 | 2.78 | 0.0536 | 0.1886 | 0.3853 | 0.0001 | 0.843 |
| 39 | 2.84 | 0.0486 | 0.1751 | 0.3585 | 0.0002 | 0.908 |
| 40 | 2.98 | 0.0399 | 0.1512 | 0.3121 | 0.0002 | 1.05 |
| 41 | 2.99 | 0.0854 | 0.2903 | 0.5899 | 0.0002 | 0.548 |
| 42 | 3.13 | 0.0512 | 0.1740 | 0.3542 | 0.0004 | 0.913 |
| 43 | 3.14 | 0.0924 | 0.3088 | 0.6262 | 0.0003 | 0.515 |
| 44 | 3.16 | 0.0567 | 0.1967 | 0.4013 | 0.0004 | 0.808 |
| 45 | 3.24 | 0.0291 | 0.1105 | 0.2288 | 0.0002 | 1.44 |
| 46 | 3.30 | 0.0779 | 0.2639 | 0.5362 | 0.0003 | 0.602 |
| 47 | 3.36 | 0.0367 | 0.1470 | 0.3057 | 0.0002 | 1.08 |
| 48 | 3.36 | 0.0795 | 0.2699 | 0.5490 | 0.0002 | 0.589 |
| 49 | 3.45 | 0.1489 | 0.4663 | 0.9385 | 0.0002 | 0.341 |
| 50 | 3.47 | 0.0833 | 0.2827 | 0.5753 | 0.0003 | 0.562 |
| 51 | 3.55 | 0.0670 | 0.2307 | 0.4707 | 0.0003 | 0.689 |
| 52 | 3.61 | 0.2246 | 0.7054 | 1.4202 | 0.0002 | 0.226 |
| 53 | 3.61 | 0.2216 | 0.7003 | 1.4113 | 0.0002 | 0.227 |
| 54 | 3.75 | 0.0811 | 0.2902 | 0.5943 | 0.0003 | 0.548 |
| 55 | 3.77 | 0.0406 | 0.1489 | 0.3073 | 0.0008 | 1.06 |
| 56 | 3.83 | 0.0464 | 0.1635 | 0.3348 | 0.0006 | 0.970 |
| 57 | 3.91 | 0.0486 | 0.1662 | 0.3387 | 0.0003 | 0.956 |
| 58 | 3.97 | 0.0785 | 0.2769 | 0.5663 | 0.0005 | 0.574 |
| 59 | 4.13 | 0.1003 | 0.3418 | 0.6963 | 0.0005 | 0.465 |
| 60 | 4.23 | 0.0849 | 0.2953 | 0.6033 | 0.0008 | 0.537 |
| 61 | 4.31 | 0.0904 | 0.3060 | 0.6236 | 0.0006 | 0.519 |
| 62 | 4.34 | 0.1486 | 0.4814 | 0.9745 | 0.0005 | 0.330 |
| 63 | 4.48 | 0.0806 | 0.2811 | 0.5752 | 0.0005 | 0.565 |
| 64 | 4.50 | 0.1064 | 0.3575 | 0.7279 | 0.0004 | 0.445 |
| 65 | 4.57 | 0.0638 | 0.2361 | 0.4870 | 0.0006 | 0.672 |
| 66 | 4.65 | 0.0994 | 0.3319 | 0.6754 | 0.0006 | 0.479 |
| 67 | 4.67 | 0.1117 | 0.3842 | 0.7844 | 0.0003 | 0.414 |
| 68 | 4.75 | 0.1224 | 0.3949 | 0.8001 | 0.0008 | 0.402 |
| 69 | 4.77 | 0.1985 | 0.6064 | 1.2190 | 0.0004 | 0.262 |
| 70 | 4.78 | 0.1265 | 0.4155 | 0.8429 | 0.0006 | 0.383 |
| 71 | 4.87 | 0.0987 | 0.3139 | 0.6345 | 0.0008 | 0.506 |
| 72 | 4.88 | 0.1124 | 0.3746 | 0.7622 | 0.0003 | 0.425 |
| 73 | 5.14 | 0.0680 | 0.2280 | 0.4644 | 0.0006 | 0.696 |
| 74 | 5.19 | 0.1024 | 0.3460 | 0.7056 | 0.0006 | 0.459 |
| 75 | 5.24 | 0.1002 | 0.3554 | 0.7293 | 0.0008 | 0.447 |
| 76 | 5.27 | 0.1186 | 0.3968 | 0.8082 | 0.0006 | 0.400 |
| 77 | 5.33 | 0.1228 | 0.4266 | 0.8727 | 0.0003 | 0.373 |
| 78 | 5.36 | 0.1030 | 0.3408 | 0.6929 | 0.0009 | 0.466 |
| 79 | 5.47 | 0.1172 | 0.4425 | 0.9137 | 0.0003 | 0.359 |
| 80 | 5.50 | 0.1159 | 0.4049 | 0.8290 | 0.0006 | 0.392 |
| 81 | 5.59 | 0.1415 | 0.4560 | 0.9251 | 0.0006 | 0.349 |
| 82 | 5.59 | 0.1357 | 0.4485 | 0.9125 | 0.0005 | 0.354 |
| 83 | 5.69 | 0.1157 | 0.3799 | 0.7722 | 0.0010 | 0.418 |
| 84 | 5.79 | 0.0926 | 0.3193 | 0.6540 | 0.0002 | 0.498 |
| 85 | 5.82 | 0.1081 | 0.3519 | 0.7152 | 0.0002 | 0.452 |
| 86 | 5.87 | 0.1663 | 0.5452 | 1.1073 | 0.0004 | 0.292 |
| 87 | 5.88 | 0.1245 | 0.3924 | 0.7935 | 0.0003 | 0.405 |
| 88 | 5.91 | 0.1390 | 0.4571 | 0.9290 | 0.0004 | 0.348 |
| 89 | 6.11 | 0.1149 | 0.4067 | 0.8369 | 0.0003 | 0.391 |
| 90 | 6.20 | 0.1102 | 0.3801 | 0.7794 | 0.0003 | 0.418 |
| 91 | 6.32 | 0.1263 | 0.3646 | 0.7303 | 0.0001 | 0.436 |
| 92 | 6.40 | 0.1465 | 0.4056 | 0.8067 | 0.0000 | 0.392 |
| 93 | 6.42 | 0.1465 | 0.4502 | 0.9092 | 0.0007 | 0.353 |
| 94 | 6.53 | 0.1265 | 0.3797 | 0.7637 | 0.0005 | 0.419 |
| 95 | 6.55 | 0.1576 | 0.4521 | 0.9038 | 0.0006 | 0.352 |
| 96 | 6.65 | 0.1409 | 0.4076 | 0.8161 | 0.0002 | 0.390 |
| 97 | 6.72 | 0.0822 | 0.2501 | 0.5041 | 0.0006 | 0.635 |
| 98 | 6.77 | 0.1058 | 0.3363 | 0.6845 | 0.0008 | 0.472 |
| 99 | 6.94 | 0.1035 | 0.3206 | 0.6489 | 0.0003 | 0.496 |
| 100 | 7.01 | 0.1512 | 0.4561 | 0.9193 | 0.0006 | 0.348 |
| 101 | 7.16 | 0.1226 | 0.3771 | 0.7616 | 0.0007 | 0.421 |
| 102 | 7.30 | 0.1157 | 0.3498 | 0.7057 | 0.0004 | 0.454 |
| 103 | 7.31 | 0.1262 | 0.3684 | 0.7391 | 0.0006 | 0.431 |
| 104 | 7.44 | 0.1023 | 0.3108 | 0.6266 | 0.0002 | 0.512 |
| 105 | 7.46 | 0.1212 | 0.3629 | 0.7301 | 0.0004 | 0.438 |
| 106 | 7.47 | 0.1225 | 0.3652 | 0.7345 | 0.0006 | 0.435 |
| 107 | 7.52 | 0.1196 | 0.3419 | 0.6840 | 0.0003 | 0.465 |
| 108 | 7.59 | 0.1506 | 0.4478 | 0.9006 | 0.0016 | 0.354 |
| 109 | 7.64 | 0.1299 | 0.3880 | 0.7813 | 0.0004 | 0.410 |
| 110 | 7.72 | 0.1273 | 0.3771 | 0.7582 | 0.0012 | 0.421 |
| 111 | 7.79 | 0.1363 | 0.4155 | 0.8416 | 0.0010 | 0.382 |
| 112 | 7.81 | 0.1503 | 0.4604 | 0.9343 | 0.0010 | 0.345 |
| 113 | 8.02 | 0.1345 | 0.3931 | 0.7889 | 0.0040 | 0.401 |
| 114 | 8.04 | 0.1374 | 0.4136 | 0.8345 | 0.0022 | 0.383 |
| 115 | 8.12 | 0.1424 | 0.4151 | 0.8334 | 0.0013 | 0.382 |
| 116 | 8.15 | 0.1770 | 0.4949 | 0.9882 | 0.0020 | 0.320 |
| 117 | 8.18 | 0.0777 | 0.2653 | 0.5420 | 0.0001 | 0.600 |
| 118 | 8.21 | 0.0872 | 0.2912 | 0.5937 | 0.0002 | 0.546 |
| 119 | 8.25 | 0.1323 | 0.3751 | 0.7511 | 0.0005 | 0.424 |
| 120 | 8.26 | 0.1237 | 0.3568 | 0.7151 | 0.0009 | 0.445 |
| 121 | 8.40 | 0.1100 | 0.3168 | 0.6346 | 0.0003 | 0.502 |
| 122 | 8.43 | 0.1161 | 0.3360 | 0.6734 | 0.0005 | 0.473 |
| 123 | 8.44 | 0.1916 | 0.5235 | 1.0398 | 0.0010 | 0.303 |
| 124 | 8.44 | 0.2172 | 0.5871 | 1.1646 | 0.0007 | 0.271 |
| 125 | 8.52 | 0.1002 | 0.2882 | 0.5767 | 0.0003 | 0.552 |
| 126 | 8.58 | 0.1398 | 0.3901 | 0.7772 | 0.0003 | 0.408 |
| 127 | 8.80 | 0.1708 | 0.4561 | 0.9037 | 0.0013 | 0.348 |
| 128 | 8.86 | 0.2354 | 0.6105 | 1.2035 | 0.0021 | 0.260 |
| 129 | 8.89 | 0.1381 | 0.3786 | 0.7540 | 0.0018 | 0.418 |
| 130 | 9.01 | 0.1099 | 0.3071 | 0.6116 | 0.0013 | 0.516 |
| 131 | 9.01 | 0.0986 | 0.2758 | 0.5495 | 0.0011 | 0.575 |
| 132 | 9.08 | 0.1852 | 0.4816 | 0.9510 | 0.0008 | 0.330 |
| 133 | 9.20 | 0.1863 | 0.4790 | 0.9434 | 0.0019 | 0.331 |
| 134 | 9.22 | 0.1320 | 0.3553 | 0.7042 | 0.0022 | 0.445 |
| 135 | 9.25 | 0.1643 | 0.4281 | 0.8445 | 0.0007 | 0.371 |
| 136 | 9.44 | 0.1420 | 0.3695 | 0.7287 | 0.0008 | 0.430 |
| 137 | 9.46 | 0.2054 | 0.5257 | 1.0345 | 0.0013 | 0.302 |
| 138 | 9.64 | 0.1381 | 0.3471 | 0.6817 | 0.0017 | 0.456 |
| 139 | 9.74 | 0.1646 | 0.4104 | 0.8050 | 0.0012 | 0.387 |
| 140 | 9.79 | 0.0948 | 0.2577 | 0.5115 | 0.0039 | 0.608 |
| 141 | 9.80 | 0.1148 | 0.2985 | 0.5887 | 0.0018 | 0.530 |
| 142 | 9.90 | 0.1508 | 0.3781 | 0.7426 | 0.0004 | 0.420 |
| 143 | 9.90 | 0.1220 | 0.3224 | 0.6372 | 0.0032 | 0.489 |
| 144 | 9.91 | 0.1138 | 0.2986 | 0.5897 | 0.0031 | 0.528 |
| 145 | 10.05 | 0.1978 | 0.4826 | 0.9434 | 0.0004 | 0.330 |
| 146 | 10.09 | 0.1413 | 0.3463 | 0.6773 | 0.0002 | 0.459 |
| 147 | 10.14 | 0.1243 | 0.3203 | 0.6305 | 0.0053 | 0.489 |
| 148 | 10.14 | 0.1188 | 0.3077 | 0.6062 | 0.0051 | 0.509 |
| 149 | 10.28 | 0.1603 | 0.3896 | 0.7608 | 0.0006 | 0.408 |
| 150 | 10.28 | 0.1411 | 0.3462 | 0.6771 | 0.0006 | 0.459 |
| 151 | 10.60 | 0.1217 | 0.2955 | 0.5770 | 0.0028 | 0.534 |
| 152 | 10.66 | 0.1703 | 0.4171 | 0.8154 | 0.0006 | 0.381 |
| 153 | 10.67 | 0.1469 | 0.3558 | 0.6944 | 0.0011 | 0.446 |
| 154 | 10.78 | 0.1454 | 0.3576 | 0.6995 | 0.0024 | 0.442 |
| 155 | 10.84 | 0.1700 | 0.4040 | 0.7865 | 0.0015 | 0.392 |
| 156 | 11.00 | 0.1242 | 0.2996 | 0.5842 | 0.0043 | 0.524 |
| 157 | 11.00 | 0.1245 | 0.3003 | 0.5854 | 0.0048 | 0.522 |
| 158 | 11.01 | 0.1328 | 0.3261 | 0.6371 | 0.0034 | 0.483 |
| 159 | 11.16 | 0.1705 | 0.3954 | 0.7665 | 0.0019 | 0.401 |
| 160 | 11.22 | 0.1631 | 0.3789 | 0.7348 | 0.0025 | 0.417 |
| 161 | 11.30 | 0.2224 | 0.5041 | 0.9740 | 0.0017 | 0.315 |
| 162 | 11.57 | 0.1789 | 0.4045 | 0.7808 | 0.0014 | 0.392 |
| 163 | 11.83 | 0.2050 | 0.4555 | 0.8767 | 0.0005 | 0.349 |
| 164 | 11.98 | 0.2042 | 0.4509 | 0.8672 | 0.0023 | 0.351 |
| 165 | 12.01 | 0.2053 | 0.4417 | 0.8459 | 0.0005 | 0.360 |
| 166 | 12.05 | 0.2496 | 0.5369 | 1.0283 | 0.0006 | 0.296 |
| 167 | 12.34 | 0.1885 | 0.4064 | 0.7783 | 0.0004 | 0.391 |
| 168 | 12.72 | 0.2762 | 0.5815 | 1.1085 | 0.0008 | 0.273 |
| 169 | 12.87 | 0.2401 | 0.5055 | 0.9632 | 0.0016 | 0.314 |
| 170 | 13.01 | 0.2589 | 0.5325 | 1.0110 | 0.0001 | 0.299 |
| 171 | 13.11 | 0.3012 | 0.6081 | 1.1514 | 0.0017 | 0.261 |
| 172 | 13.35 | 0.3157 | 0.6377 | 1.2068 | 0.0005 | 0.249 |
| 173 | 14.27 | 0.1401 | 0.3115 | 0.6009 | 0.0000 | 0.511 |
| 174 | 14.28 | 0.1276 | 0.2906 | 0.5628 | 0.0000 | 0.548 |
| 175 | 15.24 | 0.0876 | 0.1732 | 0.3264 | 0.0000 | 0.919 |
| 176 | 15.27 | 0.1011 | 0.1943 | 0.3642 | 0.0000 | 0.819 |
| 177 | 15.68 | 0.1430 | 0.2679 | 0.4986 | 0.0000 | 0.594 |
| 178 | 15.76 | 0.1671 | 0.3055 | 0.5659 | 0.0000 | 0.521 |
| 179 | 16.29 | 0.1805 | 0.3428 | 0.6390 | 0.0000 | 0.464 |
| 180 | 16.71 | 0.2009 | 0.3859 | 0.7201 | 0.0000 | 0.412 |

Over the whole mesh at 300 K, with the branches numbered by frequency and the means weighted by heat capacity:

| Branch | Mean THz | Heat capacity (kJ/(m³ K)) | Mean speed (km/s) | Mean width (THz) | Particle conductivity (mW/(m K)) |
| --- | --- | --- | --- | --- | --- |
| 1 | 0.78 | 14.0 | 0.463 | 0.0820 | 9.5 |
| 2 | 0.81 | 14.0 | 0.439 | 0.0601 | 19.1 |
| 3 | 0.90 | 14.0 | 0.465 | 0.0766 | 10.3 |
| 4 | 0.95 | 14.2 | 0.380 | 0.0780 | 4.0 |
| 5 | 1.13 | 14.2 | 0.455 | 0.1262 | 5.8 |
| 6 | 1.18 | 14.2 | 0.360 | 0.1233 | 1.9 |
| 7 | 1.28 | 14.1 | 0.542 | 0.1054 | 3.2 |
| 8 | 1.32 | 14.1 | 0.405 | 0.0908 | 2.3 |
| 9 | 1.40 | 14.1 | 0.376 | 0.0954 | 2.0 |
| 10 | 1.44 | 14.1 | 0.436 | 0.0876 | 2.5 |
| 11 | 1.49 | 14.1 | 0.401 | 0.0832 | 2.3 |
| 12 | 1.53 | 14.1 | 0.377 | 0.0932 | 1.6 |
| 13 | 1.62 | 14.1 | 0.547 | 0.1476 | 2.5 |
| 14 | 1.69 | 14.1 | 0.529 | 0.1675 | 2.1 |
| 15 | 1.80 | 14.1 | 0.493 | 0.1228 | 2.7 |
| 16 | 1.84 | 14.1 | 0.441 | 0.1205 | 2.2 |
| 17 | 1.95 | 14.1 | 0.603 | 0.2243 | 2.7 |
| 18 | 2.00 | 14.1 | 0.607 | 0.2298 | 2.6 |
| 19 | 2.09 | 14.1 | 0.580 | 0.1859 | 2.2 |
| 20 | 2.13 | 14.1 | 0.560 | 0.1848 | 2.2 |
| 21 | 2.21 | 14.0 | 0.556 | 0.1615 | 2.2 |
| 22 | 2.25 | 14.0 | 0.494 | 0.1593 | 1.8 |
| 23 | 2.37 | 14.0 | 0.624 | 0.2081 | 2.0 |
| 24 | 2.42 | 14.0 | 0.617 | 0.1783 | 2.3 |
| 25 | 2.48 | 14.0 | 0.518 | 0.2134 | 1.3 |
| 26 | 2.52 | 14.0 | 0.512 | 0.2555 | 1.3 |
| 27 | 2.59 | 14.0 | 0.625 | 0.2436 | 1.7 |
| 28 | 2.64 | 14.0 | 0.629 | 0.2389 | 1.8 |
| 29 | 2.71 | 14.0 | 0.583 | 0.2197 | 1.9 |
| 30 | 2.75 | 14.0 | 0.572 | 0.2357 | 1.4 |
| 31 | 2.81 | 14.0 | 0.560 | 0.3226 | 1.0 |
| 32 | 2.85 | 14.0 | 0.523 | 0.3313 | 0.8 |
| 33 | 2.92 | 13.9 | 0.569 | 0.2804 | 0.9 |
| 34 | 2.97 | 13.9 | 0.571 | 0.2868 | 1.1 |
| 35 | 3.04 | 13.9 | 0.621 | 0.2482 | 1.5 |
| 36 | 3.07 | 13.9 | 0.567 | 0.2342 | 1.3 |
| 37 | 3.15 | 13.9 | 0.660 | 0.2525 | 1.6 |
| 38 | 3.19 | 13.9 | 0.657 | 0.2830 | 1.4 |
| 39 | 3.27 | 13.9 | 0.679 | 0.3116 | 1.5 |
| 40 | 3.32 | 13.9 | 0.697 | 0.3563 | 1.6 |
| 41 | 3.39 | 13.9 | 0.655 | 0.3412 | 1.4 |
| 42 | 3.44 | 13.8 | 0.672 | 0.3449 | 1.4 |
| 43 | 3.53 | 13.8 | 0.682 | 0.2959 | 1.6 |
| 44 | 3.58 | 13.8 | 0.635 | 0.2885 | 1.3 |
| 45 | 3.64 | 13.8 | 0.539 | 0.3079 | 0.9 |
| 46 | 3.68 | 13.8 | 0.603 | 0.3638 | 0.9 |
| 47 | 3.76 | 13.8 | 0.639 | 0.4010 | 1.0 |
| 48 | 3.80 | 13.8 | 0.635 | 0.4241 | 1.0 |
| 49 | 3.87 | 13.7 | 0.648 | 0.3812 | 1.1 |
| 50 | 3.91 | 13.7 | 0.712 | 0.3374 | 1.6 |
| 51 | 3.99 | 13.7 | 0.676 | 0.3811 | 1.3 |
| 52 | 4.03 | 13.7 | 0.580 | 0.3443 | 1.0 |
| 53 | 4.09 | 13.7 | 0.599 | 0.3279 | 1.2 |
| 54 | 4.13 | 13.7 | 0.533 | 0.3269 | 0.8 |
| 55 | 4.19 | 13.7 | 0.568 | 0.3636 | 1.1 |
| 56 | 4.23 | 13.7 | 0.607 | 0.3632 | 1.1 |
| 57 | 4.30 | 13.6 | 0.673 | 0.3373 | 1.4 |
| 58 | 4.36 | 13.6 | 0.700 | 0.3229 | 1.7 |
| 59 | 4.47 | 13.6 | 0.568 | 0.3423 | 1.1 |
| 60 | 4.52 | 13.6 | 0.553 | 0.3288 | 1.2 |
| 61 | 4.62 | 13.6 | 0.522 | 0.3796 | 0.9 |
| 62 | 4.67 | 13.6 | 0.552 | 0.3969 | 0.9 |
| 63 | 4.74 | 13.5 | 0.600 | 0.4057 | 0.9 |
| 64 | 4.79 | 13.5 | 0.598 | 0.4058 | 0.8 |
| 65 | 4.89 | 13.5 | 0.598 | 0.3498 | 1.1 |
| 66 | 4.95 | 13.5 | 0.577 | 0.3519 | 0.9 |
| 67 | 5.04 | 13.4 | 0.564 | 0.3477 | 0.8 |
| 68 | 5.09 | 13.4 | 0.656 | 0.3437 | 1.2 |
| 69 | 5.16 | 13.4 | 0.571 | 0.3681 | 0.9 |
| 70 | 5.20 | 13.4 | 0.583 | 0.3526 | 1.1 |
| 71 | 5.29 | 13.4 | 0.787 | 0.3316 | 2.0 |
| 72 | 5.34 | 13.4 | 0.619 | 0.3428 | 1.3 |
| 73 | 5.41 | 13.3 | 0.587 | 0.3425 | 1.3 |
| 74 | 5.46 | 13.3 | 0.625 | 0.3382 | 1.2 |
| 75 | 5.54 | 13.3 | 0.551 | 0.3436 | 0.9 |
| 76 | 5.59 | 13.3 | 0.592 | 0.3505 | 1.1 |
| 77 | 5.68 | 13.3 | 0.510 | 0.3393 | 0.8 |
| 78 | 5.72 | 13.2 | 0.581 | 0.3442 | 1.1 |
| 79 | 5.81 | 13.2 | 0.585 | 0.3745 | 1.0 |
| 80 | 5.85 | 13.2 | 0.611 | 0.3675 | 1.2 |
| 81 | 5.95 | 13.2 | 0.601 | 0.3803 | 0.9 |
| 82 | 5.99 | 13.2 | 0.510 | 0.3844 | 0.8 |
| 83 | 6.10 | 13.1 | 0.658 | 0.3552 | 1.6 |
| 84 | 6.14 | 13.1 | 0.606 | 0.3565 | 1.2 |
| 85 | 6.19 | 13.1 | 0.542 | 0.3866 | 0.9 |
| 86 | 6.22 | 13.1 | 0.569 | 0.3680 | 1.0 |
| 87 | 6.31 | 13.0 | 0.471 | 0.3855 | 0.6 |
| 88 | 6.34 | 13.0 | 0.572 | 0.3860 | 0.8 |
| 89 | 6.42 | 13.0 | 0.451 | 0.4022 | 0.5 |
| 90 | 6.45 | 13.0 | 0.487 | 0.4018 | 0.6 |
| 91 | 6.54 | 13.0 | 0.382 | 0.3550 | 0.4 |
| 92 | 6.57 | 13.0 | 0.386 | 0.3642 | 0.4 |
| 93 | 6.63 | 12.9 | 0.387 | 0.3826 | 0.4 |
| 94 | 6.67 | 12.9 | 0.361 | 0.3605 | 0.4 |
| 95 | 6.74 | 12.9 | 0.430 | 0.3246 | 0.6 |
| 96 | 6.79 | 12.9 | 0.492 | 0.3247 | 0.7 |
| 97 | 6.86 | 12.9 | 0.394 | 0.3062 | 0.4 |
| 98 | 6.90 | 12.8 | 0.415 | 0.3089 | 0.5 |
| 99 | 7.01 | 12.8 | 0.494 | 0.3308 | 0.6 |
| 100 | 7.05 | 12.8 | 0.512 | 0.3380 | 0.6 |
| 101 | 7.13 | 12.8 | 0.469 | 0.3409 | 0.6 |
| 102 | 7.17 | 12.7 | 0.412 | 0.3387 | 0.5 |
| 103 | 7.24 | 12.7 | 0.509 | 0.3325 | 0.7 |
| 104 | 7.28 | 12.7 | 0.470 | 0.3455 | 0.5 |
| 105 | 7.35 | 12.7 | 0.520 | 0.3667 | 0.6 |
| 106 | 7.40 | 12.6 | 0.496 | 0.3707 | 0.6 |
| 107 | 7.50 | 12.6 | 0.393 | 0.3913 | 0.4 |
| 108 | 7.54 | 12.6 | 0.416 | 0.3940 | 0.4 |
| 109 | 7.63 | 12.6 | 0.315 | 0.4034 | 0.2 |
| 110 | 7.67 | 12.5 | 0.296 | 0.3978 | 0.2 |
| 111 | 7.74 | 12.5 | 0.365 | 0.3852 | 0.3 |
| 112 | 7.77 | 12.5 | 0.382 | 0.3921 | 0.3 |
| 113 | 7.87 | 12.5 | 0.361 | 0.3948 | 0.3 |
| 114 | 7.91 | 12.4 | 0.405 | 0.3886 | 0.4 |
| 115 | 7.98 | 12.4 | 0.447 | 0.3651 | 0.5 |
| 116 | 8.03 | 12.4 | 0.476 | 0.3727 | 0.5 |
| 117 | 8.11 | 12.4 | 0.455 | 0.3877 | 0.4 |
| 118 | 8.14 | 12.4 | 0.378 | 0.3798 | 0.3 |
| 119 | 8.24 | 12.3 | 0.329 | 0.3529 | 0.3 |
| 120 | 8.28 | 12.3 | 0.469 | 0.3480 | 0.5 |
| 121 | 8.40 | 12.2 | 0.443 | 0.3892 | 0.5 |
| 122 | 8.44 | 12.2 | 0.289 | 0.4033 | 0.2 |
| 123 | 8.51 | 12.2 | 0.294 | 0.3650 | 0.2 |
| 124 | 8.55 | 12.2 | 0.302 | 0.3539 | 0.2 |
| 125 | 8.65 | 12.1 | 0.592 | 0.3322 | 1.4 |
| 126 | 8.68 | 12.1 | 0.430 | 0.3477 | 0.6 |
| 127 | 8.76 | 12.1 | 0.384 | 0.3973 | 0.3 |
| 128 | 8.80 | 12.1 | 0.331 | 0.3993 | 0.2 |
| 129 | 8.89 | 12.0 | 0.364 | 0.3641 | 0.3 |
| 130 | 8.92 | 12.0 | 0.367 | 0.3562 | 0.4 |
| 131 | 8.98 | 12.0 | 0.455 | 0.3519 | 0.5 |
| 132 | 9.04 | 12.0 | 0.420 | 0.3746 | 0.4 |
| 133 | 9.14 | 11.9 | 0.438 | 0.3701 | 0.4 |
| 134 | 9.18 | 11.9 | 0.443 | 0.3647 | 0.4 |
| 135 | 9.29 | 11.8 | 0.409 | 0.3719 | 0.4 |
| 136 | 9.33 | 11.8 | 0.471 | 0.3679 | 0.5 |
| 137 | 9.47 | 11.8 | 0.498 | 0.3625 | 0.5 |
| 138 | 9.50 | 11.8 | 0.551 | 0.3771 | 0.7 |
| 139 | 9.56 | 11.7 | 0.409 | 0.3799 | 0.4 |
| 140 | 9.60 | 11.7 | 0.467 | 0.3626 | 0.4 |
| 141 | 9.68 | 11.7 | 0.588 | 0.3656 | 0.8 |
| 142 | 9.73 | 11.6 | 0.513 | 0.3547 | 0.5 |
| 143 | 9.81 | 11.6 | 0.542 | 0.3516 | 0.6 |
| 144 | 9.87 | 11.6 | 0.507 | 0.3461 | 0.6 |
| 145 | 10.01 | 11.5 | 0.385 | 0.3356 | 0.4 |
| 146 | 10.04 | 11.5 | 0.412 | 0.3524 | 0.4 |
| 147 | 10.11 | 11.5 | 0.717 | 0.3733 | 1.0 |
| 148 | 10.15 | 11.5 | 0.571 | 0.3824 | 0.7 |
| 149 | 10.25 | 11.4 | 0.363 | 0.4291 | 0.3 |
| 150 | 10.28 | 11.4 | 0.487 | 0.4278 | 0.5 |
| 151 | 10.39 | 11.3 | 0.496 | 0.4037 | 0.5 |
| 152 | 10.44 | 11.3 | 0.486 | 0.3928 | 0.6 |
| 153 | 10.53 | 11.3 | 0.484 | 0.3939 | 0.4 |
| 154 | 10.59 | 11.2 | 0.493 | 0.4027 | 0.4 |
| 155 | 10.78 | 11.1 | 0.578 | 0.3476 | 0.7 |
| 156 | 10.84 | 11.1 | 0.431 | 0.3530 | 0.4 |
| 157 | 10.93 | 11.1 | 0.279 | 0.3593 | 0.2 |
| 158 | 10.98 | 11.0 | 0.356 | 0.3619 | 0.3 |
| 159 | 11.11 | 11.0 | 0.553 | 0.3944 | 0.7 |
| 160 | 11.16 | 11.0 | 0.461 | 0.3895 | 0.5 |
| 161 | 11.46 | 10.8 | 0.748 | 0.4313 | 1.0 |
| 162 | 11.53 | 10.8 | 0.649 | 0.4203 | 0.7 |
| 163 | 11.64 | 10.7 | 0.666 | 0.3906 | 0.8 |
| 164 | 11.71 | 10.7 | 0.854 | 0.4244 | 1.2 |
| 165 | 11.83 | 10.6 | 0.937 | 0.4539 | 1.2 |
| 166 | 11.89 | 10.6 | 0.844 | 0.4479 | 1.1 |
| 167 | 12.13 | 10.5 | 1.173 | 0.4692 | 1.8 |
| 168 | 12.23 | 10.4 | 1.094 | 0.4991 | 1.6 |
| 169 | 12.54 | 10.3 | 1.067 | 0.5390 | 1.4 |
| 170 | 12.67 | 10.2 | 0.923 | 0.5567 | 1.1 |
| 171 | 12.93 | 10.1 | 1.132 | 0.4926 | 1.8 |
| 172 | 13.05 | 10.0 | 1.564 | 0.5198 | 3.1 |
| 173 | 13.96 | 9.5 | 0.462 | 0.3606 | 0.4 |
| 174 | 13.99 | 9.5 | 0.478 | 0.3473 | 0.4 |
| 175 | 14.82 | 9.1 | 0.512 | 0.1740 | 1.0 |
| 176 | 14.85 | 9.1 | 0.543 | 0.1694 | 1.1 |
| 177 | 15.46 | 8.7 | 0.325 | 0.3342 | 0.2 |
| 178 | 15.49 | 8.7 | 0.363 | 0.3322 | 0.2 |
| 179 | 16.03 | 8.4 | 0.642 | 0.2908 | 0.8 |
| 180 | 16.11 | 8.4 | 0.713 | 0.2913 | 1.0 |

The heat capacity comes to 2.28 MJ/(m³ K), and the last column to 0.223 W/(m K). The mean mode moves at 0.54 km/s and has a width of 0.32 THz, against a mean spacing between branches of 16.67/180 = 0.093 THz. Weighted by the particle conductivity, the median speed is 0.97 km/s, the median lifetime 0.69 ps and the median mean free path 0.71 nm.

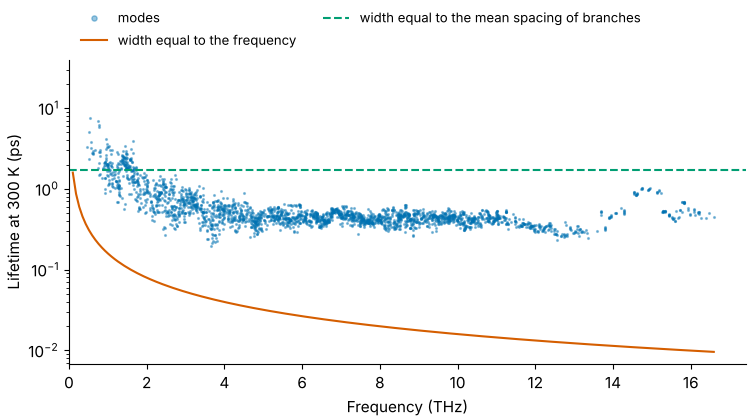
The lifetimes at 300 K of 2,500 modes of ordering F1-1, picked at random from the mesh's distinct wave vectors. Modes below the dashed line overlap their neighbours, as do some above it where branches crowd. Below the solid line a mode would hardly oscillate, and none of those drawn lies there.

#### The conductivity

Conductivities are in W/(m K). x, y and z are the Cartesian axes in which the conventional cell's unit vectors are a = (1.000, 0.000, 0.000), b = (0.000, 1.000, 0.000), c = (−0.023, 0.000, 1.000).

| T (K) | xx | yy | zz | yz | xz | xy | Mean as particles | Mean between branches | Mean in total | Width ÷ frequency, capped at 100%, mean by heat capacity |
| --- | --- | --- | --- | --- | --- | --- | --- | --- | --- | --- |
| 50 | 1.853 | 0.855 | 0.459 | 0.000 | −0.010 | 0.000 | 0.977 | 0.079 | 1.056 | 1.0% |
| 100 | 1.429 | 0.597 | 0.413 | 0.000 | −0.003 | 0.000 | 0.540 | 0.272 | 0.813 | 2.2% |
| 150 | 1.346 | 0.605 | 0.464 | 0.000 | −0.001 | 0.000 | 0.394 | 0.411 | 0.805 | 3.3% |
| 200 | 1.293 | 0.629 | 0.503 | 0.000 | 0.000 | 0.000 | 0.314 | 0.494 | 0.808 | 4.3% |
| 300 | 1.197 | 0.659 | 0.545 | 0.000 | 0.001 | 0.000 | 0.223 | 0.577 | 0.800 | 6.2% |
| 400 | 1.117 | 0.674 | 0.565 | 0.000 | 0.001 | 0.000 | 0.172 | 0.613 | 0.785 | 8.2% |
| 500 | 1.053 | 0.681 | 0.575 | 0.000 | 0.000 | 0.000 | 0.140 | 0.630 | 0.770 | 10.2% |
| 600 | 1.001 | 0.685 | 0.581 | 0.000 | 0.000 | 0.000 | 0.118 | 0.638 | 0.756 | 12.3% |
| 750 | 0.939 | 0.687 | 0.584 | 0.000 | −0.001 | 0.000 | 0.095 | 0.642 | 0.737 | 15.3% |
| 900 | 0.888 | 0.685 | 0.584 | 0.000 | −0.002 | 0.000 | 0.079 | 0.640 | 0.719 | 18.3% |

At 300 K the principal values are 0.545, 0.659 and 1.20, and the terms between branches give 72% of the mean. From 300 to 600 K the mean goes as T to the power −0.08, where particles with a classical heat capacity would give −1. The value at 50 K hangs on few modes, and is the least sure.

With the heat capacity C, the mean conductivity gives the diffusivity κ/C, which sets how fast a change of temperature spreads, and the effusivity √(κC), which sets how much heat a surface takes up.

| T (K) | κ (W/(m K)) | C (MJ/(m³ K)) | Diffusivity (mm²/s) | Effusivity (W √s/(m² K)) |
| --- | --- | --- | --- | --- |
| 100 | 0.813 | 1.28 | 0.635 | 1020 |
| 300 | 0.800 | 2.28 | 0.351 | 1350 |
| 600 | 0.756 | 2.48 | 0.305 | 1370 |

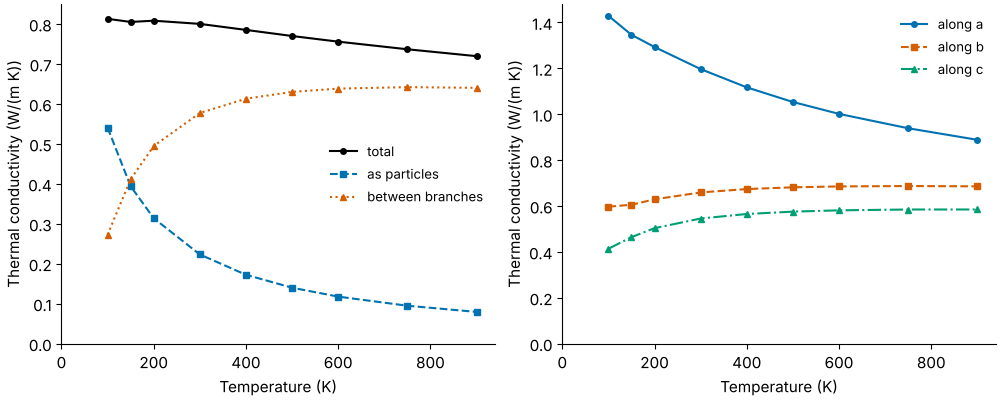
The lattice's thermal conductivity of ordering F1-1, from the first run (on a mesh, with Lorentzian lines), as the mean over directions with its two parts (left), and in total along the conventional cell's axes (right).

#### Which phonons carry it

| Frequency (THz) | Particle conductivity at 300 K (mW/(m K)) |
| --- | --- |
| 0.00 to 0.84 | 43.8 |
| 0.84 to 1.67 | 29.2 |
| 1.67 to 2.51 | 24.4 |
| 2.51 to 3.34 | 18.7 |
| 3.34 to 4.18 | 16.9 |
| 4.18 to 5.01 | 12.3 |
| 5.01 to 5.85 | 14.0 |
| 5.85 to 6.68 | 10.3 |
| 6.68 to 7.52 | 7.8 |
| 7.52 to 8.35 | 4.7 |
| 8.35 to 9.19 | 5.5 |
| 9.19 to 10.03 | 6.5 |
| 10.03 to 10.86 | 5.3 |
| 10.86 to 11.70 | 5.4 |
| 11.70 to 12.53 | 8.0 |
| 12.53 to 13.37 | 4.2 |
| 13.37 to 14.20 | 1.6 |
| 14.20 to 15.04 | 1.7 |
| 15.04 to 15.87 | 1.1 |
| 15.87 to 16.71 | 1.7 |

| Mean free path up to (nm) | Share of the particle conductivity |
| --- | --- |
| 0.12 | 1.1% |
| 0.24 | 8.4% |
| 0.48 | 33.7% |
| 0.96 | 61.1% |
| 1.9 | 76.8% |
| 3.9 | 82.4% |
| 7.7 | 86.7% |
| 15 | 90.5% |
| 31 | 95.8% |

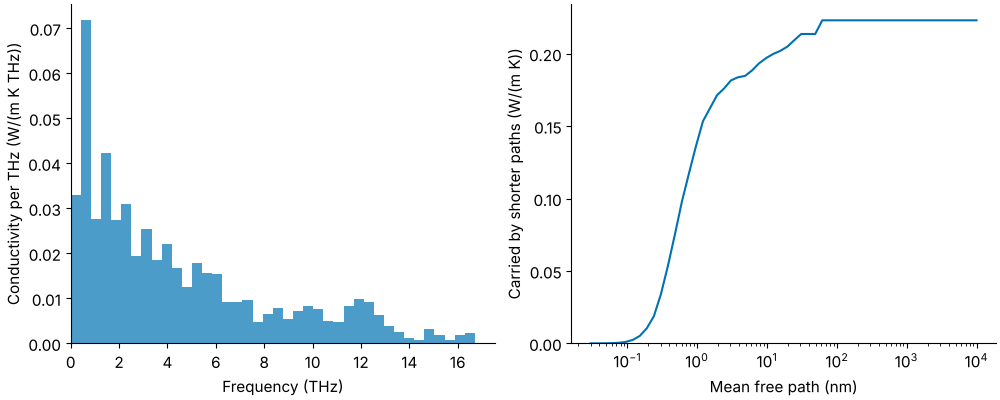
Which phonons of ordering F1-1 carry the particle part of the conductivity at 300 K, by frequency (left) and accumulated over mean free path (right). Half of it comes from under 3.2 THz, and half from paths shorter than 0.71 nm.

Walls a distance L apart add a rate of about v/L to each mode. This is the mean conductivity with them, taking the terms between branches as unchanged, beside that of an isotopically pure crystal.

| T (K) | Large crystal | L = 10 nm | L = 30 nm | L = 100 nm | L = 1,000 nm | No isotopes |
| --- | --- | --- | --- | --- | --- | --- |
| 100 | 0.813 | 0.609 | 0.687 | 0.747 | 0.802 | 0.815 |
| 300 | 0.800 | 0.763 | 0.781 | 0.792 | 0.799 | 0.800 |
| 600 | 0.756 | 0.743 | 0.750 | 0.753 | 0.755 | 0.756 |

#### Convergence

At 300 K, as means over directions in W/(m K):

| Run | Wave vectors | Range of the constants (Å) | As particles | Between branches | Total |
| --- | --- | --- | --- | --- | --- |
| Main | 99 | 5.36 | 0.223 | 0.577 | 0.800 |
| Coarser mesh | 27 | 5.36 | 0.204 | 0.583 | 0.787 |
| Coarser mesh and shorter range | 27 | 4.40 | 0.212 | 0.582 | 0.793 |

The bar below also uses the test against r²SCAN+rVV10 that was made for the thermal expansion, in which the potential's harmonic forces were 1.02 times DFT's, and its anharmonic ones 1.03 times.

The runs' differences give an error bar on the mean at 300 K. Where the finer mesh gives more, what a mesh misses is taken to go as its spacing. The particle part goes as the harmonic constants to the power 3.5, over the square of the cubic ones, and the coherence roughly as the root of the harmonic ones. Scaling each set to match DFT's forces gives the last two rows.

| Source | Arithmetic | Change (W/(m K)) |
| --- | --- | --- |
| Mesh, carried on to an endless one | (0.800 − 0.787)/(∛(99/27) − 1) | 0.024 |
| Range of the constants | 0.793 − 0.787 | 0.006 |
| The potential against DFT, in the particle part | 0.223 × (1.03²/1.02^3.5 − 1) | −0.002 |
| The potential against DFT, in the coherence | 0.577 × (1/√1.02 − 1) | −0.006 |

The root of the sum of their squares is 0.026 W/(m K).

A finite mesh misses the longest sound waves, and relaxation times treat collisions that keep the crystal momentum as if they resisted the flow. Both tend to make the value too low, and leaving out four-phonon scattering and defects makes it too high.

### Ordering F1-10

The structure (60 atoms in the primitive cell) is at rest in the potential, and its harmonic constants come from a supercell of 2760 atoms.

#### How anharmonic it is

Six supercells were drawn at each temperature from the harmonic phonons' own distribution of displacements, with zero-point motion and without modes under 0.3 THz. The measure is the rms of the force that the harmonic constants miss, over the rms of the whole force. The test's supercell is smaller than the phonons', and has harmonic constants of its own. Perturbation theory is taken here to be rough where that passes 0.4.

| T (K) | All atoms | F | K | Ca | Rb | Au |
| --- | --- | --- | --- | --- | --- | --- |
| 100 | 0.216 | 0.216 | 0.315 | 0.217 | 0.228 | 0.201 |
| 300 | 0.328 | 0.326 | 0.416 | 0.346 | 0.332 | 0.280 |
| 600 | 0.470 | 0.480 | 0.593 | 0.459 | 0.538 | 0.345 |

#### Third-order force constants

Each atom of the primitive cell was moved by ±0.03 Å along each axis, together with each atom within 5.35 Å of it, in a supercell of 240 atoms. That took 84,960 supercells. From the force F on a third atom, Φ = −[F(+,+) − F(+,−) − F(−,+) + F(−,−)]/(4h²), where h is the step. The constants were kept for the 45,456 ordered sets of three atoms, the first in the primitive cell, that all lie within that range of one another. They should not depend on the order of the three, and averaging over the orders changed them by 0.64%. They should also sum to zero over any one atom, since moving the whole crystal costs nothing. The cut-off breaks that rule slightly, and restoring it changed them by 0.86%.

#### Widths

A mode decays into two others, or merges with one, at a rate given by the golden rule, and its width is that rate over 2π. The sum runs over a mesh of 99 wave vectors, of which 50 are distinct, with tetrahedra for the conservation of energy. Natural isotopes add a width that doesn't depend on temperature. Widths here are full widths in THz, and a lifetime is τ = 1/(2π × width). These are the optical modes at Γ. The rule fails for a mode that is wider than its frequency, and overstates the isotopes' width in a flat branch. No separate long-range electric term is added to the phonons, so the splitting of longitudinal from transverse optical modes is missing at Γ and rough near it.

| Mode | THz | Width at 100 K | 300 K | 600 K | From isotopes | Lifetime at 300 K (ps) |
| --- | --- | --- | --- | --- | --- | --- |
| 4 | 0.49 | 0.0221 | 0.0713 | 0.1439 | 0.0000 | 2.23 |
| 5 | 0.74 | 0.0265 | 0.0874 | 0.1768 | 0.0000 | 1.82 |
| 6 | 0.84 | 0.0082 | 0.0285 | 0.0580 | 0.0000 | 5.58 |
| 7 | 0.88 | 0.0102 | 0.0380 | 0.0780 | 0.0000 | 4.19 |
| 8 | 0.95 | 0.0118 | 0.0428 | 0.0876 | 0.0000 | 3.72 |
| 9 | 1.13 | 0.0437 | 0.1468 | 0.2971 | 0.0000 | 1.08 |
| 10 | 1.15 | 0.0292 | 0.1013 | 0.2076 | 0.0000 | 1.57 |
| 11 | 1.19 | 0.0435 | 0.1454 | 0.2942 | 0.0000 | 1.09 |
| 12 | 1.22 | 0.0284 | 0.1016 | 0.2082 | 0.0000 | 1.57 |
| 13 | 1.29 | 0.0293 | 0.1008 | 0.2051 | 0.0000 | 1.58 |
| 14 | 1.32 | 0.0317 | 0.1080 | 0.2192 | 0.0000 | 1.47 |
| 15 | 1.42 | 0.0166 | 0.0627 | 0.1296 | 0.0000 | 2.54 |
| 16 | 1.48 | 0.0202 | 0.0748 | 0.1551 | 0.0000 | 2.13 |
| 17 | 1.52 | 0.0285 | 0.0998 | 0.2038 | 0.0000 | 1.59 |
| 18 | 1.58 | 0.0334 | 0.1192 | 0.2437 | 0.0001 | 1.33 |
| 19 | 1.66 | 0.0366 | 0.1275 | 0.2597 | 0.0001 | 1.25 |
| 20 | 1.67 | 0.0279 | 0.0972 | 0.1980 | 0.0001 | 1.64 |
| 21 | 1.77 | 0.0319 | 0.1085 | 0.2204 | 0.0001 | 1.47 |
| 22 | 1.90 | 0.0359 | 0.1287 | 0.2633 | 0.0001 | 1.24 |
| 23 | 1.94 | 0.0581 | 0.1993 | 0.4056 | 0.0001 | 0.798 |
| 24 | 2.02 | 0.0515 | 0.1765 | 0.3589 | 0.0001 | 0.901 |
| 25 | 2.12 | 0.0345 | 0.1243 | 0.2549 | 0.0002 | 1.28 |
| 26 | 2.13 | 0.0674 | 0.2245 | 0.4548 | 0.0002 | 0.708 |
| 27 | 2.18 | 0.0537 | 0.1908 | 0.3899 | 0.0003 | 0.833 |
| 28 | 2.21 | 0.0399 | 0.1485 | 0.3051 | 0.0001 | 1.07 |
| 29 | 2.26 | 0.0295 | 0.1150 | 0.2377 | 0.0002 | 1.38 |
| 30 | 2.37 | 0.0934 | 0.3153 | 0.6400 | 0.0002 | 0.504 |
| 31 | 2.42 | 0.0555 | 0.1951 | 0.3983 | 0.0003 | 0.815 |
| 32 | 2.47 | 0.1817 | 0.5812 | 1.1714 | 0.0004 | 0.274 |
| 33 | 2.53 | 0.0565 | 0.1985 | 0.4050 | 0.0002 | 0.801 |
| 34 | 2.60 | 0.0598 | 0.2124 | 0.4338 | 0.0003 | 0.748 |
| 35 | 2.61 | 0.0469 | 0.1639 | 0.3345 | 0.0002 | 0.970 |
| 36 | 2.65 | 0.0461 | 0.1623 | 0.3313 | 0.0003 | 0.979 |
| 37 | 2.77 | 0.0520 | 0.1849 | 0.3782 | 0.0002 | 0.860 |
| 38 | 2.81 | 0.0570 | 0.1975 | 0.4026 | 0.0003 | 0.804 |
| 39 | 2.91 | 0.0469 | 0.1669 | 0.3411 | 0.0002 | 0.952 |
| 40 | 2.95 | 0.0628 | 0.2163 | 0.4404 | 0.0002 | 0.735 |
| 41 | 3.01 | 0.0501 | 0.1831 | 0.3762 | 0.0003 | 0.868 |
| 42 | 3.05 | 0.0635 | 0.2167 | 0.4411 | 0.0004 | 0.733 |
| 43 | 3.12 | 0.0651 | 0.2255 | 0.4594 | 0.0004 | 0.705 |
| 44 | 3.19 | 0.0574 | 0.2014 | 0.4114 | 0.0004 | 0.789 |
| 45 | 3.26 | 0.0377 | 0.1417 | 0.2925 | 0.0002 | 1.12 |
| 46 | 3.30 | 0.0864 | 0.2830 | 0.5733 | 0.0003 | 0.562 |
| 47 | 3.33 | 0.0655 | 0.2320 | 0.4745 | 0.0002 | 0.685 |
| 48 | 3.39 | 0.0734 | 0.2539 | 0.5183 | 0.0003 | 0.626 |
| 49 | 3.41 | 0.0887 | 0.2942 | 0.5965 | 0.0003 | 0.541 |
| 50 | 3.49 | 0.0898 | 0.3038 | 0.6177 | 0.0003 | 0.523 |
| 51 | 3.57 | 0.2275 | 0.7117 | 1.4322 | 0.0002 | 0.224 |
| 52 | 3.61 | 0.1086 | 0.3624 | 0.7357 | 0.0003 | 0.439 |
| 53 | 3.67 | 0.0713 | 0.2517 | 0.5145 | 0.0004 | 0.631 |
| 54 | 3.76 | 0.0456 | 0.1649 | 0.3390 | 0.0005 | 0.962 |
| 55 | 3.80 | 0.0496 | 0.1779 | 0.3650 | 0.0005 | 0.892 |
| 56 | 3.87 | 0.0543 | 0.1897 | 0.3875 | 0.0004 | 0.837 |
| 57 | 3.95 | 0.0617 | 0.2167 | 0.4431 | 0.0003 | 0.733 |
| 58 | 3.98 | 0.1002 | 0.3386 | 0.6892 | 0.0013 | 0.468 |
| 59 | 4.15 | 0.0876 | 0.2954 | 0.6010 | 0.0009 | 0.537 |
| 60 | 4.23 | 0.1128 | 0.3836 | 0.7811 | 0.0007 | 0.414 |
| 61 | 4.29 | 0.1024 | 0.3504 | 0.7142 | 0.0009 | 0.453 |
| 62 | 4.34 | 0.1181 | 0.3993 | 0.8124 | 0.0006 | 0.398 |
| 63 | 4.44 | 0.1168 | 0.3942 | 0.8028 | 0.0004 | 0.403 |
| 64 | 4.52 | 0.0859 | 0.2996 | 0.6126 | 0.0006 | 0.530 |
| 65 | 4.60 | 0.1072 | 0.3592 | 0.7310 | 0.0005 | 0.442 |
| 66 | 4.67 | 0.1109 | 0.3818 | 0.7797 | 0.0004 | 0.416 |
| 67 | 4.69 | 0.1255 | 0.4079 | 0.8267 | 0.0004 | 0.390 |
| 68 | 4.74 | 0.1137 | 0.3711 | 0.7527 | 0.0005 | 0.428 |
| 69 | 4.78 | 0.1141 | 0.3827 | 0.7788 | 0.0005 | 0.415 |
| 70 | 4.87 | 0.1416 | 0.4537 | 0.9180 | 0.0004 | 0.350 |
| 71 | 4.88 | 0.0925 | 0.3126 | 0.6370 | 0.0005 | 0.508 |
| 72 | 4.93 | 0.0980 | 0.3230 | 0.6562 | 0.0010 | 0.491 |
| 73 | 5.04 | 0.1002 | 0.3359 | 0.6837 | 0.0003 | 0.473 |
| 74 | 5.05 | 0.1572 | 0.4929 | 0.9946 | 0.0003 | 0.323 |
| 75 | 5.19 | 0.1047 | 0.3452 | 0.7015 | 0.0004 | 0.460 |
| 76 | 5.25 | 0.1389 | 0.4764 | 0.9724 | 0.0005 | 0.334 |
| 77 | 5.28 | 0.1135 | 0.3983 | 0.8160 | 0.0005 | 0.399 |
| 78 | 5.34 | 0.1350 | 0.4530 | 0.9224 | 0.0006 | 0.351 |
| 79 | 5.40 | 0.1120 | 0.3700 | 0.7524 | 0.0008 | 0.429 |
| 80 | 5.42 | 0.1087 | 0.3809 | 0.7798 | 0.0005 | 0.417 |
| 81 | 5.48 | 0.1476 | 0.4819 | 0.9778 | 0.0005 | 0.330 |
| 82 | 5.56 | 0.1159 | 0.3737 | 0.7580 | 0.0006 | 0.425 |
| 83 | 5.65 | 0.1212 | 0.3970 | 0.8067 | 0.0005 | 0.400 |
| 84 | 5.73 | 0.1423 | 0.4509 | 0.9129 | 0.0006 | 0.353 |
| 85 | 5.76 | 0.1310 | 0.4259 | 0.8642 | 0.0005 | 0.373 |
| 86 | 5.86 | 0.1245 | 0.4048 | 0.8223 | 0.0003 | 0.393 |
| 87 | 5.88 | 0.1245 | 0.4054 | 0.8232 | 0.0002 | 0.392 |
| 88 | 5.93 | 0.1498 | 0.4766 | 0.9649 | 0.0005 | 0.334 |
| 89 | 6.13 | 0.1157 | 0.3994 | 0.8188 | 0.0005 | 0.398 |
| 90 | 6.23 | 0.1087 | 0.3745 | 0.7673 | 0.0004 | 0.424 |
| 91 | 6.36 | 0.1132 | 0.3280 | 0.6572 | 0.0001 | 0.485 |
| 92 | 6.42 | 0.1297 | 0.3627 | 0.7224 | 0.0001 | 0.439 |
| 93 | 6.46 | 0.1115 | 0.3398 | 0.6852 | 0.0007 | 0.467 |
| 94 | 6.55 | 0.1496 | 0.4252 | 0.8495 | 0.0002 | 0.374 |
| 95 | 6.61 | 0.1304 | 0.3999 | 0.8069 | 0.0024 | 0.396 |
| 96 | 6.64 | 0.1178 | 0.3543 | 0.7126 | 0.0009 | 0.448 |
| 97 | 6.73 | 0.1050 | 0.3143 | 0.6330 | 0.0009 | 0.505 |
| 98 | 6.79 | 0.1064 | 0.3246 | 0.6570 | 0.0006 | 0.489 |
| 99 | 6.97 | 0.1061 | 0.3354 | 0.6818 | 0.0003 | 0.474 |
| 100 | 7.06 | 0.1166 | 0.3628 | 0.7352 | 0.0006 | 0.438 |
| 101 | 7.18 | 0.1059 | 0.3187 | 0.6418 | 0.0006 | 0.498 |
| 102 | 7.26 | 0.1157 | 0.3512 | 0.7076 | 0.0006 | 0.452 |
| 103 | 7.32 | 0.1328 | 0.3961 | 0.7965 | 0.0008 | 0.401 |
| 104 | 7.35 | 0.1347 | 0.3948 | 0.7922 | 0.0007 | 0.402 |
| 105 | 7.44 | 0.1225 | 0.3603 | 0.7234 | 0.0004 | 0.441 |
| 106 | 7.47 | 0.1345 | 0.3957 | 0.7948 | 0.0015 | 0.401 |
| 107 | 7.51 | 0.1330 | 0.3850 | 0.7719 | 0.0003 | 0.413 |
| 108 | 7.60 | 0.1545 | 0.4547 | 0.9141 | 0.0023 | 0.348 |
| 109 | 7.65 | 0.1401 | 0.4231 | 0.8539 | 0.0005 | 0.376 |
| 110 | 7.71 | 0.1427 | 0.4334 | 0.8776 | 0.0014 | 0.366 |
| 111 | 7.77 | 0.1534 | 0.4493 | 0.9029 | 0.0004 | 0.354 |
| 112 | 7.82 | 0.1532 | 0.4627 | 0.9364 | 0.0007 | 0.343 |
| 113 | 7.98 | 0.1796 | 0.5058 | 1.0090 | 0.0018 | 0.314 |
| 114 | 8.04 | 0.1473 | 0.4337 | 0.8713 | 0.0017 | 0.366 |
| 115 | 8.10 | 0.1719 | 0.5015 | 1.0088 | 0.0015 | 0.316 |
| 116 | 8.15 | 0.1131 | 0.3605 | 0.7315 | 0.0005 | 0.441 |
| 117 | 8.17 | 0.1023 | 0.3203 | 0.6496 | 0.0005 | 0.496 |
| 118 | 8.19 | 0.1136 | 0.3518 | 0.7134 | 0.0002 | 0.452 |
| 119 | 8.23 | 0.1206 | 0.3561 | 0.7170 | 0.0006 | 0.446 |
| 120 | 8.27 | 0.1444 | 0.4096 | 0.8202 | 0.0008 | 0.388 |
| 121 | 8.43 | 0.1359 | 0.3872 | 0.7745 | 0.0006 | 0.410 |
| 122 | 8.45 | 0.1731 | 0.4788 | 0.9528 | 0.0004 | 0.332 |
| 123 | 8.45 | 0.1790 | 0.4907 | 0.9751 | 0.0005 | 0.324 |
| 124 | 8.54 | 0.1402 | 0.3923 | 0.7822 | 0.0005 | 0.405 |
| 125 | 8.56 | 0.1575 | 0.4371 | 0.8703 | 0.0006 | 0.364 |
| 126 | 8.66 | 0.1585 | 0.4332 | 0.8604 | 0.0010 | 0.367 |
| 127 | 8.82 | 0.1949 | 0.5245 | 1.0394 | 0.0013 | 0.303 |
| 128 | 8.91 | 0.1604 | 0.4339 | 0.8625 | 0.0013 | 0.366 |
| 129 | 8.94 | 0.2367 | 0.6324 | 1.2513 | 0.0017 | 0.251 |
| 130 | 9.03 | 0.1418 | 0.3830 | 0.7596 | 0.0007 | 0.415 |
| 131 | 9.08 | 0.1784 | 0.4736 | 0.9379 | 0.0007 | 0.336 |
| 132 | 9.10 | 0.1183 | 0.3274 | 0.6510 | 0.0013 | 0.484 |
| 133 | 9.19 | 0.1343 | 0.3665 | 0.7282 | 0.0019 | 0.432 |
| 134 | 9.22 | 0.1822 | 0.4739 | 0.9348 | 0.0014 | 0.335 |
| 135 | 9.29 | 0.1523 | 0.3992 | 0.7883 | 0.0009 | 0.398 |
| 136 | 9.43 | 0.1582 | 0.4130 | 0.8150 | 0.0012 | 0.384 |
| 137 | 9.51 | 0.1717 | 0.4443 | 0.8756 | 0.0012 | 0.357 |
| 138 | 9.62 | 0.1294 | 0.3302 | 0.6496 | 0.0015 | 0.480 |
| 139 | 9.71 | 0.1743 | 0.4360 | 0.8557 | 0.0006 | 0.365 |
| 140 | 9.77 | 0.0891 | 0.2443 | 0.4851 | 0.0046 | 0.639 |
| 141 | 9.85 | 0.1188 | 0.3178 | 0.6285 | 0.0033 | 0.496 |
| 142 | 9.86 | 0.1665 | 0.4127 | 0.8093 | 0.0004 | 0.385 |
| 143 | 9.92 | 0.1236 | 0.3214 | 0.6343 | 0.0059 | 0.486 |
| 144 | 9.97 | 0.1362 | 0.3605 | 0.7126 | 0.0049 | 0.436 |
| 145 | 10.05 | 0.1878 | 0.4738 | 0.9301 | 0.0013 | 0.335 |
| 146 | 10.07 | 0.1513 | 0.3741 | 0.7326 | 0.0005 | 0.425 |
| 147 | 10.12 | 0.1234 | 0.3222 | 0.6353 | 0.0027 | 0.490 |
| 148 | 10.16 | 0.1231 | 0.3206 | 0.6319 | 0.0044 | 0.490 |
| 149 | 10.28 | 0.1670 | 0.4211 | 0.8262 | 0.0007 | 0.377 |
| 150 | 10.31 | 0.1489 | 0.3626 | 0.7083 | 0.0005 | 0.438 |
| 151 | 10.59 | 0.1382 | 0.3419 | 0.6693 | 0.0018 | 0.463 |
| 152 | 10.63 | 0.1581 | 0.3895 | 0.7619 | 0.0010 | 0.408 |
| 153 | 10.70 | 0.1694 | 0.4240 | 0.8311 | 0.0018 | 0.374 |
| 154 | 10.79 | 0.1968 | 0.4792 | 0.9355 | 0.0020 | 0.331 |
| 155 | 10.84 | 0.1578 | 0.3777 | 0.7359 | 0.0017 | 0.420 |
| 156 | 10.94 | 0.1549 | 0.3808 | 0.7442 | 0.0014 | 0.416 |
| 157 | 10.98 | 0.1336 | 0.3244 | 0.6330 | 0.0064 | 0.481 |
| 158 | 11.01 | 0.1347 | 0.3266 | 0.6373 | 0.0040 | 0.481 |
| 159 | 11.14 | 0.1783 | 0.4197 | 0.8153 | 0.0020 | 0.377 |
| 160 | 11.22 | 0.1772 | 0.4147 | 0.8049 | 0.0037 | 0.380 |
| 161 | 11.33 | 0.2108 | 0.4791 | 0.9259 | 0.0015 | 0.331 |
| 162 | 11.52 | 0.1667 | 0.3824 | 0.7397 | 0.0009 | 0.415 |
| 163 | 11.83 | 0.2158 | 0.4768 | 0.9170 | 0.0006 | 0.333 |
| 164 | 11.94 | 0.2006 | 0.4368 | 0.8380 | 0.0010 | 0.364 |
| 165 | 11.99 | 0.1922 | 0.4224 | 0.8118 | 0.0017 | 0.375 |
| 166 | 12.03 | 0.2555 | 0.5473 | 1.0477 | 0.0007 | 0.290 |
| 167 | 12.33 | 0.2070 | 0.4478 | 0.8580 | 0.0005 | 0.355 |
| 168 | 12.70 | 0.3023 | 0.6363 | 1.2130 | 0.0010 | 0.250 |
| 169 | 12.86 | 0.2476 | 0.5185 | 0.9874 | 0.0024 | 0.306 |
| 170 | 12.92 | 0.2707 | 0.5562 | 1.0562 | 0.0011 | 0.286 |
| 171 | 13.12 | 0.2684 | 0.5477 | 1.0386 | 0.0030 | 0.289 |
| 172 | 13.34 | 0.2825 | 0.5727 | 1.0844 | 0.0005 | 0.278 |
| 173 | 14.39 | 0.1365 | 0.2911 | 0.5573 | 0.0000 | 0.547 |
| 174 | 14.65 | 0.1334 | 0.2830 | 0.5412 | 0.0000 | 0.562 |
| 175 | 15.27 | 0.1239 | 0.2339 | 0.4370 | 0.0000 | 0.680 |
| 176 | 15.39 | 0.1086 | 0.2103 | 0.3949 | 0.0000 | 0.757 |
| 177 | 15.81 | 0.1908 | 0.3541 | 0.6578 | 0.0000 | 0.449 |
| 178 | 15.93 | 0.1844 | 0.3333 | 0.6161 | 0.0000 | 0.477 |
| 179 | 16.34 | 0.1779 | 0.3345 | 0.6222 | 0.0000 | 0.476 |
| 180 | 16.78 | 0.2046 | 0.3893 | 0.7252 | 0.0000 | 0.409 |

Over the whole mesh at 300 K, with the branches numbered by frequency and the means weighted by heat capacity:

| Branch | Mean THz | Heat capacity (kJ/(m³ K)) | Mean speed (km/s) | Mean width (THz) | Particle conductivity (mW/(m K)) |
| --- | --- | --- | --- | --- | --- |
| 1 | 0.73 | 14.0 | 0.466 | 0.0754 | 11.7 |
| 2 | 0.81 | 14.0 | 0.462 | 0.0603 | 24.5 |
| 3 | 0.89 | 14.0 | 0.434 | 0.0532 | 11.1 |
| 4 | 0.95 | 14.1 | 0.364 | 0.0712 | 4.8 |
| 5 | 1.12 | 14.1 | 0.527 | 0.1096 | 7.7 |
| 6 | 1.19 | 14.1 | 0.401 | 0.0900 | 3.4 |
| 7 | 1.24 | 14.1 | 0.358 | 0.0942 | 1.8 |
| 8 | 1.30 | 14.1 | 0.339 | 0.0871 | 1.7 |
| 9 | 1.36 | 14.1 | 0.406 | 0.1089 | 1.8 |
| 10 | 1.42 | 14.1 | 0.393 | 0.1054 | 2.0 |
| 11 | 1.47 | 14.1 | 0.391 | 0.0711 | 2.2 |
| 12 | 1.51 | 14.1 | 0.337 | 0.0844 | 1.6 |
| 13 | 1.58 | 14.1 | 0.396 | 0.1051 | 1.9 |
| 14 | 1.66 | 14.1 | 0.409 | 0.1456 | 1.5 |
| 15 | 1.78 | 14.1 | 0.444 | 0.1217 | 2.1 |
| 16 | 1.82 | 14.1 | 0.449 | 0.1122 | 2.4 |
| 17 | 1.90 | 14.1 | 0.516 | 0.1509 | 3.0 |
| 18 | 1.98 | 14.1 | 0.507 | 0.1817 | 2.5 |
| 19 | 2.05 | 14.0 | 0.551 | 0.1962 | 2.5 |
| 20 | 2.11 | 14.0 | 0.474 | 0.1875 | 2.0 |
| 21 | 2.18 | 14.0 | 0.487 | 0.1737 | 1.8 |
| 22 | 2.25 | 14.0 | 0.442 | 0.1772 | 1.3 |
| 23 | 2.35 | 14.0 | 0.586 | 0.1804 | 1.6 |
| 24 | 2.42 | 14.0 | 0.552 | 0.1847 | 1.6 |
| 25 | 2.48 | 14.0 | 0.592 | 0.2049 | 2.0 |
| 26 | 2.53 | 14.0 | 0.533 | 0.1979 | 1.5 |
| 27 | 2.58 | 14.0 | 0.560 | 0.2014 | 1.7 |
| 28 | 2.63 | 14.0 | 0.563 | 0.2208 | 1.7 |
| 29 | 2.71 | 14.0 | 0.606 | 0.2196 | 1.6 |
| 30 | 2.76 | 13.9 | 0.582 | 0.2289 | 1.6 |
| 31 | 2.83 | 13.9 | 0.562 | 0.2383 | 1.2 |
| 32 | 2.88 | 13.9 | 0.595 | 0.2835 | 1.2 |
| 33 | 2.93 | 13.9 | 0.578 | 0.2728 | 1.2 |
| 34 | 2.99 | 13.9 | 0.576 | 0.2597 | 1.2 |
| 35 | 3.05 | 13.9 | 0.602 | 0.2485 | 1.3 |
| 36 | 3.11 | 13.9 | 0.590 | 0.2742 | 1.3 |
| 37 | 3.17 | 13.9 | 0.617 | 0.2656 | 1.3 |
| 38 | 3.23 | 13.9 | 0.649 | 0.2788 | 1.3 |
| 39 | 3.29 | 13.9 | 0.710 | 0.2993 | 1.6 |
| 40 | 3.36 | 13.8 | 0.695 | 0.3065 | 1.6 |
| 41 | 3.43 | 13.8 | 0.620 | 0.3290 | 1.3 |
| 42 | 3.49 | 13.8 | 0.610 | 0.3031 | 1.1 |
| 43 | 3.55 | 13.8 | 0.687 | 0.3055 | 1.4 |
| 44 | 3.60 | 13.8 | 0.678 | 0.2946 | 1.4 |
| 45 | 3.66 | 13.8 | 0.664 | 0.3220 | 1.3 |
| 46 | 3.71 | 13.8 | 0.594 | 0.3383 | 1.0 |
| 47 | 3.76 | 13.8 | 0.657 | 0.3707 | 1.2 |
| 48 | 3.82 | 13.7 | 0.617 | 0.3664 | 1.0 |
| 49 | 3.88 | 13.7 | 0.668 | 0.3342 | 1.4 |
| 50 | 3.94 | 13.7 | 0.622 | 0.3452 | 1.1 |
| 51 | 3.99 | 13.7 | 0.534 | 0.3162 | 0.9 |
| 52 | 4.04 | 13.7 | 0.566 | 0.3332 | 1.0 |
| 53 | 4.09 | 13.7 | 0.557 | 0.3335 | 0.9 |
| 54 | 4.15 | 13.7 | 0.563 | 0.3159 | 1.1 |
| 55 | 4.20 | 13.7 | 0.593 | 0.3189 | 1.2 |
| 56 | 4.27 | 13.6 | 0.585 | 0.3542 | 1.0 |
| 57 | 4.32 | 13.6 | 0.542 | 0.3425 | 1.1 |
| 58 | 4.39 | 13.6 | 0.501 | 0.3296 | 1.0 |
| 59 | 4.45 | 13.6 | 0.623 | 0.3296 | 1.3 |
| 60 | 4.53 | 13.6 | 0.563 | 0.3360 | 1.1 |
| 61 | 4.61 | 13.6 | 0.466 | 0.3919 | 0.6 |
| 62 | 4.68 | 13.5 | 0.579 | 0.3856 | 0.9 |
| 63 | 4.75 | 13.5 | 0.580 | 0.3733 | 0.9 |
| 64 | 4.81 | 13.5 | 0.500 | 0.3875 | 0.7 |
| 65 | 4.88 | 13.5 | 0.553 | 0.3719 | 0.8 |
| 66 | 4.95 | 13.5 | 0.514 | 0.3717 | 0.6 |
| 67 | 5.01 | 13.4 | 0.581 | 0.3604 | 1.0 |
| 68 | 5.07 | 13.4 | 0.538 | 0.3625 | 0.8 |
| 69 | 5.12 | 13.4 | 0.520 | 0.3621 | 0.8 |
| 70 | 5.18 | 13.4 | 0.584 | 0.3542 | 1.0 |
| 71 | 5.24 | 13.4 | 0.524 | 0.3345 | 0.9 |
| 72 | 5.31 | 13.4 | 0.575 | 0.3449 | 1.2 |
| 73 | 5.37 | 13.3 | 0.546 | 0.3598 | 0.9 |
| 74 | 5.44 | 13.3 | 0.602 | 0.3488 | 1.2 |
| 75 | 5.50 | 13.3 | 0.505 | 0.3608 | 0.8 |
| 76 | 5.56 | 13.3 | 0.547 | 0.3502 | 0.9 |
| 77 | 5.62 | 13.3 | 0.430 | 0.3484 | 0.6 |
| 78 | 5.69 | 13.2 | 0.521 | 0.3614 | 0.8 |
| 79 | 5.75 | 13.2 | 0.540 | 0.3579 | 0.9 |
| 80 | 5.83 | 13.2 | 0.537 | 0.3884 | 0.8 |
| 81 | 5.89 | 13.2 | 0.649 | 0.3767 | 1.3 |
| 82 | 5.97 | 13.1 | 0.583 | 0.3914 | 0.8 |
| 83 | 6.05 | 13.1 | 0.647 | 0.3618 | 1.4 |
| 84 | 6.11 | 13.1 | 0.617 | 0.3817 | 1.2 |
| 85 | 6.17 | 13.1 | 0.532 | 0.3797 | 0.8 |
| 86 | 6.23 | 13.1 | 0.500 | 0.3775 | 0.7 |
| 87 | 6.29 | 13.0 | 0.562 | 0.3809 | 0.7 |
| 88 | 6.34 | 13.0 | 0.546 | 0.3951 | 0.8 |
| 89 | 6.42 | 13.0 | 0.428 | 0.3993 | 0.4 |
| 90 | 6.47 | 13.0 | 0.458 | 0.3980 | 0.5 |
| 91 | 6.54 | 12.9 | 0.334 | 0.3628 | 0.3 |
| 92 | 6.59 | 12.9 | 0.390 | 0.3591 | 0.4 |
| 93 | 6.64 | 12.9 | 0.352 | 0.3699 | 0.4 |
| 94 | 6.68 | 12.9 | 0.373 | 0.3511 | 0.4 |
| 95 | 6.75 | 12.9 | 0.393 | 0.3401 | 0.4 |
| 96 | 6.79 | 12.9 | 0.421 | 0.3364 | 0.5 |
| 97 | 6.86 | 12.8 | 0.408 | 0.3126 | 0.5 |
| 98 | 6.91 | 12.8 | 0.396 | 0.3182 | 0.4 |
| 99 | 7.02 | 12.8 | 0.440 | 0.3426 | 0.4 |
| 100 | 7.07 | 12.8 | 0.418 | 0.3379 | 0.4 |
| 101 | 7.12 | 12.7 | 0.416 | 0.3384 | 0.4 |
| 102 | 7.18 | 12.7 | 0.387 | 0.3352 | 0.4 |
| 103 | 7.24 | 12.7 | 0.428 | 0.3558 | 0.5 |
| 104 | 7.29 | 12.7 | 0.479 | 0.3556 | 0.5 |
| 105 | 7.36 | 12.6 | 0.445 | 0.3811 | 0.5 |
| 106 | 7.41 | 12.6 | 0.440 | 0.3881 | 0.4 |
| 107 | 7.50 | 12.6 | 0.371 | 0.4110 | 0.3 |
| 108 | 7.54 | 12.6 | 0.278 | 0.4174 | 0.2 |
| 109 | 7.61 | 12.5 | 0.260 | 0.4185 | 0.1 |
| 110 | 7.66 | 12.5 | 0.283 | 0.4178 | 0.2 |
| 111 | 7.73 | 12.5 | 0.371 | 0.4100 | 0.3 |
| 112 | 7.77 | 12.5 | 0.402 | 0.4098 | 0.3 |
| 113 | 7.85 | 12.5 | 0.393 | 0.4171 | 0.3 |
| 114 | 7.90 | 12.4 | 0.368 | 0.4028 | 0.3 |
| 115 | 7.96 | 12.4 | 0.474 | 0.4014 | 0.5 |
| 116 | 8.02 | 12.4 | 0.453 | 0.3975 | 0.5 |
| 117 | 8.10 | 12.3 | 0.378 | 0.3955 | 0.3 |
| 118 | 8.13 | 12.3 | 0.334 | 0.4006 | 0.3 |
| 119 | 8.22 | 12.3 | 0.335 | 0.3766 | 0.2 |
| 120 | 8.28 | 12.3 | 0.426 | 0.3810 | 0.4 |
| 121 | 8.39 | 12.2 | 0.381 | 0.4103 | 0.3 |
| 122 | 8.45 | 12.2 | 0.319 | 0.4154 | 0.2 |
| 123 | 8.51 | 12.2 | 0.321 | 0.3915 | 0.2 |
| 124 | 8.57 | 12.2 | 0.385 | 0.3777 | 0.4 |
| 125 | 8.65 | 12.1 | 0.493 | 0.3771 | 0.9 |
| 126 | 8.70 | 12.1 | 0.385 | 0.3844 | 0.6 |
| 127 | 8.77 | 12.1 | 0.372 | 0.4234 | 0.3 |
| 128 | 8.82 | 12.0 | 0.364 | 0.4153 | 0.3 |
| 129 | 8.89 | 12.0 | 0.396 | 0.3973 | 0.4 |
| 130 | 8.94 | 12.0 | 0.371 | 0.4066 | 0.3 |
| 131 | 9.00 | 12.0 | 0.419 | 0.4086 | 0.4 |
| 132 | 9.05 | 11.9 | 0.384 | 0.3845 | 0.3 |
| 133 | 9.16 | 11.9 | 0.476 | 0.3784 | 0.5 |
| 134 | 9.21 | 11.9 | 0.442 | 0.3842 | 0.4 |
| 135 | 9.30 | 11.8 | 0.321 | 0.3844 | 0.2 |
| 136 | 9.34 | 11.8 | 0.404 | 0.3753 | 0.4 |
| 137 | 9.46 | 11.8 | 0.487 | 0.3748 | 0.5 |
| 138 | 9.51 | 11.7 | 0.410 | 0.3922 | 0.3 |
| 139 | 9.56 | 11.7 | 0.500 | 0.3776 | 0.5 |
| 140 | 9.61 | 11.7 | 0.478 | 0.3693 | 0.5 |
| 141 | 9.68 | 11.7 | 0.604 | 0.3739 | 0.8 |
| 142 | 9.74 | 11.6 | 0.552 | 0.3647 | 0.6 |
| 143 | 9.83 | 11.6 | 0.424 | 0.3638 | 0.4 |
| 144 | 9.91 | 11.5 | 0.343 | 0.3610 | 0.3 |
| 145 | 10.01 | 11.5 | 0.391 | 0.3508 | 0.4 |
| 146 | 10.06 | 11.5 | 0.404 | 0.3633 | 0.4 |
| 147 | 10.12 | 11.4 | 0.513 | 0.3888 | 0.5 |
| 148 | 10.17 | 11.4 | 0.481 | 0.4041 | 0.5 |
| 149 | 10.24 | 11.4 | 0.353 | 0.4168 | 0.2 |
| 150 | 10.29 | 11.4 | 0.457 | 0.4175 | 0.4 |
| 151 | 10.38 | 11.3 | 0.453 | 0.3986 | 0.5 |
| 152 | 10.45 | 11.3 | 0.470 | 0.3986 | 0.5 |
| 153 | 10.53 | 11.3 | 0.463 | 0.3943 | 0.4 |
| 154 | 10.60 | 11.2 | 0.465 | 0.4109 | 0.4 |
| 155 | 10.75 | 11.1 | 0.528 | 0.3846 | 0.6 |
| 156 | 10.82 | 11.1 | 0.389 | 0.3629 | 0.4 |
| 157 | 10.91 | 11.1 | 0.265 | 0.3724 | 0.2 |
| 158 | 10.96 | 11.0 | 0.302 | 0.3742 | 0.2 |
| 159 | 11.10 | 11.0 | 0.593 | 0.4048 | 0.7 |
| 160 | 11.16 | 10.9 | 0.481 | 0.4100 | 0.5 |
| 161 | 11.43 | 10.8 | 0.752 | 0.4370 | 1.0 |
| 162 | 11.52 | 10.8 | 0.660 | 0.4283 | 0.7 |
| 163 | 11.62 | 10.7 | 0.640 | 0.3933 | 0.7 |
| 164 | 11.69 | 10.7 | 0.764 | 0.4396 | 0.9 |
| 165 | 11.80 | 10.6 | 0.843 | 0.4719 | 1.0 |
| 166 | 11.88 | 10.6 | 0.912 | 0.4665 | 1.4 |
| 167 | 12.12 | 10.5 | 1.166 | 0.4933 | 1.8 |
| 168 | 12.21 | 10.4 | 1.055 | 0.5184 | 1.4 |
| 169 | 12.51 | 10.3 | 1.022 | 0.5702 | 1.2 |
| 170 | 12.66 | 10.2 | 0.898 | 0.5651 | 1.0 |
| 171 | 12.93 | 10.0 | 1.185 | 0.4960 | 1.9 |
| 172 | 13.06 | 10.0 | 1.538 | 0.5258 | 3.1 |
| 173 | 14.11 | 9.4 | 0.422 | 0.3524 | 0.3 |
| 174 | 14.33 | 9.3 | 0.451 | 0.3316 | 0.4 |
| 175 | 14.85 | 9.0 | 0.525 | 0.1802 | 1.0 |
| 176 | 15.00 | 9.0 | 0.480 | 0.1781 | 0.9 |
| 177 | 15.59 | 8.6 | 0.289 | 0.3542 | 0.1 |
| 178 | 15.71 | 8.6 | 0.292 | 0.3481 | 0.1 |
| 179 | 16.06 | 8.4 | 0.669 | 0.3040 | 0.8 |
| 180 | 16.20 | 8.3 | 0.673 | 0.3146 | 0.8 |

The heat capacity comes to 2.27 MJ/(m³ K), and the last column to 0.219 W/(m K). The mean mode moves at 0.51 km/s and has a width of 0.33 THz, against a mean spacing between branches of 16.76/180 = 0.093 THz. Weighted by the particle conductivity, the median speed is 0.98 km/s, the median lifetime 0.80 ps and the median mean free path 0.75 nm.

#### The conductivity

Conductivities are in W/(m K). x, y and z are the Cartesian axes in which the conventional cell's unit vectors are a = (1.000, 0.000, 0.000), b = (0.026, 1.000, −0.001), c = (0.002, 0.003, 1.000).

| T (K) | xx | yy | zz | yz | xz | xy | Mean as particles | Mean between branches | Mean in total | Width ÷ frequency, capped at 100%, mean by heat capacity |
| --- | --- | --- | --- | --- | --- | --- | --- | --- | --- | --- |
| 50 | 2.108 | 0.436 | 0.932 | 0.032 | −0.023 | −0.015 | 1.077 | 0.082 | 1.159 | 0.9% |
| 100 | 1.507 | 0.390 | 0.626 | 0.008 | −0.005 | −0.009 | 0.556 | 0.285 | 0.841 | 2.1% |
| 150 | 1.383 | 0.448 | 0.627 | 0.003 | −0.004 | −0.009 | 0.395 | 0.425 | 0.819 | 3.2% |
| 200 | 1.313 | 0.492 | 0.648 | 0.001 | −0.004 | −0.010 | 0.311 | 0.507 | 0.817 | 4.1% |
| 300 | 1.204 | 0.539 | 0.673 | −0.001 | −0.003 | −0.010 | 0.219 | 0.587 | 0.805 | 6.1% |
| 400 | 1.120 | 0.561 | 0.686 | −0.001 | −0.003 | −0.009 | 0.168 | 0.620 | 0.789 | 8.1% |
| 500 | 1.054 | 0.573 | 0.691 | −0.001 | −0.003 | −0.008 | 0.136 | 0.636 | 0.773 | 10.0% |
| 600 | 1.002 | 0.579 | 0.694 | 0.000 | −0.003 | −0.007 | 0.115 | 0.644 | 0.758 | 12.0% |
| 750 | 0.939 | 0.584 | 0.695 | 0.000 | −0.003 | −0.006 | 0.092 | 0.647 | 0.739 | 15.0% |
| 900 | 0.888 | 0.585 | 0.693 | 0.001 | −0.003 | −0.004 | 0.077 | 0.645 | 0.722 | 18.0% |

At 300 K the principal values are 0.539, 0.673 and 1.20, and the terms between branches give 73% of the mean. From 300 to 600 K the mean goes as T to the power −0.09, where particles with a classical heat capacity would give −1. The value at 50 K hangs on few modes, and is the least sure.

With the heat capacity C, the mean conductivity gives the diffusivity κ/C, which sets how fast a change of temperature spreads, and the effusivity √(κC), which sets how much heat a surface takes up.

| T (K) | κ (W/(m K)) | C (MJ/(m³ K)) | Diffusivity (mm²/s) | Effusivity (W √s/(m² K)) |
| --- | --- | --- | --- | --- |
| 100 | 0.841 | 1.28 | 0.658 | 1040 |
| 300 | 0.805 | 2.27 | 0.354 | 1350 |
| 600 | 0.758 | 2.47 | 0.306 | 1370 |

#### Which phonons carry it

| Frequency (THz) | Particle conductivity at 300 K (mW/(m K)) |
| --- | --- |
| 0.00 to 0.84 | 53.3 |
| 0.84 to 1.68 | 28.9 |
| 1.68 to 2.52 | 22.5 |
| 2.52 to 3.36 | 18.2 |
| 3.36 to 4.20 | 17.7 |
| 4.20 to 5.03 | 10.4 |
| 5.03 to 5.87 | 11.9 |
| 5.87 to 6.71 | 9.0 |
| 6.71 to 7.55 | 6.1 |
| 7.55 to 8.39 | 4.1 |
| 8.39 to 9.23 | 5.0 |
| 9.23 to 10.07 | 5.2 |
| 10.07 to 10.91 | 4.5 |
| 10.91 to 11.75 | 5.9 |
| 11.75 to 12.59 | 7.0 |
| 12.59 to 13.42 | 3.7 |
| 13.42 to 14.26 | 1.3 |
| 14.26 to 15.10 | 1.7 |
| 15.10 to 15.94 | 0.9 |
| 15.94 to 16.78 | 1.6 |

| Mean free path up to (nm) | Share of the particle conductivity |
| --- | --- |
| 0.12 | 1.3% |
| 0.24 | 8.9% |
| 0.48 | 32.2% |
| 0.96 | 57.9% |
| 1.9 | 70.8% |
| 3.9 | 76.3% |
| 7.7 | 80.9% |
| 15 | 86.9% |
| 31 | 92.6% |

Walls a distance L apart add a rate of about v/L to each mode. This is the mean conductivity with them, taking the terms between branches as unchanged, beside that of an isotopically pure crystal.

| T (K) | Large crystal | L = 10 nm | L = 30 nm | L = 100 nm | L = 1,000 nm | No isotopes |
| --- | --- | --- | --- | --- | --- | --- |
| 100 | 0.841 | 0.604 | 0.685 | 0.755 | 0.826 | 0.843 |
| 300 | 0.805 | 0.762 | 0.781 | 0.795 | 0.804 | 0.806 |
| 600 | 0.758 | 0.743 | 0.751 | 0.755 | 0.758 | 0.758 |

#### Convergence

At 300 K, as means over directions in W/(m K):

| Run | Wave vectors | Range of the constants (Å) | As particles | Between branches | Total |
| --- | --- | --- | --- | --- | --- |
| Main | 99 | 5.35 | 0.219 | 0.587 | 0.805 |
| Coarser mesh | 27 | 5.35 | 0.185 | 0.587 | 0.771 |
| Coarser mesh and shorter range | 27 | 4.39 | 0.187 | 0.586 | 0.773 |

The bar below also uses the test against r²SCAN+rVV10 that was made for the thermal expansion, in which the potential's harmonic forces were 1.01 times DFT's, and its anharmonic ones 1.01 times.

The runs' differences give an error bar on the mean at 300 K. Where the finer mesh gives more, what a mesh misses is taken to go as its spacing. The particle part goes as the harmonic constants to the power 3.5, over the square of the cubic ones, and the coherence roughly as the root of the harmonic ones. Scaling each set to match DFT's forces gives the last two rows.

| Source | Arithmetic | Change (W/(m K)) |
| --- | --- | --- |
| Mesh, carried on to an endless one | (0.805 − 0.771)/(∛(99/27) − 1) | 0.063 |
| Range of the constants | 0.773 − 0.771 | 0.002 |
| The potential against DFT, in the particle part | 0.219 × (1.01²/1.01^3.5 − 1) | −0.003 |
| The potential against DFT, in the coherence | 0.587 × (1/√1.01 − 1) | −0.003 |

The root of the sum of their squares is 0.063 W/(m K).

A finite mesh misses the longest sound waves, and relaxation times treat collisions that keep the crystal momentum as if they resisted the flow. Both tend to make the value too low, and leaving out four-phonon scattering and defects makes it too high.

### The polymorph's values

| T (K) | Mean over directions (W/(m K)) | Share from coherence between branches | Spread among orderings |
| --- | --- | --- | --- |
| 100 | 0.817 | 34% | 0.0099 |
| 200 | 0.809 | 61% | 0.0032 |
| 300 | 0.801 | 72% | 0.0018 |
| 600 | 0.756 | 85% | 0.00093 |
| 900 | 0.720 | 89% | 0.00086 |

At 300 K the mean is 0.80 ± 0.03 W/(m K). That bar is the mean's alone, and covers the mesh and the range of the third-order constants, and the potential's difference from DFT. It doesn't cover the harmonic supercell's size, four-phonon scattering, the shift of frequencies with temperature or defects, which may matter more.

At 300 K ordering F1-1 conducts 1.20, 0.659 and 0.545 W/(m K) along its conventional axes a, b and c. Half of its particle part comes from mean free paths under 0.71 nm, and grains of 30 nm would bring the average over the orderings down to 0.781 W/(m K).

The error bar is the weighted mean of the orderings' own, which are 0.026 for ordering F1-1 and 0.063 for ordering F1-10. In ordering F1-1 52% of the rms force at 600 K isn't harmonic, so its values at that temperature and above are rough. For K in ordering F1-1 75% of the rms force isn't harmonic at 300 K, so that element's motion is rough from there. In ordering F1-10 47% of the rms force at 600 K isn't harmonic, so its values at that temperature and above are rough. For K in ordering F1-10 42% of the rms force isn't harmonic at 300 K, so that element's motion is rough from there. No separate long-range electric term is added to the phonons, so the splitting of longitudinal from transverse optical modes is missing at Γ and rough near it. The values are for a perfect crystal, and assume that the phase survives at each temperature.

These are the first run's values, on a mesh. Those of the later run, with no mesh, replace them.

Further known sources of error: the mesh of k-points or wave vectors.

## Local structure and the atoms' vibrations of polymorph F1

The phonons here are calculated in the learned interatomic potential that was used for the structure search.

Total scattering and X-ray absorption fine structure see distances between atoms, blurred by vibration. Neighbours tend to move together, so the blur is less than their separate motions would give. For two atoms joined by the unit vector d, the mean square relative displacement is σ² = d·U₁·d + d·U₂·d − 2⟨(d·u₁)(d·u₂)⟩, where U is an atom's own mean square displacement and the last term is summed over all the phonons with their phases.

Polymorph F1 is an ensemble of orderings. This covers ordering F1-1 (P2_1, 60 atoms) and ordering F1-10 (P1, 60 atoms), which stand for 82% and 13% of its weight at 300 K, each for itself and for any uncalculated orderings that are assigned to it.

### Ordering F1-1

The phonons are the learned potential's, from a supercell of 2400 atoms and a mesh of 18×6×2 wave vectors. Distances are those of its static structure, with no thermal expansion.

#### Near contacts

Each row is a set of contacts that symmetry makes equal, in the first shell of its two elements. Two elements are listed if their shortest distance is within 1.25 times the larger of their nearest-neighbour distances. A shell ends at the widest gap in their distances that begins within 1.35 times the shortest. σ² is in Å². The last column is the share of the two atoms' separate motion at 300 K that their moving together removes.

| Pair | Length (Å) | In the primitive cell | σ² at 20 K | σ² at 100 K | σ² at 200 K | σ² at 300 K | σ² at 450 K | σ² at 600 K | Correlation |
| --- | --- | --- | --- | --- | --- | --- | --- | --- | --- |
| K–F | 2.521 | 2 | 0.0052 | 0.0058 | 0.0080 | 0.0109 | 0.0155 | 0.0202 | 58% |
| K–F | 2.541 | 2 | 0.0054 | 0.0064 | 0.0092 | 0.0127 | 0.0182 | 0.0238 | 67% |
| K–F | 2.588 | 2 | 0.0059 | 0.0070 | 0.0102 | 0.0141 | 0.0203 | 0.0266 | 66% |
| K–F | 2.602 | 2 | 0.0058 | 0.0071 | 0.0105 | 0.0145 | 0.0209 | 0.0274 | 50% |
| K–F | 2.670 | 2 | 0.0067 | 0.0087 | 0.0136 | 0.0192 | 0.0279 | 0.0368 | 61% |
| K–F | 2.831 | 2 | 0.0122 | 0.0230 | 0.0417 | 0.0612 | 0.0909 | 0.1209 | 42% |
| K–F | 3.042 | 2 | 0.0106 | 0.0209 | 0.0378 | 0.0555 | 0.0823 | 0.1094 | −10% |
| K–F | 3.101 | 2 | 0.0121 | 0.0223 | 0.0403 | 0.0592 | 0.0879 | 0.1168 | −4% |
| Ca–F | 2.185 | 2 | 0.0036 | 0.0036 | 0.0042 | 0.0052 | 0.0070 | 0.0089 | 81% |
| Ca–F | 2.249 | 2 | 0.0039 | 0.0041 | 0.0050 | 0.0063 | 0.0086 | 0.0111 | 64% |
| Ca–F | 2.255 | 2 | 0.0040 | 0.0042 | 0.0052 | 0.0067 | 0.0092 | 0.0119 | 68% |
| Ca–F | 2.256 | 2 | 0.0040 | 0.0043 | 0.0053 | 0.0068 | 0.0094 | 0.0122 | 63% |
| Ca–F | 2.261 | 2 | 0.0040 | 0.0042 | 0.0052 | 0.0066 | 0.0091 | 0.0118 | 63% |
| Ca–F | 2.262 | 2 | 0.0040 | 0.0042 | 0.0052 | 0.0067 | 0.0092 | 0.0118 | 61% |
| Ca–F | 2.265 | 2 | 0.0040 | 0.0042 | 0.0051 | 0.0065 | 0.0089 | 0.0115 | 65% |
| Ca–F | 2.265 | 2 | 0.0040 | 0.0042 | 0.0052 | 0.0066 | 0.0091 | 0.0117 | 61% |
| Ca–F | 2.267 | 2 | 0.0043 | 0.0045 | 0.0056 | 0.0072 | 0.0100 | 0.0129 | 63% |
| Ca–F | 2.269 | 2 | 0.0041 | 0.0042 | 0.0052 | 0.0066 | 0.0091 | 0.0118 | 65% |
| Ca–F | 2.270 | 2 | 0.0040 | 0.0042 | 0.0052 | 0.0067 | 0.0093 | 0.0120 | 61% |
| Ca–F | 2.273 | 2 | 0.0042 | 0.0044 | 0.0055 | 0.0072 | 0.0099 | 0.0128 | 64% |
| Ca–F | 2.277 | 2 | 0.0042 | 0.0044 | 0.0054 | 0.0070 | 0.0097 | 0.0125 | 60% |
| Ca–F | 2.277 | 2 | 0.0043 | 0.0045 | 0.0057 | 0.0074 | 0.0103 | 0.0134 | 62% |
| Ca–F | 2.278 | 2 | 0.0041 | 0.0043 | 0.0054 | 0.0069 | 0.0096 | 0.0124 | 63% |
| Ca–F | 2.282 | 2 | 0.0045 | 0.0047 | 0.0060 | 0.0079 | 0.0110 | 0.0143 | 65% |
| Ca–F | 2.287 | 2 | 0.0042 | 0.0044 | 0.0056 | 0.0072 | 0.0100 | 0.0129 | 61% |
| Ca–F | 2.288 | 2 | 0.0042 | 0.0045 | 0.0056 | 0.0072 | 0.0100 | 0.0129 | 60% |
| Ca–F | 2.289 | 2 | 0.0042 | 0.0044 | 0.0056 | 0.0072 | 0.0100 | 0.0129 | 62% |
| Ca–F | 2.291 | 2 | 0.0043 | 0.0045 | 0.0057 | 0.0073 | 0.0101 | 0.0131 | 59% |
| Ca–F | 2.294 | 2 | 0.0044 | 0.0046 | 0.0059 | 0.0077 | 0.0107 | 0.0139 | 57% |
| Ca–F | 2.294 | 2 | 0.0042 | 0.0044 | 0.0056 | 0.0073 | 0.0101 | 0.0130 | 59% |
| Ca–F | 2.296 | 2 | 0.0046 | 0.0049 | 0.0064 | 0.0084 | 0.0118 | 0.0153 | 63% |
| Ca–F | 2.303 | 2 | 0.0040 | 0.0043 | 0.0054 | 0.0069 | 0.0095 | 0.0123 | 55% |
| Ca–F | 2.307 | 2 | 0.0043 | 0.0046 | 0.0059 | 0.0077 | 0.0107 | 0.0139 | 73% |
| Ca–F | 2.310 | 2 | 0.0046 | 0.0049 | 0.0064 | 0.0084 | 0.0117 | 0.0152 | 57% |
| Ca–F | 2.321 | 2 | 0.0042 | 0.0045 | 0.0057 | 0.0073 | 0.0102 | 0.0132 | 53% |
| Ca–F | 2.330 | 2 | 0.0045 | 0.0050 | 0.0066 | 0.0088 | 0.0124 | 0.0161 | 64% |
| Ca–F | 2.352 | 2 | 0.0052 | 0.0057 | 0.0078 | 0.0105 | 0.0148 | 0.0194 | 54% |
| Ca–F | 2.355 | 2 | 0.0053 | 0.0060 | 0.0084 | 0.0114 | 0.0163 | 0.0214 | 50% |
| Ca–F | 2.366 | 2 | 0.0051 | 0.0056 | 0.0077 | 0.0103 | 0.0146 | 0.0191 | 48% |
| Ca–F | 2.370 | 2 | 0.0052 | 0.0057 | 0.0077 | 0.0104 | 0.0147 | 0.0192 | 48% |
| Ca–F | 2.385 | 2 | 0.0050 | 0.0056 | 0.0077 | 0.0103 | 0.0146 | 0.0191 | 44% |
| Ca–F | 2.390 | 2 | 0.0056 | 0.0065 | 0.0092 | 0.0127 | 0.0181 | 0.0238 | 46% |
| Ca–F | 2.407 | 2 | 0.0057 | 0.0069 | 0.0102 | 0.0141 | 0.0204 | 0.0268 | 47% |
| Ca–F | 2.415 | 2 | 0.0059 | 0.0069 | 0.0100 | 0.0138 | 0.0198 | 0.0260 | 40% |
| Ca–F | 2.419 | 2 | 0.0055 | 0.0068 | 0.0099 | 0.0137 | 0.0197 | 0.0259 | 42% |
| Ca–F | 2.428 | 2 | 0.0061 | 0.0073 | 0.0108 | 0.0150 | 0.0216 | 0.0285 | 37% |
| Ca–F | 2.504 | 2 | 0.0070 | 0.0092 | 0.0146 | 0.0207 | 0.0301 | 0.0398 | 30% |
| Ca–F | 2.528 | 2 | 0.0078 | 0.0101 | 0.0162 | 0.0231 | 0.0338 | 0.0447 | 16% |
| Ca–F | 2.592 | 2 | 0.0095 | 0.0182 | 0.0326 | 0.0478 | 0.0708 | 0.0940 | 7% |
| Ca–F | 2.623 | 2 | 0.0099 | 0.0154 | 0.0266 | 0.0387 | 0.0572 | 0.0759 | −5% |
| Ca–F | 2.825 | 2 | 0.0127 | 0.0252 | 0.0461 | 0.0679 | 0.1010 | 0.1342 | −26% |
| Rb–F | 2.611 | 2 | 0.0044 | 0.0050 | 0.0071 | 0.0096 | 0.0137 | 0.0179 | 64% |
| Rb–F | 2.635 | 2 | 0.0045 | 0.0052 | 0.0073 | 0.0100 | 0.0143 | 0.0187 | 58% |
| Rb–F | 2.686 | 2 | 0.0051 | 0.0061 | 0.0091 | 0.0127 | 0.0183 | 0.0240 | 67% |
| Rb–F | 2.691 | 2 | 0.0051 | 0.0061 | 0.0089 | 0.0124 | 0.0179 | 0.0235 | 53% |
| Rb–F | 2.699 | 2 | 0.0050 | 0.0062 | 0.0093 | 0.0130 | 0.0188 | 0.0247 | 64% |
| Rb–F | 2.719 | 2 | 0.0053 | 0.0064 | 0.0095 | 0.0132 | 0.0191 | 0.0252 | 52% |
| Rb–F | 2.721 | 2 | 0.0049 | 0.0060 | 0.0089 | 0.0124 | 0.0179 | 0.0236 | 46% |
| Rb–F | 2.760 | 2 | 0.0059 | 0.0074 | 0.0115 | 0.0162 | 0.0237 | 0.0312 | 45% |
| Rb–F | 2.782 | 2 | 0.0060 | 0.0075 | 0.0117 | 0.0166 | 0.0242 | 0.0319 | 44% |
| Rb–F | 2.792 | 2 | 0.0058 | 0.0081 | 0.0133 | 0.0189 | 0.0277 | 0.0365 | 51% |
| Rb–F | 2.798 | 2 | 0.0062 | 0.0082 | 0.0131 | 0.0186 | 0.0272 | 0.0360 | 50% |
| Rb–F | 2.805 | 2 | 0.0055 | 0.0073 | 0.0114 | 0.0161 | 0.0235 | 0.0310 | 37% |
| Rb–F | 2.851 | 2 | 0.0059 | 0.0081 | 0.0129 | 0.0184 | 0.0268 | 0.0354 | 34% |
| Rb–F | 2.869 | 2 | 0.0071 | 0.0106 | 0.0178 | 0.0257 | 0.0379 | 0.0502 | 44% |
| Rb–F | 2.878 | 2 | 0.0061 | 0.0085 | 0.0138 | 0.0197 | 0.0289 | 0.0382 | 32% |
| Rb–F | 2.878 | 2 | 0.0061 | 0.0090 | 0.0149 | 0.0213 | 0.0312 | 0.0413 | 26% |
| Rb–F | 2.881 | 2 | 0.0061 | 0.0092 | 0.0153 | 0.0219 | 0.0322 | 0.0426 | 32% |
| Rb–F | 2.884 | 2 | 0.0064 | 0.0095 | 0.0157 | 0.0225 | 0.0330 | 0.0437 | 35% |
| Rb–F | 2.907 | 2 | 0.0073 | 0.0115 | 0.0198 | 0.0287 | 0.0423 | 0.0561 | 32% |
| Rb–F | 2.909 | 2 | 0.0065 | 0.0098 | 0.0164 | 0.0236 | 0.0348 | 0.0460 | 21% |
| Rb–F | 3.003 | 2 | 0.0084 | 0.0134 | 0.0234 | 0.0340 | 0.0503 | 0.0668 | 21% |
| Rb–F | 3.012 | 2 | 0.0083 | 0.0125 | 0.0214 | 0.0311 | 0.0459 | 0.0608 | 21% |
| Rb–F | 3.117 | 2 | 0.0096 | 0.0163 | 0.0290 | 0.0425 | 0.0630 | 0.0837 | 9% |
| Rb–F | 3.297 | 2 | 0.0095 | 0.0171 | 0.0306 | 0.0448 | 0.0665 | 0.0884 | −5% |
| Au–F | 1.982 | 2 | 0.0019 | 0.0019 | 0.0020 | 0.0023 | 0.0029 | 0.0036 | 93% |
| Au–F | 1.984 | 2 | 0.0019 | 0.0019 | 0.0021 | 0.0024 | 0.0030 | 0.0037 | 93% |
| Au–F | 2.000 | 2 | 0.0020 | 0.0020 | 0.0022 | 0.0025 | 0.0032 | 0.0040 | 90% |
| Au–F | 2.005 | 2 | 0.0020 | 0.0020 | 0.0022 | 0.0025 | 0.0032 | 0.0040 | 90% |

Where a shell is narrow, a measurement sees its thermal σ² and the static variance of its lengths added together. By kind, and split at any gap of over 0.2 Å, these are:

| Pair | Contacts in the primitive cell | Mean length (Å) | Static variance (Å²) | Thermal σ² at 20 K (Å²) | At 300 K | Range of lengths (Å) | Range of σ² at 300 K |
| --- | --- | --- | --- | --- | --- | --- | --- |
| K–F from 2.52 Å | 12 | 2.625 | 0.0107 | 0.0069 | 0.0221 | 2.521 to 2.831 | 0.0109 to 0.0612 |
| K–F from 3.04 Å | 4 | 3.071 | 0.0009 | 0.0114 | 0.0573 | 3.042 to 3.101 | 0.0555 to 0.0592 |
| Ca–F from 2.19 Å | 84 | 2.332 | 0.0086 | 0.0049 | 0.0108 | 2.185 to 2.623 | 0.0052 to 0.0478 |
| Ca–F from 2.83 Å | 2 | 2.825 | 0.0000 | 0.0127 | 0.0679 | 2.825 to 2.825 | 0.0679 to 0.0679 |
| Rb–F | 48 | 2.841 | 0.0234 | 0.0063 | 0.0210 | 2.611 to 3.297 | 0.0096 to 0.0448 |
| Au–F | 8 | 1.993 | 0.0001 | 0.0020 | 0.0024 | 1.982 to 2.005 | 0.0023 to 0.0025 |

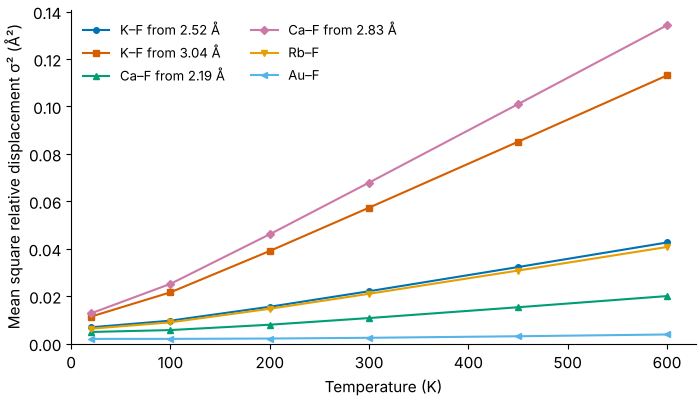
The mean σ² of each kind of near contact in ordering F1-1. A stiff bond has a small value that rises slowly.

#### Pair distribution

Every pair within 13.5 Å adds a Gaussian of variance σ² at its distance. With ρᵢⱼ(r) the pairs of two elements per Å and per atom, each counted from both of its atoms, ρ the atoms per Å³ and w an element's weight, G(r) = Σ wᵢ·wⱼ·ρᵢⱼ(r)/(⟨w⟩²·r) − 4πr·ρ. Here ρ = 1/16.209. For X-rays w is taken as the atomic number, and for neutrons it is the natural element's scattering length in pymatgen's table. At 300 K, in 1/Å²:

| r (Å) | X-rays | neutrons |
| --- | --- | --- |
| 1.20 | −0.93 | −0.93 |
| 1.30 | −1.01 | −1.01 |
| 1.40 | −1.09 | −1.09 |
| 1.50 | −1.16 | −1.16 |
| 1.60 | −1.24 | −1.24 |
| 1.70 | −1.32 | −1.32 |
| 1.80 | −1.39 | −1.39 |
| 1.90 | −1.07 | −1.20 |
| 2.00 | 0.52 | −0.13 |
| 2.10 | −1.14 | −1.02 |
| 2.20 | −0.25 | 0.70 |
| 2.30 | 0.44 | 1.89 |
| 2.40 | −0.48 | 0.41 |
| 2.50 | −0.97 | −0.32 |
| 2.60 | −0.67 | 0.41 |
| 2.70 | −0.29 | 1.35 |
| 2.80 | −0.34 | 1.48 |
| 2.90 | −0.72 | 0.87 |
| 3.00 | −1.02 | 0.18 |
| 3.10 | −1.01 | −0.31 |
| 3.20 | −0.73 | −0.70 |
| 3.30 | −0.30 | −0.90 |
| 3.40 | 0.45 | −0.52 |
| 3.50 | 1.60 | 0.33 |
| 3.60 | 2.09 | 0.54 |
| 3.70 | 2.08 | 0.19 |
| 3.80 | 2.44 | 0.12 |
| 3.90 | 2.47 | 0.18 |
| 4.00 | 2.09 | 0.17 |
| 4.10 | 1.73 | 0.04 |
| 4.20 | 1.36 | 0.07 |
| 4.30 | 0.67 | 0.07 |
| 4.40 | −0.14 | 0.06 |
| 4.50 | −0.64 | 0.08 |
| 4.60 | −0.72 | −0.06 |
| 4.70 | −0.60 | −0.31 |
| 4.80 | −0.46 | −0.42 |
| 4.90 | −0.20 | −0.29 |
| 5.00 | 0.07 | −0.06 |
| 5.10 | −0.01 | −0.03 |
| 5.20 | −0.56 | −0.25 |
| 5.30 | −1.21 | −0.42 |
| 5.40 | −1.56 | −0.23 |
| 5.50 | −1.61 | 0.20 |
| 5.60 | −1.63 | 0.47 |
| 5.70 | −1.62 | 0.57 |
| 5.80 | −1.47 | 0.66 |
| 5.90 | −1.10 | 0.66 |
| 6.00 | −0.52 | 0.47 |
| 6.10 | 0.09 | 0.13 |
| 6.20 | 0.54 | −0.17 |
| 6.30 | 0.86 | −0.31 |
| 6.40 | 1.03 | −0.39 |
| 6.50 | 0.85 | −0.56 |
| 6.60 | 0.26 | −0.81 |
| 6.70 | −0.30 | −0.97 |
| 6.80 | −0.41 | −0.93 |
| 6.90 | −0.11 | −0.73 |
| 7.00 | 0.47 | −0.30 |
| 7.10 | 1.07 | 0.15 |
| 7.20 | 1.33 | 0.32 |
| 7.30 | 1.45 | 0.45 |
| 7.40 | 1.51 | 0.77 |
| 7.50 | 1.41 | 1.11 |
| 7.60 | 1.18 | 1.26 |
| 7.70 | 0.90 | 1.17 |
| 7.80 | 0.59 | 0.91 |
| 7.90 | 0.28 | 0.59 |
| 8.00 | −0.10 | 0.23 |

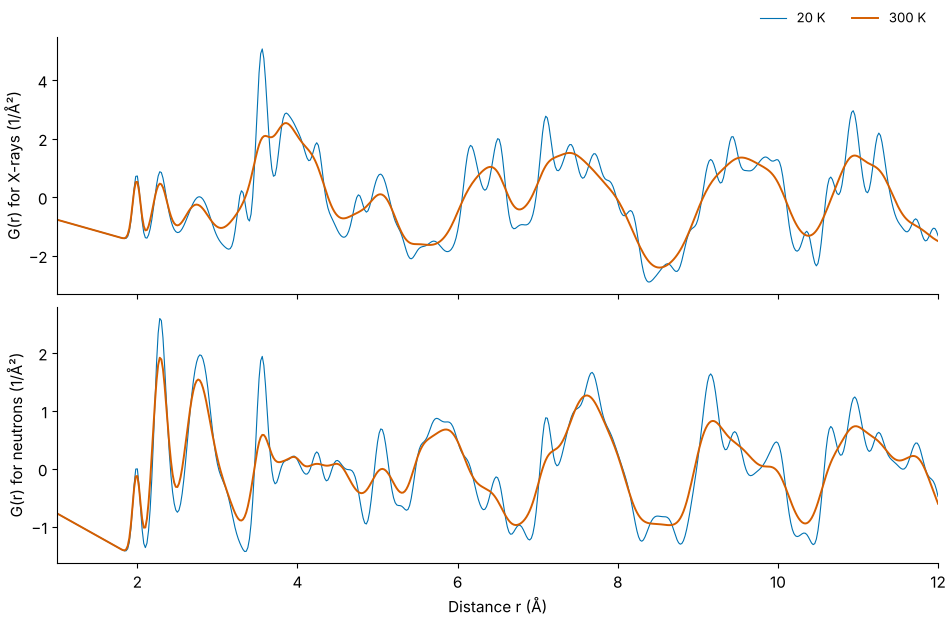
The reduced pair distribution function of ordering F1-1 at 20 and 300 K, weighted for X-rays and for neutrons. The peaks' widths come from harmonic vibration alone, with no instrument's blur.

#### Kinetic energies and isotopes

An atom's kinetic energy K is half of its share of every mode's energy, and its mean force constant is its mass times its mean square angular frequency. K exceeds the classical 3kT/2 by an amount that, when hot, goes as the force constant over the mass, so among one element's sites the stiffest draws the heavy isotopes most. Modes too soft to count elsewhere are given their classical energy here. For a nominal isotope one unit heavier than the element's mean mass m, whether or not it has one, ln β = (K/kT − 3/2)/(m + 1), to first order in the mass. For the first site below at 300 K that is (43.420/25.852 − 1.5)/(19.00 + 1) = 8.98×10⁻³. Between two phases at equilibrium the difference of their 1000 ln β is the vibrational part of the fractionation, per thousand. In the heaviest elements the nucleus's size matters more.

| Element | Atoms | Nearest neighbour (Å) | K at 20 K (meV) | K at 300 K | K at 600 K | Force constant (N/m) | 1000 ln β at 300 K | At 600 K |
| --- | --- | --- | --- | --- | --- | --- | --- | --- |
| F | 2 | 2.185 | 22.281 | 43.420 | 79.938 | 72 | 8.98 | 2.30 |
| F | 2 | 2.005 | 27.377 | 46.286 | 81.496 | 121 | 14.52 | 3.81 |
| F | 2 | 2.366 | 22.387 | 43.300 | 79.869 | 70 | 8.75 | 2.24 |
| F | 2 | 2.277 | 22.492 | 43.608 | 80.036 | 75 | 9.34 | 2.40 |
| F | 2 | 2.282 | 24.418 | 44.197 | 80.339 | 85 | 10.48 | 2.69 |
| F | 2 | 2.256 | 22.412 | 43.713 | 80.095 | 77 | 9.54 | 2.46 |
| F | 2 | 2.265 | 23.557 | 44.124 | 80.311 | 84 | 10.34 | 2.66 |
| F | 2 | 2.000 | 28.018 | 46.521 | 81.621 | 125 | 14.98 | 3.93 |
| F | 2 | 2.273 | 23.917 | 44.056 | 80.267 | 82 | 10.21 | 2.62 |
| F | 2 | 2.277 | 21.946 | 43.346 | 79.897 | 71 | 8.84 | 2.26 |
| F | 2 | 2.265 | 28.362 | 46.032 | 81.312 | 115 | 14.03 | 3.63 |
| F | 2 | 2.255 | 22.841 | 43.652 | 80.057 | 76 | 9.43 | 2.42 |
| F | 2 | 2.288 | 22.546 | 43.591 | 80.027 | 75 | 9.31 | 2.39 |
| F | 2 | 1.982 | 25.683 | 45.850 | 81.289 | 115 | 13.68 | 3.61 |
| F | 2 | 1.984 | 25.725 | 46.088 | 81.420 | 119 | 14.14 | 3.74 |
| F | 2 | 2.262 | 25.064 | 44.730 | 80.629 | 94 | 11.51 | 2.97 |
| F | 2 | 2.278 | 23.413 | 44.110 | 80.304 | 84 | 10.31 | 2.66 |
| F | 2 | 2.249 | 25.162 | 44.635 | 80.575 | 92 | 11.33 | 2.92 |
| K | 2 | 2.521 | 13.555 | 40.640 | 78.500 | 59 | 1.80 | 0.46 |
| Ca | 2 | 2.255 | 20.930 | 43.127 | 79.790 | 143 | 4.09 | 1.05 |
| Ca | 2 | 2.282 | 19.069 | 42.399 | 79.410 | 119 | 3.41 | 0.87 |
| Ca | 2 | 2.265 | 21.959 | 43.466 | 79.967 | 155 | 4.41 | 1.13 |
| Ca | 2 | 2.249 | 23.207 | 43.965 | 80.228 | 172 | 4.88 | 1.26 |
| Ca | 2 | 2.185 | 22.279 | 43.779 | 80.135 | 166 | 4.71 | 1.21 |
| Ca | 2 | 2.256 | 23.191 | 43.928 | 80.207 | 170 | 4.85 | 1.25 |
| Rb | 2 | 2.635 | 9.303 | 39.639 | 77.990 | 59 | 0.39 | 0.10 |
| Rb | 2 | 2.611 | 9.555 | 39.718 | 78.030 | 64 | 0.42 | 0.11 |
| Rb | 2 | 2.691 | 8.855 | 39.564 | 77.952 | 54 | 0.35 | 0.09 |
| Au | 2 | 1.982 | 7.631 | 40.043 | 78.225 | 213 | 0.25 | 0.07 |
| Au | 2 | 2.000 | 7.763 | 39.960 | 78.177 | 198 | 0.23 | 0.06 |

### Ordering F1-10

The phonons are the learned potential's, from a supercell of 2760 atoms and a mesh of 18×6×2 wave vectors. Distances are those of its static structure, with no thermal expansion.

#### Near contacts

Each row is a set of contacts that symmetry makes equal, in the first shell of its two elements. Two elements are listed if their shortest distance is within 1.25 times the larger of their nearest-neighbour distances. A shell ends at the widest gap in their distances that begins within 1.35 times the shortest. σ² is in Å². The last column is the share of the two atoms' separate motion at 300 K that their moving together removes.

| Pair | Length (Å) | In the primitive cell | σ² at 20 K | σ² at 100 K | σ² at 200 K | σ² at 300 K | σ² at 450 K | σ² at 600 K | Correlation |
| --- | --- | --- | --- | --- | --- | --- | --- | --- | --- |
| K–F | 2.528 | 1 | 0.0052 | 0.0057 | 0.0078 | 0.0105 | 0.0150 | 0.0196 | 56% |
| K–F | 2.532 | 1 | 0.0053 | 0.0060 | 0.0084 | 0.0114 | 0.0162 | 0.0212 | 57% |
| K–F | 2.541 | 1 | 0.0054 | 0.0064 | 0.0092 | 0.0127 | 0.0182 | 0.0238 | 66% |
| K–F | 2.594 | 1 | 0.0059 | 0.0071 | 0.0104 | 0.0145 | 0.0208 | 0.0274 | 65% |
| K–F | 2.597 | 1 | 0.0057 | 0.0069 | 0.0102 | 0.0141 | 0.0204 | 0.0268 | 50% |
| K–F | 2.615 | 1 | 0.0062 | 0.0072 | 0.0105 | 0.0146 | 0.0210 | 0.0276 | 49% |
| K–F | 2.672 | 1 | 0.0068 | 0.0087 | 0.0137 | 0.0193 | 0.0281 | 0.0370 | 61% |
| K–F | 2.691 | 1 | 0.0073 | 0.0094 | 0.0148 | 0.0209 | 0.0305 | 0.0403 | 46% |
| K–F | 2.696 | 1 | 0.0074 | 0.0092 | 0.0143 | 0.0202 | 0.0294 | 0.0388 | 37% |
| K–F | 2.785 | 1 | 0.0075 | 0.0103 | 0.0167 | 0.0238 | 0.0349 | 0.0462 | 20% |
| K–F | 2.823 | 1 | 0.0081 | 0.0116 | 0.0192 | 0.0275 | 0.0404 | 0.0535 | 14% |
| K–F | 2.837 | 1 | 0.0123 | 0.0231 | 0.0419 | 0.0616 | 0.0915 | 0.1216 | 39% |
| K–F | 2.838 | 1 | 0.0094 | 0.0155 | 0.0270 | 0.0392 | 0.0579 | 0.0768 | 19% |
| K–F | 2.877 | 1 | 0.0095 | 0.0135 | 0.0226 | 0.0327 | 0.0481 | 0.0637 | 20% |
| K–F | 3.014 | 1 | 0.0104 | 0.0202 | 0.0363 | 0.0532 | 0.0789 | 0.1048 | −8% |
| K–F | 3.121 | 1 | 0.0122 | 0.0226 | 0.0408 | 0.0599 | 0.0891 | 0.1183 | −6% |
| Ca–F | 2.187 | 1 | 0.0036 | 0.0037 | 0.0042 | 0.0052 | 0.0070 | 0.0090 | 81% |
| Ca–F | 2.187 | 1 | 0.0036 | 0.0037 | 0.0042 | 0.0052 | 0.0071 | 0.0090 | 81% |
| Ca–F | 2.240 | 1 | 0.0039 | 0.0042 | 0.0051 | 0.0066 | 0.0091 | 0.0117 | 65% |
| Ca–F | 2.247 | 1 | 0.0039 | 0.0041 | 0.0049 | 0.0063 | 0.0086 | 0.0110 | 65% |
| Ca–F | 2.249 | 1 | 0.0039 | 0.0041 | 0.0049 | 0.0062 | 0.0086 | 0.0110 | 64% |
| Ca–F | 2.253 | 1 | 0.0040 | 0.0043 | 0.0053 | 0.0068 | 0.0093 | 0.0121 | 63% |
| Ca–F | 2.255 | 1 | 0.0042 | 0.0043 | 0.0054 | 0.0069 | 0.0096 | 0.0123 | 66% |
| Ca–F | 2.258 | 1 | 0.0040 | 0.0042 | 0.0052 | 0.0067 | 0.0093 | 0.0120 | 66% |
| Ca–F | 2.259 | 1 | 0.0041 | 0.0043 | 0.0053 | 0.0068 | 0.0094 | 0.0121 | 67% |
| Ca–F | 2.261 | 1 | 0.0040 | 0.0041 | 0.0050 | 0.0064 | 0.0088 | 0.0113 | 66% |
| Ca–F | 2.262 | 1 | 0.0041 | 0.0042 | 0.0052 | 0.0067 | 0.0092 | 0.0119 | 63% |
| Ca–F | 2.263 | 1 | 0.0041 | 0.0042 | 0.0052 | 0.0067 | 0.0092 | 0.0118 | 63% |
| Ca–F | 2.264 | 1 | 0.0042 | 0.0044 | 0.0055 | 0.0071 | 0.0099 | 0.0128 | 64% |
| Ca–F | 2.267 | 1 | 0.0040 | 0.0042 | 0.0052 | 0.0067 | 0.0092 | 0.0118 | 61% |
| Ca–F | 2.270 | 1 | 0.0041 | 0.0043 | 0.0052 | 0.0067 | 0.0092 | 0.0119 | 65% |
| Ca–F | 2.270 | 1 | 0.0040 | 0.0043 | 0.0053 | 0.0069 | 0.0095 | 0.0123 | 60% |
| Ca–F | 2.270 | 1 | 0.0041 | 0.0042 | 0.0052 | 0.0066 | 0.0091 | 0.0118 | 65% |
| Ca–F | 2.270 | 1 | 0.0040 | 0.0042 | 0.0053 | 0.0068 | 0.0093 | 0.0120 | 61% |
| Ca–F | 2.272 | 1 | 0.0042 | 0.0044 | 0.0055 | 0.0071 | 0.0098 | 0.0127 | 63% |
| Ca–F | 2.273 | 1 | 0.0041 | 0.0043 | 0.0053 | 0.0068 | 0.0094 | 0.0121 | 61% |
| Ca–F | 2.273 | 1 | 0.0041 | 0.0043 | 0.0053 | 0.0067 | 0.0093 | 0.0120 | 64% |
| Ca–F | 2.273 | 1 | 0.0043 | 0.0045 | 0.0057 | 0.0074 | 0.0103 | 0.0133 | 62% |
| Ca–F | 2.275 | 1 | 0.0043 | 0.0045 | 0.0057 | 0.0074 | 0.0103 | 0.0133 | 62% |
| Ca–F | 2.275 | 1 | 0.0044 | 0.0047 | 0.0059 | 0.0077 | 0.0107 | 0.0139 | 67% |
| Ca–F | 2.275 | 1 | 0.0041 | 0.0043 | 0.0053 | 0.0068 | 0.0094 | 0.0122 | 60% |
| Ca–F | 2.276 | 1 | 0.0041 | 0.0043 | 0.0053 | 0.0069 | 0.0095 | 0.0122 | 62% |
| Ca–F | 2.277 | 1 | 0.0041 | 0.0043 | 0.0054 | 0.0069 | 0.0095 | 0.0123 | 64% |
| Ca–F | 2.278 | 1 | 0.0041 | 0.0043 | 0.0054 | 0.0069 | 0.0095 | 0.0123 | 62% |
| Ca–F | 2.278 | 1 | 0.0041 | 0.0044 | 0.0055 | 0.0070 | 0.0097 | 0.0126 | 65% |
| Ca–F | 2.278 | 1 | 0.0041 | 0.0044 | 0.0054 | 0.0070 | 0.0097 | 0.0125 | 60% |
| Ca–F | 2.279 | 1 | 0.0041 | 0.0043 | 0.0054 | 0.0069 | 0.0095 | 0.0123 | 61% |
| Ca–F | 2.280 | 1 | 0.0042 | 0.0044 | 0.0055 | 0.0071 | 0.0098 | 0.0127 | 59% |
| Ca–F | 2.282 | 1 | 0.0042 | 0.0044 | 0.0055 | 0.0070 | 0.0097 | 0.0126 | 61% |
| Ca–F | 2.284 | 1 | 0.0045 | 0.0047 | 0.0061 | 0.0079 | 0.0110 | 0.0143 | 65% |
| Ca–F | 2.286 | 1 | 0.0042 | 0.0044 | 0.0055 | 0.0072 | 0.0099 | 0.0128 | 60% |
| Ca–F | 2.286 | 1 | 0.0042 | 0.0044 | 0.0055 | 0.0071 | 0.0099 | 0.0128 | 63% |
| Ca–F | 2.286 | 1 | 0.0043 | 0.0046 | 0.0058 | 0.0076 | 0.0105 | 0.0136 | 61% |
| Ca–F | 2.287 | 1 | 0.0045 | 0.0048 | 0.0062 | 0.0081 | 0.0114 | 0.0148 | 66% |
| Ca–F | 2.288 | 1 | 0.0042 | 0.0045 | 0.0058 | 0.0076 | 0.0105 | 0.0137 | 58% |
| Ca–F | 2.290 | 1 | 0.0041 | 0.0044 | 0.0055 | 0.0071 | 0.0099 | 0.0128 | 61% |
| Ca–F | 2.292 | 1 | 0.0042 | 0.0044 | 0.0056 | 0.0072 | 0.0100 | 0.0129 | 60% |
| Ca–F | 2.294 | 1 | 0.0046 | 0.0049 | 0.0063 | 0.0083 | 0.0116 | 0.0151 | 64% |
| Ca–F | 2.294 | 1 | 0.0043 | 0.0045 | 0.0057 | 0.0074 | 0.0103 | 0.0134 | 63% |
| Ca–F | 2.295 | 1 | 0.0043 | 0.0046 | 0.0058 | 0.0076 | 0.0105 | 0.0137 | 61% |
| Ca–F | 2.300 | 1 | 0.0040 | 0.0043 | 0.0053 | 0.0068 | 0.0094 | 0.0122 | 55% |
| Ca–F | 2.300 | 1 | 0.0042 | 0.0046 | 0.0058 | 0.0076 | 0.0106 | 0.0137 | 74% |
| Ca–F | 2.301 | 1 | 0.0045 | 0.0047 | 0.0061 | 0.0079 | 0.0111 | 0.0144 | 57% |
| Ca–F | 2.301 | 1 | 0.0044 | 0.0047 | 0.0061 | 0.0079 | 0.0111 | 0.0143 | 57% |
| Ca–F | 2.306 | 1 | 0.0043 | 0.0046 | 0.0059 | 0.0077 | 0.0107 | 0.0139 | 73% |
| Ca–F | 2.307 | 1 | 0.0045 | 0.0048 | 0.0062 | 0.0082 | 0.0115 | 0.0149 | 56% |
| Ca–F | 2.309 | 1 | 0.0041 | 0.0043 | 0.0054 | 0.0070 | 0.0097 | 0.0125 | 55% |
| Ca–F | 2.313 | 1 | 0.0046 | 0.0050 | 0.0065 | 0.0085 | 0.0119 | 0.0155 | 57% |
| Ca–F | 2.322 | 1 | 0.0042 | 0.0045 | 0.0058 | 0.0075 | 0.0104 | 0.0135 | 54% |
| Ca–F | 2.331 | 1 | 0.0043 | 0.0046 | 0.0059 | 0.0077 | 0.0107 | 0.0139 | 52% |
| Ca–F | 2.332 | 1 | 0.0045 | 0.0050 | 0.0066 | 0.0088 | 0.0124 | 0.0161 | 65% |
| Ca–F | 2.342 | 1 | 0.0046 | 0.0052 | 0.0070 | 0.0093 | 0.0132 | 0.0172 | 63% |
| Ca–F | 2.349 | 1 | 0.0051 | 0.0056 | 0.0076 | 0.0102 | 0.0145 | 0.0189 | 53% |
| Ca–F | 2.359 | 1 | 0.0054 | 0.0061 | 0.0086 | 0.0118 | 0.0168 | 0.0220 | 50% |
| Ca–F | 2.363 | 1 | 0.0053 | 0.0059 | 0.0081 | 0.0110 | 0.0157 | 0.0205 | 51% |
| Ca–F | 2.363 | 1 | 0.0054 | 0.0061 | 0.0085 | 0.0116 | 0.0166 | 0.0217 | 50% |
| Ca–F | 2.370 | 1 | 0.0052 | 0.0057 | 0.0078 | 0.0105 | 0.0149 | 0.0194 | 47% |
| Ca–F | 2.373 | 1 | 0.0052 | 0.0057 | 0.0078 | 0.0105 | 0.0150 | 0.0195 | 49% |
| Ca–F | 2.374 | 1 | 0.0052 | 0.0057 | 0.0078 | 0.0106 | 0.0150 | 0.0196 | 48% |
| Ca–F | 2.376 | 1 | 0.0052 | 0.0058 | 0.0080 | 0.0108 | 0.0154 | 0.0201 | 47% |
| Ca–F | 2.377 | 1 | 0.0050 | 0.0057 | 0.0079 | 0.0107 | 0.0153 | 0.0200 | 50% |
| Ca–F | 2.377 | 1 | 0.0055 | 0.0063 | 0.0088 | 0.0121 | 0.0173 | 0.0226 | 48% |
| Ca–F | 2.378 | 1 | 0.0049 | 0.0055 | 0.0075 | 0.0100 | 0.0142 | 0.0186 | 46% |
| Ca–F | 2.387 | 1 | 0.0056 | 0.0064 | 0.0091 | 0.0124 | 0.0178 | 0.0233 | 46% |
| Ca–F | 2.387 | 1 | 0.0050 | 0.0056 | 0.0077 | 0.0104 | 0.0148 | 0.0193 | 44% |
| Ca–F | 2.394 | 1 | 0.0056 | 0.0070 | 0.0104 | 0.0144 | 0.0207 | 0.0272 | 51% |
| Ca–F | 2.402 | 1 | 0.0053 | 0.0064 | 0.0092 | 0.0126 | 0.0180 | 0.0236 | 45% |
| Ca–F | 2.406 | 1 | 0.0057 | 0.0070 | 0.0103 | 0.0143 | 0.0206 | 0.0270 | 47% |
| Ca–F | 2.416 | 1 | 0.0060 | 0.0070 | 0.0103 | 0.0142 | 0.0204 | 0.0269 | 40% |
| Ca–F | 2.421 | 1 | 0.0060 | 0.0070 | 0.0102 | 0.0141 | 0.0203 | 0.0267 | 39% |
| Ca–F | 2.421 | 1 | 0.0061 | 0.0072 | 0.0106 | 0.0147 | 0.0213 | 0.0280 | 38% |
| Ca–F | 2.462 | 1 | 0.0068 | 0.0086 | 0.0132 | 0.0186 | 0.0271 | 0.0357 | 30% |
| Ca–F | 2.513 | 1 | 0.0075 | 0.0097 | 0.0154 | 0.0219 | 0.0320 | 0.0422 | 21% |
| Ca–F | 2.517 | 1 | 0.0071 | 0.0114 | 0.0193 | 0.0277 | 0.0408 | 0.0540 | 31% |
| Ca–F | 2.518 | 1 | 0.0073 | 0.0098 | 0.0157 | 0.0223 | 0.0325 | 0.0430 | 27% |
| Ca–F | 2.519 | 1 | 0.0076 | 0.0098 | 0.0157 | 0.0223 | 0.0325 | 0.0430 | 18% |
| Ca–F | 2.541 | 1 | 0.0078 | 0.0112 | 0.0185 | 0.0264 | 0.0388 | 0.0514 | 24% |
| Ca–F | 2.579 | 1 | 0.0090 | 0.0132 | 0.0222 | 0.0321 | 0.0472 | 0.0626 | 6% |
| Ca–F | 2.583 | 1 | 0.0091 | 0.0170 | 0.0302 | 0.0442 | 0.0654 | 0.0868 | 10% |
| Ca–F | 2.589 | 1 | 0.0091 | 0.0136 | 0.0230 | 0.0332 | 0.0490 | 0.0649 | 2% |
| Rb–F | 2.605 | 1 | 0.0044 | 0.0050 | 0.0070 | 0.0095 | 0.0135 | 0.0177 | 64% |
| Rb–F | 2.624 | 1 | 0.0045 | 0.0052 | 0.0073 | 0.0100 | 0.0143 | 0.0187 | 63% |
| Rb–F | 2.627 | 1 | 0.0044 | 0.0051 | 0.0071 | 0.0097 | 0.0139 | 0.0182 | 59% |
| Rb–F | 2.643 | 1 | 0.0046 | 0.0055 | 0.0080 | 0.0109 | 0.0157 | 0.0206 | 60% |
| Rb–F | 2.654 | 1 | 0.0047 | 0.0058 | 0.0086 | 0.0119 | 0.0171 | 0.0225 | 70% |
| Rb–F | 2.679 | 1 | 0.0047 | 0.0060 | 0.0091 | 0.0126 | 0.0182 | 0.0240 | 61% |
| Rb–F | 2.687 | 1 | 0.0051 | 0.0062 | 0.0092 | 0.0128 | 0.0184 | 0.0242 | 67% |
| Rb–F | 2.692 | 1 | 0.0051 | 0.0061 | 0.0090 | 0.0124 | 0.0179 | 0.0236 | 53% |
| Rb–F | 2.694 | 1 | 0.0051 | 0.0062 | 0.0093 | 0.0130 | 0.0188 | 0.0248 | 67% |
| Rb–F | 2.696 | 1 | 0.0051 | 0.0062 | 0.0093 | 0.0129 | 0.0187 | 0.0246 | 68% |
| Rb–F | 2.700 | 1 | 0.0050 | 0.0062 | 0.0094 | 0.0130 | 0.0189 | 0.0248 | 64% |
| Rb–F | 2.707 | 1 | 0.0051 | 0.0063 | 0.0096 | 0.0134 | 0.0194 | 0.0255 | 64% |
| Rb–F | 2.708 | 1 | 0.0048 | 0.0058 | 0.0085 | 0.0118 | 0.0169 | 0.0223 | 47% |
| Rb–F | 2.711 | 1 | 0.0052 | 0.0063 | 0.0093 | 0.0129 | 0.0187 | 0.0246 | 53% |
| Rb–F | 2.712 | 1 | 0.0053 | 0.0063 | 0.0094 | 0.0132 | 0.0190 | 0.0250 | 50% |
| Rb–F | 2.729 | 1 | 0.0049 | 0.0061 | 0.0091 | 0.0127 | 0.0184 | 0.0242 | 45% |
| Rb–F | 2.758 | 1 | 0.0059 | 0.0074 | 0.0114 | 0.0161 | 0.0235 | 0.0310 | 46% |
| Rb–F | 2.774 | 1 | 0.0059 | 0.0074 | 0.0115 | 0.0162 | 0.0236 | 0.0311 | 45% |
| Rb–F | 2.777 | 1 | 0.0058 | 0.0079 | 0.0127 | 0.0181 | 0.0264 | 0.0349 | 69% |
| Rb–F | 2.787 | 1 | 0.0057 | 0.0080 | 0.0129 | 0.0183 | 0.0268 | 0.0354 | 51% |
| Rb–F | 2.794 | 1 | 0.0061 | 0.0081 | 0.0129 | 0.0184 | 0.0269 | 0.0355 | 50% |
| Rb–F | 2.800 | 1 | 0.0059 | 0.0083 | 0.0136 | 0.0194 | 0.0285 | 0.0376 | 50% |
| Rb–F | 2.800 | 1 | 0.0064 | 0.0083 | 0.0132 | 0.0188 | 0.0275 | 0.0363 | 40% |
| Rb–F | 2.809 | 1 | 0.0055 | 0.0073 | 0.0115 | 0.0162 | 0.0237 | 0.0312 | 36% |
| Rb–F | 2.822 | 1 | 0.0055 | 0.0074 | 0.0118 | 0.0167 | 0.0243 | 0.0321 | 34% |
| Rb–F | 2.849 | 1 | 0.0059 | 0.0080 | 0.0129 | 0.0183 | 0.0268 | 0.0354 | 35% |
| Rb–F | 2.871 | 1 | 0.0071 | 0.0106 | 0.0178 | 0.0257 | 0.0378 | 0.0501 | 44% |
| Rb–F | 2.873 | 1 | 0.0060 | 0.0085 | 0.0137 | 0.0196 | 0.0286 | 0.0379 | 31% |
| Rb–F | 2.876 | 1 | 0.0064 | 0.0094 | 0.0155 | 0.0222 | 0.0326 | 0.0431 | 37% |
| Rb–F | 2.878 | 1 | 0.0061 | 0.0090 | 0.0149 | 0.0214 | 0.0314 | 0.0416 | 32% |
| Rb–F | 2.879 | 1 | 0.0061 | 0.0086 | 0.0139 | 0.0198 | 0.0290 | 0.0384 | 32% |
| Rb–F | 2.881 | 1 | 0.0074 | 0.0111 | 0.0189 | 0.0272 | 0.0402 | 0.0532 | 44% |
| Rb–F | 2.887 | 1 | 0.0062 | 0.0092 | 0.0152 | 0.0218 | 0.0321 | 0.0424 | 26% |
| Rb–F | 2.894 | 1 | 0.0063 | 0.0095 | 0.0159 | 0.0228 | 0.0336 | 0.0444 | 30% |
| Rb–F | 2.896 | 1 | 0.0065 | 0.0097 | 0.0162 | 0.0232 | 0.0341 | 0.0452 | 33% |
| Rb–F | 2.906 | 1 | 0.0064 | 0.0092 | 0.0152 | 0.0218 | 0.0320 | 0.0423 | 28% |
| Rb–F | 2.913 | 1 | 0.0073 | 0.0118 | 0.0203 | 0.0294 | 0.0434 | 0.0575 | 31% |
| Rb–F | 2.926 | 1 | 0.0066 | 0.0103 | 0.0173 | 0.0249 | 0.0367 | 0.0486 | 20% |
| Rb–F | 2.953 | 1 | 0.0079 | 0.0122 | 0.0209 | 0.0303 | 0.0448 | 0.0594 | 25% |
| Rb–F | 2.964 | 1 | 0.0102 | 0.0192 | 0.0348 | 0.0512 | 0.0760 | 0.1011 | 52% |
| Rb–F | 2.987 | 1 | 0.0085 | 0.0133 | 0.0231 | 0.0336 | 0.0497 | 0.0660 | 23% |
| Rb–F | 2.988 | 1 | 0.0081 | 0.0119 | 0.0202 | 0.0293 | 0.0432 | 0.0573 | 24% |
| Rb–F | 3.060 | 1 | 0.0091 | 0.0156 | 0.0278 | 0.0406 | 0.0602 | 0.0799 | 13% |
| Rb–F | 3.120 | 1 | 0.0097 | 0.0167 | 0.0298 | 0.0437 | 0.0648 | 0.0861 | 8% |
| Rb–F | 3.246 | 1 | 0.0099 | 0.0245 | 0.0458 | 0.0677 | 0.1009 | 0.1342 | −16% |
| Rb–F | 3.297 | 1 | 0.0098 | 0.0181 | 0.0325 | 0.0478 | 0.0709 | 0.0942 | −5% |
| Rb–F | 3.378 | 1 | 0.0112 | 0.0246 | 0.0457 | 0.0676 | 0.1006 | 0.1339 | −10% |
| Rb–F | 3.451 | 1 | 0.0093 | 0.0166 | 0.0298 | 0.0436 | 0.0647 | 0.0859 | −4% |
| Au–F | 1.978 | 1 | 0.0019 | 0.0019 | 0.0020 | 0.0023 | 0.0029 | 0.0035 | 93% |
| Au–F | 1.981 | 1 | 0.0019 | 0.0019 | 0.0020 | 0.0023 | 0.0029 | 0.0036 | 93% |
| Au–F | 1.982 | 1 | 0.0019 | 0.0019 | 0.0020 | 0.0023 | 0.0029 | 0.0036 | 93% |
| Au–F | 1.984 | 1 | 0.0019 | 0.0019 | 0.0021 | 0.0024 | 0.0030 | 0.0037 | 93% |
| Au–F | 1.994 | 1 | 0.0020 | 0.0020 | 0.0021 | 0.0025 | 0.0031 | 0.0039 | 91% |
| Au–F | 1.995 | 1 | 0.0020 | 0.0020 | 0.0021 | 0.0025 | 0.0031 | 0.0039 | 90% |
| Au–F | 1.997 | 1 | 0.0020 | 0.0020 | 0.0021 | 0.0025 | 0.0031 | 0.0039 | 91% |
| Au–F | 2.003 | 1 | 0.0020 | 0.0020 | 0.0022 | 0.0025 | 0.0032 | 0.0040 | 90% |

Where a shell is narrow, a measurement sees its thermal σ² and the static variance of its lengths added together. By kind, and split at any gap of over 0.2 Å, these are:

| Pair | Contacts in the primitive cell | Mean length (Å) | Static variance (Å²) | Thermal σ² at 20 K (Å²) | At 300 K | Range of lengths (Å) | Range of σ² at 300 K |
| --- | --- | --- | --- | --- | --- | --- | --- |
| K–F | 16 | 2.735 | 0.0288 | 0.0078 | 0.0273 | 2.528 to 3.121 | 0.0105 to 0.0616 |
| Ca–F | 84 | 2.330 | 0.0077 | 0.0049 | 0.0104 | 2.187 to 2.589 | 0.0052 to 0.0442 |
| Rb–F | 48 | 2.853 | 0.0358 | 0.0064 | 0.0230 | 2.605 to 3.451 | 0.0095 to 0.0677 |
| Au–F | 8 | 1.989 | 0.0001 | 0.0019 | 0.0024 | 1.978 to 2.003 | 0.0023 to 0.0025 |

#### Pair distribution

Every pair within 13.5 Å adds a Gaussian of variance σ² at its distance. With ρᵢⱼ(r) the pairs of two elements per Å and per atom, each counted from both of its atoms, ρ the atoms per Å³ and w an element's weight, G(r) = Σ wᵢ·wⱼ·ρᵢⱼ(r)/(⟨w⟩²·r) − 4πr·ρ. Here ρ = 1/16.231. For X-rays w is taken as the atomic number, and for neutrons it is the natural element's scattering length in pymatgen's table. At 300 K, in 1/Å²:

| r (Å) | X-rays | neutrons |
| --- | --- | --- |
| 1.20 | −0.93 | −0.93 |
| 1.30 | −1.01 | −1.01 |
| 1.40 | −1.08 | −1.08 |
| 1.50 | −1.16 | −1.16 |
| 1.60 | −1.24 | −1.24 |
| 1.70 | −1.32 | −1.32 |
| 1.80 | −1.39 | −1.39 |
| 1.90 | −1.03 | −1.17 |
| 2.00 | 0.52 | −0.12 |
| 2.10 | −1.17 | −1.04 |
| 2.20 | −0.25 | 0.70 |
| 2.30 | 0.43 | 1.89 |
| 2.40 | −0.48 | 0.41 |
| 2.50 | −0.97 | −0.32 |
| 2.60 | −0.63 | 0.43 |
| 2.70 | −0.25 | 1.40 |
| 2.80 | −0.37 | 1.50 |
| 2.90 | −0.80 | 0.85 |
| 3.00 | −1.17 | 0.11 |
| 3.10 | −1.27 | −0.40 |
| 3.20 | −1.08 | −0.77 |
| 3.30 | −0.60 | −0.92 |
| 3.40 | 0.36 | −0.51 |
| 3.50 | 1.77 | 0.33 |
| 3.60 | 2.55 | 0.58 |
| 3.70 | 2.69 | 0.28 |
| 3.80 | 2.89 | 0.21 |
| 3.90 | 2.63 | 0.22 |
| 4.00 | 2.13 | 0.18 |
| 4.10 | 1.77 | 0.07 |
| 4.20 | 1.34 | 0.11 |
| 4.30 | 0.56 | 0.08 |
| 4.40 | −0.29 | 0.07 |
| 4.50 | −0.79 | 0.11 |
| 4.60 | −0.92 | −0.05 |
| 4.70 | −0.86 | −0.33 |
| 4.80 | −0.69 | −0.47 |
| 4.90 | −0.37 | −0.39 |
| 5.00 | −0.03 | −0.21 |
| 5.10 | −0.02 | −0.14 |
| 5.20 | −0.46 | −0.25 |
| 5.30 | −1.06 | −0.36 |
| 5.40 | −1.43 | −0.19 |
| 5.50 | −1.49 | 0.23 |
| 5.60 | −1.49 | 0.51 |
| 5.70 | −1.45 | 0.63 |
| 5.80 | −1.30 | 0.67 |
| 5.90 | −1.02 | 0.59 |
| 6.00 | −0.58 | 0.38 |
| 6.10 | 0.00 | 0.13 |
| 6.20 | 0.54 | −0.05 |
| 6.30 | 0.93 | −0.17 |
| 6.40 | 1.06 | −0.32 |
| 6.50 | 0.80 | −0.55 |
| 6.60 | 0.19 | −0.82 |
| 6.70 | −0.36 | −0.98 |
| 6.80 | −0.51 | −0.96 |
| 6.90 | −0.24 | −0.75 |
| 7.00 | 0.41 | −0.29 |
| 7.10 | 1.13 | 0.19 |
| 7.20 | 1.49 | 0.39 |
| 7.30 | 1.57 | 0.50 |
| 7.40 | 1.51 | 0.76 |
| 7.50 | 1.33 | 1.05 |
| 7.60 | 1.05 | 1.18 |
| 7.70 | 0.73 | 1.06 |
| 7.80 | 0.40 | 0.76 |
| 7.90 | 0.10 | 0.43 |
| 8.00 | −0.24 | 0.11 |

#### Kinetic energies and isotopes

An atom's kinetic energy K is half of its share of every mode's energy, and its mean force constant is its mass times its mean square angular frequency. K exceeds the classical 3kT/2 by an amount that, when hot, goes as the force constant over the mass, so among one element's sites the stiffest draws the heavy isotopes most. Modes too soft to count elsewhere are given their classical energy here. For a nominal isotope one unit heavier than the element's mean mass m, whether or not it has one, ln β = (K/kT − 3/2)/(m + 1), to first order in the mass. For the first site below at 300 K that is (43.444/25.852 − 1.5)/(19.00 + 1) = 9.02×10⁻³. Between two phases at equilibrium the difference of their 1000 ln β is the vibrational part of the fractionation, per thousand. In the heaviest elements the nucleus's size matters more.

| Element | Atoms | Nearest neighbour (Å) | K at 20 K (meV) | K at 300 K | K at 600 K | Force constant (N/m) | 1000 ln β at 300 K | At 600 K |
| --- | --- | --- | --- | --- | --- | --- | --- | --- |
| F | 1 | 2.187 | 22.359 | 43.444 | 79.949 | 73 | 9.02 | 2.31 |
| F | 1 | 2.003 | 27.434 | 46.335 | 81.524 | 122 | 14.62 | 3.84 |
| F | 1 | 2.370 | 22.422 | 43.311 | 79.874 | 70 | 8.77 | 2.24 |
| F | 1 | 2.280 | 22.526 | 43.599 | 80.031 | 75 | 9.33 | 2.39 |
| F | 1 | 2.284 | 24.493 | 44.236 | 80.359 | 85 | 10.56 | 2.71 |
| F | 1 | 2.253 | 22.385 | 43.719 | 80.098 | 77 | 9.56 | 2.46 |
| F | 1 | 2.261 | 23.826 | 44.258 | 80.382 | 86 | 10.60 | 2.73 |
| F | 1 | 1.994 | 28.166 | 46.645 | 81.692 | 127 | 15.22 | 4.00 |
| F | 1 | 2.272 | 23.821 | 44.016 | 80.247 | 82 | 10.13 | 2.60 |
| F | 1 | 2.275 | 21.902 | 43.330 | 79.888 | 71 | 8.80 | 2.26 |
| F | 1 | 2.267 | 28.330 | 46.015 | 81.303 | 114 | 14.00 | 3.62 |
| F | 1 | 2.259 | 22.697 | 43.580 | 80.019 | 75 | 9.29 | 2.38 |
| F | 1 | 2.282 | 22.709 | 43.697 | 80.084 | 77 | 9.52 | 2.44 |
| F | 1 | 1.978 | 25.679 | 45.929 | 81.336 | 116 | 13.83 | 3.66 |
| F | 1 | 1.984 | 25.754 | 46.098 | 81.425 | 119 | 14.16 | 3.74 |
| F | 1 | 2.270 | 24.973 | 44.706 | 80.617 | 93 | 11.47 | 2.96 |
| F | 1 | 2.277 | 23.482 | 44.148 | 80.324 | 84 | 10.39 | 2.68 |
| F | 1 | 2.249 | 25.517 | 44.752 | 80.636 | 94 | 11.56 | 2.98 |
| F | 1 | 1.997 | 27.897 | 46.560 | 81.648 | 126 | 15.05 | 3.96 |
| F | 1 | 2.187 | 21.812 | 43.274 | 79.863 | 70 | 8.70 | 2.23 |
| F | 1 | 2.240 | 22.389 | 43.802 | 80.143 | 79 | 9.72 | 2.50 |
| F | 1 | 2.247 | 25.124 | 44.619 | 80.567 | 92 | 11.30 | 2.91 |
| F | 1 | 1.995 | 28.099 | 46.599 | 81.667 | 126 | 15.13 | 3.98 |
| F | 1 | 2.373 | 22.166 | 43.216 | 79.824 | 69 | 8.58 | 2.19 |
| F | 1 | 2.270 | 23.410 | 44.028 | 80.259 | 82 | 10.16 | 2.61 |
| F | 1 | 2.275 | 24.575 | 44.267 | 80.375 | 86 | 10.62 | 2.73 |
| F | 1 | 2.278 | 23.391 | 43.942 | 80.211 | 81 | 9.99 | 2.57 |
| F | 1 | 2.273 | 22.123 | 43.445 | 79.949 | 73 | 9.03 | 2.31 |
| F | 1 | 2.288 | 24.397 | 44.428 | 80.468 | 89 | 10.93 | 2.82 |
| F | 1 | 2.258 | 22.958 | 43.691 | 80.078 | 77 | 9.50 | 2.44 |
| F | 1 | 2.286 | 23.178 | 43.762 | 80.114 | 78 | 9.64 | 2.47 |
| F | 1 | 1.982 | 25.702 | 45.860 | 81.295 | 115 | 13.70 | 3.62 |
| F | 1 | 1.981 | 26.227 | 46.279 | 81.522 | 122 | 14.51 | 3.84 |
| F | 1 | 2.270 | 28.319 | 46.005 | 81.297 | 114 | 13.98 | 3.62 |
| F | 1 | 2.278 | 23.344 | 44.006 | 80.247 | 82 | 10.11 | 2.60 |
| F | 1 | 2.278 | 22.616 | 43.621 | 80.042 | 76 | 9.37 | 2.40 |
| K | 1 | 2.528 | 13.177 | 40.444 | 78.398 | 52 | 1.61 | 0.41 |
| K | 1 | 2.532 | 13.499 | 40.620 | 78.489 | 58 | 1.78 | 0.45 |
| Ca | 1 | 2.259 | 20.980 | 43.132 | 79.792 | 143 | 4.10 | 1.05 |
| Ca | 1 | 2.284 | 19.086 | 42.407 | 79.414 | 119 | 3.42 | 0.87 |
| Ca | 1 | 2.267 | 21.969 | 43.474 | 79.971 | 155 | 4.42 | 1.14 |
| Ca | 1 | 2.249 | 23.299 | 44.010 | 80.252 | 173 | 4.93 | 1.27 |
| Ca | 1 | 2.187 | 22.238 | 43.759 | 80.124 | 165 | 4.69 | 1.21 |
| Ca | 1 | 2.253 | 23.163 | 43.919 | 80.203 | 170 | 4.84 | 1.25 |
| Ca | 1 | 2.258 | 21.505 | 43.281 | 79.868 | 148 | 4.24 | 1.09 |
| Ca | 1 | 2.270 | 21.908 | 43.463 | 79.966 | 155 | 4.41 | 1.13 |
| Ca | 1 | 2.275 | 19.043 | 42.399 | 79.410 | 119 | 3.41 | 0.87 |
| Ca | 1 | 2.247 | 23.099 | 43.918 | 80.203 | 170 | 4.84 | 1.25 |
| Ca | 1 | 2.187 | 22.295 | 43.789 | 80.141 | 166 | 4.72 | 1.22 |
| Ca | 1 | 2.240 | 23.029 | 43.863 | 80.173 | 168 | 4.79 | 1.23 |
| Rb | 1 | 2.605 | 9.395 | 39.692 | 78.017 | 63 | 0.41 | 0.10 |
| Rb | 1 | 2.692 | 8.826 | 39.558 | 77.949 | 53 | 0.35 | 0.09 |
| Rb | 1 | 2.627 | 9.339 | 39.650 | 77.996 | 60 | 0.39 | 0.10 |
| Rb | 1 | 2.624 | 9.581 | 39.716 | 78.029 | 64 | 0.42 | 0.11 |
| Rb | 1 | 2.708 | 8.767 | 39.544 | 77.942 | 52 | 0.34 | 0.09 |
| Rb | 1 | 2.643 | 9.121 | 39.679 | 78.011 | 62 | 0.40 | 0.10 |
| Au | 1 | 1.982 | 7.630 | 40.043 | 78.225 | 213 | 0.25 | 0.07 |
| Au | 1 | 1.994 | 7.916 | 40.013 | 78.206 | 207 | 0.24 | 0.06 |
| Au | 1 | 1.995 | 7.788 | 39.976 | 78.187 | 201 | 0.23 | 0.06 |
| Au | 1 | 1.978 | 7.691 | 40.064 | 78.236 | 217 | 0.25 | 0.07 |

### Limits

As a test, six supercells were drawn from the harmonic phonons' own distribution of displacements, with zero-point motion. This is the rms force that the harmonic constants miss in them, as a share of the whole, at the first of 100, 300 and 600 K where it passes 40%. The test's supercell is smaller than the phonons', and has harmonic constants of its own. A large share need not shift an element's mean frequency much.

| T (K) | All atoms of ordering F1-1 | F | K | Ca | Rb | Au |
| --- | --- | --- | --- | --- | --- | --- |
| 300 | 38% | 38% | 75% | 36% | 34% | 28% |
| 600 | 52% | 52% | 69% | 55% | 47% | 35% |

| T (K) | All atoms of ordering F1-10 | F | K | Ca | Rb | Au |
| --- | --- | --- | --- | --- | --- | --- |
| 300 | 33% | 33% | 42% | 35% | 33% | 28% |
| 600 | 47% | 48% | 59% | 46% | 54% | 34% |

The motion is harmonic, so the peaks are symmetric. These values have no error bar of their own. In ordering F1-1 52% of the rms force at 600 K isn't harmonic, so its values at that temperature and above are rough. For K in ordering F1-1 75% of the rms force isn't harmonic at 300 K, so that element's motion is rough from there. In ordering F1-10 47% of the rms force at 600 K isn't harmonic, so its values at that temperature and above are rough. For K in ordering F1-10 42% of the rms force isn't harmonic at 300 K, so that element's motion is rough from there. No separate long-range electric term is added to the phonons, so the splitting of longitudinal from transverse optical modes is missing at Γ and rough near it.

## Optical properties of KRb3Ca6Au2F18 in polymorph F1

Values are weighted means over 2 orderings of this polymorph, ordering F1-1 (P21) (82%) and ordering F1-10 (P1) (13%), which together stand for 96% of its weight at 300 K. Each one's share includes the orderings that it stands for, which have no DFT of their own.

### Ordering F1-1 (P21)

#### Set-up

The cell has 60 atoms, and these vectors in Å, which fix the axes x, y and z and all fractional coordinates: a₁ = (-3.5336, 0.0000, 0.0026); a₂ = (0.2879, 0.0000, -12.1730); a₃ = (0.0000, -22.3917, 0.0000). The ground state is that of r²SCAN+rVV10 in VASP, at 600 eV on a 5×2×1 mesh, with 520 valence electrons.

```
       N       E                     dE             d eps       ncg     rms          rms(c)
DAV:   1    -0.755690406918E+03   -0.75569E+03   -0.13542E+01  5648   0.169E+01    0.352E+01
DAV:   2    -0.755604649979E+03    0.85757E-01   -0.15727E+00  6568   0.760E+00    0.261E+01
DAV:   3    -0.755628995265E+03   -0.24345E-01   -0.91234E-01  7120   0.431E+00    0.128E+01
DAV:   4    -0.755573125554E+03    0.55870E-01   -0.38603E-01  7072   0.305E+00    0.630E+00
DAV:   5    -0.755574385259E+03   -0.12597E-02   -0.41966E-02  7016   0.988E-01    0.674E-01
DAV:   6    -0.755574787659E+03   -0.40240E-03   -0.10491E-02  7536   0.434E-01    0.265E+00
DAV:   7    -0.755574812551E+03   -0.24892E-04   -0.28193E-03  7464   0.234E-01    0.226E+00
DAV:   8    -0.755574298498E+03    0.51405E-03   -0.16327E-03  7360   0.254E-01    0.190E-01
DAV:   9    -0.755574238592E+03    0.59907E-04   -0.88802E-04  7504   0.122E-01    0.519E-01
DAV:  10    -0.755574220531E+03    0.18061E-04   -0.20902E-04  5496   0.793E-02    0.157E-01
DAV:  11    -0.755574170578E+03    0.49952E-04   -0.10570E-04  4344   0.565E-02    0.397E-02
DAV:  12    -0.755574144131E+03    0.26447E-04   -0.62230E-05  3744   0.432E-02    0.930E-02
DAV:  13    -0.755574130021E+03    0.14111E-04   -0.47368E-05  3360   0.379E-02
   1 F= -.75557413E+03 E0= -.75557413E+03  d E =-.243865E-17
```

Its density was then held while many empty bands were found on other meshes. ε₂ is the sum of the squared dipoles of all the vertical transitions at each energy, broadened by Gaussians of 0.1 eV, since tetrahedra need too much memory in so large a cell. This treats electrons and holes as independent, so it has no excitons, no local fields and no transitions that need a phonon. These are the optical run's main settings.

```
ENCUT = 600
NBANDS = 530
ISMEAR = 0
SIGMA = 0.1
METAGGA = R2SCAN
LUSE_VDW = True
BPARAM = 11.95
CPARAM = 0.0093
ICHARG = 11
LOPTICS = True
OMEGAMAX = 120
NEDOS = 12001
CSHIFT = 1e-06
```

#### Convergence

On the 5×1×1 mesh VASP's real part begins with the static tensor:

```
  frequency dependent      REAL DIELECTRIC FUNCTION (independent particle, no local field effects) density-density
     E(ev)        X           Y           Z
    0.000000    2.499084    2.348769    2.413852
```

On the 7×2×2 mesh VASP's real part begins with the static tensor:

```
  frequency dependent      REAL DIELECTRIC FUNCTION (independent particle, no local field effects) density-density
     E(ev)        X           Y           Z
    0.000000    2.516363    2.355366    2.424534
```

| Mesh | Distinct points | Bands | Complete to (eV) | Least direct gap (eV) | ε₁(0) along x | Along y | Along z | Mean |
| --- | --- | --- | --- | --- | --- | --- | --- | --- |
| 5×1×1 | 3 | 536 | 23.69 | 3.422 | 2.499 | 2.349 | 2.414 | 2.420 |
| 7×2×2 | 16 | 544 | 23.97 | 3.422 | 2.516 | 2.355 | 2.424 | 2.432 |

A run is complete up to its top band's lowest level, measured from the valence top. VASP rounds the number of bands up to suit its processors, so two meshes can have unlike numbers. The finer mesh is the one used from here on. As a check, the static limit was also summed directly from the dipoles at the mesh's points, as ε = 1 + (8π e²/V) Σ w r²/ΔE, where r² is the squared dipole as a mean over x, y and z, with e² = 14.400 eV Å, V = 963.16 Å³ and w each point's weight with its spins. That gives 2.432, against 2.432 from VASP. Up to 21 eV, where both runs are complete, this sum is 2.167 on the coarser mesh and 2.172 on the finer. The table shows how this sum and the oscillator strengths build up with the transitions' energy.

| Up to (eV) | ε₁(0) so far | Electrons' worth of strength |
| --- | --- | --- |
| 4 | 1.031 | 0.27 |
| 5 | 1.135 | 1.69 |
| 6 | 1.228 | 3.64 |
| 7 | 1.297 | 5.61 |
| 8 | 1.354 | 7.88 |
| 9 | 1.425 | 11.37 |
| 10 | 1.487 | 15.36 |
| 11 | 1.604 | 24.40 |
| 12 | 1.733 | 36.32 |
| 14 | 1.894 | 54.84 |
| 16 | 1.965 | 65.95 |
| 18 | 2.046 | 82.42 |
| 20 | 2.127 | 102.94 |
| 22 | 2.211 | 128.66 |
| 24 | 2.269 | 150.27 |
| 26 | 2.309 | 167.38 |
| 28 | 2.372 | 199.81 |
| 30 | 2.414 | 224.44 |
| all | 2.432 | 242.17 |

A complete set of bands would give about the cell's 520 electrons, so 278 are missing, all in transitions above 23.97 eV. One electron's strength at the energy ΔE adds (4π e² ħ²/mV)/ΔE² = 1.43 eV²/ΔE² to the static permittivity. So the permittivity here is too low, by at most 278 × 1.43/23.97² = 0.69, and by less as far as those transitions lie higher.

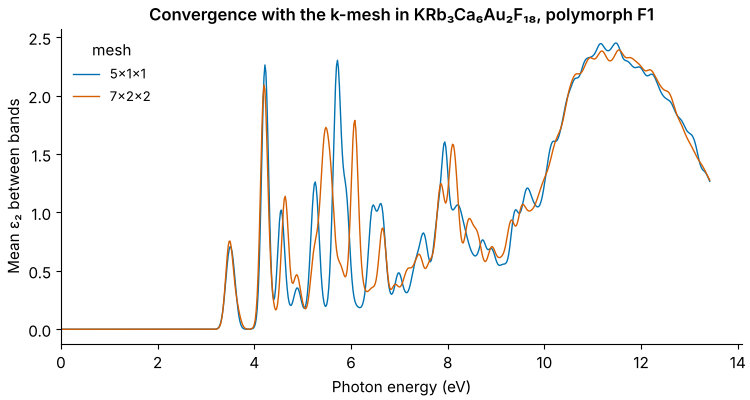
Ordering F1-1 (P21). The mean ε₂ of transitions between bands on each k-mesh, as calculated, with no shift and no further smoothing.

#### The gap

The band edges were sought on the finer mesh and in a further run at the held density, at Γ and at the band edges' own points. These are VASP's levels in eV round the gap, where the edges and the least direct gap lie.

```
 k-point     2 :       0.4286    0.5000    0.0000
  band No.  band energies     occupation
    259       1.8423      2.00000
    260       1.8443      2.00000
    261       5.4780      0.00000
    262       5.4789      0.00000
 k-point     1 :       0.0000    0.0000    0.0000
  band No.  band energies     occupation
    259       1.3065      2.00000
    260       1.3073      2.00000
    261       4.7291      0.00000
    262       4.7556      0.00000
```

So r²SCAN+rVV10 has the valence top at (0.429, 0.5, 0) and the conduction bottom at Γ, and its gap is 4.7291 − 1.8443 = 2.885 eV. The least direct gap is 3.422 eV, at Γ.

A semilocal functional tends to make gaps too narrow, so the levels were calculated again in the hybrid HSE06. A gap needs fewer k-points than a spectrum does. It was run at 500 eV on a 4×2×1 mesh, with the band edges' own points added at no weight where the mesh lacks them. r²SCAN was run first with the same settings and no rVV10, to give the starting orbitals and a gap to compare with.

```
 k-point     6 :       0.5000    0.5000    0.0000
  band No.  band energies     occupation
    259       1.9391      2.00000
    260       1.9411      2.00000
    261       5.8772      0.00000
    262       5.8789      0.00000
 k-point     1 :       0.0000    0.0000    0.0000
  band No.  band energies     occupation
    259       1.3333      2.00000
    260       1.3342      2.00000
    261       4.7801      0.00000
    262       4.8053      0.00000
```

Its gap is 4.7801 − 1.9411 = 2.839 eV, and its least direct gap among these few points 3.446 eV. The hybrid then took these settings and cycles.

```
ENCUT = 500
NBANDS = 272
GGA = PE
LHFCALC = True
HFSCREEN = 0.20787
PRECFOCK = Fast
```

```
       N       E                     dE             d eps       ncg     rms          rms(c)
DAV:   1    -0.435560240138E+03   -0.43556E+03   -0.66877E+00  5360   0.136E+01    0.139E+01
DAV:   2    -0.435667245979E+03   -0.10701E+00   -0.68368E-01  7136   0.386E+00    0.123E+01
DAV:   3    -0.435666563688E+03    0.68229E-03   -0.67074E-02  6368   0.984E-01    0.990E+00
DAV:   4    -0.435662052419E+03    0.45113E-02   -0.23982E-02  5072   0.474E-01    0.754E+00
DAV:   5    -0.435660565224E+03    0.14872E-02   -0.98597E-03  3184   0.339E-01    0.586E+00
DAV:   6    -0.435659950786E+03    0.61444E-03   -0.53527E-03  3072   0.327E-01    0.449E+00
DAV:   7    -0.435659718995E+03    0.23179E-03   -0.36736E-03  3040   0.322E-01
   1 F= -.43565972E+03 E0= -.43565972E+03  d E =-.466116E-90
```

These are its levels at every point that was run.

```
 k-point     1 :       0.0000    0.0000    0.0000
  band No.  band energies     occupation
    259       0.6972      2.00000
    260       0.6984      2.00000
    261       5.2649      0.00000
    262       5.2915      0.00000
 k-point     2 :       0.2500    0.0000    0.0000
  band No.  band energies     occupation
    259       0.9069      2.00000
    260       0.9080      2.00000
    261       5.5125      0.00000
    262       5.5214      0.00000
 k-point     3 :       0.5000    0.0000    0.0000
  band No.  band energies     occupation
    259       1.4376      2.00000
    260       1.4398      2.00000
    261       6.1142      0.00000
    262       6.1159      0.00000
 k-point     4 :       0.0000    0.5000    0.0000
  band No.  band energies     occupation
    259       0.6970      2.00000
    260       0.6981      2.00000
    261       5.2799      0.00000
    262       5.2914      0.00000
 k-point     5 :       0.2500    0.5000    0.0000
  band No.  band energies     occupation
    259       0.9082      2.00000
    260       0.9092      2.00000
    261       5.5194      0.00000
    262       5.5250      0.00000
 k-point     6 :       0.5000    0.5000    0.0000
  band No.  band energies     occupation
    259       1.4390      2.00000
    260       1.4408      2.00000
    261       6.1148      0.00000
    262       6.1162      0.00000
 k-point     7 :       0.4286    0.5000    0.0000
  band No.  band energies     occupation
    259       1.3604      2.00000
    260       1.3622      2.00000
    261       5.9372      0.00000
    262       5.9384      0.00000
```

The valence top lies at (0.5, 0.5, 0) and the conduction bottom at Γ, so the gap is 5.2649 − 1.4408 = 3.824 eV. Among these points the least direct gap is 4.566 eV, at Γ. At the same settings the hybrid thus changes the gap by +0.985 eV. Those settings, with no rVV10, a lower cutoff and fewer points, take the gap from r²SCAN+rVV10's 2.885 to 2.839 eV, which no error bar here covers. Against the gap of the spectrum's own bands, HSE06's lies 3.8241 − 2.8848 = 0.9393 eV higher. Moving all their empty levels up by that puts their least direct gap at 3.422 + 0.939 = 4.36 eV.

For an error bar both were run again on a 3×1×1 mesh. First r²SCAN, then HSE06:

```
 k-point     3 :       0.4286    0.5000    0.0000
  band No.  band energies     occupation
    259       1.8555      2.00000
    260       1.8574      2.00000
    261       5.5370      0.00000
    262       5.5379      0.00000
 k-point     1 :       0.0000    0.0000    0.0000
  band No.  band energies     occupation
    259       1.3229      2.00000
    260       1.3238      2.00000
    261       4.7691      0.00000
    262       4.7945      0.00000
```

```
 k-point     3 :       0.4286    0.5000    0.0000
  band No.  band energies     occupation
    259       1.3608      0.88552
    260       1.3626      0.82008
    261       5.9251      0.00000
    262       5.9263      0.00000
 k-point     1 :       0.0000    0.0000    0.0000
  band No.  band energies     occupation
    259       0.6816      2.00000
    260       0.6828      2.00000
    261       5.2568      0.00000
    262       5.2835      0.00000
```

Filled bands are counted from the number of electrons, so the lower half of each point's levels is filled. VASP prints other occupations for some, since it smears them, and points of no weight don't set its Fermi level.

Here the gaps are 4.7691 − 1.8574 = 2.912 eV and 5.2568 − 1.3626 = 3.894 eV, so the hybrid's change is +0.982 eV. HSE06's gaps on the two meshes differ by |3.8241 − 3.8942| = 0.0701 eV.

Heavy atoms' orbitals make up part of the band edges, so r²SCAN was also run with spinors and spin–orbit coupling, self-consistently on a 4×1×1 mesh with the band edges' own points added. These are the edges without the coupling, and then with it, where each level holds one electron.

```
 k-point     3 :       0.5000    0.0000    0.0000
  band No.  band energies     occupation
    259       1.6235      2.00000
    260       1.6260      2.00000
    261       5.5624      0.00000
    262       5.5644      0.00000
 k-point     1 :       0.0000    0.0000    0.0000
  band No.  band energies     occupation
    259       1.0192      2.00000
    260       1.0201      2.00000
    261       4.4663      0.00000
    262       4.4915      0.00000
```

```
 k-point     3 :       0.5000    0.0000    0.0000
  band No.  band energies     occupation
    517       1.7696      1.00000
    518       1.7696      1.00000
    519       1.7717      1.00000
    520       1.7717      1.00000
    521       5.5337      0.00000
    522       5.5337      0.00000
    523       5.5356      0.00000
    524       5.5356      0.00000
 k-point     1 :       0.0000    0.0000    0.0000
  band No.  band energies     occupation
    517       1.2185      1.00000
    518       1.2185      1.00000
    519       1.2192      1.00000
    520       1.2192      1.00000
    521       4.4821      0.00000
    522       4.4821      0.00000
    523       4.5066      0.00000
    524       4.5066      0.00000
```

The gap goes from 4.4663 − 1.6260 = 2.840 eV to 4.4821 − 1.7717 = 2.710 eV, a change of -0.130 eV. Added to HSE06's gap, that gives 3.69 eV. The spectrum below leaves the coupling out.

#### Which transitions are allowed

A transition's oscillator strength along an axis is f = ΔE |r|² / (ħ²/2m), with r the dipole between its two states, read from VASP's file WAVEDER. It is added up over degenerate levels, for one spin. ħ²/2m is 3.810 eV Å². Here and below, physical constants are CODATA's. V1 is the highest filled band and C1 the lowest empty one. Here a transition counts as allowed if f reaches 0.05 along some axis, as forbidden if it stays under 0.001, and as weak in between. These are the lowest at the points of the further run, among those from at most the 11 highest filled bands to at most the 7 lowest empty ones, with r²SCAN+rVV10's own energies.

At Γ:

| ΔE (eV) | From | To | r² along x, y, z (Å²) | f along x | f along y | f along z | Kind |
| --- | --- | --- | --- | --- | --- | --- | --- |
| 3.422 | V1+2 (Au d 76% and F p 14%) | C1 (Au d 48% and F p 28%) | 0.0000, 0.0679, 0.1597 | 0.0000 | 0.0610 | 0.1434 | allowed |
| 3.449 | V1+2 (Au d 76% and F p 14%) | C2 (Au d 48% and F p 29%) | 0.0000, 0.0906, 0.1831 | 0.0000 | 0.0820 | 0.1657 | allowed |
| 3.980 | V3+4 (Au d 73% and F p 26%) | C1 (Au d 48% and F p 28%) | 0.0000, 0.0007, 0.0006 | 0.0000 | 0.0007 | 0.0006 | forbidden |
| 4.006 | V3+4 (Au d 73% and F p 26%) | C2 (Au d 48% and F p 29%) | 0.0000, 0.0008, 0.0009 | 0.0001 | 0.0008 | 0.0010 | forbidden |
| 4.021 | V5+6 (Au d 75% and F p 25%) | C1 (Au d 48% and F p 28%) | 0.0000, 0.0010, 0.0004 | 0.0000 | 0.0010 | 0.0004 | weak |
| 4.047 | V5+6 (Au d 75% and F p 25%) | C2 (Au d 48% and F p 29%) | 0.0001, 0.0013, 0.0006 | 0.0001 | 0.0013 | 0.0006 | weak |
| 4.086 | V7+8 (Au d 79% and F p 20%) | C1 (Au d 48% and F p 28%) | 0.0003, 0.0000, 0.0001 | 0.0003 | 0.0000 | 0.0001 | forbidden |
| 4.112 | V7+8 (Au d 79% and F p 20%) | C2 (Au d 48% and F p 29%) | 0.0003, 0.0000, 0.0001 | 0.0003 | 0.0000 | 0.0001 | forbidden |
| 4.200 | V1+2 (Au d 76% and F p 14%) | C3 (Au d 38%, F p 31% and Au s 16%) | 0.0000, 0.0084, 0.0247 | 0.0000 | 0.0092 | 0.0272 | weak |
| 4.215 | V1+2 (Au d 76% and F p 14%) | C4 (Au d 38%, F p 31% and Au s 16%) | 0.0000, 0.0108, 0.0318 | 0.0000 | 0.0120 | 0.0351 | weak |
| 4.265 | V9 (Au d 74% and F p 24%) | C1 (Au d 48% and F p 28%) | 0.0000, 0.0022, 0.0000 | 0.0000 | 0.0025 | 0.0000 | weak |
| 4.267 | V10 (Au d 75% and F p 24%) | C1 (Au d 48% and F p 28%) | 0.0011, 0.0000, 0.0096 | 0.0012 | 0.0000 | 0.0107 | weak |

At (0.429, 0.5, 0):

| ΔE (eV) | From | To | r² along x, y, z (Å²) | f along x | f along y | f along z | Kind |
| --- | --- | --- | --- | --- | --- | --- | --- |
| 3.634 | V1 (Au d 74% and F p 15%) | C1+2 (Au d 30%, F p 29%, Au p 18% and Au s 14%) | 0.0028, 0.0339, 0.0887 | 0.0027 | 0.0323 | 0.0846 | allowed |
| 3.636 | V2 (Au d 74% and F p 15%) | C1+2 (Au d 30%, F p 29%, Au p 18% and Au s 14%) | 0.0029, 0.0330, 0.0894 | 0.0028 | 0.0315 | 0.0853 | allowed |
| 4.198 | V3+4 (Au d 80% and Au s 11%) | C1+2 (Au d 30%, F p 29%, Au p 18% and Au s 14%) | 3.0967, 0.0034, 0.0017 | 3.4123 | 0.0038 | 0.0018 | allowed |
| 4.633 | V1 (Au d 74% and F p 15%) | C3+4 (Au s 29%, F p 24%, Au p 17% and Au d 16%) | 0.5230, 0.0115, 0.0304 | 0.6360 | 0.0140 | 0.0370 | allowed |
| 4.635 | V2 (Au d 74% and F p 15%) | C3+4 (Au s 29%, F p 24%, Au p 17% and Au d 16%) | 0.5231, 0.0106, 0.0311 | 0.6364 | 0.0129 | 0.0378 | allowed |
| 4.738 | V5+6 (Au d 87% and F p 13%) | C1+2 (Au d 30%, F p 29%, Au p 18% and Au s 14%) | 0.0122, 0.0123, 0.0121 | 0.0152 | 0.0154 | 0.0151 | weak |
| 4.767 | V7+8 (Au d 78% and F p 21%) | C1+2 (Au d 30%, F p 29%, Au p 18% and Au s 14%) | 0.0011, 0.0006, 0.0026 | 0.0014 | 0.0008 | 0.0033 | weak |
| 4.869 | V9+10 (Au d 73% and F p 26%) | C1+2 (Au d 30%, F p 29%, Au p 18% and Au s 14%) | 0.0020, 0.0550, 0.0085 | 0.0025 | 0.0703 | 0.0108 | allowed |
| 4.886 | V1 (Au d 74% and F p 15%) | C5 (Au s 26%, F p 23%, Au p 22% and Au d 19%) | 0.0186, 0.0012, 0.0487 | 0.0238 | 0.0015 | 0.0625 | allowed |
| 4.888 | V2 (Au d 74% and F p 15%) | C5 (Au s 26%, F p 23%, Au p 22% and Au d 19%) | 0.0725, 0.0157, 0.0022 | 0.0930 | 0.0202 | 0.0028 | allowed |
| 4.889 | V1 (Au d 74% and F p 15%) | C6 (Au s 26%, F p 23%, Au p 22% and Au d 19%) | 0.0740, 0.0156, 0.0021 | 0.0950 | 0.0200 | 0.0028 | allowed |
| 4.891 | V2 (Au d 74% and F p 15%) | C6 (Au s 26%, F p 23%, Au p 22% and Au d 19%) | 0.0180, 0.0013, 0.0486 | 0.0231 | 0.0017 | 0.0624 | allowed |

The lowest transition, at Γ, goes from Au d 76% and F p 14% to Au d 48% and F p 28%. It is allowed, with f = 0.143 along z.

#### The spectrum

These are rows of VASP's imaginary part, every 0.1 eV and then every 0.5, on the 7×2×2 mesh, from just under the gap, before any shift.

```
  frequency dependent IMAGINARY DIELECTRIC FUNCTION (independent particle, no local field effects) density-density
     E(ev)      X         Y         Z
    3.200000    0.000005    0.000648    0.001578
    3.300000    0.000597    0.035959    0.087652
    3.400000    0.011578    0.344103    0.843820
    3.500000    0.038830    0.638852    1.585128
    3.600000    0.027981    0.326722    0.829583
    3.700000    0.008138    0.095535    0.248100
    3.800000    0.000689    0.008379    0.021775
    3.900000    0.000957    0.001310    0.001143
    4.000000    0.123781    0.008665    0.005892
    4.100000    2.327499    0.030788    0.035481
    4.200000    6.089507    0.065463    0.109580
    4.300000    2.697745    0.068002    0.127769
    4.400000    0.556733    0.064326    0.077337
    4.500000    0.711464    0.095651    0.085061
    4.600000    2.816710    0.113600    0.160651
    4.700000    2.133561    0.118565    0.156643
    4.800000    0.652822    0.231744    0.244642
    4.900000    0.561954    0.373394    0.426749
    5.000000    0.187852    0.315969    0.223779
    5.100000    0.275813    0.196837    0.212808
    5.200000    0.687900    0.349127    0.724745
    5.300000    0.628653    0.538963    1.342231
    5.400000    1.621587    0.680147    1.922616
    5.500000    1.828372    0.896426    2.445851
    5.600000    0.888889    0.848316    2.190604
    5.700000    0.698124    0.428413    0.837524
    5.800000    0.649689    0.421092    0.521360
    5.900000    0.479902    0.412395    0.486683
    6.000000    1.149534    0.714155    1.588069
    6.100000    1.435609    1.083492    2.653187
    6.200000    0.415798    0.647369    1.036890
    6.300000    0.132562    0.521677    0.347827
    6.400000    0.165801    0.447405    0.415844
    6.500000    0.329122    0.338962    0.496799
    6.600000    0.412307    0.495486    1.299793
    6.700000    0.264587    0.549045    1.461392
    6.800000    0.271600    0.310957    0.489134
    6.900000    0.516460    0.281437    0.342365
    7.000000    0.432048    0.324979    0.323188
    7.100000    0.504600    0.424454    0.407554
    7.200000    0.733463    0.461537    0.397938
    7.300000    0.471921    0.747929    0.460428
    7.400000    0.352260    1.024324    0.552072
    7.500000    0.249911    0.870919    0.512784
    7.600000    0.234771    0.969319    0.488781
    7.700000    0.270246    1.179154    0.511000
    7.800000    0.325024    2.201871    0.718799
    7.900000    0.351070    2.376612    0.852243
    8.000000    0.328096    2.210147    0.964058
    8.100000    0.387322    3.272476    1.107683
    8.200000    0.456046    2.346501    0.816368
    8.300000    0.409286    1.188716    0.630311
    8.400000    0.454687    1.451046    0.800297
    8.500000    0.462620    1.450910    0.855277
    8.600000    0.419316    1.319925    0.779117
    8.700000    0.457962    0.886833    0.658262
    8.800000    0.457047    0.747329    0.577680
    8.900000    0.440479    1.020055    0.658540
    9.000000    0.457767    0.791670    0.667177
    9.100000    0.546536    0.670733    0.641285
    9.200000    0.619393    0.844631    0.715533
    9.300000    0.604901    1.319756    0.857797
    9.400000    0.607084    1.198104    0.835107
    9.500000    0.716487    1.379732    0.960335
    9.600000    0.855653    1.263396    1.025270
    9.700000    0.962885    1.003497    1.076006
    9.800000    1.042239    0.995778    1.154742
    9.900000    1.189332    1.133371    1.219010
   10.000000    1.383991    1.207426    1.265529
   10.100000    1.650510    1.208277    1.360006
   10.200000    1.854986    1.282549    1.578671
   10.300000    1.870944    1.439329    1.735454
   10.400000    1.938634    1.644494    1.881256
   10.500000    2.162705    1.948729    1.983065
   10.600000    2.169649    2.153251    2.131474
   10.700000    2.032972    2.302586    2.234432
   10.800000    2.110310    2.388893    2.164427
   10.900000    2.393469    2.388442    2.146609
   11.000000    2.522924    2.324501    2.112309
   11.100000    2.646837    2.282395    2.095522
   11.200000    2.691841    2.312299    2.135320
   11.300000    2.624267    2.166465    2.159938
   11.400000    2.670481    2.105645    2.137344
   11.500000    2.777757    2.161381    2.200578
   11.600000    2.792682    2.148651    2.183305
   11.700000    2.702113    2.119631    2.155719
   11.800000    2.602756    2.158316    2.210561
   11.900000    2.607267    2.174785    2.092241
   12.000000    2.540613    2.150374    2.067360
   12.100000    2.390251    2.077515    2.165104
   12.200000    2.331546    2.060360    2.260471
   12.300000    2.305552    1.980704    2.206634
   12.400000    2.335595    1.807253    2.120986
   12.500000    2.238958    1.731623    2.151253
   12.600000    2.092990    1.787449    2.143281
   12.700000    1.971432    1.707932    1.987965
   12.800000    1.804764    1.579177    1.947502
   12.900000    1.690043    1.486129    1.886715
   13.000000    1.639508    1.403146    1.764647
   13.100000    1.516461    1.305411    1.734025
   13.200000    1.506734    1.297797    1.516345
   13.300000    1.453393    1.345341    1.338112
   13.400000    1.380267    1.271983    1.220803
   13.500000    1.267486    1.251670    1.142401
   14.000000    0.920392    0.993237    1.016228
   14.500000    0.942252    0.802398    0.944286
   15.000000    0.862725    0.742047    0.866779
   15.500000    0.855986    0.738278    0.750816
   16.000000    0.981298    0.716133    0.836186
   16.500000    1.126713    0.838683    0.914775
   17.000000    1.250947    0.973027    1.131776
   17.500000    1.476840    1.023799    1.137075
   18.000000    1.217419    1.183768    1.093260
   18.500000    0.959476    1.133419    1.171821
   19.000000    1.051461    1.224389    1.142747
   19.500000    1.223899    1.234314    1.247343
   20.000000    1.652164    1.486200    1.554485
   20.500000    1.244613    1.512133    1.639666
   21.000000    1.197932    1.325415    1.373971
   21.500000    1.247480    1.447421    1.219138
   22.000000    1.407740    1.072380    1.217348
   22.500000    0.950167    1.085244    1.249193
   23.000000    0.887740    1.151564    1.171485
   23.500000    0.962237    1.091871    0.985080
```

Every transition under 30 eV was moved up by the 0.939 eV that brings the gap to HSE06's, with its dipole kept, and ε₁ was found again. That takes the mean static permittivity from 2.43 to 2.31, with principal values from 2.25 to 2.38.

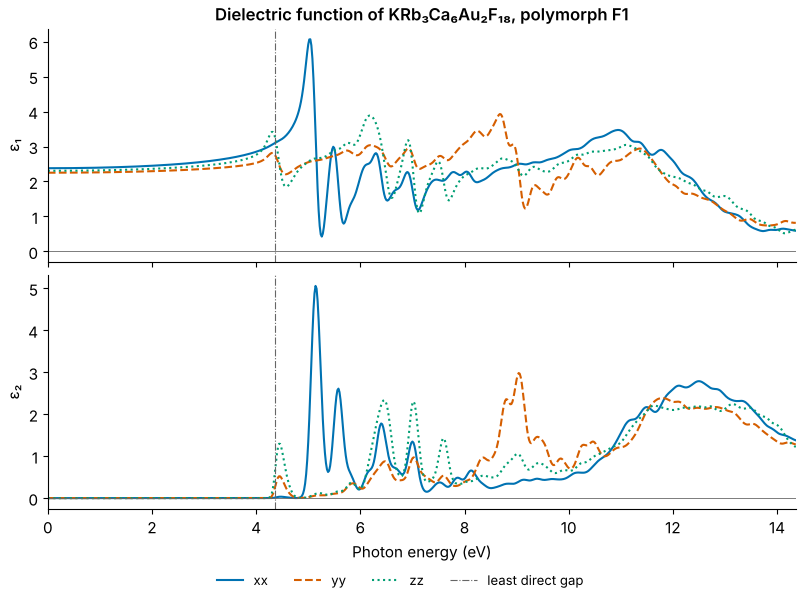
Ordering F1-1 (P21). The real (top) and imaginary (bottom) diagonal parts of the dielectric tensor from independent transitions in r²SCAN+rVV10, moved up by 0.94 eV to HSE06's gap, smoothed by 0.05 eV.

The table gives the tensor that results, in the axes above, each value as a mean over 0.02 eV. The complex index is n + ik = √ε, the absorption coefficient is α = 4πk/λ, and the reflectance face on is |(√ε − 1)/(√ε + 1)|². In the table n, k and α are those of the mean of the tensor's diagonal, and R is the mean over its three principal polarisations.

| Energy (eV) | ε₁ xx | ε₁ yy | ε₁ zz | ε₁ xz | ε₂ xx | ε₂ yy | ε₂ zz | ε₂ xz | n | k | α (1/µm) | R (%) |
| --- | --- | --- | --- | --- | --- | --- | --- | --- | --- | --- | --- | --- |
| 0.0 | 2.38 | 2.25 | 2.31 | 0.00 | 0.00 | 0.00 | 0.00 | 0.00 | 1.521 | 0.000 | 0.00 | 4.3 |
| 0.5 | 2.38 | 2.25 | 2.31 | 0.00 | 0.00 | 0.00 | 0.00 | 0.00 | 1.522 | 0.000 | 0.00 | 4.3 |
| 1.0 | 2.40 | 2.26 | 2.32 | 0.00 | 0.00 | 0.00 | 0.00 | 0.00 | 1.525 | 0.000 | 0.00 | 4.3 |
| 1.5 | 2.42 | 2.27 | 2.34 | 0.01 | 0.00 | 0.00 | 0.00 | 0.00 | 1.531 | 0.000 | 0.00 | 4.4 |
| 2.0 | 2.45 | 2.29 | 2.36 | 0.01 | 0.00 | 0.00 | 0.00 | 0.00 | 1.539 | 0.000 | 0.00 | 4.5 |
| 2.5 | 2.50 | 2.32 | 2.40 | 0.01 | 0.00 | 0.00 | 0.00 | 0.00 | 1.551 | 0.000 | 0.00 | 4.7 |
| 3.0 | 2.57 | 2.36 | 2.45 | 0.01 | 0.00 | 0.00 | 0.00 | 0.00 | 1.569 | 0.000 | 0.00 | 4.9 |
| 3.4 | 2.65 | 2.40 | 2.52 | 0.01 | 0.00 | 0.00 | 0.00 | 0.00 | 1.589 | 0.000 | 0.00 | 5.2 |
| 3.5 | 2.67 | 2.42 | 2.55 | 0.01 | 0.00 | 0.00 | 0.00 | 0.00 | 1.595 | 0.000 | 0.00 | 5.3 |
| 3.6 | 2.70 | 2.43 | 2.57 | 0.01 | 0.00 | 0.00 | 0.00 | 0.00 | 1.602 | 0.000 | 0.00 | 5.4 |
| 3.7 | 2.73 | 2.45 | 2.60 | 0.01 | 0.00 | 0.00 | 0.00 | 0.00 | 1.611 | 0.000 | 0.00 | 5.5 |
| 3.8 | 2.76 | 2.47 | 2.64 | 0.01 | 0.00 | 0.00 | 0.00 | 0.00 | 1.620 | 0.000 | 0.00 | 5.6 |
| 3.9 | 2.80 | 2.50 | 2.69 | 0.01 | 0.00 | 0.00 | 0.00 | 0.00 | 1.632 | 0.000 | 0.00 | 5.8 |
| 4.0 | 2.85 | 2.53 | 2.76 | 0.01 | 0.00 | 0.00 | 0.00 | 0.00 | 1.647 | 0.000 | 0.00 | 6.0 |
| 4.1 | 2.90 | 2.58 | 2.86 | 0.01 | 0.00 | 0.00 | 0.00 | 0.00 | 1.668 | 0.000 | 0.00 | 6.3 |
| 4.2 | 2.97 | 2.68 | 3.09 | 0.01 | 0.00 | 0.00 | 0.00 | 0.00 | 1.706 | 0.000 | 0.00 | 6.8 |
| 4.3 | 3.05 | 2.86 | 3.53 | 0.01 | 0.00 | 0.00 | 0.00 | 0.00 | 1.773 | 0.000 | 0.00 | 7.8 |
| 4.4 | 3.13 | 2.68 | 3.07 | 0.02 | 0.03 | 0.61 | 1.50 | 0.00 | 1.733 | 0.205 | 9.16 | 8.1 |
| 4.5 | 3.21 | 2.21 | 1.89 | 0.02 | 0.04 | 0.46 | 1.15 | 0.00 | 1.571 | 0.175 | 7.96 | 6.0 |
| 4.6 | 3.35 | 2.20 | 1.83 | 0.02 | 0.01 | 0.17 | 0.43 | 0.00 | 1.570 | 0.065 | 3.03 | 5.1 |
| 4.7 | 3.56 | 2.31 | 2.07 | 0.02 | 0.00 | 0.03 | 0.08 | 0.00 | 1.626 | 0.011 | 0.55 | 5.6 |
| 4.8 | 3.88 | 2.42 | 2.31 | 0.02 | 0.00 | 0.00 | 0.00 | 0.00 | 1.695 | 0.000 | 0.02 | 6.6 |
| 4.9 | 4.52 | 2.49 | 2.45 | 0.03 | 0.02 | 0.00 | 0.00 | 0.00 | 1.777 | 0.003 | 0.13 | 7.6 |
| 5.0 | 6.14 | 2.55 | 2.57 | 0.05 | 0.86 | 0.02 | 0.02 | 0.01 | 1.939 | 0.077 | 3.91 | 9.7 |
| 5.1 | 5.66 | 2.60 | 2.66 | 0.05 | 5.14 | 0.05 | 0.08 | 0.04 | 1.959 | 0.449 | 23.22 | 12.2 |
| 5.2 | 0.37 | 2.61 | 2.67 | 0.01 | 4.57 | 0.07 | 0.13 | 0.04 | 1.474 | 0.539 | 28.40 | 13.1 |
| 5.3 | 0.54 | 2.64 | 2.68 | 0.00 | 1.08 | 0.06 | 0.10 | 0.01 | 1.405 | 0.147 | 7.91 | 6.6 |
| 5.4 | 2.30 | 2.70 | 2.79 | 0.04 | 0.37 | 0.08 | 0.07 | -0.02 | 1.611 | 0.054 | 2.95 | 5.6 |
| 5.5 | 3.41 | 2.73 | 2.89 | 0.12 | 1.90 | 0.11 | 0.13 | 0.04 | 1.747 | 0.204 | 11.37 | 8.4 |
| 5.6 | 1.26 | 2.78 | 2.92 | 0.02 | 2.96 | 0.12 | 0.17 | 0.14 | 1.562 | 0.346 | 19.66 | 10.0 |
| 5.7 | 0.68 | 2.89 | 3.07 | -0.01 | 0.99 | 0.17 | 0.18 | 0.06 | 1.494 | 0.149 | 8.61 | 6.8 |
| 5.8 | 1.37 | 2.87 | 3.12 | -0.01 | 0.63 | 0.35 | 0.40 | 0.11 | 1.573 | 0.146 | 8.61 | 5.6 |
| 5.9 | 1.56 | 2.74 | 3.00 | -0.08 | 0.30 | 0.35 | 0.31 | 0.08 | 1.564 | 0.103 | 6.15 | 5.1 |
| 6.0 | 2.15 | 2.76 | 3.31 | -0.07 | 0.15 | 0.21 | 0.16 | 0.02 | 1.657 | 0.053 | 3.21 | 6.1 |
| 6.1 | 2.53 | 3.00 | 3.81 | -0.05 | 0.54 | 0.26 | 0.46 | 0.00 | 1.768 | 0.118 | 7.29 | 7.9 |
| 6.2 | 2.47 | 3.05 | 3.91 | -0.03 | 0.67 | 0.48 | 1.12 | -0.01 | 1.786 | 0.211 | 13.27 | 8.4 |
| 6.3 | 3.00 | 3.00 | 3.71 | -0.01 | 1.03 | 0.64 | 1.72 | 0.00 | 1.825 | 0.309 | 19.71 | 9.6 |
| 6.4 | 2.16 | 2.91 | 3.16 | -0.02 | 2.05 | 0.81 | 2.26 | 0.01 | 1.728 | 0.494 | 32.04 | 10.5 |
| 6.5 | 1.33 | 2.59 | 2.12 | -0.02 | 1.21 | 0.93 | 2.42 | 0.01 | 1.506 | 0.505 | 33.25 | 8.4 |
| 6.6 | 1.64 | 2.37 | 1.34 | -0.01 | 0.71 | 0.57 | 1.36 | -0.02 | 1.373 | 0.320 | 21.42 | 5.0 |
| 6.7 | 1.78 | 2.61 | 1.92 | 0.05 | 0.74 | 0.40 | 0.58 | -0.01 | 1.464 | 0.197 | 13.37 | 4.3 |
| 6.8 | 1.91 | 2.71 | 2.49 | 0.04 | 0.50 | 0.43 | 0.46 | 0.07 | 1.547 | 0.149 | 10.25 | 5.0 |
| 6.9 | 2.42 | 2.99 | 3.36 | 0.04 | 0.79 | 0.51 | 0.96 | 0.09 | 1.723 | 0.218 | 15.26 | 7.7 |
| 7.0 | 1.80 | 2.81 | 2.64 | -0.05 | 1.58 | 1.07 | 2.63 | 0.19 | 1.644 | 0.535 | 37.95 | 10.0 |
| 7.1 | 1.02 | 2.30 | 0.86 | -0.18 | 0.75 | 0.80 | 1.67 | 0.07 | 1.256 | 0.428 | 30.80 | 6.3 |
| 7.2 | 1.47 | 2.41 | 1.35 | -0.13 | 0.17 | 0.55 | 0.46 | -0.02 | 1.329 | 0.148 | 10.79 | 2.6 |
| 7.3 | 1.84 | 2.47 | 1.98 | -0.09 | 0.14 | 0.48 | 0.37 | -0.04 | 1.453 | 0.113 | 8.35 | 3.6 |
| 7.4 | 2.05 | 2.54 | 2.29 | -0.06 | 0.27 | 0.37 | 0.45 | -0.04 | 1.519 | 0.120 | 8.97 | 4.5 |
| 7.5 | 2.05 | 2.76 | 2.74 | -0.08 | 0.39 | 0.40 | 0.88 | -0.04 | 1.596 | 0.174 | 13.22 | 5.7 |
| 7.6 | 1.99 | 2.67 | 1.99 | -0.04 | 0.34 | 0.59 | 1.67 | -0.09 | 1.516 | 0.286 | 21.99 | 6.1 |
| 7.7 | 2.17 | 2.58 | 1.31 | 0.01 | 0.23 | 0.38 | 0.78 | -0.05 | 1.430 | 0.162 | 12.68 | 4.1 |
| 7.8 | 2.31 | 2.78 | 1.77 | 0.00 | 0.45 | 0.28 | 0.35 | -0.01 | 1.517 | 0.118 | 9.30 | 4.5 |
| 7.9 | 2.14 | 2.96 | 2.01 | -0.02 | 0.50 | 0.30 | 0.33 | -0.01 | 1.544 | 0.121 | 9.70 | 4.8 |
| 8.0 | 2.28 | 3.10 | 2.18 | -0.05 | 0.40 | 0.40 | 0.38 | -0.03 | 1.591 | 0.124 | 10.05 | 5.4 |
| 8.1 | 2.25 | 3.21 | 2.23 | -0.01 | 0.71 | 0.43 | 0.40 | -0.07 | 1.609 | 0.159 | 13.07 | 5.9 |
| 8.2 | 1.95 | 3.45 | 2.35 | 0.02 | 0.57 | 0.60 | 0.42 | -0.01 | 1.615 | 0.164 | 13.65 | 5.9 |
| 8.3 | 2.01 | 3.43 | 2.40 | -0.03 | 0.38 | 0.95 | 0.52 | 0.00 | 1.628 | 0.190 | 16.01 | 6.1 |
| 8.4 | 2.06 | 3.22 | 2.35 | -0.03 | 0.29 | 0.96 | 0.54 | -0.02 | 1.606 | 0.187 | 15.88 | 5.9 |
| 8.5 | 2.20 | 3.47 | 2.42 | -0.03 | 0.22 | 0.88 | 0.49 | -0.04 | 1.649 | 0.160 | 13.81 | 6.3 |
| 8.6 | 2.30 | 3.70 | 2.52 | 0.00 | 0.26 | 1.08 | 0.50 | -0.03 | 1.696 | 0.180 | 15.72 | 7.0 |
| 8.7 | 2.37 | 4.09 | 2.68 | -0.03 | 0.30 | 1.73 | 0.62 | -0.02 | 1.763 | 0.251 | 22.12 | 8.3 |
| 8.8 | 2.39 | 3.25 | 2.64 | -0.01 | 0.35 | 2.57 | 0.83 | -0.04 | 1.701 | 0.367 | 32.70 | 8.7 |
| 8.9 | 2.41 | 2.99 | 2.59 | -0.05 | 0.34 | 2.01 | 0.90 | -0.03 | 1.664 | 0.325 | 29.30 | 7.8 |
| 9.0 | 2.50 | 3.01 | 2.46 | -0.03 | 0.36 | 2.98 | 1.09 | -0.14 | 1.687 | 0.437 | 39.89 | 9.4 |
| 9.1 | 2.51 | 1.39 | 2.13 | 0.11 | 0.45 | 2.90 | 0.96 | -0.12 | 1.497 | 0.480 | 44.29 | 9.1 |
| 9.2 | 2.48 | 1.15 | 2.22 | 0.11 | 0.42 | 1.49 | 0.65 | 0.01 | 1.428 | 0.298 | 27.83 | 6.0 |
| 9.3 | 2.55 | 1.95 | 2.45 | 0.03 | 0.42 | 1.27 | 0.72 | 0.03 | 1.544 | 0.261 | 24.58 | 5.9 |
| 9.4 | 2.54 | 1.84 | 2.38 | 0.03 | 0.48 | 1.51 | 0.85 | -0.01 | 1.533 | 0.309 | 29.46 | 6.4 |
| 9.5 | 2.56 | 1.74 | 2.30 | 0.03 | 0.43 | 1.38 | 0.81 | 0.01 | 1.510 | 0.289 | 27.85 | 6.0 |
| 9.6 | 2.63 | 1.55 | 2.26 | 0.01 | 0.44 | 1.10 | 0.72 | 0.00 | 1.488 | 0.254 | 24.69 | 5.3 |
| 9.7 | 2.65 | 1.89 | 2.35 | 0.03 | 0.46 | 0.71 | 0.59 | -0.02 | 1.528 | 0.191 | 18.77 | 5.0 |
| 9.8 | 2.70 | 2.19 | 2.52 | 0.05 | 0.44 | 0.94 | 0.61 | 0.01 | 1.586 | 0.210 | 20.82 | 5.9 |
| 9.9 | 2.79 | 2.01 | 2.53 | 0.02 | 0.45 | 0.92 | 0.68 | 0.03 | 1.579 | 0.216 | 21.71 | 5.9 |
| 10.0 | 2.89 | 2.21 | 2.58 | 0.01 | 0.50 | 0.69 | 0.65 | 0.02 | 1.611 | 0.190 | 19.31 | 6.0 |
| 10.1 | 2.92 | 2.56 | 2.72 | 0.00 | 0.60 | 0.72 | 0.66 | 0.02 | 1.665 | 0.198 | 20.28 | 6.8 |
| 10.2 | 2.93 | 2.75 | 2.79 | 0.00 | 0.61 | 1.16 | 0.82 | -0.01 | 1.699 | 0.254 | 26.29 | 7.6 |
| 10.3 | 3.01 | 2.40 | 2.75 | 0.03 | 0.60 | 1.29 | 0.85 | 0.00 | 1.672 | 0.272 | 28.44 | 7.5 |
| 10.4 | 3.16 | 2.49 | 2.86 | 0.01 | 0.66 | 1.27 | 0.90 | 0.01 | 1.706 | 0.276 | 29.13 | 7.9 |
| 10.5 | 3.24 | 2.21 | 2.85 | 0.02 | 0.81 | 1.39 | 1.01 | 0.00 | 1.693 | 0.316 | 33.61 | 8.2 |
| 10.6 | 3.27 | 2.17 | 2.86 | 0.04 | 0.93 | 1.07 | 1.06 | 0.02 | 1.690 | 0.301 | 32.31 | 7.8 |
| 10.7 | 3.31 | 2.39 | 2.89 | 0.03 | 1.00 | 0.98 | 1.13 | 0.05 | 1.718 | 0.301 | 32.60 | 8.1 |
| 10.8 | 3.41 | 2.57 | 2.90 | 0.01 | 1.12 | 1.07 | 1.19 | 0.06 | 1.749 | 0.322 | 35.28 | 8.7 |
| 10.9 | 3.47 | 2.59 | 2.92 | -0.03 | 1.31 | 1.19 | 1.25 | 0.07 | 1.766 | 0.354 | 39.13 | 9.2 |
| 11.0 | 3.47 | 2.60 | 2.99 | -0.06 | 1.55 | 1.21 | 1.31 | 0.04 | 1.780 | 0.381 | 42.50 | 9.5 |
| 11.1 | 3.36 | 2.72 | 3.06 | -0.05 | 1.79 | 1.24 | 1.49 | 0.01 | 1.796 | 0.420 | 47.24 | 10.1 |
| 11.2 | 3.16 | 2.84 | 3.01 | -0.04 | 1.88 | 1.37 | 1.68 | -0.01 | 1.792 | 0.459 | 52.07 | 10.5 |
| 11.3 | 3.13 | 2.92 | 2.94 | -0.03 | 1.87 | 1.55 | 1.83 | 0.01 | 1.798 | 0.486 | 55.71 | 10.8 |
| 11.4 | 3.12 | 2.95 | 2.84 | -0.07 | 2.08 | 1.83 | 1.95 | -0.01 | 1.806 | 0.540 | 62.41 | 11.5 |
| 11.5 | 2.88 | 2.82 | 2.76 | -0.04 | 2.20 | 2.09 | 2.06 | -0.07 | 1.781 | 0.594 | 69.24 | 11.9 |
| 11.6 | 2.73 | 2.63 | 2.57 | 0.04 | 2.08 | 2.25 | 2.22 | -0.04 | 1.743 | 0.627 | 73.77 | 12.0 |
| 11.7 | 2.86 | 2.42 | 2.36 | 0.03 | 2.03 | 2.37 | 2.19 | 0.04 | 1.719 | 0.639 | 75.76 | 11.9 |
| 11.8 | 2.93 | 2.20 | 2.26 | -0.07 | 2.29 | 2.38 | 2.16 | 0.04 | 1.706 | 0.668 | 79.85 | 12.2 |
| 11.9 | 2.75 | 2.01 | 2.17 | -0.07 | 2.49 | 2.37 | 2.12 | -0.05 | 1.672 | 0.695 | 83.88 | 12.3 |
| 12.0 | 2.61 | 1.92 | 2.14 | -0.04 | 2.59 | 2.27 | 2.10 | -0.05 | 1.648 | 0.704 | 85.59 | 12.2 |
| 12.1 | 2.39 | 1.83 | 2.11 | -0.03 | 2.70 | 2.32 | 2.11 | -0.07 | 1.626 | 0.731 | 89.65 | 12.5 |
| 12.2 | 2.20 | 1.65 | 2.03 | 0.02 | 2.64 | 2.24 | 2.16 | -0.06 | 1.584 | 0.741 | 91.65 | 12.4 |
| 12.3 | 2.15 | 1.65 | 1.95 | -0.01 | 2.64 | 2.11 | 2.15 | -0.03 | 1.567 | 0.734 | 91.46 | 12.1 |
| 12.4 | 2.05 | 1.66 | 1.92 | -0.03 | 2.74 | 2.14 | 2.17 | -0.08 | 1.562 | 0.752 | 94.50 | 12.3 |
| 12.5 | 1.83 | 1.57 | 1.80 | 0.02 | 2.80 | 2.16 | 2.21 | -0.11 | 1.530 | 0.781 | 98.97 | 12.7 |
| 12.6 | 1.61 | 1.51 | 1.74 | 0.07 | 2.74 | 2.12 | 2.14 | -0.11 | 1.494 | 0.781 | 99.80 | 12.5 |
| 12.7 | 1.48 | 1.48 | 1.69 | 0.13 | 2.63 | 2.14 | 2.21 | -0.07 | 1.474 | 0.789 | 101.59 | 12.6 |
| 12.8 | 1.42 | 1.38 | 1.54 | 0.14 | 2.60 | 2.18 | 2.14 | 0.01 | 1.444 | 0.798 | 103.55 | 12.6 |
| 12.9 | 1.25 | 1.26 | 1.56 | 0.08 | 2.59 | 2.16 | 2.06 | 0.05 | 1.415 | 0.802 | 104.84 | 12.6 |
| 13.0 | 1.12 | 1.16 | 1.60 | 0.05 | 2.44 | 2.10 | 2.12 | 0.04 | 1.390 | 0.799 | 105.27 | 12.6 |
| 13.1 | 1.10 | 1.09 | 1.50 | 0.04 | 2.35 | 2.07 | 2.25 | 0.03 | 1.373 | 0.808 | 107.33 | 12.7 |
| 13.2 | 1.06 | 0.96 | 1.31 | 0.04 | 2.31 | 2.03 | 2.24 | 0.04 | 1.335 | 0.820 | 109.71 | 12.9 |
| 13.3 | 1.00 | 0.86 | 1.22 | 0.02 | 2.32 | 1.87 | 2.14 | 0.04 | 1.300 | 0.812 | 109.52 | 12.6 |
| 13.4 | 0.83 | 0.91 | 1.20 | 0.02 | 2.29 | 1.74 | 2.13 | 0.03 | 1.275 | 0.805 | 109.40 | 12.5 |
| 13.5 | 0.70 | 0.94 | 1.06 | 0.02 | 2.15 | 1.77 | 2.18 | 0.04 | 1.249 | 0.814 | 111.35 | 12.7 |
| 13.6 | 0.64 | 0.81 | 0.89 | 0.02 | 2.02 | 1.76 | 2.05 | 0.04 | 1.198 | 0.810 | 111.68 | 12.7 |
| 13.7 | 0.58 | 0.75 | 0.88 | 0.00 | 1.88 | 1.62 | 1.95 | 0.04 | 1.161 | 0.782 | 108.60 | 12.1 |
| 13.8 | 0.60 | 0.74 | 0.78 | -0.01 | 1.72 | 1.53 | 1.94 | 0.03 | 1.134 | 0.762 | 106.51 | 11.7 |
| 13.9 | 0.63 | 0.75 | 0.70 | -0.02 | 1.67 | 1.43 | 1.79 | 0.01 | 1.110 | 0.734 | 103.47 | 11.0 |
| 14.0 | 0.61 | 0.77 | 0.67 | 0.01 | 1.56 | 1.34 | 1.76 | 0.00 | 1.090 | 0.712 | 101.06 | 10.6 |
| 14.1 | 0.66 | 0.85 | 0.52 | 0.01 | 1.51 | 1.28 | 1.62 | 0.03 | 1.072 | 0.686 | 98.02 | 10.1 |
| 14.2 | 0.63 | 0.88 | 0.53 | -0.01 | 1.48 | 1.34 | 1.39 | 0.03 | 1.058 | 0.664 | 95.54 | 9.6 |
| 14.3 | 0.61 | 0.81 | 0.60 | -0.01 | 1.41 | 1.30 | 1.27 | 0.00 | 1.039 | 0.638 | 92.47 | 9.0 |
| 14.5 | 0.58 | 0.78 | 0.76 | 0.02 | 1.19 | 1.21 | 1.12 | 0.02 | 1.019 | 0.576 | 84.61 | 7.6 |
| 15.0 | 0.94 | 0.85 | 0.87 | -0.02 | 0.93 | 1.00 | 0.97 | 0.00 | 1.049 | 0.461 | 70.12 | 4.9 |
| 15.5 | 1.06 | 0.99 | 1.06 | -0.01 | 0.96 | 0.79 | 0.96 | 0.00 | 1.098 | 0.410 | 64.48 | 3.9 |
| 16.0 | 1.13 | 1.15 | 1.07 | -0.02 | 0.83 | 0.75 | 0.88 | 0.01 | 1.119 | 0.367 | 59.51 | 3.2 |
| 16.5 | 1.30 | 1.20 | 1.21 | -0.03 | 0.82 | 0.71 | 0.74 | 0.00 | 1.160 | 0.327 | 54.68 | 2.8 |
| 17.0 | 1.37 | 1.42 | 1.47 | -0.02 | 0.93 | 0.72 | 0.88 | -0.03 | 1.240 | 0.340 | 58.64 | 3.4 |
| 17.5 | 1.67 | 1.52 | 1.48 | -0.02 | 1.25 | 0.85 | 0.92 | -0.02 | 1.306 | 0.386 | 68.43 | 4.4 |
| 18.0 | 1.43 | 1.47 | 1.38 | -0.01 | 1.31 | 0.98 | 1.08 | -0.04 | 1.274 | 0.441 | 80.48 | 5.1 |
| 18.5 | 1.04 | 1.41 | 1.27 | 0.00 | 1.43 | 0.99 | 1.07 | -0.02 | 1.213 | 0.480 | 90.02 | 5.6 |
| 19.0 | 0.93 | 1.28 | 1.31 | 0.00 | 1.21 | 1.13 | 1.07 | -0.02 | 1.185 | 0.479 | 92.24 | 5.4 |
| 19.5 | 1.08 | 1.40 | 1.46 | 0.03 | 0.93 | 1.14 | 1.23 | -0.05 | 1.230 | 0.447 | 88.30 | 4.9 |
| 20.0 | 1.27 | 1.27 | 1.31 | 0.02 | 1.07 | 1.20 | 1.15 | 0.02 | 1.225 | 0.467 | 94.60 | 5.2 |
| 20.5 | 1.27 | 1.42 | 1.37 | 0.02 | 1.25 | 1.28 | 1.25 | -0.02 | 1.264 | 0.499 | 103.62 | 5.9 |
| 21.0 | 0.91 | 1.22 | 1.17 | 0.02 | 1.57 | 1.51 | 1.59 | 0.04 | 1.225 | 0.635 | 135.08 | 8.5 |
| 21.5 | 0.77 | 1.08 | 1.01 | -0.01 | 1.22 | 1.54 | 1.71 | 0.01 | 1.167 | 0.639 | 139.35 | 8.6 |
| 22.0 | 0.97 | 0.79 | 0.78 | 0.01 | 1.23 | 1.32 | 1.36 | 0.00 | 1.095 | 0.595 | 132.71 | 7.7 |
| 22.5 | 0.63 | 0.63 | 0.65 | 0.00 | 1.19 | 1.41 | 1.18 | -0.01 | 1.014 | 0.622 | 141.88 | 8.7 |
| 23.0 | 0.39 | 0.70 | 0.65 | -0.03 | 1.37 | 1.08 | 1.21 | 0.07 | 0.983 | 0.621 | 144.76 | 9.0 |
| 23.5 | 0.55 | 0.71 | 0.60 | -0.08 | 0.95 | 1.09 | 1.23 | 0.05 | 0.967 | 0.563 | 134.18 | 7.6 |
| 24.0 | 0.65 | 0.64 | 0.52 | -0.06 | 0.89 | 1.13 | 1.17 | -0.07 | 0.956 | 0.557 | 135.52 | 7.6 |
| 24.5 | 0.63 | 0.57 | 0.56 | 0.01 | 0.99 | 1.06 | 1.01 | -0.03 | 0.937 | 0.543 | 134.81 | 7.4 |

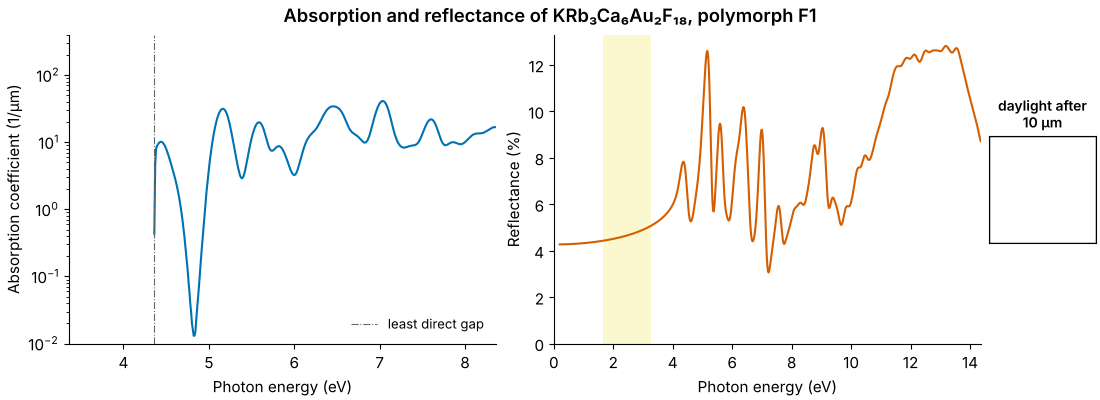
Ordering F1-1 (P21). The absorption coefficient of the mean permittivity (left), and the reflectance face on as a mean over polarisations, smoothed by 0.05 eV (middle), moved up by 0.94 eV to HSE06's gap. Yellow marks the visible range. The square is the colour of daylight after 10 µm of the crystal, with no loss to reflection.

Daylight that has passed 10 µm of the crystal has the CIELAB coordinates L* 100, a* 0, b* 0, which is colourless. With no shift it has L* 100, a* 0, b* 0, which is colourless. Daylight and the eye are the CIE's standards, D65 and the observer of 1931. Excitons, which are left out, absorb below the gap, and so could colour it.

These are the most prominent peaks of the mean ε₂ between bands below 14 eV, after smoothing by 0.1 eV. The shares are those of the transitions within 0.25 eV of each, by the shells on which they start and end.

| Energy (eV) | ε₂ | Largest shares |
| --- | --- | --- |
| 5.16 | 1.27 | Au d → Au d 28%, Au d → F p 23% and Au d → Au s 11% |
| 5.58 | 0.75 | Au d → F p 20%, Au d → Au d 19% and Au d → Au s 16% |
| 6.42 | 1.43 | Au d → F p 17%, Au d → Au p 16% and Au d → Au d 12% |
| 7.02 | 1.20 | Au d → Au p 16%, Au d → Au s 14% and Au d → F p 13% |
| 9.02 | 1.32 | F p → Au d 26%, F p → F p 21% and F p → Au s 10% |
| 12.50 | 2.36 | F p → Ca d 60% |

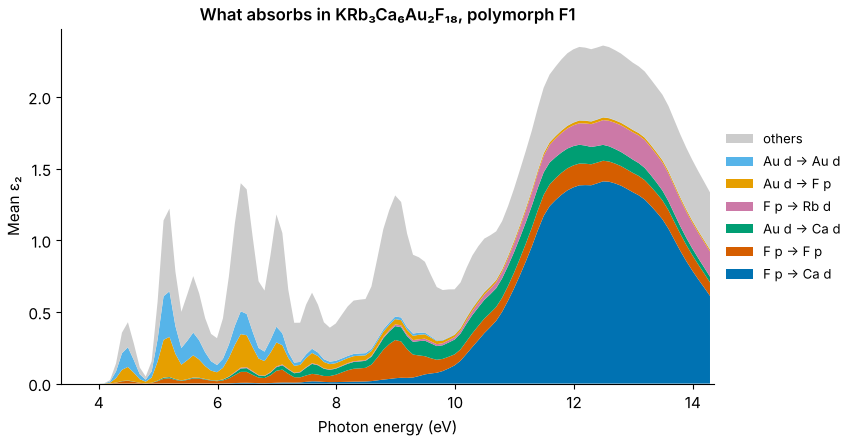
Ordering F1-1 (P21). The mean ε₂, moved up by 0.94 eV to HSE06's gap, smoothed by 0.1 eV and split by the shells on which its transitions start and end. The shares are those at the coarser mesh's points, by the states' weights in the atoms' spheres.

#### Energy loss and films

A fast electron loses energy in proportion to −Im(1/ε), which peaks at a plasmon, where ε₁ passes through zero. A peak at which ε₁ stays far from zero comes from transitions between bands, and the main plasmon can lie above the range shown. Local fields, which are left out, move such peaks, and transitions above 30 eV count here only by their static part. The curve is highest near the end of its range, and isn't reliable there, since local fields can damp such a rise strongly and the calculated bands are running out.

A free-standing film of thickness d passes the share |(1 − r²) e^(iδ) / (1 − r² e^(2iδ))|² of the light, with r = (√ε − 1)/(√ε + 1) and δ = 2π √ε d/λ. The table gives it in %, for the mean permittivity.

| Wavelength (nm) | 50 nm | 200 nm | 1000 nm |
| --- | --- | --- | --- |
| 193 | 17.3 | 0.1 | 0.0 |
| 248 | 69.6 | 39.6 | 1.7 |
| 355 | 81.4 | 92.3 | 99.9 |
| 405 | 83.9 | 82.5 | 90.7 |
| 486 | 87.2 | 89.2 | 84.6 |
| 589 | 90.3 | 99.6 | 91.8 |
| 656 | 91.9 | 99.2 | 88.0 |
| 1064 | 96.5 | 84.8 | 97.1 |
| 1550 | 98.3 | 85.7 | 99.8 |
| 2500 | 99.3 | 91.8 | 93.1 |

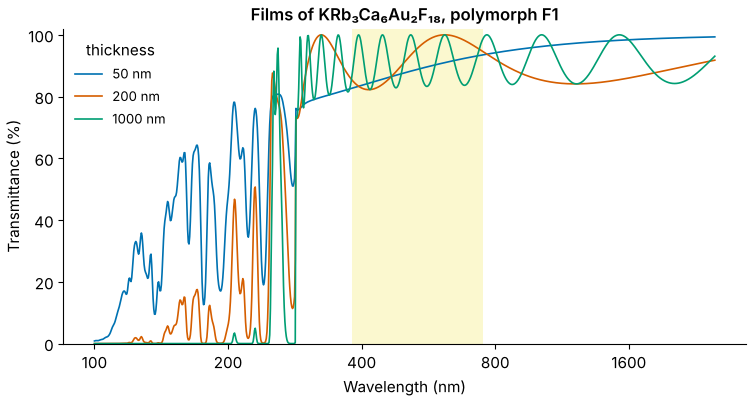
Ordering F1-1 (P21). The transmittance of free-standing films of fine grains, with their interference fringes, moved up by 0.94 eV to HSE06's gap. Yellow marks the visible range.

#### Refractive index

Under the gap the principal indices are the roots of the tensor's eigenvalues, and the birefringence is the greatest less the least. The lattice's part, which lowers the index in the infrared, is left out.

| Wavelength (nm) | Least | Middle | Greatest | Mean | Birefringence |
| --- | --- | --- | --- | --- | --- |
| 355 | 1.554 | 1.595 | 1.634 | 1.594 | 0.080 |
| 405 | 1.538 | 1.569 | 1.605 | 1.571 | 0.067 |
| 486 | 1.525 | 1.550 | 1.582 | 1.552 | 0.058 |
| 589 | 1.516 | 1.539 | 1.568 | 1.541 | 0.052 |
| 656 | 1.513 | 1.535 | 1.563 | 1.537 | 0.050 |
| 1064 | 1.505 | 1.524 | 1.550 | 1.526 | 0.045 |
| 1550 | 1.503 | 1.521 | 1.546 | 1.523 | 0.043 |
| 2500 | 1.501 | 1.519 | 1.544 | 1.522 | 0.043 |
| 5000 | 1.501 | 1.519 | 1.543 | 1.521 | 0.042 |

The Abbe number is (n₅₈₉ − 1)/(n₄₈₆ − n₆₅₆) = 0.5411/0.01572 = 34. Infrared phonons and excitons, which are missing, would both lower it.

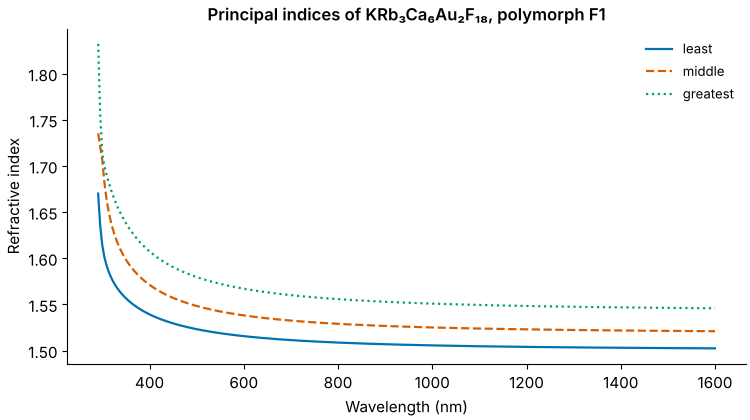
Ordering F1-1 (P21). The three principal refractive indices where the crystal doesn't absorb by direct transitions, moved up by 0.94 eV to HSE06's gap. The lattice's part is left out.

Up to 3.27 eV the mean permittivity fits Sellmeier's form n² = 1.8488 + 0.4636 λ²/(λ² − 0.04135), with λ in µm, and misses by 2.2e-04 as a root mean square. From it come the group index, n − λ dn/dλ, and the dispersion of the group velocity, λ³/(2πc²) d²n/dλ². The lattice's part, which turns the dispersion negative in the infrared, is left out.

| Wavelength (nm) | Index | Group index | Dispersion (fs²/mm) |
| --- | --- | --- | --- |
| 405 | 1.571 | 1.704 | 407 |
| 486 | 1.553 | 1.630 | 251 |
| 589 | 1.541 | 1.587 | 169 |
| 656 | 1.537 | 1.572 | 140 |
| 1064 | 1.526 | 1.538 | 71 |
| 1550 | 1.523 | 1.529 | 46 |
| 2500 | 1.522 | 1.524 | 27 |

#### Excitons

The gap is indirect, so this is the exciton between the two band edges, and not the one that light makes directly. The band structure's run gave the edges' curvatures along x, y and z, as inverse masses in units of the free electron's: 0.774, -0.005, 0.008 for holes and 0.388, 0.210, 0.136 for electrons. Their means are 0.259 and 0.245, so the reduced mass is μ = 1/(0.259 + 0.245) = 1.985. With the electronic permittivity ε = 2.31, the hydrogen model binds an exciton by 13.606 eV × μ/ε² = 5053 meV, at a radius of 0.529 Å × ε/μ = 0.6 Å. That radius is under 8 Å, the least at which the model is trusted here, so the number only says that the exciton is tightly bound.

#### Error bars

Each value was found again from the coarser mesh's spectrum, and with the gap raised by its own error bar. Its error bar is the root of the sum of the two changes' squares. That covers the sampling of the Brillouin zone alone. The last column has each value with r²SCAN+rVV10's own gap, and so shows how much it hangs on the functional. Neither covers excitons, local fields or the lattice's motion.

|  | Finer mesh | Coarser mesh | Gap raised by its error bar | ± | With no shift |
| --- | --- | --- | --- | --- | --- |
| Mean electronic permittivity after the shift | 2.312 | 2.308 | 2.304 | 0.009 | 2.432 |
| Least principal permittivity | 2.251 | 2.251 | 2.244 | 0.007 | 2.355 |
| Greatest principal permittivity | 2.380 | 2.369 | 2.371 | 0.014 | 2.516 |
| Mean index at 589 nm | 1.5411 | 1.5393 | 1.5379 | 0.0036 | 1.5929 |
| Birefringence at 589 nm without local fields | 0.0518 | 0.0477 | 0.0508 | 0.0043 | 0.0701 |
| Abbe number | 34.4 | 34.8 | 35.5 | 1.1 | 20.0 |
| Energy at which absorption first reaches 1 per µm (eV) | 4.363 | 4.363 | 4.431 | 0.069 | 3.423 |
| Absorption 0.5 eV above the least direct gap (1/µm) | 0.03 | 0.02 | 0.03 | 0.01 | 0.02 |
| Absorption 1 eV above the least direct gap (1/µm) | 3.30 | 4.82 | 3.44 | 1.53 | 2.69 |
| Reflectance at 589 nm (%) | 4.54 | 4.51 | 4.49 | 0.05 | 5.23 |

The error bar of HSE06's gaps is the 0.0701 eV between its two meshes, and covers the mesh alone.

### Ordering F1-10 (P1)

#### Set-up

The cell has 60 atoms, and these vectors in Å, which fix the axes x, y and z and all fractional coordinates: a₁ = (3.5362, 0.0019, 0.0004); a₂ = (0.3208, 12.1790, -0.0032); a₃ = (0.0376, 0.0818, 22.4005). The ground state is that of r²SCAN+rVV10 in VASP, at 600 eV on a 5×2×1 mesh, with 520 valence electrons.

```
       N       E                     dE             d eps       ncg     rms          rms(c)
DAV:   1    -0.755878388936E+03   -0.75588E+03   -0.16977E+01  6304   0.243E+01    0.815E+01
DAV:   2    -0.755607120324E+03    0.27127E+00   -0.42283E+00  6536   0.129E+01    0.528E+01
DAV:   3    -0.755572871960E+03    0.34248E-01   -0.11890E+00  7088   0.683E+00    0.857E+00
DAV:   4    -0.755524549992E+03    0.48322E-01   -0.33255E-01  7032   0.423E+00    0.564E+00
DAV:   5    -0.755525662720E+03   -0.11127E-02   -0.78811E-02  7472   0.106E+00    0.262E+00
DAV:   6    -0.755525105501E+03    0.55722E-03   -0.19281E-02  7528   0.807E-01    0.301E+00
DAV:   7    -0.755523335818E+03    0.17697E-02   -0.47554E-03  7392   0.321E-01    0.116E+00
DAV:   8    -0.755521870130E+03    0.14657E-02   -0.34040E-03  7456   0.348E-01    0.159E+00
DAV:   9    -0.755520861691E+03    0.10084E-02   -0.14386E-03  6912   0.241E-01    0.166E-01
DAV:  10    -0.755520885068E+03   -0.23378E-04   -0.97427E-04  7088   0.153E-01    0.111E-01
DAV:  11    -0.755520692288E+03    0.19278E-03   -0.25391E-04  5816   0.895E-02    0.731E-02
DAV:  12    -0.755520514670E+03    0.17762E-03   -0.25415E-04  5256   0.116E-01    0.134E-01
DAV:  13    -0.755520525166E+03   -0.10496E-04   -0.33463E-04  6016   0.614E-02    0.129E-01
DAV:  14    -0.755520515332E+03    0.98347E-05   -0.16418E-05  2872   0.340E-02
   1 F= -.75552052E+03 E0= -.75552052E+03  d E =-.137105E-18
```

Its density was then held while many empty bands were found on other meshes. ε₂ is the sum of the squared dipoles of all the vertical transitions at each energy, broadened by Gaussians of 0.1 eV, since tetrahedra need too much memory in so large a cell. This treats electrons and holes as independent, so it has no excitons, no local fields and no transitions that need a phonon. These are the optical run's main settings.

```
ENCUT = 600
NBANDS = 531
ISMEAR = 0
SIGMA = 0.1
METAGGA = R2SCAN
LUSE_VDW = True
BPARAM = 11.95
CPARAM = 0.0093
ICHARG = 11
LOPTICS = True
OMEGAMAX = 120
NEDOS = 12001
CSHIFT = 1e-06
```

#### Convergence

On the 5×1×1 mesh VASP's real part begins with the static tensor:

```
  frequency dependent      REAL DIELECTRIC FUNCTION (independent particle, no local field effects) density-density
     E(ev)        X           Y           Z
    0.000000    2.500956    2.402480    2.346969
```

On the 7×2×1 mesh VASP's real part begins with the static tensor:

```
  frequency dependent      REAL DIELECTRIC FUNCTION (independent particle, no local field effects) density-density
     E(ev)        X           Y           Z
    0.000000    2.510979    2.407422    2.347071
```

| Mesh | Distinct points | Bands | Complete to (eV) | Least direct gap (eV) | ε₁(0) along x | Along y | Along z | Mean |
| --- | --- | --- | --- | --- | --- | --- | --- | --- |
| 5×1×1 | 3 | 544 | 24.13 | 3.455 | 2.501 | 2.402 | 2.347 | 2.417 |
| 7×2×1 | 8 | 544 | 24.02 | 3.455 | 2.511 | 2.407 | 2.347 | 2.422 |

A run is complete up to its top band's lowest level, measured from the valence top. VASP rounds the number of bands up to suit its processors, so two meshes can have unlike numbers. The finer mesh is the one used from here on. As a check, the static limit was also summed directly from the dipoles at the mesh's points, as ε = 1 + (8π e²/V) Σ w r²/ΔE, where r² is the squared dipole as a mean over x, y and z, with e² = 14.400 eV Å, V = 964.72 Å³ and w each point's weight with its spins. That gives 2.422, against 2.422 from VASP. Up to 22 eV, where both runs are complete, this sum is 2.195 on the coarser mesh and 2.201 on the finer. The table shows how this sum and the oscillator strengths build up with the transitions' energy.

| Up to (eV) | ε₁(0) so far | Electrons' worth of strength |
| --- | --- | --- |
| 4 | 1.029 | 0.27 |
| 5 | 1.127 | 1.64 |
| 6 | 1.218 | 3.58 |
| 7 | 1.288 | 5.57 |
| 8 | 1.344 | 7.83 |
| 9 | 1.416 | 11.42 |
| 10 | 1.479 | 15.48 |
| 11 | 1.595 | 24.49 |
| 12 | 1.724 | 36.41 |
| 14 | 1.885 | 54.94 |
| 16 | 1.956 | 65.98 |
| 18 | 2.036 | 82.33 |
| 20 | 2.117 | 102.84 |
| 22 | 2.201 | 128.58 |
| 24 | 2.260 | 150.44 |
| 26 | 2.299 | 167.39 |
| 28 | 2.361 | 199.61 |
| 30 | 2.404 | 224.47 |
| all | 2.422 | 242.16 |

A complete set of bands would give about the cell's 520 electrons, so 278 are missing, all in transitions above 24.02 eV. One electron's strength at the energy ΔE adds (4π e² ħ²/mV)/ΔE² = 1.43 eV²/ΔE² to the static permittivity. So the permittivity here is too low, by at most 278 × 1.43/24.02² = 0.69, and by less as far as those transitions lie higher.

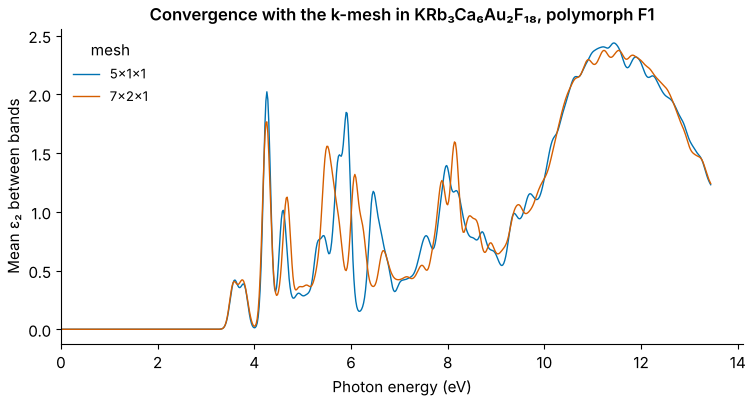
Ordering F1-10 (P1). The mean ε₂ of transitions between bands on each k-mesh, as calculated, with no shift and no further smoothing.

#### The gap

The band edges were sought on the finer mesh and in a further run at the held density, at Γ and at the band edges' own points. These are VASP's levels in eV round the gap, where the edges and the least direct gap lie.

```
 k-point     2 :       0.4286    0.5000    0.0000
  band No.  band energies     occupation
    259       1.6444      2.00000
    260       1.8260      2.00000
    261       5.5047      0.00000
    262       5.5074      0.00000
 k-point     1 :       0.0000    0.0000    0.0000
  band No.  band energies     occupation
    259       1.0182      2.00000
    260       1.2669      2.00000
    261       4.7218      0.00000
    262       4.7849      0.00000
```

So r²SCAN+rVV10 has the valence top at (0.429, 0.5, 0) and the conduction bottom at Γ, and its gap is 4.7218 − 1.8260 = 2.896 eV. The least direct gap is 3.455 eV, at Γ.

A semilocal functional tends to make gaps too narrow, so the levels were calculated again in the hybrid HSE06. A gap needs fewer k-points than a spectrum does. It was run at 500 eV on a 4×1×1 mesh, with the band edges' own points added at no weight where the mesh lacks them. r²SCAN was run first with the same settings and no rVV10, to give the starting orbitals and a gap to compare with.

```
 k-point     3 :       0.5000    0.0000    0.0000
  band No.  band energies     occupation
    259       1.7505      2.00000
    260       1.9223      2.00000
    261       5.8907      0.00000
    262       5.9295      0.00000
 k-point     1 :       0.0000    0.0000    0.0000
  band No.  band energies     occupation
    259       1.0420      2.00000
    260       1.2910      2.00000
    261       4.7734      0.00000
    262       4.8332      0.00000
```

Its gap is 4.7734 − 1.9223 = 2.851 eV, and its least direct gap among these few points 3.482 eV. The hybrid then took these settings and cycles.

```
ENCUT = 500
NBANDS = 272
GGA = PE
LHFCALC = True
HFSCREEN = 0.20787
PRECFOCK = Fast
```

```
       N       E                     dE             d eps       ncg     rms          rms(c)
DAV:   1    -0.435566822168E+03   -0.43557E+03   -0.66921E+00  3144   0.136E+01    0.138E+01
DAV:   2    -0.435673625485E+03   -0.10680E+00   -0.68766E-01  4008   0.399E+00    0.124E+01
DAV:   3    -0.435673004288E+03    0.62120E-03   -0.70532E-02  3680   0.104E+00    0.992E+00
DAV:   4    -0.435668208294E+03    0.47960E-02   -0.22578E-02  2432   0.485E-01    0.753E+00
DAV:   5    -0.435666665047E+03    0.15432E-02   -0.10913E-02  1728   0.363E-01    0.583E+00
DAV:   6    -0.435666124804E+03    0.54024E-03   -0.62993E-03  1624   0.357E-01    0.448E+00
DAV:   7    -0.435665959681E+03    0.16512E-03   -0.41111E-03  1592   0.335E-01
   1 F= -.43566596E+03 E0= -.43566596E+03  d E =-.865761E-94
```

These are its levels at every point that was run.

```
 k-point     1 :       0.0000    0.0000    0.0000
  band No.  band energies     occupation
    259       0.3823      2.00000
    260       0.6579      2.00000
    261       5.2533      0.00000
    262       5.3220      0.00000
 k-point     2 :       0.2500    0.0000    0.0000
  band No.  band energies     occupation
    259       0.6163      2.00000
    260       0.8754      2.00000
    261       5.5162      0.00000
    262       5.5547      0.00000
 k-point     3 :       0.5000    0.0000    0.0000
  band No.  band energies     occupation
    259       1.2452      2.00000
    260       1.4255      2.00000
    261       6.1316      0.00000
    262       6.1655      0.00000
 k-point     4 :       0.4286    0.5000    0.0000
  band No.  band energies     occupation
    259       1.1568      2.00000
    260       1.3467      2.00000
    261       5.9622      0.00000
    262       5.9711      0.00000
```

The valence top lies at (0.5, 0, 0) and the conduction bottom at Γ, so the gap is 5.2533 − 1.4255 = 3.828 eV. Among these points the least direct gap is 4.595 eV, at Γ. At the same settings the hybrid thus changes the gap by +0.977 eV. Those settings, with no rVV10, a lower cutoff and fewer points, take the gap from r²SCAN+rVV10's 2.896 to 2.851 eV, which no error bar here covers. Against the gap of the spectrum's own bands, HSE06's lies 3.8278 − 2.8958 = 0.9320 eV higher. Moving all their empty levels up by that puts their least direct gap at 3.455 + 0.932 = 4.39 eV.

For an error bar both were run again on a 3×1×1 mesh. First r²SCAN, then HSE06:

```
 k-point     3 :       0.4286    0.5000    0.0000
  band No.  band energies     occupation
    259       1.6528      2.00000
    260       1.8353      2.00000
    261       5.5599      0.00000
    262       5.5629      0.00000
 k-point     1 :       0.0000    0.0000    0.0000
  band No.  band energies     occupation
    259       1.0296      2.00000
    260       1.2790      2.00000
    261       4.7598      0.00000
    262       4.8204      0.00000
```

```
 k-point     3 :       0.4286    0.5000    0.0000
  band No.  band energies     occupation
    259       1.1599      2.00000
    260       1.3467      0.65412
    261       5.9502      0.00000
    262       5.9612      0.00000
 k-point     1 :       0.0000    0.0000    0.0000
  band No.  band energies     occupation
    259       0.3692      2.00000
    260       0.6428      2.00000
    261       5.2466      0.00000
    262       5.3138      0.00000
```

Filled bands are counted from the number of electrons, so the lower half of each point's levels is filled. VASP prints other occupations for some, since it smears them, and points of no weight don't set its Fermi level.

Here the gaps are 4.7598 − 1.8353 = 2.925 eV and 5.2466 − 1.3467 = 3.900 eV, so the hybrid's change is +0.975 eV. HSE06's gaps on the two meshes differ by |3.8278 − 3.8999| = 0.0721 eV.

Heavy atoms' orbitals make up part of the band edges, so r²SCAN was also run with spinors and spin–orbit coupling, self-consistently on a 4×1×1 mesh with the band edges' own points added. These are the edges without the coupling, and then with it, where each level holds one electron.

```
 k-point     3 :       0.5000    0.0000    0.0000
  band No.  band energies     occupation
    259       1.4375      2.00000
    260       1.6100      2.00000
    261       5.5788      0.00000
    262       5.6168      0.00000
 k-point     1 :       0.0000    0.0000    0.0000
  band No.  band energies     occupation
    259       0.7291      2.00000
    260       0.9788      2.00000
    261       4.4606      0.00000
    262       4.5212      0.00000
```

```
 k-point     3 :       0.5000    0.0000    0.0000
  band No.  band energies     occupation
    517       1.5919      1.00000
    518       1.5919      1.00000
    519       1.7590      1.00000
    520       1.7590      1.00000
    521       5.5523      0.00000
    522       5.5523      0.00000
    523       5.5826      0.00000
    524       5.5826      0.00000
 k-point     1 :       0.0000    0.0000    0.0000
  band No.  band energies     occupation
    517       0.9664      1.00000
    518       0.9664      1.00000
    519       1.1867      1.00000
    520       1.1867      1.00000
    521       4.4723      0.00000
    522       4.4723      0.00000
    523       4.5381      0.00000
    524       4.5381      0.00000
```

The gap goes from 4.4606 − 1.6100 = 2.851 eV to 4.4723 − 1.7590 = 2.713 eV, a change of -0.137 eV. Added to HSE06's gap, that gives 3.69 eV. The spectrum below leaves the coupling out.

#### Which transitions are allowed

A transition's oscillator strength along an axis is f = ΔE |r|² / (ħ²/2m), with r the dipole between its two states, read from VASP's file WAVEDER. It is added up over degenerate levels, for one spin. ħ²/2m is 3.810 eV Å². Here and below, physical constants are CODATA's. V1 is the highest filled band and C1 the lowest empty one. Here a transition counts as allowed if f reaches 0.05 along some axis, as forbidden if it stays under 0.001, and as weak in between. These are the lowest at the points of the further run, among those from at most the 11 highest filled bands to at most the 7 lowest empty ones, with r²SCAN+rVV10's own energies.

At Γ:

| ΔE (eV) | From | To | r² along x, y, z (Å²) | f along x | f along y | f along z | Kind |
| --- | --- | --- | --- | --- | --- | --- | --- |
| 3.455 | V1 (Au d 76% and F p 14%) | C1 (Au d 48% and F p 28%) | 0.0000, 0.0067, 0.0021 | 0.0000 | 0.0061 | 0.0019 | weak |
| 3.518 | V1 (Au d 76% and F p 14%) | C2 (Au d 48% and F p 29%) | 0.0000, 0.1577, 0.0768 | 0.0000 | 0.1456 | 0.0709 | allowed |
| 3.704 | V2 (Au d 74% and F p 17%) | C1 (Au d 48% and F p 28%) | 0.0000, 0.1481, 0.0659 | 0.0000 | 0.1440 | 0.0641 | allowed |
| 3.767 | V2 (Au d 74% and F p 17%) | C2 (Au d 48% and F p 29%) | 0.0000, 0.0114, 0.0065 | 0.0000 | 0.0113 | 0.0064 | weak |
| 3.986 | V3 (Au d 73% and F p 26%) | C1 (Au d 48% and F p 28%) | 0.0000, 0.0000, 0.0000 | 0.0000 | 0.0000 | 0.0000 | forbidden |
| 4.026 | V4 (Au d 75% and F p 25%) | C1 (Au d 48% and F p 28%) | 0.0000, 0.0000, 0.0000 | 0.0000 | 0.0000 | 0.0000 | forbidden |
| 4.049 | V3 (Au d 73% and F p 26%) | C2 (Au d 48% and F p 29%) | 0.0000, 0.0006, 0.0007 | 0.0000 | 0.0006 | 0.0007 | forbidden |
| 4.052 | V5 (Au d 79% and F p 21%) | C1 (Au d 48% and F p 28%) | 0.0000, 0.0000, 0.0000 | 0.0000 | 0.0000 | 0.0000 | forbidden |
| 4.076 | V6 (Au d 72% and F p 27%) | C1 (Au d 48% and F p 28%) | 0.0001, 0.0001, 0.0012 | 0.0001 | 0.0001 | 0.0012 | weak |
| 4.089 | V4 (Au d 75% and F p 25%) | C2 (Au d 48% and F p 29%) | 0.0000, 0.0001, 0.0007 | 0.0000 | 0.0001 | 0.0008 | forbidden |
| 4.115 | V5 (Au d 79% and F p 21%) | C2 (Au d 48% and F p 29%) | 0.0004, 0.0001, 0.0000 | 0.0005 | 0.0001 | 0.0000 | forbidden |
| 4.128 | V7 (Au d 73% and F p 26%) | C1 (Au d 48% and F p 28%) | 0.0000, 0.0000, 0.0019 | 0.0000 | 0.0000 | 0.0021 | weak |

At (0.429, 0.5, 0):

| ΔE (eV) | From | To | r² along x, y, z (Å²) | f along x | f along y | f along z | Kind |
| --- | --- | --- | --- | --- | --- | --- | --- |
| 3.679 | V1 (Au d 74% and F p 15%) | C1 (Au d 30%, F p 29%, Au p 18% and Au s 14%) | 0.0057, 0.0786, 0.0303 | 0.0055 | 0.0759 | 0.0292 | allowed |
| 3.681 | V1 (Au d 74% and F p 15%) | C2 (Au d 30%, F p 29%, Au p 17% and Au s 14%) | 0.0003, 0.0042, 0.0016 | 0.0003 | 0.0041 | 0.0015 | weak |
| 3.860 | V2 (Au d 73%, F p 15% and Au s 11%) | C1 (Au d 30%, F p 29%, Au p 18% and Au s 14%) | 0.0025, 0.0039, 0.0012 | 0.0025 | 0.0040 | 0.0013 | weak |
| 3.863 | V2 (Au d 73%, F p 15% and Au s 11%) | C2 (Au d 30%, F p 29%, Au p 17% and Au s 14%) | 0.0505, 0.0709, 0.0237 | 0.0512 | 0.0719 | 0.0240 | allowed |
| 4.224 | V3 (Au d 80% and Au s 11%) | C1 (Au d 30%, F p 29%, Au p 18% and Au s 14%) | 1.4626, 0.0010, 0.0019 | 1.6216 | 0.0011 | 0.0021 | allowed |
| 4.227 | V3 (Au d 80% and Au s 11%) | C2 (Au d 30%, F p 29%, Au p 17% and Au s 14%) | 0.0841, 0.0000, 0.0001 | 0.0933 | 0.0000 | 0.0001 | allowed |
| 4.277 | V4 (Au d 78% and Au s 12%) | C1 (Au d 30%, F p 29%, Au p 18% and Au s 14%) | 0.0747, 0.0002, 0.0001 | 0.0838 | 0.0002 | 0.0001 | allowed |
| 4.280 | V4 (Au d 78% and Au s 12%) | C2 (Au d 30%, F p 29%, Au p 17% and Au s 14%) | 1.2880, 0.0031, 0.0028 | 1.4469 | 0.0034 | 0.0031 | allowed |
| 4.511 | V1 (Au d 74% and F p 15%) | C3 (Au s 26%, F p 25%, Au d 18% and Au p 17%) | 0.0001, 0.0000, 0.0000 | 0.0001 | 0.0000 | 0.0000 | forbidden |
| 4.656 | V1 (Au d 74% and F p 15%) | C4 (Au s 28%, F p 25%, Au p 17% and Au d 17%) | 0.5558, 0.0242, 0.0095 | 0.6793 | 0.0296 | 0.0116 | allowed |
| 4.693 | V2 (Au d 73%, F p 15% and Au s 11%) | C3 (Au s 26%, F p 25%, Au d 18% and Au p 17%) | 0.6695, 0.0080, 0.0031 | 0.8247 | 0.0098 | 0.0038 | allowed |
| 4.777 | V5 (Au d 87% and F p 12%) | C1 (Au d 30%, F p 29%, Au p 18% and Au s 14%) | 0.0019, 0.0062, 0.0053 | 0.0024 | 0.0078 | 0.0067 | weak |

The lowest transition, at Γ, goes from Au d 76% and F p 14% to Au d 48% and F p 28%. It is weak, with f = 0.006 along y. The lowest allowed one at the points listed lies 0.063 eV higher, at Γ.

#### The spectrum

These are rows of VASP's imaginary part, every 0.1 eV and then every 0.5, on the 7×2×1 mesh, from just under the gap, before any shift.

```
  frequency dependent IMAGINARY DIELECTRIC FUNCTION (independent particle, no local field effects) density-density
     E(ev)      X         Y         Z
    3.200000    0.000000    0.000013    0.000005
    3.300000    0.000008    0.002262    0.000919
    3.400000    0.000662    0.081551    0.034261
    3.500000    0.008627    0.561020    0.235364
    3.600000    0.022962    0.845397    0.346995
    3.700000    0.042084    0.825240    0.320586
    3.800000    0.112686    0.753697    0.281310
    3.900000    0.100149    0.260233    0.093529
    4.000000    0.037756    0.027139    0.011896
    4.100000    0.764279    0.009447    0.016356
    4.200000    4.253517    0.056164    0.047791
    4.300000    4.364217    0.112285    0.060913
    4.400000    1.198683    0.087277    0.059654
    4.500000    0.816137    0.069349    0.085570
    4.600000    2.322202    0.120908    0.106505
    4.700000    3.001959    0.120778    0.093227
    4.800000    0.984218    0.123959    0.138324
    4.900000    0.439845    0.290637    0.309250
    5.000000    0.319371    0.374043    0.375332
    5.100000    0.476429    0.371505    0.278256
    5.200000    0.487888    0.421958    0.264756
    5.300000    0.456545    0.818327    0.372476
    5.400000    1.357356    1.346996    0.507996
    5.500000    2.129742    1.902827    0.698979
    5.600000    1.073656    2.155432    0.813378
    5.700000    0.632102    1.747745    0.750782
    5.800000    0.569595    1.125037    0.613382
    5.900000    0.571433    0.525125    0.400971
    6.000000    1.336041    0.957418    0.502805
    6.100000    1.440127    1.714186    0.794750
    6.200000    0.372386    1.634678    0.864079
    6.300000    0.159875    1.166364    0.743090
    6.400000    0.238998    0.505912    0.448883
    6.500000    0.388176    0.418207    0.310649
    6.600000    0.375215    0.916701    0.397506
    6.700000    0.244664    1.257661    0.498335
    6.800000    0.314435    0.858780    0.411775
    6.900000    0.462665    0.478904    0.349716
    7.000000    0.430473    0.427037    0.410139
    7.100000    0.510127    0.416373    0.402934
    7.200000    0.561054    0.369561    0.390980
    7.300000    0.432006    0.368550    0.514693
    7.400000    0.319320    0.417614    0.783077
    7.500000    0.256090    0.436951    0.909610
    7.600000    0.250326    0.460768    0.876140
    7.700000    0.307591    0.589326    1.264723
    7.800000    0.357073    0.798163    2.008924
    7.900000    0.314066    1.054669    2.432397
    8.000000    0.310930    0.947345    1.861505
    8.100000    0.454380    1.018907    2.963359
    8.200000    0.497280    0.908653    2.887387
    8.300000    0.407437    0.656814    1.508965
    8.400000    0.486778    0.782849    1.499942
    8.500000    0.497412    0.888057    1.476638
    8.600000    0.464035    0.866446    1.430251
    8.700000    0.478008    0.710130    1.003992
    8.800000    0.472331    0.644017    0.911431
    8.900000    0.434132    0.691613    1.067557
    9.000000    0.477631    0.649652    0.803734
    9.100000    0.563041    0.656105    0.761007
    9.200000    0.618946    0.728725    0.817960
    9.300000    0.632921    0.862894    1.147368
    9.400000    0.657728    0.963364    1.474416
    9.500000    0.736437    0.970660    1.414824
    9.600000    0.880989    0.971168    1.114279
    9.700000    0.982460    1.045009    1.012064
    9.800000    1.081912    1.123733    1.075633
    9.900000    1.206358    1.202921    1.198268
   10.000000    1.357757    1.295701    1.199365
   10.100000    1.578462    1.397082    1.199490
   10.200000    1.808454    1.608562    1.280119
   10.300000    1.929208    1.780857    1.512444
   10.400000    2.035883    1.906308    1.767764
   10.500000    2.109737    2.002204    1.965986
   10.600000    2.124080    2.093531    2.131291
   10.700000    2.059377    2.152327    2.228837
   10.800000    2.127801    2.147543    2.367376
   10.900000    2.313166    2.122636    2.439297
   11.000000    2.439823    2.064924    2.277066
   11.100000    2.612398    2.043178    2.191060
   11.200000    2.677770    2.180807    2.237006
   11.300000    2.669563    2.224011    2.136599
   11.400000    2.686436    2.171280    2.095969
   11.500000    2.719821    2.205803    2.172270
   11.600000    2.707171    2.204129    2.135364
   11.700000    2.659422    2.154612    2.082331
   11.800000    2.703521    2.152451    2.134180
   11.900000    2.673492    2.098468    2.172970
   12.000000    2.500400    2.124505    2.235542
   12.100000    2.323998    2.282697    2.134844
   12.200000    2.261614    2.302327    2.057155
   12.300000    2.280240    2.181586    1.976435
   12.400000    2.351103    2.123295    1.840996
   12.500000    2.294149    2.113513    1.776356
   12.600000    2.145359    2.096855    1.745073
   12.700000    1.977461    2.002856    1.693640
   12.800000    1.801379    1.918464    1.619333
   12.900000    1.686817    1.864492    1.490630
   13.000000    1.603174    1.683605    1.370243
   13.100000    1.519101    1.650032    1.303352
   13.200000    1.504187    1.538688    1.355977
   13.300000    1.474219    1.362116    1.365362
   13.400000    1.362612    1.215555    1.259174
   13.500000    1.230132    1.166350    1.194790
   14.000000    0.909683    1.032837    1.030511
   14.500000    0.944571    0.919043    0.799793
   15.000000    0.851635    0.867844    0.760077
   15.500000    0.809702    0.732292    0.679875
   16.000000    0.937556    0.819082    0.722868
   16.500000    1.218858    0.906240    0.818996
   17.000000    1.233163    1.109789    0.968254
   17.500000    1.542001    1.096099    1.033229
   18.000000    1.096658    1.060057    1.032718
   18.500000    0.934336    1.144712    1.103201
   19.000000    1.081461    1.234491    1.296481
   19.500000    1.294819    1.264634    1.235244
   20.000000    1.501843    1.524916    1.444952
   20.500000    1.223867    1.625010    1.576366
   21.000000    1.298275    1.511926    1.373630
   21.500000    1.298816    1.371759    1.349699
   22.000000    1.249036    1.191163    1.056573
   22.500000    0.993795    1.226283    1.088020
   23.000000    0.937558    1.159530    1.173858
   23.500000    1.055232    0.968032    1.094665
   24.000000    0.837577    0.872230    0.886648
```

Every transition under 30 eV was moved up by the 0.932 eV that brings the gap to HSE06's, with its dipole kept, and ε₁ was found again. That takes the mean static permittivity from 2.42 to 2.31, with principal values from 2.24 to 2.38.

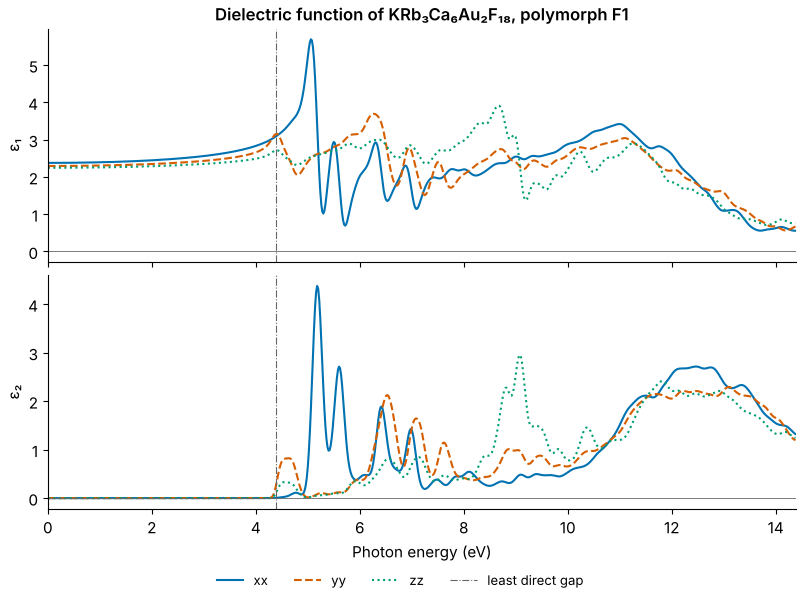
Ordering F1-10 (P1). The real (top) and imaginary (bottom) diagonal parts of the dielectric tensor from independent transitions in r²SCAN+rVV10, moved up by 0.93 eV to HSE06's gap, smoothed by 0.05 eV.

The table gives the tensor that results, in the axes above, each value as a mean over 0.02 eV. The complex index is n + ik = √ε, the absorption coefficient is α = 4πk/λ, and the reflectance face on is |(√ε − 1)/(√ε + 1)|². In the table n, k and α are those of the mean of the tensor's diagonal, and R is the mean over its three principal polarisations.

| Energy (eV) | ε₁ xx | ε₁ yy | ε₁ zz | ε₁ xy | ε₁ xz | ε₁ yz | ε₂ xx | ε₂ yy | ε₂ zz | ε₂ xy | ε₂ xz | ε₂ yz | n | k | α (1/µm) | R (%) |
| --- | --- | --- | --- | --- | --- | --- | --- | --- | --- | --- | --- | --- | --- | --- | --- | --- |
| 0.0 | 2.38 | 2.29 | 2.25 | 0.00 | 0.00 | -0.01 | 0.00 | 0.00 | 0.00 | 0.00 | 0.00 | 0.00 | 1.518 | 0.000 | 0.00 | 4.2 |
| 0.5 | 2.38 | 2.30 | 2.25 | 0.00 | 0.00 | -0.01 | 0.00 | 0.00 | 0.00 | 0.00 | 0.00 | 0.00 | 1.519 | 0.000 | 0.00 | 4.2 |
| 1.0 | 2.39 | 2.31 | 2.26 | -0.01 | 0.00 | -0.01 | 0.00 | 0.00 | 0.00 | 0.00 | 0.00 | 0.00 | 1.522 | 0.000 | 0.00 | 4.3 |
| 1.5 | 2.41 | 2.32 | 2.27 | -0.01 | 0.00 | -0.01 | 0.00 | 0.00 | 0.00 | 0.00 | 0.00 | 0.00 | 1.528 | 0.000 | 0.00 | 4.4 |
| 2.0 | 2.45 | 2.35 | 2.29 | -0.01 | 0.00 | -0.01 | 0.00 | 0.00 | 0.00 | 0.00 | 0.00 | 0.00 | 1.536 | 0.000 | 0.00 | 4.5 |
| 2.5 | 2.49 | 2.38 | 2.31 | -0.01 | 0.00 | -0.01 | 0.00 | 0.00 | 0.00 | 0.00 | 0.00 | 0.00 | 1.548 | 0.000 | 0.00 | 4.6 |
| 3.0 | 2.56 | 2.43 | 2.35 | -0.01 | 0.00 | -0.01 | 0.00 | 0.00 | 0.00 | 0.00 | 0.00 | 0.00 | 1.564 | 0.000 | 0.00 | 4.8 |
| 3.4 | 2.64 | 2.49 | 2.39 | -0.01 | 0.00 | -0.01 | 0.00 | 0.00 | 0.00 | 0.00 | 0.00 | 0.00 | 1.582 | 0.000 | 0.00 | 5.1 |
| 3.5 | 2.66 | 2.51 | 2.40 | -0.01 | 0.00 | -0.02 | 0.00 | 0.00 | 0.00 | 0.00 | 0.00 | 0.00 | 1.588 | 0.000 | 0.00 | 5.2 |
| 3.6 | 2.69 | 2.53 | 2.41 | -0.01 | 0.00 | -0.02 | 0.00 | 0.00 | 0.00 | 0.00 | 0.00 | 0.00 | 1.595 | 0.000 | 0.00 | 5.3 |
| 3.7 | 2.72 | 2.55 | 2.43 | -0.01 | 0.00 | -0.02 | 0.00 | 0.00 | 0.00 | 0.00 | 0.00 | 0.00 | 1.602 | 0.000 | 0.00 | 5.3 |
| 3.8 | 2.75 | 2.58 | 2.44 | -0.01 | 0.00 | -0.02 | 0.00 | 0.00 | 0.00 | 0.00 | 0.00 | 0.00 | 1.610 | 0.000 | 0.00 | 5.5 |
| 3.9 | 2.79 | 2.61 | 2.46 | -0.01 | 0.00 | -0.03 | 0.00 | 0.00 | 0.00 | 0.00 | 0.00 | 0.00 | 1.619 | 0.000 | 0.00 | 5.6 |
| 4.0 | 2.83 | 2.66 | 2.49 | -0.01 | 0.00 | -0.03 | 0.00 | 0.00 | 0.00 | 0.00 | 0.00 | 0.00 | 1.630 | 0.000 | 0.00 | 5.7 |
| 4.1 | 2.88 | 2.71 | 2.52 | -0.01 | 0.00 | -0.05 | 0.00 | 0.00 | 0.00 | 0.00 | 0.00 | 0.00 | 1.644 | 0.000 | 0.00 | 5.9 |
| 4.2 | 2.94 | 2.80 | 2.56 | -0.01 | 0.00 | -0.07 | 0.00 | 0.00 | 0.00 | 0.00 | 0.00 | 0.00 | 1.663 | 0.000 | 0.00 | 6.2 |
| 4.3 | 3.01 | 2.99 | 2.64 | -0.02 | 0.00 | -0.14 | 0.00 | 0.00 | 0.00 | 0.00 | 0.00 | 0.00 | 1.697 | 0.000 | 0.00 | 6.7 |
| 4.4 | 3.10 | 3.23 | 2.75 | -0.02 | 0.00 | -0.22 | 0.00 | 0.36 | 0.15 | 0.00 | 0.00 | -0.23 | 1.740 | 0.050 | 2.21 | 7.4 |
| 4.5 | 3.20 | 2.92 | 2.62 | -0.02 | 0.00 | 0.16 | 0.02 | 0.83 | 0.35 | 0.00 | 0.00 | -0.49 | 1.712 | 0.117 | 5.33 | 7.4 |
| 4.6 | 3.34 | 2.61 | 2.49 | -0.03 | 0.00 | 0.56 | 0.03 | 0.80 | 0.32 | 0.00 | 0.00 | -0.06 | 1.682 | 0.114 | 5.30 | 6.8 |
| 4.7 | 3.51 | 2.28 | 2.38 | -0.02 | 0.00 | 0.23 | 0.09 | 0.84 | 0.32 | -0.01 | 0.00 | 0.40 | 1.655 | 0.126 | 5.98 | 6.6 |
| 4.8 | 3.67 | 1.99 | 2.30 | -0.02 | 0.00 | -0.14 | 0.12 | 0.42 | 0.15 | -0.01 | -0.01 | 0.25 | 1.630 | 0.071 | 3.47 | 5.9 |
| 4.9 | 4.08 | 2.19 | 2.39 | -0.03 | 0.00 | -0.13 | 0.04 | 0.07 | 0.02 | 0.00 | 0.00 | 0.04 | 1.699 | 0.013 | 0.63 | 6.6 |
| 5.0 | 5.22 | 2.41 | 2.50 | -0.04 | -0.01 | -0.07 | 0.34 | 0.01 | 0.01 | 0.00 | -0.01 | 0.00 | 1.837 | 0.032 | 1.63 | 8.4 |
| 5.1 | 6.11 | 2.56 | 2.56 | -0.05 | 0.02 | -0.06 | 3.00 | 0.03 | 0.04 | -0.03 | -0.04 | -0.01 | 1.952 | 0.262 | 13.56 | 10.6 |
| 5.2 | 2.46 | 2.63 | 2.59 | -0.02 | 0.06 | -0.03 | 5.03 | 0.10 | 0.06 | -0.05 | 0.02 | -0.03 | 1.680 | 0.514 | 27.09 | 11.8 |
| 5.3 | 0.59 | 2.64 | 2.62 | -0.01 | 0.01 | -0.01 | 1.99 | 0.11 | 0.06 | -0.02 | 0.03 | -0.01 | 1.419 | 0.254 | 13.62 | 8.5 |
| 5.4 | 2.11 | 2.71 | 2.67 | -0.03 | 0.01 | -0.02 | 0.72 | 0.07 | 0.08 | 0.00 | 0.03 | 0.00 | 1.583 | 0.092 | 5.02 | 5.5 |
| 5.5 | 3.24 | 2.81 | 2.70 | -0.10 | -0.01 | -0.03 | 1.59 | 0.10 | 0.10 | -0.03 | 0.01 | -0.01 | 1.716 | 0.174 | 9.71 | 7.7 |
| 5.6 | 2.03 | 2.85 | 2.73 | -0.04 | 0.01 | -0.02 | 3.13 | 0.13 | 0.10 | -0.14 | 0.01 | -0.02 | 1.630 | 0.343 | 19.48 | 9.7 |
| 5.7 | 0.40 | 2.97 | 2.83 | 0.04 | 0.00 | -0.02 | 1.69 | 0.11 | 0.11 | -0.08 | 0.03 | 0.00 | 1.454 | 0.219 | 12.63 | 9.2 |
| 5.8 | 1.11 | 3.13 | 2.91 | 0.01 | -0.02 | -0.04 | 0.53 | 0.23 | 0.25 | -0.07 | 0.01 | -0.03 | 1.549 | 0.109 | 6.38 | 5.4 |
| 5.9 | 1.66 | 3.14 | 2.82 | 0.04 | -0.01 | 0.01 | 0.35 | 0.37 | 0.37 | -0.09 | 0.00 | -0.01 | 1.598 | 0.113 | 6.79 | 5.5 |
| 6.0 | 2.06 | 3.15 | 2.74 | 0.07 | 0.01 | -0.07 | 0.43 | 0.39 | 0.31 | -0.06 | 0.01 | 0.07 | 1.633 | 0.115 | 6.99 | 6.0 |
| 6.1 | 2.19 | 3.35 | 2.84 | 0.08 | -0.01 | -0.19 | 0.49 | 0.36 | 0.24 | 0.00 | 0.02 | -0.03 | 1.675 | 0.109 | 6.73 | 6.5 |
| 6.2 | 2.47 | 3.68 | 2.96 | 0.03 | -0.01 | -0.16 | 0.44 | 0.67 | 0.34 | 0.02 | 0.01 | -0.21 | 1.748 | 0.138 | 8.65 | 7.6 |
| 6.3 | 3.11 | 3.70 | 2.99 | 0.01 | -0.01 | 0.02 | 0.94 | 1.16 | 0.46 | 0.00 | 0.00 | -0.28 | 1.822 | 0.233 | 14.90 | 9.2 |
| 6.4 | 2.34 | 3.56 | 3.01 | 0.01 | 0.00 | 0.11 | 2.17 | 1.66 | 0.61 | -0.01 | 0.02 | -0.22 | 1.774 | 0.417 | 27.06 | 10.4 |
| 6.5 | 1.22 | 2.95 | 2.87 | 0.01 | -0.03 | 0.31 | 1.39 | 2.20 | 0.82 | -0.02 | 0.01 | -0.24 | 1.599 | 0.458 | 30.19 | 9.1 |
| 6.6 | 1.51 | 2.08 | 2.64 | 0.02 | 0.00 | 0.45 | 0.68 | 2.01 | 0.81 | -0.01 | -0.03 | 0.22 | 1.493 | 0.390 | 26.08 | 6.4 |
| 6.7 | 1.79 | 1.68 | 2.49 | -0.03 | 0.02 | -0.07 | 0.60 | 1.34 | 0.67 | -0.01 | 0.03 | 0.39 | 1.442 | 0.302 | 20.50 | 5.3 |
| 6.8 | 2.09 | 1.99 | 2.54 | -0.03 | -0.02 | -0.25 | 0.52 | 0.61 | 0.44 | -0.06 | 0.01 | 0.09 | 1.497 | 0.176 | 12.11 | 4.5 |
| 6.9 | 2.45 | 2.78 | 2.81 | -0.01 | 0.00 | -0.31 | 1.03 | 0.71 | 0.43 | -0.10 | 0.01 | -0.16 | 1.652 | 0.220 | 15.38 | 6.8 |
| 7.0 | 1.56 | 2.74 | 2.86 | 0.08 | -0.02 | 0.09 | 1.64 | 1.55 | 0.72 | -0.14 | 0.03 | -0.58 | 1.597 | 0.408 | 28.93 | 8.6 |
| 7.1 | 1.01 | 2.11 | 2.68 | 0.15 | -0.04 | 0.67 | 0.62 | 1.67 | 0.85 | -0.04 | -0.01 | -0.01 | 1.438 | 0.364 | 26.21 | 6.0 |
| 7.2 | 1.53 | 1.52 | 2.40 | 0.12 | 0.01 | 0.11 | 0.17 | 1.42 | 0.83 | 0.02 | -0.02 | 0.47 | 1.379 | 0.292 | 21.32 | 4.5 |
| 7.3 | 1.87 | 1.54 | 2.33 | 0.08 | 0.01 | -0.13 | 0.20 | 0.64 | 0.51 | 0.05 | 0.03 | 0.16 | 1.393 | 0.161 | 11.94 | 3.4 |
| 7.4 | 2.01 | 2.06 | 2.49 | 0.05 | -0.04 | -0.16 | 0.34 | 0.41 | 0.35 | 0.03 | 0.03 | 0.08 | 1.484 | 0.123 | 9.23 | 4.1 |
| 7.5 | 1.96 | 2.50 | 2.71 | 0.06 | -0.05 | -0.17 | 0.41 | 0.73 | 0.35 | 0.04 | -0.03 | -0.18 | 1.554 | 0.160 | 12.18 | 5.1 |
| 7.6 | 1.97 | 2.17 | 2.73 | 0.02 | 0.01 | 0.23 | 0.28 | 1.24 | 0.49 | 0.06 | -0.03 | -0.22 | 1.529 | 0.219 | 16.84 | 5.5 |
| 7.7 | 2.17 | 1.70 | 2.68 | -0.01 | 0.00 | 0.20 | 0.27 | 0.99 | 0.44 | 0.02 | 0.02 | 0.20 | 1.490 | 0.190 | 14.80 | 4.8 |
| 7.8 | 2.23 | 1.73 | 2.78 | 0.00 | -0.03 | -0.08 | 0.44 | 0.56 | 0.36 | -0.02 | 0.00 | 0.13 | 1.506 | 0.150 | 11.87 | 4.5 |
| 7.9 | 2.15 | 1.96 | 2.91 | 0.07 | -0.02 | -0.04 | 0.44 | 0.43 | 0.39 | -0.01 | -0.04 | 0.00 | 1.536 | 0.137 | 11.00 | 4.8 |
| 8.0 | 2.23 | 2.07 | 2.96 | 0.06 | 0.04 | 0.00 | 0.46 | 0.42 | 0.41 | 0.06 | -0.02 | 0.02 | 1.561 | 0.138 | 11.22 | 5.1 |
| 8.1 | 2.14 | 2.16 | 3.10 | 0.00 | 0.00 | 0.00 | 0.57 | 0.38 | 0.38 | 0.04 | 0.05 | 0.00 | 1.576 | 0.141 | 11.61 | 5.3 |
| 8.2 | 2.03 | 2.28 | 3.31 | 0.01 | -0.04 | 0.03 | 0.48 | 0.36 | 0.46 | -0.01 | 0.00 | 0.01 | 1.599 | 0.135 | 11.23 | 5.6 |
| 8.3 | 2.05 | 2.38 | 3.48 | 0.05 | -0.01 | 0.04 | 0.35 | 0.41 | 0.70 | 0.01 | -0.02 | 0.03 | 1.631 | 0.148 | 12.47 | 6.0 |
| 8.4 | 2.13 | 2.44 | 3.41 | 0.04 | 0.00 | 0.02 | 0.28 | 0.44 | 0.92 | 0.04 | -0.01 | 0.07 | 1.639 | 0.166 | 14.12 | 6.2 |
| 8.5 | 2.24 | 2.54 | 3.48 | 0.03 | 0.00 | -0.02 | 0.24 | 0.44 | 0.83 | 0.04 | 0.00 | 0.05 | 1.667 | 0.151 | 13.01 | 6.5 |
| 8.6 | 2.35 | 2.68 | 3.85 | 0.01 | 0.00 | -0.01 | 0.28 | 0.54 | 1.12 | 0.04 | 0.02 | 0.04 | 1.730 | 0.187 | 16.32 | 7.5 |
| 8.7 | 2.37 | 2.76 | 3.98 | 0.03 | -0.04 | -0.01 | 0.35 | 0.71 | 1.72 | 0.01 | 0.02 | 0.09 | 1.763 | 0.263 | 23.22 | 8.4 |
| 8.8 | 2.36 | 2.69 | 3.36 | 0.06 | -0.05 | -0.13 | 0.33 | 0.99 | 2.45 | 0.05 | -0.03 | 0.06 | 1.715 | 0.366 | 32.66 | 8.8 |
| 8.9 | 2.46 | 2.44 | 2.88 | 0.04 | 0.00 | -0.04 | 0.30 | 1.01 | 1.97 | 0.06 | -0.03 | -0.04 | 1.645 | 0.332 | 29.91 | 7.7 |
| 9.0 | 2.57 | 2.42 | 3.32 | 0.04 | -0.04 | -0.09 | 0.41 | 0.98 | 2.52 | 0.11 | 0.01 | 0.07 | 1.708 | 0.381 | 34.78 | 8.8 |
| 9.1 | 2.49 | 2.22 | 1.94 | -0.06 | -0.05 | -0.16 | 0.51 | 0.99 | 3.19 | 0.13 | -0.08 | -0.12 | 1.570 | 0.497 | 45.88 | 9.4 |
| 9.2 | 2.47 | 2.22 | 1.18 | -0.09 | 0.02 | -0.02 | 0.42 | 0.70 | 1.85 | 0.04 | -0.08 | -0.15 | 1.440 | 0.344 | 32.05 | 6.8 |
| 9.3 | 2.58 | 2.45 | 1.83 | -0.04 | 0.06 | 0.11 | 0.45 | 0.72 | 1.42 | 0.02 | -0.05 | -0.13 | 1.538 | 0.281 | 26.46 | 6.3 |
| 9.4 | 2.55 | 2.43 | 1.83 | -0.06 | 0.04 | 0.10 | 0.51 | 0.87 | 1.51 | 0.03 | 0.04 | 0.08 | 1.539 | 0.313 | 29.85 | 6.5 |
| 9.5 | 2.56 | 2.33 | 1.78 | -0.05 | -0.03 | -0.07 | 0.47 | 0.89 | 1.46 | 0.00 | 0.00 | 0.04 | 1.522 | 0.308 | 29.64 | 6.3 |
| 9.6 | 2.61 | 2.25 | 1.59 | -0.03 | 0.00 | -0.04 | 0.47 | 0.77 | 1.17 | 0.01 | -0.03 | -0.09 | 1.491 | 0.270 | 26.32 | 5.5 |
| 9.7 | 2.64 | 2.36 | 1.93 | -0.04 | 0.01 | 0.05 | 0.48 | 0.64 | 0.85 | 0.00 | -0.02 | -0.05 | 1.534 | 0.214 | 20.99 | 5.3 |
| 9.8 | 2.69 | 2.47 | 2.08 | -0.03 | 0.01 | 0.02 | 0.44 | 0.68 | 1.06 | 0.00 | -0.02 | -0.02 | 1.570 | 0.232 | 23.09 | 5.9 |
| 9.9 | 2.80 | 2.48 | 1.97 | -0.03 | 0.03 | 0.03 | 0.46 | 0.67 | 0.90 | 0.00 | -0.03 | -0.05 | 1.570 | 0.216 | 21.65 | 5.8 |
| 10.0 | 2.88 | 2.59 | 2.21 | -0.04 | 0.04 | 0.07 | 0.53 | 0.64 | 0.77 | -0.01 | 0.00 | -0.01 | 1.613 | 0.201 | 20.34 | 6.1 |
| 10.1 | 2.92 | 2.71 | 2.43 | -0.03 | 0.02 | 0.05 | 0.60 | 0.70 | 0.79 | -0.02 | 0.01 | 0.02 | 1.653 | 0.211 | 21.56 | 6.7 |
| 10.2 | 2.95 | 2.80 | 2.71 | -0.01 | 0.02 | 0.03 | 0.63 | 0.82 | 0.99 | -0.02 | 0.02 | 0.06 | 1.695 | 0.239 | 24.71 | 7.4 |
| 10.3 | 3.02 | 2.79 | 2.63 | -0.02 | -0.01 | -0.04 | 0.65 | 0.94 | 1.41 | 0.01 | 0.01 | 0.01 | 1.703 | 0.293 | 30.61 | 8.0 |
| 10.4 | 3.13 | 2.75 | 2.27 | -0.04 | 0.01 | 0.04 | 0.71 | 0.98 | 1.49 | -0.01 | 0.00 | -0.03 | 1.678 | 0.316 | 33.29 | 8.0 |
| 10.5 | 3.22 | 2.77 | 2.09 | -0.04 | 0.00 | 0.04 | 0.83 | 0.96 | 1.21 | -0.02 | 0.02 | 0.03 | 1.668 | 0.300 | 31.93 | 7.6 |
| 10.6 | 3.24 | 2.85 | 2.27 | -0.04 | 0.00 | 0.00 | 0.96 | 1.01 | 1.02 | -0.04 | 0.01 | 0.04 | 1.695 | 0.294 | 31.57 | 7.8 |
| 10.7 | 3.29 | 2.89 | 2.46 | -0.01 | 0.00 | -0.02 | 1.04 | 1.10 | 1.04 | -0.05 | 0.01 | 0.02 | 1.724 | 0.307 | 33.32 | 8.3 |
| 10.8 | 3.34 | 2.93 | 2.53 | -0.01 | -0.01 | 0.00 | 1.17 | 1.17 | 1.17 | -0.05 | 0.00 | 0.00 | 1.746 | 0.336 | 36.76 | 8.8 |
| 10.9 | 3.39 | 2.95 | 2.52 | 0.01 | 0.00 | 0.02 | 1.30 | 1.28 | 1.20 | -0.07 | -0.01 | 0.02 | 1.756 | 0.359 | 39.68 | 9.1 |
| 11.0 | 3.43 | 3.00 | 2.59 | 0.04 | 0.00 | -0.01 | 1.50 | 1.35 | 1.19 | -0.06 | 0.00 | 0.04 | 1.776 | 0.380 | 42.31 | 9.5 |
| 11.1 | 3.37 | 3.06 | 2.74 | 0.07 | 0.00 | -0.04 | 1.75 | 1.54 | 1.24 | -0.03 | 0.00 | 0.02 | 1.798 | 0.419 | 47.19 | 10.1 |
| 11.2 | 3.22 | 2.99 | 2.90 | 0.07 | 0.00 | -0.03 | 1.89 | 1.73 | 1.43 | 0.02 | -0.01 | -0.04 | 1.804 | 0.467 | 53.02 | 10.7 |
| 11.3 | 3.12 | 2.89 | 2.90 | 0.03 | 0.01 | 0.03 | 2.00 | 1.87 | 1.70 | 0.03 | 0.00 | -0.04 | 1.799 | 0.516 | 59.12 | 11.2 |
| 11.4 | 2.97 | 2.77 | 2.82 | 0.03 | 0.00 | 0.03 | 2.10 | 1.98 | 1.90 | 0.01 | 0.01 | 0.02 | 1.780 | 0.560 | 64.70 | 11.5 |
| 11.5 | 2.84 | 2.66 | 2.70 | 0.02 | 0.00 | 0.00 | 2.12 | 2.06 | 2.08 | 0.04 | 0.00 | 0.02 | 1.757 | 0.594 | 69.23 | 11.6 |
| 11.6 | 2.75 | 2.52 | 2.55 | -0.01 | 0.01 | -0.02 | 2.08 | 2.14 | 2.20 | 0.02 | 0.01 | 0.01 | 1.728 | 0.619 | 72.81 | 11.7 |
| 11.7 | 2.81 | 2.37 | 2.42 | 0.01 | 0.00 | -0.01 | 2.08 | 2.15 | 2.32 | -0.02 | 0.01 | -0.02 | 1.715 | 0.636 | 75.45 | 11.8 |
| 11.8 | 2.82 | 2.25 | 2.18 | 0.05 | -0.01 | 0.02 | 2.26 | 2.14 | 2.44 | -0.02 | 0.01 | -0.01 | 1.695 | 0.673 | 80.46 | 12.2 |
| 11.9 | 2.73 | 2.17 | 1.90 | 0.07 | -0.01 | 0.01 | 2.40 | 2.09 | 2.34 | 0.03 | -0.01 | 0.00 | 1.654 | 0.688 | 82.95 | 12.1 |
| 12.0 | 2.63 | 2.17 | 1.86 | 0.05 | 0.00 | 0.02 | 2.56 | 2.03 | 2.19 | 0.06 | 0.00 | 0.01 | 1.641 | 0.689 | 83.84 | 11.9 |
| 12.1 | 2.41 | 2.20 | 1.83 | 0.01 | 0.00 | 0.00 | 2.67 | 2.13 | 2.23 | 0.08 | 0.00 | 0.04 | 1.631 | 0.718 | 88.03 | 12.3 |
| 12.2 | 2.23 | 2.05 | 1.68 | -0.01 | -0.01 | -0.02 | 2.67 | 2.23 | 2.19 | 0.04 | 0.00 | 0.02 | 1.592 | 0.742 | 91.79 | 12.4 |
| 12.3 | 2.10 | 1.93 | 1.69 | 0.04 | -0.01 | -0.01 | 2.68 | 2.18 | 2.09 | 0.04 | 0.00 | 0.01 | 1.566 | 0.739 | 92.16 | 12.1 |
| 12.4 | 1.97 | 1.90 | 1.68 | 0.03 | -0.01 | -0.02 | 2.71 | 2.19 | 2.15 | 0.12 | 0.00 | 0.02 | 1.555 | 0.755 | 94.94 | 12.4 |
| 12.5 | 1.80 | 1.78 | 1.55 | -0.04 | -0.01 | -0.04 | 2.72 | 2.22 | 2.16 | 0.13 | 0.00 | 0.00 | 1.522 | 0.777 | 98.50 | 12.6 |
| 12.6 | 1.67 | 1.70 | 1.51 | -0.09 | -0.02 | -0.03 | 2.66 | 2.16 | 2.09 | 0.11 | -0.02 | -0.04 | 1.491 | 0.773 | 98.72 | 12.3 |
| 12.7 | 1.58 | 1.66 | 1.51 | -0.14 | 0.00 | 0.01 | 2.69 | 2.15 | 2.11 | 0.07 | -0.03 | -0.05 | 1.481 | 0.783 | 100.79 | 12.5 |
| 12.8 | 1.36 | 1.59 | 1.43 | -0.16 | 0.00 | 0.04 | 2.70 | 2.12 | 2.16 | 0.00 | -0.02 | -0.01 | 1.451 | 0.801 | 103.95 | 12.7 |
| 12.9 | 1.15 | 1.62 | 1.32 | -0.11 | 0.02 | 0.02 | 2.57 | 2.10 | 2.22 | -0.05 | -0.03 | 0.00 | 1.421 | 0.809 | 105.73 | 12.8 |
| 13.0 | 1.08 | 1.61 | 1.12 | -0.07 | 0.03 | 0.01 | 2.37 | 2.23 | 2.17 | -0.06 | 0.01 | 0.00 | 1.389 | 0.812 | 107.03 | 12.9 |
| 13.1 | 1.11 | 1.40 | 1.05 | -0.05 | 0.00 | 0.01 | 2.27 | 2.32 | 2.07 | -0.05 | 0.00 | 0.00 | 1.361 | 0.816 | 108.35 | 12.8 |
| 13.2 | 1.12 | 1.23 | 0.95 | -0.04 | 0.01 | 0.02 | 2.26 | 2.22 | 2.01 | -0.06 | 0.00 | 0.00 | 1.328 | 0.816 | 109.12 | 12.7 |
| 13.3 | 1.05 | 1.17 | 0.87 | -0.01 | 0.00 | 0.01 | 2.34 | 2.14 | 1.88 | -0.04 | 0.01 | 0.02 | 1.301 | 0.814 | 109.76 | 12.7 |
| 13.4 | 0.85 | 1.12 | 0.88 | -0.04 | -0.01 | -0.02 | 2.33 | 2.11 | 1.79 | -0.03 | 0.00 | 0.02 | 1.272 | 0.815 | 110.75 | 12.7 |
| 13.5 | 0.68 | 1.02 | 0.87 | -0.04 | 0.00 | -0.02 | 2.20 | 2.11 | 1.76 | -0.06 | -0.02 | -0.02 | 1.236 | 0.818 | 111.90 | 12.8 |
| 13.6 | 0.59 | 0.90 | 0.82 | -0.01 | 0.02 | 0.01 | 2.03 | 2.04 | 1.71 | -0.07 | -0.01 | -0.01 | 1.192 | 0.808 | 111.36 | 12.7 |
| 13.7 | 0.55 | 0.83 | 0.76 | 0.01 | 0.01 | 0.00 | 1.86 | 1.94 | 1.65 | -0.05 | 0.01 | 0.00 | 1.153 | 0.787 | 109.24 | 12.3 |
| 13.8 | 0.58 | 0.75 | 0.70 | 0.02 | 0.00 | 0.00 | 1.71 | 1.89 | 1.53 | -0.04 | 0.00 | 0.00 | 1.123 | 0.763 | 106.69 | 11.7 |
| 13.9 | 0.60 | 0.65 | 0.72 | 0.03 | 0.00 | -0.01 | 1.63 | 1.73 | 1.40 | -0.02 | 0.00 | 0.01 | 1.091 | 0.729 | 102.74 | 11.0 |
| 14.0 | 0.62 | 0.69 | 0.79 | 0.01 | -0.01 | -0.01 | 1.54 | 1.65 | 1.32 | 0.00 | 0.00 | -0.02 | 1.086 | 0.692 | 98.13 | 10.1 |
| 14.1 | 0.67 | 0.60 | 0.88 | -0.02 | 0.00 | 0.02 | 1.50 | 1.59 | 1.33 | -0.02 | -0.01 | -0.01 | 1.084 | 0.680 | 97.13 | 9.8 |
| 14.2 | 0.63 | 0.55 | 0.82 | 0.01 | 0.01 | 0.01 | 1.50 | 1.42 | 1.39 | -0.04 | -0.01 | 0.01 | 1.060 | 0.676 | 97.36 | 9.9 |
| 14.3 | 0.56 | 0.61 | 0.75 | 0.01 | 0.01 | 0.00 | 1.40 | 1.25 | 1.29 | -0.01 | 0.00 | -0.01 | 1.025 | 0.641 | 92.86 | 9.2 |
| 14.5 | 0.60 | 0.77 | 0.78 | -0.01 | 0.01 | 0.02 | 1.17 | 1.16 | 1.15 | -0.02 | -0.01 | 0.01 | 1.019 | 0.568 | 83.45 | 7.4 |
| 15.0 | 0.94 | 0.89 | 0.85 | 0.01 | -0.01 | 0.00 | 0.91 | 1.01 | 1.01 | -0.02 | 0.00 | 0.02 | 1.052 | 0.465 | 70.71 | 5.0 |
| 15.5 | 1.02 | 1.03 | 1.00 | 0.01 | 0.00 | -0.01 | 0.92 | 0.92 | 0.79 | 0.00 | 0.01 | 0.00 | 1.085 | 0.403 | 63.35 | 3.8 |
| 16.0 | 1.13 | 1.07 | 1.13 | 0.01 | 0.00 | -0.03 | 0.84 | 0.85 | 0.76 | -0.01 | -0.01 | -0.01 | 1.116 | 0.366 | 59.28 | 3.2 |
| 16.5 | 1.35 | 1.23 | 1.21 | 0.02 | 0.00 | -0.01 | 0.78 | 0.73 | 0.65 | 0.00 | 0.00 | 0.00 | 1.165 | 0.308 | 51.58 | 2.6 |
| 17.0 | 1.52 | 1.44 | 1.42 | 0.02 | -0.01 | 0.00 | 1.00 | 0.83 | 0.75 | 0.00 | 0.00 | -0.02 | 1.256 | 0.341 | 58.83 | 3.5 |
| 17.5 | 1.62 | 1.44 | 1.54 | 0.00 | 0.02 | 0.00 | 1.38 | 0.90 | 0.86 | 0.02 | 0.01 | 0.00 | 1.302 | 0.402 | 71.26 | 4.7 |
| 18.0 | 1.43 | 1.39 | 1.46 | 0.03 | -0.02 | -0.03 | 1.26 | 1.10 | 0.97 | -0.01 | 0.01 | 0.00 | 1.272 | 0.436 | 79.61 | 5.0 |
| 18.5 | 0.85 | 1.28 | 1.39 | 0.00 | 0.00 | -0.03 | 1.37 | 1.07 | 1.01 | 0.00 | -0.01 | -0.01 | 1.188 | 0.485 | 90.85 | 5.7 |
| 19.0 | 0.92 | 1.35 | 1.43 | 0.02 | 0.01 | 0.04 | 1.07 | 1.05 | 1.05 | 0.01 | 0.02 | -0.05 | 1.195 | 0.442 | 85.10 | 4.9 |
| 19.5 | 1.15 | 1.44 | 1.44 | -0.01 | -0.01 | 0.03 | 0.93 | 1.16 | 1.10 | 0.04 | -0.01 | -0.07 | 1.237 | 0.430 | 84.92 | 4.7 |
| 20.0 | 1.26 | 1.34 | 1.30 | -0.02 | -0.01 | 0.03 | 1.11 | 1.23 | 1.28 | -0.04 | 0.00 | 0.03 | 1.240 | 0.486 | 98.52 | 5.6 |
| 20.5 | 1.25 | 1.39 | 1.37 | -0.02 | 0.02 | 0.02 | 1.33 | 1.30 | 1.28 | 0.00 | 0.01 | 0.03 | 1.265 | 0.515 | 107.00 | 6.2 |
| 21.0 | 0.91 | 1.18 | 1.24 | 0.00 | 0.01 | 0.05 | 1.45 | 1.52 | 1.45 | -0.02 | 0.01 | 0.02 | 1.214 | 0.607 | 129.25 | 8.0 |
| 21.5 | 0.85 | 0.91 | 1.05 | 0.04 | -0.03 | -0.04 | 1.19 | 1.62 | 1.62 | 0.00 | 0.04 | -0.01 | 1.160 | 0.636 | 138.52 | 8.5 |
| 22.0 | 0.91 | 0.78 | 0.79 | 0.00 | 0.00 | 0.02 | 1.34 | 1.50 | 1.39 | 0.01 | 0.02 | 0.05 | 1.110 | 0.635 | 141.53 | 8.6 |
| 22.5 | 0.65 | 0.55 | 0.58 | 0.01 | 0.00 | -0.04 | 1.27 | 1.30 | 1.30 | 0.01 | -0.01 | 0.05 | 1.003 | 0.644 | 146.77 | 9.4 |
| 23.0 | 0.45 | 0.65 | 0.75 | 0.00 | 0.00 | -0.03 | 1.18 | 1.20 | 1.07 | -0.02 | 0.01 | -0.04 | 0.980 | 0.586 | 136.62 | 8.2 |
| 23.5 | 0.55 | 0.62 | 0.72 | 0.02 | -0.02 | 0.03 | 0.96 | 1.19 | 1.06 | -0.02 | 0.01 | 0.00 | 0.966 | 0.553 | 131.74 | 7.4 |
| 24.0 | 0.62 | 0.56 | 0.67 | 0.01 | -0.01 | -0.01 | 0.93 | 1.16 | 1.16 | 0.03 | -0.01 | -0.01 | 0.965 | 0.561 | 136.51 | 7.6 |
| 24.5 | 0.56 | 0.57 | 0.60 | -0.01 | 0.00 | -0.03 | 1.06 | 1.02 | 1.11 | 0.02 | -0.02 | -0.01 | 0.945 | 0.562 | 139.63 | 7.8 |

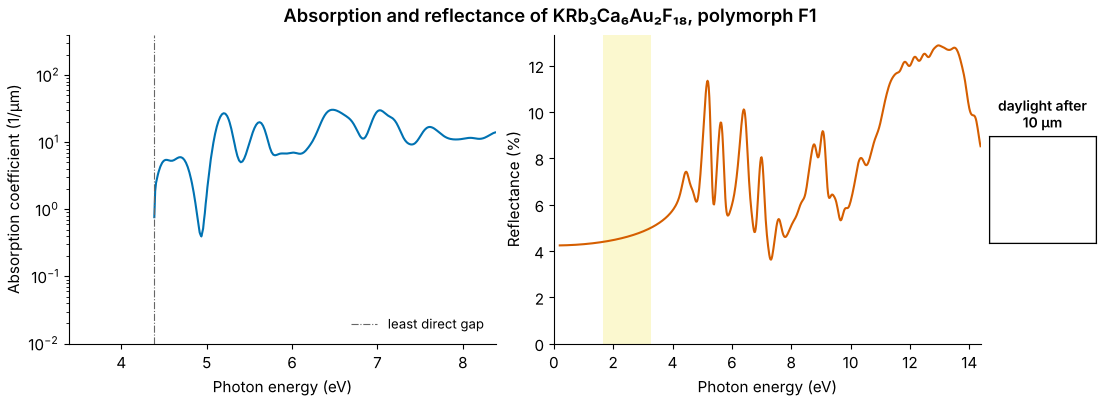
Ordering F1-10 (P1). The absorption coefficient of the mean permittivity (left), and the reflectance face on as a mean over polarisations, smoothed by 0.05 eV (middle), moved up by 0.93 eV to HSE06's gap. Yellow marks the visible range. The square is the colour of daylight after 10 µm of the crystal, with no loss to reflection.

Daylight that has passed 10 µm of the crystal has the CIELAB coordinates L* 100, a* 0, b* 0, which is colourless. With no shift it has L* 100, a* 0, b* 0, which is colourless. Daylight and the eye are the CIE's standards, D65 and the observer of 1931. Excitons, which are left out, absorb below the gap, and so could colour it.

These are the most prominent peaks of the mean ε₂ between bands below 14 eV, after smoothing by 0.1 eV. The shares are those of the transitions within 0.25 eV of each, by the shells on which they start and end.

| Energy (eV) | ε₂ | Largest shares |
| --- | --- | --- |
| 5.20 | 1.14 | Au d → Au d 27%, Au d → F p 23% and Au d → Au s 11% |
| 5.60 | 0.78 | Au d → F p 20%, Au d → Au d 19% and Au d → Au s 16% |
| 6.48 | 1.33 | Au d → F p 16%, Au d → Au p 15% and Au d → Au d 12% |
| 7.04 | 1.05 | Au d → Au p 18%, Au d → F p 13% and Au d → Au s 10% |
| 9.06 | 1.32 | F p → Au d 24%, F p → F p 20% and F p → Au s 10% |
| 12.44 | 2.35 | F p → Ca d 59% |

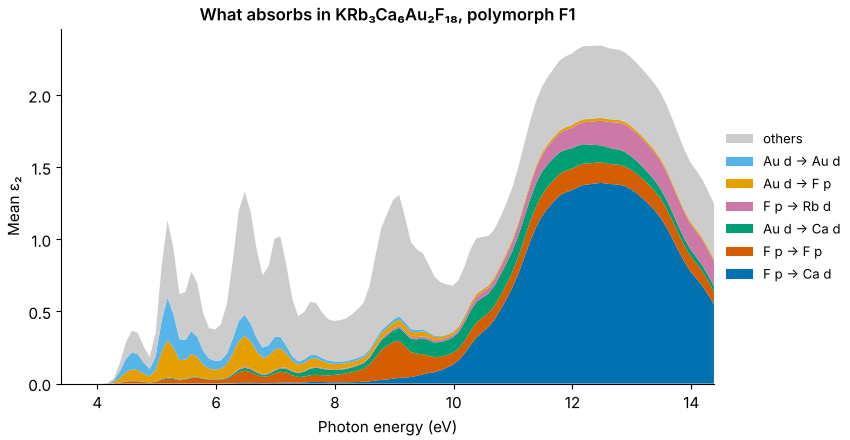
Ordering F1-10 (P1). The mean ε₂, moved up by 0.93 eV to HSE06's gap, smoothed by 0.1 eV and split by the shells on which its transitions start and end. The shares are those at the coarser mesh's points, by the states' weights in the atoms' spheres.

#### Energy loss and films

A fast electron loses energy in proportion to −Im(1/ε), which peaks at a plasmon, where ε₁ passes through zero. A peak at which ε₁ stays far from zero comes from transitions between bands, and the main plasmon can lie above the range shown. Local fields, which are left out, move such peaks, and transitions above 30 eV count here only by their static part. The curve is highest near the end of its range, and isn't reliable there, since local fields can damp such a rise strongly and the calculated bands are running out.

A free-standing film of thickness d passes the share |(1 − r²) e^(iδ) / (1 − r² e^(2iδ))|² of the light, with r = (√ε − 1)/(√ε + 1) and δ = 2π √ε d/λ. The table gives it in %, for the mean permittivity.

| Wavelength (nm) | 50 nm | 200 nm | 1000 nm |
| --- | --- | --- | --- |
| 193 | 21.4 | 0.3 | 0.0 |
| 248 | 76.4 | 68.8 | 17.0 |
| 355 | 81.8 | 92.0 | 99.3 |
| 405 | 84.1 | 82.6 | 89.5 |
| 486 | 87.4 | 89.4 | 85.2 |
| 589 | 90.5 | 99.6 | 92.4 |
| 656 | 92.0 | 99.2 | 87.7 |
| 1064 | 96.6 | 84.9 | 96.9 |
| 1550 | 98.3 | 85.8 | 99.7 |
| 2500 | 99.3 | 91.9 | 93.2 |

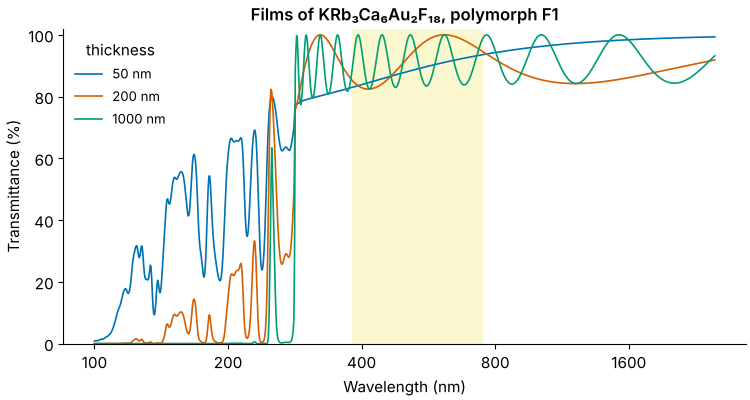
Ordering F1-10 (P1). The transmittance of free-standing films of fine grains, with their interference fringes, moved up by 0.93 eV to HSE06's gap. Yellow marks the visible range.

#### Refractive index

Under the gap the principal indices are the roots of the tensor's eigenvalues, and the birefringence is the greatest less the least. The lattice's part, which lowers the index in the infrared, is left out.

| Wavelength (nm) | Least | Middle | Greatest | Mean | Birefringence |
| --- | --- | --- | --- | --- | --- |
| 355 | 1.548 | 1.583 | 1.631 | 1.587 | 0.083 |
| 405 | 1.534 | 1.562 | 1.603 | 1.566 | 0.069 |
| 486 | 1.521 | 1.544 | 1.581 | 1.549 | 0.059 |
| 589 | 1.513 | 1.534 | 1.567 | 1.538 | 0.053 |
| 656 | 1.510 | 1.530 | 1.561 | 1.534 | 0.051 |
| 1064 | 1.503 | 1.520 | 1.549 | 1.524 | 0.046 |
| 1550 | 1.500 | 1.517 | 1.545 | 1.521 | 0.045 |
| 2500 | 1.499 | 1.515 | 1.543 | 1.519 | 0.044 |
| 5000 | 1.498 | 1.515 | 1.542 | 1.518 | 0.044 |

The Abbe number is (n₅₈₉ − 1)/(n₄₈₆ − n₆₅₆) = 0.5380/0.01502 = 36. Infrared phonons and excitons, which are missing, would both lower it.

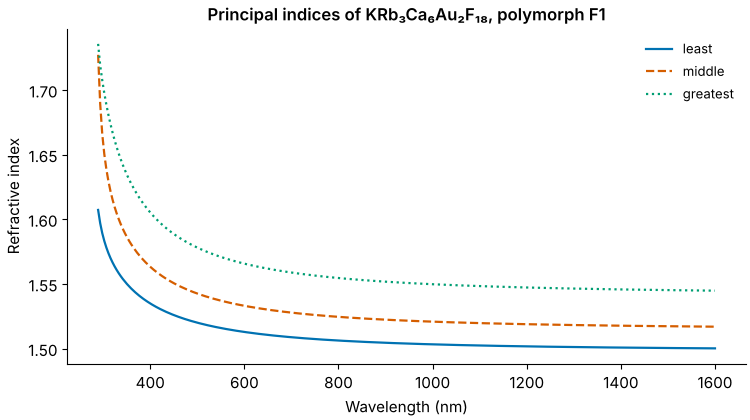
Ordering F1-10 (P1). The three principal refractive indices where the crystal doesn't absorb by direct transitions, moved up by 0.93 eV to HSE06's gap. The lattice's part is left out.

Up to 3.29 eV the mean permittivity fits Sellmeier's form n² = 1.8218 + 0.4834 λ²/(λ² − 0.03859), with λ in µm, and misses by 1.7e-04 as a root mean square. From it come the group index, n − λ dn/dλ, and the dispersion of the group velocity, λ³/(2πc²) d²n/dλ². The lattice's part, which turns the dispersion negative in the infrared, is left out.

| Wavelength (nm) | Index | Group index | Dispersion (fs²/mm) |
| --- | --- | --- | --- |
| 405 | 1.567 | 1.691 | 370 |
| 486 | 1.549 | 1.622 | 234 |
| 589 | 1.538 | 1.582 | 160 |
| 656 | 1.534 | 1.568 | 134 |
| 1064 | 1.524 | 1.535 | 68 |
| 1550 | 1.521 | 1.526 | 44 |
| 2500 | 1.519 | 1.521 | 27 |

#### Excitons

The gap is indirect, so this is the exciton between the two band edges, and not the one that light makes directly. The band structure's run gave the edges' curvatures along x, y and z, as inverse masses in units of the free electron's: 0.814, 0.005, 0.000 for holes and 0.399, 0.094, 0.094 for electrons. Their means are 0.273 and 0.196, so the reduced mass is μ = 1/(0.273 + 0.196) = 2.134. With the electronic permittivity ε = 2.31, the hydrogen model binds an exciton by 13.606 eV × μ/ε² = 5464 meV, at a radius of 0.529 Å × ε/μ = 0.6 Å. That radius is under 8 Å, the least at which the model is trusted here, so the number only says that the exciton is tightly bound.

#### Error bars

Each value was found again from the coarser mesh's spectrum, and with the gap raised by its own error bar. Its error bar is the root of the sum of the two changes' squares. That covers the sampling of the Brillouin zone alone, and not along a₃, where both meshes have the same count. The last column has each value with r²SCAN+rVV10's own gap, and so shows how much it hangs on the functional. Neither covers excitons, local fields or the lattice's motion.

|  | Finer mesh | Coarser mesh | Gap raised by its error bar | ± | With no shift |
| --- | --- | --- | --- | --- | --- |
| Mean electronic permittivity after the shift | 2.305 | 2.301 | 2.297 | 0.009 | 2.422 |
| Least principal permittivity | 2.245 | 2.244 | 2.238 | 0.007 | 2.346 |
| Greatest principal permittivity | 2.377 | 2.368 | 2.368 | 0.013 | 2.511 |
| Mean index at 589 nm | 1.5380 | 1.5363 | 1.5348 | 0.0036 | 1.5876 |
| Birefringence at 589 nm without local fields | 0.0533 | 0.0500 | 0.0522 | 0.0034 | 0.0720 |
| Abbe number | 35.8 | 36.2 | 36.9 | 1.1 | 21.9 |
| Energy at which absorption first reaches 1 per µm (eV) | 4.389 | 4.390 | 4.459 | 0.070 | 3.455 |
| Absorption 0.5 eV above the least direct gap (1/µm) | 0.84 | 0.54 | 0.84 | 0.31 | 0.66 |
| Absorption 1 eV above the least direct gap (1/µm) | 5.22 | 6.11 | 5.23 | 0.90 | 4.22 |
| Reflectance at 589 nm (%) | 4.50 | 4.47 | 4.45 | 0.05 | 5.16 |

The error bar of HSE06's gaps is the 0.0721 eV between its two meshes, and covers the mesh alone.

### Means over the orderings

The weights are scaled to add to one: 0.859 and 0.141. The spread is the weighted standard deviation, and the error bar is the weighted mean of the orderings' own.

|  | F1-1 (P21) | F1-10 (P1) | Weighted mean | Spread |
| --- | --- | --- | --- | --- |
| Gap in r²SCAN+rVV10 (eV) | 2.88 | 2.90 | 2.89 | 0.00 |
| Least direct gap in r²SCAN+rVV10 (eV) | 3.42 | 3.45 | 3.43 | 0.01 |
| Gap in HSE06 (eV) | 3.82 | 3.83 | 3.82 ± 0.07 | 0.00 |
| Least direct gap after the shift (eV) | 4.36 | 4.39 | 4.36 ± 0.07 | 0.01 |
| Change of the gap by spin–orbit coupling (eV) | -0.13 | -0.14 | -0.13 | 0.00 |
| Gap in HSE06 with r²SCAN's spin–orbit change (eV) | 3.69 | 3.69 | 3.69 ± 0.07 | 0.00 |
| Mean electronic permittivity after the shift | 2.31 | 2.31 | 2.31 ± 0.01 | 0.00 |
| Most that the missing bands could add to it, by the sum rule | 0.69 | 0.69 | 0.69 | 0.00 |
| Least principal permittivity | 2.25 | 2.24 | 2.25 ± 0.01 | 0.00 |
| Greatest principal permittivity | 2.38 | 2.38 | 2.38 ± 0.01 | 0.00 |
| Mean permittivity with no shift | 2.43 | 2.42 | 2.43 | 0.00 |
| Mean index at 589 nm | 1.541 | 1.538 | 1.541 ± 0.004 | 0.001 |
| Birefringence at 589 nm without local fields | 0.052 | 0.053 | 0.052 ± 0.004 | 0.001 |
| Abbe number | 34 | 36 | 35 ± 1 | 0 |
| Energy at which absorption first reaches 1 per µm (eV) | 4.36 | 4.39 | 4.37 ± 0.07 | 0.01 |
| Absorption 0.5 eV above the least direct gap (1/µm) | 0.0 | 0.8 | 0.1 ± 0.1 | 0.3 |
| Absorption 1 eV above the least direct gap (1/µm) | 3.3 | 5.2 | 3.6 ± 1.4 | 0.7 |
| Exciton's radius in the hydrogen model (Å) | 0.6 | 0.6 | 0.6 | 0.0 |
| Reflectance at 589 nm (%) | 4.5 | 4.5 | 4.5 ± 0.1 | 0.0 |

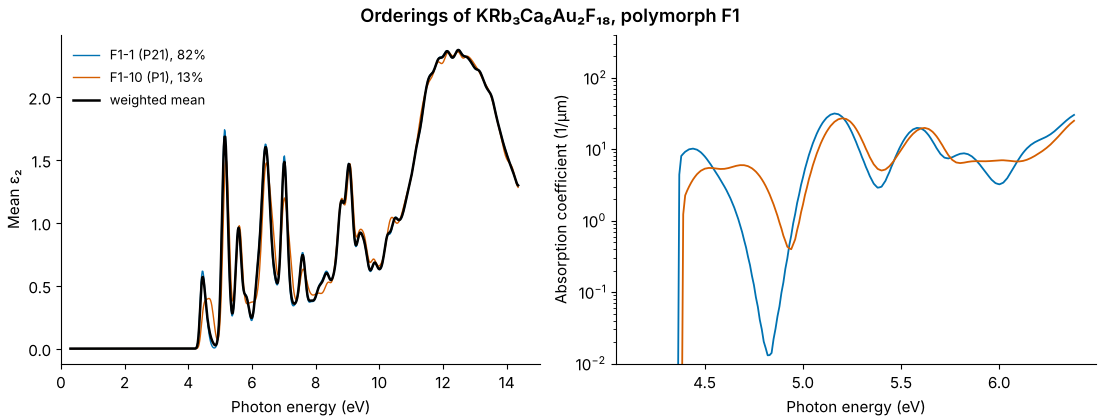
The mean ε₂ of each ordering, with the weight that it stands for at 300 K, and their weighted mean, smoothed by 0.05 eV (left), and each one's absorption near its edge (right). Any shift is each ordering's own.

### Limits

The least gap is 0.54 eV under the least direct one, and absorption between the two, which needs a phonon, is left out.

The shift rests on HSE06. Another hybrid can give another gap, which the error bars don't cover.

The exciton's radius is too small for the hydrogen model, so its binding is only a rough size.

Local fields differ between the axes, so they can change the birefringence by far more than its error bar here. A self-consistent response to a field includes them, and this spectrum doesn't.

Gaussians at a few k-points give the absorption just above the edge as separate bumps, and what they spill under the least direct gap is cut from ε₂ but kept in ε₁. So the onset and any thin film's efficiency are rough.

Not in the ±: the shift is matched to the least gap, but HSE06 widens the least direct gap by more than it does that one. HSE06's own least direct gap at its few points is 4.57 eV in ordering F1-1 (P21), against 4.36 after the shift; 4.60 eV in ordering F1-10 (P1), against 4.39 after the shift. So the spectrum probably starts about 5% too low, and the values with the shift matched to the direct gap are the likelier for the onset, colour and any solar efficiency.

VASP, HSE06's levels at its least direct gap in ordering F1-1 (P21) (eV).

```
 k-point     1 :       0.0000    0.0000    0.0000
  band No.  band energies     occupation
    259       0.6972      2.00000
    260       0.6984      2.00000
    261       5.2649      0.00000
    262       5.2915      0.00000
gap: 5.2649 − 0.6984 = 4.566
```

With the shift matched to that direct gap in ordering F1-1 (P21) (the other values and the pictures keep the first shift).





Further known sources of error: a numerical error that none of the above covers; the limited number of empty bands.

## Carrier masses, polarons and mobility of KRb3Ca6Au2F18 (F1)

The bands are VASP's, in r²SCAN, with a Hubbard U where the polymorph has one.

The values are those of one ordering, F1-1, which stands for 82% of the polymorph at 300 K. The other orderings are left out, and so is the scattering by disorder.

### The bands

The cell, in Å, is the one relaxed in r²SCAN+rVV10, with 60 atoms. Tensors below are in its Cartesian frame, directions in square brackets are the nearest short multiples of its vectors, within 8°, and k-points are fractions of its reciprocal vectors.

```
   -3.5336     0.0000     0.0026
    0.2879     0.0000   -12.1730
    0.0000   -22.3917     0.0000
```

The density was found in r²SCAN without spin–orbit coupling, in VASP, with plane waves to 500 eV on a 7×2×2 mesh. rVV10, which serves the forces, is left out.

VASP printed these iterations, with the energy, its change and the residuals:

```
       N       E                     dE             d eps       ncg     rms          rms(c)
DAV:   1    -0.772520943852E+03   -0.77252E+03   -0.14388E+01 15456   0.158E+01    0.358E+01
DAV:   2    -0.772321159174E+03    0.19978E+00   -0.18124E+00 16540   0.759E+00    0.266E+01
DAV:   3    -0.772385570894E+03   -0.64412E-01   -0.14613E+00 18456   0.404E+00    0.201E+01
DAV:   4    -0.772281387358E+03    0.10418E+00   -0.52713E-01 17688   0.310E+00    0.354E+00
DAV:   5    -0.772285812595E+03   -0.44252E-02   -0.10145E-01 18928   0.132E+00    0.670E-01
DAV:   6    -0.772282946477E+03    0.28661E-02   -0.13055E-02 19496   0.494E-01    0.109E+00
DAV:   7    -0.772282816971E+03    0.12951E-03   -0.27771E-03 17608   0.185E-01    0.116E+00
DAV:   8    -0.772282538318E+03    0.27865E-03   -0.41585E-04  9024   0.116E-01    0.668E-01
DAV:   9    -0.772282370049E+03    0.16827E-03   -0.22300E-03 15456   0.165E-01    0.372E-01
DAV:  10    -0.772282391774E+03   -0.21725E-04   -0.21170E-04  7744   0.911E-02    0.199E-01
DAV:  11    -0.772282339181E+03    0.52593E-04   -0.12917E-04  7424   0.780E-02    0.917E-02
DAV:  12    -0.772282290903E+03    0.48278E-04   -0.17088E-04  7646   0.768E-02    0.310E-02
DAV:  13    -0.772282279274E+03    0.11629E-04   -0.14667E-04  7496   0.754E-02    0.686E-02
DAV:  14    -0.772282279322E+03   -0.47738E-07   -0.97145E-05  7274   0.656E-02
   1 F= -.77228228E+03 E0= -.77228228E+03  d E =-.841527E-15
```

Transport needs the bands' slopes within a few kT of each edge, which a uniform mesh smooths over where a valley is narrow. So the levels were found on a 12×4×2 mesh, and its spacing was then halved, up to three times, wherever a band bends sharply near an edge. That gave 85 distinct k-points, 52 of them on the uniform mesh. 6 valence and 4 conduction bands come within 1.2 eV of the edges, and BoltzTraP2 fitted each by a Fourier series that reaches 90 Å in real space.

These are the levels in eV that VASP returned at those k-points, beginning with the nearest to either edge. V1 is the highest valence level and C1 the lowest conduction level.

| k | V3 | V2 | V1 | C1 | C2 | C3 |
| --- | --- | --- | --- | --- | --- | --- |
| (0.5, 0.5, 0) | 1.4549 | 1.9343 | 1.9363 | 5.8761 | 5.8777 | 6.1606 |
| (0.5, 0.375, 0) | 1.4549 | 1.9341 | 1.9362 | 5.8760 | 5.8777 | 6.1603 |
| (0, 0, 0) | 0.7675 | 1.3289 | 1.3298 | 4.7759 | 4.8011 | 5.5640 |
| (0.5, 0.5, 0.25) | 1.4547 | 1.9345 | 1.9359 | 5.8764 | 5.8775 | 6.1608 |
| (0.5, 0.25, 0) | 1.4549 | 1.9335 | 1.9358 | 5.8758 | 5.8776 | 6.1595 |
| (0.5, 0.375, 0.25) | 1.4547 | 1.9344 | 1.9358 | 5.8763 | 5.8775 | 6.1605 |
| (0.5, 0.125, 0) | 1.4549 | 1.9330 | 1.9355 | 5.8756 | 5.8775 | 6.1588 |
| (0.5, 0.25, 0.25) | 1.4547 | 1.9339 | 1.9355 | 5.8761 | 5.8773 | 6.1598 |
| (0.5, 0, 0) | 1.4549 | 1.9329 | 1.9353 | 5.8755 | 5.8774 | 6.1585 |
| (0.5, 0.5, 0.5) | 1.4542 | 1.9352 | 1.9352 | 5.8769 | 5.8769 | 6.1611 |
| (0.5, 0.125, 0.25) | 1.4548 | 1.9335 | 1.9352 | 5.8759 | 5.8772 | 6.1591 |
| (0.5, 0.375, 0.5) | 1.4542 | 1.9351 | 1.9351 | 5.8769 | 5.8769 | 6.1609 |
| (0.5, 0, 0.25) | 1.4548 | 1.9333 | 1.9350 | 5.8758 | 5.8771 | 6.1589 |
| (0.5, 0.25, 0.5) | 1.4543 | 1.9347 | 1.9347 | 5.8767 | 5.8767 | 6.1603 |
| (0.5, 0.125, 0.5) | 1.4544 | 1.9343 | 1.9343 | 5.8765 | 5.8765 | 6.1597 |
| (0.5, 0, 0.5) | 1.4544 | 1.9342 | 1.9342 | 5.8764 | 5.8764 | 6.1594 |
| (0, 0.25, 0) | 0.7673 | 1.3284 | 1.3293 | 4.7831 | 4.8026 | 5.5411 |
| (0, 0, 0.5) | 0.7673 | 1.3293 | 1.3293 | 4.7885 | 4.7885 | 5.5708 |
| (0, 0.5, 0) | 0.7672 | 1.3280 | 1.3290 | 4.7918 | 4.8032 | 5.5189 |
| (0, 0.25, 0.5) | 0.7671 | 1.3289 | 1.3289 | 4.7929 | 4.7929 | 5.5477 |
| (0, 0.5, 0.5) | 0.7669 | 1.3285 | 1.3285 | 4.7976 | 4.7976 | 5.5253 |
| (0.458, 0.5, 0) | 1.4005 | 1.9088 | 1.9107 | 5.6918 | 5.6927 | 6.4217 |
| (0.458, −0.375, 0) | 1.4004 | 1.9085 | 1.9106 | 5.6913 | 5.6923 | 6.4220 |
| (0.458, 0.375, 0) | 1.4006 | 1.9086 | 1.9105 | 5.6916 | 5.6927 | 6.4216 |
| (0.458, 0.5, 0.25) | 1.4003 | 1.9090 | 1.9104 | 5.6919 | 5.6926 | 6.4218 |
| (0.458, −0.375, 0.25) | 1.4002 | 1.9088 | 1.9103 | 5.6914 | 5.6921 | 6.4221 |
| (0.458, −0.25, 0) | 1.4004 | 1.9080 | 1.9103 | 5.6906 | 5.6916 | 6.4223 |
| (0.458, 0.25, 0) | 1.4007 | 1.9080 | 1.9101 | 5.6910 | 5.6922 | 6.4217 |
| (0.458, 0.375, 0.25) | 1.4004 | 1.9087 | 1.9101 | 5.6918 | 5.6925 | 6.4217 |
| (0.458, −0.25, 0.25) | 1.4002 | 1.9084 | 1.9100 | 5.6907 | 5.6915 | 6.4225 |
| (0.458, −0.125, 0) | 1.4005 | 1.9075 | 1.9099 | 5.6900 | 5.6911 | 6.4224 |
| (0.458, 0.125, 0) | 1.4006 | 1.9075 | 1.9098 | 5.6903 | 5.6915 | 6.4220 |
| (0.458, 0.25, 0.25) | 1.4005 | 1.9083 | 1.9098 | 5.6912 | 5.6920 | 6.4219 |
| (0.458, 0, 0) | 1.4006 | 1.9073 | 1.9097 | 5.6899 | 5.6911 | 6.4223 |
| (0.458, 0.5, 0.5) | 1.3998 | 1.9097 | 1.9097 | 5.6922 | 5.6922 | 6.4222 |
| (0.458, −0.375, 0.5) | 1.3998 | 1.9096 | 1.9096 | 5.6918 | 5.6918 | 6.4226 |
| (0.458, −0.125, 0.25) | 1.4003 | 1.9079 | 1.9096 | 5.6902 | 5.6910 | 6.4226 |
| (0.458, 0.125, 0.25) | 1.4005 | 1.9079 | 1.9095 | 5.6905 | 5.6914 | 6.4222 |
| (0.458, 0.375, 0.5) | 1.3999 | 1.9095 | 1.9095 | 5.6921 | 5.6921 | 6.4221 |
| (0.458, 0, 0.25) | 1.4004 | 1.9077 | 1.9094 | 5.6901 | 5.6909 | 6.4225 |
| (0.458, 0.25, 0.5) | 1.4000 | 1.9091 | 1.9091 | 5.6916 | 5.6916 | 6.4223 |
| (0.458, −0.25, 0.5) | 1.3998 | 1.9091 | 1.9091 | 5.6911 | 5.6911 | 6.4229 |
| (0.458, −0.125, 0.5) | 1.3999 | 1.9088 | 1.9088 | 5.6906 | 5.6906 | 6.4230 |
| (0.458, 0.125, 0.5) | 1.4001 | 1.9087 | 1.9087 | 5.6909 | 5.6909 | 6.4226 |
| (0.458, 0, 0.5) | 1.4000 | 1.9086 | 1.9086 | 5.6905 | 5.6905 | 6.4229 |
| (0.083, 0, 0) | 0.7636 | 1.3436 | 1.3450 | 4.8069 | 4.8289 | 5.5923 |
| (0.083, 0.25, 0) | 0.7635 | 1.3431 | 1.3446 | 4.8132 | 4.8303 | 5.5710 |
| (0.083, −0.25, 0) | 0.7633 | 1.3436 | 1.3449 | 4.8134 | 4.8309 | 5.5718 |
| (0.083, 0, 0.5) | 0.7634 | 1.3443 | 1.3443 | 4.8179 | 4.8179 | 5.5990 |
| (0.083, 0.5, 0) | 0.7632 | 1.3431 | 1.3445 | 4.8210 | 4.8314 | 5.5508 |
| (0.083, 0.25, 0.5) | 0.7632 | 1.3438 | 1.3438 | 4.8218 | 4.8218 | 5.5774 |
| (0.083, −0.25, 0.5) | 0.7630 | 1.3442 | 1.3442 | 4.8222 | 4.8222 | 5.5781 |
| (0.083, 0.5, 0.5) | 0.7628 | 1.3438 | 1.3438 | 4.8263 | 4.8263 | 5.5570 |
| (0.417, 0.5, 0) | 1.2488 | 1.8391 | 1.8410 | 5.4826 | 5.4836 | 6.4724 |
| (0.417, −0.25, 0) | 1.2486 | 1.8384 | 1.8406 | 5.4810 | 5.4821 | 6.4801 |
| (0.417, 0.25, 0) | 1.2491 | 1.8383 | 1.8403 | 5.4814 | 5.4826 | 6.4786 |
| (0.417, 0.5, 0.5) | 1.2481 | 1.8400 | 1.8400 | 5.4830 | 5.4830 | 6.4729 |
| (0.417, 0, 0) | 1.2489 | 1.8377 | 1.8399 | 5.4798 | 5.4811 | 6.4863 |
| (0.417, −0.25, 0.5) | 1.2481 | 1.8395 | 1.8395 | 5.4816 | 5.4816 | 6.4807 |
| (0.417, 0.25, 0.5) | 1.2485 | 1.8393 | 1.8393 | 5.4820 | 5.4820 | 6.4793 |
| (0.417, 0, 0.5) | 1.2484 | 1.8388 | 1.8388 | 5.4805 | 5.4805 | 6.4871 |
| (0.167, 0, 0) | 0.7554 | 1.3910 | 1.3930 | 4.8919 | 4.9067 | 5.6768 |
| (0.167, 0.25, 0) | 0.7552 | 1.3907 | 1.3928 | 4.8966 | 4.9082 | 5.6596 |
| (0.167, −0.25, 0) | 0.7548 | 1.3916 | 1.3932 | 4.8968 | 4.9089 | 5.6608 |
| (0.167, 0, 0.5) | 0.7551 | 1.3920 | 1.3920 | 4.8993 | 4.8993 | 5.6822 |
| (0.167, 0.5, 0) | 0.7546 | 1.3913 | 1.3930 | 4.9021 | 4.9099 | 5.6438 |
| (0.167, 0.25, 0.5) | 0.7549 | 1.3918 | 1.3918 | 4.9023 | 4.9023 | 5.6651 |
| (0.167, −0.25, 0.5) | 0.7545 | 1.3924 | 1.3924 | 4.9029 | 4.9029 | 5.6661 |
| (0.167, 0.5, 0.5) | 0.7542 | 1.3921 | 1.3921 | 4.9060 | 4.9060 | 5.6492 |
| (0.25, 0, 0) | 0.7481 | 1.4840 | 1.4854 | 5.0191 | 5.0267 | 5.8255 |
| (0.25, 0.25, 0) | 0.7478 | 1.4840 | 1.4855 | 5.0222 | 5.0285 | 5.8131 |
| (0.25, −0.25, 0) | 0.7475 | 1.4849 | 1.4859 | 5.0223 | 5.0288 | 5.8143 |
| (0.25, 0, 0.5) | 0.7480 | 1.4847 | 1.4847 | 5.0229 | 5.0229 | 5.8288 |
| (0.25, 0.25, 0.5) | 0.7477 | 1.4848 | 1.4848 | 5.0252 | 5.0252 | 5.8165 |
| (0.25, 0.5, 0) | 0.7472 | 1.4849 | 1.4861 | 5.0257 | 5.0304 | 5.8019 |
| (0.25, −0.25, 0.5) | 0.7473 | 1.4854 | 1.4854 | 5.0257 | 5.0257 | 5.8177 |
| (0.25, 0.5, 0.5) | 0.7469 | 1.4855 | 1.4855 | 5.0280 | 5.0280 | 5.8054 |
| (0.333, 0.5, 0) | 0.7863 | 1.6439 | 1.6452 | 5.2011 | 5.2031 | 6.0574 |
| (0.333, −0.25, 0) | 0.7861 | 1.6436 | 1.6448 | 5.1988 | 5.2014 | 6.0666 |
| (0.333, 0.5, 0.5) | 0.7855 | 1.6445 | 1.6445 | 5.2020 | 5.2020 | 6.0586 |
| (0.333, 0.25, 0) | 0.7875 | 1.6431 | 1.6443 | 5.1989 | 5.2016 | 6.0653 |
| (0.333, −0.25, 0.5) | 0.7854 | 1.6442 | 1.6442 | 5.2002 | 5.2002 | 6.0677 |
| (0.333, 0, 0) | 0.7873 | 1.6428 | 1.6438 | 5.1968 | 5.1999 | 6.0745 |
| (0.333, 0.25, 0.5) | 0.7867 | 1.6437 | 1.6437 | 5.2002 | 5.2002 | 6.0665 |
| (0.333, 0, 0.5) | 0.7865 | 1.6433 | 1.6433 | 5.1984 | 5.1984 | 6.0756 |

BoltzTraP2 returned 1.9361 eV for the valence band's top and 4.7759 eV for the conduction band's bottom. Their difference is a gap of 2.840 eV, against 2.885 eV in the run that relaxed the cell, which had rVV10 and other settings. A semilocal gap is too narrow, and a hybrid functional widens it by mixing in exact exchange. In separate runs in our DFT code, the dielectric-dependent hybrid of r²SCAN made this state's gap 3.380 eV wider than r²SCAN did, so for transport the two sides were moved that much further apart. That matters only for carriers that heat excites across it, and leaves the masses as they are.

A series can swing between its points, so 40 further k-points beside the edges were calculated and kept out of the fit:

| k | V1 calculated | V1 fitted | C1 calculated | C1 fitted |
| --- | --- | --- | --- | --- |
| (−0.002, 0.011, 0.035) | 1.3298 | 1.3298 | 4.7760 | 4.7761 |
| (0.013, −0.028, 0.026) | 1.3301 | 1.3302 | 4.7768 | 4.7770 |
| (0.008, 0.071, −0.095) | 1.3298 | 1.3298 | 4.7774 | 4.7781 |
| (0.034, −0.057, −0.176) | 1.3322 | 1.3322 | 4.7835 | 4.7853 |
| (−0.002, 0.011, −0.464) | 1.3293 | 1.3293 | 4.7871 | 4.7884 |
| (0.013, −0.028, −0.474) | 1.3297 | 1.3297 | 4.7882 | 4.7892 |
| (0.008, 0.071, 0.405) | 1.3295 | 1.3294 | 4.7855 | 4.7879 |
| (0.034, −0.057, 0.324) | 1.3320 | 1.3320 | 4.7874 | 4.7904 |
| (−0.002, 0.261, 0.035) | 1.3293 | 1.3293 | 4.7837 | 4.7838 |
| (0.013, 0.222, 0.026) | 1.3297 | 1.3297 | 4.7826 | 4.7827 |
| (0.008, 0.321, −0.095) | 1.3293 | 1.3293 | 4.7872 | 4.7876 |
| (0.034, 0.193, −0.176) | 1.3319 | 1.3318 | 4.7873 | 4.7888 |
| (−0.002, 0.261, −0.464) | 1.3289 | 1.3289 | 4.7922 | 4.7931 |
| (0.013, 0.222, −0.474) | 1.3293 | 1.3293 | 4.7920 | 4.7927 |
| (0.008, 0.321, 0.405) | 1.3290 | 1.3289 | 4.7927 | 4.7944 |
| (0.034, 0.193, 0.324) | 1.3317 | 1.3316 | 4.7907 | 4.7932 |
| (−0.002, −0.489, 0.035) | 1.3290 | 1.3290 | 4.7918 | 4.7919 |
| (0.013, 0.472, 0.026) | 1.3293 | 1.3294 | 4.7924 | 4.7925 |
| (0.008, −0.429, −0.095) | 1.3291 | 1.3291 | 4.7914 | 4.7917 |
| (0.034, 0.443, −0.176) | 1.3314 | 1.3314 | 4.7971 | 4.7979 |
| (0.498, 0.011, 0.035) | 1.9352 | 1.9352 | 5.8743 | 5.8747 |
| (−0.487, −0.028, 0.026) | 1.9327 | 1.9327 | 5.8439 | 5.8514 |
| (−0.492, 0.071, −0.095) | 1.9343 | 1.9344 | 5.8625 | 5.8662 |
| (−0.466, −0.057, −0.176) | 1.9179 | 1.9180 | 5.7329 | 5.7391 |
| (0.498, 0.011, −0.464) | 1.9342 | 1.9341 | 5.8751 | 5.8755 |
| (−0.487, −0.028, −0.474) | 1.9317 | 1.9316 | 5.8447 | 5.8522 |
| (−0.492, 0.071, 0.405) | 1.9336 | 1.9334 | 5.8631 | 5.8669 |
| (−0.466, −0.057, 0.324) | 1.9175 | 1.9175 | 5.7331 | 5.7393 |
| (0.498, 0.261, 0.035) | 1.9357 | 1.9357 | 5.8747 | 5.8750 |
| (−0.487, 0.222, 0.026) | 1.9331 | 1.9332 | 5.8441 | 5.8516 |
| (−0.492, 0.321, −0.095) | 1.9350 | 1.9350 | 5.8629 | 5.8666 |
| (−0.466, 0.193, −0.176) | 1.9183 | 1.9184 | 5.7331 | 5.7392 |
| (0.498, −0.489, 0.035) | 1.9362 | 1.9362 | 5.8749 | 5.8753 |
| (−0.487, 0.472, 0.026) | 1.9337 | 1.9337 | 5.8448 | 5.8521 |
| (−0.492, −0.429, −0.095) | 1.9352 | 1.9352 | 5.8633 | 5.8668 |
| (−0.466, 0.443, −0.176) | 1.9188 | 1.9189 | 5.7342 | 5.7403 |
| (0.498, −0.489, −0.464) | 1.9353 | 1.9351 | 5.8756 | 5.8760 |
| (−0.487, 0.472, −0.474) | 1.9327 | 1.9327 | 5.8454 | 5.8529 |
| (−0.492, −0.429, 0.405) | 1.9345 | 1.9343 | 5.8638 | 5.8675 |
| (−0.466, 0.443, 0.324) | 1.9185 | 1.9185 | 5.7344 | 5.7406 |

Over all the bands, weighted by how near each level is to its edge, the root mean square miss is 0.9 meV. The series doesn't overshoot the calculated edges.

### Valleys and band edges

A valley is a minimum of a band's distance from the gap. Minima with a barrier of under 15 meV between them count as one valley, which is placed at a point of symmetry if it holds one, and its depth is that of its lowest point. These lie within 0.3 eV of their edge. Copies are those that symmetry makes, less any that are joined in that way, and more copies or bands hold more carriers at the same energy.

| Carriers | k | Depth (eV) | Copies | Bands |
| --- | --- | --- | --- | --- |
| holes | (0.5, 0.5, 0) | 0.000 | 1 | 1 |
| holes | (0.5, 0.5, 0.5) | 0.001 | 1 | 1 |
| electrons | (0, 0, 0) | 0.000 | 1 | 1 |
| electrons | (0, 0, 0.5) | 0.013 | 1 | 1 |

The highest valence band is 0.61 eV wide among the calculated points, and the lowest conduction band 1.10 eV.

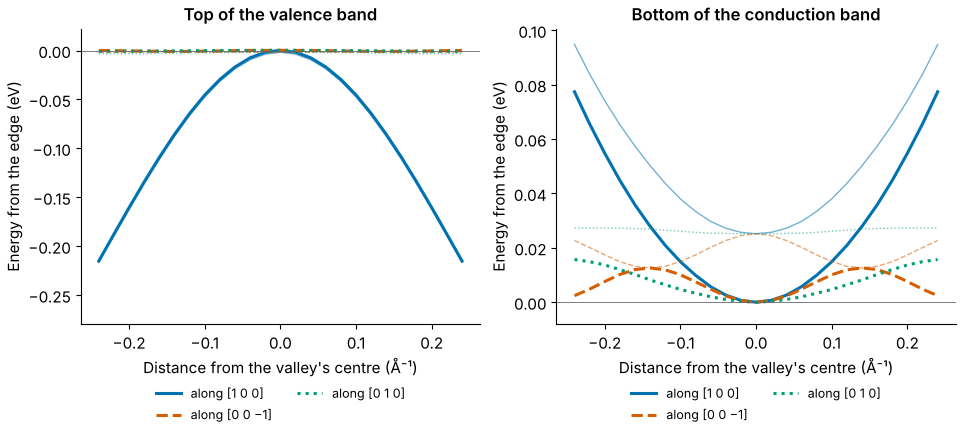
The interpolated bands of KRb3Ca6Au2F18 (F1) near each edge, in r²SCAN, along the three principal axes of that side's conductivity. Thick lines are the band at the edge, and thin ones any of the next three that come into view. The two panels have their own scales.

The band at the holes' edge, in eV from that edge, through k = (0.5, 0.5, 0):

| Distance (Å⁻¹) | Along [1 0 0] | Along [0 0 −1] | Along [0 1 0] |
| --- | --- | --- | --- |
| −0.24 | −0.2151 | 0.0001 | −0.0008 |
| −0.22 | −0.1877 | −0.0001 | −0.0007 |
| −0.20 | −0.1606 | −0.0004 | −0.0007 |
| −0.18 | −0.1343 | −0.0006 | −0.0006 |
| −0.16 | −0.1092 | −0.0008 | −0.0005 |
| −0.14 | −0.0858 | −0.0009 | −0.0004 |
| −0.12 | −0.0644 | −0.0008 | −0.0003 |
| −0.10 | −0.0455 | −0.0006 | −0.0001 |
| −0.08 | −0.0296 | −0.0004 | 0.0000 |
| −0.06 | −0.0168 | −0.0001 | 0.0001 |
| −0.04 | −0.0074 | 0.0001 | 0.0001 |
| −0.02 | −0.0017 | 0.0001 | 0.0002 |
| 0.00 | 0.0002 | 0.0002 | 0.0002 |
| 0.02 | −0.0017 | 0.0001 | 0.0002 |
| 0.04 | −0.0074 | 0.0001 | 0.0001 |
| 0.06 | −0.0168 | −0.0001 | 0.0001 |
| 0.08 | −0.0296 | −0.0004 | 0.0000 |
| 0.10 | −0.0455 | −0.0006 | −0.0001 |
| 0.12 | −0.0644 | −0.0008 | −0.0003 |
| 0.14 | −0.0858 | −0.0009 | −0.0004 |
| 0.16 | −0.1092 | −0.0008 | −0.0005 |
| 0.18 | −0.1343 | −0.0006 | −0.0006 |
| 0.20 | −0.1606 | −0.0004 | −0.0007 |
| 0.22 | −0.1877 | −0.0001 | −0.0007 |
| 0.24 | −0.2151 | 0.0001 | −0.0008 |

Its rise is its mean move away from the gap at ±0.04 Å⁻¹, and a parabola has m/mₑ = 3.81 eV Å² × k² over that rise. These masses are the fitted series' at this one point, and the next section's average over all the warm carriers.

| Along | Rise (meV) | Mass (mₑ) |
| --- | --- | --- |
| [1 0 0] | 7.60 | 0.80 |
| [0 0 −1] | 0.10 | flat |
| [0 1 0] | 0.10 | flat |

The band at the electrons' edge, in eV from that edge, through k = (0, 0, 0):

| Distance (Å⁻¹) | Along [1 0 0] | Along [0 0 −1] | Along [0 1 0] |
| --- | --- | --- | --- |
| −0.24 | 0.0774 | 0.0024 | 0.0157 |
| −0.22 | 0.0656 | 0.0048 | 0.0149 |
| −0.20 | 0.0548 | 0.0076 | 0.0137 |
| −0.18 | 0.0448 | 0.0102 | 0.0120 |
| −0.16 | 0.0358 | 0.0120 | 0.0102 |
| −0.14 | 0.0279 | 0.0126 | 0.0082 |
| −0.12 | 0.0209 | 0.0119 | 0.0064 |
| −0.10 | 0.0149 | 0.0101 | 0.0047 |
| −0.08 | 0.0099 | 0.0075 | 0.0033 |
| −0.06 | 0.0057 | 0.0048 | 0.0020 |
| −0.04 | 0.0026 | 0.0023 | 0.0010 |
| −0.02 | 0.0007 | 0.0006 | 0.0003 |
| 0.00 | 0.0000 | 0.0000 | 0.0000 |
| 0.02 | 0.0007 | 0.0006 | 0.0003 |
| 0.04 | 0.0026 | 0.0023 | 0.0010 |
| 0.06 | 0.0057 | 0.0048 | 0.0020 |
| 0.08 | 0.0099 | 0.0075 | 0.0033 |
| 0.10 | 0.0149 | 0.0101 | 0.0047 |
| 0.12 | 0.0209 | 0.0119 | 0.0064 |
| 0.14 | 0.0279 | 0.0126 | 0.0082 |
| 0.16 | 0.0358 | 0.0120 | 0.0102 |
| 0.18 | 0.0448 | 0.0102 | 0.0120 |
| 0.20 | 0.0548 | 0.0076 | 0.0137 |
| 0.22 | 0.0656 | 0.0048 | 0.0149 |
| 0.24 | 0.0774 | 0.0024 | 0.0157 |

Its rises and masses are found in the same way.

| Along | Rise (meV) | Mass (mₑ) |
| --- | --- | --- |
| [1 0 0] | 2.60 | 2.3 |
| [0 0 −1] | 2.30 | 2.7 |
| [0 1 0] | 1.00 | 6.1 |

### Effective masses

The mass that counts for conduction averages over every valley and band that the carriers occupy. With one time τ between collisions, σ = ne²τ/m, so the calculated σ/τ and n give the tensor 1/m without any knowledge of τ.

For holes at 300 K, BoltzTraP2 returned these densities and conductivities, with σ/τ in 10¹⁶ S/(m s):

| Fermi level into the band (eV) | Holes per cm³ | xx | xy | xz | yy | yz | zz |
| --- | --- | --- | --- | --- | --- | --- | --- |
| −0.260 | 1.26×10¹⁶ | 0.0413 | 0.0000 | 0.0000 | 0.0000 | 0.0000 | 0.0000 |
| −0.240 | 2.73×10¹⁶ | 0.0895 | 0.0000 | −0.0001 | 0.0000 | 0.0000 | 0.0000 |
| −0.220 | 5.92×10¹⁶ | 0.1940 | 0.0000 | −0.0001 | 0.0001 | 0.0000 | 0.0000 |
| −0.200 | 1.28×10¹⁷ | 0.4205 | 0.0000 | −0.0003 | 0.0002 | 0.0000 | 0.0000 |
| −0.180 | 2.78×10¹⁷ | 0.9113 | 0.0000 | −0.0007 | 0.0004 | 0.0000 | 0.0001 |
| −0.160 | 6.02×10¹⁷ | 1.9738 | 0.0000 | −0.0014 | 0.0008 | 0.0000 | 0.0002 |
| −0.140 | 1.30×10¹⁸ | 4.2714 | 0.0000 | −0.0031 | 0.0017 | 0.0000 | 0.0005 |
| −0.120 | 2.82×10¹⁸ | 9.2259 | 0.0000 | −0.0067 | 0.0036 | 0.0000 | 0.0010 |
| −0.100 | 6.06×10¹⁸ | 19.8456 | 0.0000 | −0.0145 | 0.0077 | 0.0000 | 0.0021 |
| −0.080 | 1.29×10¹⁹ | 42.3193 | 0.0000 | −0.0308 | 0.0162 | 0.0000 | 0.0044 |
| −0.060 | 2.71×10¹⁹ | 88.6336 | 0.0000 | −0.0646 | 0.0328 | 0.0000 | 0.0090 |
| −0.040 | 5.50×10¹⁹ | 179.1780 | 0.0000 | −0.1306 | 0.0622 | 0.0000 | 0.0171 |

Between those rows, the 1.0×10¹⁷ holes per cm³ of a net doping of 10¹⁷ have this σ/τ, in the same unit:

```
    0.3277     0.0000    -0.0002
    0.0000     0.0001     0.0000
   -0.0002     0.0000     0.0000
```

Dividing by ne²/mₑ = 0.2818, also in that unit, gives 1/m in 1/mₑ:

```
    1.163     0.000    -0.001
    0.000     0.000     0.000
   -0.001     0.000     0.000
```

Its principal masses are 0.86 along [−1 0 0], over 30 along [0 0 −1] and over 30 along [0 −1 0]. The conductivity mass of grains side by side is their harmonic mean, 2.58 mₑ. The Fermi level lies 0.206 eV from the edge, inside the gap, where one parabolic band of free electrons would hold 8.54×10¹⁵ per cm³. The density-of-states mass is therefore (1.00×10¹⁷/8.54×10¹⁵)^(2/3) = 5.16 mₑ.

With four different tenths of the k-points left out of the fit, though never the two at the edges, the conductivity mass is 2.579, 2.578, 2.578 and 2.578. Its largest change, 6.7×10⁻⁴ mₑ, is taken as the error from the sampling.

For electrons at 300 K, BoltzTraP2 returned these densities and conductivities, with σ/τ in 10¹⁶ S/(m s):

| Fermi level into the band (eV) | Electrons per cm³ | xx | xy | xz | yy | yz | zz |
| --- | --- | --- | --- | --- | --- | --- | --- |
| −0.260 | 1.33×10¹⁶ | 0.0125 | 0.0000 | 0.0000 | 0.0010 | 0.0000 | 0.0004 |
| −0.240 | 2.88×10¹⁶ | 0.0272 | 0.0000 | −0.0001 | 0.0022 | 0.0000 | 0.0008 |
| −0.220 | 6.24×10¹⁶ | 0.0589 | 0.0000 | −0.0001 | 0.0047 | 0.0000 | 0.0017 |
| −0.200 | 1.35×10¹⁷ | 0.1278 | 0.0000 | −0.0002 | 0.0101 | 0.0000 | 0.0037 |
| −0.180 | 2.93×10¹⁷ | 0.2769 | 0.0000 | −0.0005 | 0.0219 | 0.0000 | 0.0080 |
| −0.160 | 6.35×10¹⁷ | 0.5999 | 0.0000 | −0.0012 | 0.0475 | 0.0000 | 0.0174 |
| −0.140 | 1.38×10¹⁸ | 1.2991 | 0.0000 | −0.0025 | 0.1027 | 0.0000 | 0.0377 |
| −0.120 | 2.98×10¹⁸ | 2.8100 | 0.0000 | −0.0054 | 0.2217 | 0.0000 | 0.0813 |
| −0.100 | 6.42×10¹⁸ | 6.0626 | 0.0000 | −0.0116 | 0.4758 | 0.0000 | 0.1744 |
| −0.080 | 1.38×10¹⁹ | 13.0105 | 0.0000 | −0.0247 | 1.0099 | 0.0000 | 0.3698 |
| −0.060 | 2.93×10¹⁹ | 27.6101 | 0.0000 | −0.0516 | 2.0939 | 0.0000 | 0.7650 |
| −0.040 | 6.08×10¹⁹ | 57.2811 | 0.0000 | −0.1038 | 4.1427 | 0.0000 | 1.5064 |

Between those rows, the 1.0×10¹⁷ electrons per cm³ of a net doping of 10¹⁷ have this σ/τ, in the same unit:

```
    0.094449     0.000000    -0.000182
    0.000000     0.007483     0.000000
   -0.000182     0.000000     0.002746
```

Dividing by ne²/mₑ = 0.2818, also in that unit, gives 1/m in 1/mₑ:

```
    0.33517     0.00000    -0.00064
    0.00000     0.02656     0.00000
   -0.00064     0.00000     0.00974
```

Its principal masses are 3.0 along [−1 0 0], over 30 along [0 0 −1] and over 30 along [0 −1 0]. The conductivity mass of grains side by side is their harmonic mean, 8.08 mₑ. The Fermi level lies 0.208 eV from the edge, inside the gap, where one parabolic band of free electrons would hold 8.10×10¹⁵ per cm³. The density-of-states mass is therefore (1.00×10¹⁷/8.10×10¹⁵)^(2/3) = 5.34 mₑ.

With four different tenths of the k-points left out of the fit, though never the two at the edges, the conductivity mass is 8.105, 8.108, 8.067 and 8.112. Its largest change, 0.036 mₑ, is taken as the error from the sampling. BoltzTraP2's four fits and sums, for both carriers, took 4 s on 4 CPUs (AMD EPYC).

Hotter carriers reach further from the edge, where a band is no longer a parabola and other valleys begin:

| Carriers | T (K) | Lightest | Middle | Heaviest | Conductivity mass | Density-of-states mass |
| --- | --- | --- | --- | --- | --- | --- |
| holes | 300 | 0.860 | over 30 | over 30 | 2.58 | 5.16 |
| holes | 600 | 0.937 | over 30 | over 30 | 2.81 | 3.36 |
| holes | 900 | 1.03 | over 30 | over 30 | 3.10 | 2.63 |
| electrons | 300 | 2.98 | over 30 | over 30 | 8.08 | 5.34 |
| electrons | 600 | 3.10 | over 30 | over 30 | 8.85 | 4.16 |
| electrons | 900 | 3.17 | over 30 | over 30 | 9.21 | 3.43 |

### Polarons

A carrier in a polar crystal polarises the ions round it, and drags that cloud along. The coupling comes from the gap between the electronic permittivity ε∞ and the static one ε₀, which were calculated with the infrared response:

```
    2.520     0.000     0.002
    0.000     2.339     0.000
    0.002     0.000     2.367
```

```
    5.877     0.000    -0.001
    0.000     7.534     0.000
   -0.001     0.000     6.924
```

For long waves along x, y and z the longitudinal modes are the zeros of ε(ω), and each contributes a part of 1/ε∞ − 1/ε₀, here divided by three for the mean over the directions. The strongest are:

| Wave along | Energy (meV) | Frequency (THz) | Part of 1/ε∞ − 1/ε₀ |
| --- | --- | --- | --- |
| x | 52.3 | 12.66 | 0.0582 |
| z | 58.4 | 14.12 | 0.0309 |
| y | 54.8 | 13.25 | 0.0295 |
| y | 67.1 | 16.22 | 0.0150 |
| z | 51.5 | 12.46 | 0.0074 |
| y | 57.3 | 13.85 | 0.0070 |
| y | 32.3 | 7.81 | 0.0045 |
| z | 41.8 | 10.10 | 0.0044 |
| z | 67.5 | 16.31 | 0.0044 |
| y | 49.1 | 11.87 | 0.0042 |
| z | 43.0 | 10.41 | 0.0042 |
| z | 47.4 | 11.46 | 0.0034 |
| y | 9.4 | 2.27 | 0.0034 |
| z | 56.8 | 13.73 | 0.0032 |
| y | 38.5 | 9.30 | 0.0027 |
| z | 14.4 | 3.48 | 0.0025 |
| y | 50.1 | 12.11 | 0.0025 |
| x | 53.1 | 12.85 | 0.0024 |
| z | 48.1 | 11.63 | 0.0023 |
| z | 20.5 | 4.96 | 0.0023 |
| y | 49.5 | 11.96 | 0.0021 |
| y | 11.2 | 2.71 | 0.0020 |
| y | 34.2 | 8.27 | 0.0018 |
| z | 33.3 | 8.06 | 0.0018 |
| z | 29.2 | 7.06 | 0.0013 |
| y | 24.0 | 5.81 | 0.0013 |
| x | 25.2 | 6.08 | 0.0013 |
| z | 61.1 | 14.77 | 0.0013 |
| y | 16.2 | 3.92 | 0.0012 |
| z | 12.5 | 3.03 | 0.0012 |

All of them add up to 0.2665. They are replaced by the one phonon that a slow carrier would absorb as often, which is 36.5 meV at 300 K.

For holes, with their conductivity mass at 300 K, Fröhlich's coupling is α = (1/ε∞ − 1/ε₀) √(m Ry/ħω) = 0.2665 × √(2.58 × 13.606/0.0365) = 8.26. Feynman's model ties the carrier by a spring to a second particle that stands for the cloud, and chooses its two frequencies v and w, in units of ω, to make the energy least. At 0 K they are 8.14 and 1.37, which binds the polaron by 370 meV. At 300 K the free energy is least for 12.44 and 2.51. The length √(ħ/mω) is 9.0 Å, so the radius is 9.0 × √(3v/(2(v² − w²))) = 3.2 Å. That is under 5 Å, no more than a few bonds, so the continuum fails: its binding isn't to be believed, and its mass and mobility aren't given. Such a carrier is likely to trap itself on one site and move by hopping.

For electrons, with their conductivity mass at 300 K, Fröhlich's coupling is α = (1/ε∞ − 1/ε₀) √(m Ry/ħω) = 0.2665 × √(8.08 × 13.606/0.0365) = 14.62. Feynman's model ties the carrier by a spring to a second particle that stands for the cloud, and chooses its two frequencies v and w, in units of ω, to make the energy least. At 0 K they are 28.49 and 1.08, which binds the polaron by 932 meV. At 300 K the free energy is least for 32.03 and 1.54. The length √(ħ/mω) is 5.1 Å, so the radius is 5.1 × √(3v/(2(v² − w²))) = 1.1 Å. That is under 5 Å, no more than a few bonds, so the continuum fails: its binding isn't to be believed, and its mass and mobility aren't given. Such a carrier is likely to trap itself on one site and move by hopping.

| Carriers | T (K) | Phonon (meV) | α | v | w | Radius (Å) |
| --- | --- | --- | --- | --- | --- | --- |
| holes | 300 | 36.5 | 8.26 | 12.44 | 2.51 | 3.2 |
| holes | 600 | 37.5 | 8.15 | 16.49 | 5.75 | 2.9 |
| holes | 900 | 37.5 | 8.15 | 21.28 | 9.53 | 2.6 |
| electrons | 300 | 36.5 | 14.62 | 32.03 | 1.54 | 1.1 |
| electrons | 600 | 37.5 | 14.43 | 34.01 | 3.29 | 1.1 |
| electrons | 900 | 37.5 | 14.42 | 37.37 | 5.96 | 1.0 |

The model takes one round, parabolic band, with its mass at 300 K in every row, and one phonon, and leaves out the short-range pull of the lattice, which can trap a carrier even where the radius is large. Unlike the Boltzmann solver below, it allows for a collision that only deflects a carrier slightly, and doesn't follow hot carriers into other parts of the bands.

### Deformation potentials

A sound wave scatters a carrier by moving its level. So the cell was stretched and sheared by 1% in each of the six ways, which takes 6 distinct runs, and every level was followed on a 6×3×3 mesh, without spin–orbit coupling. The atoms shift with each strain, as they would in a sound wave, by the linear response of the potential PET-MAD, at most 0.038 Å here. Without rVV10 the cell isn't quite at rest, so a strain can lower the energy. A periodic cell has no vacuum to measure from, so levels are measured from the mean electrostatic potential at the atoms' cores. The table has the highest valence and lowest conduction levels on that mesh.

For the unstrained cell VASP printed:

```
       N       E                     dE             d eps       ncg     rms          rms(c)
DAV:   1    -0.772405689236E+03   -0.77241E+03   -0.13841E+01 25904   0.152E+01    0.374E+01
DAV:   2    -0.772301370094E+03    0.10432E+00   -0.16531E+00 29296   0.691E+00    0.299E+01
DAV:   3    -0.772412304217E+03   -0.11093E+00   -0.15996E+00 32392   0.463E+00    0.394E+01
DAV:   4    -0.772251454392E+03    0.16085E+00   -0.97249E-01 31216   0.409E+00    0.718E+00
DAV:   5    -0.772254315621E+03   -0.28612E-02   -0.10484E-01 31720   0.138E+00    0.307E+00
DAV:   6    -0.772253630251E+03    0.68537E-03   -0.16153E-02 35024   0.480E-01    0.451E+00
DAV:   7    -0.772253110848E+03    0.51940E-03   -0.37255E-03 31032   0.225E-01    0.386E+00
DAV:   8    -0.772252602264E+03    0.50858E-03   -0.44148E-04 15640   0.118E-01    0.278E+00
DAV:   9    -0.772252044280E+03    0.55798E-03   -0.65269E-03 29192   0.294E-01    0.218E+00
DAV:  10    -0.772252250108E+03   -0.20583E-03   -0.15274E-03 20640   0.153E-01    0.175E+00
DAV:  11    -0.772252119365E+03    0.13074E-03   -0.23300E-04 13856   0.963E-02    0.114E+00
DAV:  12    -0.772251992160E+03    0.12720E-03   -0.10231E-03 21344   0.110E-01    0.637E-01
DAV:  13    -0.772251864239E+03    0.12792E-03   -0.15288E-04 13952   0.845E-02    0.413E-01
DAV:  14    -0.772251851352E+03    0.12887E-04   -0.63869E-05 13128   0.487E-02    0.278E-01
DAV:  15    -0.772251839968E+03    0.11384E-04   -0.51275E-05 12912   0.575E-02
   1 F= -.77225184E+03 E0= -.77225184E+03  d E =-.435976E-15
```

Its potentials at the cores, in eV, are F −118.2561, F −120.0664, F −118.8279, F −118.2481, F −117.7170, F −118.4990, F −119.0340, F −119.8102, F −118.1492, F −118.1910, F −119.1974, F −118.2871, F −118.7725, F −119.5804, F −119.5780, F −118.6329, F −119.1159, F −118.5352, F −120.0663, F −118.2567, F −118.4996, F −118.5352, F −119.8104, F −118.8282, F −119.0340, F −117.7165, F −118.7728, F −118.1912, F −118.6332, F −118.2872, F −118.1502, F −119.5805, F −119.5781, F −119.1975, F −119.1164, F −118.2481, K −82.1859, K −82.1860, Ca −99.2476, Ca −99.0707, Ca −99.5125, Ca −98.9368, Ca −99.4921, Ca −99.2462, Ca −99.2477, Ca −99.5126, Ca −99.0710, Ca −98.9368, Ca −99.4921, Ca −99.2465, Rb −56.9827, Rb −56.9000, Rb −57.2312, Rb −56.9824, Rb −56.9005, Rb −57.2318, Au −96.1434, Au −95.9931, Au −95.9930 and Au −96.1436. A shift in the table is the change in a level less the change in their mean.

| Strain | Energy change (meV) | Core potential (eV) | Valence top (eV) | Conduction bottom (eV) | Top's shift (meV) | Bottom's shift (meV) |
| --- | --- | --- | --- | --- | --- | --- |
| none | 0.0 | −105.9814 | 1.9344 | 4.7743 | 0.0 | 0.0 |
| +xx | −24.5 | −106.0534 | 1.8265 | 4.7023 | −35.9 | 0.0 |
| +yy | −42.7 | −106.0556 | 1.8511 | 4.7003 | −9.2 | +0.1 |
| +zz | −45.7 | −106.0577 | 1.8707 | 4.6968 | +12.5 | −1.3 |
| +yz | 2.6 | −105.9798 | 1.9406 | 4.7584 | +4.5 | −17.6 |
| +xz | 3.0 | −105.9804 | 1.9337 | 4.7744 | −1.8 | −1.0 |
| +xy | 5.2 | −105.9804 | 1.9316 | 4.7668 | −3.8 | −8.5 |

A deformation potential is the size of a level's shift over the strain. AMSET takes each level's own. To sum them up, each level counts by exp(−ΔE/30 meV), where ΔE is its distance from the edge. These levels have 89% of the weight at the holes' edge, with their potentials in eV:

| Level | k | ΔE (meV) | Weight | xx | yy | zz | yz | xz | xy |
| --- | --- | --- | --- | --- | --- | --- | --- | --- | --- |
| V1 | (0.5, 0.333, 0) | 0 | 0.058 | 3.59 | 0.92 | 1.25 | 0.45 | 0.18 | 0.38 |
| V1 | (0.5, −0.333, 0) | 0 | 0.058 | 3.59 | 0.92 | 1.25 | 0.45 | 0.18 | 0.38 |
| V1 | (0.5, 0.333, 0.333) | 1 | 0.057 | 3.60 | 0.90 | 1.27 | 0.49 | 0.18 | 0.34 |
| V1 | (0.5, 0.333, −0.333) | 1 | 0.057 | 3.60 | 0.90 | 1.27 | 0.49 | 0.18 | 0.34 |
| V1 | (0.5, −0.333, 0.333) | 1 | 0.057 | 3.60 | 0.90 | 1.27 | 0.49 | 0.18 | 0.34 |
| V1 | (0.5, −0.333, −0.333) | 1 | 0.057 | 3.60 | 0.90 | 1.27 | 0.49 | 0.18 | 0.34 |
| V1 | (0.5, 0, 0) | 1 | 0.057 | 3.60 | 0.93 | 1.24 | 0.43 | 0.18 | 0.40 |
| V1 | (0.5, 0, 0.333) | 1 | 0.056 | 3.60 | 0.91 | 1.27 | 0.47 | 0.18 | 0.35 |
| V1 | (0.5, 0, −0.333) | 1 | 0.056 | 3.60 | 0.91 | 1.27 | 0.47 | 0.18 | 0.35 |
| V2 | (0.5, 0.333, 0.333) | 2 | 0.055 | 3.59 | 1.01 | 1.13 | 1.68 | 0.19 | 1.33 |
| V2 | (0.5, 0.333, −0.333) | 2 | 0.055 | 3.59 | 1.01 | 1.13 | 1.68 | 0.19 | 1.33 |
| V2 | (0.5, −0.333, 0.333) | 2 | 0.055 | 3.59 | 1.01 | 1.13 | 1.68 | 0.19 | 1.33 |
| V2 | (0.5, −0.333, −0.333) | 2 | 0.055 | 3.59 | 1.01 | 1.13 | 1.68 | 0.19 | 1.33 |
| V2 | (0.5, 0.333, 0) | 2 | 0.054 | 3.59 | 0.99 | 1.16 | 1.63 | 0.19 | 1.28 |
| V2 | (0.5, −0.333, 0) | 2 | 0.054 | 3.59 | 0.99 | 1.16 | 1.63 | 0.19 | 1.28 |
| V2 | (0.5, 0, 0.333) | 2 | 0.054 | 3.60 | 1.02 | 1.13 | 1.67 | 0.20 | 1.32 |

The mean over all the levels is:

```
    3.60     0.82     0.18
    0.82     0.95     1.05
    0.18     1.05     1.21
```

These levels have 88% of the weight at the electrons' edge, with their potentials in eV:

| Level | k | ΔE (meV) | Weight | xx | yy | zz | yz | xz | xy |
| --- | --- | --- | --- | --- | --- | --- | --- | --- | --- |
| C1 | (0, 0, 0) | 0 | 0.090 | 0.00 | 0.01 | 0.13 | 1.76 | 0.10 | 0.85 |
| C1 | (0, 0, 0.333) | 6 | 0.073 | 0.02 | 0.01 | 0.15 | 2.13 | 0.10 | 0.96 |
| C1 | (0, 0, −0.333) | 6 | 0.073 | 0.02 | 0.01 | 0.15 | 2.13 | 0.10 | 0.96 |
| C1 | (0, 0.333, 0) | 11 | 0.062 | 0.05 | 0.06 | 0.16 | 1.99 | 0.10 | 0.93 |
| C1 | (0, −0.333, 0) | 11 | 0.062 | 0.05 | 0.06 | 0.16 | 1.99 | 0.10 | 0.93 |
| C1 | (0, 0.333, 0.333) | 15 | 0.054 | 0.06 | 0.06 | 0.18 | 2.28 | 0.10 | 1.05 |
| C1 | (0, 0.333, −0.333) | 15 | 0.054 | 0.06 | 0.06 | 0.18 | 2.28 | 0.10 | 1.05 |
| C1 | (0, −0.333, 0.333) | 15 | 0.054 | 0.06 | 0.06 | 0.18 | 2.28 | 0.10 | 1.05 |
| C1 | (0, −0.333, −0.333) | 15 | 0.054 | 0.06 | 0.06 | 0.18 | 2.28 | 0.10 | 1.05 |
| C2 | (0, 0, 0.333) | 19 | 0.048 | 0.06 | 0.03 | 0.14 | 0.84 | 0.10 | 0.53 |
| C2 | (0, 0, −0.333) | 19 | 0.048 | 0.06 | 0.03 | 0.14 | 0.84 | 0.10 | 0.53 |
| C2 | (0, 0.333, 0.333) | 23 | 0.041 | 0.09 | 0.06 | 0.16 | 0.99 | 0.09 | 0.44 |
| C2 | (0, 0.333, −0.333) | 23 | 0.041 | 0.09 | 0.06 | 0.16 | 0.99 | 0.09 | 0.44 |
| C2 | (0, −0.333, 0.333) | 23 | 0.041 | 0.09 | 0.06 | 0.16 | 0.99 | 0.09 | 0.44 |
| C2 | (0, −0.333, −0.333) | 23 | 0.041 | 0.09 | 0.06 | 0.16 | 0.99 | 0.09 | 0.44 |
| C2 | (0, 0, 0) | 25 | 0.039 | 0.08 | 0.02 | 0.14 | 0.47 | 0.09 | 0.62 |

The mean over all the levels is:

```
    0.06     0.79     0.09
    0.79     0.05     1.61
    0.09     1.61     0.15
```

### Mobility from the Boltzmann equation

AMSET 0.6.0 sums each state's rate of scattering into all the others, weighted by the overlaps of their orbitals (from the strained runs' mesh, without spin–orbit coupling), and then solves the Boltzmann equation with each state's own time. It counts polar optical phonons, from the permittivities and the one effective phonon above; sound waves, from the deformation potentials and the elastic constants; their piezoelectric fields; and ionised dopants, screened by the carriers. The carriers aren't allowed to screen the phonons' fields. To shorten its table of energies, AMSET is given a gap of 25 kT at most, which shows in the Fermi levels that it prints and lets heat excite too many carriers. That can spoil the conductivity and the Seebeck coefficient of the lightest doping, of which only the mobility is used. The elastic constants from the calculation of the elasticity, in GPa, were:

```
   92.4    36.7    36.6     0.0     2.1     0.0
   36.7    87.1    37.3     0.0    -1.0     0.0
   36.6    37.3    79.0     0.0    -1.1     0.0
    0.0     0.0     0.0    15.2     0.0    -1.8
    2.1    -1.0    -1.1     0.0    17.3     0.0
    0.0     0.0     0.0    -1.8     0.0    20.5
```

The piezoelectric constants from the calculation of the infrared response, in C/m², with rows for x, y and z and columns for the strains xx, yy, zz, yz, xz and xy, were:

```
    0.000     0.000     0.000     0.009     0.000     0.034
    0.093     0.088     0.309     0.000    -0.026     0.000
    0.000     0.000     0.000     0.093     0.000    -0.030
```

For holes at 300 K the rates were summed on a 51×15×9 mesh. Its first doping is so light that it stands for the pure crystal, and a negative one means electrons. AMSET printed:

```
DOS parameters:
  ├── emin: -0.67 eV
  ├── emax: 1.14 eV
  ├── dos weight: 2
  └── n points: 421
Generating tetrahedral DOS:
  └── time: 0.6814 s
Intrinsic DOS Fermi level: 0.3231 eV
Calculated Fermi levels:
  conc [cm⁻³]    temp [K]    E_fermi [eV]
-------------  ----------  --------------
     1.00e+15         300          0.3099
     3.00e+17         300          0.1710
     1.00e+18         300          0.1398
     3.00e+18         300          0.1113
     1.00e+19         300          0.0797
     3.00e+19         300          0.0499
     1.00e+20         300          0.0136
     3.00e+20         300         -0.0337
     1.00e+21         300         -0.2027
Calculated Fermi–Dirac cut-offs:
  ├── min: -0.437 eV
  └── max: 0.775 eV
Scattering mechanisms to be calculated: ADP, IMP, PIE, POP
Initializing deformation potential interpolator
Inverse screening length (β) and impurity concentration (Nᵢᵢ):
  conc [cm⁻³]    temp [K]    β² [a₀⁻²]    Nᵢᵢ [cm⁻³]
-------------  ----------  -----------  ------------
     1.00e+15         300     5.18e-07      1.00e+15
     3.00e+17         300     8.67e-05      3.00e+17
     1.00e+18         300     2.88e-04      1.00e+18
     3.00e+18         300     8.61e-04      3.00e+18
     1.00e+19         300     2.82e-03      1.00e+19
     3.00e+19         300     8.02e-03      3.00e+19
     1.00e+20         300     2.22e-02      1.00e+20
     3.00e+20         300     3.76e-02      3.00e+20
     1.00e+21         300     2.62e-02      1.00e+21
Initializing POP scattering
  ├── average N_po: 0.3222
  ├── ω_po: 55.45 2π THz
  └── ħω: 0.0365 eV
Forking 16 processes to calculate scattering
  └── time: 1.5645 s
Scattering information:
  └── # ir k-points: 1915
Calculating rates for spin-up band 1
  ├── # k-points within Fermi–Dirac cut-offs: 270
  └── time: 52.6977 s
Calculating rates for spin-up band 2
  ├── # k-points within Fermi–Dirac cut-offs: 270
  └── time: 31.0270 s
Calculating rates for spin-up band 3
  ├── # k-points within Fermi–Dirac cut-offs: 3780
  └── time: 287.7087 s
Calculating rates for spin-up band 4
  ├── # k-points within Fermi–Dirac cut-offs: 3780
  └── time: 294.8571 s
Calculating rates for spin-up band 5
  ├── # k-points within Fermi–Dirac cut-offs: 2835
  └── time: 104.5532 s
Interpolating missing scattering rates
  └── time: 0.1128 s
Filling scattering rates [s⁻¹] outside FD cutoffs with:
  conc [cm⁻³]    temp [K]       ADP       IMP       PIE       POP
-------------  ----------  --------  --------  --------  --------
     1.00e+15         300  3.25e+13  1.31e+10  6.10e+11  6.38e+14
     3.00e+17         300  3.25e+13  8.04e+11  6.10e+11  6.38e+14
     1.00e+18         300  3.25e+13  2.07e+12  6.10e+11  6.38e+14
     3.00e+18         300  3.25e+13  4.88e+12  6.10e+11  6.38e+14
     1.00e+19         300  3.25e+13  1.16e+13  6.10e+11  6.39e+14
     3.00e+19         300  3.25e+13  2.28e+13  6.10e+11  6.43e+14
     1.00e+20         300  3.25e+13  4.20e+13  6.10e+11  6.56e+14
     3.00e+20         300  3.25e+13  8.41e+13  6.10e+11  6.95e+14
     1.00e+21         300  3.25e+13  3.73e+14  6.10e+11  7.42e+14
Calculating conductivity, Seebeck, and electronic thermal conductivity
  └── time: 0.5972 s
Calculating overall mobility
  └── time: 0.2430 s
Average conductivity (σ), Seebeck (S) and mobility (μ) results:
  conc [cm⁻³]    temp [K]    σ [S/m]    S [µV/K]    μ [cm²/Vs]
-------------  ----------  ---------  ----------  ------------
     1.00e+15         300   5.12e-02   -3.99e+02           2.2
     3.00e+17         300   9.77e+00    6.47e+02           2.0
     1.00e+18         300   3.13e+01    5.45e+02           2.0
     3.00e+18         300   8.74e+01    4.52e+02           1.8
     1.00e+19         300   2.56e+02    3.48e+02           1.6
     3.00e+19         300   6.74e+02    2.52e+02           1.4
     1.00e+20         300   1.87e+03    1.41e+02           1.2
     3.00e+20         300   3.69e+03    4.12e+01           0.8
     1.00e+21         300   9.42e+03    5.41e+00           0.6
```

Without the dopants' scattering, the mobility that it returned for the pure crystal is, in cm²/(V s):

```
    6.68     0.00     0.00
    0.00     0.00     0.00
    0.00     0.00     0.00
```

Its mean is 2.23, and a coarser mesh of 41×13×7 gives 1.92. Single entries are less sure, and any that symmetry forbids come from the mesh. By how much the mobility falls as each cause's rates rise, the scattering is 78% by polar optical phonons, 21% by sound waves' deformation of the bands and 2% by sound waves' piezoelectric fields. With a mass of 2.58 mₑ the time between collisions is τ = μm/e = 3.3 fs. The thermal speed √(3kT/m) is 0.73 Å/fs, so the free path is 2.4 Å. That is no more than an atomic spacing, so the Boltzmann equation has failed here, and the value shows only that the mobility is low. AMSET's two meshes together took 1213 s on 16 CPUs (AMD EPYC).

| Holes per cm³ | Fermi level into the band (eV) | μ xx | μ yy | μ zz | Mean μ | Mean without the dopants' scattering |
| --- | --- | --- | --- | --- | --- | --- |
| 3×10¹⁷ | −0.171 | 6.10 | 0.00152 | 4.04×10⁻⁴ | 2.03 | 2.23 |
| 10¹⁸ | −0.140 | 5.87 | 0.00144 | 3.86×10⁻⁴ | 1.96 | 2.22 |
| 3×10¹⁸ | −0.111 | 5.45 | 0.00132 | 3.56×10⁻⁴ | 1.82 | 2.21 |
| 10¹⁹ | −0.080 | 4.80 | 0.00115 | 3.13×10⁻⁴ | 1.60 | 2.18 |
| 3×10¹⁹ | −0.050 | 4.20 | 9.99×10⁻⁴ | 2.75×10⁻⁴ | 1.40 | 2.09 |
| 10²⁰ | −0.014 | 3.50 | 7.58×10⁻⁴ | 2.13×10⁻⁴ | 1.17 | 1.79 |
| 3×10²⁰ | +0.034 | 2.30 | 3.09×10⁻⁴ | 9.57×10⁻⁵ | 0.767 | 1.11 |
| 10²¹ | +0.203 | 1.76 | 3.59×10⁻⁵ | 3.15×10⁻⁵ | 0.588 | 0.741 |

At 600 K there is none for holes. The scattering did not converge on the meshes that were used.

At 900 K there is none for holes. The scattering did not converge on the meshes that were used.

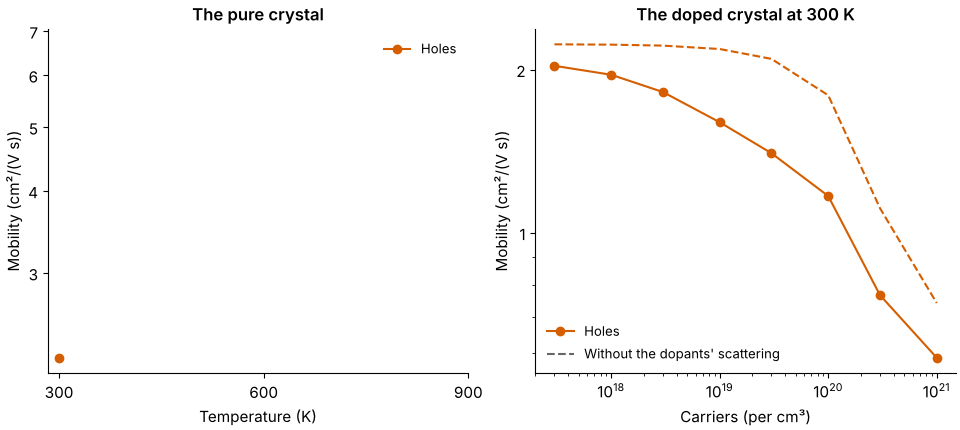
The mobility of holes in KRb3Ca6Au2F18 (F1), from the Boltzmann equation with calculated scattering rates. Lines are means over the three directions. On the right each carrier comes from one singly charged dopant. The free path is too short for the Boltzmann equation for holes at 300 K.

### Rates of scattering

A carrier can emit a polar phonon only once it has that much energy, so that rate steps up there. Dopants scatter slow carriers most.

At 300 K AMSET returned these rates for holes, per ps, averaged over the states in each range of energy. The dopants' are for 10¹⁹ per cm³.

| Energy from the edge (eV) | States | Deformation | Dopants | Piezoelectric | Polar phonons |
| --- | --- | --- | --- | --- | --- |
| 0.002 | 540 | 310 | 2300 | 130 | 260 |
| 0.013 | 540 | 97.3 | 352 | 7.88 | 263 |
| 0.035 | 540 | 64.2 | 245 | 2.75 | 482 |
| 0.067 | 478 | 47.4 | 162 | 1.34 | 1730 |
| 0.068 | 62 | 64.8 | 21.1 | 1.15 | 1680 |
| 0.105 | 458 | 37.7 | 106 | 0.731 | 1050 |
| 0.107 | 82 | 53.8 | 14.4 | 0.659 | 1020 |
| 0.150 | 540 | 33.3 | 30.7 | 0.424 | 924 |
| 0.197 | 540 | 27.7 | 2.84 | 0.258 | 860 |

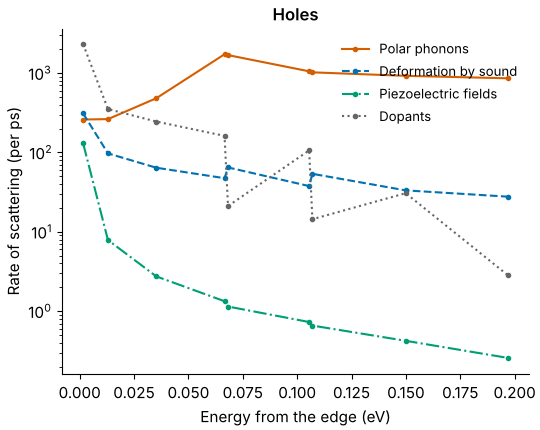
The rates at which holes in KRb3Ca6Au2F18 (F1) are scattered at 300 K, by cause, averaged over the states at each energy. The dopants' rate is for the doping that the table gives.

### The undoped crystal, and its dopants

A band holds carriers as N = 2(m kT/2πħ²)^(3/2) levels at its edge would, with m the density-of-states mass above. Heat then excites nᵢ = √(N_c N_v) exp(−E_g/2kT) of each kind. The gap is 2.840 + 3.380 = 6.220 eV, with the correction from the dielectric-dependent hybrid of r²SCAN, and is kept at its value for atoms at rest. Hybrids differ in how much exact exchange they mix in, and so in the gap. In the calculation of this polymorph's optics, HSE06 widens it by 3.825 − 2.886 = 0.939 eV. That would multiply nᵢ at 300 K by exp((3.380 − 0.939) eV/2kT), which is about 3.2×10²⁰, and shows how uncertain nᵢ is.

| T (K) | N_c (per cm³) | N_v (per cm³) | E_g/2kT | nᵢ (per cm³) | Fermi level above the valence top (eV) |
| --- | --- | --- | --- | --- | --- |
| 300 | 3.10×10²⁰ | 2.94×10²⁰ | 120.30 | 1.72×10⁻³² | 3.109 |
| 600 | 6.03×10²⁰ | 4.37×10²⁰ | 60.15 | 3.88×10⁻⁶ | 3.102 |
| 900 | 8.29×10²⁰ | 5.56×10²⁰ | 40.10 | 2610 | 3.094 |

A singly charged acceptor that kept the band's shape would hold one of its holes as a hydrogen atom does. With the mean static permittivity of 6.778, it is bound by 13.606 eV × 2.58/6.778² = 763 meV, at a radius of 0.529 Å × 6.778/2.58 = 1.4 Å. That is under 5 Å, too small for this picture, so the real level depends on the dopant and is likely to be deep.

A singly charged donor that kept the band's shape would hold one of its electrons as a hydrogen atom does. With the mean static permittivity of 6.778, it is bound by 13.606 eV × 8.08/6.778² = 2390 meV, at a radius of 0.529 Å × 6.778/8.08 = 0.44 Å. That is under 5 Å, too small for this picture, so the real level depends on the dopant and is likely to be deep.

Doping fills the band, which moves the absorption edge up once the Fermi level is inside it, and the free carriers reflect light below their plasma energy ħ√((σ/τ)/(ε_vac ε∞)), where ε_vac is the vacuum's permittivity. Carriers with a mass over 3 are left out. With a mean ε∞ of 2.41, at 300 K:

| Carriers | Per cm³ | Fermi level into the band (eV) | Mean σ/τ (10¹⁶ S/(m s)) | Plasma energy (eV) |
| --- | --- | --- | --- | --- |
| holes | 10¹⁸ | −0.147 | 1.09 | 0.0149 |
| holes | 10¹⁹ | −0.087 | 10.9 | 0.0471 |
| holes | 10²⁰ | −0.022 | 108 | 0.148 |
| holes | 10²¹ | +0.182 | 762 | 0.394 |

### Limits

A mass's error bar is its largest change when a tenth of the k-points is left out of the fit. An error bar on a value with calculated scattering is its change on a coarser mesh. That covers the sampling alone, and not the functional or the model. The holes' coupling to polar phonons is α = 8.3, and AMSET's rates are only of the first order in it, so their mobility from the Boltzmann equation is rough. Along [0 0 −1] and [0 −1 0] the holes' mass is over 3, so their motion that way would be by hopping, and band transport's values along it aren't to be believed. At 300 K the holes' free path is no more than an atomic spacing, so the Boltzmann equation fails there, with all that rests on it. Two of the holes' bands meet within 0.1 eV of the edge. The series rounds such a crossing, which can move the mass by more than its error bar. Two of the electrons' bands meet within 0.1 eV of the edge. The series rounds such a crossing, which can move the mass by more than its error bar. Spin–orbit coupling is left out of F1-1, though heavy elements make up much of a band edge in the run that relaxed the cell, so that side's mass is uncertain. No Boltzmann mobility is given for electrons. The electrons' conductivity mass is over 3 electron masses, so they would go only about an atomic spacing between collisions, and band transport doesn't describe them. Scattering by optical phonons' short-range forces, by other defects and by grain boundaries is left out, which makes a mobility too high. AMSET counts each collision with a polar phonon in full, though most only deflect a carrier slightly, which makes it too low. These mobilities are of carriers that stay in their bands. One that traps itself on a site hops in every direction, and its band's mobility then doesn't apply. AMSET can't tell whether that happens. Whether the crystal can be doped is a question for its defects.

Further known sources of error: the electrons' incomplete convergence; a numerical error that none of the above covers.

## The gap against temperature of KRb3Ca6Au2F18 in polymorph F1

Structure: F1-1 (P21), 60 atoms, which stands for 82% of the polymorph's weight at 300 K; these results are for that ordering alone

Atoms move even at 0 K, and that moves the band edges. The shift is found here by freezing the motion. In a supercell every phonon is given its root mean square amplitude at a temperature, with a random sign, and DFT gives the levels of that one arrangement. Each pattern of signs is calculated forward and reversed, which cancels every term that is odd in the displacements, and several patterns show how much is left of the cross terms between modes. The same signs serve at every temperature. Freezing the atoms is sound between levels that lie far more than a phonon's energy apart, and is rough for closer ones.

The levels are from VASP with r²SCAN+rVV10 at a cutoff of 500 eV. The density is summed at the one wave vector (¼, ¼, ¼) of the supercell, which can split degenerate levels a little, and the wave vectors of the band edges are added with no weight. The weighted point alone sets the Fermi level, so the occupations that VASP prints at the others mean nothing, and the edges are found by counting bands. Only differences from the same supercell at rest are used. A single edge's shift is measured from the cell's mean electrostatic potential, and only the gap's is free of that reference.

### The supercells and their phonons

A displaced supercell samples only the phonons whose waves fit it, so it should be wide in every direction. Among the multiples of the cell of its size, the roundest was taken, and a smaller one to show how much the size matters.

| Supercell | Atoms | Rows, in the cell's vectors | Lengths (Å) | Volume (Å³) |
| --- | --- | --- | --- | --- |
| Main | 120 | 2 0 0; 1 1 0; 0 0 1 | 7.07, 12.60, 22.39 | 1926 |
| Small | 60 | 1 0 0; 0 1 0; 0 0 1 | 3.53, 12.18, 22.39 | 963 |

The phonons come from PET-MAD, a potential learned from r²SCAN, which is the one meant here unless another is named, by displacements of 0.02 Å at DFT's lattice. Its atoms were first relaxed, and moved by at most 0.055 Å. The modes are then laid on DFT's own positions. The main supercell has 357 modes besides the translations, all real. Their frequencies in THz are:

```
0.56 0.67 0.69 0.83 0.85 0.91 0.92 0.94 0.98 1.15 1.18 1.33 1.37 1.38 1.38 1.43
1.43 1.49 1.53 1.57 1.57 1.58 1.58 1.64 1.65 1.66 1.70 1.74 1.74 1.79 1.82 1.84
2.04 2.04 2.05 2.06 2.18 2.18 2.24 2.27 2.29 2.29 2.31 2.38 2.39 2.42 2.42 2.46
2.48 2.55 2.56 2.57 2.65 2.66 2.67 2.72 2.72 2.78 2.78 2.81 2.84 2.90 2.90 2.93
3.01 3.02 3.03 3.10 3.11 3.12 3.16 3.20 3.21 3.23 3.26 3.27 3.36 3.38 3.39 3.40
3.41 3.50 3.52 3.53 3.55 3.60 3.63 3.69 3.70 3.74 3.76 3.78 3.79 3.79 3.81 3.84
3.89 3.90 3.99 4.03 4.03 4.12 4.17 4.17 4.18 4.21 4.25 4.26 4.35 4.41 4.42 4.43
4.46 4.51 4.52 4.59 4.59 4.62 4.67 4.70 4.71 4.72 4.75 4.84 4.86 4.90 4.91 4.93
4.94 4.96 5.00 5.01 5.09 5.12 5.17 5.20 5.30 5.33 5.34 5.35 5.39 5.45 5.48 5.48
5.49 5.49 5.54 5.57 5.57 5.61 5.64 5.66 5.67 5.68 5.70 5.78 5.80 5.83 5.88 5.89
5.92 5.97 6.01 6.12 6.16 6.18 6.22 6.23 6.25 6.29 6.30 6.33 6.35 6.35 6.48 6.49
6.51 6.54 6.55 6.55 6.58 6.63 6.67 6.70 6.72 6.79 6.79 6.80 6.81 6.92 7.01 7.03
7.04 7.04 7.05 7.10 7.11 7.19 7.20 7.21 7.23 7.26 7.27 7.32 7.33 7.33 7.46 7.48
7.51 7.52 7.53 7.59 7.63 7.64 7.66 7.66 7.73 7.74 7.74 7.83 7.85 7.85 7.90 7.99
8.00 8.01 8.04 8.14 8.17 8.18 8.22 8.23 8.23 8.24 8.26 8.27 8.31 8.41 8.48 8.51
8.52 8.52 8.54 8.57 8.63 8.63 8.68 8.75 8.81 8.81 8.85 8.86 8.89 8.91 9.00 9.03
9.04 9.07 9.11 9.12 9.15 9.20 9.23 9.24 9.24 9.25 9.29 9.32 9.34 9.37 9.38 9.42
9.46 9.53 9.56 9.63 9.64 9.65 9.69 9.73 9.74 9.76 9.86 9.87 9.88 9.89 9.95 9.96
10.02 10.05 10.06 10.06 10.10 10.20 10.21 10.29 10.31 10.32 10.34 10.46 10.53 10.56 10.59 10.63
10.70 10.73 10.75 10.76 10.82 10.88 10.89 10.90 10.99 11.01 11.05 11.07 11.07 11.09 11.15 11.16
11.24 11.29 11.29 11.41 11.52 11.78 11.79 11.89 11.90 12.00 12.03 12.09 12.11 12.28 12.32 12.38
12.57 12.76 12.91 12.98 13.17 13.32 13.36 13.65 13.67 13.82 13.85 14.34 14.47 15.09 15.12 15.38
15.39 15.46 15.53 15.96 16.39
```

A mode of angular frequency ω has the mean square amplitude σ² = (ħ/2ω) coth(ħω/2kT), in coordinates weighted by the square root of the mass. Summed over the modes, that gives each element's root mean square displacement along one axis, in pm:

| T (K) | F | K | Ca | Rb | Au |
| --- | --- | --- | --- | --- | --- |
| 0 | 6.7 | 6.1 | 4.9 | 4.8 | 4.2 |
| 75 | 7.8 | 8.1 | 5.8 | 6.4 | 7.3 |
| 150 | 9.6 | 10.7 | 7.3 | 8.6 | 10.2 |
| 300 | 12.9 | 14.8 | 9.8 | 11.9 | 14.4 |
| 600 | 18.0 | 20.8 | 13.7 | 16.8 | 20.3 |

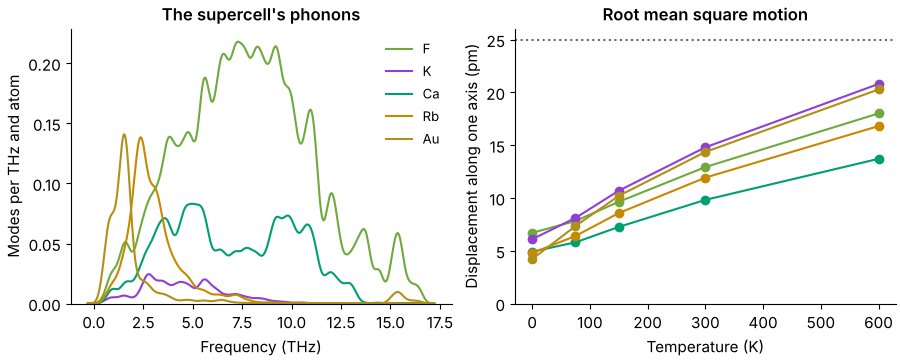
The phonons from which the supercell of 120 atoms is displaced, divided among the elements by their shares of each mode's kinetic energy (left), and each element's harmonic motion (right). Temperatures at which any element passes the dotted line aren't used.

Harmonic motion is taken as a guide only up to 25 pm, and the supercells are displaced as at 0, 300 and 600 K.

### The main supercell, of 120 atoms

At rest its 1040 electrons fill 520 bands. VASP's settings, its cycles and its levels round the gap were:

```
ENCUT = 500
EDIFF = 3.6e-05
NBANDS = 628
ISMEAR = 0
SIGMA = 0.02
METAGGA = R2SCAN
LUSE_VDW = True
BPARAM = 11.95
CPARAM = 0.0093
ISYM = -1
```

```
       N       E                     dE             d eps       ncg     rms          rms(c)
DAV:   1     0.220672251140E+05    0.22067E+05   -0.47093E+05  4065   0.178E+03
DAV:   2     0.321242245470E+04   -0.18855E+05   -0.18231E+05  4785   0.905E+02
DAV:   3    -0.142999325350E+04   -0.46424E+04   -0.44849E+04  7290   0.504E+02
DAV:   4    -0.201354529687E+04   -0.58355E+03   -0.57333E+03  6990   0.237E+02
DAV:   5    -0.208113478845E+04   -0.67589E+02   -0.65879E+02  7335   0.651E+01
DAV:   6    -0.209344901592E+04   -0.12314E+02   -0.11932E+02  7005   0.235E+01    0.590E+02
DAV:   7    -0.161582770199E+04    0.47762E+03   -0.16386E+02  5445   0.382E+01    0.262E+02
DAV:   8    -0.157599177797E+04    0.39836E+02   -0.44520E+01  6765   0.202E+01    0.814E+01
DAV:   9    -0.155129728191E+04    0.24694E+02   -0.25469E+01  7155   0.121E+01    0.595E+01
DAV:  10    -0.152908283999E+04    0.22214E+02   -0.23320E+01  6870   0.130E+01    0.516E+01
DAV:  11    -0.151144756051E+04    0.17635E+02   -0.50269E+01  6645   0.183E+01    0.401E+01
DAV:  12    -0.151109525022E+04    0.35231E+00   -0.18144E+01  6720   0.101E+01    0.326E+01
DAV:  13    -0.151168208266E+04   -0.58683E+00   -0.25683E+00  6945   0.443E+00    0.293E+01
DAV:  14    -0.151178548243E+04   -0.10340E+00   -0.46724E-01  7050   0.279E+00    0.334E+01
DAV:  15    -0.151145903991E+04    0.32644E+00   -0.42342E+00  6540   0.831E+00    0.447E+01
DAV:  16    -0.151164247379E+04   -0.18343E+00   -0.19122E+00  6315   0.441E+00    0.507E+01
DAV:  17    -0.151156012376E+04    0.82350E-01   -0.29784E-01  6480   0.244E+00    0.413E+01
DAV:  18    -0.151140036287E+04    0.15976E+00   -0.21152E-01  6795   0.179E+00    0.317E+01
DAV:  19    -0.151132790524E+04    0.72458E-01   -0.26100E-01  6915   0.164E+00    0.172E+01
DAV:  20    -0.151133666582E+04   -0.87606E-02   -0.31981E-02  6615   0.561E-01    0.159E+01
DAV:  21    -0.151132981948E+04    0.68463E-02   -0.25625E-02  7080   0.441E-01    0.495E+00
DAV:  22    -0.151132845558E+04    0.13639E-02   -0.13162E-01  6600   0.829E-01    0.183E+01
DAV:  23    -0.151132945025E+04   -0.99467E-03   -0.18247E-02  7155   0.316E-01    0.185E+01
DAV:  24    -0.151133181281E+04   -0.23626E-02   -0.50864E-03  7050   0.154E-01    0.221E+01
DAV:  25    -0.151133216447E+04   -0.35166E-03   -0.19605E-03  6855   0.103E-01    0.226E+01
DAV:  26    -0.151132935163E+04    0.28128E-02   -0.84599E-04  6435   0.853E-02    0.211E+01
DAV:  27    -0.151132180346E+04    0.75482E-02   -0.14506E-02  6465   0.238E-01    0.128E+01
DAV:  28    -0.151132234148E+04   -0.53802E-03   -0.16609E-02  6855   0.121E-01    0.808E+00
DAV:  29    -0.151132358215E+04   -0.12407E-02   -0.13296E-03  5835   0.985E-02    0.876E+00
DAV:  30    -0.151132971266E+04   -0.61305E-02   -0.16585E-02  6525   0.306E-01    0.170E+01
DAV:  31    -0.151132459868E+04    0.51140E-02   -0.98837E-03  6075   0.209E-01    0.107E+01
DAV:  32    -0.151132387448E+04    0.72419E-03   -0.24325E-02  6705   0.175E-01    0.160E+00
DAV:  33    -0.151132429688E+04   -0.42240E-03   -0.43287E-03  6375   0.120E-01    0.174E+00
DAV:  34    -0.151132465689E+04   -0.36001E-03   -0.19002E-03  5280   0.524E-02    0.224E+00
DAV:  35    -0.151132520887E+04   -0.55198E-03   -0.93749E-04  6150   0.580E-02    0.389E+00
DAV:  36    -0.151132529027E+04   -0.81399E-04   -0.91671E-04  5625   0.636E-02    0.570E+00
DAV:  37    -0.151132486141E+04    0.42886E-03   -0.10827E-03  5940   0.972E-02    0.701E+00
DAV:  38    -0.151132534434E+04   -0.48293E-03   -0.91020E-04  6120   0.732E-02    0.858E+00
DAV:  39    -0.151132491035E+04    0.43400E-03   -0.22147E-04  3555   0.531E-02    0.846E+00
DAV:  40    -0.151132451507E+04    0.39527E-03   -0.38990E-04  5205   0.580E-02    0.847E+00
DAV:  41    -0.151132405164E+04    0.46343E-03   -0.16509E-04  4065   0.497E-02    0.815E+00
DAV:  42    -0.151132380474E+04    0.24689E-03   -0.91227E-05  3015   0.332E-02    0.788E+00
DAV:  43    -0.151132321786E+04    0.58689E-03   -0.31129E-04  4620   0.398E-02    0.700E+00
DAV:  44    -0.151132292900E+04    0.28886E-03   -0.23745E-04  3450   0.520E-02    0.598E+00
DAV:  45    -0.151132238831E+04    0.54070E-03   -0.58771E-04  5550   0.452E-02    0.443E+00
DAV:  46    -0.151132212111E+04    0.26719E-03   -0.19462E-04  3450   0.391E-02    0.395E+00
DAV:  47    -0.151132205380E+04    0.67318E-04   -0.73431E-05  2685   0.275E-02    0.378E+00
DAV:  48    -0.151132179848E+04    0.25532E-03   -0.27696E-04  4065   0.391E-02    0.292E+00
DAV:  49    -0.151132165823E+04    0.14024E-03   -0.20354E-04  3720   0.378E-02    0.241E+00
DAV:  50    -0.151132157560E+04    0.82630E-04   -0.13749E-04  3060   0.333E-02    0.194E+00
DAV:  51    -0.151132147720E+04    0.98409E-04   -0.17992E-04  3540   0.368E-02    0.136E+00
DAV:  52    -0.151132139141E+04    0.85788E-04   -0.22148E-04  3765   0.352E-02    0.553E-01
DAV:  53    -0.151132138269E+04    0.87159E-05   -0.82423E-05  2700   0.357E-02
   1 F= -.15113214E+04 E0= -.15113214E+04  d E =-.298235E-22
```

```
 k-point     3 :       0.0000    0.0000    0.0000
  band No.  band energies     occupation
    515       1.3075      2.00000
    516       1.3084      2.00000
    517       1.4373      2.00000
    518       1.4386      2.00000
    519       1.9162      0.00017
    520       1.9182      0.00009
    521       4.7295      0.00000
    522       4.7560      0.00000
    523       5.5082      0.00000
    524       5.5227      0.00000
    525       5.7959      0.00000
    526       5.7975      0.00000
```

In the supercell's zone the valence edge lies at Γ, and the conduction edge at Γ. The gap at rest is 4.7295 − 1.9182 = 2.8113 eV, the energy is −1511.3214 eV, and the root mean square force 0.010 eV/Å.

Vibrations mix levels that are closer than a phonon's energy, which here reaches 68 meV. So each edge is followed as the mean of a group of levels, cut off at the widest spacing that starts within 68 meV of the edge and ends beyond 35 meV. That is the mean of 2 levels within 0.002 eV for the valence edge, at 1.9172 eV, and the mean of 2 levels within 0.027 eV for the conduction edge, at 4.7428 eV. Their separation at rest is 2.8256 eV, and its change is taken as the gap's shift.

#### Main supercell at 0 K

Pattern 1, forward: 12 cycles, energy −1508.8359 eV, root mean square force 0.370 eV/Å.

```
 k-point     3 :       0.0000    0.0000    0.0000
  band No.  band energies     occupation
    515       1.1324      2.00000
    516       1.1926      2.00000
    517       1.3962      2.00000
    518       1.5039      2.00000
    519       1.6650      2.00000
    520       2.0236      0.00001
    521       4.2792      0.00000
    522       4.8136      0.00000
    523       5.1620      0.00000
    524       5.5425      0.00000
    525       5.5776      0.00000
    526       5.6897      0.00000
```

Pattern 1, reversed: 12 cycles, energy −1508.8723 eV, root mean square force 0.370 eV/Å.

```
 k-point     3 :       0.0000    0.0000    0.0000
  band No.  band energies     occupation
    515       1.2178      2.00000
    516       1.3512      2.00000
    517       1.5038      2.00000
    518       1.6784      2.00000
    519       1.8322      2.00000
    520       2.1773      1.98838
    521       4.5588      0.00000
    522       5.1606      0.00000
    523       5.4505      0.00000
    524       5.7102      0.00000
    525       5.7887      0.00000
    526       6.0160      0.00000
```

Pattern 2, forward: 13 cycles, energy −1508.8528 eV, root mean square force 0.381 eV/Å.

```
 k-point     3 :       0.0000    0.0000    0.0000
  band No.  band energies     occupation
    515       1.1491      2.00000
    516       1.2314      2.00000
    517       1.5141      2.00000
    518       1.6336      2.00000
    519       1.7797      2.00000
    520       2.1463      2.00000
    521       4.6739      0.00000
    522       4.9693      0.00000
    523       5.3561      0.00000
    524       5.6126      0.00000
    525       5.6877      0.00000
    526       5.9791      0.00000
```

Pattern 2, reversed: 12 cycles, energy −1508.8741 eV, root mean square force 0.360 eV/Å.

```
 k-point     3 :       0.0000    0.0000    0.0000
  band No.  band energies     occupation
    515       1.0647      2.00000
    516       1.1798      2.00000
    517       1.4449      2.00000
    518       1.6362      2.00000
    519       1.6647      2.00000
    520       2.0655      0.00000
    521       4.2955      0.00000
    522       4.7103      0.00000
    523       5.3093      0.00000
    524       5.5012      0.00000
    525       5.6514      0.00000
    526       5.7860      0.00000
```

Pattern 3, forward: 16 cycles, energy −1508.7972 eV, root mean square force 0.385 eV/Å.

```
 k-point     3 :       0.0000    0.0000    0.0000
  band No.  band energies     occupation
    515       1.1631      2.00000
    516       1.3205      2.00000
    517       1.5308      2.00000
    518       1.6877      2.00000
    519       1.8010      2.00000
    520       2.1986      0.27017
    521       4.5900      0.00000
    522       5.1453      0.00000
    523       5.4290      0.00000
    524       5.6974      0.00000
    525       5.8482      0.00000
    526       5.9923      0.00000
```

Pattern 3, reversed: 14 cycles, energy −1508.8650 eV, root mean square force 0.366 eV/Å.

```
 k-point     3 :       0.0000    0.0000    0.0000
  band No.  band energies     occupation
    515       1.0433      2.00000
    516       1.1468      2.00000
    517       1.4428      2.00000
    518       1.5400      2.00000
    519       1.6247      2.00000
    520       2.0374      2.00000
    521       4.2116      0.00000
    522       4.7821      0.00000
    523       5.0771      0.00000
    524       5.4438      0.00000
    525       5.5304      0.00000
    526       5.6403      0.00000
```

| Pattern | Separation, forward (eV) | Reversed (eV) | Their mean (eV) | Less that at rest (meV) | Valence edge's shift (meV) | Conduction edge's shift (meV) |
| --- | --- | --- | --- | --- | --- | --- |
| 1 | 2.7021 | 2.8550 | 2.7785 | −47.0 | +7.3 | −39.7 |
| 2 | 2.8586 | 2.6378 | 2.7482 | −77.4 | −3.1 | −80.5 |
| 3 | 2.8678 | 2.6658 | 2.7668 | −58.7 | −1.8 | −60.5 |

The mean shift of the gap is −61.0 meV, with a standard error of 8.8 meV over the 3 patterns.

#### Main supercell at 300 K

Pattern 1, forward: 12 cycles, energy −1505.9616 eV, root mean square force 0.491 eV/Å.

```
 k-point     3 :       0.0000    0.0000    0.0000
  band No.  band energies     occupation
    515       1.1153      2.00000
    516       1.1898      2.00000
    517       1.3643      2.00000
    518       1.5587      2.00000
    519       1.6682      2.00000
    520       2.1255      2.00000
    521       4.2013      0.00000
    522       4.7535      0.00000
    523       5.1149      0.00000
    524       5.5005      0.00000
    525       5.5538      0.00000
    526       5.5980      0.00000
```

Pattern 1, reversed: 13 cycles, energy −1506.1937 eV, root mean square force 0.468 eV/Å.

```
 k-point     3 :       0.0000    0.0000    0.0000
  band No.  band energies     occupation
    515       1.1564      2.00000
    516       1.3891      2.00000
    517       1.5866      2.00000
    518       1.7447      2.00000
    519       1.8042      2.00000
    520       2.2544      0.03023
    521       4.3424      0.00000
    522       5.2068      0.00000
    523       5.3185      0.00000
    524       5.6921      0.00000
    525       5.7911      0.00000
    526       5.9363      0.00000
```

Pattern 2, forward: 13 cycles, energy −1506.0704 eV, root mean square force 0.494 eV/Å.

```
 k-point     3 :       0.0000    0.0000    0.0000
  band No.  band energies     occupation
    515       1.1655      2.00000
    516       1.2207      2.00000
    517       1.4806      2.00000
    518       1.6575      2.00000
    519       1.7500      2.00000
    520       2.1572      1.97266
    521       4.5243      0.00000
    522       4.8712      0.00000
    523       5.2426      0.00000
    524       5.5798      0.00000
    525       5.6144      0.00000
    526       5.9060      0.00000
```

Pattern 2, reversed: 14 cycles, energy −1506.1702 eV, root mean square force 0.460 eV/Å.

```
 k-point     3 :       0.0000    0.0000    0.0000
  band No.  band energies     occupation
    515       1.1106      2.00000
    516       1.1657      2.00000
    517       1.4643      2.00000
    518       1.5929      2.00000
    519       1.8565      2.00000
    520       2.1874      2.00000
    521       4.0307      0.00000
    522       4.7284      0.00000
    523       5.1342      0.00000
    524       5.3430      0.00000
    525       5.6300      0.00000
    526       5.7826      0.00000
```

Pattern 3, forward: 12 cycles, energy −1506.0922 eV, root mean square force 0.490 eV/Å.

```
 k-point     3 :       0.0000    0.0000    0.0000
  band No.  band energies     occupation
    515       1.2315      2.00000
    516       1.2756      2.00000
    517       1.6325      2.00000
    518       1.6442      2.00000
    519       1.8164      2.00000
    520       2.3373      0.00427
    521       4.3189      0.00000
    522       5.2255      0.00000
    523       5.2668      0.00000
    524       5.5594      0.00000
    525       5.7811      0.00000
    526       5.9356      0.00000
```

Pattern 3, reversed: 13 cycles, energy −1506.1020 eV, root mean square force 0.472 eV/Å.

```
 k-point     3 :       0.0000    0.0000    0.0000
  band No.  band energies     occupation
    515       1.0516      2.00000
    516       1.1372      2.00000
    517       1.4879      2.00000
    518       1.5648      2.00000
    519       1.7382      2.00000
    520       2.2142      1.36490
    521       3.9217      0.00000
    522       4.7806      0.00000
    523       4.8168      0.00000
    524       5.1548      0.00000
    525       5.3942      0.00000
    526       5.5548      0.00000
```

| Pattern | Separation, forward (eV) | Reversed (eV) | Their mean (eV) | Less that at rest (meV) | Valence edge's shift (meV) | Conduction edge's shift (meV) |
| --- | --- | --- | --- | --- | --- | --- |
| 1 | 2.5805 | 2.7453 | 2.6629 | −162.6 | +45.9 | −116.8 |
| 2 | 2.7442 | 2.3576 | 2.5509 | −274.7 | +70.6 | −204.1 |
| 3 | 2.6953 | 2.3749 | 2.5351 | −290.4 | +109.3 | −181.1 |

The mean shift of the gap is −242.6 meV, with a standard error of 40.2 meV over the 3 patterns.

#### Main supercell at 600 K

Pattern 1, forward: 49 cycles, energy −1500.9314 eV, root mean square force 0.706 eV/Å.

```
 k-point     3 :       0.0000    0.0000    0.0000
  band No.  band energies     occupation
    515       1.1316      2.00000
    516       1.1882      2.00000
    517       1.3342      2.00000
    518       1.5668      2.00000
    519       1.6481      2.00000
    520       2.2763      1.97627
    521       4.0573      0.00000
    522       4.6472      0.00000
    523       5.0206      0.00000
    524       5.4393      0.00000
    525       5.4479      0.00000
    526       5.5321      0.00000
```

Pattern 1, reversed: 34 cycles, energy −1501.5898 eV, root mean square force 0.657 eV/Å.

```
 k-point     3 :       0.0000    0.0000    0.0000
  band No.  band energies     occupation
    515       1.2544      2.00000
    516       1.4289      2.00000
    517       1.7180      2.00000
    518       1.7696      2.00000
    519       1.8691      2.00000
    520       2.3782      2.00000
    521       4.1133      0.00000
    522       5.1895      0.00000
    523       5.3099      0.00000
    524       5.6793      0.00000
    525       5.8295      0.00000
    526       5.8885      0.00000
```

Pattern 2, forward: 12 cycles, energy −1501.2684 eV, root mean square force 0.711 eV/Å.

```
 k-point     3 :       0.0000    0.0000    0.0000
  band No.  band energies     occupation
    515       1.2423      2.00000
    516       1.3516      2.00000
    517       1.4886      2.00000
    518       1.7011      2.00000
    519       1.7388      2.00000
    520       2.1984      0.23654
    521       4.3682      0.00000
    522       4.7729      0.00000
    523       5.1088      0.00000
    524       5.4863      0.00000
    525       5.5814      0.00000
    526       5.7533      0.00000
```

Pattern 2, reversed: 14 cycles, energy −1501.5466 eV, root mean square force 0.641 eV/Å.

```
 k-point     3 :       0.0000    0.0000    0.0000
  band No.  band energies     occupation
    515       1.2431      2.00000
    516       1.3296      2.00000
    517       1.4724      2.00000
    518       1.4877      2.00000
    519       2.0610      2.00000
    520       2.3130      1.99999
    521       3.7061      0.00000
    522       4.6954      0.00000
    523       4.8315      0.00000
    524       5.2277      0.00000
    525       5.5953      0.00000
    526       5.7327      0.00000
```

Pattern 3, forward: 12 cycles, energy −1501.4413 eV, root mean square force 0.681 eV/Å.

```
 k-point     3 :       0.0000    0.0000    0.0000
  band No.  band energies     occupation
    515       1.3702      2.00000
    516       1.4755      2.00000
    517       1.5432      2.00000
    518       1.7237      2.00000
    519       1.9172      2.00000
    520       2.4591      2.00000
    521       4.0750      0.00000
    522       5.1253      0.00000
    523       5.2596      0.00000
    524       5.4210      0.00000
    525       5.6802      0.00000
    526       5.9622      0.00000
```

Pattern 3, reversed: 12 cycles, energy −1501.4180 eV, root mean square force 0.652 eV/Å.

```
 k-point     3 :       0.0000    0.0000    0.0000
  band No.  band energies     occupation
    515       1.2233      2.00000
    516       1.3064      2.00000
    517       1.3477      2.00000
    518       1.6600      2.00000
    519       1.8752      2.00000
    520       2.3690      2.00000
    521       3.6096      0.00000
    522       4.4566      0.00000
    523       4.7814      0.00000
    524       4.8370      0.00000
    525       5.2191      0.00000
    526       5.5279      0.00000
```

| Pattern | Separation, forward (eV) | Reversed (eV) | Their mean (eV) | Less that at rest (meV) | Valence edge's shift (meV) | Conduction edge's shift (meV) |
| --- | --- | --- | --- | --- | --- | --- |
| 1 | 2.3900 | 2.5277 | 2.4589 | −366.7 | +125.7 | −240.9 |
| 2 | 2.6019 | 2.0137 | 2.3079 | −517.7 | +160.6 | −357.1 |
| 3 | 2.4120 | 1.9110 | 2.1615 | −664.1 | +237.9 | −426.1 |

The mean shift of the gap is −516.1 meV, with a standard error of 85.9 meV over the 3 patterns.

### The small supercell, of 60 atoms

At rest its 520 electrons fill 260 bands. VASP's settings, its cycles and its levels round the gap were:

```
ENCUT = 500
EDIFF = 1.8e-05
NBANDS = 314
ISMEAR = 0
SIGMA = 0.02
METAGGA = R2SCAN
LUSE_VDW = True
BPARAM = 11.95
CPARAM = 0.0093
ISYM = -1
```

```
       N       E                     dE             d eps       ncg     rms          rms(c)
DAV:   1    -0.756442937461E+03   -0.75644E+03   -0.26993E-04  2205   0.444E-02    0.127E-01
DAV:   2    -0.756442937957E+03   -0.49568E-06   -0.32764E-05  1740   0.345E-02    0.124E-01
DAV:   3    -0.756442938054E+03   -0.96705E-07   -0.73533E-06  1485   0.169E-02    0.973E-02
DAV:   4    -0.756442939445E+03   -0.13917E-05   -0.68301E-06  1485   0.205E-02    0.182E-02
DAV:   5    -0.756442940801E+03   -0.13552E-05   -0.42964E-06  1470   0.166E-02    0.753E-03
DAV:   6    -0.756442940439E+03    0.36101E-06   -0.29173E-06  1440   0.109E-02    0.739E-03
DAV:   7    -0.756442939732E+03    0.70709E-06   -0.20688E-06  1440   0.107E-02    0.102E-02
DAV:   8    -0.756442938980E+03    0.75226E-06   -0.22797E-06  1440   0.868E-03    0.664E-03
DAV:   9    -0.756442938516E+03    0.46428E-06   -0.17102E-06  1440   0.932E-03    0.658E-03
DAV:  10    -0.756442938705E+03   -0.18963E-06   -0.13083E-06  1350   0.699E-03    0.716E-03
DAV:  11    -0.756442938876E+03   -0.17083E-06   -0.11509E-06  1350   0.712E-03    0.819E-03
DAV:  12    -0.756442938669E+03    0.20776E-06   -0.12225E-06  1350   0.632E-03
   1 F= -.75644294E+03 E0= -.75644294E+03  d E =-.289064-162
```

```
 k-point     2 :       0.4286   -0.5000    0.0000
  band No.  band energies     occupation
    255       0.6848      2.00000
    256       0.6851      2.00000
    257       1.2386      2.00000
    258       1.2399      2.00000
    259       1.7908      1.40877
    260       1.7929      1.30413
    261       5.4567      0.00000
    262       5.4576      0.00000
    263       6.4600      0.00000
    264       6.4616      0.00000
    265       6.7206      0.00000
    266       6.7233      0.00000
 k-point     3 :       0.0000    0.0000    0.0000
  band No.  band energies     occupation
    255       0.6368      2.00000
    256       0.6371      2.00000
    257       0.6766      2.00000
    258       0.6771      2.00000
    259       1.2576      2.00000
    260       1.2586      2.00000
    261       4.6826      0.00000
    262       4.7095      0.00000
    263       5.4665      0.00000
    264       5.4815      0.00000
    265       6.5375      0.00000
    266       6.6151      0.00000
```

In the supercell's zone the valence edge lies at (0.429, −0.5, 0), and the conduction edge at Γ. The gap at rest is 4.6826 − 1.7929 = 2.8897 eV, the energy is −756.4429 eV, and the root mean square force 0.029 eV/Å.

Vibrations mix levels that are closer than a phonon's energy, which here reaches 68 meV. So each edge is followed as the mean of a group of levels, cut off at the widest spacing that starts within 68 meV of the edge and ends beyond 35 meV. That is the mean of 2 levels within 0.002 eV for the valence edge, at 1.7918 eV, and the mean of 2 levels within 0.027 eV for the conduction edge, at 4.6960 eV. Their separation at rest is 2.9042 eV, and its change is taken as the gap's shift.

#### Small supercell at 300 K

Pattern 1, forward: 15 cycles, energy −753.8992 eV, root mean square force 0.516 eV/Å.

```
 k-point     2 :       0.4286   -0.5000    0.0000
  band No.  band energies     occupation
    255       0.8225      2.00000
    256       0.9251      2.00000
    257       1.0035      2.00000
    258       1.2584      2.00000
    259       1.5290      1.98890
    260       1.8692      0.00000
    261       5.0019      0.00000
    262       5.8709      0.00000
    263       6.0621      0.00000
    264       6.2737      0.00000
    265       6.7671      0.00000
    266       7.2628      0.00000
 k-point     3 :       0.0000    0.0000    0.0000
  band No.  band energies     occupation
    255       0.6458      2.00000
    256       0.6731      2.00000
    257       0.7385      2.00000
    258       0.9210      2.00000
    259       0.9829      2.00000
    260       1.1204      2.00000
    261       4.3201      0.00000
    262       4.9339      0.00000
    263       5.4031      0.00000
    264       5.9864      0.00000
    265       6.3149      0.00000
    266       6.6816      0.00000
```

Pattern 1, reversed: 12 cycles, energy −753.7568 eV, root mean square force 0.470 eV/Å.

```
 k-point     2 :       0.4286   -0.5000    0.0000
  band No.  band energies     occupation
    255       0.9854      2.00000
    256       1.0818      2.00000
    257       1.1709      2.00000
    258       1.6174      2.00000
    259       1.7179      2.00000
    260       2.1386      0.00000
    261       4.6288      0.00000
    262       5.7312      0.00000
    263       5.9459      0.00000
    264       6.2844      0.00000
    265       6.8341      0.00000
    266       7.0882      0.00000
 k-point     3 :       0.0000    0.0000    0.0000
  band No.  band energies     occupation
    255       0.8065      2.00000
    256       0.9172      2.00000
    257       1.0064      2.00000
    258       1.1263      2.00000
    259       1.4740      2.00000
    260       1.6885      2.00000
    261       3.7882      0.00000
    262       4.7931      0.00000
    263       4.8874      0.00000
    264       5.6998      0.00000
    265       6.4254      0.00000
    266       6.8622      0.00000
```

Pattern 2, forward: 13 cycles, energy −753.8357 eV, root mean square force 0.497 eV/Å.

```
 k-point     2 :       0.4286   -0.5000    0.0000
  band No.  band energies     occupation
    255       0.8862      2.00000
    256       0.9578      2.00000
    257       1.0137      2.00000
    258       1.4018      2.00000
    259       1.4834      2.00000
    260       2.0753      0.00000
    261       5.2351      0.00000
    262       5.4775      0.00000
    263       6.2077      0.00000
    264       6.5157      0.00000
    265       6.5572      0.00000
    266       6.7904      0.00000
 k-point     3 :       0.0000    0.0000    0.0000
  band No.  band energies     occupation
    255       0.6074      2.00000
    256       0.7597      2.00000
    257       0.8456      2.00000
    258       0.8734      2.00000
    259       0.9097      2.00000
    260       1.6557      2.00000
    261       4.4529      0.00000
    262       4.7121      0.00000
    263       5.2056      0.00000
    264       5.4109      0.00000
    265       6.2651      0.00000
    266       6.7853      0.00000
```

Pattern 2, reversed: 12 cycles, energy −753.7931 eV, root mean square force 0.513 eV/Å.

```
 k-point     2 :       0.4286   -0.5000    0.0000
  band No.  band energies     occupation
    255       0.9007      2.00000
    256       0.9785      2.00000
    257       1.0244      2.00000
    258       1.4592      2.00000
    259       1.4894      2.00000
    260       2.0850      0.00000
    261       5.3028      0.00000
    262       5.6303      0.00000
    263       6.2299      0.00000
    264       6.5657      0.00000
    265       6.6232      0.00000
    266       7.0100      0.00000
 k-point     3 :       0.0000    0.0000    0.0000
  band No.  band energies     occupation
    255       0.6477      2.00000
    256       0.8430      2.00000
    257       0.8860      2.00000
    258       0.8869      2.00000
    259       0.9221      2.00000
    260       1.6295      2.00000
    261       4.5328      0.00000
    262       4.8622      0.00000
    263       5.3432      0.00000
    264       5.7189      0.00000
    265       6.3002      0.00000
    266       6.8506      0.00000
```

| Pattern | Separation, forward (eV) | Reversed (eV) | Their mean (eV) | Less that at rest (meV) | Valence edge's shift (meV) | Conduction edge's shift (meV) |
| --- | --- | --- | --- | --- | --- | --- |
| 1 | 2.9279 | 2.3624 | 2.6452 | −259.0 | +21.8 | −237.2 |
| 2 | 2.8031 | 2.9103 | 2.8567 | −47.5 | −8.6 | −56.0 |

The mean shift of the gap is −153.3 meV, with a standard error of 105.8 meV over the 2 patterns.

### Wider groups of levels

Displacements also make the edge's levels repel those a little further out. That narrows the gap in the real crystal too, but a supercell holds only a few of those levels, and one that happens to lie close can push far too hard. In a flat band the outermost level is also just that of the site which the displacements favour most. The mean of a wider group, cut off at the widest spacing between 0.15 and 0.35 eV from the edge, has none of these effects among its own levels, real or not, though it keeps those with deeper ones, and may take in other bands that move differently. Its difference from the edge's own shift is counted as an error. In the main supercell the wide groups have 2 and 2 of the valence and conduction levels, whose means lie 2.8256 eV apart at rest. In the small supercell the wide groups have 2 and 2 of the valence and conduction levels, whose means lie 2.9042 eV apart at rest.

| Supercell | T (K) | Pattern | Separation, forward (eV) | Reversed (eV) | Their mean less that at rest (meV) |
| --- | --- | --- | --- | --- | --- |
| Main | 0 | 1 | 2.7021 | 2.8550 | −47.0 |
| Main | 0 | 2 | 2.8586 | 2.6378 | −77.4 |
| Main | 0 | 3 | 2.8678 | 2.6658 | −58.7 |
| Main | 300 | 1 | 2.5805 | 2.7453 | −162.6 |
| Main | 300 | 2 | 2.7442 | 2.3576 | −274.7 |
| Main | 300 | 3 | 2.6953 | 2.3749 | −290.4 |
| Main | 600 | 1 | 2.3900 | 2.5277 | −366.7 |
| Main | 600 | 2 | 2.6019 | 2.0137 | −517.7 |
| Main | 600 | 3 | 2.4120 | 1.9110 | −664.1 |
| Small | 300 | 1 | 2.9279 | 2.3624 | −259.0 |
| Small | 300 | 2 | 2.8031 | 2.9103 | −47.5 |

### The amplitudes against DFT's forces

The displaced supercells also test the amplitudes. DFT's forces F do the work W = −F·u against the displacements u, which for harmonic motion is twice the energy E above rest. So 2E − W/2 is the quadratic part of DFT's energy, which should equal the potential's harmonic energy, and W/2 − E is the quartic part.

| T (K) | Pattern | Potential's harmonic energy (eV) | E, mean of the pair (eV) | W, mean of the pair (eV) | Quadratic part (eV) | Quartic part (eV) |
| --- | --- | --- | --- | --- | --- | --- |
| 0 | 1 | 2.480 | 2.467 | 5.032 | 2.419 | 0.048 |
| 0 | 2 | 2.480 | 2.458 | 5.000 | 2.416 | 0.042 |
| 0 | 3 | 2.480 | 2.490 | 5.020 | 2.471 | 0.020 |
| 300 | 1 | 5.161 | 5.244 | 10.918 | 5.029 | 0.215 |
| 300 | 2 | 5.161 | 5.201 | 10.762 | 5.021 | 0.180 |
| 300 | 3 | 5.161 | 5.224 | 10.720 | 5.089 | 0.136 |
| 600 | 1 | 9.511 | 10.061 | 21.710 | 9.267 | 0.794 |
| 600 | 2 | 9.511 | 9.914 | 21.208 | 9.224 | 0.690 |
| 600 | 3 | 9.511 | 9.892 | 20.873 | 9.347 | 0.545 |

The mean work over twice the potential's mean harmonic energy is r = 1.012 at 0 K, r = 1.046 at 300 K and r = 1.118 at 600 K. A ratio above 1, from either part, means that DFT's own amplitudes would be smaller. Their squares, and with them the shift, go as 1/√r at 0 K and nearer to 1/r when warm.

### Polar waves longer than the supercell

A periodic supercell holds no wave longer than itself, and so misses the long-range field of those longitudinal optical phonons, which binds a free electron and a free hole. That part is added by Fröhlich's model, to lowest order, over a sphere of wave vectors with the volume of the supercell's zone. Its radius is q = (6π²/1926)^(1/3) = 0.3133 Å⁻¹. A phonon of energy ħω and strength s moves an edge of mass m into the gap by s (e²k/π) [(n + 1) arctan(q/k) + (n/2) ln|(q − k)/(q + k)|], where k = √(2mω/ħ), n is its Bose occupation and e² = 14.400 eV Å. The second term, for absorption, works against the first, so this part need not grow on warming. Its singularity at q = k is rounded off over a tenth of k.

The phonons and strengths are the poles of the inverse of the direction-averaged permittivity, from this structure's Born charges, modes at Γ and electronic permittivity, ε∞ = 2.409. Those three are taken from the calculation of the permittivity and Born charges, by perturbation theory and finite displacements. The strengths add up to 0.2658, which is 1/ε∞ less the inverse of the static permittivity. The bands' curvatures are second differences of VASP's r²SCAN levels in the relaxed structure, at each edge and 0.05 Å⁻¹ to either side of it:

| Inverse mass (1/mₑ) | Along x | Along y | Along z |
| --- | --- | --- | --- |
| Holes | 0.774 | −0.005 | 0.008 |
| Electrons | 0.388 | 0.210 | 0.136 |

The masses are the inverses of these, and are capped at 50 electron masses. An inverse mass under 0.1 means that the level moves by under 1 meV over that step, or the wrong way, so it shows little more than that the band is flat there. The formula is averaged over 400 directions d, along each of which the inverse mass is the sum of d²/m over x, y and z.

| Phonon (meV) | Strength s | Hole at 0 K (meV) | Electron at 0 K (meV) | Hole at 300 K (meV) | Electron at 300 K (meV) | Hole at 600 K (meV) | Electron at 600 K (meV) |
| --- | --- | --- | --- | --- | --- | --- | --- |
| 2.11 | 0.0003 | 0.1 | 0.1 | 1.2 | 1.1 | 2.4 | 2.2 |
| 3.03 | 0.0005 | 0.2 | 0.2 | 1.5 | 1.4 | 2.8 | 2.8 |
| 3.31 | 0.0013 | 0.6 | 0.5 | 3.7 | 3.7 | 7.0 | 7.1 |
| 3.61 | 0.0005 | 0.3 | 0.2 | 1.4 | 1.5 | 2.7 | 2.8 |
| 4.67 | 0.0001 | 0.1 | 0.1 | 0.3 | 0.3 | 0.5 | 0.6 |
| 5.08 | 0.0002 | 0.1 | 0.1 | 0.4 | 0.5 | 0.8 | 0.9 |
| 5.71 | 0.0002 | 0.1 | 0.1 | 0.4 | 0.5 | 0.7 | 0.9 |
| 5.87 | 0.0003 | 0.2 | 0.1 | 0.5 | 0.5 | 0.8 | 1.0 |
| 6.19 | 0.0002 | 0.1 | 0.1 | 0.3 | 0.3 | 0.5 | 0.6 |
| 6.62 | 0.0001 | 0.1 | 0.1 | 0.2 | 0.3 | 0.3 | 0.5 |
| 6.87 | 0.0005 | 0.3 | 0.3 | 0.7 | 1.0 | 1.2 | 1.8 |
| 6.94 | 0.0002 | 0.1 | 0.1 | 0.3 | 0.4 | 0.5 | 0.7 |
| 7.29 | 0.0010 | 0.6 | 0.5 | 1.3 | 1.8 | 2.1 | 3.3 |
| 7.69 | 0.0006 | 0.4 | 0.4 | 0.8 | 1.1 | 1.2 | 2.0 |
| 8.12 | 0.0001 | 0.1 | 0.1 | 0.1 | 0.2 | 0.2 | 0.4 |
| 8.20 | 0.0028 | 1.8 | 1.6 | 3.3 | 4.7 | 5.0 | 8.3 |
| 9.14 | 0.0038 | 2.6 | 2.2 | 4.1 | 6.0 | 6.0 | 10.6 |
| 9.47 | 0.0003 | 0.2 | 0.1 | 0.3 | 0.4 | 0.4 | 0.7 |
| 9.60 | 0.0002 | 0.1 | 0.1 | 0.2 | 0.3 | 0.3 | 0.5 |
| 10.54 | 0.0010 | 0.7 | 0.6 | 1.1 | 1.5 | 1.4 | 2.6 |
| 11.09 | 0.0018 | 1.3 | 1.1 | 1.8 | 2.6 | 2.4 | 4.3 |
| 11.56 | 0.0019 | 1.4 | 1.2 | 1.9 | 2.6 | 2.5 | 4.4 |
| 11.64 | 0.0007 | 0.5 | 0.5 | 0.7 | 1.0 | 1.0 | 1.8 |
| 11.80 | 0.0002 | 0.1 | 0.1 | 0.2 | 0.2 | 0.2 | 0.4 |
| 12.42 | 0.0025 | 1.8 | 1.6 | 2.4 | 3.3 | 3.1 | 5.5 |
| 12.94 | 0.0006 | 0.4 | 0.4 | 0.6 | 0.8 | 0.7 | 1.3 |
| 13.10 | 0.0009 | 0.7 | 0.6 | 0.9 | 1.2 | 1.1 | 1.9 |
| 13.18 | 0.0003 | 0.2 | 0.2 | 0.3 | 0.4 | 0.4 | 0.7 |
| 13.79 | 0.0004 | 0.3 | 0.3 | 0.4 | 0.5 | 0.4 | 0.8 |
| 13.82 | 0.0002 | 0.1 | 0.1 | 0.1 | 0.2 | 0.2 | 0.3 |
| 14.13 | 0.0031 | 2.4 | 2.1 | 3.0 | 4.0 | 3.7 | 6.4 |
| 14.44 | 0.0001 | 0.1 | 0.1 | 0.1 | 0.1 | 0.1 | 0.2 |
| 14.74 | 0.0003 | 0.3 | 0.2 | 0.3 | 0.4 | 0.4 | 0.7 |
| 15.38 | 0.0002 | 0.2 | 0.2 | 0.2 | 0.3 | 0.2 | 0.4 |
| 15.87 | 0.0005 | 0.4 | 0.4 | 0.5 | 0.7 | 0.6 | 1.0 |
| 16.11 | 0.0012 | 0.9 | 0.8 | 1.1 | 1.4 | 1.3 | 2.2 |
| 16.60 | 0.0001 | 0.1 | 0.1 | 0.1 | 0.2 | 0.1 | 0.3 |
| 17.20 | 0.0001 | 0.1 | 0.1 | 0.1 | 0.1 | 0.1 | 0.2 |
| 18.04 | 0.0009 | 0.8 | 0.7 | 0.9 | 1.1 | 1.0 | 1.6 |
| 18.59 | 0.0001 | 0.1 | 0.1 | 0.1 | 0.1 | 0.1 | 0.2 |
| 19.41 | 0.0021 | 1.8 | 1.6 | 1.9 | 2.4 | 2.2 | 3.5 |
| 19.99 | 0.0005 | 0.4 | 0.4 | 0.5 | 0.6 | 0.5 | 0.8 |
| 20.15 | 0.0009 | 0.8 | 0.7 | 0.8 | 1.0 | 0.9 | 1.5 |
| 20.36 | 0.0009 | 0.8 | 0.7 | 0.8 | 1.0 | 0.9 | 1.5 |
| 20.43 | 0.0004 | 0.3 | 0.3 | 0.4 | 0.4 | 0.4 | 0.6 |
| 20.49 | 0.0007 | 0.6 | 0.5 | 0.6 | 0.7 | 0.7 | 1.0 |
| 22.53 | 0.0001 | 0.1 | 0.1 | 0.1 | 0.1 | 0.1 | 0.2 |
| 23.41 | 0.0004 | 0.3 | 0.3 | 0.4 | 0.4 | 0.4 | 0.6 |
| 23.78 | 0.0024 | 2.2 | 2.0 | 2.2 | 2.6 | 2.4 | 3.5 |
| 24.46 | 0.0001 | 0.1 | 0.1 | 0.1 | 0.1 | 0.1 | 0.2 |
| 24.71 | 0.0002 | 0.2 | 0.2 | 0.2 | 0.2 | 0.2 | 0.3 |
| 25.05 | 0.0033 | 3.0 | 2.8 | 3.1 | 3.5 | 3.3 | 4.6 |
| 25.80 | 0.0004 | 0.3 | 0.3 | 0.4 | 0.4 | 0.4 | 0.5 |
| 25.89 | 0.0005 | 0.4 | 0.4 | 0.5 | 0.5 | 0.5 | 0.7 |
| 26.12 | 0.0005 | 0.4 | 0.4 | 0.4 | 0.5 | 0.4 | 0.6 |
| 26.41 | 0.0004 | 0.4 | 0.3 | 0.4 | 0.4 | 0.4 | 0.6 |
| 26.78 | 0.0001 | 0.1 | 0.1 | 0.1 | 0.1 | 0.1 | 0.2 |
| 27.17 | 0.0005 | 0.5 | 0.5 | 0.5 | 0.5 | 0.5 | 0.7 |
| 28.18 | 0.0023 | 2.2 | 2.0 | 2.2 | 2.4 | 2.3 | 3.0 |
| 28.90 | 0.0004 | 0.4 | 0.3 | 0.4 | 0.4 | 0.4 | 0.5 |
| 29.16 | 0.0003 | 0.3 | 0.2 | 0.3 | 0.3 | 0.3 | 0.4 |
| 29.62 | 0.0015 | 1.4 | 1.3 | 1.4 | 1.5 | 1.4 | 1.8 |
| 30.29 | 0.0021 | 1.9 | 1.8 | 2.0 | 2.1 | 2.0 | 2.5 |
| 30.85 | 0.0008 | 0.8 | 0.7 | 0.8 | 0.8 | 0.8 | 1.0 |
| 31.01 | 0.0001 | 0.1 | 0.1 | 0.1 | 0.1 | 0.1 | 0.2 |
| 31.18 | 0.0006 | 0.6 | 0.6 | 0.6 | 0.6 | 0.6 | 0.8 |
| 31.60 | 0.0003 | 0.3 | 0.2 | 0.3 | 0.3 | 0.3 | 0.3 |
| 31.74 | 0.0017 | 1.6 | 1.5 | 1.6 | 1.7 | 1.6 | 2.0 |
| 31.98 | 0.0004 | 0.4 | 0.4 | 0.4 | 0.4 | 0.4 | 0.5 |
| 32.60 | 0.0003 | 0.3 | 0.3 | 0.3 | 0.3 | 0.3 | 0.4 |
| 33.51 | 0.0010 | 0.9 | 0.9 | 0.9 | 1.0 | 0.9 | 1.1 |
| 33.62 | 0.0005 | 0.5 | 0.5 | 0.5 | 0.5 | 0.5 | 0.6 |
| 33.87 | 0.0007 | 0.7 | 0.7 | 0.7 | 0.7 | 0.7 | 0.9 |
| 33.98 | 0.0003 | 0.3 | 0.3 | 0.3 | 0.3 | 0.3 | 0.3 |
| 34.25 | 0.0038 | 3.7 | 3.4 | 3.6 | 3.7 | 3.6 | 4.3 |
| 34.76 | 0.0005 | 0.5 | 0.5 | 0.5 | 0.5 | 0.5 | 0.6 |
| 34.90 | 0.0004 | 0.4 | 0.3 | 0.4 | 0.4 | 0.4 | 0.4 |
| 35.06 | 0.0016 | 1.6 | 1.5 | 1.6 | 1.6 | 1.6 | 1.8 |
| 35.32 | 0.0007 | 0.7 | 0.7 | 0.7 | 0.7 | 0.7 | 0.8 |
| 35.57 | 0.0008 | 0.7 | 0.7 | 0.7 | 0.7 | 0.7 | 0.8 |
| 36.81 | 0.0019 | 1.9 | 1.7 | 1.8 | 1.8 | 1.8 | 2.1 |
| 37.00 | 0.0002 | 0.2 | 0.2 | 0.2 | 0.2 | 0.2 | 0.2 |
| 37.17 | 0.0002 | 0.2 | 0.1 | 0.2 | 0.2 | 0.2 | 0.2 |
| 37.33 | 0.0004 | 0.4 | 0.4 | 0.4 | 0.4 | 0.4 | 0.5 |
| 37.79 | 0.0002 | 0.2 | 0.2 | 0.2 | 0.2 | 0.2 | 0.2 |
| 38.57 | 0.0011 | 1.1 | 1.1 | 1.1 | 1.1 | 1.1 | 1.2 |
| 39.00 | 0.0022 | 2.2 | 2.1 | 2.2 | 2.2 | 2.2 | 2.4 |
| 40.30 | 0.0002 | 0.2 | 0.2 | 0.2 | 0.2 | 0.2 | 0.2 |
| 40.50 | 0.0002 | 0.2 | 0.2 | 0.2 | 0.2 | 0.2 | 0.2 |
| 40.76 | 0.0004 | 0.4 | 0.4 | 0.4 | 0.4 | 0.4 | 0.4 |
| 40.99 | 0.0015 | 1.5 | 1.4 | 1.5 | 1.5 | 1.5 | 1.6 |
| 41.44 | 0.0001 | 0.1 | 0.1 | 0.1 | 0.1 | 0.1 | 0.1 |
| 41.68 | 0.0001 | 0.1 | 0.1 | 0.1 | 0.1 | 0.1 | 0.1 |
| 42.22 | 0.0039 | 3.9 | 3.7 | 3.9 | 3.8 | 3.8 | 3.9 |
| 42.74 | 0.0054 | 5.4 | 5.2 | 5.4 | 5.2 | 5.2 | 5.4 |
| 43.65 | 0.0003 | 0.3 | 0.3 | 0.3 | 0.3 | 0.3 | 0.3 |
| 44.47 | 0.0001 | 0.1 | 0.1 | 0.1 | 0.1 | 0.1 | 0.1 |
| 45.28 | 0.0005 | 0.5 | 0.5 | 0.5 | 0.5 | 0.5 | 0.5 |
| 45.72 | 0.0022 | 2.3 | 2.2 | 2.2 | 2.1 | 2.1 | 2.1 |
| 46.12 | 0.0006 | 0.6 | 0.5 | 0.6 | 0.5 | 0.5 | 0.5 |
| 46.75 | 0.0003 | 0.3 | 0.3 | 0.3 | 0.3 | 0.3 | 0.3 |
| 47.75 | 0.0025 | 2.6 | 2.4 | 2.5 | 2.4 | 2.4 | 2.3 |
| 48.60 | 0.0198 | 20.5 | 19.6 | 20.2 | 19.3 | 19.4 | 18.5 |
| 49.20 | 0.0016 | 1.6 | 1.6 | 1.6 | 1.5 | 1.5 | 1.5 |
| 49.33 | 0.0006 | 0.6 | 0.6 | 0.6 | 0.6 | 0.6 | 0.6 |
| 50.58 | 0.0085 | 8.8 | 8.5 | 8.7 | 8.3 | 8.4 | 7.8 |
| 52.28 | 0.0233 | 24.5 | 23.5 | 24.1 | 22.9 | 23.1 | 21.1 |
| 52.61 | 0.0037 | 3.9 | 3.8 | 3.8 | 3.7 | 3.7 | 3.4 |
| 53.39 | 0.0075 | 7.9 | 7.6 | 7.8 | 7.4 | 7.4 | 6.7 |
| 55.15 | 0.0106 | 11.2 | 10.8 | 11.1 | 10.5 | 10.6 | 9.4 |
| 56.08 | 0.0475 | 50.5 | 48.7 | 49.8 | 47.1 | 47.7 | 42.2 |
| 56.94 | 0.0009 | 0.9 | 0.9 | 0.9 | 0.9 | 0.9 | 0.8 |
| 57.29 | 0.0295 | 31.6 | 30.5 | 31.1 | 29.4 | 29.8 | 26.1 |
| 61.01 | 0.0003 | 0.4 | 0.3 | 0.4 | 0.3 | 0.3 | 0.3 |
| 61.03 | 0.0003 | 0.3 | 0.3 | 0.3 | 0.3 | 0.3 | 0.2 |
| 63.08 | 0.0014 | 1.5 | 1.4 | 1.5 | 1.4 | 1.4 | 1.2 |
| 63.42 | 0.0002 | 0.2 | 0.2 | 0.2 | 0.2 | 0.2 | 0.2 |
| 65.75 | 0.0114 | 12.5 | 12.1 | 12.4 | 11.7 | 11.8 | 10.0 |
| 67.19 | 0.0080 | 8.7 | 8.5 | 8.6 | 8.2 | 8.3 | 7.0 |
| Sum | 0.2658 | 264.6 | 251.5 | 278.8 | 282.7 | 290.5 | 313.1 |

Both edges move into the gap, so its shift is minus their sum. A band isn't parabolic over the whole sphere, so the sum is repeated with every mass halved and doubled, and the larger change is its error bar.

| T (K) | Shift of the gap (meV) | With the masses halved | Doubled | Error bar |
| --- | --- | --- | --- | --- |
| 0 | −516.1 | −433.4 | −590.9 | 82.6 |
| 300 | −561.6 | −503.1 | −594.0 | 58.5 |
| 600 | −603.6 | −607.9 | −543.9 | 59.8 |

Fröhlich's coupling constant, the sum of s e²k/2ħω averaged over directions, is 14.91 for holes and 10.71 for electrons with these masses. The carriers' calculation uses its own bands' thermally averaged masses and one effective phonon, so its constants differ.

### Thermal expansion

The supercells keep the static lattice. In the calculation of compression and biaxial strain, VASP's relaxations under pressure changed this polymorph's gap by dE/d ln V = 0.90 eV. The calculation of thermal expansion and heat capacity works to first order in the phonons' Grüneisen tensors, in the structure search's learned potential, which isn't PET-MAD. It gave the volume's expansion coefficient, in 10⁻⁶/K, as 32.7 at 100 K, 51.1 at 200 K, 57.3 at 300 K, 59.9 at 400 K and 61.9 at 600 K. That is joined by straight lines from zero at 0 K and integrated. This leaves out the expansion by zero-point motion, and takes the cell to swell in the shape in which it shrinks under pressure.

| T (K) | ΔV/V | Shift of the gap (meV) |
| --- | --- | --- |
| 300 | 0.01124 | 0.90 eV × 0.01124 = +10.1 |
| 600 | 0.02928 | 0.90 eV × 0.02928 = +26.3 |

### Error bars and the sum

The sampling error is the standard error over the patterns. The error from the choice of levels is the difference from the wide groups' mean shifts, of −61.0 meV at 0 K, −242.6 meV at 300 K and −516.1 meV at 600 K. The error from the size is the difference between the two supercells' wide groups at 300 K, |−242.6 − (−153.3)| = 89.3 meV, or that difference's standard error of 113.2 meV if it is more. It includes the smaller supercell's sampling noise and its coarser sum over the electrons' wave vectors, and tests no direction in which the two are equally long. At another temperature it is multiplied by the ratio of the wide groups' shifts, capped at 2. The error from the amplitudes is the shift times |1/√r − 1| at 0 K, and times |1/r − 1| above.

| T (K) | Sampling (meV) | Choice of levels (meV) | Supercell's size, by the wider groups (meV) | Amplitudes (meV) | In quadrature (meV) | DFT's restoring work over the harmonic one |
| --- | --- | --- | --- | --- | --- | --- |
| 0 | 8.8 | 0.0 | 28.5 | 0.3 | 29.8 | 1.01 |
| 300 | 40.2 | 0.0 | 113.2 | 10.7 | 120.6 | 1.05 |
| 600 | 85.9 | 0.0 | 226.4 | 54.4 | 248.1 | 1.12 |

The parts add up as follows, and their bars in quadrature.

| T (K) | In the supercell (meV) | By longer polar waves (meV) | By expansion (meV) | In all (meV) |
| --- | --- | --- | --- | --- |
| 0 | −61 ± 30 | −516 ± 83 | 0 | −577 ± 88 |
| 300 | −243 ± 121 | −562 ± 58 | +10 | −795 ± 134 |
| 600 | −516 ± 248 | −604 ± 60 | +26 | −1094 ± 255 |

Between 300 and 600 K the slope is (−1094 − (−795))/300 = −0.997 meV/K. The patterns' own slopes in the supercell are −0.680, −0.810 and −1.245 meV/K, with a standard error of 0.171. The errors from the levels, the size and the amplitudes change between those temperatures by 0.000, 0.377 and 0.146 meV/K, and all four in quadrature give ±0.439 meV/K.

If one phonon of energy E did it all, the supercell's shift would be A coth(E/2kT). A least-squares fit to the three temperatures gives A = −59.3 meV and E = 12.1 meV, and misses by at most 15.2 meV. Fitted one at a time, the patterns give 13.0, 15.7 and 8.9 meV, a standard error of 2.0. Fitted in the same way, the wider groups of levels give 12.1. The supercell's mean phonon has 27.8 meV.

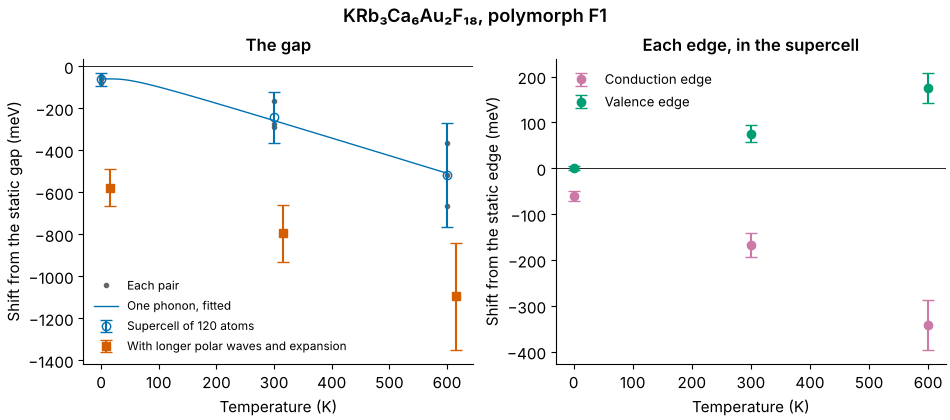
The gap's shift from its value with the atoms at rest, with its error bars (left), and each edge's shift in the main supercell, with its standard error (right). Points of one temperature are set a little apart.

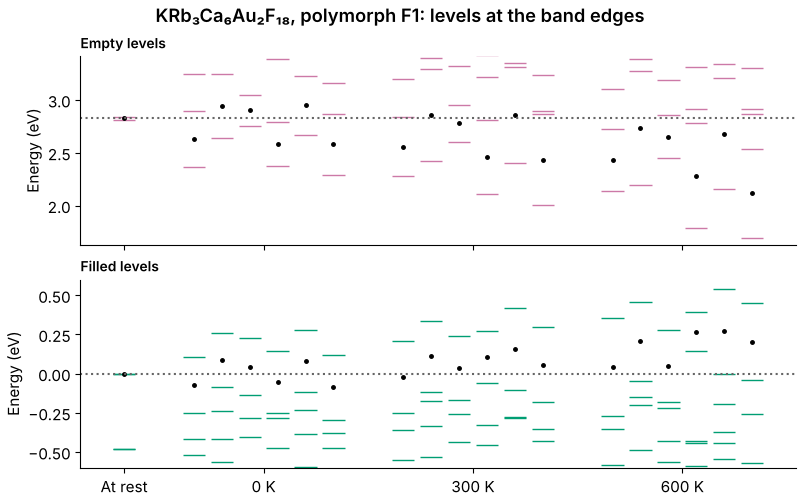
The levels at each band edge's wave vector in the main supercell, at rest and in each displaced arrangement that is used, measured from the highest filled level at rest. Black dots are the means that stand for the edges, and the dotted lines are those at rest.

### Limits

No bar covers the functional's error in the coupling, or the error of the expansion's part. Self-trapping and spin–orbit coupling are left out. Each edge is followed at one wave vector, and another may pass it.

Fröhlich's coupling constant is 14.9 for holes and 10.7 for electrons, from the masses at the very edges and summed over all polar phonons (thermally averaged masses and one effective phonon, as used for mobility, give other values). The longer polar waves are taken only to lowest order, which no bar covers.

The longer polar waves' part is for a free electron and a free hole, and would be smaller for a bound pair. Its bar is from halving and doubling the masses.

The expansion by zero-point motion is left out.

### Wall time and hardware

Phonons by finite displacements in PET-MAD, supercells of 120 and 60 atoms: 153 s of wall time on 16 virtual x86-64 CPUs (AMD EPYC), loading included

## Molecular dynamics of KRb3Ca6Au2F18, polymorph F1

Classical molecular dynamics in a learned interatomic potential, by velocity Verlet with stochastic rescaling of the velocities and of the cell, which sample the constant-temperature, constant-pressure ensemble. It asks whether the structure survives heat, where it melts, and how its atoms move. The nuclei are classical, which overstates the heat capacity and the expansion of light or stiffly bound atoms near room temperature, and understates their motion. The potential has no explicit electrons. The runs last tens of picoseconds in small boxes, so surviving them shows that nothing happens quickly, and says nothing of slow decomposition.

Polymorph F1 has several orderings. Only F1-1 was run, and it stands for orderings that have 82% of the weight at 300 K. No run is long enough for the orderings to come to equilibrium, so each keeps the one that it began with unless atoms are seen to move.

### The box

Relaxed again in the learned potential, the cell has 60 atoms, with a = 3.548, b = 12.221 and c = 22.435 Å, α = 90.0°, β = 90.0° and γ = 91.3°. Its volume is 16.208 Å³ per atom, 1.0% more than in r²SCAN+rVV10. This is the smallest cell with its shortest edges, and all directions below refer to it.

| Atom | Element | x | y | z |
| --- | --- | --- | --- | --- |
| 1 | F | 0.9992 | 0.6893 | 0.4703 |
| 2 | F | 0.9098 | 0.3229 | 0.4721 |
| 3 | F | 0.0147 | 0.6207 | 0.3162 |
| 4 | F | 0.0112 | 0.3648 | 0.1304 |
| 5 | F | 0.5141 | 0.1882 | 0.1695 |
| 6 | F | 0.9949 | 0.3823 | 0.3271 |
| 7 | F | 0.5189 | 0.4832 | 0.0393 |
| 8 | F | 0.0206 | 0.8166 | 0.1329 |
| 9 | F | 0.5160 | 0.1828 | 0.2909 |
| 10 | F | 0.0490 | 0.9056 | 0.3391 |
| 11 | F | 0.5179 | 0.6009 | 0.2265 |
| 12 | F | 0.0353 | 0.0373 | 0.2363 |
| 13 | F | 0.5340 | 0.8273 | 0.2434 |
| 14 | F | 0.0193 | 0.0559 | 0.0499 |
| 15 | F | 0.8120 | 0.0891 | 0.3943 |
| 16 | F | 0.5077 | 0.3818 | 0.2294 |
| 17 | F | 0.4827 | 0.5043 | 0.4125 |
| 18 | F | 0.0239 | 0.5944 | 0.1398 |
| 19 | F | 0.0902 | 0.6771 | 0.9721 |
| 20 | F | 0.0008 | 0.3107 | 0.9703 |
| 21 | F | 0.0051 | 0.6177 | 0.8271 |
| 22 | F | 0.9761 | 0.4056 | 0.6398 |
| 23 | F | 0.9794 | 0.1834 | 0.6329 |
| 24 | F | 0.9853 | 0.3793 | 0.8162 |
| 25 | F | 0.4811 | 0.5168 | 0.5393 |
| 26 | F | 0.4859 | 0.8118 | 0.6695 |
| 27 | F | 0.4660 | 0.1727 | 0.7434 |
| 28 | F | 0.9510 | 0.0944 | 0.8391 |
| 29 | F | 0.4923 | 0.6182 | 0.7294 |
| 30 | F | 0.9647 | 0.9627 | 0.7363 |
| 31 | F | 0.4840 | 0.8172 | 0.7909 |
| 32 | F | 0.9807 | 0.9441 | 0.5499 |
| 33 | F | 0.1880 | 0.9109 | 0.8943 |
| 34 | F | 0.4821 | 0.3991 | 0.7265 |
| 35 | F | 0.5173 | 0.4957 | 0.9125 |
| 36 | F | 0.9888 | 0.6352 | 0.6304 |
| 37 | K | 0.3874 | 0.2538 | 0.3942 |
| 38 | K | 0.6126 | 0.7462 | 0.8942 |
| 39 | Ca | 0.5500 | 0.9978 | 0.2981 |
| 40 | Ca | 0.0158 | 0.2430 | 0.2266 |
| 41 | Ca | 0.0260 | 0.7161 | 0.2212 |
| 42 | Ca | 0.5171 | 0.4806 | 0.1428 |
| 43 | Ca | 0.9813 | 0.5108 | 0.4765 |
| 44 | Ca | 0.5054 | 0.4928 | 0.3101 |
| 45 | Ca | 0.4500 | 0.0022 | 0.7981 |
| 46 | Ca | 0.9740 | 0.2839 | 0.7212 |
| 47 | Ca | 0.9842 | 0.7570 | 0.7266 |
| 48 | Ca | 0.4829 | 0.5194 | 0.6428 |
| 49 | Ca | 0.0187 | 0.4892 | 0.9765 |
| 50 | Ca | 0.4946 | 0.5072 | 0.8101 |
| 51 | Rb | 0.5087 | 0.2384 | 0.0553 |
| 52 | Rb | 0.5308 | 0.9820 | 0.1395 |
| 53 | Rb | 0.5191 | 0.7543 | 0.3852 |
| 54 | Rb | 0.4913 | 0.7616 | 0.5553 |
| 55 | Rb | 0.4692 | 0.0180 | 0.6395 |
| 56 | Rb | 0.4809 | 0.2457 | 0.8852 |
| 57 | Au | 0.8980 | 0.0185 | 0.4726 |
| 58 | Au | 0.0561 | 0.7528 | 0.0511 |
| 59 | Au | 0.9439 | 0.2472 | 0.5511 |
| 60 | Au | 0.1020 | 0.9815 | 0.9726 |

It was repeated 4×1×1 times, which gives 240 atoms and a box 12.2 Å wide at its narrowest. The time step was 2 fs, set by the lightest atom.

### Heating until it flows

Three independent runs began at 100 K and were heated at 20 K/ps at zero pressure, with the cell free to change size and shape. The first run's table has every element. Each row is a mean over 2 ps. An element's order is the projection of its 20 strongest Bragg amplitudes on those of the crystal at rest, Re Σ F(hkl) F₀(hkl)* / Σ |F₀(hkl)|². Vibration lowers it gently, and melting takes it to 0. Its move is the mean squared shift, in Å², of its atoms' mean positions since two rows before. The order counts as lost from where its mean over the atoms stays under 0.25, which sliding layers or turning groups can bring about too. The box flows from where every element's move stays over 1.5 Å².

| T (K) | Enthalpy (meV/atom) | V (Å³/atom) | F order | K order | Ca order | Rb order | Au order | Mean order | F move | K move | Ca move | Rb move | Au move |
| --- | --- | --- | --- | --- | --- | --- | --- | --- | --- | --- | --- | --- | --- |
| 120 | 0.0 | 16.354 | 0.98 | 0.99 | 0.99 | 0.99 | 0.98 | 0.98 | 0.00 | 0.00 | 0.00 | 0.00 | 0.00 |
| 160 | 8.7 | 16.371 | 0.98 | 0.99 | 0.99 | 0.98 | 0.97 | 0.98 | 0.00 | 0.00 | 0.00 | 0.00 | 0.00 |
| 200 | 20.3 | 16.403 | 0.98 | 0.99 | 0.98 | 0.97 | 0.98 | 0.98 | 0.01 | 0.01 | 0.00 | 0.00 | 0.01 |
| 240 | 31.5 | 16.503 | 0.98 | 0.98 | 0.98 | 0.97 | 0.97 | 0.98 | 0.01 | 0.00 | 0.00 | 0.00 | 0.01 |
| 280 | 39.1 | 16.529 | 0.96 | 0.98 | 0.98 | 0.96 | 0.95 | 0.97 | 0.00 | 0.01 | 0.00 | 0.00 | 0.01 |
| 320 | 55.8 | 16.599 | 0.96 | 0.98 | 0.97 | 0.95 | 0.94 | 0.96 | 0.00 | 0.01 | 0.00 | 0.00 | 0.01 |
| 360 | 63.2 | 16.630 | 0.95 | 0.98 | 0.97 | 0.95 | 0.94 | 0.95 | 0.00 | 0.01 | 0.00 | 0.00 | 0.01 |
| 400 | 72.8 | 16.692 | 0.93 | 0.98 | 0.96 | 0.94 | 0.95 | 0.94 | 0.01 | 0.03 | 0.00 | 0.00 | 0.02 |
| 440 | 84.6 | 16.712 | 0.94 | 0.98 | 0.96 | 0.94 | 0.94 | 0.94 | 0.04 | 0.08 | 0.01 | 0.01 | 0.08 |
| 480 | 98.1 | 16.800 | 0.93 | 0.97 | 0.96 | 0.95 | 0.87 | 0.93 | 0.09 | 0.27 | 0.02 | 0.02 | 0.23 |
| 520 | 108.6 | 16.825 | 0.90 | 0.97 | 0.95 | 0.94 | 0.85 | 0.91 | 0.07 | 0.24 | 0.01 | 0.01 | 0.18 |
| 560 | 119.0 | 16.846 | 0.88 | 0.96 | 0.94 | 0.93 | 0.82 | 0.90 | 0.02 | 0.01 | 0.00 | 0.01 | 0.03 |
| 600 | 129.9 | 16.951 | 0.89 | 0.96 | 0.94 | 0.92 | 0.85 | 0.90 | 0.01 | 0.01 | 0.00 | 0.00 | 0.02 |
| 640 | 138.4 | 17.033 | 0.89 | 0.97 | 0.93 | 0.91 | 0.84 | 0.90 | 0.02 | 0.01 | 0.01 | 0.01 | 0.03 |
| 680 | 155.7 | 17.097 | 0.84 | 0.95 | 0.93 | 0.91 | 0.82 | 0.87 | 0.02 | 0.03 | 0.01 | 0.01 | 0.03 |
| 720 | 157.6 | 17.200 | 0.85 | 0.95 | 0.92 | 0.89 | 0.80 | 0.87 | 0.01 | 0.02 | 0.00 | 0.01 | 0.02 |
| 760 | 166.4 | 16.999 | 0.86 | 0.96 | 0.94 | 0.90 | 0.83 | 0.88 | 0.06 | 0.08 | 0.01 | 0.01 | 0.11 |
| 800 | 183.5 | 17.092 | 0.83 | 0.94 | 0.92 | 0.89 | 0.85 | 0.86 | 0.11 | 0.19 | 0.02 | 0.02 | 0.21 |
| 840 | 201.7 | 17.310 | 0.84 | 0.94 | 0.92 | 0.88 | 0.87 | 0.86 | 0.11 | 0.18 | 0.02 | 0.02 | 0.21 |
| 880 | 213.3 | 17.352 | 0.81 | 0.94 | 0.91 | 0.89 | 0.80 | 0.84 | 0.10 | 0.05 | 0.02 | 0.02 | 0.18 |
| 920 | 221.0 | 17.429 | 0.80 | 0.93 | 0.91 | 0.86 | 0.80 | 0.83 | 0.12 | 0.13 | 0.03 | 0.02 | 0.25 |
| 960 | 240.8 | 17.293 | 0.75 | 0.94 | 0.88 | 0.84 | 0.84 | 0.80 | 0.19 | 0.20 | 0.04 | 0.04 | 0.41 |
| 1000 | 252.3 | 17.693 | 0.72 | 0.92 | 0.86 | 0.81 | 0.78 | 0.77 | 0.22 | 0.46 | 0.06 | 0.05 | 0.45 |
| 1040 | 257.0 | 17.622 | 0.76 | 0.92 | 0.87 | 0.83 | 0.78 | 0.80 | 0.08 | 0.09 | 0.03 | 0.02 | 0.08 |
| 1080 | 285.5 | 17.789 | 0.66 | 0.89 | 0.83 | 0.77 | 0.65 | 0.71 | 0.20 | 0.37 | 0.04 | 0.07 | 0.38 |
| 1120 | 292.5 | 18.053 | 0.68 | 0.92 | 0.86 | 0.82 | 0.73 | 0.74 | 0.15 | 0.19 | 0.02 | 0.03 | 0.24 |
| 1160 | 303.8 | 18.045 | 0.67 | 0.91 | 0.84 | 0.81 | 0.78 | 0.73 | 0.12 | 0.24 | 0.03 | 0.04 | 0.12 |
| 1200 | 332.2 | 18.225 | 0.56 | 0.86 | 0.81 | 0.72 | 0.75 | 0.65 | 0.36 | 0.42 | 0.09 | 0.10 | 0.25 |
| 1240 | 352.5 | 18.633 | 0.37 | 0.83 | 0.66 | 0.62 | 0.56 | 0.48 | 1.43 | 0.22 | 0.29 | 0.22 | 0.81 |
| 1280 | 387.7 | 18.986 | 0.28 | 0.80 | 0.60 | 0.57 | 0.43 | 0.40 | 2.15 | 1.80 | 0.32 | 0.56 | 1.11 |
| 1320 | 385.4 | 19.605 | 0.20 | 0.68 | 0.48 | 0.46 | 0.35 | 0.31 | 3.76 | 1.39 | 0.52 | 0.81 | 1.27 |
| 1360 | 433.0 | 20.339 | 0.08 | 0.54 | 0.30 | 0.28 | 0.20 | 0.17 | 4.91 | 1.57 | 1.69 | 2.11 | 2.56 |
| 1400 | 463.0 | 21.402 | 0.03 | 0.36 | 0.08 | 0.12 | 0.06 | 0.06 | 8.53 | 3.11 | 2.47 | 6.70 | 4.49 |
| 1440 | 474.8 | 22.000 | 0.00 | 0.26 | 0.04 | 0.06 | -0.02 | 0.02 | 9.83 | 2.73 | 3.32 | 7.90 | 7.20 |
| 1480 | 482.5 | 21.769 | 0.04 | 0.09 | 0.05 | 0.03 | -0.04 | 0.04 | 9.65 | 8.69 | 3.74 | 6.39 | 11.84 |
| 1520 | 477.4 | 21.959 | 0.07 | 0.07 | 0.03 | 0.00 | 0.06 | 0.05 | 9.53 | 11.40 | 3.65 | 12.12 | 13.55 |
| 1560 | 506.6 | 21.746 | 0.01 | 0.02 | 0.03 | 0.01 | 0.03 | 0.01 | 10.79 | 7.16 | 5.43 | 9.79 | 10.48 |
| 1600 | 531.1 | 22.845 | -0.02 | 0.07 | -0.01 | 0.01 | 0.01 | -0.01 | 12.96 | 6.80 | 6.36 | 14.09 | 10.56 |
| 1640 | 568.1 | 24.325 | 0.01 | 0.01 | -0.01 | 0.00 | -0.05 | 0.00 | 12.21 | 5.54 | 5.70 | 16.52 | 11.65 |

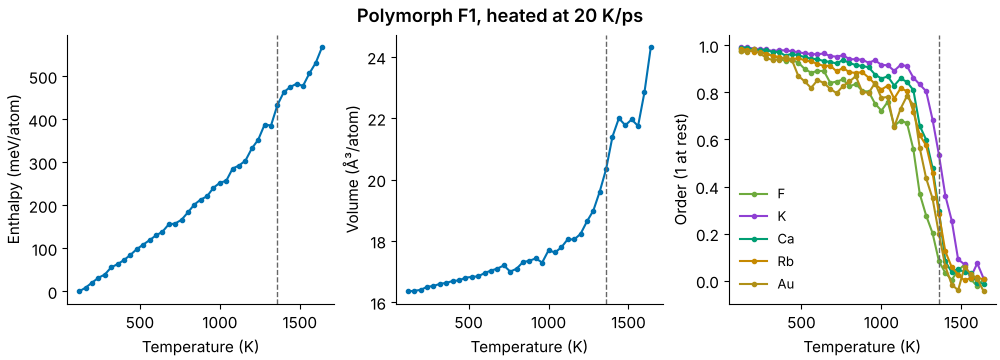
The enthalpy (from the first point), volume and each element's order as polymorph F1 is heated at 20 K/ps in the learned potential. The dashed line, at 1360 K, is where the order's mean over the atoms falls under 0.25 for good.

Heated at 20 K/ps, the crystal lost its order at about 1360 K and flowed from there. A perfect crystal with no surface superheats at this rate, so it would melt below where it flowed.

Another run, with the order's mean over the atoms, and the least move among the elements:

| T (K) | Enthalpy (meV/atom) | V (Å³/atom) | Mean order | Move |
| --- | --- | --- | --- | --- |
| 120 | 0.0 | 16.356 | 0.98 | 0.00 |
| 160 | 7.5 | 16.304 | 0.98 | 0.00 |
| 200 | 18.3 | 16.389 | 0.97 | 0.00 |
| 240 | 30.2 | 16.449 | 0.96 | 0.00 |
| 280 | 41.3 | 16.529 | 0.96 | 0.00 |
| 320 | 53.2 | 16.520 | 0.95 | 0.00 |
| 360 | 59.3 | 16.591 | 0.94 | 0.00 |
| 400 | 71.3 | 16.730 | 0.96 | 0.00 |
| 440 | 83.9 | 16.729 | 0.94 | 0.00 |
| 480 | 97.5 | 16.735 | 0.92 | 0.01 |
| 520 | 104.7 | 16.771 | 0.93 | 0.00 |
| 560 | 118.5 | 16.978 | 0.91 | 0.00 |
| 600 | 131.6 | 16.945 | 0.90 | 0.00 |
| 640 | 141.0 | 16.995 | 0.91 | 0.01 |
| 680 | 148.3 | 16.886 | 0.90 | 0.01 |
| 720 | 164.3 | 16.983 | 0.88 | 0.01 |
| 760 | 180.3 | 17.111 | 0.86 | 0.01 |
| 800 | 189.8 | 17.226 | 0.84 | 0.02 |
| 840 | 203.0 | 17.452 | 0.84 | 0.02 |
| 880 | 206.6 | 17.297 | 0.85 | 0.01 |
| 920 | 218.7 | 17.343 | 0.82 | 0.03 |
| 960 | 233.8 | 17.420 | 0.81 | 0.02 |
| 1000 | 243.2 | 17.463 | 0.80 | 0.01 |
| 1040 | 267.9 | 17.655 | 0.78 | 0.02 |
| 1080 | 277.7 | 17.896 | 0.74 | 0.03 |
| 1120 | 296.1 | 17.845 | 0.74 | 0.04 |
| 1160 | 309.9 | 18.252 | 0.69 | 0.07 |
| 1200 | 324.0 | 18.382 | 0.68 | 0.04 |
| 1240 | 327.8 | 18.132 | 0.57 | 0.11 |
| 1280 | 361.6 | 18.426 | 0.44 | 0.39 |
| 1320 | 393.9 | 18.860 | 0.37 | 0.47 |
| 1360 | 437.9 | 19.562 | 0.23 | 0.70 |
| 1400 | 445.4 | 20.212 | 0.16 | 1.25 |
| 1440 | 477.2 | 21.372 | 0.07 | 2.52 |
| 1480 | 500.7 | 22.021 | 0.01 | 4.70 |
| 1520 | 530.6 | 22.372 | 0.03 | 6.55 |
| 1560 | 540.3 | 22.007 | -0.01 | 7.00 |
| 1600 | 540.6 | 22.168 | 0.00 | 7.23 |
| 1640 | 550.6 | 22.625 | 0.00 | 7.68 |

Another run, with the order's mean over the atoms, and the least move among the elements:

| T (K) | Enthalpy (meV/atom) | V (Å³/atom) | Mean order | Move |
| --- | --- | --- | --- | --- |
| 120 | 0.0 | 16.325 | 0.98 | 0.00 |
| 160 | 10.3 | 16.428 | 0.98 | 0.00 |
| 200 | 23.1 | 16.476 | 0.98 | 0.00 |
| 240 | 29.6 | 16.492 | 0.97 | 0.00 |
| 280 | 43.1 | 16.545 | 0.96 | 0.00 |
| 320 | 49.8 | 16.550 | 0.96 | 0.00 |
| 360 | 65.8 | 16.622 | 0.94 | 0.00 |
| 400 | 71.7 | 16.677 | 0.96 | 0.00 |
| 440 | 80.7 | 16.780 | 0.93 | 0.02 |
| 480 | 92.8 | 16.804 | 0.93 | 0.01 |
| 520 | 107.1 | 16.839 | 0.91 | 0.00 |
| 560 | 118.9 | 16.868 | 0.90 | 0.00 |
| 600 | 129.2 | 16.961 | 0.90 | 0.00 |
| 640 | 147.0 | 16.991 | 0.89 | 0.01 |
| 680 | 152.9 | 16.951 | 0.89 | 0.01 |
| 720 | 157.6 | 17.033 | 0.87 | 0.03 |
| 760 | 177.3 | 17.247 | 0.87 | 0.01 |
| 800 | 186.9 | 17.435 | 0.85 | 0.01 |
| 840 | 205.7 | 17.371 | 0.85 | 0.02 |
| 880 | 214.0 | 17.426 | 0.84 | 0.02 |
| 920 | 221.3 | 17.510 | 0.83 | 0.02 |
| 960 | 232.8 | 17.286 | 0.82 | 0.01 |
| 1000 | 252.3 | 17.405 | 0.79 | 0.02 |
| 1040 | 254.7 | 17.409 | 0.77 | 0.01 |
| 1080 | 285.2 | 17.768 | 0.72 | 0.03 |
| 1120 | 298.8 | 17.862 | 0.70 | 0.04 |
| 1160 | 309.7 | 18.106 | 0.64 | 0.05 |
| 1200 | 329.7 | 18.125 | 0.67 | 0.07 |
| 1240 | 351.9 | 18.246 | 0.66 | 0.08 |
| 1280 | 377.3 | 18.642 | 0.54 | 0.26 |
| 1320 | 377.0 | 18.518 | 0.52 | 0.22 |
| 1360 | 412.3 | 19.053 | 0.40 | 0.40 |
| 1400 | 418.7 | 19.502 | 0.35 | 0.55 |
| 1440 | 440.1 | 19.888 | 0.24 | 1.34 |
| 1480 | 492.0 | 20.537 | 0.12 | 1.83 |
| 1520 | 499.8 | 21.182 | 0.05 | 3.27 |
| 1560 | 515.6 | 21.341 | 0.02 | 6.96 |
| 1600 | 539.6 | 21.201 | 0.00 | 7.71 |
| 1640 | 542.0 | 22.051 | 0.03 | 7.44 |
| 1680 | 595.2 | 23.155 | 0.01 | 9.51 |
| 1720 | 599.0 | 23.410 | 0.00 | 7.99 |

Read in the same way, the runs give:

| Run | Order lost (K) | Flows (K) |
| --- | --- | --- |
| 1 | 1360 | 1360 |
| 2 | 1360 | 1440 |
| 3 | 1440 | 1480 |

Over 3 independent heating runs the order was lost at 1387 ± 27 K. That error is the runs' scatter, and leaves out the potential's own. It is the standard error of the mean, or half the step between rows if that is larger.

### The crystal beside its own melt

A second copy of the box was melted, and cooled to 1040 K. That melt and the crystal were each followed there for 8 ps at zero pressure. The enthalpy is from the crystal at rest. Errors are from five blocks, and are doubled, since blocks so short are correlated.

|  | Enthalpy (meV/atom) | V (Å³/atom) |
| --- | --- | --- |
| Crystal | 299.2 ± 4.9 | 17.759 ± 0.108 |
| Melt | 378.2 ± 4.7 | 20.192 ± 0.266 |

So the heat of melting at that temperature is 378.2 − 299.2 = 79 ± 7 meV per atom, and the volume changes by 20.192/17.759 − 1 = 14%. A melt that is thick at that temperature may not have had time to settle, which those errors leave out.

A surface takes away the barrier to melting, so such a melt was stacked on a slab of the crystal 25.2 Å thick, cut across the b axis where that leaves the least dipole. That gave 720 atoms, 40.7 Å long, with two interfaces of 335 Å². Copies settled for 4 ps at each temperature and then ran for 40 ps at zero pressure. Melting takes up heat and freezing gives it out, so the enthalpy shows which side grows. The table has it in meV per atom, from the mean of each run's first three values.

| Time (ps) | 830 K | 930 K | 1040 K | 1140 K | 1240 K | 1350 K |
| --- | --- | --- | --- | --- | --- | --- |
| 1 | 1.2 | 1.2 | 2.6 | -8.6 | -8.2 | -5.9 |
| 3 | 0.7 | 1.0 | -0.5 | 0.2 | 4.6 | 1.3 |
| 5 | -1.9 | -2.2 | -2.1 | 8.4 | 3.6 | 4.6 |
| 7 | -3.3 | 5.6 | 6.6 | 15.0 | 6.1 | -3.7 |
| 9 | 0.0 | 4.0 | 3.0 | 17.6 | 24.8 | 9.2 |
| 11 | 0.8 | 1.9 | -3.3 | 11.9 | 28.2 | 14.4 |
| 13 | -0.1 | -0.8 | 0.1 | 19.9 | 26.7 | 16.2 |
| 15 | -4.3 | 0.0 | -1.8 | 21.8 | 23.3 | 15.3 |
| 17 | -7.6 | -3.5 | -12.5 | 24.6 | 20.9 | 15.7 |
| 19 | -8.1 | -6.5 | -2.4 | 16.9 | 30.4 | 14.9 |
| 21 | -8.6 | -2.7 | -2.6 | 28.2 | 22.3 | 11.1 |
| 23 | -2.8 | -1.9 | -5.3 | 22.3 | 21.8 | 9.9 |
| 25 | -0.9 | -3.6 | 1.6 | 28.7 | 30.6 | 11.1 |
| 27 | -2.1 | -0.8 | 11.7 | 32.6 | 26.2 | 11.2 |
| 29 | 1.5 | -4.8 | 6.0 | 28.7 | 24.0 | 18.6 |
| 31 | -2.7 | 0.6 | 0.4 | 26.5 | 5.8 | 16.8 |
| 33 | -3.8 | 3.7 | 3.9 | 18.9 | 18.4 | 5.8 |
| 35 | -6.6 | -2.8 | 4.3 | 25.3 | 21.7 | 14.3 |
| 37 | -2.7 | -1.3 | 3.8 | 26.8 | 24.1 | 17.1 |
| 39 | 1.3 | -1.3 | 3.9 | 22.7 | 28.2 | 12.6 |

The mean of the last three values, over the heat of melting of 79 meV per atom, is the run's rise, which is about the share of the box that melted between those times. It misses what melted sooner, so it can be small in a hot run whose slab has gone. Its error is from the scatter between successive values, taken 1.6 times since they are correlated. The table also gives the share of each element's atoms in the slab that ended within 1.5 Å of where they began, and the share of the melt's atoms within 0.7 Å of the crystal's lattice, carried on beyond its faces, at the start and at the end. A run melts if its rise is over 6% and over twice its error. If instead no element kept 30% of its places, its slab counts as gone, by melting while it settled, provided that a colder run melted. Otherwise it has only left its places, as sliding would do too. It grows if half the melt ends on the lattice, or if the enthalpy fell by 6% and the share on the lattice rose by 10 points, since a cold melt also gives out heat by relaxing.

| T (K) | Rise (%) | F kept (%) | K kept (%) | Ca kept (%) | Rb kept (%) | Au kept (%) | Melt on the lattice (%) | Verdict |
| --- | --- | --- | --- | --- | --- | --- | --- | --- |
| 830 | -3 ± 3 | 85 | 88 | 96 | 85 | 72 | 4 to 9 | steady |
| 930 | -2 ± 4 | 72 | 69 | 94 | 77 | 66 | 6 to 7 | steady |
| 1040 | 5 ± 7 | 61 | 81 | 95 | 62 | 59 | 7 to 8 | steady |
| 1140 | 32 ± 7 | 2 | 6 | 4 | 4 | 0 | 9 to 3 | melts |
| 1240 | 31 ± 10 | 0 | 0 | 3 | 4 | 0 | 4 to 4 | melts |
| 1350 | 19 ± 7 | 0 | 0 | 0 | 0 | 0 | 7 to 4 | melts |

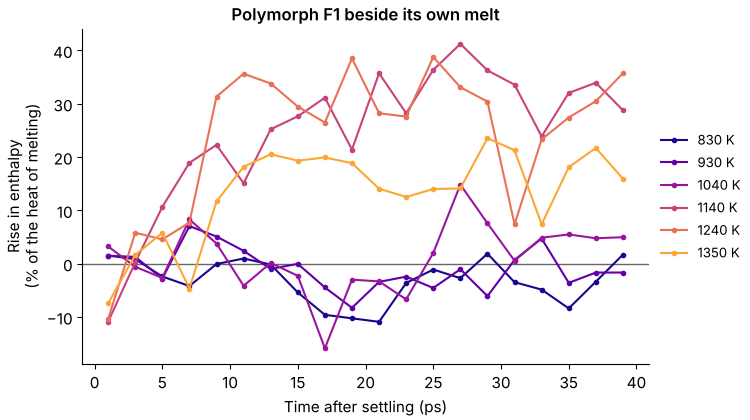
The enthalpy of a box of polymorph F1 and its melt against time, at 6 temperatures, from each run's start and as a share of the heat of melting. A rising line is melting, and a falling one is growth or a relaxing melt. A level line is a slab that neither melts nor grows, or one that has already gone.

Beside its own melt it melted from 1140 K, and at 1040 K did not clearly melt in 40 ps. It was never seen to grow, so the melting point may be well below 1140 K, and below runs in which the slab stood. A complex crystal grows far more slowly than it melts, and a slab this thin can melt a little below the bulk. This is melting to a liquid of the same composition, and a real sample may first split into other compounds, which takes longer than any of these runs.

### Runs at fixed temperatures

Independent runs began from the crystal at rest. Each settled for 10 ps and was measured for 20 ps at zero pressure, and then ran for 20 ps in its mean cell with a weak thermostat, so that the vibrations are undisturbed. The temperatures were chosen from the runs above. The enthalpy is measured from the crystal at rest, and errors are from five blocks.

| T set (K) | T found (K) | Enthalpy (meV/atom) | V (Å³/atom) | a (Å) | b (Å) | c (Å) | α (°) | β (°) | γ (°) |
| --- | --- | --- | --- | --- | --- | --- | --- | --- | --- |
| 300 | 296 | 78.2 ± 1.0 | 16.570 ± 0.017 | 3.570 ± 0.004 | 12.350 ± 0.005 | 22.555 ± 0.035 | 89.68 ± 0.14 | 90.02 ± 0.19 | 90.24 ± 0.33 |
| 500 | 500 | 133.6 ± 1.3 | 16.788 ± 0.012 | 3.598 ± 0.004 | 12.396 ± 0.026 | 22.595 ± 0.030 | 89.68 ± 0.09 | 90.19 ± 0.21 | 90.30 ± 0.55 |
| 675 | 655 | 177.7 ± 1.4 | 17.028 ± 0.030 | 3.625 ± 0.006 | 12.408 ± 0.028 | 22.722 ± 0.047 | 89.86 ± 0.14 | 89.72 ± 0.10 | 89.33 ± 0.10 |
| 850 | 855 | 235.8 ± 1.2 | 17.307 ± 0.025 | 3.645 ± 0.004 | 12.450 ± 0.019 | 22.892 ± 0.043 | 89.70 ± 0.22 | 89.85 ± 0.19 | 90.86 ± 0.26 |
| 1050 | 1040 | 297.9 ± 1.9 | 17.714 ± 0.052 | 3.687 ± 0.008 | 12.594 ± 0.016 | 22.899 ± 0.054 | 89.95 ± 0.30 | 90.27 ± 0.23 | 89.53 ± 0.14 |

A run that is still changing shows a drift. These are successive tenths of each measured stretch, as the enthalpy in meV per atom and V in Å³ per atom.

| Tenth | 300 K | 500 K | 675 K | 850 K | 1050 K |
| --- | --- | --- | --- | --- | --- |
| 1 | 76.5, 16.616 | 132.0, 16.858 | 182.3, 17.042 | 229.3, 17.126 | 300.5, 18.052 |
| 2 | 78.7, 16.595 | 129.1, 16.791 | 184.0, 17.043 | 243.7, 17.396 | 301.3, 17.569 |
| 3 | 78.7, 16.570 | 131.0, 16.766 | 179.4, 17.100 | 243.0, 17.223 | 288.6, 17.614 |
| 4 | 76.1, 16.580 | 130.5, 16.765 | 176.6, 17.119 | 236.4, 17.249 | 292.6, 17.459 |
| 5 | 73.8, 16.538 | 130.9, 16.698 | 178.4, 16.971 | 242.6, 17.380 | 305.4, 17.734 |
| 6 | 77.1, 16.563 | 136.6, 16.832 | 172.7, 17.006 | 230.2, 17.345 | 291.5, 17.576 |
| 7 | 78.1, 16.499 | 133.6, 16.794 | 173.2, 17.167 | 225.9, 17.310 | 292.3, 17.695 |
| 8 | 80.6, 16.528 | 137.5, 16.769 | 177.6, 16.961 | 240.7, 17.378 | 308.7, 17.900 |
| 9 | 81.4, 16.618 | 135.2, 16.851 | 174.0, 16.992 | 236.5, 17.387 | 310.4, 17.853 |
| 10 | 81.3, 16.589 | 139.6, 16.756 | 179.2, 16.882 | 229.9, 17.274 | 287.7, 17.689 |

Straight lines were put through the runs at 300, 500, 675, 850 and 1050 K. They take the two coldest runs, and further ones for as long as the framework stands, no element diffuses and the relaxed frame stays within 3 meV per atom of the coldest's (below). A line's slope is Σ (T − T̄) y / Σ (T − T̄)², where T is the temperature found and Σ (T − T̄)² = 340123 K². With y = ln V, the volume's expansion is 30.254/340123 = 89 ± 6 × 10⁻⁶/K. The same for a, b and c gives 42 ± 3, 24 ± 6 and 23 ± 4 × 10⁻⁶/K. With y the enthalpy in meV, the heat capacity is 99946/340123 = 0.2939 meV/K per atom, or 3.41 ± 0.08 k. The errors are from the blocks' errors, or from the points' scatter about the line where that is larger. These are means over that range with classical nuclei, and a classical harmonic crystal has exactly 3 k.

### Whether it survives

The last frame of each run was relaxed at 0 K, cell and all. A crystal that only vibrated returns to its starting energy, one that gathered defects ends above it, and an end below it is a lower structure or distortion that this box can hold. The framework counts as standing if the order's mean over the atoms is over 0.2 and some element's is over 0.3.

| T (K) | F order | K order | Ca order | Rb order | Au order | Mean order | Relaxed energy (meV/atom) | Relaxed V (Å³/atom) | Atoms off their sites |
| --- | --- | --- | --- | --- | --- | --- | --- | --- | --- |
| 300 | 0.97 | 0.98 | 0.97 | 0.96 | 0.94 | 0.97 | 0.0 | 16.210 | 0 |
| 500 | 0.92 | 0.96 | 0.95 | 0.93 | 0.92 | 0.93 | 0.0 | 16.209 | 0 |
| 675 | 0.86 | 0.96 | 0.93 | 0.91 | 0.84 | 0.88 | 0.0 | 16.208 | 8 F, 8 K, 8 Au |
| 850 | 0.82 | 0.94 | 0.92 | 0.89 | 0.80 | 0.85 | 0.5 | 16.248 | 4 F, 4 Au |
| 1050 | 0.74 | 0.92 | 0.89 | 0.83 | 0.76 | 0.79 | 0.0 | 16.208 | 8 F, 8 K, 8 Au |

The framework stood for 50 ps at 300, 500, 675, 850 and 1050 K. Relaxed at 0 K, the last frame from 300 and 500 K returned to the starting structure. That from 850 K ended 0.5 meV per atom above the starting structure, with 8 atoms more than 0.7 Å from any starting site of their element. That from 1050 K ended level with the starting structure, with 24 atoms more than 0.7 Å from any starting site of their element, and 675 K gave such a state too. Most K atoms were at some time over 1 Å from their first site at 1050 K, though no D was resolved. Wide swings, groups that turn or tilt, and a few hops can each do that. No element's own diffusion was resolved while the framework stood.

### Thermal motion

The atoms' paths were followed over the last 40 ps of each run.

The mean squared displacement of F, in Å²:

| Time (ps) | 300 K | 500 K | 675 K | 850 K | 1050 K |
| --- | --- | --- | --- | --- | --- |
| 0.05 | 0.059 | 0.100 | 0.132 | 0.171 | 0.212 |
| 0.10 | 0.089 | 0.157 | 0.212 | 0.288 | 0.375 |
| 0.15 | 0.101 | 0.176 | 0.243 | 0.333 | 0.446 |
| 0.25 | 0.117 | 0.199 | 0.287 | 0.397 | 0.547 |
| 0.45 | 0.132 | 0.219 | 0.327 | 0.450 | 0.645 |
| 0.75 | 0.127 | 0.211 | 0.325 | 0.446 | 0.677 |
| 1.35 | 0.134 | 0.213 | 0.318 | 0.452 | 0.710 |
| 2.30 | 0.140 | 0.213 | 0.340 | 0.464 | 0.746 |
| 4.00 | 0.146 | 0.228 | 0.327 | 0.475 | 0.811 |
| 6.00 | 0.157 | 0.244 | 0.319 | 0.484 | 0.879 |
| 8.00 | 0.154 | 0.243 | 0.338 | 0.487 | 0.915 |
| 10.00 | 0.159 | 0.251 | 0.306 | 0.490 | 0.968 |
| 12.00 | 0.167 | 0.254 | 0.325 | 0.463 | 0.971 |
| 14.00 | 0.159 | 0.239 | 0.306 | 0.478 | 1.043 |
| 16.00 | 0.161 | 0.251 | 0.339 | 0.475 | 1.089 |

The mean squared displacement of K, in Å²:

| Time (ps) | 300 K | 500 K | 675 K | 850 K | 1050 K |
| --- | --- | --- | --- | --- | --- |
| 0.05 | 0.039 | 0.070 | 0.089 | 0.114 | 0.143 |
| 0.10 | 0.099 | 0.181 | 0.235 | 0.310 | 0.394 |
| 0.15 | 0.126 | 0.235 | 0.317 | 0.430 | 0.562 |
| 0.25 | 0.131 | 0.239 | 0.331 | 0.479 | 0.640 |
| 0.45 | 0.162 | 0.265 | 0.357 | 0.530 | 0.731 |
| 0.75 | 0.169 | 0.261 | 0.348 | 0.571 | 0.829 |
| 1.35 | 0.195 | 0.272 | 0.373 | 0.586 | 0.892 |
| 2.30 | 0.192 | 0.285 | 0.384 | 0.599 | 0.851 |
| 4.00 | 0.212 | 0.318 | 0.372 | 0.639 | 0.873 |
| 6.00 | 0.243 | 0.336 | 0.335 | 0.644 | 0.891 |
| 8.00 | 0.219 | 0.340 | 0.407 | 0.612 | 0.958 |
| 10.00 | 0.248 | 0.410 | 0.413 | 0.665 | 0.886 |
| 12.00 | 0.232 | 0.345 | 0.309 | 0.581 | 0.844 |
| 14.00 | 0.273 | 0.416 | 0.344 | 0.783 | 0.791 |
| 16.00 | 0.269 | 0.310 | 0.376 | 0.666 | 0.942 |

The mean squared displacement of Ca, in Å²:

| Time (ps) | 300 K | 500 K | 675 K | 850 K | 1050 K |
| --- | --- | --- | --- | --- | --- |
| 0.05 | 0.031 | 0.052 | 0.069 | 0.089 | 0.109 |
| 0.10 | 0.053 | 0.091 | 0.123 | 0.164 | 0.210 |
| 0.15 | 0.060 | 0.103 | 0.142 | 0.192 | 0.252 |
| 0.25 | 0.058 | 0.101 | 0.145 | 0.199 | 0.272 |
| 0.45 | 0.064 | 0.106 | 0.160 | 0.213 | 0.296 |
| 0.75 | 0.060 | 0.101 | 0.156 | 0.210 | 0.299 |
| 1.35 | 0.058 | 0.097 | 0.141 | 0.199 | 0.285 |
| 2.30 | 0.059 | 0.097 | 0.148 | 0.203 | 0.291 |
| 4.00 | 0.066 | 0.104 | 0.152 | 0.205 | 0.301 |
| 6.00 | 0.064 | 0.108 | 0.151 | 0.211 | 0.291 |
| 8.00 | 0.066 | 0.106 | 0.153 | 0.216 | 0.310 |
| 10.00 | 0.062 | 0.104 | 0.146 | 0.200 | 0.286 |
| 12.00 | 0.067 | 0.112 | 0.152 | 0.208 | 0.305 |
| 14.00 | 0.067 | 0.110 | 0.147 | 0.208 | 0.296 |
| 16.00 | 0.064 | 0.107 | 0.148 | 0.206 | 0.281 |

The mean squared displacement of Rb, in Å²:

| Time (ps) | 300 K | 500 K | 675 K | 850 K | 1050 K |
| --- | --- | --- | --- | --- | --- |
| 0.05 | 0.020 | 0.034 | 0.045 | 0.058 | 0.072 |
| 0.10 | 0.065 | 0.110 | 0.146 | 0.189 | 0.236 |
| 0.15 | 0.107 | 0.182 | 0.246 | 0.320 | 0.407 |
| 0.25 | 0.132 | 0.228 | 0.322 | 0.431 | 0.577 |
| 0.45 | 0.096 | 0.156 | 0.240 | 0.343 | 0.503 |
| 0.75 | 0.103 | 0.172 | 0.256 | 0.347 | 0.486 |
| 1.35 | 0.093 | 0.160 | 0.231 | 0.330 | 0.477 |
| 2.30 | 0.093 | 0.160 | 0.241 | 0.339 | 0.477 |
| 4.00 | 0.105 | 0.162 | 0.235 | 0.330 | 0.488 |
| 6.00 | 0.094 | 0.171 | 0.250 | 0.344 | 0.481 |
| 8.00 | 0.098 | 0.165 | 0.234 | 0.356 | 0.530 |
| 10.00 | 0.098 | 0.168 | 0.234 | 0.320 | 0.517 |
| 12.00 | 0.102 | 0.168 | 0.263 | 0.336 | 0.460 |
| 14.00 | 0.100 | 0.173 | 0.221 | 0.336 | 0.475 |
| 16.00 | 0.103 | 0.161 | 0.250 | 0.347 | 0.501 |

The mean squared displacement of Au, in Å²:

| Time (ps) | 300 K | 500 K | 675 K | 850 K | 1050 K |
| --- | --- | --- | --- | --- | --- |
| 0.05 | 0.010 | 0.015 | 0.020 | 0.026 | 0.031 |
| 0.10 | 0.037 | 0.053 | 0.073 | 0.094 | 0.112 |
| 0.15 | 0.074 | 0.107 | 0.146 | 0.189 | 0.225 |
| 0.25 | 0.158 | 0.224 | 0.309 | 0.399 | 0.480 |
| 0.45 | 0.242 | 0.340 | 0.485 | 0.624 | 0.791 |
| 0.75 | 0.187 | 0.251 | 0.386 | 0.497 | 0.691 |
| 1.35 | 0.208 | 0.273 | 0.407 | 0.536 | 0.745 |
| 2.30 | 0.227 | 0.267 | 0.456 | 0.562 | 0.756 |
| 4.00 | 0.228 | 0.303 | 0.418 | 0.592 | 0.773 |
| 6.00 | 0.255 | 0.326 | 0.389 | 0.576 | 0.792 |
| 8.00 | 0.256 | 0.337 | 0.444 | 0.591 | 0.815 |
| 10.00 | 0.270 | 0.336 | 0.341 | 0.620 | 0.789 |
| 12.00 | 0.268 | 0.348 | 0.418 | 0.543 | 0.670 |
| 14.00 | 0.271 | 0.341 | 0.372 | 0.586 | 0.815 |
| 16.00 | 0.294 | 0.331 | 0.450 | 0.541 | 0.771 |

U is the variance of an atom's position along one direction, for the atoms that kept to one site, with their mean position over each picosecond within 1 Å of it, and B = 8π²U is the thermal factor that diffraction would measure. Their errors are from the scatter among copies of one site, and from how far the run was off its temperature, and are doubled, since the copies don't move independently. The counts and the furthest move compare an atom's mean position in the last picosecond with that in the first, so they leave out vibration and fast turning. D is a sixth of the slope of the mean squared displacement, between a tenth and four tenths of the run. It is resolved if it's over three times its error, from resampling the atoms, and ten atoms went beyond 2 Å, or if it's over twice its error and five went beyond 6 Å. The element then diffuses if two went beyond 6 Å, and otherwise D is an upper limit. Short of that, it changes place if any atom went beyond 2 Å, and strays if over a quarter of its atoms didn't keep to one site. Otherwise it vibrates, off its site if half its atoms ended over 0.5 Å from any.

| T (K) | Element | Atoms | Kept one site | Median from a site (Å) | U (Å²) | B (Å²) | Over 2 Å | Over 6 Å | Furthest (Å) | D (cm²/s) | Verdict |
| --- | --- | --- | --- | --- | --- | --- | --- | --- | --- | --- | --- |
| 300 | F | 144 | 136 | 0.06 | 0.0178 ± 0.0005 | 1.41 ± 0.04 | 0 | 0 | 0.9 | not resolved | vibrates |
| 300 | K | 8 | 8 | 0.26 | 0.0385 ± 0.0016 | 3.04 ± 0.12 | 0 | 0 | 0.3 | not resolved | vibrates |
| 300 | Ca | 48 | 48 | 0.05 | 0.0106 ± 0.0003 | 0.84 ± 0.03 | 0 | 0 | 0.2 | not resolved | vibrates |
| 300 | Rb | 24 | 24 | 0.05 | 0.0167 ± 0.0006 | 1.32 ± 0.04 | 0 | 0 | 0.2 | not resolved | vibrates |
| 300 | Au | 16 | 16 | 0.17 | 0.0412 ± 0.0025 | 3.25 ± 0.20 | 0 | 0 | 0.5 | not resolved | vibrates |
| 500 | F | 144 | 136 | 0.09 | 0.0306 ± 0.0003 | 2.42 ± 0.03 | 0 | 0 | 1.2 | not resolved | vibrates |
| 500 | K | 8 | 8 | 0.36 | 0.0584 ± 0.0029 | 4.61 ± 0.23 | 0 | 0 | 0.4 | not resolved | vibrates |
| 500 | Ca | 48 | 48 | 0.08 | 0.0175 ± 0.0003 | 1.38 ± 0.02 | 0 | 0 | 0.3 | not resolved | vibrates |
| 500 | Rb | 24 | 24 | 0.08 | 0.0280 ± 0.0008 | 2.21 ± 0.06 | 0 | 0 | 0.2 | not resolved | vibrates |
| 500 | Au | 16 | 16 | 0.23 | 0.0538 ± 0.0011 | 4.25 ± 0.09 | 0 | 0 | 0.6 | not resolved | vibrates |
| 675 | F | 144 | 136 | 0.17 | 0.0444 ± 0.0027 | 3.50 ± 0.21 | 0 | 0 | 1.6 | not resolved | vibrates |
| 675 | K | 8 | 6 | 0.77 | 0.0626 ± 0.0043 | 4.94 ± 0.34 | 0 | 0 | 0.4 | not resolved | vibrates off its site |
| 675 | Ca | 48 | 48 | 0.15 | 0.0251 ± 0.0015 | 1.98 ± 0.12 | 0 | 0 | 0.2 | not resolved | vibrates |
| 675 | Rb | 24 | 24 | 0.16 | 0.0405 ± 0.0026 | 3.20 ± 0.21 | 0 | 0 | 0.2 | not resolved | vibrates |
| 675 | Au | 16 | 9 | 0.52 | 0.0551 ± 0.0051 | 4.35 ± 0.40 | 0 | 0 | 0.8 | not resolved | strays |
| 850 | F | 144 | 136 | 0.15 | 0.0640 ± 0.0012 | 5.05 ± 0.10 | 0 | 0 | 1.9 | not resolved | vibrates |
| 850 | K | 8 | 4 | 0.38 | 0.0929 ± 0.0043 | 7.33 ± 0.34 | 0 | 0 | 0.7 | not resolved | strays |
| 850 | Ca | 48 | 48 | 0.12 | 0.0346 ± 0.0007 | 2.73 ± 0.05 | 0 | 0 | 0.5 | not resolved | vibrates |
| 850 | Rb | 24 | 24 | 0.15 | 0.0566 ± 0.0021 | 4.47 ± 0.17 | 0 | 0 | 0.3 | not resolved | vibrates |
| 850 | Au | 16 | 9 | 0.31 | 0.0741 ± 0.0075 | 5.85 ± 0.59 | 0 | 0 | 1.1 | not resolved | strays |
| 1050 | F | 144 | 105 | 0.25 | 0.0942 ± 0.0024 | 7.44 ± 0.19 | 16 | 0 | 4.5 | not resolved | changes place |
| 1050 | K | 8 | 0 | 0.91 | none | none | 0 | 0 | 1.1 | not resolved | strays |
| 1050 | Ca | 48 | 48 | 0.18 | 0.0497 ± 0.0013 | 3.92 ± 0.10 | 0 | 0 | 0.5 | not resolved | vibrates |
| 1050 | Rb | 24 | 24 | 0.22 | 0.0812 ± 0.0034 | 6.41 ± 0.27 | 0 | 0 | 0.5 | not resolved | vibrates |
| 1050 | Au | 16 | 8 | 0.88 | 0.0921 ± 0.0115 | 7.27 ± 0.91 | 0 | 0 | 1.4 | not resolved | strays |

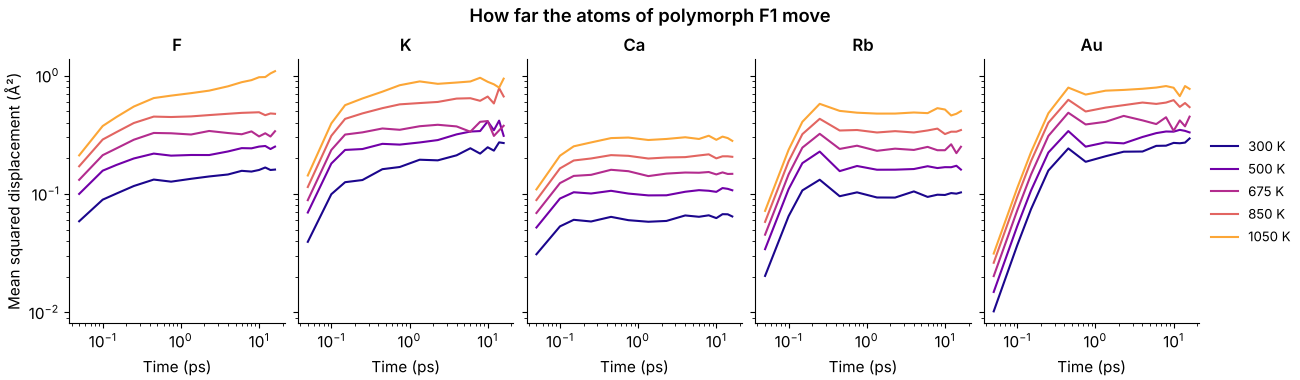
Each element's mean squared displacement against time in polymorph F1, with no defects put in. A level line is bounded motion, such as vibration or a group's turning, and one that keeps rising is hopping, diffusion or the sliding of layers or chains.

### Radial distributions

g(r) is the density of one element's atoms at a distance r from another's, over their mean density. It was gathered in the mean cell in steps of 0.05 Å, and is printed in steps of 0.1 Å from the first that isn't empty.

At 300 K:

| r (Å) | F–F | F–K | F–Ca | F–Rb | F–Au | K–K | K–Ca | K–Rb | K–Au | Ca–Ca | Ca–Rb | Ca–Au | Rb–Rb | Rb–Au | Au–Au |
| --- | --- | --- | --- | --- | --- | --- | --- | --- | --- | --- | --- | --- | --- | --- | --- |
| 1.85 | 0 | 0 | 0 | 0 | 0.16 | 0 | 0 | 0 | 0 | 0 | 0 | 0 | 0 | 0 | 0 |
| 1.95 | 0 | 0 | 0 | 0 | 5.85 | 0 | 0 | 0 | 0 | 0 | 0 | 0 | 0 | 0 | 0 |
| 2.05 | 0 | 0 | 0.15 | 0 | 4.82 | 0 | 0 | 0 | 0 | 0 | 0 | 0 | 0 | 0 | 0 |
| 2.15 | 0 | 0 | 2.80 | 0 | 0.19 | 0 | 0 | 0 | 0 | 0 | 0 | 0 | 0 | 0 | 0 |
| 2.25 | 0 | 0.02 | 9.42 | 0 | 0 | 0 | 0 | 0 | 0 | 0 | 0 | 0 | 0 | 0 | 0 |
| 2.35 | 0 | 0.56 | 8.67 | 0 | 0 | 0 | 0 | 0 | 0 | 0 | 0 | 0 | 0 | 0 | 0 |
| 2.45 | 0.06 | 2.66 | 4.04 | 0.25 | 0.01 | 0 | 0 | 0 | 0 | 0 | 0 | 0 | 0 | 0 | 0 |
| 2.55 | 0.49 | 5.51 | 1.68 | 1.30 | 0.07 | 0 | 0 | 0 | 0 | 0 | 0 | 0 | 0 | 0 | 0 |
| 2.65 | 1.32 | 5.00 | 0.70 | 3.67 | 0.30 | 0 | 0 | 0 | 0 | 0 | 0 | 0 | 0 | 0 | 0 |
| 2.75 | 2.15 | 3.29 | 0.35 | 4.88 | 0.38 | 0 | 0 | 0 | 0 | 0 | 0 | 0 | 0 | 0 | 0 |
| 2.85 | 2.32 | 2.19 | 0.23 | 4.28 | 0.39 | 0 | 0 | 0 | 0 | 0 | 0 | 0 | 0 | 0 | 0.24 |
| 2.95 | 2.15 | 1.46 | 0.15 | 3.04 | 0.19 | 0 | 0 | 0 | 0 | 0 | 0 | 0 | 0 | 0 | 1.02 |
| 3.05 | 1.95 | 1.04 | 0.12 | 1.84 | 0.12 | 0 | 0.02 | 0 | 0 | 0 | 0 | 0 | 0.02 | 0 | 2.64 |
| 3.15 | 1.79 | 0.67 | 0.11 | 1.06 | 0.15 | 0.98 | 0.10 | 0 | 0 | 0 | 0.01 | 0 | 0 | 0 | 4.33 |
| 3.25 | 1.47 | 0.46 | 0.13 | 0.58 | 0.21 | 1.69 | 0.48 | 0 | 0 | 0.01 | 0.05 | 0.01 | 0.35 | 0 | 6.68 |
| 3.35 | 1.24 | 0.31 | 0.14 | 0.36 | 0.32 | 7.02 | 1.28 | 0 | 0.04 | 0.21 | 0.34 | 0.07 | 1.97 | 0 | 7.31 |
| 3.45 | 1.35 | 0.22 | 0.19 | 0.17 | 0.48 | 11.95 | 1.51 | 0 | 0.25 | 1.87 | 1.16 | 0.20 | 4.99 | 0.08 | 7.36 |
| 3.55 | 1.54 | 0.11 | 0.27 | 0.10 | 0.67 | 14.59 | 1.14 | 0 | 1.17 | 4.46 | 1.91 | 0.51 | 6.69 | 0.29 | 5.82 |
| 3.65 | 1.40 | 0.09 | 0.41 | 0.06 | 0.96 | 14.14 | 0.74 | 0 | 4.00 | 4.16 | 1.89 | 0.97 | 8.27 | 1.38 | 4.67 |
| 3.75 | 1.05 | 0.14 | 0.44 | 0.06 | 1.22 | 6.90 | 1.38 | 0 | 7.75 | 3.97 | 1.19 | 1.12 | 5.17 | 2.42 | 3.03 |
| 3.85 | 0.89 | 0.30 | 0.50 | 0.07 | 1.41 | 2.93 | 2.65 | 0 | 11.86 | 5.01 | 1.54 | 1.19 | 3.06 | 4.61 | 1.98 |
| 3.95 | 0.94 | 0.46 | 0.55 | 0.15 | 1.38 | 1.65 | 3.36 | 0 | 10.84 | 4.15 | 2.22 | 0.84 | 1.77 | 4.88 | 1.53 |
| 4.05 | 0.77 | 0.54 | 0.74 | 0.24 | 1.26 | 0.12 | 4.23 | 0 | 8.06 | 3.49 | 3.06 | 0.80 | 0.67 | 4.94 | 1.15 |
| 4.15 | 0.53 | 0.57 | 1.18 | 0.35 | 1.13 | 0.12 | 3.39 | 0 | 4.46 | 3.01 | 3.65 | 1.03 | 0.15 | 4.37 | 0.86 |
| 4.25 | 0.44 | 0.56 | 1.74 | 0.56 | 0.93 | 0 | 2.26 | 0 | 1.79 | 2.10 | 2.79 | 1.27 | 0.02 | 3.54 | 0.41 |
| 4.35 | 0.65 | 0.61 | 1.80 | 0.76 | 0.85 | 0 | 1.52 | 0 | 0.86 | 0.95 | 1.57 | 1.19 | 0 | 2.47 | 0.42 |
| 4.45 | 1.02 | 0.83 | 1.54 | 0.91 | 0.79 | 0 | 0.90 | 0 | 0.30 | 0.31 | 0.62 | 1.00 | 0 | 1.42 | 0.62 |
| 4.55 | 1.20 | 1.04 | 1.27 | 1.01 | 0.83 | 0 | 0.37 | 0 | 0.07 | 0.10 | 0.18 | 0.66 | 0 | 0.84 | 1.50 |
| 4.65 | 1.06 | 1.15 | 1.22 | 1.02 | 1.11 | 0 | 0.64 | 0 | 0.02 | 0.04 | 0.06 | 0.45 | 0.02 | 0.41 | 1.65 |
| 4.75 | 0.87 | 1.25 | 1.12 | 1.03 | 1.20 | 0 | 0.98 | 0 | 0 | 0.01 | 0.21 | 0.34 | 0.10 | 0.14 | 2.63 |
| 4.85 | 0.84 | 1.22 | 1.02 | 1.06 | 1.15 | 0 | 1.13 | 0 | 0 | 0.01 | 0.65 | 0.44 | 0.51 | 0.04 | 2.21 |
| 4.95 | 0.86 | 1.26 | 0.93 | 1.16 | 1.01 | 0 | 1.26 | 0 | 0 | 0.04 | 1.43 | 0.61 | 1.31 | 0.01 | 2.34 |
| 5.05 | 0.87 | 1.36 | 0.95 | 1.24 | 0.97 | 0 | 1.25 | 0 | 0 | 0.21 | 1.77 | 0.82 | 2.23 | 0.01 | 2.12 |
| 5.15 | 0.88 | 1.32 | 1.04 | 1.19 | 1.04 | 0 | 1.08 | 0 | 0 | 0.57 | 1.45 | 0.94 | 3.04 | 0 | 1.42 |
| 5.25 | 0.87 | 1.11 | 1.12 | 0.96 | 1.01 | 0 | 0.91 | 0 | 0 | 0.52 | 0.83 | 0.81 | 2.73 | 0 | 0.95 |
| 5.35 | 0.95 | 1.09 | 1.20 | 0.87 | 0.96 | 0 | 0.80 | 0 | 0 | 0.24 | 0.34 | 0.65 | 2.08 | 0 | 0.41 |
| 5.45 | 1.00 | 1.17 | 1.54 | 0.99 | 0.92 | 0 | 0.64 | 0 | 0 | 0.04 | 0.11 | 0.41 | 0.67 | 0 | 0.27 |
| 5.55 | 1.09 | 1.52 | 1.69 | 1.29 | 0.78 | 0 | 0.52 | 0.02 | 0 | 0.02 | 0.02 | 0.20 | 0.30 | 0.02 | 0.08 |
| 5.65 | 1.19 | 1.68 | 1.36 | 1.72 | 0.67 | 0 | 0.42 | 0.02 | 0.02 | 0.07 | 0 | 0.09 | 0.10 | 0.02 | 0.05 |
| 5.75 | 1.33 | 1.82 | 1.01 | 2.06 | 0.59 | 0 | 0.22 | 0.19 | 0.09 | 0.15 | 0 | 0.07 | 0.03 | 0.05 | 0.02 |
| 5.85 | 1.45 | 1.49 | 0.98 | 2.06 | 0.55 | 0 | 0.13 | 0.50 | 0.39 | 0.22 | 0.04 | 0.12 | 0.07 | 0.25 | 0.01 |
| 5.95 | 1.40 | 1.39 | 1.22 | 1.64 | 0.68 | 0 | 0.13 | 1.07 | 0.79 | 0.32 | 0.11 | 0.34 | 0.17 | 0.61 | 0 |

At 500 K:

| r (Å) | F–F | F–K | F–Ca | F–Rb | F–Au | K–K | K–Ca | K–Rb | K–Au | Ca–Ca | Ca–Rb | Ca–Au | Rb–Rb | Rb–Au | Au–Au |
| --- | --- | --- | --- | --- | --- | --- | --- | --- | --- | --- | --- | --- | --- | --- | --- |
| 1.85 | 0 | 0 | 0 | 0 | 0.33 | 0 | 0 | 0 | 0 | 0 | 0 | 0 | 0 | 0 | 0 |
| 1.95 | 0 | 0 | 0 | 0 | 5.60 | 0 | 0 | 0 | 0 | 0 | 0 | 0 | 0 | 0 | 0 |
| 2.05 | 0 | 0 | 0.40 | 0 | 4.62 | 0 | 0 | 0 | 0 | 0 | 0 | 0 | 0 | 0 | 0 |
| 2.15 | 0 | 0 | 3.67 | 0 | 0.54 | 0 | 0 | 0 | 0 | 0 | 0 | 0 | 0 | 0 | 0 |
| 2.25 | 0 | 0.12 | 8.12 | 0 | 0.03 | 0 | 0 | 0 | 0 | 0 | 0 | 0 | 0 | 0 | 0 |
| 2.35 | 0.03 | 1.05 | 7.71 | 0.06 | 0 | 0 | 0 | 0 | 0 | 0 | 0 | 0 | 0 | 0 | 0 |
| 2.45 | 0.15 | 3.00 | 4.32 | 0.48 | 0.04 | 0 | 0 | 0 | 0 | 0 | 0 | 0 | 0 | 0 | 0 |
| 2.55 | 0.61 | 4.30 | 2.06 | 1.81 | 0.14 | 0 | 0 | 0 | 0 | 0 | 0 | 0 | 0 | 0 | 0 |
| 2.65 | 1.35 | 4.17 | 0.96 | 3.44 | 0.23 | 0 | 0 | 0 | 0 | 0 | 0 | 0 | 0 | 0 | 0 |
| 2.75 | 1.96 | 3.20 | 0.56 | 4.18 | 0.34 | 0 | 0 | 0 | 0 | 0 | 0 | 0 | 0 | 0 | 0.13 |
| 2.85 | 2.24 | 2.27 | 0.32 | 3.71 | 0.31 | 0 | 0 | 0 | 0 | 0 | 0 | 0 | 0 | 0 | 0.61 |
| 2.95 | 2.10 | 1.65 | 0.21 | 2.90 | 0.24 | 0 | 0 | 0 | 0 | 0 | 0 | 0 | 0 | 0 | 1.20 |
| 3.05 | 1.90 | 1.14 | 0.14 | 1.94 | 0.25 | 0 | 0.02 | 0 | 0 | 0 | 0.01 | 0 | 0.02 | 0.02 | 2.74 |
| 3.15 | 1.68 | 0.79 | 0.13 | 1.19 | 0.20 | 1.01 | 0.20 | 0 | 0.05 | 0 | 0.02 | 0.01 | 0.22 | 0 | 4.74 |
| 3.25 | 1.51 | 0.54 | 0.14 | 0.77 | 0.29 | 4.55 | 0.54 | 0 | 0.10 | 0.01 | 0.17 | 0.03 | 0.82 | 0.05 | 5.74 |
| 3.35 | 1.35 | 0.45 | 0.17 | 0.50 | 0.42 | 6.97 | 0.94 | 0 | 0.18 | 0.28 | 0.53 | 0.10 | 2.09 | 0.21 | 5.47 |
| 3.45 | 1.35 | 0.29 | 0.21 | 0.32 | 0.49 | 8.57 | 1.21 | 0 | 0.88 | 1.66 | 1.08 | 0.18 | 4.33 | 0.36 | 6.65 |
| 3.55 | 1.36 | 0.24 | 0.26 | 0.20 | 0.70 | 11.30 | 1.23 | 0 | 2.30 | 3.47 | 1.63 | 0.46 | 6.25 | 0.80 | 5.53 |
| 3.65 | 1.26 | 0.20 | 0.36 | 0.14 | 0.89 | 10.37 | 1.44 | 0 | 4.16 | 4.45 | 1.66 | 0.94 | 6.56 | 1.85 | 5.04 |
| 3.75 | 1.13 | 0.22 | 0.44 | 0.11 | 1.06 | 8.56 | 1.53 | 0 | 7.66 | 4.42 | 1.46 | 1.09 | 4.90 | 2.84 | 3.28 |
| 3.85 | 0.99 | 0.30 | 0.50 | 0.14 | 1.20 | 5.82 | 2.43 | 0 | 8.41 | 4.51 | 1.78 | 1.20 | 4.04 | 3.77 | 2.85 |
| 3.95 | 0.96 | 0.41 | 0.57 | 0.18 | 1.27 | 2.98 | 3.15 | 0 | 9.19 | 4.37 | 2.33 | 0.98 | 2.12 | 4.34 | 1.67 |
| 4.05 | 0.80 | 0.49 | 0.77 | 0.29 | 1.25 | 1.22 | 3.37 | 0 | 8.44 | 3.48 | 2.96 | 0.94 | 1.08 | 4.07 | 1.44 |
| 4.15 | 0.65 | 0.57 | 1.08 | 0.38 | 1.08 | 0.23 | 3.18 | 0 | 4.84 | 3.01 | 2.94 | 1.15 | 0.48 | 3.83 | 1.08 |
| 4.25 | 0.62 | 0.69 | 1.45 | 0.54 | 0.95 | 0.22 | 2.34 | 0 | 2.42 | 2.11 | 2.49 | 0.94 | 0.18 | 3.26 | 0.75 |
| 4.35 | 0.72 | 0.65 | 1.64 | 0.68 | 0.90 | 0.11 | 1.52 | 0 | 1.62 | 1.23 | 1.70 | 1.09 | 0.07 | 2.70 | 0.77 |
| 4.45 | 0.96 | 0.82 | 1.62 | 0.83 | 0.89 | 0 | 1.19 | 0 | 0.81 | 0.58 | 0.97 | 0.81 | 0.03 | 1.79 | 1.01 |
| 4.55 | 1.07 | 0.96 | 1.35 | 0.96 | 1.00 | 0 | 0.92 | 0 | 0.32 | 0.23 | 0.44 | 0.75 | 0.06 | 1.09 | 1.38 |
| 4.65 | 1.04 | 1.07 | 1.28 | 0.93 | 1.07 | 0 | 0.90 | 0 | 0.33 | 0.07 | 0.31 | 0.53 | 0.14 | 0.69 | 1.44 |
| 4.75 | 0.90 | 1.09 | 1.19 | 1.04 | 1.16 | 0 | 0.95 | 0 | 0.07 | 0.02 | 0.33 | 0.41 | 0.31 | 0.33 | 2.22 |
| 4.85 | 0.86 | 1.23 | 1.07 | 1.03 | 1.13 | 0 | 1.14 | 0 | 0.02 | 0.04 | 0.67 | 0.54 | 0.67 | 0.16 | 2.17 |
| 4.95 | 0.84 | 1.27 | 1.01 | 1.10 | 1.08 | 0 | 1.04 | 0 | 0 | 0.06 | 1.11 | 0.57 | 1.09 | 0.03 | 1.78 |
| 5.05 | 0.84 | 1.28 | 0.98 | 1.17 | 0.97 | 0 | 1.18 | 0 | 0 | 0.19 | 1.39 | 0.67 | 1.91 | 0.03 | 1.49 |
| 5.15 | 0.83 | 1.29 | 1.03 | 1.13 | 0.94 | 0 | 1.01 | 0 | 0 | 0.39 | 1.34 | 0.82 | 2.26 | 0.02 | 1.43 |
| 5.25 | 0.91 | 1.21 | 1.08 | 1.12 | 0.95 | 0 | 0.91 | 0.01 | 0 | 0.47 | 0.90 | 0.82 | 2.43 | 0.01 | 1.00 |
| 5.35 | 0.93 | 1.20 | 1.19 | 1.02 | 0.90 | 0 | 0.78 | 0 | 0 | 0.33 | 0.57 | 0.69 | 1.85 | 0 | 0.70 |
| 5.45 | 1.00 | 1.20 | 1.36 | 1.14 | 0.87 | 0 | 0.58 | 0.03 | 0.02 | 0.14 | 0.27 | 0.48 | 1.35 | 0.01 | 0.46 |
| 5.55 | 1.09 | 1.44 | 1.50 | 1.33 | 0.77 | 0 | 0.56 | 0.10 | 0.03 | 0.04 | 0.10 | 0.30 | 0.70 | 0.03 | 0.39 |
| 5.65 | 1.19 | 1.53 | 1.40 | 1.56 | 0.77 | 0 | 0.49 | 0.15 | 0.09 | 0.08 | 0.05 | 0.17 | 0.26 | 0.13 | 0.28 |
| 5.75 | 1.27 | 1.70 | 1.23 | 1.73 | 0.67 | 0 | 0.35 | 0.32 | 0.18 | 0.13 | 0.04 | 0.15 | 0.16 | 0.20 | 0.12 |
| 5.85 | 1.33 | 1.52 | 1.13 | 1.72 | 0.71 | 0 | 0.27 | 0.67 | 0.48 | 0.21 | 0.07 | 0.22 | 0.14 | 0.41 | 0.06 |
| 5.95 | 1.31 | 1.38 | 1.14 | 1.62 | 0.76 | 0 | 0.30 | 0.94 | 0.83 | 0.31 | 0.19 | 0.34 | 0.21 | 0.68 | 0.04 |

At 675 K:

| r (Å) | F–F | F–K | F–Ca | F–Rb | F–Au | K–K | K–Ca | K–Rb | K–Au | Ca–Ca | Ca–Rb | Ca–Au | Rb–Rb | Rb–Au | Au–Au |
| --- | --- | --- | --- | --- | --- | --- | --- | --- | --- | --- | --- | --- | --- | --- | --- |
| 1.85 | 0 | 0 | 0 | 0 | 0.45 | 0 | 0 | 0 | 0 | 0 | 0 | 0 | 0 | 0 | 0 |
| 1.95 | 0 | 0 | 0.01 | 0 | 5.20 | 0 | 0 | 0 | 0 | 0 | 0 | 0 | 0 | 0 | 0 |
| 2.05 | 0 | 0 | 0.81 | 0 | 4.68 | 0 | 0 | 0 | 0 | 0 | 0 | 0 | 0 | 0 | 0 |
| 2.15 | 0 | 0.02 | 3.93 | 0 | 0.85 | 0 | 0 | 0 | 0 | 0 | 0 | 0 | 0 | 0 | 0 |
| 2.25 | 0 | 0.32 | 7.29 | 0.01 | 0.06 | 0 | 0 | 0 | 0 | 0 | 0 | 0 | 0 | 0 | 0 |
| 2.35 | 0.04 | 1.30 | 7.00 | 0.14 | 0.04 | 0 | 0 | 0 | 0 | 0 | 0 | 0 | 0 | 0 | 0 |
| 2.45 | 0.23 | 2.76 | 4.45 | 0.66 | 0.05 | 0 | 0 | 0 | 0 | 0 | 0 | 0 | 0 | 0 | 0 |
| 2.55 | 0.64 | 3.38 | 2.35 | 1.97 | 0.12 | 0 | 0 | 0 | 0 | 0 | 0 | 0 | 0 | 0 | 0 |
| 2.65 | 1.33 | 4.03 | 1.25 | 3.08 | 0.24 | 0 | 0 | 0 | 0 | 0 | 0 | 0 | 0 | 0 | 0 |
| 2.75 | 1.88 | 3.09 | 0.66 | 3.84 | 0.24 | 0 | 0 | 0 | 0 | 0 | 0 | 0 | 0 | 0 | 0.20 |
| 2.85 | 2.14 | 2.36 | 0.44 | 3.56 | 0.32 | 0 | 0 | 0 | 0 | 0 | 0 | 0 | 0 | 0 | 0.81 |
| 2.95 | 2.09 | 1.82 | 0.26 | 2.76 | 0.31 | 0.48 | 0.02 | 0 | 0 | 0 | 0.01 | 0 | 0 | 0 | 1.41 |
| 3.05 | 1.93 | 1.14 | 0.17 | 1.85 | 0.24 | 0.87 | 0.04 | 0 | 0 | 0 | 0.01 | 0 | 0.02 | 0 | 3.50 |
| 3.15 | 1.72 | 0.92 | 0.15 | 1.30 | 0.28 | 3.07 | 0.20 | 0 | 0.05 | 0.01 | 0.08 | 0.01 | 0.27 | 0.05 | 3.74 |
| 3.25 | 1.47 | 0.58 | 0.15 | 0.90 | 0.33 | 4.61 | 0.64 | 0 | 0.34 | 0.07 | 0.28 | 0.02 | 0.94 | 0.16 | 5.48 |
| 3.35 | 1.35 | 0.47 | 0.16 | 0.66 | 0.50 | 3.79 | 0.72 | 0 | 0.78 | 0.31 | 0.57 | 0.16 | 2.65 | 0.32 | 4.84 |
| 3.45 | 1.33 | 0.36 | 0.22 | 0.43 | 0.52 | 7.49 | 0.80 | 0 | 1.33 | 1.36 | 1.07 | 0.26 | 4.15 | 0.84 | 5.51 |
| 3.55 | 1.25 | 0.26 | 0.27 | 0.27 | 0.74 | 9.37 | 1.29 | 0 | 2.89 | 2.96 | 1.42 | 0.46 | 4.42 | 1.07 | 5.09 |
| 3.65 | 1.22 | 0.29 | 0.33 | 0.21 | 0.91 | 10.85 | 1.32 | 0 | 4.69 | 4.38 | 1.63 | 0.81 | 6.03 | 2.29 | 5.14 |
| 3.75 | 1.09 | 0.35 | 0.40 | 0.18 | 1.06 | 8.40 | 1.95 | 0 | 6.47 | 4.74 | 1.72 | 1.03 | 5.24 | 2.60 | 3.48 |
| 3.85 | 1.04 | 0.27 | 0.48 | 0.20 | 1.09 | 4.54 | 2.38 | 0 | 8.60 | 4.52 | 1.79 | 1.08 | 3.97 | 3.39 | 2.50 |
| 3.95 | 0.98 | 0.41 | 0.61 | 0.22 | 1.13 | 4.04 | 2.89 | 0 | 7.72 | 4.25 | 2.19 | 1.02 | 2.73 | 3.28 | 3.06 |
| 4.05 | 0.85 | 0.54 | 0.73 | 0.31 | 1.10 | 2.71 | 3.23 | 0 | 6.53 | 3.58 | 2.56 | 1.20 | 1.41 | 4.02 | 1.46 |
| 4.15 | 0.73 | 0.56 | 1.06 | 0.39 | 1.00 | 1.06 | 2.99 | 0 | 4.96 | 2.95 | 2.64 | 1.06 | 0.87 | 3.72 | 1.36 |
| 4.25 | 0.68 | 0.67 | 1.30 | 0.56 | 0.94 | 0.23 | 2.40 | 0 | 3.15 | 2.12 | 2.34 | 1.02 | 0.34 | 3.24 | 0.68 |
| 4.35 | 0.82 | 0.74 | 1.49 | 0.69 | 0.90 | 0.11 | 1.68 | 0 | 2.23 | 1.39 | 1.76 | 0.98 | 0.20 | 2.37 | 0.62 |
| 4.45 | 0.94 | 0.81 | 1.53 | 0.79 | 0.93 | 0.41 | 1.19 | 0 | 1.10 | 0.78 | 1.17 | 0.84 | 0.06 | 1.73 | 1.18 |
| 4.55 | 1.05 | 0.95 | 1.47 | 0.85 | 1.05 | 0 | 1.06 | 0 | 0.81 | 0.39 | 0.77 | 0.69 | 0.11 | 1.44 | 1.60 |
| 4.65 | 0.98 | 0.92 | 1.38 | 0.89 | 1.10 | 0 | 0.89 | 0 | 0.35 | 0.17 | 0.44 | 0.53 | 0.16 | 0.92 | 1.39 |
| 4.75 | 0.91 | 1.06 | 1.19 | 1.00 | 1.16 | 0.09 | 1.19 | 0 | 0.20 | 0.07 | 0.58 | 0.48 | 0.46 | 0.61 | 1.85 |
| 4.85 | 0.87 | 1.15 | 1.16 | 1.04 | 1.13 | 0 | 1.12 | 0 | 0.09 | 0.04 | 0.71 | 0.47 | 0.74 | 0.21 | 1.71 |
| 4.95 | 0.84 | 1.27 | 1.07 | 1.08 | 1.05 | 0 | 1.06 | 0 | 0.08 | 0.08 | 1.02 | 0.62 | 1.19 | 0.20 | 1.85 |
| 5.05 | 0.82 | 1.29 | 1.03 | 1.13 | 1.00 | 0 | 1.01 | 0 | 0.02 | 0.15 | 1.12 | 0.69 | 1.68 | 0.08 | 1.49 |
| 5.15 | 0.86 | 1.30 | 1.05 | 1.16 | 0.95 | 0 | 0.94 | 0.01 | 0 | 0.29 | 1.14 | 0.76 | 1.95 | 0.03 | 1.21 |
| 5.25 | 0.88 | 1.26 | 1.10 | 1.13 | 0.90 | 0 | 0.87 | 0.02 | 0.02 | 0.39 | 0.88 | 0.69 | 1.99 | 0.02 | 1.49 |
| 5.35 | 0.94 | 1.29 | 1.14 | 1.14 | 0.81 | 0 | 0.82 | 0.02 | 0.02 | 0.38 | 0.71 | 0.58 | 1.77 | 0.05 | 0.94 |
| 5.45 | 1.01 | 1.20 | 1.25 | 1.11 | 0.80 | 0 | 0.55 | 0.11 | 0.07 | 0.22 | 0.39 | 0.50 | 1.10 | 0.07 | 0.63 |
| 5.55 | 1.05 | 1.42 | 1.34 | 1.25 | 0.80 | 0 | 0.63 | 0.10 | 0.02 | 0.12 | 0.23 | 0.37 | 0.89 | 0.09 | 0.46 |
| 5.65 | 1.14 | 1.48 | 1.35 | 1.46 | 0.76 | 0 | 0.50 | 0.29 | 0.19 | 0.08 | 0.11 | 0.32 | 0.62 | 0.16 | 0.30 |
| 5.75 | 1.23 | 1.47 | 1.30 | 1.61 | 0.78 | 0 | 0.43 | 0.40 | 0.40 | 0.19 | 0.09 | 0.26 | 0.44 | 0.29 | 0.22 |
| 5.85 | 1.24 | 1.46 | 1.20 | 1.66 | 0.83 | 0 | 0.30 | 0.80 | 0.56 | 0.22 | 0.10 | 0.28 | 0.24 | 0.50 | 0.12 |
| 5.95 | 1.25 | 1.31 | 1.21 | 1.53 | 0.83 | 0 | 0.39 | 1.05 | 0.99 | 0.30 | 0.26 | 0.41 | 0.24 | 0.64 | 0.04 |

At 850 K:

| r (Å) | F–F | F–K | F–Ca | F–Rb | F–Au | K–K | K–Ca | K–Rb | K–Au | Ca–Ca | Ca–Rb | Ca–Au | Rb–Rb | Rb–Au | Au–Au |
| --- | --- | --- | --- | --- | --- | --- | --- | --- | --- | --- | --- | --- | --- | --- | --- |
| 1.85 | 0 | 0 | 0 | 0 | 0.72 | 0 | 0 | 0 | 0 | 0 | 0 | 0 | 0 | 0 | 0 |
| 1.95 | 0 | 0 | 0.08 | 0 | 4.85 | 0 | 0 | 0 | 0 | 0 | 0 | 0 | 0 | 0 | 0 |
| 2.05 | 0 | 0.01 | 1.00 | 0 | 4.38 | 0 | 0 | 0 | 0 | 0 | 0 | 0 | 0 | 0 | 0 |
| 2.15 | 0 | 0.04 | 4.18 | 0 | 1.22 | 0 | 0 | 0 | 0 | 0 | 0 | 0 | 0 | 0 | 0 |
| 2.25 | 0.01 | 0.36 | 6.69 | 0.01 | 0.18 | 0 | 0 | 0 | 0 | 0 | 0 | 0 | 0 | 0 | 0 |
| 2.35 | 0.09 | 1.47 | 6.39 | 0.18 | 0.06 | 0 | 0 | 0 | 0 | 0 | 0 | 0 | 0 | 0 | 0 |
| 2.45 | 0.25 | 3.08 | 4.41 | 0.93 | 0.11 | 0 | 0 | 0 | 0 | 0 | 0 | 0 | 0 | 0 | 0 |
| 2.55 | 0.74 | 3.32 | 2.53 | 1.95 | 0.12 | 0 | 0 | 0 | 0 | 0 | 0 | 0 | 0 | 0 | 0 |
| 2.65 | 1.28 | 3.44 | 1.47 | 3.07 | 0.17 | 0 | 0 | 0 | 0 | 0 | 0 | 0 | 0 | 0 | 0 |
| 2.75 | 1.77 | 2.86 | 0.86 | 3.25 | 0.27 | 0 | 0 | 0 | 0 | 0 | 0 | 0 | 0 | 0 | 0.20 |
| 2.85 | 2.01 | 2.30 | 0.56 | 3.15 | 0.24 | 0 | 0 | 0 | 0 | 0 | 0 | 0 | 0 | 0.02 | 0.76 |
| 2.95 | 2.09 | 1.67 | 0.33 | 2.68 | 0.33 | 0.47 | 0.02 | 0 | 0 | 0 | 0 | 0 | 0.08 | 0.02 | 1.54 |
| 3.05 | 1.83 | 1.22 | 0.22 | 2.01 | 0.28 | 2.43 | 0.04 | 0 | 0 | 0 | 0.02 | 0.01 | 0.25 | 0.02 | 2.28 |
| 3.15 | 1.73 | 0.93 | 0.20 | 1.41 | 0.34 | 1.46 | 0.31 | 0 | 0.16 | 0.01 | 0.10 | 0.06 | 0.46 | 0.14 | 4.37 |
| 3.25 | 1.52 | 0.69 | 0.18 | 1.00 | 0.37 | 3.90 | 0.44 | 0 | 0.24 | 0.05 | 0.29 | 0.05 | 1.22 | 0.26 | 5.24 |
| 3.35 | 1.42 | 0.51 | 0.21 | 0.78 | 0.47 | 6.23 | 0.72 | 0 | 0.87 | 0.48 | 0.47 | 0.18 | 2.30 | 0.48 | 4.52 |
| 3.45 | 1.28 | 0.42 | 0.22 | 0.46 | 0.61 | 8.33 | 1.13 | 0 | 1.51 | 1.36 | 1.02 | 0.30 | 3.83 | 0.84 | 5.55 |
| 3.55 | 1.25 | 0.34 | 0.28 | 0.34 | 0.74 | 9.51 | 1.21 | 0 | 2.58 | 2.66 | 1.27 | 0.55 | 4.80 | 1.51 | 5.25 |
| 3.65 | 1.11 | 0.37 | 0.32 | 0.29 | 0.84 | 5.87 | 1.68 | 0 | 4.10 | 3.83 | 1.46 | 0.70 | 4.94 | 2.36 | 4.07 |
| 3.75 | 1.09 | 0.39 | 0.40 | 0.25 | 0.96 | 8.23 | 1.94 | 0 | 5.73 | 4.67 | 1.70 | 0.95 | 4.80 | 2.50 | 3.21 |
| 3.85 | 1.04 | 0.43 | 0.46 | 0.27 | 1.08 | 5.30 | 2.27 | 0 | 5.89 | 4.43 | 1.94 | 1.09 | 3.75 | 2.90 | 2.99 |
| 3.95 | 1.01 | 0.44 | 0.56 | 0.29 | 1.06 | 3.18 | 2.84 | 0 | 7.18 | 4.22 | 2.18 | 1.15 | 3.20 | 3.82 | 2.52 |
| 4.05 | 0.92 | 0.51 | 0.81 | 0.36 | 1.04 | 2.52 | 2.71 | 0 | 6.56 | 4.00 | 2.45 | 0.98 | 2.02 | 3.61 | 2.24 |
| 4.15 | 0.82 | 0.64 | 0.98 | 0.42 | 1.00 | 2.88 | 2.72 | 0 | 5.16 | 2.89 | 2.38 | 1.04 | 1.01 | 2.89 | 1.62 |
| 4.25 | 0.78 | 0.65 | 1.20 | 0.53 | 0.95 | 0.46 | 2.14 | 0 | 3.78 | 2.19 | 2.16 | 0.97 | 0.61 | 2.87 | 1.29 |
| 4.35 | 0.85 | 0.73 | 1.38 | 0.65 | 0.93 | 1.20 | 2.09 | 0 | 2.84 | 1.53 | 1.76 | 0.93 | 0.25 | 2.96 | 1.50 |
| 4.45 | 0.99 | 0.82 | 1.47 | 0.73 | 1.07 | 0.10 | 1.56 | 0 | 1.96 | 0.97 | 1.43 | 0.73 | 0.13 | 1.82 | 1.02 |
| 4.55 | 0.98 | 0.87 | 1.44 | 0.79 | 1.05 | 0.20 | 1.20 | 0 | 1.10 | 0.52 | 0.92 | 0.77 | 0.24 | 1.51 | 1.37 |
| 4.65 | 0.99 | 0.98 | 1.38 | 0.83 | 1.06 | 0.10 | 1.27 | 0 | 0.88 | 0.25 | 0.76 | 0.66 | 0.34 | 1.04 | 1.27 |
| 4.75 | 0.88 | 1.10 | 1.24 | 0.95 | 1.13 | 0.09 | 1.09 | 0 | 0.53 | 0.13 | 0.61 | 0.53 | 0.44 | 0.58 | 1.74 |
| 4.85 | 0.87 | 1.04 | 1.17 | 1.03 | 1.12 | 0 | 1.04 | 0 | 0.20 | 0.08 | 0.82 | 0.52 | 0.80 | 0.40 | 1.40 |
| 4.95 | 0.82 | 1.25 | 1.12 | 1.02 | 1.00 | 0 | 0.98 | 0 | 0.15 | 0.07 | 0.82 | 0.58 | 1.27 | 0.23 | 1.62 |
| 5.05 | 0.83 | 1.30 | 1.05 | 1.11 | 0.94 | 0 | 0.87 | 0.01 | 0.12 | 0.15 | 0.98 | 0.67 | 1.52 | 0.15 | 1.42 |
| 5.15 | 0.84 | 1.30 | 1.09 | 1.17 | 0.91 | 0 | 0.82 | 0.03 | 0.12 | 0.21 | 1.09 | 0.74 | 1.50 | 0.10 | 1.23 |
| 5.25 | 0.86 | 1.27 | 1.11 | 1.15 | 0.92 | 0 | 0.76 | 0.01 | 0.11 | 0.34 | 0.91 | 0.67 | 1.90 | 0.07 | 0.99 |
| 5.35 | 0.93 | 1.28 | 1.12 | 1.15 | 0.86 | 0 | 0.82 | 0.05 | 0.07 | 0.34 | 0.68 | 0.60 | 1.66 | 0.04 | 1.10 |
| 5.45 | 0.98 | 1.24 | 1.21 | 1.21 | 0.83 | 0 | 0.63 | 0.14 | 0.09 | 0.26 | 0.53 | 0.47 | 1.16 | 0.08 | 0.78 |
| 5.55 | 1.06 | 1.32 | 1.30 | 1.35 | 0.78 | 0 | 0.59 | 0.22 | 0.13 | 0.21 | 0.32 | 0.36 | 1.10 | 0.15 | 0.54 |
| 5.65 | 1.12 | 1.36 | 1.31 | 1.40 | 0.76 | 0 | 0.60 | 0.22 | 0.16 | 0.13 | 0.24 | 0.36 | 0.66 | 0.28 | 0.63 |
| 5.75 | 1.19 | 1.37 | 1.31 | 1.47 | 0.84 | 0 | 0.47 | 0.53 | 0.52 | 0.15 | 0.15 | 0.34 | 0.40 | 0.38 | 0.34 |
| 5.85 | 1.21 | 1.38 | 1.23 | 1.49 | 0.84 | 0 | 0.43 | 0.73 | 0.78 | 0.22 | 0.15 | 0.32 | 0.36 | 0.48 | 0.21 |
| 5.95 | 1.22 | 1.30 | 1.19 | 1.45 | 0.87 | 0 | 0.51 | 0.91 | 0.99 | 0.34 | 0.26 | 0.47 | 0.31 | 0.77 | 0.12 |

At 1050 K:

| r (Å) | F–F | F–K | F–Ca | F–Rb | F–Au | K–K | K–Ca | K–Rb | K–Au | Ca–Ca | Ca–Rb | Ca–Au | Rb–Rb | Rb–Au | Au–Au |
| --- | --- | --- | --- | --- | --- | --- | --- | --- | --- | --- | --- | --- | --- | --- | --- |
| 1.75 | 0 | 0 | 0 | 0 | 0.01 | 0 | 0 | 0 | 0 | 0 | 0 | 0 | 0 | 0 | 0 |
| 1.85 | 0 | 0 | 0 | 0 | 1.00 | 0 | 0 | 0 | 0 | 0 | 0 | 0 | 0 | 0 | 0 |
| 1.95 | 0 | 0 | 0.17 | 0 | 4.41 | 0 | 0 | 0 | 0 | 0 | 0 | 0 | 0 | 0 | 0 |
| 2.05 | 0 | 0 | 1.33 | 0 | 4.12 | 0 | 0 | 0 | 0 | 0 | 0 | 0 | 0 | 0 | 0 |
| 2.15 | 0 | 0.14 | 4.41 | 0.01 | 1.65 | 0 | 0 | 0 | 0 | 0 | 0 | 0 | 0 | 0 | 0 |
| 2.25 | 0.02 | 0.67 | 6.26 | 0.05 | 0.31 | 0 | 0 | 0 | 0 | 0 | 0 | 0 | 0 | 0 | 0 |
| 2.35 | 0.10 | 1.76 | 5.83 | 0.27 | 0.12 | 0 | 0 | 0 | 0 | 0 | 0 | 0 | 0 | 0 | 0 |
| 2.45 | 0.34 | 2.30 | 4.18 | 1.01 | 0.10 | 0 | 0 | 0 | 0 | 0 | 0 | 0 | 0 | 0 | 0 |
| 2.55 | 0.77 | 3.07 | 2.66 | 2.12 | 0.19 | 0 | 0 | 0 | 0 | 0 | 0 | 0 | 0 | 0 | 0 |
| 2.65 | 1.20 | 3.05 | 1.60 | 2.80 | 0.14 | 0 | 0 | 0 | 0 | 0 | 0 | 0 | 0 | 0 | 0.22 |
| 2.75 | 1.69 | 2.49 | 0.97 | 3.16 | 0.31 | 0 | 0 | 0 | 0 | 0 | 0 | 0 | 0 | 0 | 0.83 |
| 2.85 | 1.90 | 2.42 | 0.60 | 2.81 | 0.24 | 0.51 | 0 | 0 | 0 | 0 | 0 | 0 | 0 | 0 | 0.71 |
| 2.95 | 1.97 | 1.77 | 0.46 | 2.39 | 0.33 | 1.45 | 0.04 | 0 | 0.12 | 0 | 0.01 | 0.01 | 0 | 0.04 | 2.25 |
| 3.05 | 1.85 | 1.15 | 0.32 | 1.89 | 0.36 | 0.69 | 0.08 | 0 | 0.06 | 0.01 | 0.05 | 0.01 | 0.25 | 0.15 | 3.64 |
| 3.15 | 1.69 | 1.07 | 0.28 | 1.55 | 0.37 | 2.36 | 0.14 | 0 | 0.37 | 0.06 | 0.10 | 0.03 | 0.64 | 0.12 | 3.48 |
| 3.25 | 1.58 | 0.80 | 0.26 | 1.12 | 0.47 | 4.60 | 0.46 | 0 | 0.54 | 0.11 | 0.22 | 0.09 | 1.33 | 0.33 | 3.80 |
| 3.35 | 1.46 | 0.67 | 0.23 | 0.81 | 0.53 | 5.67 | 0.59 | 0 | 1.08 | 0.45 | 0.60 | 0.19 | 2.28 | 0.59 | 4.23 |
| 3.45 | 1.28 | 0.58 | 0.26 | 0.65 | 0.62 | 6.04 | 1.01 | 0 | 2.32 | 1.15 | 0.89 | 0.27 | 3.30 | 1.30 | 3.38 |
| 3.55 | 1.23 | 0.54 | 0.30 | 0.52 | 0.63 | 7.55 | 1.37 | 0 | 2.89 | 2.43 | 1.24 | 0.53 | 4.06 | 1.69 | 4.19 |
| 3.65 | 1.10 | 0.48 | 0.32 | 0.39 | 0.79 | 6.84 | 1.65 | 0 | 4.48 | 3.61 | 1.49 | 0.65 | 4.71 | 2.05 | 4.57 |
| 3.75 | 1.09 | 0.48 | 0.40 | 0.32 | 0.82 | 5.55 | 1.83 | 0 | 4.66 | 4.36 | 1.72 | 0.95 | 4.29 | 2.53 | 4.03 |
| 3.85 | 1.07 | 0.47 | 0.46 | 0.29 | 0.99 | 5.40 | 2.39 | 0 | 5.17 | 4.36 | 1.94 | 1.10 | 3.93 | 3.21 | 3.57 |
| 3.95 | 1.03 | 0.43 | 0.60 | 0.32 | 0.98 | 4.07 | 2.50 | 0 | 5.94 | 4.22 | 2.14 | 1.04 | 2.95 | 3.40 | 2.81 |
| 4.05 | 0.95 | 0.50 | 0.71 | 0.38 | 0.97 | 4.39 | 2.59 | 0 | 5.55 | 3.74 | 2.15 | 1.18 | 2.24 | 3.16 | 1.90 |
| 4.15 | 0.88 | 0.66 | 0.91 | 0.39 | 1.01 | 2.70 | 2.76 | 0 | 5.73 | 3.12 | 2.17 | 0.97 | 1.75 | 3.05 | 1.78 |
| 4.25 | 0.84 | 0.64 | 1.09 | 0.51 | 0.95 | 2.23 | 2.26 | 0 | 3.66 | 2.37 | 1.95 | 0.97 | 1.06 | 2.91 | 1.78 |
| 4.35 | 0.88 | 0.76 | 1.32 | 0.60 | 1.07 | 1.23 | 2.05 | 0 | 3.14 | 1.72 | 1.74 | 0.80 | 0.46 | 2.35 | 1.17 |
| 4.45 | 0.95 | 0.81 | 1.38 | 0.71 | 0.98 | 0.11 | 1.46 | 0 | 2.14 | 1.18 | 1.55 | 0.79 | 0.32 | 2.09 | 1.60 |
| 4.55 | 0.93 | 0.80 | 1.40 | 0.79 | 1.05 | 0.61 | 1.28 | 0.02 | 1.46 | 0.78 | 1.11 | 0.81 | 0.25 | 1.47 | 1.48 |
| 4.65 | 0.92 | 0.87 | 1.38 | 0.86 | 1.13 | 0.10 | 1.28 | 0 | 1.22 | 0.43 | 0.92 | 0.58 | 0.46 | 1.08 | 1.34 |
| 4.75 | 0.91 | 1.04 | 1.30 | 0.92 | 1.09 | 0.19 | 1.17 | 0 | 0.56 | 0.22 | 0.83 | 0.58 | 0.57 | 0.87 | 1.19 |
| 4.85 | 0.84 | 1.04 | 1.21 | 0.94 | 1.09 | 0.09 | 1.03 | 0 | 0.56 | 0.14 | 0.89 | 0.61 | 0.74 | 0.55 | 1.26 |
| 4.95 | 0.86 | 1.18 | 1.18 | 1.02 | 0.98 | 0 | 0.94 | 0.03 | 0.35 | 0.11 | 0.81 | 0.58 | 1.04 | 0.35 | 1.77 |
| 5.05 | 0.84 | 1.17 | 1.14 | 1.08 | 0.97 | 0.08 | 1.07 | 0 | 0.21 | 0.18 | 0.90 | 0.65 | 1.25 | 0.25 | 1.20 |
| 5.15 | 0.87 | 1.18 | 1.08 | 1.10 | 0.98 | 0 | 0.70 | 0.01 | 0.16 | 0.21 | 0.93 | 0.59 | 1.39 | 0.11 | 1.17 |
| 5.25 | 0.91 | 1.32 | 1.12 | 1.12 | 0.88 | 0 | 0.84 | 0.08 | 0.15 | 0.27 | 0.84 | 0.65 | 1.53 | 0.13 | 1.15 |
| 5.35 | 0.95 | 1.33 | 1.10 | 1.20 | 0.86 | 0 | 0.76 | 0.18 | 0.13 | 0.34 | 0.73 | 0.54 | 1.58 | 0.06 | 0.96 |
| 5.45 | 0.98 | 1.34 | 1.16 | 1.24 | 0.81 | 0 | 0.69 | 0.14 | 0.11 | 0.27 | 0.57 | 0.45 | 1.44 | 0.08 | 0.91 |
| 5.55 | 1.00 | 1.33 | 1.24 | 1.29 | 0.82 | 0 | 0.66 | 0.19 | 0.24 | 0.23 | 0.42 | 0.49 | 1.24 | 0.16 | 0.72 |
| 5.65 | 1.07 | 1.36 | 1.25 | 1.39 | 0.82 | 0 | 0.56 | 0.23 | 0.33 | 0.18 | 0.33 | 0.45 | 0.71 | 0.28 | 0.83 |
| 5.75 | 1.14 | 1.34 | 1.28 | 1.42 | 0.83 | 0 | 0.55 | 0.35 | 0.46 | 0.19 | 0.28 | 0.40 | 0.73 | 0.45 | 0.58 |
| 5.85 | 1.18 | 1.32 | 1.24 | 1.46 | 0.89 | 0 | 0.54 | 0.64 | 0.83 | 0.21 | 0.23 | 0.44 | 0.54 | 0.53 | 0.42 |
| 5.95 | 1.16 | 1.30 | 1.20 | 1.41 | 0.93 | 0 | 0.53 | 0.91 | 0.85 | 0.31 | 0.30 | 0.49 | 0.46 | 0.72 | 0.24 |

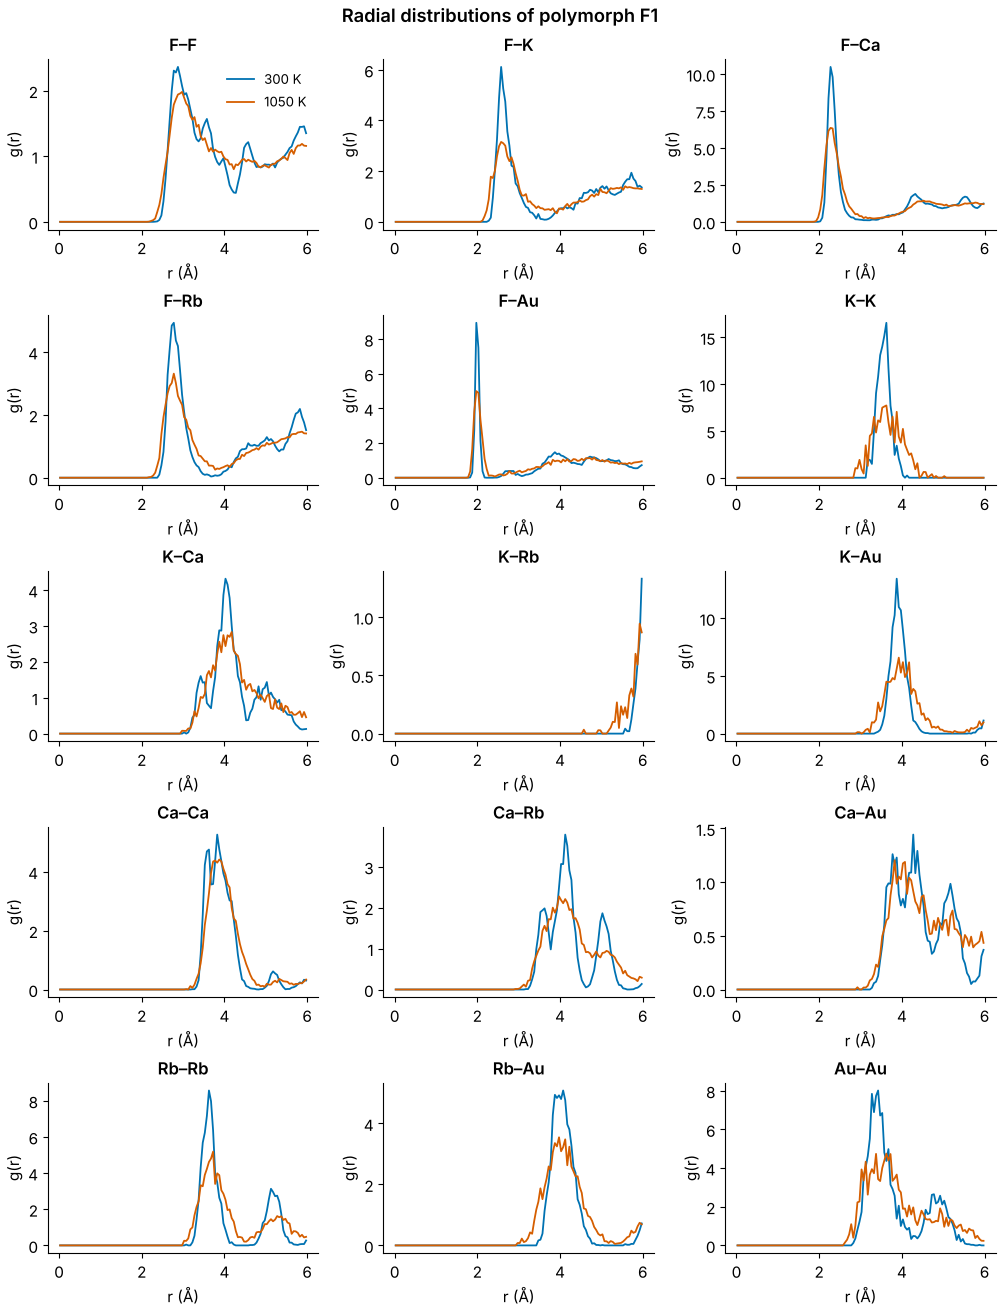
The radial distribution of each pair of elements in polymorph F1, at 300 and 1050 K.

The number of neighbours is the integral of 4πr²ρ g(r) out to the minimum after the first peak, on the finer steps. A peak under 0.8 doesn't count, and a pair is left out unless g(r), smoothed, then falls to under 1 and under 0.6 of the peak within the range gathered.

| T (K) | Pair | Peak (Å) | Height | Minimum (Å) | Of the second round the first | Of the first round the second |
| --- | --- | --- | --- | --- | --- | --- |
| 300 | F–F | 2.88 | 2.4 | 4.25 | 11.58 | 11.58 |
| 500 | F–F | 2.83 | 2.3 | 4.25 | 11.51 | 11.51 |
| 675 | F–F | 2.88 | 2.2 | 4.25 | 11.39 | 11.39 |
| 850 | F–F | 2.93 | 2.2 | 4.25 | 11.25 | 11.25 |
| 1050 | F–F | 2.98 | 2.0 | 5.05 | 17.60 | 17.60 |
| 300 | F–K | 2.58 | 6.1 | 3.65 | 0.44 | 7.95 |
| 500 | F–K | 2.58 | 4.7 | 3.65 | 0.44 | 7.87 |
| 675 | F–K | 2.62 | 4.2 | 3.60 | 0.43 | 7.65 |
| 850 | F–K | 2.68 | 3.5 | 3.65 | 0.42 | 7.60 |
| 1050 | F–K | 2.58 | 3.2 | 3.95 | 0.46 | 8.36 |
| 300 | F–Ca | 2.27 | 10.5 | 3.15 | 2.38 | 7.14 |
| 500 | F–Ca | 2.27 | 8.7 | 3.20 | 2.39 | 7.17 |
| 675 | F–Ca | 2.27 | 7.8 | 3.30 | 2.41 | 7.24 |
| 850 | F–Ca | 2.27 | 6.9 | 3.30 | 2.41 | 7.24 |
| 1050 | F–Ca | 2.27 | 6.4 | 3.35 | 2.41 | 7.23 |
| 300 | F–Rb | 2.78 | 4.9 | 3.75 | 1.33 | 8.01 |
| 500 | F–Rb | 2.73 | 4.3 | 3.75 | 1.34 | 8.02 |
| 675 | F–Rb | 2.78 | 3.9 | 3.80 | 1.34 | 8.06 |
| 850 | F–Rb | 2.73 | 3.3 | 3.80 | 1.33 | 8.00 |
| 1050 | F–Rb | 2.78 | 3.3 | 3.85 | 1.34 | 8.03 |
| 300 | F–Au | 1.98 | 8.9 | 2.35 | 0.22 | 2.00 |
| 500 | F–Au | 1.98 | 7.4 | 2.35 | 0.22 | 2.00 |
| 675 | F–Au | 1.98 | 6.6 | 2.40 | 0.22 | 2.01 |
| 850 | F–Au | 1.98 | 6.1 | 2.40 | 0.22 | 2.01 |
| 1050 | F–Au | 1.98 | 5.0 | 2.40 | 0.22 | 2.02 |
| 300 | K–K | 3.62 | 16.6 | 4.30 | 2.00 | 2.00 |
| 500 | K–K | 3.53 | 11.9 | 4.50 | 2.00 | 2.00 |
| 675 | K–K | 3.62 | 11.8 | 4.90 | 2.00 | 2.00 |
| 850 | K–K | 3.53 | 10.0 | 4.90 | 2.00 | 2.00 |
| 1050 | K–K | 3.62 | 7.7 | 5.20 | 2.00 | 2.00 |
| 675 | K–Ca | 4.08 | 3.4 | 5.85 | 9.75 | 1.62 |
| 850 | K–Ca | 3.98 | 3.2 | 5.85 | 9.68 | 1.61 |
| 300 | K–Au | 3.88 | 13.4 | 4.80 | 4.00 | 2.00 |
| 500 | K–Au | 3.93 | 9.8 | 5.00 | 4.00 | 2.00 |
| 675 | K–Au | 3.88 | 8.8 | 5.20 | 4.00 | 2.00 |
| 850 | K–Au | 3.98 | 7.8 | 5.35 | 4.01 | 2.00 |
| 1050 | K–Au | 3.93 | 6.6 | 5.45 | 4.02 | 2.01 |
| 300 | Ca–Ca | 3.83 | 5.3 | 4.85 | 7.67 | 7.67 |
| 500 | Ca–Ca | 3.68 | 4.6 | 4.80 | 7.66 | 7.66 |
| 675 | Ca–Ca | 3.78 | 5.0 | 4.85 | 7.66 | 7.66 |
| 850 | Ca–Ca | 3.73 | 4.7 | 4.95 | 7.68 | 7.68 |
| 1050 | Ca–Ca | 3.88 | 4.4 | 4.95 | 7.66 | 7.66 |
| 500 | Ca–Rb | 4.17 | 3.0 | 4.70 | 2.68 | 5.36 |
| 675 | Ca–Rb | 4.12 | 2.8 | 4.70 | 2.65 | 5.30 |
| 850 | Ca–Rb | 4.08 | 2.5 | 4.75 | 2.67 | 5.35 |
| 1050 | Ca–Rb | 3.98 | 2.3 | 5.85 | 3.99 | 7.98 |
| 500 | Ca–Au | 3.88 | 1.3 | 4.75 | 0.95 | 2.85 |
| 675 | Ca–Au | 4.03 | 1.2 | 5.80 | 1.68 | 5.03 |
| 850 | Ca–Au | 3.88 | 1.2 | 5.80 | 1.66 | 4.98 |
| 1050 | Ca–Au | 4.08 | 1.2 | 5.75 | 1.60 | 4.79 |
| 300 | Rb–Rb | 3.62 | 8.6 | 4.40 | 3.33 | 3.33 |
| 500 | Rb–Rb | 3.62 | 7.0 | 4.50 | 3.33 | 3.33 |
| 675 | Rb–Rb | 3.68 | 6.2 | 4.50 | 3.34 | 3.34 |
| 850 | Rb–Rb | 3.62 | 5.6 | 4.50 | 3.34 | 3.34 |
| 1050 | Rb–Rb | 3.73 | 5.2 | 4.55 | 3.33 | 3.33 |
| 300 | Rb–Au | 4.08 | 5.1 | 5.20 | 2.67 | 4.00 |
| 500 | Rb–Au | 3.98 | 4.5 | 5.40 | 2.67 | 4.00 |
| 675 | Rb–Au | 4.03 | 4.1 | 5.25 | 2.66 | 4.00 |
| 850 | Rb–Au | 3.98 | 3.8 | 5.35 | 2.67 | 4.00 |
| 1050 | Rb–Au | 3.98 | 3.5 | 5.40 | 2.67 | 4.01 |
| 300 | Au–Au | 3.43 | 8.0 | 4.35 | 3.01 | 3.01 |
| 500 | Au–Au | 3.43 | 6.8 | 4.30 | 2.98 | 2.98 |
| 675 | Au–Au | 3.48 | 5.6 | 4.35 | 2.96 | 2.96 |

### Vibrational spectra

Each element's spectrum is the power of the Fourier transform of its velocities, in overlapping windows of 4 ps, with the frequencies corrected for the time step. For comparison the 720 harmonic modes of the same box were found at 0 K by finite displacements, up to 16.7 THz, and none is imaginary beyond 0.3i THz. The difference between the two is from expansion and anharmonic motion.

The spectrum of F in 1/THz, smoothed by a Gaussian of σ = 0.15 THz, up to 19.1 THz and without the empty rows:

| THz | Harmonic | 300 K | 500 K | 675 K | 850 K | 1050 K |
| --- | --- | --- | --- | --- | --- | --- |
| 0.12 | 0.004 | 0.002 | 0.001 | 0.002 | 0.002 | 0.003 |
| 0.38 | 0.001 | 0.004 | 0.003 | 0.005 | 0.006 | 0.007 |
| 0.62 | 0.004 | 0.009 | 0.009 | 0.012 | 0.014 | 0.015 |
| 0.88 | 0.015 | 0.017 | 0.017 | 0.020 | 0.023 | 0.025 |
| 1.12 | 0.021 | 0.021 | 0.023 | 0.026 | 0.029 | 0.033 |
| 1.38 | 0.026 | 0.025 | 0.027 | 0.031 | 0.033 | 0.037 |
| 1.62 | 0.024 | 0.027 | 0.030 | 0.033 | 0.038 | 0.041 |
| 1.88 | 0.023 | 0.028 | 0.033 | 0.038 | 0.044 | 0.047 |
| 2.12 | 0.030 | 0.036 | 0.041 | 0.045 | 0.048 | 0.053 |
| 2.38 | 0.036 | 0.043 | 0.046 | 0.049 | 0.053 | 0.058 |
| 2.62 | 0.043 | 0.047 | 0.050 | 0.053 | 0.059 | 0.063 |
| 2.88 | 0.051 | 0.054 | 0.055 | 0.059 | 0.064 | 0.068 |
| 3.12 | 0.057 | 0.060 | 0.062 | 0.065 | 0.070 | 0.075 |
| 3.38 | 0.065 | 0.064 | 0.071 | 0.072 | 0.075 | 0.081 |
| 3.62 | 0.068 | 0.070 | 0.078 | 0.077 | 0.081 | 0.086 |
| 3.88 | 0.076 | 0.075 | 0.083 | 0.078 | 0.086 | 0.088 |
| 4.12 | 0.081 | 0.078 | 0.086 | 0.081 | 0.085 | 0.090 |
| 4.38 | 0.079 | 0.076 | 0.083 | 0.084 | 0.086 | 0.095 |
| 4.62 | 0.079 | 0.077 | 0.082 | 0.088 | 0.093 | 0.097 |
| 4.88 | 0.076 | 0.082 | 0.088 | 0.093 | 0.099 | 0.098 |
| 5.12 | 0.072 | 0.090 | 0.097 | 0.098 | 0.102 | 0.102 |
| 5.38 | 0.098 | 0.099 | 0.105 | 0.106 | 0.106 | 0.108 |
| 5.62 | 0.094 | 0.106 | 0.110 | 0.112 | 0.112 | 0.113 |
| 5.88 | 0.094 | 0.109 | 0.114 | 0.115 | 0.117 | 0.115 |
| 6.12 | 0.087 | 0.116 | 0.117 | 0.113 | 0.120 | 0.116 |
| 6.38 | 0.121 | 0.128 | 0.120 | 0.113 | 0.121 | 0.117 |
| 6.62 | 0.134 | 0.126 | 0.118 | 0.116 | 0.118 | 0.118 |
| 6.88 | 0.119 | 0.117 | 0.116 | 0.119 | 0.116 | 0.117 |
| 7.12 | 0.120 | 0.116 | 0.115 | 0.119 | 0.114 | 0.112 |
| 7.38 | 0.124 | 0.118 | 0.113 | 0.116 | 0.111 | 0.108 |
| 7.62 | 0.127 | 0.114 | 0.109 | 0.111 | 0.106 | 0.102 |
| 7.88 | 0.109 | 0.105 | 0.106 | 0.109 | 0.100 | 0.096 |
| 8.12 | 0.106 | 0.106 | 0.110 | 0.107 | 0.098 | 0.093 |
| 8.38 | 0.104 | 0.115 | 0.110 | 0.105 | 0.098 | 0.091 |
| 8.62 | 0.107 | 0.114 | 0.105 | 0.101 | 0.094 | 0.090 |
| 8.88 | 0.123 | 0.108 | 0.101 | 0.098 | 0.090 | 0.088 |
| 9.12 | 0.097 | 0.105 | 0.098 | 0.094 | 0.088 | 0.084 |
| 9.38 | 0.104 | 0.102 | 0.094 | 0.089 | 0.085 | 0.079 |
| 9.62 | 0.106 | 0.099 | 0.089 | 0.086 | 0.080 | 0.073 |
| 9.88 | 0.101 | 0.088 | 0.083 | 0.081 | 0.075 | 0.067 |
| 10.12 | 0.112 | 0.082 | 0.079 | 0.075 | 0.067 | 0.062 |
| 10.38 | 0.077 | 0.082 | 0.073 | 0.068 | 0.060 | 0.056 |
| 10.62 | 0.057 | 0.077 | 0.064 | 0.060 | 0.055 | 0.050 |
| 10.88 | 0.089 | 0.064 | 0.056 | 0.054 | 0.051 | 0.046 |
| 11.12 | 0.077 | 0.054 | 0.051 | 0.051 | 0.047 | 0.043 |
| 11.38 | 0.039 | 0.051 | 0.048 | 0.046 | 0.043 | 0.041 |
| 11.62 | 0.047 | 0.050 | 0.043 | 0.040 | 0.039 | 0.037 |
| 11.88 | 0.062 | 0.043 | 0.036 | 0.035 | 0.035 | 0.033 |
| 12.12 | 0.058 | 0.032 | 0.031 | 0.031 | 0.031 | 0.031 |
| 12.38 | 0.027 | 0.025 | 0.028 | 0.028 | 0.029 | 0.029 |
| 12.62 | 0.018 | 0.022 | 0.026 | 0.025 | 0.026 | 0.027 |
| 12.88 | 0.021 | 0.020 | 0.024 | 0.023 | 0.024 | 0.025 |
| 13.12 | 0.021 | 0.018 | 0.022 | 0.022 | 0.024 | 0.025 |
| 13.38 | 0.014 | 0.020 | 0.020 | 0.022 | 0.024 | 0.025 |
| 13.62 | 0.014 | 0.022 | 0.022 | 0.022 | 0.025 | 0.026 |
| 13.88 | 0.026 | 0.020 | 0.023 | 0.023 | 0.025 | 0.026 |
| 14.12 | 0.021 | 0.019 | 0.024 | 0.023 | 0.025 | 0.026 |
| 14.38 | 0.018 | 0.021 | 0.025 | 0.025 | 0.026 | 0.026 |
| 14.62 | 0.025 | 0.025 | 0.025 | 0.027 | 0.025 | 0.027 |
| 14.88 | 0.021 | 0.027 | 0.025 | 0.026 | 0.024 | 0.026 |
| 15.12 | 0.019 | 0.027 | 0.026 | 0.024 | 0.024 | 0.024 |
| 15.38 | 0.035 | 0.027 | 0.026 | 0.021 | 0.022 | 0.021 |
| 15.62 | 0.030 | 0.024 | 0.024 | 0.019 | 0.018 | 0.018 |
| 15.88 | 0.030 | 0.018 | 0.018 | 0.017 | 0.014 | 0.015 |
| 16.12 | 0.018 | 0.012 | 0.011 | 0.012 | 0.011 | 0.011 |
| 16.38 | 0.006 | 0.008 | 0.008 | 0.008 | 0.008 | 0.008 |
| 16.62 | 0.005 | 0.006 | 0.006 | 0.006 | 0.006 | 0.007 |
| 16.88 | 0.003 | 0.004 | 0.004 | 0.005 | 0.005 | 0.006 |
| 17.12 | 0.000 | 0.002 | 0.003 | 0.004 | 0.004 | 0.005 |
| 17.38 | 0.000 | 0.002 | 0.002 | 0.003 | 0.004 | 0.004 |
| 17.62 | 0.000 | 0.001 | 0.002 | 0.003 | 0.003 | 0.004 |
| 17.88 | 0.000 | 0.001 | 0.002 | 0.002 | 0.003 | 0.003 |
| 18.12 | 0.000 | 0.001 | 0.002 | 0.002 | 0.002 | 0.003 |
| 18.38 | 0.000 | 0.001 | 0.002 | 0.002 | 0.002 | 0.002 |
| 18.62 | 0.000 | 0.001 | 0.001 | 0.002 | 0.002 | 0.002 |
| 18.88 | 0.000 | 0.001 | 0.001 | 0.001 | 0.002 | 0.002 |
| 19.12 | 0.000 | 0.001 | 0.001 | 0.001 | 0.002 | 0.002 |

The spectrum of K in 1/THz, smoothed by a Gaussian of σ = 0.15 THz, up to 19.1 THz and without the empty rows:

| THz | Harmonic | 300 K | 500 K | 675 K | 850 K | 1050 K |
| --- | --- | --- | --- | --- | --- | --- |
| 0.12 | 0.008 | 0.007 | 0.003 | 0.004 | 0.007 | 0.008 |
| 0.38 | 0.007 | 0.013 | 0.007 | 0.010 | 0.021 | 0.020 |
| 0.62 | 0.020 | 0.025 | 0.020 | 0.024 | 0.040 | 0.037 |
| 0.88 | 0.048 | 0.041 | 0.040 | 0.043 | 0.057 | 0.058 |
| 1.12 | 0.050 | 0.054 | 0.054 | 0.061 | 0.071 | 0.078 |
| 1.38 | 0.070 | 0.060 | 0.062 | 0.070 | 0.083 | 0.096 |
| 1.62 | 0.065 | 0.061 | 0.069 | 0.079 | 0.103 | 0.118 |
| 1.88 | 0.063 | 0.074 | 0.085 | 0.106 | 0.133 | 0.150 |
| 2.12 | 0.088 | 0.106 | 0.123 | 0.148 | 0.160 | 0.184 |
| 2.38 | 0.183 | 0.142 | 0.175 | 0.188 | 0.194 | 0.219 |
| 2.62 | 0.249 | 0.168 | 0.218 | 0.212 | 0.230 | 0.250 |
| 2.88 | 0.282 | 0.187 | 0.230 | 0.236 | 0.251 | 0.258 |
| 3.12 | 0.248 | 0.218 | 0.238 | 0.247 | 0.259 | 0.253 |
| 3.38 | 0.219 | 0.241 | 0.240 | 0.240 | 0.260 | 0.242 |
| 3.62 | 0.146 | 0.233 | 0.223 | 0.241 | 0.250 | 0.219 |
| 3.88 | 0.140 | 0.228 | 0.221 | 0.232 | 0.219 | 0.197 |
| 4.12 | 0.209 | 0.227 | 0.220 | 0.206 | 0.180 | 0.183 |
| 4.38 | 0.196 | 0.214 | 0.202 | 0.176 | 0.149 | 0.172 |
| 4.62 | 0.144 | 0.204 | 0.171 | 0.163 | 0.141 | 0.153 |
| 4.88 | 0.135 | 0.204 | 0.168 | 0.167 | 0.139 | 0.136 |
| 5.12 | 0.189 | 0.194 | 0.180 | 0.153 | 0.129 | 0.120 |
| 5.38 | 0.202 | 0.173 | 0.150 | 0.130 | 0.118 | 0.103 |
| 5.62 | 0.159 | 0.148 | 0.118 | 0.114 | 0.104 | 0.091 |
| 5.88 | 0.156 | 0.115 | 0.108 | 0.099 | 0.090 | 0.077 |
| 6.12 | 0.115 | 0.094 | 0.098 | 0.086 | 0.080 | 0.066 |
| 6.38 | 0.086 | 0.086 | 0.084 | 0.072 | 0.066 | 0.054 |
| 6.62 | 0.070 | 0.069 | 0.069 | 0.061 | 0.054 | 0.047 |
| 6.88 | 0.067 | 0.052 | 0.059 | 0.053 | 0.049 | 0.045 |
| 7.12 | 0.049 | 0.047 | 0.051 | 0.044 | 0.045 | 0.042 |
| 7.38 | 0.039 | 0.043 | 0.044 | 0.036 | 0.038 | 0.036 |
| 7.62 | 0.042 | 0.038 | 0.038 | 0.033 | 0.030 | 0.031 |
| 7.88 | 0.048 | 0.032 | 0.032 | 0.033 | 0.026 | 0.027 |
| 8.12 | 0.046 | 0.026 | 0.026 | 0.028 | 0.024 | 0.024 |
| 8.38 | 0.039 | 0.022 | 0.020 | 0.022 | 0.021 | 0.021 |
| 8.62 | 0.021 | 0.019 | 0.016 | 0.019 | 0.018 | 0.018 |
| 8.88 | 0.015 | 0.016 | 0.014 | 0.017 | 0.016 | 0.016 |
| 9.12 | 0.011 | 0.014 | 0.013 | 0.015 | 0.014 | 0.014 |
| 9.38 | 0.012 | 0.013 | 0.011 | 0.014 | 0.012 | 0.013 |
| 9.62 | 0.011 | 0.011 | 0.010 | 0.011 | 0.011 | 0.011 |
| 9.88 | 0.007 | 0.009 | 0.009 | 0.009 | 0.010 | 0.011 |
| 10.12 | 0.007 | 0.007 | 0.008 | 0.009 | 0.008 | 0.010 |
| 10.38 | 0.004 | 0.007 | 0.007 | 0.008 | 0.007 | 0.009 |
| 10.62 | 0.004 | 0.006 | 0.006 | 0.008 | 0.007 | 0.008 |
| 10.88 | 0.003 | 0.005 | 0.006 | 0.008 | 0.006 | 0.007 |
| 11.12 | 0.002 | 0.004 | 0.005 | 0.007 | 0.006 | 0.006 |
| 11.38 | 0.001 | 0.005 | 0.005 | 0.006 | 0.006 | 0.005 |
| 11.62 | 0.002 | 0.005 | 0.005 | 0.005 | 0.006 | 0.005 |
| 11.88 | 0.005 | 0.004 | 0.004 | 0.005 | 0.005 | 0.004 |
| 12.12 | 0.004 | 0.003 | 0.003 | 0.004 | 0.004 | 0.004 |
| 12.38 | 0.001 | 0.003 | 0.003 | 0.003 | 0.004 | 0.003 |
| 12.62 | 0.001 | 0.002 | 0.003 | 0.003 | 0.003 | 0.003 |
| 12.88 | 0.002 | 0.002 | 0.002 | 0.003 | 0.003 | 0.003 |
| 13.12 | 0.002 | 0.001 | 0.002 | 0.002 | 0.002 | 0.002 |
| 13.38 | 0.001 | 0.001 | 0.002 | 0.002 | 0.002 | 0.002 |
| 13.62 | 0.000 | 0.001 | 0.001 | 0.002 | 0.002 | 0.002 |
| 13.88 | 0.000 | 0.001 | 0.001 | 0.001 | 0.002 | 0.002 |
| 14.12 | 0.000 | 0.001 | 0.001 | 0.001 | 0.002 | 0.002 |
| 14.38 | 0.000 | 0.001 | 0.001 | 0.001 | 0.002 | 0.002 |
| 14.62 | 0.000 | 0.001 | 0.001 | 0.001 | 0.001 | 0.001 |
| 14.88 | 0.000 | 0.001 | 0.001 | 0.001 | 0.001 | 0.001 |
| 15.12 | 0.000 | 0.001 | 0.001 | 0.001 | 0.001 | 0.001 |
| 15.38 | 0.000 | 0.001 | 0.001 | 0.001 | 0.001 | 0.001 |
| 15.62 | 0.000 | 0.000 | 0.001 | 0.001 | 0.001 | 0.001 |
| 15.88 | 0.000 | 0.000 | 0.001 | 0.001 | 0.001 | 0.001 |
| 16.12 | 0.000 | 0.000 | 0.000 | 0.001 | 0.001 | 0.001 |
| 16.38 | 0.000 | 0.000 | 0.000 | 0.000 | 0.001 | 0.001 |
| 16.62 | 0.000 | 0.000 | 0.000 | 0.000 | 0.001 | 0.001 |
| 16.88 | 0.000 | 0.000 | 0.000 | 0.000 | 0.000 | 0.001 |

The spectrum of Ca in 1/THz, smoothed by a Gaussian of σ = 0.15 THz, up to 19.1 THz and without the empty rows:

| THz | Harmonic | 300 K | 500 K | 675 K | 850 K | 1050 K |
| --- | --- | --- | --- | --- | --- | --- |
| 0.12 | 0.008 | 0.001 | 0.001 | 0.001 | 0.001 | 0.002 |
| 0.38 | 0.001 | 0.003 | 0.003 | 0.004 | 0.005 | 0.005 |
| 0.62 | 0.004 | 0.008 | 0.008 | 0.011 | 0.014 | 0.013 |
| 0.88 | 0.015 | 0.013 | 0.015 | 0.018 | 0.022 | 0.023 |
| 1.12 | 0.016 | 0.018 | 0.021 | 0.025 | 0.027 | 0.031 |
| 1.38 | 0.021 | 0.027 | 0.029 | 0.033 | 0.035 | 0.037 |
| 1.62 | 0.028 | 0.033 | 0.036 | 0.038 | 0.044 | 0.047 |
| 1.88 | 0.030 | 0.034 | 0.042 | 0.043 | 0.052 | 0.057 |
| 2.12 | 0.037 | 0.043 | 0.052 | 0.053 | 0.060 | 0.065 |
| 2.38 | 0.045 | 0.058 | 0.059 | 0.060 | 0.069 | 0.075 |
| 2.62 | 0.061 | 0.067 | 0.064 | 0.067 | 0.078 | 0.085 |
| 2.88 | 0.069 | 0.075 | 0.077 | 0.083 | 0.090 | 0.096 |
| 3.12 | 0.092 | 0.092 | 0.093 | 0.099 | 0.104 | 0.105 |
| 3.38 | 0.105 | 0.107 | 0.107 | 0.112 | 0.112 | 0.114 |
| 3.62 | 0.100 | 0.117 | 0.118 | 0.116 | 0.119 | 0.122 |
| 3.88 | 0.116 | 0.127 | 0.124 | 0.115 | 0.124 | 0.125 |
| 4.12 | 0.122 | 0.127 | 0.129 | 0.118 | 0.122 | 0.129 |
| 4.38 | 0.130 | 0.115 | 0.129 | 0.122 | 0.122 | 0.133 |
| 4.62 | 0.134 | 0.109 | 0.126 | 0.123 | 0.123 | 0.129 |
| 4.88 | 0.126 | 0.111 | 0.121 | 0.121 | 0.122 | 0.122 |
| 5.12 | 0.097 | 0.112 | 0.119 | 0.118 | 0.120 | 0.117 |
| 5.38 | 0.104 | 0.116 | 0.118 | 0.115 | 0.119 | 0.114 |
| 5.62 | 0.101 | 0.117 | 0.114 | 0.116 | 0.117 | 0.114 |
| 5.88 | 0.121 | 0.111 | 0.112 | 0.118 | 0.114 | 0.113 |
| 6.12 | 0.114 | 0.109 | 0.112 | 0.111 | 0.114 | 0.111 |
| 6.38 | 0.111 | 0.115 | 0.110 | 0.106 | 0.110 | 0.107 |
| 6.62 | 0.099 | 0.109 | 0.102 | 0.106 | 0.103 | 0.108 |
| 6.88 | 0.081 | 0.094 | 0.099 | 0.106 | 0.100 | 0.106 |
| 7.12 | 0.084 | 0.090 | 0.100 | 0.105 | 0.100 | 0.100 |
| 7.38 | 0.093 | 0.097 | 0.095 | 0.101 | 0.099 | 0.094 |
| 7.62 | 0.098 | 0.096 | 0.090 | 0.095 | 0.092 | 0.087 |
| 7.88 | 0.090 | 0.083 | 0.087 | 0.092 | 0.086 | 0.084 |
| 8.12 | 0.078 | 0.081 | 0.090 | 0.091 | 0.086 | 0.083 |
| 8.38 | 0.063 | 0.092 | 0.094 | 0.094 | 0.089 | 0.081 |
| 8.62 | 0.071 | 0.098 | 0.096 | 0.093 | 0.091 | 0.082 |
| 8.88 | 0.099 | 0.100 | 0.095 | 0.093 | 0.089 | 0.082 |
| 9.12 | 0.090 | 0.102 | 0.093 | 0.091 | 0.084 | 0.081 |
| 9.38 | 0.106 | 0.104 | 0.091 | 0.086 | 0.079 | 0.078 |
| 9.62 | 0.116 | 0.101 | 0.086 | 0.083 | 0.074 | 0.071 |
| 9.88 | 0.110 | 0.091 | 0.082 | 0.078 | 0.068 | 0.063 |
| 10.12 | 0.113 | 0.085 | 0.081 | 0.075 | 0.061 | 0.058 |
| 10.38 | 0.086 | 0.086 | 0.074 | 0.067 | 0.053 | 0.054 |
| 10.62 | 0.070 | 0.079 | 0.060 | 0.054 | 0.049 | 0.049 |
| 10.88 | 0.105 | 0.060 | 0.047 | 0.046 | 0.045 | 0.042 |
| 11.12 | 0.084 | 0.045 | 0.042 | 0.043 | 0.043 | 0.038 |
| 11.38 | 0.034 | 0.043 | 0.041 | 0.040 | 0.040 | 0.037 |
| 11.62 | 0.031 | 0.046 | 0.039 | 0.037 | 0.037 | 0.034 |
| 11.88 | 0.061 | 0.042 | 0.036 | 0.034 | 0.032 | 0.032 |
| 12.12 | 0.064 | 0.034 | 0.033 | 0.031 | 0.030 | 0.030 |
| 12.38 | 0.029 | 0.029 | 0.030 | 0.029 | 0.028 | 0.026 |
| 12.62 | 0.020 | 0.026 | 0.027 | 0.024 | 0.024 | 0.022 |
| 12.88 | 0.031 | 0.023 | 0.023 | 0.021 | 0.020 | 0.019 |
| 13.12 | 0.040 | 0.017 | 0.017 | 0.017 | 0.018 | 0.017 |
| 13.38 | 0.024 | 0.011 | 0.013 | 0.013 | 0.015 | 0.015 |
| 13.62 | 0.003 | 0.008 | 0.010 | 0.011 | 0.013 | 0.013 |
| 13.88 | 0.002 | 0.006 | 0.008 | 0.009 | 0.011 | 0.011 |
| 14.12 | 0.002 | 0.005 | 0.007 | 0.008 | 0.009 | 0.010 |
| 14.38 | 0.001 | 0.004 | 0.006 | 0.007 | 0.008 | 0.009 |
| 14.62 | 0.000 | 0.004 | 0.005 | 0.006 | 0.007 | 0.008 |
| 14.88 | 0.000 | 0.004 | 0.005 | 0.006 | 0.006 | 0.007 |
| 15.12 | 0.000 | 0.003 | 0.004 | 0.005 | 0.006 | 0.006 |
| 15.38 | 0.001 | 0.003 | 0.004 | 0.004 | 0.005 | 0.006 |
| 15.62 | 0.001 | 0.003 | 0.004 | 0.004 | 0.005 | 0.005 |
| 15.88 | 0.001 | 0.003 | 0.003 | 0.004 | 0.004 | 0.005 |
| 16.12 | 0.001 | 0.002 | 0.003 | 0.003 | 0.004 | 0.004 |
| 16.38 | 0.000 | 0.002 | 0.003 | 0.003 | 0.003 | 0.004 |
| 16.62 | 0.000 | 0.002 | 0.002 | 0.003 | 0.003 | 0.004 |
| 16.88 | 0.000 | 0.002 | 0.002 | 0.003 | 0.003 | 0.003 |
| 17.12 | 0.000 | 0.001 | 0.002 | 0.002 | 0.003 | 0.003 |
| 17.38 | 0.000 | 0.001 | 0.002 | 0.002 | 0.002 | 0.003 |
| 17.62 | 0.000 | 0.001 | 0.002 | 0.002 | 0.002 | 0.003 |
| 17.88 | 0.000 | 0.001 | 0.002 | 0.002 | 0.002 | 0.002 |
| 18.12 | 0.000 | 0.001 | 0.001 | 0.002 | 0.002 | 0.002 |
| 18.38 | 0.000 | 0.001 | 0.001 | 0.002 | 0.002 | 0.002 |
| 18.62 | 0.000 | 0.001 | 0.001 | 0.001 | 0.001 | 0.002 |
| 18.88 | 0.000 | 0.001 | 0.001 | 0.001 | 0.001 | 0.002 |
| 19.12 | 0.000 | 0.001 | 0.001 | 0.001 | 0.001 | 0.002 |

The spectrum of Rb in 1/THz, smoothed by a Gaussian of σ = 0.15 THz, up to 19.1 THz and without the empty rows:

| THz | Harmonic | 300 K | 500 K | 675 K | 850 K | 1050 K |
| --- | --- | --- | --- | --- | --- | --- |
| 0.12 | 0.017 | 0.002 | 0.002 | 0.003 | 0.004 | 0.004 |
| 0.38 | 0.003 | 0.008 | 0.007 | 0.011 | 0.015 | 0.015 |
| 0.62 | 0.012 | 0.028 | 0.024 | 0.034 | 0.043 | 0.046 |
| 0.88 | 0.045 | 0.060 | 0.058 | 0.067 | 0.084 | 0.096 |
| 1.12 | 0.064 | 0.096 | 0.099 | 0.115 | 0.142 | 0.162 |
| 1.38 | 0.098 | 0.158 | 0.164 | 0.191 | 0.225 | 0.251 |
| 1.62 | 0.163 | 0.252 | 0.263 | 0.286 | 0.305 | 0.345 |
| 1.88 | 0.309 | 0.350 | 0.366 | 0.380 | 0.380 | 0.392 |
| 2.12 | 0.457 | 0.440 | 0.447 | 0.449 | 0.415 | 0.405 |
| 2.38 | 0.516 | 0.451 | 0.449 | 0.437 | 0.408 | 0.401 |
| 2.62 | 0.377 | 0.400 | 0.405 | 0.382 | 0.386 | 0.369 |
| 2.88 | 0.408 | 0.371 | 0.367 | 0.342 | 0.336 | 0.324 |
| 3.12 | 0.408 | 0.325 | 0.298 | 0.280 | 0.272 | 0.256 |
| 3.38 | 0.261 | 0.241 | 0.218 | 0.211 | 0.202 | 0.185 |
| 3.62 | 0.149 | 0.160 | 0.156 | 0.154 | 0.142 | 0.137 |
| 3.88 | 0.123 | 0.110 | 0.117 | 0.109 | 0.104 | 0.105 |
| 4.12 | 0.094 | 0.082 | 0.094 | 0.087 | 0.081 | 0.078 |
| 4.38 | 0.080 | 0.065 | 0.075 | 0.071 | 0.066 | 0.062 |
| 4.62 | 0.062 | 0.055 | 0.057 | 0.056 | 0.055 | 0.052 |
| 4.88 | 0.049 | 0.046 | 0.045 | 0.044 | 0.045 | 0.042 |
| 5.12 | 0.037 | 0.038 | 0.037 | 0.036 | 0.036 | 0.035 |
| 5.38 | 0.034 | 0.034 | 0.033 | 0.031 | 0.031 | 0.029 |
| 5.62 | 0.025 | 0.031 | 0.029 | 0.029 | 0.027 | 0.025 |
| 5.88 | 0.026 | 0.027 | 0.026 | 0.025 | 0.025 | 0.021 |
| 6.12 | 0.022 | 0.025 | 0.024 | 0.022 | 0.023 | 0.018 |
| 6.38 | 0.024 | 0.025 | 0.021 | 0.019 | 0.019 | 0.015 |
| 6.62 | 0.027 | 0.021 | 0.018 | 0.016 | 0.015 | 0.013 |
| 6.88 | 0.021 | 0.015 | 0.014 | 0.014 | 0.012 | 0.012 |
| 7.12 | 0.018 | 0.012 | 0.011 | 0.012 | 0.010 | 0.011 |
| 7.38 | 0.012 | 0.009 | 0.009 | 0.009 | 0.009 | 0.009 |
| 7.62 | 0.008 | 0.007 | 0.007 | 0.008 | 0.008 | 0.008 |
| 7.88 | 0.005 | 0.005 | 0.006 | 0.007 | 0.007 | 0.007 |
| 8.12 | 0.003 | 0.005 | 0.005 | 0.006 | 0.006 | 0.006 |
| 8.38 | 0.002 | 0.004 | 0.005 | 0.005 | 0.005 | 0.006 |
| 8.62 | 0.003 | 0.004 | 0.004 | 0.004 | 0.005 | 0.005 |
| 8.88 | 0.003 | 0.003 | 0.003 | 0.004 | 0.004 | 0.004 |
| 9.12 | 0.002 | 0.003 | 0.003 | 0.004 | 0.004 | 0.004 |
| 9.38 | 0.002 | 0.002 | 0.003 | 0.003 | 0.003 | 0.004 |
| 9.62 | 0.002 | 0.002 | 0.003 | 0.003 | 0.003 | 0.003 |
| 9.88 | 0.001 | 0.002 | 0.002 | 0.002 | 0.003 | 0.003 |
| 10.12 | 0.001 | 0.002 | 0.002 | 0.002 | 0.003 | 0.003 |
| 10.38 | 0.001 | 0.002 | 0.002 | 0.002 | 0.002 | 0.002 |
| 10.62 | 0.001 | 0.002 | 0.002 | 0.002 | 0.002 | 0.002 |
| 10.88 | 0.001 | 0.001 | 0.001 | 0.002 | 0.002 | 0.002 |
| 11.12 | 0.001 | 0.001 | 0.001 | 0.002 | 0.002 | 0.002 |
| 11.38 | 0.001 | 0.001 | 0.001 | 0.001 | 0.002 | 0.002 |
| 11.62 | 0.001 | 0.001 | 0.001 | 0.001 | 0.001 | 0.001 |
| 11.88 | 0.001 | 0.001 | 0.001 | 0.001 | 0.001 | 0.001 |
| 12.12 | 0.001 | 0.001 | 0.001 | 0.001 | 0.001 | 0.001 |
| 12.38 | 0.000 | 0.001 | 0.001 | 0.001 | 0.001 | 0.001 |
| 12.62 | 0.000 | 0.001 | 0.001 | 0.001 | 0.001 | 0.001 |
| 12.88 | 0.001 | 0.001 | 0.001 | 0.001 | 0.001 | 0.001 |
| 13.12 | 0.001 | 0.000 | 0.001 | 0.001 | 0.001 | 0.001 |
| 13.38 | 0.000 | 0.000 | 0.000 | 0.001 | 0.001 | 0.001 |
| 13.62 | 0.000 | 0.000 | 0.000 | 0.000 | 0.000 | 0.001 |
| 13.88 | 0.000 | 0.000 | 0.000 | 0.000 | 0.000 | 0.001 |

The spectrum of Au in 1/THz, smoothed by a Gaussian of σ = 0.15 THz, up to 19.1 THz and without the empty rows:

| THz | Harmonic | 300 K | 500 K | 675 K | 850 K | 1050 K |
| --- | --- | --- | --- | --- | --- | --- |
| 0.12 | 0.039 | 0.040 | 0.024 | 0.034 | 0.032 | 0.037 |
| 0.38 | 0.026 | 0.087 | 0.075 | 0.096 | 0.105 | 0.104 |
| 0.62 | 0.120 | 0.269 | 0.237 | 0.271 | 0.288 | 0.291 |
| 0.88 | 0.527 | 0.589 | 0.539 | 0.549 | 0.535 | 0.576 |
| 1.12 | 0.716 | 0.729 | 0.720 | 0.719 | 0.696 | 0.724 |
| 1.38 | 0.796 | 0.673 | 0.659 | 0.677 | 0.668 | 0.625 |
| 1.62 | 0.629 | 0.500 | 0.478 | 0.472 | 0.470 | 0.411 |
| 1.88 | 0.241 | 0.248 | 0.271 | 0.251 | 0.261 | 0.234 |
| 2.12 | 0.105 | 0.121 | 0.150 | 0.143 | 0.149 | 0.147 |
| 2.38 | 0.074 | 0.087 | 0.107 | 0.099 | 0.105 | 0.104 |
| 2.62 | 0.071 | 0.070 | 0.087 | 0.076 | 0.081 | 0.075 |
| 2.88 | 0.062 | 0.060 | 0.071 | 0.064 | 0.061 | 0.062 |
| 3.12 | 0.051 | 0.055 | 0.056 | 0.053 | 0.048 | 0.053 |
| 3.38 | 0.053 | 0.045 | 0.045 | 0.043 | 0.039 | 0.043 |
| 3.62 | 0.041 | 0.032 | 0.034 | 0.032 | 0.031 | 0.036 |
| 3.88 | 0.026 | 0.022 | 0.026 | 0.024 | 0.026 | 0.030 |
| 4.12 | 0.018 | 0.017 | 0.021 | 0.020 | 0.022 | 0.026 |
| 4.38 | 0.014 | 0.014 | 0.018 | 0.018 | 0.019 | 0.024 |
| 4.62 | 0.013 | 0.012 | 0.016 | 0.016 | 0.016 | 0.021 |
| 4.88 | 0.012 | 0.011 | 0.015 | 0.015 | 0.016 | 0.018 |
| 5.12 | 0.008 | 0.010 | 0.015 | 0.015 | 0.016 | 0.017 |
| 5.38 | 0.014 | 0.010 | 0.016 | 0.015 | 0.016 | 0.017 |
| 5.62 | 0.013 | 0.011 | 0.016 | 0.015 | 0.016 | 0.017 |
| 5.88 | 0.008 | 0.013 | 0.016 | 0.015 | 0.015 | 0.015 |
| 6.12 | 0.008 | 0.014 | 0.014 | 0.013 | 0.013 | 0.012 |
| 6.38 | 0.018 | 0.013 | 0.012 | 0.010 | 0.011 | 0.010 |
| 6.62 | 0.021 | 0.010 | 0.010 | 0.008 | 0.009 | 0.008 |
| 6.88 | 0.010 | 0.007 | 0.008 | 0.007 | 0.007 | 0.006 |
| 7.12 | 0.006 | 0.006 | 0.006 | 0.005 | 0.005 | 0.005 |
| 7.38 | 0.005 | 0.005 | 0.005 | 0.005 | 0.004 | 0.005 |
| 7.62 | 0.004 | 0.004 | 0.004 | 0.004 | 0.004 | 0.004 |
| 7.88 | 0.004 | 0.003 | 0.003 | 0.003 | 0.003 | 0.003 |
| 8.12 | 0.004 | 0.003 | 0.003 | 0.003 | 0.003 | 0.003 |
| 8.38 | 0.003 | 0.002 | 0.002 | 0.002 | 0.002 | 0.003 |
| 8.62 | 0.002 | 0.002 | 0.002 | 0.002 | 0.002 | 0.002 |
| 8.88 | 0.002 | 0.001 | 0.002 | 0.002 | 0.002 | 0.002 |
| 9.12 | 0.001 | 0.001 | 0.002 | 0.002 | 0.002 | 0.002 |
| 9.38 | 0.001 | 0.001 | 0.001 | 0.001 | 0.002 | 0.002 |
| 9.62 | 0.001 | 0.001 | 0.001 | 0.001 | 0.002 | 0.002 |
| 9.88 | 0.001 | 0.001 | 0.001 | 0.001 | 0.002 | 0.002 |
| 10.12 | 0.001 | 0.001 | 0.001 | 0.001 | 0.002 | 0.002 |
| 10.38 | 0.000 | 0.001 | 0.001 | 0.001 | 0.002 | 0.002 |
| 10.62 | 0.000 | 0.001 | 0.001 | 0.001 | 0.002 | 0.002 |
| 10.88 | 0.001 | 0.001 | 0.001 | 0.001 | 0.002 | 0.002 |
| 11.12 | 0.001 | 0.001 | 0.001 | 0.001 | 0.002 | 0.002 |
| 11.38 | 0.000 | 0.001 | 0.001 | 0.001 | 0.002 | 0.002 |
| 11.62 | 0.000 | 0.001 | 0.002 | 0.001 | 0.002 | 0.002 |
| 11.88 | 0.001 | 0.001 | 0.001 | 0.002 | 0.002 | 0.002 |
| 12.12 | 0.001 | 0.001 | 0.001 | 0.002 | 0.002 | 0.003 |
| 12.38 | 0.000 | 0.001 | 0.001 | 0.002 | 0.002 | 0.003 |
| 12.62 | 0.000 | 0.001 | 0.001 | 0.002 | 0.003 | 0.003 |
| 12.88 | 0.001 | 0.001 | 0.001 | 0.002 | 0.002 | 0.004 |
| 13.12 | 0.001 | 0.001 | 0.002 | 0.002 | 0.003 | 0.004 |
| 13.38 | 0.000 | 0.001 | 0.002 | 0.002 | 0.004 | 0.005 |
| 13.62 | 0.000 | 0.001 | 0.003 | 0.003 | 0.005 | 0.007 |
| 13.88 | 0.000 | 0.001 | 0.004 | 0.005 | 0.006 | 0.009 |
| 14.12 | 0.000 | 0.002 | 0.005 | 0.006 | 0.007 | 0.010 |
| 14.38 | 0.000 | 0.004 | 0.008 | 0.009 | 0.010 | 0.011 |
| 14.62 | 0.000 | 0.009 | 0.012 | 0.013 | 0.012 | 0.014 |
| 14.88 | 0.001 | 0.017 | 0.016 | 0.015 | 0.015 | 0.016 |
| 15.12 | 0.013 | 0.023 | 0.021 | 0.017 | 0.018 | 0.017 |
| 15.38 | 0.039 | 0.026 | 0.025 | 0.019 | 0.019 | 0.017 |
| 15.62 | 0.042 | 0.026 | 0.027 | 0.019 | 0.016 | 0.014 |
| 15.88 | 0.044 | 0.021 | 0.021 | 0.017 | 0.012 | 0.012 |
| 16.12 | 0.027 | 0.014 | 0.012 | 0.012 | 0.008 | 0.008 |
| 16.38 | 0.009 | 0.009 | 0.007 | 0.007 | 0.006 | 0.006 |
| 16.62 | 0.007 | 0.006 | 0.005 | 0.004 | 0.004 | 0.004 |
| 16.88 | 0.004 | 0.003 | 0.003 | 0.003 | 0.003 | 0.003 |
| 17.12 | 0.000 | 0.001 | 0.002 | 0.002 | 0.002 | 0.002 |
| 17.38 | 0.000 | 0.001 | 0.001 | 0.001 | 0.001 | 0.002 |
| 17.62 | 0.000 | 0.000 | 0.001 | 0.001 | 0.001 | 0.001 |
| 17.88 | 0.000 | 0.000 | 0.000 | 0.001 | 0.001 | 0.001 |
| 18.12 | 0.000 | 0.000 | 0.000 | 0.001 | 0.001 | 0.001 |
| 18.38 | 0.000 | 0.000 | 0.000 | 0.000 | 0.001 | 0.001 |
| 18.62 | 0.000 | 0.000 | 0.000 | 0.000 | 0.000 | 0.001 |

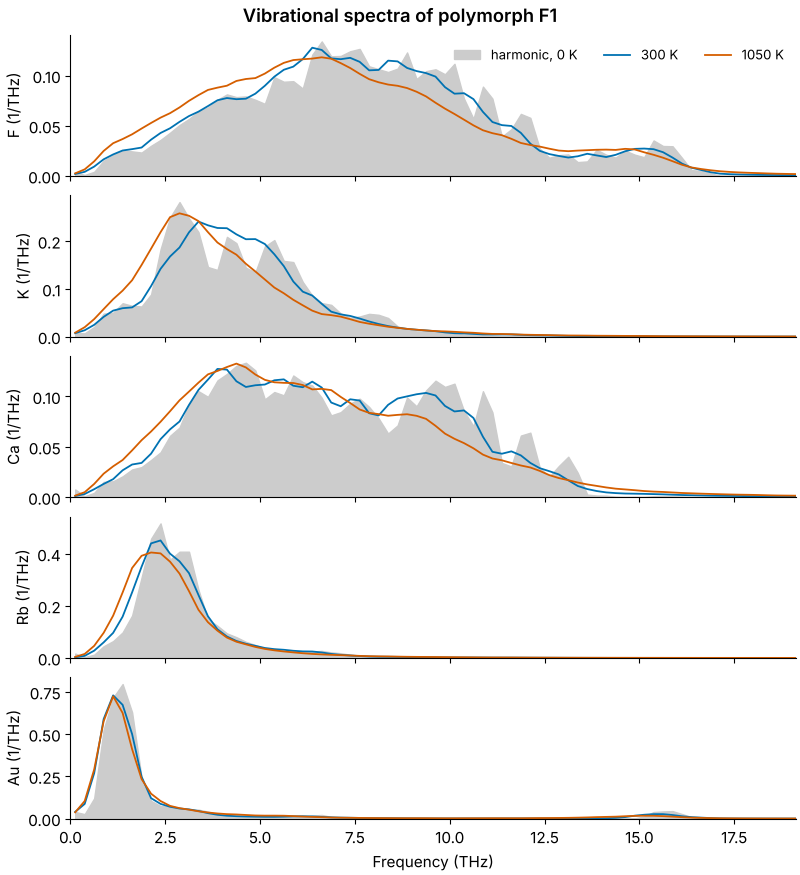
Each element's vibrational spectrum in polymorph F1, from its velocities at 300 and 1050 K, over the harmonic spectrum of the same box at 0 K (grey). Each curve has an area of 1.

Each element's mean frequency is the first moment of its spectrum before smoothing, from 0.2 THz to a quarter above the highest harmonic mode. Broad tails count in it, so it can rise while the peaks fall. The table has it in THz, with the error from the scatter between parts of the run, and its change from the harmonic one.

| Element | Harmonic | 300 K | 500 K | 675 K | 850 K | 1050 K |
| --- | --- | --- | --- | --- | --- | --- |
| F | 7.83 | 7.68 ± 0.03 (−1.9%) | 7.58 ± 0.04 (−3.1%) | 7.49 ± 0.04 (−4.3%) | 7.37 ± 0.04 (−5.9%) | 7.28 ± 0.01 (−6.9%) |
| K | 4.35 | 4.38 ± 0.03 (+0.7%) | 4.31 ± 0.02 (−0.9%) | 4.23 ± 0.05 (−2.6%) | 4.07 ± 0.06 (−6.4%) | 3.99 ± 0.03 (−8.3%) |
| Ca | 7.00 | 6.86 ± 0.06 (−1.9%) | 6.76 ± 0.03 (−3.4%) | 6.72 ± 0.03 (−4.0%) | 6.60 ± 0.02 (−5.8%) | 6.51 ± 0.03 (−7.0%) |
| Rb | 2.95 | 2.87 ± 0.04 (−2.5%) | 2.87 ± 0.01 (−2.6%) | 2.83 ± 0.02 (−4.0%) | 2.78 ± 0.02 (−5.5%) | 2.73 ± 0.01 (−7.4%) |
| Au | 2.36 | 2.22 ± 0.05 (−5.7%) | 2.35 ± 0.07 (−0.2%) | 2.25 ± 0.05 (−4.7%) | 2.25 ± 0.08 (−4.8%) | 2.31 ± 0.02 (−2.0%) |

